# Simulated properties of SmMgScInF11, polymorph F2 (part 2 of 4)

The nominal charges in SmMgScInF11 are Sm +3, Mg +2, Sc +3, In +3 and F -1. A structure search gave the polymorphs and their orderings their names. “The learned potential” is the interatomic potential of that search. Our DFT code, like VASP, is a plane-wave DFT code. These logs supplement a report on the compound, whose other calculations supply the inputs that aren't derived here.

F2-67, an ordering of polymorph F2, as relaxed in r²SCAN+rVV10 with no U, in fractional coordinates:
P1; a 5.445, b 6.757, c 16.585, α 89.6, β 84.7, γ 89.2
Sm 0.312 0.007 0.904
Sm 0.834 0.004 0.704
Sm 0.592 0.506 0.809
Mg 0.323 0.013 0.540
Mg 0.831 0.003 0.066
Mg 0.086 0.507 0.306
Sc 0.100 0.503 0.985
Sc 0.804 0.007 0.395
Sc 0.556 0.506 0.162
In 0.088 0.509 0.633
In 0.627 0.508 0.453
In 0.359 0.007 0.213
F 0.087 0.960 0.801
F 0.576 0.975 0.996
F 0.904 0.331 0.733
F 0.768 0.661 0.688
F 0.405 0.331 0.926
F 0.013 0.196 0.989
F 0.794 0.506 0.062
F 0.279 0.563 0.732
F 0.908 0.497 0.888
F 0.499 0.184 0.785
F 0.628 0.847 0.816
F 0.058 0.995 0.471
F 0.566 0.043 0.615
F 0.883 0.318 0.378
F 0.868 0.697 0.372
F 0.428 0.496 0.566
F 0.136 0.825 0.616
F 0.101 0.199 0.606
F 0.346 0.518 0.380
F 0.919 0.519 0.525
F 0.537 0.191 0.465
F 0.550 0.826 0.473
F 0.112 0.022 0.129
F 0.567 0.006 0.309
F 0.622 0.193 0.138
F 0.339 0.667 0.907
F 0.305 0.325 0.237
F 0.292 0.689 0.233
F 0.061 0.009 0.301
F 0.297 0.507 0.081
F 0.819 0.495 0.234
F 0.636 0.817 0.145
F 0.030 0.812 0.998
Sm has 8 F at 2.18–2.47 Å; Mg has 6 F at 1.91–2.04 Å; Sc has 7 F at 1.95–2.18 Å; In has 7 F at 2.02–2.22 Å.
By those neighbours, the Sm polyhedra share corners and edges with one another and form sheets; no two Mg share an anion; the Sc polyhedra share corners with one another and form isolated groups and chains; the In polyhedra share corners with one another and form isolated groups and chains. All the bonds between cations and anions together form a three-dimensional network.

F2-1, one ordering of polymorph F2, as relaxed in r²SCAN+rVV10 with no U, in fractional coordinates:
P1; a 5.472, b 6.737, c 16.528, α 89.4, β 84.8, γ 89.1
Sm 0.599 0.499 0.478
Sm 0.854 0.995 0.039
Sm 0.583 0.496 0.150
Mg 0.334 0.001 0.876
Mg 0.108 0.493 0.643
Mg 0.092 0.491 0.314
Sc 0.631 0.498 0.788
Sc 0.337 0.996 0.552
Sc 0.823 0.994 0.395
In 0.798 0.996 0.730
In 0.086 0.499 0.968
In 0.355 0.991 0.219
F 0.080 0.983 0.802
F 0.580 0.030 0.951
F 0.891 0.313 0.717
F 0.873 0.679 0.708
F 0.407 0.489 0.891
F 0.112 0.186 0.943
F 0.904 0.327 0.069
F 0.366 0.514 0.715
F 0.894 0.503 0.866
F 0.539 0.188 0.802
F 0.560 0.809 0.812
F 0.118 0.978 0.460
F 0.523 0.987 0.652
F 0.902 0.302 0.390
F 0.859 0.684 0.376
F 0.289 0.686 0.566
F 0.023 0.006 0.622
F 0.325 0.304 0.577
F 0.323 0.532 0.391
F 0.866 0.459 0.567
F 0.543 0.161 0.460
F 0.651 0.839 0.497
F 0.153 0.945 0.122
F 0.542 0.974 0.323
F 0.533 0.164 0.120
F 0.141 0.813 0.950
F 0.332 0.303 0.248
F 0.291 0.677 0.237
F 0.022 0.006 0.289
F 0.297 0.538 0.063
F 0.859 0.450 0.237
F 0.670 0.833 0.161
F 0.773 0.658 0.028
Sm has 8 F at 2.18–2.49 Å; Mg has 6 F at 1.90–2.05 Å; Sc has 7 F at 1.96–2.16 Å; In has 7 F at 2.03–2.21 Å.
By those neighbours, the Sm polyhedra share edges with one another and form isolated groups and chains; no two Mg share an anion; the Sc polyhedra share corners and edges with one another and form isolated groups and chains; no two In share an anion. All the bonds between cations and anions together form a three-dimensional network.

A calculation below may use another cell or other axes, or relax the structure again.

## Vibrations at the zone centre, in DFT: polymorph F2 of SmMgScInF11

Polymorph F2 of SmMgScInF11 has several orderings, and each that is calculated stands for those nearest to it. At 300 K, ordering F2-67 (P1) stands for 94% of the polymorph. Orderings that stand for the other 6% weren't taken further.

### The relaxed cell

Frequencies are curvatures of the energy at its minimum, and a low one moves a lot with a small error in the structure. So the cell and the atoms were relaxed again with the settings that give the forces: r²SCAN+rVV10 in our DFT code, with projector-augmented waves up to 500 eV and a mesh of 4×4×2 k-points through Γ. All the runs here are without spin polarisation or spin–orbit coupling. Our DFT code's steps follow, between which the energy can also shift slightly as the basis follows the cell. The aim was forces under 0.004 eV/Å and stresses under 0.01 GPa.

| Step | Energy above the lowest (meV/atom) | Largest force component (eV/Å) | Pressure (GPa) |
| --- | --- | --- | --- |
| 1 | 0.208 | 0.0629 | -0.055 |
| 2 | 0.135 | 0.0681 | 0.148 |
| 3 | 0.058 | 0.0254 | 0.021 |
| 4 | 0.007 | 0.0479 | 0.021 |
| 5 | 0.005 | 0.0454 | 0.004 |
| 6 | 0.000 | 0.0105 | -0.006 |
| 7 | 0.000 | 0.0028 | 0.003 |

The volume went from 13.500 to 13.468 Å³ per atom. The total energy at rest is -1719.5641 eV per atom, which compares only with runs of the same build and settings. The space group is P1 and the point group 1. The gap on this mesh is 6.00 eV. The primitive cell that it returned, averaged over that symmetry, has these vectors, as rows in Å. They fix the Cartesian axes x, y and z of every tensor below:

```
 5.4354   0.0016   0.0007
 0.0998   6.7524   0.0039
 1.5411   0.1118  16.5136
```

| Atom | Fractional coordinates in the primitive cell |
| --- | --- |
| Sm1 | 0.30905 0.00460 0.90349 |
| Sm2 | 0.83113 0.00327 0.70345 |
| Sm3 | 0.59390 0.50456 0.81048 |
| Sc1 | 0.10279 0.50325 0.98485 |
| Sc2 | 0.80200 0.00679 0.39469 |
| Sc3 | 0.55729 0.50578 0.16145 |
| F1 | 0.07297 0.95159 0.80392 |
| F2 | 0.57178 0.98690 0.99580 |
| F3 | 0.90717 0.32817 0.73530 |
| F4 | 0.77103 0.65829 0.68895 |
| F5 | 0.40233 0.32828 0.92321 |
| F6 | 0.01132 0.19795 0.98705 |
| F7 | 0.79449 0.50578 0.06130 |
| F8 | 0.28241 0.56344 0.73321 |
| F9 | 0.92146 0.50702 0.88541 |
| F10 | 0.49391 0.18556 0.78284 |
| F11 | 0.61053 0.84610 0.81218 |
| F12 | 0.05793 0.99521 0.46961 |
| F13 | 0.56427 0.04257 0.61478 |
| F14 | 0.88386 0.31789 0.37800 |
| F15 | 0.86909 0.69680 0.37293 |
| F16 | 0.42915 0.49450 0.56663 |
| F17 | 0.13471 0.82531 0.61659 |
| F18 | 0.09705 0.19933 0.60702 |
| F19 | 0.34871 0.51947 0.38056 |
| F20 | 0.92071 0.51908 0.52608 |
| F21 | 0.53673 0.19149 0.46468 |
| F22 | 0.55108 0.82536 0.47351 |
| F23 | 0.11619 0.01917 0.12682 |
| F24 | 0.55908 0.00256 0.31057 |
| F25 | 0.62552 0.19311 0.13927 |
| F26 | 0.36847 0.66844 0.91639 |
| F27 | 0.30686 0.32475 0.23711 |
| F28 | 0.29353 0.68959 0.23254 |
| F29 | 0.05311 0.00918 0.29855 |
| F30 | 0.29510 0.50284 0.08197 |
| F31 | 0.82018 0.49673 0.23436 |
| F32 | 0.63557 0.81718 0.14378 |
| F33 | 0.02476 0.81227 0.99422 |
| Mg1 | 0.32144 0.01280 0.53976 |
| Mg2 | 0.83057 0.00457 0.06511 |
| Mg3 | 0.08821 0.50724 0.30660 |
| In1 | 0.09016 0.50794 0.63395 |
| In2 | 0.62862 0.50847 0.45363 |
| In3 | 0.35800 0.00704 0.21198 |

The PAW data set of Sm is a trivalent one, with the 4f shell in the core. That fixes the shell's number of electrons, and leaves it with no bands and no magnetic moment in this calculation. So transitions from or to 4f levels are in none of the results, and nor is any coupling of those transitions to the vibrations.

### Displaced cells and force constants

Each atom that symmetry doesn't relate to an earlier one was moved by 0.015 Å, in as many directions as its site's symmetry needs, and in both senses unless symmetry turns one into the other. That takes 270 cells, where there would be 270 without symmetry. Our DFT code returned these energies in eV (at zero smearing) and forces along x, y and z in eV/Å, with the shifts in Å:

```
at rest; energy -77380.383755
Sm1 0.00033 0.00053 0.00250
Sm2 -0.00001 0.00030 0.00161
Sm3 0.00082 -0.00014 0.00281
Sc1 0.00085 0.00032 0.00114
Sc2 -0.00006 -0.00075 -0.00090
Sc3 -0.00044 -0.00062 -0.00108
F1 -0.00101 -0.00032 -0.00133
F2 0.00000 -0.00011 -0.00035
F3 -0.00006 -0.00012 -0.00058
F4 -0.00032 -0.00014 -0.00004
F5 0.00015 0.00044 -0.00086
F6 0.00005 0.00012 0.00033
F7 -0.00037 -0.00016 0.00071
F8 -0.00034 -0.00022 -0.00076
F9 -0.00108 -0.00004 -0.00162
F10 0.00072 -0.00007 -0.00103
F11 0.00018 -0.00023 -0.00120
F12 -0.00039 0.00072 -0.00014
F13 -0.00072 -0.00006 -0.00102
F14 -0.00025 -0.00013 0.00001
F15 0.00002 -0.00017 0.00007
F16 0.00017 0.00047 -0.00026
F17 -0.00024 -0.00086 -0.00021
F18 0.00035 0.00044 0.00048
F19 0.00019 0.00010 0.00004
F20 -0.00016 0.00002 -0.00058
F21 0.00059 -0.00017 0.00029
F22 0.00010 -0.00050 -0.00035
F23 0.00021 0.00010 0.00010
F24 -0.00003 0.00033 0.00015
F25 -0.00010 -0.00020 0.00022
F26 0.00039 -0.00018 -0.00086
F27 -0.00010 -0.00010 -0.00012
F28 0.00011 -0.00017 0.00042
F29 -0.00001 -0.00006 0.00022
F30 0.00023 -0.00005 0.00082
F31 0.00025 0.00071 0.00038
F32 -0.00006 -0.00033 0.00012
F33 -0.00008 0.00015 0.00001
Mg1 0.00055 -0.00013 0.00073
Mg2 0.00013 0.00006 -0.00007
Mg3 0.00013 0.00061 0.00019
In1 -0.00050 0.00044 0.00054
In2 0.00005 -0.00017 -0.00014
In3 -0.00022 0.00031 -0.00046

Sm1 moved by 0.01500 0.00000 0.00000; energy -77380.382211
Sm1 -0.20631 -0.00143 -0.07469
Sm2 0.03140 0.00034 0.00602
Sm3 0.00630 -0.00291 -0.00479
Sc1 -0.01537 0.00067 0.00146
Sc2 0.00019 -0.00075 0.00019
Sc3 0.00028 -0.00088 -0.00171
F1 0.02917 0.01243 0.03691
F2 0.05761 -0.00553 0.06120
F3 -0.00388 0.00268 -0.00130
F4 -0.00311 0.00037 0.00305
F5 0.01850 0.02084 0.00162
F6 0.01430 -0.00274 -0.00670
F7 -0.00444 0.00025 0.00384
F8 0.00302 -0.00191 -0.00009
F9 -0.00690 0.00082 -0.00436
F10 0.00942 0.00024 0.00070
F11 0.01509 -0.00939 -0.00925
F12 -0.00064 0.00074 -0.00059
F13 -0.00307 0.00056 -0.00251
F14 -0.00021 -0.00014 -0.00019
F15 0.00006 -0.00016 -0.00014
F16 0.00039 0.00043 -0.00042
F17 -0.00067 -0.00160 -0.00129
F18 -0.00001 0.00058 0.00035
F19 0.00011 0.00010 -0.00020
F20 -0.00032 0.00004 -0.00071
F21 0.00068 -0.00014 0.00001
F22 0.00021 -0.00053 -0.00063
F23 0.00362 0.00004 0.00282
F24 -0.00032 0.00031 -0.00055
F25 -0.00119 -0.00250 -0.00252
F26 0.01387 -0.01608 -0.00195
F27 0.00022 -0.00029 -0.00033
F28 0.00046 0.00001 0.00021
F29 0.00011 -0.00007 0.00004
F30 0.00359 -0.00027 0.00245
F31 0.00003 0.00073 0.00033
F32 -0.00117 0.00176 -0.00284
F33 0.01094 0.00093 -0.00512
Mg1 0.00036 -0.00028 0.00173
Mg2 0.03049 0.00117 -0.00521
Mg3 0.00006 0.00060 0.00058
In1 -0.00009 0.00063 0.00121
In2 0.00005 -0.00017 0.00045
In3 -0.00280 0.00048 0.00287

Sm1 moved by -0.01500 0.00000 0.00000; energy -77380.382204
Sm1 0.20638 0.00352 0.07813
Sm2 -0.03157 0.00033 -0.00306
Sm3 -0.00501 0.00251 0.01049
Sc1 0.01751 -0.00005 0.00066
Sc2 -0.00031 -0.00076 -0.00195
Sc3 -0.00120 -0.00037 -0.00045
F1 -0.03307 -0.01370 -0.04261
F2 -0.05420 0.00505 -0.05761
F3 0.00382 -0.00295 0.00017
F4 0.00247 -0.00063 -0.00314
F5 -0.01851 -0.01974 -0.00330
F6 -0.01518 0.00375 0.00836
F7 0.00366 -0.00057 -0.00239
F8 -0.00373 0.00149 -0.00145
F9 0.00471 -0.00089 0.00112
F10 -0.00767 -0.00018 -0.00315
F11 -0.01362 0.00809 0.00560
F12 -0.00015 0.00069 0.00029
F13 0.00164 -0.00069 0.00047
F14 -0.00030 -0.00012 0.00021
F15 -0.00003 -0.00017 0.00028
F16 -0.00005 0.00051 -0.00012
F17 0.00020 -0.00011 0.00088
F18 0.00071 0.00031 0.00062
F19 0.00028 0.00010 0.00027
F20 0.00000 0.00000 -0.00047
F21 0.00050 -0.00019 0.00057
F22 -0.00001 -0.00046 -0.00007
F23 -0.00321 0.00016 -0.00263
F24 0.00026 0.00035 0.00084
F25 0.00100 0.00209 0.00294
F26 -0.01344 0.01590 0.00022
F27 -0.00042 0.00009 0.00009
F28 -0.00024 -0.00036 0.00062
F29 -0.00013 -0.00006 0.00039
F30 -0.00311 0.00017 -0.00077
F31 0.00047 0.00069 0.00042
F32 0.00106 -0.00241 0.00304
F33 -0.01185 -0.00122 0.00602
Mg1 0.00074 0.00003 -0.00026
Mg2 -0.03010 -0.00103 0.00548
Mg3 0.00020 0.00062 -0.00019
In1 -0.00089 0.00024 -0.00011
In2 0.00005 -0.00018 -0.00072
In3 0.00234 0.00014 -0.00375

Sm1 moved by 0.00022 0.01500 0.00001; energy -77380.381827
Sm1 -0.00627 -0.25776 -0.02599
Sm2 0.00522 -0.01707 0.00890
Sm3 0.00055 0.06849 0.00162
Sc1 0.00290 0.08328 -0.00057
Sc2 -0.00001 -0.00084 -0.00004
Sc3 -0.00040 0.00301 -0.00051
F1 0.01498 0.01191 0.01567
F2 -0.01015 0.00998 -0.00978
F3 -0.00045 -0.00250 0.00199
F4 0.00018 -0.00331 -0.00103
F5 0.02361 0.05605 0.01339
F6 -0.00718 0.01269 0.00349
F7 -0.00084 -0.00455 0.00073
F8 -0.00035 -0.00550 -0.00259
F9 -0.00124 -0.01445 -0.00119
F10 -0.00483 0.00882 0.00315
F11 -0.00580 0.01284 0.00027
F12 -0.00056 0.00078 -0.00046
F13 -0.00193 0.00126 -0.00115
F14 -0.00020 -0.00016 -0.00021
F15 0.00006 -0.00015 -0.00012
F16 0.00040 0.00027 -0.00063
F17 -0.00046 -0.00054 -0.00071
F18 0.00097 0.00144 0.00030
F19 0.00011 0.00006 -0.00020
F20 -0.00032 -0.00012 -0.00097
F21 0.00065 -0.00020 0.00011
F22 0.00018 -0.00043 -0.00057
F23 0.00007 0.00358 -0.00057
F24 -0.00020 0.00045 -0.00020
F25 0.00058 0.00013 -0.00158
F26 -0.01299 0.04422 -0.00642
F27 0.00008 -0.00037 -0.00054
F28 0.00007 -0.00034 0.00042
F29 0.00019 0.00000 -0.00019
F30 0.00044 -0.00600 0.00067
F31 0.00012 0.00039 0.00014
F32 -0.00072 0.00019 0.00127
F33 0.00304 0.01085 -0.00029
Mg1 0.00035 -0.00054 0.00123
Mg2 0.00049 -0.01860 0.00084
Mg3 0.00011 0.00085 0.00066
In1 -0.00031 0.00365 0.00054
In2 0.00009 -0.00007 0.00057
In3 -0.00018 -0.00166 0.00050

Sm1 moved by -0.00022 -0.01500 -0.00001; energy -77380.381816
Sm1 0.00474 0.25797 0.02917
Sm2 -0.00509 0.01761 -0.00537
Sm3 0.00149 -0.06872 0.00313
Sc1 -0.00177 -0.08257 0.00364
Sc2 -0.00010 -0.00066 -0.00173
Sc3 -0.00044 -0.00425 -0.00150
F1 -0.01688 -0.01191 -0.01826
F2 0.00951 -0.00983 0.00846
F3 0.00033 0.00239 -0.00307
F4 -0.00084 0.00296 0.00098
F5 -0.02137 -0.04827 -0.01395
F6 0.00668 -0.01156 -0.00215
F7 0.00013 0.00421 0.00061
F8 -0.00026 0.00505 0.00122
F9 -0.00078 0.01435 -0.00203
F10 0.00657 -0.00833 -0.00571
F11 0.00669 -0.01394 -0.00322
F12 -0.00022 0.00065 0.00016
F13 0.00044 -0.00137 -0.00095
F14 -0.00031 -0.00009 0.00023
F15 -0.00003 -0.00018 0.00026
F16 -0.00007 0.00068 0.00011
F17 0.00000 -0.00122 0.00028
F18 -0.00025 -0.00051 0.00065
F19 0.00027 0.00014 0.00027
F20 -0.00001 0.00016 -0.00020
F21 0.00053 -0.00012 0.00047
F22 0.00002 -0.00057 -0.00013
F23 0.00036 -0.00337 0.00080
F24 0.00014 0.00021 0.00050
F25 -0.00078 -0.00047 0.00205
F26 0.01484 -0.05155 0.00546
F27 -0.00027 0.00019 0.00028
F28 0.00015 -0.00003 0.00040
F29 -0.00020 -0.00013 0.00063
F30 -0.00002 0.00590 0.00081
F31 0.00036 0.00104 0.00059
F32 0.00060 -0.00090 -0.00102
F33 -0.00374 -0.01153 0.00102
Mg1 0.00075 0.00028 0.00026
Mg2 -0.00028 0.01871 -0.00115
Mg3 0.00015 0.00037 -0.00026
In1 -0.00073 -0.00278 0.00046
In2 0.00001 -0.00028 -0.00084
In3 -0.00027 0.00228 -0.00144

Sm1 moved by 0.00139 0.00010 0.01493; energy -77380.381550
Sm1 -0.09508 -0.02701 -0.28844
Sm2 0.00633 -0.00143 0.04407
Sm3 -0.00444 -0.00040 -0.04749
Sc1 0.00104 0.00184 -0.04062
Sc2 0.00084 -0.00069 0.02721
Sc3 0.00033 -0.00096 0.01571
F1 0.05445 0.01751 0.06853
F2 0.07221 -0.00570 0.07657
F3 0.00002 0.00872 -0.00157
F4 -0.00044 -0.00549 -0.00257
F5 -0.00115 0.01396 0.02984
F6 -0.01571 -0.00094 0.02656
F7 -0.00062 0.00028 0.00077
F8 0.00142 -0.00248 -0.00081
F9 0.01278 -0.00150 0.02620
F10 0.00284 0.00582 0.02136
F11 -0.01685 0.00246 0.02719
F12 -0.00546 0.00079 -0.00978
F13 -0.00649 0.00049 -0.01366
F14 0.00150 -0.00067 -0.00679
F15 0.00175 0.00027 -0.00681
F16 0.00362 0.00066 -0.00911
F17 0.00185 -0.00392 -0.00861
F18 0.00200 0.00302 -0.00687
F19 -0.00274 0.00010 -0.00779
F20 -0.00425 0.00007 -0.01004
F21 0.00282 -0.00092 -0.00716
F22 0.00228 0.00003 -0.00784
F23 -0.00200 -0.00018 -0.01316
F24 -0.00558 0.00025 -0.01143
F25 0.00109 -0.00396 -0.00807
F26 -0.00659 -0.01229 0.02908
F27 0.00180 -0.00095 -0.00690
F28 0.00207 0.00075 -0.00630
F29 0.00590 -0.00009 -0.01207
F30 0.00045 0.00020 0.00153
F31 -0.00347 0.00074 -0.00718
F32 0.00125 0.00308 -0.00836
F33 -0.01223 0.00557 0.02505
Mg1 0.00102 0.00021 0.01891
Mg2 0.00207 0.00135 0.02282
Mg3 -0.00043 0.00075 0.01625
In1 -0.00144 0.00049 0.01878
In2 0.00049 -0.00022 0.02317
In3 0.00078 0.00037 0.02979

Sm1 moved by -0.00139 -0.00010 -0.01493; energy -77380.381462
Sm1 0.09541 0.02927 0.29588
Sm2 -0.00643 0.00203 -0.04101
Sm3 0.00602 0.00014 0.05381
Sc1 0.00077 -0.00119 0.04245
Sc2 -0.00097 -0.00082 -0.02903
Sc3 -0.00120 -0.00029 -0.01804
F1 -0.06115 -0.01934 -0.07547
F2 -0.06706 0.00512 -0.07346
F3 -0.00007 -0.00905 0.00037
F4 -0.00017 0.00527 0.00241
F5 0.00133 -0.01321 -0.03193
F6 0.01492 0.00191 -0.02524
F7 -0.00024 -0.00061 0.00082
F8 -0.00217 0.00208 -0.00079
F9 -0.01500 0.00144 -0.02953
F10 -0.00068 -0.00510 -0.02519
F11 0.01840 -0.00363 -0.03054
F12 0.00468 0.00064 0.00951
F13 0.00505 -0.00061 0.01165
F14 -0.00201 0.00041 0.00683
F15 -0.00172 -0.00060 0.00696
F16 -0.00329 0.00028 0.00859
F17 -0.00232 0.00225 0.00822
F18 -0.00128 -0.00216 0.00784
F19 0.00313 0.00011 0.00788
F20 0.00394 -0.00003 0.00888
F21 -0.00165 0.00059 0.00776
F22 -0.00208 -0.00102 0.00716
F23 0.00248 0.00038 0.01324
F24 0.00554 0.00041 0.01175
F25 -0.00131 0.00353 0.00853
F26 0.00728 0.01227 -0.03113
F27 -0.00202 0.00073 0.00668
F28 -0.00186 -0.00107 0.00716
F29 -0.00592 -0.00004 0.01251
F30 0.00011 -0.00030 0.00026
F31 0.00399 0.00068 0.00797
F32 -0.00139 -0.00369 0.00861
F33 0.01117 -0.00602 -0.02418
Mg1 0.00007 -0.00046 -0.01749
Mg2 -0.00179 -0.00122 -0.02304
Mg3 0.00068 0.00047 -0.01590
In1 0.00043 0.00038 -0.01767
In2 -0.00039 -0.00013 -0.02349
In3 -0.00116 0.00025 -0.03064

Sm2 moved by 0.01500 0.00000 0.00000; energy -77380.382284
Sm1 0.03186 0.00519 0.00607
Sm2 -0.19583 -0.00120 -0.06989
Sm3 -0.00480 -0.00068 -0.00176
Sc1 0.00289 -0.00032 0.00129
Sc2 -0.00337 -0.00041 0.00170
Sc3 -0.00052 -0.00065 -0.00066
F1 0.02585 -0.01248 0.03151
F2 -0.00195 0.00029 -0.00184
F3 0.01376 0.00814 0.00072
F4 0.01382 0.00155 -0.00190
F5 -0.00175 0.00043 0.00324
F6 -0.00069 -0.00045 -0.00031
F7 -0.00030 -0.00015 0.00061
F8 -0.00877 0.00289 -0.00445
F9 0.00081 -0.00025 -0.00203
F10 0.00701 0.00115 0.00370
F11 0.01311 0.00816 -0.01423
F12 0.00213 0.00051 0.00288
F13 0.06365 -0.01295 0.06331
F14 0.00021 0.00016 -0.00004
F15 0.00043 -0.00043 0.00001
F16 -0.00561 0.00178 0.00186
F17 0.01333 -0.00433 -0.00900
F18 0.00822 0.00204 -0.00536
F19 -0.00028 0.00016 -0.00012
F20 0.00391 -0.00025 0.00246
F21 0.00001 0.00196 -0.00331
F22 -0.00072 -0.00314 -0.00342
F23 0.00006 0.00008 -0.00023
F24 -0.00012 0.00030 -0.00030
F25 -0.00003 -0.00027 0.00002
F26 -0.00267 -0.00012 0.00082
F27 -0.00006 -0.00009 -0.00028
F28 0.00015 -0.00017 0.00027
F29 0.00024 -0.00007 -0.00006
F30 0.00010 0.00002 0.00082
F31 0.00017 0.00072 0.00021
F32 0.00002 -0.00027 -0.00012
F33 -0.00078 0.00065 -0.00084
Mg1 0.03047 0.00280 -0.00123
Mg2 -0.00006 0.00016 0.00084
Mg3 0.00013 0.00059 0.00037
In1 -0.00284 -0.00070 -0.00131
In2 -0.00103 -0.00066 -0.00033
In3 -0.00012 0.00033 0.00029

Sm2 moved by -0.01500 0.00000 0.00000; energy -77380.382274
Sm1 -0.03110 -0.00417 -0.00082
Sm2 0.19794 0.00150 0.07534
Sm3 0.00674 0.00053 0.00729
Sc1 -0.00119 0.00097 0.00097
Sc2 0.00328 -0.00109 -0.00352
Sc3 -0.00037 -0.00059 -0.00152
F1 -0.02600 0.01125 -0.03135
F2 0.00195 -0.00051 0.00114
F3 -0.01403 -0.00842 -0.00194
F4 -0.01439 -0.00168 0.00181
F5 0.00206 0.00042 -0.00496
F6 0.00078 0.00070 0.00098
F7 -0.00044 -0.00018 0.00083
F8 0.00810 -0.00325 0.00293
F9 -0.00295 0.00018 -0.00118
F10 -0.00676 -0.00068 -0.00505
F11 -0.01313 -0.00910 0.01277
F12 -0.00290 0.00093 -0.00316
F13 -0.06903 0.01367 -0.07005
F14 -0.00072 -0.00042 0.00007
F15 -0.00040 0.00011 0.00014
F16 0.00595 -0.00084 -0.00238
F17 -0.01267 0.00185 0.00744
F18 -0.00696 -0.00069 0.00560
F19 0.00067 0.00005 0.00020
F20 -0.00424 0.00029 -0.00367
F21 0.00116 -0.00230 0.00392
F22 0.00091 0.00217 0.00275
F23 0.00037 0.00012 0.00044
F24 0.00007 0.00036 0.00062
F25 -0.00017 -0.00013 0.00043
F26 0.00343 -0.00025 -0.00251
F27 -0.00014 -0.00011 0.00004
F28 0.00007 -0.00017 0.00057
F29 -0.00026 -0.00006 0.00052
F30 0.00038 -0.00012 0.00084
F31 0.00033 0.00070 0.00055
F32 -0.00014 -0.00039 0.00036
F33 0.00062 -0.00033 0.00087
Mg1 -0.02951 -0.00305 0.00231
Mg2 0.00032 -0.00003 -0.00100
Mg3 0.00012 0.00063 0.00001
In1 0.00147 0.00155 0.00251
In2 0.00116 0.00031 0.00004
In3 -0.00032 0.00029 -0.00122

Sm2 moved by 0.00022 0.01500 0.00001; energy -77380.382158
Sm1 0.00077 -0.01677 0.00085
Sm2 -0.00492 -0.21345 0.01998
Sm3 -0.00305 0.06597 0.00243
Sc1 0.00133 0.00275 0.00197
Sc2 -0.00004 -0.00296 -0.00195
Sc3 -0.00043 -0.00050 -0.00153
F1 -0.00912 0.00874 -0.01077
F2 0.00038 0.00057 0.00084
F3 0.01743 0.04103 0.01675
F4 0.01350 0.01829 0.00658
F5 0.00063 -0.00133 -0.00320
F6 -0.00052 0.00120 0.00045
F7 -0.00044 -0.00022 0.00079
F8 -0.00146 -0.01358 0.00086
F9 -0.00125 -0.00439 -0.00365
F10 0.00034 0.00872 -0.00938
F11 0.00513 0.01609 -0.01195
F12 -0.00027 0.00381 0.00011
F13 -0.00921 0.00822 -0.00897
F14 -0.00041 -0.00046 0.00031
F15 0.00009 -0.00016 -0.00009
F16 -0.00068 -0.00526 -0.00013
F17 -0.00504 0.01648 0.00327
F18 0.00267 0.01223 -0.00135
F19 0.00028 -0.00027 0.00016
F20 -0.00043 -0.00586 -0.00285
F21 -0.00018 -0.00022 0.00231
F22 0.00061 0.00051 -0.00152
F23 0.00028 0.00017 0.00032
F24 0.00011 0.00049 0.00046
F25 -0.00013 -0.00011 0.00041
F26 -0.00056 -0.00352 0.00019
F27 -0.00016 -0.00012 0.00005
F28 0.00007 -0.00018 0.00055
F29 -0.00015 -0.00003 0.00052
F30 0.00024 -0.00024 0.00084
F31 0.00034 0.00066 0.00056
F32 -0.00011 -0.00038 0.00036
F33 0.00032 0.00001 0.00043
Mg1 -0.00050 -0.01844 -0.00106
Mg2 -0.00007 -0.00036 -0.00071
Mg3 0.00013 0.00088 -0.00012
In1 -0.00599 0.07783 -0.00225
In2 0.00071 0.00394 0.00022
In3 -0.00020 0.00022 -0.00113

Sm2 moved by -0.00022 -0.01500 -0.00001; energy -77380.382154
Sm1 -0.00019 0.01777 0.00393
Sm2 0.00367 0.21304 -0.01789
Sm3 0.00432 -0.06618 0.00394
Sc1 0.00040 -0.00209 0.00042
Sc2 -0.00007 0.00145 0.00023
Sc3 -0.00046 -0.00074 -0.00060
F1 0.00667 -0.00896 0.00763
F2 -0.00035 -0.00078 -0.00152
F3 -0.01612 -0.03531 -0.01632
F4 -0.01516 -0.02363 -0.00719
F5 -0.00029 0.00227 0.00145
F6 0.00061 -0.00092 0.00022
F7 -0.00029 -0.00011 0.00062
F8 0.00071 0.01314 -0.00242
F9 -0.00097 0.00429 0.00028
F10 0.00074 -0.00825 0.00768
F11 -0.00527 -0.01715 0.01045
F12 -0.00052 -0.00238 -0.00044
F13 0.00849 -0.00854 0.00755
F14 -0.00009 0.00022 -0.00028
F15 -0.00006 -0.00019 0.00024
F16 0.00103 0.00622 -0.00031
F17 0.00524 -0.01897 -0.00432
F18 -0.00146 -0.01060 0.00172
F19 0.00010 0.00048 -0.00008
F20 0.00013 0.00591 0.00180
F21 0.00136 -0.00006 -0.00176
F22 -0.00040 -0.00157 0.00079
F23 0.00015 0.00003 -0.00013
F24 -0.00017 0.00017 -0.00016
F25 -0.00007 -0.00028 0.00004
F26 0.00136 0.00306 -0.00194
F27 -0.00004 -0.00007 -0.00030
F28 0.00015 -0.00017 0.00028
F29 0.00013 -0.00010 -0.00008
F30 0.00021 0.00014 0.00079
F31 0.00016 0.00076 0.00020
F32 -0.00001 -0.00028 -0.00013
F33 -0.00049 0.00026 -0.00040
Mg1 0.00171 0.01816 0.00272
Mg2 0.00034 0.00049 0.00055
Mg3 0.00013 0.00035 0.00050
In1 0.00561 -0.07696 0.00258
In2 -0.00065 -0.00430 -0.00061
In3 -0.00024 0.00040 0.00023

Sm2 moved by 0.00139 0.00010 0.01493; energy -77380.381443
Sm1 0.00781 0.00791 0.04495
Sm2 -0.08983 0.01946 -0.30334
Sm3 -0.00476 -0.00482 -0.03038
Sc1 -0.00086 -0.00052 0.02264
Sc2 0.00271 -0.00058 0.03200
Sc3 0.00047 -0.00066 0.02558
F1 0.05045 -0.01592 0.06342
F2 -0.00540 -0.00001 -0.01300
F3 -0.00166 0.01236 0.03295
F4 -0.00469 -0.00137 0.02921
F5 0.00040 -0.00492 -0.00331
F6 0.00170 -0.00330 -0.00775
F7 0.00591 -0.00022 -0.01050
F8 0.00974 0.00009 0.02421
F9 -0.00166 0.00151 -0.00353
F10 -0.00491 -0.00453 0.02000
F11 -0.01602 -0.01167 0.04468
F12 -0.00496 0.00061 -0.01300
F13 0.07455 -0.01278 0.07582
F14 0.00150 0.00087 -0.00652
F15 0.00172 -0.00120 -0.00654
F16 0.00009 0.00185 0.00205
F17 -0.01553 -0.00392 0.02799
F18 -0.00794 0.00905 0.02561
F19 -0.00251 0.00007 -0.00688
F20 -0.00145 0.00049 -0.00213
F21 0.00247 0.00251 -0.00857
F22 0.00166 -0.00380 -0.00921
F23 -0.00299 0.00009 -0.00859
F24 -0.00587 0.00023 -0.01182
F25 0.00168 -0.00030 -0.00684
F26 0.00234 0.00639 -0.00553
F27 0.00213 0.00083 -0.00738
F28 0.00233 -0.00112 -0.00674
F29 0.00584 -0.00008 -0.01187
F30 -0.00584 -0.00005 -0.01047
F31 -0.00451 0.00079 -0.00873
F32 0.00174 -0.00034 -0.00695
F33 0.00127 0.00289 -0.00800
Mg1 0.00374 0.00150 0.02398
Mg2 0.00072 0.00050 0.01771
Mg3 -0.00034 0.00076 0.01645
In1 -0.00083 0.00155 -0.05200
In2 0.00075 -0.00048 0.01538
In3 -0.00114 0.00029 0.02497

Sm2 moved by -0.00139 -0.00010 -0.01493; energy -77380.381402
Sm1 -0.00707 -0.00676 -0.03981
Sm2 0.09134 -0.01774 0.30493
Sm3 0.00639 0.00443 0.03546
Sc1 0.00258 0.00116 -0.02041
Sc2 -0.00287 -0.00092 -0.03387
Sc3 -0.00136 -0.00058 -0.02773
F1 -0.04821 0.01419 -0.06215
F2 0.00542 -0.00021 0.01227
F3 0.00149 -0.01255 -0.03424
F4 0.00406 0.00135 -0.02919
F5 -0.00012 0.00576 0.00168
F6 -0.00162 0.00351 0.00840
F7 -0.00665 -0.00011 0.01194
F8 -0.01035 -0.00050 -0.02563
F9 -0.00045 -0.00157 0.00038
F10 0.00583 0.00467 -0.02159
F11 0.01472 0.00966 -0.04463
F12 0.00414 0.00083 0.01279
F13 -0.08135 0.01358 -0.08148
F14 -0.00199 -0.00115 0.00654
F15 -0.00169 0.00088 0.00667
F16 0.00032 -0.00091 -0.00269
F17 0.01605 0.00150 -0.02913
F18 0.00948 -0.00745 -0.02558
F19 0.00289 0.00013 0.00694
F20 0.00106 -0.00044 0.00083
F21 -0.00127 -0.00289 0.00915
F22 -0.00143 0.00286 0.00852
F23 0.00341 0.00012 0.00878
F24 0.00582 0.00043 0.01213
F25 -0.00187 -0.00010 0.00728
F26 -0.00158 -0.00672 0.00388
F27 -0.00233 -0.00103 0.00714
F28 -0.00212 0.00078 0.00757
F29 -0.00586 -0.00005 0.01232
F30 0.00631 -0.00004 0.01212
F31 0.00501 0.00063 0.00948
F32 -0.00186 -0.00031 0.00718
F33 -0.00145 -0.00255 0.00801
Mg1 -0.00266 -0.00175 -0.02247
Mg2 -0.00045 -0.00037 -0.01784
Mg3 0.00060 0.00046 -0.01605
In1 -0.00029 -0.00068 0.05344
In2 -0.00066 0.00013 -0.01554
In3 0.00070 0.00033 -0.02588

Sm3 moved by 0.01500 0.00000 0.00000; energy -77380.382164
Sm1 0.00618 0.00000 -0.00330
Sm2 -0.00596 -0.00334 -0.00337
Sm3 -0.21332 0.01147 -0.00548
Sc1 0.04323 0.00281 0.01067
Sc2 -0.00028 -0.00076 -0.00038
Sc3 -0.00153 -0.00058 0.00027
F1 -0.00795 0.00126 -0.00297
F2 0.00282 -0.00015 0.00107
F3 0.02670 -0.01969 -0.01404
F4 0.00482 0.00273 -0.00611
F5 0.00700 0.00634 -0.00910
F6 -0.00361 0.00297 -0.00088
F7 0.00001 -0.00017 -0.00205
F8 0.03966 -0.01488 0.02716
F9 0.04055 0.00034 0.02348
F10 0.01876 0.01753 0.00218
F11 0.00972 -0.00370 -0.00393
F12 -0.00046 0.00086 -0.00020
F13 0.00150 -0.00066 -0.00068
F14 -0.00016 -0.00012 -0.00011
F15 0.00010 -0.00019 -0.00006
F16 0.00218 0.00013 -0.00524
F17 -0.00363 0.00182 -0.00144
F18 -0.00296 0.00118 0.00368
F19 -0.00007 0.00010 -0.00042
F20 0.00033 -0.00003 0.00114
F21 0.00068 -0.00056 0.00007
F22 0.00032 -0.00016 -0.00059
F23 0.00000 0.00016 -0.00007
F24 -0.00014 0.00033 -0.00010
F25 0.00009 0.00012 0.00021
F26 0.00778 -0.01063 -0.01338
F27 0.00000 0.00001 -0.00033
F28 0.00020 -0.00029 0.00022
F29 0.00012 -0.00006 -0.00001
F30 -0.00215 -0.00014 -0.00042
F31 0.00004 0.00071 -0.00004
F32 0.00008 -0.00063 0.00013
F33 -0.00433 -0.00183 0.00037
Mg1 0.00082 -0.00090 0.00104
Mg2 -0.00076 -0.00025 0.00028
Mg3 0.00024 0.00063 0.00067
In1 0.03512 0.00823 0.00086
In2 -0.00145 -0.00025 0.00139
In3 -0.00026 0.00029 -0.00022

Sm3 moved by -0.01500 0.00000 0.00000; energy -77380.382149
Sm1 -0.00513 0.00106 0.00826
Sm2 0.00558 0.00381 0.00671
Sm3 0.21310 -0.01095 0.01172
Sc1 -0.04103 -0.00215 -0.00783
Sc2 0.00017 -0.00074 -0.00142
Sc3 0.00062 -0.00066 -0.00243
F1 0.00593 -0.00198 0.00029
F2 -0.00279 -0.00006 -0.00175
F3 -0.02515 0.01803 0.01137
F4 -0.00539 -0.00291 0.00572
F5 -0.00690 -0.00572 0.00791
F6 0.00364 -0.00267 0.00152
F7 -0.00074 -0.00016 0.00344
F8 -0.04465 0.01550 -0.03209
F9 -0.03818 -0.00041 -0.02361
F10 -0.01706 -0.01794 -0.00424
F11 -0.00925 0.00289 0.00151
F12 -0.00031 0.00058 -0.00008
F13 -0.00295 0.00055 -0.00139
F14 -0.00034 -0.00014 0.00014
F15 -0.00007 -0.00015 0.00020
F16 -0.00187 0.00082 0.00476
F17 0.00321 -0.00354 0.00102
F18 0.00368 -0.00026 -0.00272
F19 0.00046 0.00010 0.00050
F20 -0.00064 0.00007 -0.00231
F21 0.00050 0.00023 0.00052
F22 -0.00012 -0.00084 -0.00011
F23 0.00043 0.00005 0.00027
F24 0.00009 0.00033 0.00041
F25 -0.00028 -0.00051 0.00025
F26 -0.00746 0.01075 0.01265
F27 -0.00020 -0.00021 0.00009
F28 0.00001 -0.00006 0.00062
F29 -0.00013 -0.00006 0.00046
F30 0.00260 0.00005 0.00206
F31 0.00046 0.00071 0.00080
F32 -0.00020 -0.00003 0.00011
F33 0.00410 0.00210 -0.00035
Mg1 0.00030 0.00064 0.00041
Mg2 0.00100 0.00038 -0.00043
Mg3 0.00001 0.00059 -0.00029
In1 -0.03635 -0.00731 -0.00032
In2 0.00156 -0.00009 -0.00169
In3 -0.00018 0.00033 -0.00071

Sm3 moved by 0.00022 0.01500 0.00001; energy -77380.381843
Sm1 -0.00254 0.06919 0.00234
Sm2 -0.00052 0.06634 -0.00393
Sm3 0.00971 -0.25509 -0.00941
Sc1 0.00053 -0.02321 0.00204
Sc2 -0.00003 -0.00044 -0.00054
Sc3 -0.00056 -0.00145 -0.00100
F1 -0.00386 -0.01389 -0.00001
F2 0.00022 -0.00538 -0.00141
F3 -0.01332 0.02166 0.00129
F4 -0.00268 0.01773 -0.00760
F5 -0.00184 0.01811 -0.00848
F6 -0.00053 -0.00226 0.00220
F7 -0.00011 0.00042 0.00054
F8 -0.01302 0.01276 -0.00806
F9 0.00378 0.00982 0.00239
F10 0.02020 0.04173 0.01321
F11 0.00606 0.04764 0.00374
F12 -0.00050 0.00032 -0.00037
F13 0.00012 -0.00456 -0.00292
F14 -0.00022 -0.00001 0.00001
F15 0.00001 -0.00023 0.00011
F16 0.00013 0.00188 0.00007
F17 -0.00082 -0.00488 0.00097
F18 0.00050 -0.00264 -0.00290
F19 0.00017 0.00016 0.00003
F20 -0.00008 0.00121 0.00066
F21 0.00073 -0.00002 -0.00009
F22 0.00009 -0.00082 -0.00031
F23 0.00021 -0.00040 0.00009
F24 -0.00007 0.00028 0.00007
F25 -0.00017 -0.00036 0.00046
F26 -0.00407 0.02222 0.01275
F27 -0.00011 -0.00004 -0.00012
F28 0.00015 -0.00013 0.00037
F29 0.00002 -0.00008 0.00015
F30 0.00016 0.00175 0.00095
F31 0.00024 0.00077 0.00035
F32 0.00005 -0.00040 -0.00024
F33 0.00060 -0.00197 -0.00220
Mg1 0.00089 0.00237 0.00166
Mg2 0.00031 0.00310 0.00012
Mg3 0.00014 0.00054 0.00022
In1 0.00061 -0.02155 0.00355
In2 -0.00031 -0.00083 -0.00047
In3 -0.00025 0.00069 -0.00030

Sm3 moved by -0.00022 -0.01500 -0.00001; energy -77380.381846
Sm1 0.00277 -0.06808 0.00352
Sm2 0.00091 -0.06573 0.00633
Sm3 -0.00645 0.25498 0.01603
Sc1 0.00103 0.02387 -0.00017
Sc2 -0.00009 -0.00106 -0.00129
Sc3 -0.00033 0.00021 -0.00121
F1 0.00180 0.01325 -0.00266
F2 -0.00026 0.00516 0.00057
F3 0.01406 -0.02266 -0.00322
F4 0.00228 -0.01746 0.00683
F5 0.00172 -0.01792 0.00768
F6 0.00063 0.00237 -0.00157
F7 -0.00065 -0.00074 0.00096
F8 0.01264 -0.01358 0.00669
F9 -0.00626 -0.01009 -0.00574
F10 -0.02068 -0.04833 -0.01672
F11 -0.00526 -0.04114 -0.00596
F12 -0.00028 0.00112 0.00009
F13 -0.00151 0.00446 0.00101
F14 -0.00028 -0.00026 0.00002
F15 0.00002 -0.00009 0.00004
F16 0.00022 -0.00094 -0.00064
F17 0.00034 0.00328 -0.00136
F18 0.00019 0.00342 0.00388
F19 0.00022 0.00005 0.00005
F20 -0.00025 -0.00117 -0.00184
F21 0.00044 -0.00033 0.00070
F22 0.00010 -0.00016 -0.00037
F23 0.00022 0.00060 0.00010
F24 0.00002 0.00038 0.00025
F25 -0.00003 -0.00005 -0.00002
F26 0.00422 -0.02188 -0.01353
F27 -0.00009 -0.00016 -0.00012
F28 0.00007 -0.00021 0.00048
F29 -0.00004 -0.00005 0.00030
F30 0.00035 -0.00185 0.00076
F31 0.00027 0.00065 0.00042
F32 -0.00017 -0.00024 0.00047
F33 -0.00078 0.00241 0.00220
Mg1 0.00018 -0.00264 -0.00027
Mg2 0.00000 -0.00297 -0.00022
Mg3 0.00012 0.00068 0.00014
In1 -0.00158 0.02249 -0.00223
In2 0.00041 0.00049 0.00019
In3 -0.00019 -0.00007 -0.00061

Sm3 moved by 0.00139 0.00010 0.01493; energy -77380.381646
Sm1 -0.00675 0.00036 -0.04826
Sm2 -0.00505 -0.00020 -0.03114
Sm3 -0.02678 -0.01377 -0.28305
Sc1 -0.00810 0.00089 0.04153
Sc2 0.00063 -0.00087 0.02506
Sc3 0.00089 -0.00044 0.02901
F1 0.01086 -0.00112 0.02720
F2 0.00225 -0.00026 -0.00025
F3 -0.01899 0.00430 0.02757
F4 -0.00461 -0.00667 0.03449
F5 -0.00800 -0.00613 0.03784
F6 0.00109 0.00834 -0.00257
F7 0.00636 -0.00034 -0.01402
F8 0.04966 -0.01027 0.04422
F9 0.04696 0.00113 0.03764
F10 0.00113 0.01400 0.03262
F11 -0.00785 -0.00569 0.02944
F12 -0.00492 0.00092 -0.00858
F13 0.00067 -0.00010 -0.00196
F14 0.00147 -0.00085 -0.00703
F15 0.00173 0.00039 -0.00705
F16 0.00297 0.00017 -0.01283
F17 0.00158 0.00667 -0.00498
F18 0.00024 -0.00464 -0.00329
F19 -0.00286 0.00007 -0.00824
F20 -0.00428 -0.00042 -0.01237
F21 0.00261 -0.00205 -0.00621
F22 0.00206 0.00132 -0.00716
F23 -0.00249 0.00022 -0.00707
F24 -0.00531 0.00030 -0.01075
F25 0.00151 0.00106 -0.00597
F26 -0.02038 0.01603 0.04676
F27 0.00216 0.00111 -0.00755
F28 0.00234 -0.00146 -0.00690
F29 0.00544 -0.00008 -0.01073
F30 -0.00675 -0.00031 -0.01391
F31 -0.00483 0.00077 -0.00924
F32 0.00154 -0.00159 -0.00588
F33 0.00066 -0.00775 -0.00307
Mg1 -0.00032 -0.00054 0.01371
Mg2 -0.00042 -0.00018 0.01176
Mg3 -0.00001 0.00085 0.01728
In1 -0.00735 0.00660 0.03506
In2 0.00062 0.00009 0.02631
In3 -0.00133 0.00016 0.02253

Sm3 moved by -0.00139 -0.00010 -0.01493; energy -77380.381565
Sm1 0.00744 0.00076 0.05269
Sm2 0.00504 0.00092 0.03485
Sm3 0.02957 0.01225 0.28744
Sc1 0.00972 -0.00025 -0.03924
Sc2 -0.00074 -0.00063 -0.02682
Sc3 -0.00179 -0.00080 -0.03110
F1 -0.01285 0.00048 -0.02984
F2 -0.00219 0.00004 -0.00037
F3 0.01989 -0.00527 -0.02939
F4 0.00511 0.00790 -0.03731
F5 0.00701 0.00558 -0.03721
F6 -0.00105 -0.00804 0.00328
F7 -0.00712 0.00001 0.01541
F8 -0.05343 0.01052 -0.04724
F9 -0.04631 -0.00118 -0.03975
F10 0.00035 -0.01414 -0.03435
F11 0.00820 0.00476 -0.03170
F12 0.00413 0.00051 0.00827
F13 -0.00216 0.00000 -0.00016
F14 -0.00198 0.00059 0.00705
F15 -0.00170 -0.00072 0.00719
F16 -0.00258 0.00078 0.01235
F17 -0.00202 -0.00843 0.00452
F18 0.00051 0.00555 0.00416
F19 0.00325 0.00013 0.00832
F20 0.00395 0.00047 0.01120
F21 -0.00143 0.00173 0.00678
F22 -0.00185 -0.00233 0.00646
F23 0.00292 -0.00002 0.00727
F24 0.00525 0.00036 0.01106
F25 -0.00171 -0.00144 0.00642
F26 0.01939 -0.01476 -0.04624
F27 -0.00235 -0.00130 0.00730
F28 -0.00212 0.00111 0.00773
F29 -0.00546 -0.00004 0.01117
F30 0.00724 0.00022 0.01553
F31 0.00532 0.00065 0.00999
F32 -0.00166 0.00092 0.00611
F33 -0.00087 0.00800 0.00315
Mg1 0.00141 0.00030 -0.01219
Mg2 0.00069 0.00031 -0.01195
Mg3 0.00027 0.00037 -0.01688
In1 0.00639 -0.00583 -0.03393
In2 -0.00051 -0.00044 -0.02663
In3 0.00089 0.00045 -0.02344

Sc1 moved by 0.01500 0.00000 0.00000; energy -77380.381787
Sm1 -0.01632 0.00313 0.00423
Sm2 0.00204 0.00074 -0.00029
Sm3 0.04298 -0.00100 -0.01021
Sc1 -0.26323 -0.01508 -0.01056
Sc2 -0.00025 -0.00075 -0.00234
Sc3 0.05599 -0.00056 -0.01042
F1 0.00173 -0.00025 -0.00023
F2 -0.00723 0.00015 -0.00455
F3 -0.00243 -0.00054 -0.00237
F4 -0.00141 -0.00030 0.00130
F5 0.01881 -0.00208 -0.00026
F6 0.02222 0.00823 -0.00498
F7 0.04988 -0.00126 -0.02731
F8 0.00017 0.00031 -0.00122
F9 0.02688 -0.00105 0.03760
F10 -0.00089 0.00119 0.00404
F11 -0.00445 -0.00170 0.00234
F12 -0.00013 0.00071 0.00033
F13 -0.00046 -0.00003 -0.00024
F14 -0.00026 -0.00017 0.00045
F15 0.00001 -0.00011 0.00051
F16 0.00004 0.00046 0.00013
F17 -0.00046 -0.00063 0.00022
F18 0.00032 0.00007 0.00074
F19 0.00020 0.00011 0.00024
F20 0.00002 0.00004 -0.00014
F21 0.00047 -0.00013 0.00068
F22 -0.00002 -0.00052 0.00004
F23 0.00244 0.00018 0.00116
F24 0.00021 0.00035 0.00105
F25 -0.00510 -0.00278 0.00238
F26 0.03348 0.01689 -0.01580
F27 -0.00202 0.00020 -0.00125
F28 -0.00185 -0.00066 -0.00098
F29 -0.00008 -0.00008 0.00065
F30 0.02666 0.00005 0.04037
F31 -0.00050 0.00078 0.00256
F32 -0.00431 0.00269 0.00248
F33 0.02131 -0.00809 -0.00563
Mg1 0.00044 -0.00013 -0.00019
Mg2 0.00422 0.00098 -0.00328
Mg3 -0.00099 0.00058 0.00016
In1 -0.00065 0.00013 0.00068
In2 0.00015 -0.00018 -0.00134
In3 0.00242 0.00014 -0.00075

Sc1 moved by -0.01500 0.00000 0.00000; energy -77380.381757
Sm1 0.01657 -0.00207 0.00093
Sm2 -0.00204 -0.00013 0.00354
Sm3 -0.04129 0.00074 0.01553
Sc1 0.26581 0.01522 0.01111
Sc2 0.00014 -0.00075 0.00058
Sc3 -0.05710 -0.00068 0.00876
F1 -0.00375 -0.00038 -0.00247
F2 0.00722 -0.00038 0.00388
F3 0.00231 0.00031 0.00121
F4 0.00076 0.00002 -0.00137
F5 -0.01659 0.00173 -0.00267
F6 -0.02204 -0.00832 0.00564
F7 -0.05546 0.00102 0.03335
F8 -0.00086 -0.00075 -0.00031
F9 -0.03057 0.00102 -0.04398
F10 0.00233 -0.00132 -0.00611
F11 0.00484 0.00123 -0.00476
F12 -0.00066 0.00073 -0.00063
F13 -0.00099 -0.00008 -0.00181
F14 -0.00024 -0.00009 -0.00043
F15 0.00003 -0.00022 -0.00037
F16 0.00030 0.00048 -0.00067
F17 -0.00001 -0.00109 -0.00064
F18 0.00039 0.00082 0.00022
F19 0.00019 0.00010 -0.00017
F20 -0.00035 0.00000 -0.00104
F21 0.00071 -0.00020 -0.00010
F22 0.00022 -0.00048 -0.00074
F23 -0.00195 0.00003 -0.00087
F24 -0.00027 0.00031 -0.00076
F25 0.00492 0.00245 -0.00198
F26 -0.03070 -0.01556 0.01212
F27 0.00183 -0.00040 0.00100
F28 0.00207 0.00031 0.00181
F29 0.00007 -0.00004 -0.00020
F30 -0.02455 -0.00013 -0.03539
F31 0.00101 0.00064 -0.00183
F32 0.00420 -0.00341 -0.00229
F33 -0.02134 0.00861 0.00566
Mg1 0.00065 -0.00013 0.00167
Mg2 -0.00368 -0.00088 0.00293
Mg3 0.00125 0.00065 0.00024
In1 -0.00035 0.00075 0.00043
In2 -0.00005 -0.00017 0.00108
In3 -0.00294 0.00047 -0.00015

Sc1 moved by 0.00022 0.01500 0.00001; energy -77380.382173
Sm1 0.00068 0.08347 0.00305
Sm2 -0.00064 0.00275 0.00074
Sm3 0.00398 -0.02372 0.00325
Sc1 -0.01838 -0.21124 0.00995
Sc2 -0.00005 -0.00060 -0.00117
Sc3 0.00047 -0.00852 -0.00163
F1 -0.00085 -0.00444 0.00001
F2 0.00035 -0.01387 0.00023
F3 -0.00097 0.00085 -0.00086
F4 -0.00009 0.00048 -0.00056
F5 -0.00567 0.01936 -0.00577
F6 0.01196 0.02275 -0.00257
F7 -0.00312 0.01497 0.00298
F8 -0.00024 0.00088 0.00005
F9 -0.00157 0.01272 -0.00257
F10 0.00161 -0.00248 -0.00410
F11 -0.00023 -0.00348 0.00157
F12 -0.00034 0.00070 -0.00005
F13 -0.00053 -0.00022 -0.00093
F14 -0.00030 -0.00010 0.00013
F15 0.00003 -0.00015 0.00008
F16 0.00009 0.00050 -0.00011
F17 -0.00017 -0.00090 -0.00011
F18 0.00029 0.00030 0.00054
F19 0.00021 0.00020 0.00010
F20 -0.00013 0.00004 -0.00051
F21 0.00056 -0.00016 0.00037
F22 0.00008 -0.00052 -0.00028
F23 0.00032 -0.00840 0.00056
F24 0.00002 0.00004 0.00024
F25 -0.00200 -0.00110 0.00327
F26 0.02170 0.03345 -0.01174
F27 -0.00036 0.00038 0.00055
F28 0.00021 0.00028 -0.00018
F29 -0.00009 -0.00027 0.00041
F30 0.00132 0.00979 0.00200
F31 0.00035 0.00173 0.00055
F32 0.00202 -0.00104 -0.00281
F33 -0.00941 0.02862 0.00570
Mg1 0.00057 -0.00007 0.00057
Mg2 -0.00062 0.04238 -0.00025
Mg3 0.00011 -0.00011 0.00009
In1 -0.00081 -0.00004 0.00039
In2 0.00006 -0.00025 -0.00037
In3 -0.00037 0.00511 -0.00081

Sc1 moved by -0.00022 -0.01500 -0.00001; energy -77380.382163
Sm1 0.00050 -0.08245 0.00119
Sm2 0.00059 -0.00213 0.00237
Sm3 -0.00225 0.02345 0.00258
Sc1 0.01965 0.21177 -0.00540
Sc2 -0.00007 -0.00090 -0.00064
Sc3 -0.00138 0.00727 -0.00108
F1 -0.00110 0.00382 -0.00252
F2 -0.00029 0.01366 -0.00093
F3 0.00086 -0.00113 -0.00031
F4 -0.00056 -0.00074 0.00049
F5 0.00706 -0.01961 0.00327
F6 -0.01349 -0.02879 0.00323
F7 0.00257 -0.01537 -0.00159
F8 -0.00046 -0.00130 -0.00160
F9 0.00003 -0.01286 0.00031
F10 -0.00020 0.00225 0.00207
F11 0.00058 0.00312 -0.00393
F12 -0.00044 0.00074 -0.00023
F13 -0.00089 0.00011 -0.00108
F14 -0.00021 -0.00016 -0.00009
F15 0.00000 -0.00017 0.00008
F16 0.00024 0.00045 -0.00041
F17 -0.00031 -0.00080 -0.00029
F18 0.00042 0.00058 0.00043
F19 0.00018 0.00001 0.00000
F20 -0.00019 0.00000 -0.00065
F21 0.00061 -0.00018 0.00023
F22 0.00012 -0.00047 -0.00040
F23 -0.00001 0.00860 -0.00062
F24 -0.00007 0.00062 0.00007
F25 0.00184 0.00055 -0.00290
F26 -0.01930 -0.03260 0.00860
F27 0.00014 -0.00066 -0.00075
F28 -0.00001 -0.00053 0.00105
F29 0.00008 0.00014 0.00001
F30 -0.00149 -0.00991 -0.00122
F31 0.00022 -0.00031 0.00030
F32 -0.00209 0.00053 0.00298
F33 0.00811 -0.02187 -0.00528
Mg1 0.00053 -0.00019 0.00086
Mg2 0.00050 -0.04223 0.00069
Mg3 0.00014 0.00133 0.00023
In1 -0.00019 0.00091 0.00068
In2 0.00003 -0.00010 0.00005
In3 0.00003 -0.00449 0.00008

Sc1 moved by 0.00139 0.00010 0.01493; energy -77380.380947
Sm1 -0.00083 -0.00073 -0.03864
Sm2 0.00033 0.00111 0.02298
Sm3 0.01389 0.00056 0.04113
Sc1 -0.03436 0.00519 -0.37423
Sc2 0.00086 -0.00076 0.02572
Sc3 0.01775 -0.00015 0.04689
F1 -0.00047 0.00251 -0.00146
F2 0.00894 -0.00076 0.02157
F3 0.00158 -0.00414 -0.01133
F4 0.00176 0.00158 -0.00841
F5 -0.00746 -0.00175 0.02558
F6 -0.00490 0.00248 0.03320
F7 -0.05355 0.00073 0.05723
F8 -0.00639 0.00075 -0.01512
F9 0.04225 -0.00187 0.08646
F10 0.00087 -0.00634 -0.00348
F11 -0.00027 0.00715 -0.00332
F12 -0.00532 0.00078 -0.00951
F13 -0.00443 0.00023 -0.00990
F14 0.00162 -0.00007 -0.00757
F15 0.00186 -0.00040 -0.00755
F16 0.00437 0.00046 -0.01109
F17 0.00178 -0.00012 -0.00765
F18 0.00227 -0.00012 -0.00721
F19 -0.00305 0.00006 -0.00872
F20 -0.00458 0.00000 -0.01118
F21 0.00283 -0.00106 -0.00699
F22 0.00225 0.00023 -0.00773
F23 0.00223 0.00107 0.00484
F24 -0.00526 0.00031 -0.01013
F25 -0.00072 0.00976 0.00103
F26 -0.02103 -0.00932 0.03622
F27 0.00157 0.00534 -0.00922
F28 0.00165 -0.00589 -0.00872
F29 0.00510 -0.00008 -0.00944
F30 0.05291 0.00010 0.08919
F31 -0.00648 0.00088 -0.01297
F32 -0.00044 -0.00975 0.00079
F33 -0.00582 -0.00054 0.03294
Mg1 0.00012 0.00018 0.01761
Mg2 -0.00178 0.00072 -0.02921
Mg3 0.00050 0.00094 0.02039
In1 -0.00110 0.00081 0.02916
In2 0.00062 -0.00014 0.02556
In3 -0.00163 0.00010 0.01223

Sc1 moved by -0.00139 -0.00010 -0.01493; energy -77380.380910
Sm1 0.00141 0.00183 0.04416
Sm2 -0.00036 -0.00052 -0.01966
Sm3 -0.01239 -0.00084 -0.03552
Sc1 0.03680 -0.00520 0.37643
Sc2 -0.00098 -0.00075 -0.02750
Sc3 -0.01842 -0.00108 -0.04898
F1 -0.00161 -0.00318 -0.00132
F2 -0.00898 0.00054 -0.02223
F3 -0.00165 0.00393 0.01021
F4 -0.00240 -0.00186 0.00832
F5 0.00840 0.00226 -0.02768
F6 0.00513 -0.00191 -0.03257
F7 0.04977 -0.00102 -0.05436
F8 0.00568 -0.00119 0.01365
F9 -0.05021 0.00191 -0.09693
F10 0.00059 0.00623 0.00132
F11 0.00070 -0.00766 0.00082
F12 0.00454 0.00065 0.00922
F13 0.00298 -0.00034 0.00784
F14 -0.00212 -0.00018 0.00758
F15 -0.00182 0.00007 0.00768
F16 -0.00404 0.00048 0.01057
F17 -0.00224 -0.00160 0.00723
F18 -0.00156 0.00102 0.00817
F19 0.00343 0.00014 0.00878
F20 0.00426 0.00004 0.01001
F21 -0.00165 0.00073 0.00757
F22 -0.00205 -0.00122 0.00703
F23 -0.00175 -0.00085 -0.00453
F24 0.00521 0.00035 0.01044
F25 0.00050 -0.01010 -0.00053
F26 0.02309 0.00981 -0.03860
F27 -0.00180 -0.00551 0.00896
F28 -0.00146 0.00551 0.00954
F29 -0.00512 -0.00005 0.00990
F30 -0.04655 -0.00015 -0.08077
F31 0.00704 0.00054 0.01373
F32 0.00030 0.00904 -0.00050
F33 0.00576 0.00049 -0.03297
Mg1 0.00098 -0.00043 -0.01613
Mg2 0.00213 -0.00058 0.02871
Mg3 -0.00024 0.00029 -0.01995
In1 0.00008 0.00007 -0.02811
In2 -0.00052 -0.00021 -0.02582
In3 0.00121 0.00052 -0.01321

Sc2 moved by 0.01500 0.00000 0.00000; energy -77380.381559
Sm1 0.00058 0.00058 0.00340
Sm2 -0.00334 0.00036 0.00474
Sm3 0.00059 -0.00010 0.00352
Sc1 0.00066 0.00034 0.00210
Sc2 -0.29331 0.00504 -0.05154
Sc3 0.00041 -0.00061 -0.00048
F1 -0.00118 -0.00034 -0.00177
F2 -0.00035 -0.00009 -0.00098
F3 0.00040 -0.00037 -0.00137
F4 0.00042 -0.00001 -0.00035
F5 0.00021 0.00043 -0.00112
F6 0.00025 -0.00004 0.00025
F7 0.00009 -0.00020 0.00019
F8 -0.00074 -0.00001 -0.00074
F9 -0.00126 -0.00005 -0.00200
F10 0.00089 -0.00012 -0.00118
F11 0.00037 -0.00015 -0.00159
F12 0.08790 -0.00448 0.07082
F13 0.00165 -0.00027 0.00329
F14 0.02081 0.00452 -0.00528
F15 0.01982 -0.00524 -0.00513
F16 -0.00394 0.00074 0.00622
F17 -0.00226 0.00233 -0.00445
F18 -0.00148 -0.00367 -0.00411
F19 -0.00600 0.00062 -0.00299
F20 0.00342 0.00021 -0.00071
F21 0.02097 -0.00150 -0.00688
F22 0.01495 -0.00266 -0.00489
F23 0.00087 0.00004 0.00412
F24 0.03836 0.00156 0.03102
F25 0.00053 0.00194 -0.00265
F26 0.00049 -0.00016 -0.00115
F27 -0.00557 -0.00003 0.00067
F28 -0.00501 0.00053 0.00151
F29 0.03390 0.00007 -0.03714
F30 -0.00013 -0.00004 0.00051
F31 0.00247 0.00055 0.00201
F32 0.00056 -0.00272 -0.00301
F33 0.00012 0.00033 -0.00010
Mg1 0.04235 0.00124 -0.00216
Mg2 -0.00181 -0.00001 0.00089
Mg3 0.00505 0.00102 -0.00432
In1 0.00296 0.00042 0.00053
In2 -0.01999 0.00018 0.00565
In3 0.04435 -0.00017 0.00663

Sc2 moved by -0.01500 0.00000 0.00000; energy -77380.381573
Sm1 0.00008 0.00049 0.00162
Sm2 0.00331 0.00024 -0.00150
Sm3 0.00104 -0.00017 0.00210
Sc1 0.00105 0.00031 0.00020
Sc2 0.29062 -0.00659 0.04883
Sc3 -0.00124 -0.00063 -0.00165
F1 -0.00084 -0.00029 -0.00090
F2 0.00035 -0.00012 0.00027
F3 -0.00051 0.00013 0.00022
F4 -0.00107 -0.00025 0.00028
F5 0.00009 0.00044 -0.00060
F6 -0.00015 0.00028 0.00041
F7 -0.00082 -0.00013 0.00123
F8 0.00005 -0.00043 -0.00078
F9 -0.00090 -0.00002 -0.00124
F10 0.00056 -0.00002 -0.00089
F11 -0.00001 -0.00032 -0.00080
F12 -0.08235 0.00555 -0.06483
F13 -0.00311 0.00015 -0.00534
F14 -0.02137 -0.00461 0.00531
F15 -0.01989 0.00485 0.00531
F16 0.00426 0.00020 -0.00672
F17 0.00179 -0.00402 0.00402
F18 0.00219 0.00453 0.00505
F19 0.00635 -0.00040 0.00306
F20 -0.00369 -0.00016 -0.00037
F21 -0.02114 0.00225 0.00869
F22 -0.01577 0.00092 0.00525
F23 -0.00045 0.00016 -0.00395
F24 -0.04182 -0.00101 -0.03477
F25 -0.00072 -0.00234 0.00310
F26 0.00030 -0.00021 -0.00057
F27 0.00539 -0.00016 -0.00089
F28 0.00524 -0.00089 -0.00066
F29 -0.03185 -0.00019 0.03406
F30 0.00059 -0.00006 0.00113
F31 -0.00202 0.00086 -0.00134
F32 -0.00068 0.00207 0.00325
F33 -0.00029 -0.00002 0.00012
Mg1 -0.04112 -0.00149 0.00411
Mg2 0.00209 0.00014 -0.00104
Mg3 -0.00504 0.00022 0.00484
In1 -0.00398 0.00046 0.00052
In2 0.02050 -0.00050 -0.00618
In3 -0.04496 0.00079 -0.00800

Sc2 moved by 0.00022 0.01500 0.00001; energy -77380.382295
Sm1 0.00034 0.00045 0.00262
Sm2 0.00028 -0.00190 0.00182
Sm3 0.00080 0.00017 0.00274
Sc1 0.00085 0.00047 0.00117
Sc2 0.00206 -0.19411 -0.00548
Sc3 -0.00063 0.00400 -0.00140
F1 -0.00107 -0.00022 -0.00140
F2 -0.00002 -0.00001 -0.00042
F3 0.00009 -0.00035 -0.00090
F4 -0.00036 -0.00039 0.00042
F5 0.00015 0.00042 -0.00086
F6 0.00003 0.00014 0.00036
F7 -0.00037 -0.00027 0.00074
F8 -0.00033 -0.00046 -0.00074
F9 -0.00108 -0.00006 -0.00164
F10 0.00069 -0.00006 -0.00113
F11 0.00021 -0.00014 -0.00124
F12 -0.00488 0.01307 -0.00369
F13 -0.00098 0.00386 -0.00221
F14 0.00944 0.01438 -0.00593
F15 -0.00693 0.01523 0.00851
F16 0.00043 -0.00477 -0.00084
F17 -0.00104 -0.00055 0.00166
F18 0.00093 0.00055 -0.00130
F19 0.00006 -0.01289 0.00027
F20 0.00006 -0.00832 -0.00015
F21 -0.00818 0.02724 0.00614
F22 0.00404 0.02247 -0.00357
F23 0.00022 0.00064 0.00013
F24 0.00359 0.00856 0.00371
F25 -0.00009 0.00024 0.00077
F26 0.00041 -0.00019 -0.00089
F27 -0.00151 -0.00039 0.00268
F28 0.00157 -0.00064 -0.00216
F29 0.00010 0.01511 -0.00032
F30 0.00026 -0.00040 0.00086
F31 0.00043 -0.00615 0.00086
F32 -0.00010 -0.00017 -0.00066
F33 -0.00005 0.00016 -0.00007
Mg1 0.00030 -0.02215 0.00183
Mg2 0.00010 -0.00058 0.00006
Mg3 -0.00024 0.03728 -0.00048
In1 -0.00085 0.00458 0.00059
In2 0.00064 0.09267 -0.00052
In3 0.00066 -0.00652 0.00001

Sc2 moved by -0.00022 -0.01500 -0.00001; energy -77380.382317
Sm1 0.00032 0.00062 0.00243
Sm2 -0.00030 0.00252 0.00138
Sm3 0.00083 -0.00045 0.00293
Sc1 0.00085 0.00018 0.00113
Sc2 -0.00098 0.19259 0.00256
Sc3 -0.00038 -0.00525 -0.00092
F1 -0.00094 -0.00041 -0.00128
F2 0.00002 -0.00021 -0.00031
F3 -0.00020 0.00012 -0.00026
F4 -0.00028 0.00010 -0.00053
F5 0.00016 0.00046 -0.00086
F6 0.00006 0.00012 0.00029
F7 -0.00037 -0.00006 0.00070
F8 -0.00037 0.00002 -0.00080
F9 -0.00108 -0.00001 -0.00161
F10 0.00076 -0.00008 -0.00095
F11 0.00016 -0.00033 -0.00116
F12 0.00299 -0.01147 0.00252
F13 -0.00046 -0.00397 0.00019
F14 -0.00875 -0.00934 0.00526
F15 0.00785 -0.02132 -0.00940
F16 -0.00006 0.00572 0.00026
F17 0.00056 -0.00123 -0.00203
F18 -0.00023 0.00041 0.00230
F19 0.00032 0.01310 -0.00019
F20 -0.00047 0.00836 -0.00124
F21 0.00806 -0.02619 -0.00442
F22 -0.00488 -0.02468 0.00396
F23 0.00017 -0.00044 -0.00003
F24 -0.00278 -0.00780 -0.00257
F25 -0.00010 -0.00057 -0.00034
F26 0.00039 -0.00018 -0.00084
F27 0.00129 0.00036 -0.00286
F28 -0.00138 0.00013 0.00306
F29 -0.00024 -0.01524 0.00093
F30 0.00022 0.00030 0.00080
F31 0.00017 0.00758 0.00012
F32 -0.00002 -0.00056 0.00087
F33 -0.00012 0.00014 0.00008
Mg1 0.00068 0.02188 -0.00056
Mg2 0.00019 0.00071 -0.00016
Mg3 0.00085 -0.03609 0.00032
In1 -0.00010 -0.00370 0.00065
In2 -0.00120 -0.09302 0.00108
In3 -0.00122 0.00715 -0.00053

Sc2 moved by 0.00139 0.00010 0.01493; energy -77380.381067
Sm1 0.00141 0.00135 0.03058
Sm2 0.00230 -0.00085 0.03462
Sm3 0.00131 0.00022 0.02873
Sc1 -0.00062 0.00007 0.02796
Sc2 -0.07876 -0.00434 -0.35125
Sc3 -0.00157 -0.00056 0.01488
F1 -0.00703 -0.00026 -0.01353
F2 -0.00434 -0.00003 -0.01048
F3 0.00234 -0.00185 -0.00811
F4 0.00168 0.00140 -0.00693
F5 0.00280 0.00026 -0.00866
F6 0.00200 0.00001 -0.00704
F7 0.00573 -0.00024 -0.00986
F8 -0.00462 0.00014 -0.00919
F9 -0.00682 -0.00004 -0.01234
F10 0.00294 -0.00090 -0.00927
F11 0.00331 0.00023 -0.01007
F12 0.08461 -0.00377 0.08358
F13 -0.00429 -0.00040 -0.01459
F14 -0.00747 -0.00336 0.03176
F15 -0.00741 0.00366 0.03261
F16 0.00131 0.00039 -0.00221
F17 0.00152 0.00319 -0.00973
F18 0.00154 -0.00452 -0.00888
F19 0.00818 -0.00028 0.01962
F20 0.00135 0.00098 0.00424
F21 -0.01412 -0.00237 0.03197
F22 -0.01107 0.00516 0.03049
F23 -0.00280 0.00019 -0.01077
F24 0.06042 0.00201 0.06766
F25 0.00117 0.00356 -0.00763
F26 0.00367 0.00013 -0.00900
F27 0.00065 0.01082 -0.00043
F28 0.00089 -0.01072 -0.00017
F29 -0.04575 -0.00044 0.07895
F30 -0.00537 -0.00006 -0.00971
F31 0.00027 0.00121 0.00262
F32 0.00114 -0.00440 -0.00788
F33 0.00186 0.00003 -0.00740
Mg1 0.00381 0.00220 0.02261
Mg2 0.00071 0.00041 0.01840
Mg3 -0.00165 0.00118 -0.02531
In1 -0.00157 0.00072 0.01588
In2 0.00613 -0.00041 -0.04855
In3 0.00025 0.00030 0.04179

Sc2 moved by -0.00139 -0.00010 -0.01493; energy -77380.381077
Sm1 -0.00076 -0.00028 -0.02562
Sm2 -0.00227 0.00145 -0.03136
Sm3 0.00032 -0.00049 -0.02317
Sc1 0.00233 0.00058 -0.02571
Sc2 0.07523 0.00330 0.35308
Sc3 0.00069 -0.00069 -0.01696
F1 0.00502 -0.00037 0.01088
F2 0.00435 -0.00018 0.00980
F3 -0.00246 0.00161 0.00698
F4 -0.00234 -0.00165 0.00688
F5 -0.00250 0.00061 0.00696
F6 -0.00191 0.00023 0.00773
F7 -0.00647 -0.00009 0.01130
F8 0.00395 -0.00058 0.00771
F9 0.00467 -0.00003 0.00912
F10 -0.00150 0.00075 0.00721
F11 -0.00295 -0.00069 0.00770
F12 -0.07922 0.00490 -0.08036
F13 0.00291 0.00027 0.01249
F14 0.00697 0.00292 -0.03172
F15 0.00746 -0.00381 -0.03244
F16 -0.00103 0.00056 0.00183
F17 -0.00202 -0.00485 0.00933
F18 -0.00087 0.00535 0.00985
F19 -0.00785 0.00050 -0.01964
F20 -0.00158 -0.00093 -0.00525
F21 0.01432 0.00287 -0.03072
F22 0.01027 -0.00702 -0.03027
F23 0.00320 0.00001 0.01098
F24 -0.06568 -0.00149 -0.07131
F25 -0.00134 -0.00398 0.00809
F26 -0.00288 -0.00050 0.00729
F27 -0.00083 -0.01107 0.00014
F28 -0.00067 0.01043 0.00095
F29 0.05010 0.00034 -0.08296
F30 0.00584 -0.00003 0.01135
F31 0.00018 0.00020 -0.00198
F32 -0.00123 0.00377 0.00813
F33 -0.00203 0.00028 0.00744
Mg1 -0.00269 -0.00243 -0.02127
Mg2 -0.00044 -0.00029 -0.01861
Mg3 0.00181 0.00004 0.02608
In1 0.00061 0.00015 -0.01496
In2 -0.00594 0.00002 0.04788
In3 -0.00072 0.00031 -0.04291

Sc3 moved by 0.01500 0.00000 0.00000; energy -77380.381571
Sm1 0.00109 0.00054 0.00321
Sm2 -0.00008 0.00032 0.00254
Sm3 -0.00025 -0.00024 0.00426
Sc1 0.05724 0.00040 0.01381
Sc2 0.00075 -0.00089 -0.00212
Sc3 -0.29119 0.00057 -0.03623
F1 -0.00119 -0.00026 -0.00154
F2 0.00189 -0.00018 0.00108
F3 0.00012 -0.00021 -0.00090
F4 -0.00018 -0.00011 -0.00045
F5 0.00015 -0.00050 -0.00363
F6 -0.00402 0.00116 0.00194
F7 0.02362 -0.00025 -0.03277
F8 -0.00061 -0.00020 -0.00122
F9 -0.00411 0.00002 -0.00293
F10 0.00084 -0.00033 -0.00147
F11 0.00039 0.00001 -0.00145
F12 -0.00064 0.00073 -0.00011
F13 -0.00086 -0.00004 -0.00136
F14 -0.00182 0.00321 -0.00459
F15 -0.00146 -0.00395 -0.00447
F16 0.00036 0.00047 -0.00053
F17 -0.00017 -0.00091 -0.00047
F18 0.00040 0.00052 0.00021
F19 0.00347 0.00010 0.00365
F20 -0.00065 -0.00001 -0.00153
F21 0.00117 0.00016 0.00007
F22 0.00062 -0.00084 -0.00062
F23 -0.00485 0.00026 -0.00215
F24 0.00483 0.00006 0.00234
F25 0.02025 -0.00406 -0.00455
F26 0.00004 0.00035 -0.00313
F27 0.01800 0.00167 -0.00898
F28 0.01944 -0.00175 -0.00765
F29 -0.00680 0.00036 0.00538
F30 0.03395 0.00046 0.02039
F31 0.08711 -0.00287 0.06584
F32 0.02150 0.00325 -0.00479
F33 -0.00478 -0.00043 0.00124
Mg1 0.00047 -0.00013 0.00109
Mg2 0.00429 0.00058 -0.00472
Mg3 0.04147 0.00133 -0.00458
In1 -0.00037 0.00046 0.00170
In2 -0.00349 -0.00002 0.00454
In3 -0.01586 0.00117 0.00560

Sc3 moved by -0.01500 0.00000 0.00000; energy -77380.381593
Sm1 -0.00039 0.00053 0.00181
Sm2 0.00007 0.00029 0.00069
Sm3 0.00189 -0.00004 0.00136
Sc1 -0.05585 0.00024 -0.01197
Sc2 -0.00090 -0.00062 0.00030
Sc3 0.28849 -0.00162 0.03238
F1 -0.00083 -0.00038 -0.00113
F2 -0.00193 -0.00004 -0.00187
F3 -0.00023 -0.00003 -0.00025
F4 -0.00046 -0.00017 0.00037
F5 0.00016 0.00138 0.00193
F6 0.00414 -0.00089 -0.00126
F7 -0.02276 -0.00011 0.03109
F8 -0.00007 -0.00023 -0.00030
F9 0.00195 -0.00010 -0.00032
F10 0.00060 0.00018 -0.00060
F11 -0.00003 -0.00048 -0.00094
F12 -0.00014 0.00071 -0.00018
F13 -0.00057 -0.00007 -0.00068
F14 0.00132 -0.00345 0.00459
F15 0.00150 0.00360 0.00459
F16 -0.00003 0.00048 0.00000
F17 -0.00030 -0.00080 0.00006
F18 0.00031 0.00036 0.00075
F19 -0.00310 0.00010 -0.00358
F20 0.00033 0.00005 0.00035
F21 0.00000 -0.00048 0.00052
F22 -0.00041 -0.00017 -0.00007
F23 0.00525 -0.00005 0.00233
F24 -0.00486 0.00060 -0.00195
F25 -0.02053 0.00357 0.00502
F26 0.00075 -0.00072 0.00143
F27 -0.01934 -0.00281 0.00997
F28 -0.02051 0.00245 0.00971
F29 0.00676 -0.00049 -0.00493
F30 -0.03737 -0.00064 -0.02259
F31 -0.07993 0.00402 -0.05892
F32 -0.02168 -0.00374 0.00504
F33 0.00464 0.00071 -0.00119
Mg1 0.00063 -0.00012 0.00037
Mg2 -0.00426 -0.00043 0.00473
Mg3 -0.04108 -0.00010 0.00545
In1 -0.00063 0.00041 -0.00061
In2 0.00357 -0.00033 -0.00481
In3 0.01588 -0.00055 -0.00672

Sc3 moved by 0.00022 0.01500 0.00001; energy -77380.382327
Sm1 0.00005 0.00417 0.00212
Sm2 -0.00004 0.00042 0.00161
Sm3 0.00085 -0.00097 0.00307
Sc1 0.00167 -0.00757 0.00212
Sc2 0.00001 0.00387 -0.00078
Sc3 -0.00279 -0.18996 -0.00174
F1 -0.00095 -0.00044 -0.00120
F2 0.00025 -0.00668 0.00078
F3 -0.00007 -0.00011 -0.00062
F4 -0.00030 -0.00010 -0.00010
F5 0.00015 0.00056 -0.00204
F6 0.00132 -0.00021 -0.00217
F7 -0.00082 0.01444 0.00105
F8 -0.00037 -0.00018 -0.00079
F9 -0.00117 0.00062 -0.00176
F10 0.00074 -0.00022 -0.00114
F11 0.00022 -0.00029 -0.00111
F12 -0.00044 0.00028 -0.00020
F13 -0.00071 -0.00011 -0.00102
F14 -0.00111 0.00033 0.00179
F15 0.00081 0.00033 -0.00177
F16 0.00018 0.00055 -0.00031
F17 -0.00022 -0.00086 -0.00025
F18 0.00035 0.00044 0.00049
F19 0.00013 0.00381 -0.00027
F20 -0.00017 0.00022 -0.00063
F21 0.00047 -0.00042 0.00059
F22 0.00025 -0.00077 -0.00068
F23 0.00021 -0.01228 0.00025
F24 -0.00019 -0.00767 -0.00026
F25 -0.00720 0.00792 0.00615
F26 0.00033 0.00034 -0.00009
F27 0.00752 0.02675 -0.00657
F28 -0.00848 0.02759 0.00639
F29 -0.00007 -0.00603 0.00022
F30 0.00313 0.00997 0.00308
F31 -0.00299 0.01416 -0.00210
F32 0.01027 0.01371 -0.00517
F33 -0.00141 0.00015 0.00273
Mg1 0.00055 0.00021 0.00073
Mg2 0.00021 0.03519 -0.00089
Mg3 0.00032 -0.02200 0.00043
In1 -0.00051 0.00036 0.00063
In2 0.00012 -0.00272 -0.00002
In3 -0.00001 0.09325 -0.00061

Sc3 moved by -0.00022 -0.01500 -0.00001; energy -77380.382347
Sm1 0.00054 -0.00310 0.00275
Sm2 0.00003 0.00019 0.00163
Sm3 0.00080 0.00070 0.00263
Sc1 -0.00011 0.00822 0.00066
Sc2 -0.00004 -0.00537 -0.00083
Sc3 0.00351 0.18842 -0.00167
F1 -0.00105 -0.00019 -0.00145
F2 -0.00017 0.00647 -0.00126
F3 -0.00004 -0.00014 -0.00055
F4 -0.00034 -0.00017 0.00001
F5 0.00018 0.00024 0.00029
F6 -0.00126 0.00031 0.00289
F7 0.00002 -0.01477 0.00052
F8 -0.00033 -0.00026 -0.00075
F9 -0.00103 -0.00069 -0.00157
F10 0.00070 0.00006 -0.00093
F11 0.00015 -0.00016 -0.00128
F12 -0.00037 0.00116 -0.00013
F13 -0.00073 0.00000 -0.00103
F14 0.00060 -0.00065 -0.00173
F15 -0.00079 -0.00060 0.00195
F16 0.00016 0.00040 -0.00023
F17 -0.00025 -0.00085 -0.00017
F18 0.00037 0.00045 0.00046
F19 0.00026 -0.00360 0.00037
F20 -0.00015 -0.00018 -0.00054
F21 0.00070 0.00006 -0.00003
F22 -0.00005 -0.00020 -0.00003
F23 0.00023 0.01248 -0.00002
F24 0.00007 0.00832 0.00037
F25 0.00781 -0.01356 -0.00662
F26 0.00049 -0.00063 -0.00168
F27 -0.00897 -0.02828 0.00756
F28 0.00743 -0.02658 -0.00444
F29 0.00007 0.00590 0.00015
F30 -0.00186 -0.00998 -0.00077
F31 0.00240 -0.01261 0.00203
F32 -0.00923 -0.00906 0.00467
F33 0.00121 0.00032 -0.00265
Mg1 0.00055 -0.00047 0.00076
Mg2 0.00037 -0.03507 0.00018
Mg3 -0.00017 0.02321 -0.00023
In1 -0.00049 0.00051 0.00048
In2 -0.00002 0.00237 -0.00030
In3 -0.00117 -0.09261 0.00047

Sc3 moved by 0.00139 0.00010 0.01493; energy -77380.381156
Sm1 -0.00023 0.00105 0.01952
Sm2 0.00041 -0.00018 0.02828
Sm3 0.00205 -0.00009 0.03282
Sc1 -0.00341 0.00011 0.05106
Sc2 0.00060 -0.00099 0.01476
Sc3 -0.06334 -0.00088 -0.34052
F1 -0.00574 0.00002 -0.01127
F2 -0.00077 0.00075 0.00186
F3 0.00253 -0.00129 -0.00862
F4 0.00204 0.00001 -0.00828
F5 0.00291 -0.00367 -0.01080
F6 0.00128 -0.00986 -0.00106
F7 -0.03892 -0.00008 0.08195
F8 -0.00515 -0.00006 -0.01084
F9 -0.00848 -0.00015 -0.01640
F10 0.00270 -0.00129 -0.00871
F11 0.00313 0.00090 -0.00940
F12 -0.00405 0.00072 -0.00760
F13 -0.00503 0.00029 -0.01060
F14 0.00100 0.00346 -0.00891
F15 0.00112 -0.00429 -0.00874
F16 0.00418 0.00055 -0.01084
F17 0.00193 -0.00123 -0.00757
F18 0.00230 0.00097 -0.00691
F19 -0.00209 -0.00022 -0.01223
F20 -0.00447 -0.00003 -0.01119
F21 0.00252 0.00088 -0.00632
F22 0.00192 -0.00153 -0.00707
F23 0.00772 -0.00041 0.01888
F24 -0.00069 0.00052 0.00191
F25 -0.00744 0.00327 0.03253
F26 0.00405 0.00393 -0.01125
F27 -0.01452 0.00263 0.03492
F28 -0.01423 -0.00306 0.03367
F29 0.00115 0.00025 0.00077
F30 0.05039 0.00075 0.05383
F31 0.08226 -0.00237 0.07912
F32 -0.00726 -0.00380 0.03154
F33 0.00114 0.01095 -0.00097
Mg1 0.00003 0.00010 0.01682
Mg2 -0.00173 0.00025 -0.02325
Mg3 0.00090 0.00191 0.02197
In1 -0.00179 0.00085 0.02613
In2 0.00243 -0.00005 0.02995
In3 0.00671 0.00045 -0.05296

Sc3 moved by -0.00139 -0.00010 -0.01493; energy -77380.381173
Sm1 0.00089 0.00002 -0.01447
Sm2 -0.00042 0.00079 -0.02512
Sm3 -0.00043 -0.00019 -0.02730
Sc1 0.00519 0.00053 -0.04900
Sc2 -0.00071 -0.00052 -0.01676
Sc3 0.05863 0.00013 0.34201
F1 0.00373 -0.00065 0.00861
F2 0.00074 -0.00097 -0.00269
F3 -0.00265 0.00106 0.00749
F4 -0.00270 -0.00029 0.00822
F5 -0.00258 0.00458 0.00913
F6 -0.00119 0.01019 0.00168
F7 0.04263 -0.00029 -0.08566
F8 0.00448 -0.00038 0.00935
F9 0.00631 0.00008 0.01320
F10 -0.00126 0.00115 0.00666
F11 -0.00277 -0.00137 0.00703
F12 0.00330 0.00071 0.00736
F13 0.00360 -0.00040 0.00858
F14 -0.00153 -0.00368 0.00896
F15 -0.00112 0.00391 0.00891
F16 -0.00385 0.00040 0.01033
F17 -0.00241 -0.00048 0.00718
F18 -0.00159 -0.00009 0.00789
F19 0.00253 0.00042 0.01222
F20 0.00417 0.00008 0.01004
F21 -0.00135 -0.00119 0.00694
F22 -0.00173 0.00051 0.00641
F23 -0.00735 0.00062 -0.01881
F24 0.00073 0.00014 -0.00142
F25 0.00728 -0.00354 -0.03209
F26 -0.00325 -0.00432 0.00956
F27 0.01322 -0.00379 -0.03428
F28 0.01344 0.00359 -0.03212
F29 -0.00127 -0.00037 -0.00016
F30 -0.05436 -0.00094 -0.05502
F31 -0.07598 0.00358 -0.07533
F32 0.00716 0.00299 -0.03130
F33 -0.00131 -0.01073 0.00095
Mg1 0.00106 -0.00035 -0.01541
Mg2 0.00192 -0.00012 0.02351
Mg3 -0.00068 -0.00068 -0.02173
In1 0.00079 0.00002 -0.02510
In2 -0.00227 -0.00029 -0.03020
In3 -0.00700 0.00014 0.05173

F1 moved by 0.01500 0.00000 0.00000; energy -77380.382772
Sm1 0.03232 0.01636 0.05917
Sm2 0.02509 -0.00772 0.04726
Sm3 -0.00614 -0.00286 0.01540
Sc1 0.00362 0.00039 0.00149
Sc2 -0.00023 -0.00081 -0.00693
Sc3 -0.00062 -0.00057 -0.00581
F1 -0.13004 -0.01183 -0.11070
F2 0.01436 -0.00214 0.00979
F3 0.00105 -0.00674 -0.00206
F4 0.00123 0.00397 -0.00109
F5 0.00160 0.00599 -0.00303
F6 -0.00175 0.00248 0.00127
F7 -0.00117 -0.00019 0.00210
F8 -0.00227 -0.00164 -0.00473
F9 -0.00331 0.00025 -0.00530
F10 0.01612 0.00661 -0.00836
F11 0.03563 0.00611 -0.00992
F12 0.00063 0.00074 0.00190
F13 0.01454 -0.00153 0.00936
F14 -0.00063 -0.00014 0.00140
F15 -0.00035 -0.00014 0.00147
F16 -0.00011 0.00031 0.00041
F17 -0.00216 0.00147 0.00082
F18 -0.00106 -0.00185 0.00172
F19 0.00078 0.00010 0.00158
F20 0.00049 -0.00004 0.00092
F21 0.00009 -0.00038 0.00213
F22 -0.00034 -0.00020 0.00139
F23 0.00079 0.00012 0.00197
F24 0.00113 0.00035 0.00255
F25 -0.00044 0.00019 0.00188
F26 0.00267 -0.00482 -0.00242
F27 -0.00055 -0.00015 0.00134
F28 -0.00035 -0.00012 0.00186
F29 -0.00119 -0.00006 0.00264
F30 0.00086 -0.00006 0.00224
F31 0.00116 0.00069 0.00214
F32 -0.00042 -0.00069 0.00186
F33 -0.00154 -0.00218 0.00116
Mg1 -0.00067 -0.00057 -0.00333
Mg2 -0.00114 -0.00021 -0.00378
Mg3 0.00022 0.00058 -0.00316
In1 0.00225 0.00072 0.00160
In2 -0.00009 -0.00010 -0.00430
In3 0.00001 0.00029 -0.00596

F1 moved by -0.01500 0.00000 0.00000; energy -77380.382800
Sm1 -0.02991 -0.01456 -0.05090
Sm2 -0.02675 0.00891 -0.04707
Sm3 0.00774 0.00262 -0.00975
Sc1 -0.00186 0.00023 0.00086
Sc2 0.00011 -0.00069 0.00514
Sc3 -0.00027 -0.00067 0.00366
F1 0.12842 0.01004 0.10777
F2 -0.01418 0.00189 -0.01046
F3 -0.00108 0.00651 0.00096
F4 -0.00186 -0.00429 0.00102
F5 -0.00129 -0.00505 0.00130
F6 0.00180 -0.00221 -0.00063
F7 0.00044 -0.00014 -0.00068
F8 0.00154 0.00124 0.00323
F9 0.00116 -0.00031 0.00202
F10 -0.01449 -0.00651 0.00624
F11 -0.03595 -0.00698 0.00760
F12 -0.00141 0.00069 -0.00219
F13 -0.01616 0.00142 -0.01144
F14 0.00013 -0.00012 -0.00138
F15 0.00038 -0.00019 -0.00133
F16 0.00044 0.00064 -0.00092
F17 0.00172 -0.00321 -0.00120
F18 0.00180 0.00276 -0.00075
F19 -0.00040 0.00011 -0.00150
F20 -0.00080 0.00008 -0.00209
F21 0.00108 0.00005 -0.00154
F22 0.00054 -0.00080 -0.00209
F23 -0.00036 0.00008 -0.00177
F24 -0.00118 0.00031 -0.00225
F25 0.00024 -0.00058 -0.00143
F26 -0.00190 0.00439 0.00072
F27 0.00035 -0.00004 -0.00158
F28 0.00057 -0.00023 -0.00102
F29 0.00117 -0.00007 -0.00220
F30 -0.00040 -0.00004 -0.00061
F31 -0.00066 0.00073 -0.00138
F32 0.00030 0.00002 -0.00163
F33 0.00135 0.00247 -0.00117
Mg1 0.00178 0.00032 0.00478
Mg2 0.00140 0.00034 0.00364
Mg3 0.00004 0.00064 0.00354
In1 -0.00327 0.00013 -0.00061
In2 0.00019 -0.00025 0.00400
In3 -0.00045 0.00033 0.00505

F1 moved by 0.00022 0.01500 0.00001; energy -77380.383568
Sm1 0.01371 0.01219 0.02037
Sm2 -0.01130 0.00901 -0.01151
Sm3 0.00235 -0.01377 0.00213
Sc1 0.00095 -0.00381 0.00398
Sc2 -0.00009 -0.00066 -0.00094
Sc3 -0.00039 -0.00074 -0.00083
F1 -0.01399 -0.02437 -0.00331
F2 0.00441 0.00027 0.00357
F3 -0.00312 0.00849 -0.00573
F4 0.00047 0.00134 0.00179
F5 0.00037 0.00120 -0.00019
F6 0.00048 0.00118 0.00171
F7 -0.00013 0.00003 0.00032
F8 -0.00220 0.00622 0.00230
F9 -0.00090 0.00386 -0.00315
F10 0.00829 0.00391 -0.00182
F11 0.00667 -0.00275 -0.00212
F12 -0.00034 0.00057 -0.00010
F13 -0.00307 0.00140 -0.00301
F14 -0.00025 -0.00008 0.00004
F15 0.00001 -0.00020 0.00012
F16 -0.00005 0.00079 0.00031
F17 0.00027 -0.00186 0.00148
F18 0.00037 0.00055 -0.00041
F19 0.00022 0.00012 0.00011
F20 -0.00011 0.00027 -0.00041
F21 0.00062 -0.00004 0.00015
F22 0.00004 -0.00065 -0.00031
F23 0.00022 -0.00005 0.00022
F24 0.00000 0.00032 0.00021
F25 -0.00015 -0.00001 0.00047
F26 -0.00122 0.00061 -0.00356
F27 -0.00012 -0.00003 -0.00009
F28 0.00010 -0.00023 0.00043
F29 -0.00004 -0.00007 0.00029
F30 -0.00003 0.00017 0.00037
F31 0.00024 0.00073 0.00037
F32 -0.00003 -0.00054 0.00025
F33 -0.00039 -0.00075 -0.00156
Mg1 0.00101 0.00086 0.00096
Mg2 -0.00053 0.00095 -0.00062
Mg3 0.00013 0.00059 0.00012
In1 -0.00234 -0.00503 -0.00116
In2 0.00009 -0.00034 -0.00050
In3 -0.00018 0.00038 -0.00077

F1 moved by -0.00022 -0.01500 -0.00001; energy -77380.383574
Sm1 -0.01335 -0.01170 -0.01572
Sm2 0.01161 -0.00880 0.01515
Sm3 -0.00069 0.01350 0.00345
Sc1 0.00073 0.00446 -0.00179
Sc2 -0.00003 -0.00085 -0.00086
Sc3 -0.00050 -0.00050 -0.00134
F1 0.01180 0.02453 0.00072
F2 -0.00452 -0.00044 -0.00437
F3 0.00290 -0.00858 0.00443
F4 -0.00114 -0.00159 -0.00191
F5 -0.00006 -0.00036 -0.00150
F6 -0.00037 -0.00096 -0.00103
F7 -0.00061 -0.00036 0.00112
F8 0.00158 -0.00678 -0.00391
F9 -0.00126 -0.00398 -0.00002
F10 -0.00670 -0.00407 -0.00028
F11 -0.00632 0.00244 -0.00026
F12 -0.00044 0.00087 -0.00019
F13 0.00178 -0.00150 0.00110
F14 -0.00026 -0.00018 -0.00002
F15 0.00002 -0.00013 0.00003
F16 0.00039 0.00016 -0.00085
F17 -0.00074 0.00019 -0.00190
F18 0.00033 0.00030 0.00137
F19 0.00017 0.00009 -0.00003
F20 -0.00022 -0.00022 -0.00077
F21 0.00056 -0.00030 0.00044
F22 0.00016 -0.00033 -0.00038
F23 0.00021 0.00025 -0.00002
F24 -0.00005 0.00034 0.00009
F25 -0.00005 -0.00039 -0.00002
F26 0.00204 -0.00097 0.00189
F27 -0.00008 -0.00017 -0.00015
F28 0.00012 -0.00012 0.00040
F29 0.00002 -0.00006 0.00016
F30 0.00051 -0.00027 0.00129
F31 0.00026 0.00070 0.00039
F32 -0.00009 -0.00012 -0.00002
F33 0.00022 0.00109 0.00159
Mg1 0.00007 -0.00112 0.00048
Mg2 0.00082 -0.00081 0.00048
Mg3 0.00013 0.00063 0.00026
In1 0.00134 0.00591 0.00235
In2 0.00002 -0.00001 0.00022
In3 -0.00027 0.00024 -0.00014

F1 moved by 0.00139 0.00010 0.01493; energy -77380.382550
Sm1 0.04517 0.01901 0.07804
Sm2 0.03162 -0.00959 0.06390
Sm3 -0.00145 0.00080 0.03266
Sc1 0.00224 0.00154 0.00110
Sc2 -0.00051 -0.00080 -0.01361
Sc3 -0.00066 -0.00048 -0.01143
F1 -0.12212 -0.00292 -0.14873
F2 0.01540 -0.00256 0.01636
F3 0.00313 -0.00923 -0.00624
F4 0.00267 0.00565 -0.00370
F5 0.00256 0.00836 -0.00596
F6 -0.00053 0.00505 0.00397
F7 -0.00233 -0.00028 0.00403
F8 -0.00555 0.00256 -0.00715
F9 -0.00565 -0.00083 -0.00859
F10 0.00554 -0.00130 -0.01604
F11 0.00987 -0.00043 -0.02014
F12 0.00193 0.00062 0.00434
F13 0.01607 -0.00220 0.01573
F14 -0.00105 -0.00012 0.00299
F15 -0.00076 -0.00014 0.00308
F16 -0.00089 0.00037 0.00194
F17 -0.00099 0.00411 0.00548
F18 -0.00030 -0.00362 0.00285
F19 0.00146 0.00011 0.00338
F20 0.00141 0.00003 0.00264
F21 -0.00044 -0.00042 0.00399
F22 -0.00094 -0.00011 0.00327
F23 0.00166 0.00021 0.00421
F24 0.00243 0.00037 0.00525
F25 -0.00088 0.00047 0.00362
F26 0.00422 -0.00716 -0.00514
F27 -0.00106 -0.00025 0.00301
F28 -0.00087 -0.00004 0.00351
F29 -0.00253 -0.00005 0.00538
F30 0.00195 -0.00016 0.00399
F31 0.00220 0.00067 0.00418
F32 -0.00089 -0.00093 0.00370
F33 -0.00015 -0.00485 0.00530
Mg1 -0.00082 -0.00005 -0.00874
Mg2 -0.00130 -0.00074 -0.00927
Mg3 0.00030 0.00054 -0.00702
In1 0.00079 -0.00133 0.00116
In2 -0.00010 -0.00013 -0.00933
In3 0.00019 0.00025 -0.01203

F1 moved by -0.00139 -0.00010 -0.01493; energy -77380.382595
Sm1 -0.03997 -0.01659 -0.06880
Sm2 -0.03565 0.01118 -0.06453
Sm3 0.00306 -0.00116 -0.02698
Sc1 -0.00050 -0.00090 0.00137
Sc2 0.00039 -0.00070 0.01183
Sc3 -0.00022 -0.00076 0.00930
F1 0.11960 0.00009 0.14559
F2 -0.01514 0.00228 -0.01679
F3 -0.00322 0.00902 0.00524
F4 -0.00333 -0.00600 0.00369
F5 -0.00224 -0.00737 0.00418
F6 0.00061 -0.00474 -0.00331
F7 0.00161 -0.00005 -0.00263
F8 0.00487 -0.00295 0.00575
F9 0.00345 0.00078 0.00524
F10 -0.00428 0.00107 0.01402
F11 -0.00930 0.00002 0.01776
F12 -0.00271 0.00081 -0.00463
F13 -0.01781 0.00211 -0.01809
F14 0.00054 -0.00014 -0.00296
F15 0.00079 -0.00020 -0.00294
F16 0.00121 0.00058 -0.00243
F17 0.00053 -0.00592 -0.00597
F18 0.00102 0.00457 -0.00187
F19 -0.00108 0.00010 -0.00331
F20 -0.00172 0.00001 -0.00379
F21 0.00162 0.00010 -0.00342
F22 0.00114 -0.00090 -0.00397
F23 -0.00123 -0.00001 -0.00401
F24 -0.00248 0.00029 -0.00495
F25 0.00068 -0.00085 -0.00317
F26 -0.00341 0.00672 0.00334
F27 0.00086 0.00006 -0.00325
F28 0.00109 -0.00032 -0.00268
F29 0.00251 -0.00007 -0.00494
F30 -0.00150 0.00007 -0.00238
F31 -0.00171 0.00075 -0.00343
F32 0.00077 0.00025 -0.00346
F33 -0.00002 0.00508 -0.00522
Mg1 0.00194 -0.00020 0.01021
Mg2 0.00154 0.00086 0.00911
Mg3 -0.00004 0.00068 0.00740
In1 -0.00181 0.00221 -0.00029
In2 0.00020 -0.00022 0.00902
In3 -0.00063 0.00037 0.01111

F2 moved by 0.01500 0.00000 0.00000; energy -77380.382478
Sm1 0.05463 -0.00995 0.06516
Sm2 -0.00194 0.00071 -0.00361
Sm3 0.00362 0.00005 0.00474
Sc1 -0.00639 0.00075 0.01077
Sc2 -0.00040 -0.00077 -0.00519
Sc3 0.00146 -0.00044 -0.00201
F1 0.01312 0.00389 0.01253
F2 -0.17069 0.00199 -0.12626
F3 -0.00036 -0.00086 -0.00019
F4 -0.00043 0.00034 0.00075
F5 0.00122 -0.00706 -0.00147
F6 0.01922 0.00713 -0.00550
F7 0.00101 -0.00039 -0.00073
F8 -0.00029 0.00001 -0.00024
F9 -0.00224 0.00006 -0.00501
F10 -0.00157 -0.00224 0.00085
F11 -0.00202 0.00136 -0.00082
F12 0.00039 0.00070 0.00132
F13 0.00043 -0.00013 0.00095
F14 -0.00050 -0.00005 0.00105
F15 -0.00023 -0.00023 0.00113
F16 -0.00038 0.00046 0.00113
F17 -0.00058 -0.00052 0.00106
F18 0.00008 0.00014 0.00158
F19 0.00063 0.00010 0.00123
F20 0.00047 0.00002 0.00089
F21 0.00025 -0.00004 0.00143
F22 -0.00023 -0.00059 0.00080
F23 0.00455 0.00006 -0.00123
F24 0.00088 0.00036 0.00223
F25 -0.00207 0.00311 0.00537
F26 0.00360 0.00711 -0.00161
F27 -0.00085 0.00018 0.00094
F28 -0.00070 -0.00046 0.00142
F29 -0.00078 -0.00005 0.00173
F30 -0.00069 -0.00009 -0.00112
F31 0.00089 0.00067 0.00148
F32 -0.00230 -0.00353 0.00611
F33 0.02463 -0.00779 -0.00507
Mg1 0.00050 -0.00017 -0.00199
Mg2 0.06114 0.00525 0.04725
Mg3 0.00016 0.00060 -0.00216
In1 -0.00031 0.00031 -0.00251
In2 -0.00002 -0.00017 -0.00375
In3 0.00308 0.00020 -0.00345

F2 moved by -0.01500 0.00000 0.00000; energy -77380.382489
Sm1 -0.05717 0.01145 -0.06443
Sm2 0.00197 -0.00009 0.00691
Sm3 -0.00200 -0.00034 0.00081
Sc1 0.00807 -0.00008 -0.00858
Sc2 0.00029 -0.00074 0.00347
Sc3 -0.00236 -0.00080 -0.00013
F1 -0.01542 -0.00461 -0.01542
F2 0.16843 -0.00295 0.12546
F3 0.00025 0.00064 -0.00097
F4 -0.00022 -0.00062 -0.00084
F5 -0.00079 0.00798 -0.00020
F6 -0.01889 -0.00658 0.00620
F7 -0.00181 0.00007 0.00221
F8 -0.00040 -0.00045 -0.00128
F9 0.00008 -0.00013 0.00179
F10 0.00307 0.00215 -0.00294
F11 0.00242 -0.00184 -0.00153
F12 -0.00118 0.00073 -0.00163
F13 -0.00189 0.00002 -0.00302
F14 0.00000 -0.00021 -0.00104
F15 0.00026 -0.00010 -0.00100
F16 0.00072 0.00049 -0.00168
F17 0.00011 -0.00120 -0.00149
F18 0.00063 0.00075 -0.00063
F19 -0.00025 0.00010 -0.00117
F20 -0.00080 0.00002 -0.00208
F21 0.00093 -0.00030 -0.00086
F22 0.00043 -0.00040 -0.00151
F23 -0.00409 0.00015 0.00152
F24 -0.00095 0.00030 -0.00195
F25 0.00183 -0.00357 -0.00503
F26 -0.00274 -0.00756 -0.00010
F27 0.00066 -0.00037 -0.00120
F28 0.00093 0.00011 -0.00060
F29 0.00078 -0.00007 -0.00131
F30 0.00120 -0.00001 0.00280
F31 -0.00040 0.00075 -0.00074
F32 0.00213 0.00293 -0.00599
F33 -0.02441 0.00771 0.00515
Mg1 0.00060 -0.00009 0.00349
Mg2 -0.05592 -0.00462 -0.04285
Mg3 0.00010 0.00062 0.00258
In1 -0.00069 0.00056 0.00363
In2 0.00012 -0.00018 0.00351
In3 -0.00359 0.00042 0.00265

F2 moved by 0.00022 0.01500 0.00001; energy -77380.383508
Sm1 -0.00375 0.01024 -0.00117
Sm2 0.00035 0.00098 0.00156
Sm3 0.00081 -0.00541 0.00278
Sc1 0.00104 -0.01344 0.00072
Sc2 -0.00005 -0.00065 -0.00090
Sc3 -0.00049 -0.00719 -0.00021
F1 -0.00275 0.00016 -0.00329
F2 -0.00011 -0.03283 0.00033
F3 -0.00017 0.00011 -0.00063
F4 -0.00034 0.00003 -0.00007
F5 -0.00642 0.01133 -0.00854
F6 0.00783 0.00351 -0.00086
F7 -0.00058 0.00220 0.00047
F8 -0.00029 -0.00005 -0.00061
F9 -0.00100 0.00193 -0.00146
F10 0.00053 -0.00043 -0.00161
F11 0.00041 -0.00067 0.00078
F12 -0.00039 0.00071 -0.00015
F13 -0.00078 -0.00008 -0.00110
F14 -0.00026 -0.00011 0.00003
F15 0.00003 -0.00017 0.00003
F16 0.00016 0.00048 -0.00025
F17 -0.00023 -0.00089 -0.00022
F18 0.00033 0.00042 0.00049
F19 0.00019 0.00016 0.00002
F20 -0.00016 0.00003 -0.00059
F21 0.00059 -0.00016 0.00029
F22 0.00010 -0.00051 -0.00036
F23 0.00025 -0.00162 0.00046
F24 -0.00003 0.00006 0.00014
F25 0.00055 0.00227 0.00853
F26 0.00613 0.00842 0.00555
F27 -0.00047 0.00047 0.00027
F28 0.00047 0.00018 0.00001
F29 -0.00003 -0.00018 0.00027
F30 0.00030 0.00232 0.00071
F31 0.00022 0.00133 0.00031
F32 -0.00084 0.00059 -0.00806
F33 -0.00762 0.00212 0.00089
Mg1 0.00056 -0.00011 0.00076
Mg2 0.00652 0.01006 0.00481
Mg3 0.00015 0.00025 0.00026
In1 -0.00053 0.00034 0.00053
In2 0.00005 -0.00022 -0.00012
In3 -0.00020 0.00404 -0.00084

F2 moved by -0.00022 -0.01500 -0.00001; energy -77380.383510
Sm1 0.00511 -0.00940 0.00684
Sm2 -0.00039 -0.00037 0.00161
Sm3 0.00081 0.00513 0.00294
Sc1 0.00071 0.01408 0.00157
Sc2 -0.00007 -0.00085 -0.00091
Sc3 -0.00041 0.00595 -0.00202
F1 0.00085 -0.00075 0.00077
F2 0.00008 0.03282 -0.00110
F3 0.00007 -0.00036 -0.00053
F4 -0.00030 -0.00029 -0.00001
F5 0.00653 -0.01022 0.00660
F6 -0.00760 -0.00330 0.00149
F7 -0.00014 -0.00254 0.00098
F8 -0.00040 -0.00038 -0.00092
F9 -0.00117 -0.00201 -0.00180
F10 0.00090 0.00025 -0.00045
F11 -0.00005 0.00024 -0.00317
F12 -0.00039 0.00073 -0.00013
F13 -0.00064 -0.00003 -0.00092
F14 -0.00024 -0.00015 0.00000
F15 0.00000 -0.00016 0.00012
F16 0.00017 0.00047 -0.00027
F17 -0.00025 -0.00081 -0.00019
F18 0.00038 0.00046 0.00048
F19 0.00020 0.00005 0.00006
F20 -0.00016 0.00001 -0.00058
F21 0.00059 -0.00017 0.00030
F22 0.00009 -0.00048 -0.00033
F23 0.00017 0.00182 -0.00029
F24 -0.00002 0.00060 0.00017
F25 -0.00073 -0.00269 -0.00797
F26 -0.00551 -0.00893 -0.00746
F27 0.00027 -0.00067 -0.00050
F28 -0.00025 -0.00052 0.00083
F29 0.00001 0.00005 0.00017
F30 0.00016 -0.00242 0.00095
F31 0.00028 0.00009 0.00046
F32 0.00074 -0.00120 0.00836
F33 0.00753 -0.00173 -0.00089
Mg1 0.00054 -0.00014 0.00069
Mg2 -0.00690 -0.01012 -0.00542
Mg3 0.00011 0.00097 0.00011
In1 -0.00046 0.00053 0.00054
In2 0.00005 -0.00013 -0.00018
In3 -0.00023 -0.00342 -0.00005

F2 moved by 0.00139 0.00010 0.01493; energy -77380.382563
Sm1 0.06215 -0.01014 0.07627
Sm2 -0.00165 0.00154 -0.01135
Sm3 0.00248 -0.00116 0.00286
Sc1 -0.00401 0.00088 0.02430
Sc2 -0.00072 -0.00080 -0.01137
Sc3 0.00122 0.00035 0.00104
F1 0.01031 0.00384 0.01542
F2 -0.14052 0.00220 -0.14607
F3 -0.00073 -0.00120 0.00109
F4 -0.00096 0.00085 0.00239
F5 0.00406 -0.00939 -0.00461
F6 0.00622 -0.00074 -0.01147
F7 0.00482 -0.00053 -0.00665
F8 0.00038 0.00019 0.00118
F9 -0.00352 0.00019 -0.00690
F10 -0.00069 -0.00263 0.00181
F11 -0.00055 0.00370 0.00463
F12 0.00148 0.00069 0.00337
F13 0.00145 -0.00025 0.00315
F14 -0.00086 0.00017 0.00243
F15 -0.00058 -0.00044 0.00254
F16 -0.00117 0.00044 0.00317
F17 -0.00107 -0.00034 0.00269
F18 -0.00037 -0.00008 0.00319
F19 0.00123 0.00009 0.00284
F20 0.00136 0.00002 0.00301
F21 -0.00022 0.00021 0.00299
F22 -0.00068 -0.00079 0.00238
F23 -0.00149 0.00053 0.00189
F24 0.00217 0.00042 0.00503
F25 0.00140 0.01050 0.01286
F26 0.00540 0.00859 -0.00440
F27 -0.00134 0.00109 0.00205
F28 -0.00130 -0.00150 0.00258
F29 -0.00205 -0.00003 0.00444
F30 -0.00412 -0.00025 -0.00612
F31 0.00138 0.00060 0.00227
F32 0.00190 -0.01107 0.01636
F33 0.00690 0.00001 -0.01199
Mg1 0.00050 -0.00023 -0.00566
Mg2 0.04680 0.00420 0.05286
Mg3 0.00040 0.00063 -0.00514
In1 0.00009 0.00018 -0.00738
In2 -0.00013 -0.00016 -0.00873
In3 0.00467 -0.00038 -0.01530

F2 moved by -0.00139 -0.00010 -0.01493; energy -77380.382570
Sm1 -0.06646 0.01172 -0.07482
Sm2 0.00167 -0.00095 0.01463
Sm3 -0.00086 0.00089 0.00262
Sc1 0.00573 -0.00026 -0.02207
Sc2 0.00060 -0.00071 0.00960
Sc3 -0.00208 -0.00158 -0.00307
F1 -0.01247 -0.00456 -0.01836
F2 0.14152 -0.00310 0.14612
F3 0.00061 0.00099 -0.00223
F4 0.00031 -0.00113 -0.00246
F5 -0.00376 0.01036 0.00302
F6 -0.00628 0.00091 0.01221
F7 -0.00554 0.00021 0.00802
F8 -0.00106 -0.00063 -0.00268
F9 0.00139 -0.00026 0.00372
F10 0.00215 0.00252 -0.00388
F11 0.00091 -0.00424 -0.00711
F12 -0.00227 0.00075 -0.00367
F13 -0.00290 0.00013 -0.00520
F14 0.00035 -0.00043 -0.00241
F15 0.00061 0.00011 -0.00240
F16 0.00150 0.00050 -0.00370
F17 0.00059 -0.00138 -0.00311
F18 0.00109 0.00097 -0.00224
F19 -0.00085 0.00011 -0.00276
F20 -0.00169 0.00002 -0.00419
F21 0.00139 -0.00054 -0.00241
F22 0.00088 -0.00020 -0.00308
F23 0.00187 -0.00032 -0.00171
F24 -0.00222 0.00024 -0.00473
F25 -0.00151 -0.01065 -0.01215
F26 -0.00464 -0.00905 0.00278
F27 0.00113 -0.00128 -0.00230
F28 0.00151 0.00114 -0.00175
F29 0.00204 -0.00009 -0.00401
F30 0.00457 0.00015 0.00771
F31 -0.00088 0.00082 -0.00153
F32 -0.00191 0.01012 -0.01571
F33 -0.00723 0.00039 0.01206
Mg1 0.00060 -0.00002 0.00713
Mg2 -0.04237 -0.00372 -0.05074
Mg3 -0.00014 0.00060 0.00554
In1 -0.00110 0.00069 0.00846
In2 0.00023 -0.00019 0.00846
In3 -0.00505 0.00099 0.01438

F3 moved by 0.01500 0.00000 0.00000; energy -77380.383023
Sm1 -0.00350 0.00021 0.00290
Sm2 0.01399 0.01681 -0.00132
Sm3 0.02597 -0.01349 -0.01827
Sc1 -0.00149 -0.00055 0.00298
Sc2 0.00040 -0.00062 0.00145
Sc3 -0.00027 -0.00064 0.00149
F1 0.00001 -0.00334 0.00175
F2 -0.00030 -0.00022 -0.00100
F3 -0.09732 -0.00708 0.04640
F4 -0.00437 -0.00848 0.00619
F5 0.00133 0.00101 -0.00252
F6 0.00041 0.00015 -0.00001
F7 0.00025 -0.00015 -0.00033
F8 0.02507 0.01466 0.00715
F9 -0.00339 0.00133 0.00070
F10 0.02845 0.01397 -0.01348
F11 -0.00044 -0.00179 0.00031
F12 -0.00116 0.00025 -0.00146
F13 0.00133 0.00063 0.00124
F14 -0.00013 -0.00018 -0.00066
F15 0.00012 -0.00010 -0.00057
F16 0.00199 0.00085 -0.00166
F17 -0.00180 -0.00035 0.00105
F18 0.00106 -0.01155 -0.01869
F19 -0.00004 0.00013 -0.00070
F20 -0.00139 0.00064 -0.00194
F21 0.00096 -0.00046 -0.00016
F22 0.00025 -0.00022 -0.00058
F23 -0.00005 0.00009 -0.00064
F24 -0.00053 0.00031 -0.00087
F25 0.00005 -0.00017 -0.00039
F26 0.00437 -0.00358 -0.00700
F27 0.00011 -0.00001 -0.00080
F28 0.00031 -0.00026 -0.00026
F29 0.00050 -0.00007 -0.00083
F30 -0.00029 -0.00001 -0.00034
F31 -0.00020 0.00072 -0.00048
F32 0.00010 -0.00037 -0.00051
F33 0.00071 0.00005 -0.00072
Mg1 -0.00207 0.00188 0.00179
Mg2 0.00018 0.00019 0.00131
Mg3 0.00010 0.00061 0.00178
In1 0.01094 -0.00076 -0.00602
In2 0.00015 -0.00035 0.00191
In3 -0.00032 0.00032 0.00179

F3 moved by -0.01500 0.00000 0.00000; energy -77380.383017
Sm1 0.00420 0.00088 0.00209
Sm2 -0.01379 -0.01632 0.00464
Sm3 -0.02587 0.01463 0.02543
Sc1 0.00325 0.00121 -0.00072
Sc2 -0.00051 -0.00089 -0.00328
Sc3 -0.00062 -0.00060 -0.00368
F1 -0.00212 0.00272 -0.00447
F2 0.00031 0.00001 0.00030
F3 0.09879 0.00516 -0.04908
F4 0.00389 0.00821 -0.00628
F5 -0.00104 -0.00014 0.00083
F6 -0.00032 0.00010 0.00068
F7 -0.00099 -0.00017 0.00177
F8 -0.02528 -0.01454 -0.00866
F9 0.00123 -0.00145 -0.00400
F10 -0.02784 -0.01470 0.01191
F11 0.00085 0.00137 -0.00276
F12 0.00039 0.00118 0.00119
F13 -0.00274 -0.00077 -0.00327
F14 -0.00038 -0.00008 0.00069
F15 -0.00010 -0.00023 0.00073
F16 -0.00165 0.00010 0.00111
F17 0.00131 -0.00135 -0.00147
F18 -0.00058 0.01239 0.01955
F19 0.00043 0.00008 0.00079
F20 0.00108 -0.00060 0.00081
F21 0.00021 0.00013 0.00075
F22 -0.00005 -0.00077 -0.00010
F23 0.00048 0.00012 0.00085
F24 0.00049 0.00035 0.00119
F25 -0.00025 -0.00022 0.00085
F26 -0.00367 0.00327 0.00541
F27 -0.00031 -0.00018 0.00057
F28 -0.00010 -0.00009 0.00110
F29 -0.00052 -0.00006 0.00129
F30 0.00077 -0.00009 0.00200
F31 0.00071 0.00070 0.00125
F32 -0.00022 -0.00030 0.00075
F33 -0.00089 0.00026 0.00076
Mg1 0.00318 -0.00215 -0.00036
Mg2 0.00009 -0.00006 -0.00147
Mg3 0.00016 0.00061 -0.00142
In1 -0.01173 0.00198 0.00666
In2 -0.00006 0.00000 -0.00222
In3 -0.00012 0.00030 -0.00274

F3 moved by 0.00022 0.01500 0.00001; energy -77380.382588
Sm1 0.00307 -0.00199 0.01115
Sm2 0.00780 0.03589 0.01235
Sm3 -0.01820 0.02244 0.00934
Sc1 0.00040 0.00131 -0.00283
Sc2 -0.00030 -0.00098 -0.00257
Sc3 -0.00053 -0.00060 -0.00221
F1 -0.00751 0.00820 -0.00977
F2 -0.00075 0.00014 -0.00139
F3 -0.00653 -0.15506 -0.01806
F4 -0.01378 0.05488 -0.01129
F5 -0.00048 -0.00268 -0.00007
F6 0.00002 -0.00107 -0.00003
F7 -0.00078 -0.00018 0.00153
F8 0.01615 0.00804 0.00042
F9 0.00212 0.00070 0.00648
F10 0.01667 -0.00246 -0.00999
F11 0.00240 0.00674 -0.00398
F12 0.00011 0.00108 0.00089
F13 0.00439 0.00009 0.00432
F14 -0.00033 -0.00047 0.00011
F15 -0.00004 0.00014 0.00012
F16 0.00065 -0.00027 -0.00188
F17 -0.00172 0.00539 0.00111
F18 -0.00692 -0.00437 0.01724
F19 0.00025 0.00007 0.00008
F20 -0.00094 -0.00033 -0.00296
F21 0.00026 -0.00085 0.00113
F22 -0.00007 0.00036 0.00019
F23 0.00027 0.00011 0.00022
F24 0.00020 0.00036 0.00060
F25 -0.00013 -0.00036 0.00033
F26 -0.00195 0.00458 0.00431
F27 -0.00017 -0.00022 0.00010
F28 0.00005 -0.00005 0.00063
F29 -0.00020 -0.00006 0.00064
F30 0.00076 -0.00009 0.00175
F31 0.00042 0.00070 0.00068
F32 -0.00010 -0.00016 0.00022
F33 -0.00025 0.00152 -0.00009
Mg1 0.00005 -0.00188 -0.00227
Mg2 0.00032 -0.00002 0.00003
Mg3 0.00014 0.00064 -0.00017
In1 0.00482 0.02027 -0.00622
In2 0.00059 0.00025 0.00086
In3 -0.00018 0.00030 -0.00109

F3 moved by -0.00022 -0.01500 -0.00001; energy -77380.382578
Sm1 -0.00244 0.00299 -0.00622
Sm2 -0.00918 -0.04069 -0.01060
Sm3 0.01875 -0.02200 -0.00288
Sc1 0.00133 -0.00066 0.00517
Sc2 0.00018 -0.00053 0.00080
Sc3 -0.00036 -0.00064 0.00007
F1 0.00571 -0.00899 0.00736
F2 0.00077 -0.00036 0.00069
F3 0.00849 0.15752 0.01943
F4 0.01253 -0.05432 0.01070
F5 0.00079 0.00356 -0.00164
F6 0.00007 0.00134 0.00069
F7 0.00004 -0.00015 -0.00012
F8 -0.01652 -0.00848 -0.00192
F9 -0.00429 -0.00085 -0.00974
F10 -0.01537 0.00253 0.00794
F11 -0.00212 -0.00728 0.00172
F12 -0.00089 0.00037 -0.00118
F13 -0.00600 -0.00010 -0.00651
F14 -0.00018 0.00022 -0.00008
F15 0.00007 -0.00047 0.00002
F16 -0.00034 0.00120 0.00138
F17 0.00134 -0.00716 -0.00161
F18 0.00760 0.00563 -0.01624
F19 0.00013 0.00014 -0.00001
F20 0.00063 0.00035 0.00180
F21 0.00091 0.00053 -0.00056
F22 0.00027 -0.00136 -0.00090
F23 0.00016 0.00009 -0.00003
F24 -0.00025 0.00030 -0.00030
F25 -0.00006 -0.00003 0.00012
F26 0.00275 -0.00497 -0.00605
F27 -0.00003 0.00003 -0.00034
F28 0.00017 -0.00030 0.00021
F29 0.00019 -0.00007 -0.00020
F30 -0.00030 -0.00001 -0.00012
F31 0.00008 0.00072 0.00007
F32 -0.00002 -0.00050 0.00001
F33 0.00009 -0.00123 0.00012
Mg1 0.00110 0.00156 0.00377
Mg2 -0.00006 0.00015 -0.00018
Mg3 0.00012 0.00058 0.00055
In1 -0.00508 -0.01838 0.00572
In2 -0.00050 -0.00059 -0.00116
In3 -0.00026 0.00032 0.00018

F3 moved by 0.00139 0.00010 0.01493; energy -77380.383038
Sm1 -0.00074 0.00302 0.00173
Sm2 0.00267 0.01839 0.03487
Sm3 -0.00989 0.00138 0.03069
Sc1 -0.00118 0.00001 -0.00934
Sc2 -0.00080 -0.00104 -0.00816
Sc3 -0.00075 -0.00065 -0.00887
F1 -0.00246 -0.00558 -0.00672
F2 0.00035 -0.00017 0.00120
F3 0.03775 -0.02173 -0.09850
F4 0.00787 -0.01382 -0.00869
F5 -0.00033 -0.00035 0.00037
F6 -0.00002 -0.00074 0.00216
F7 -0.00237 -0.00012 0.00445
F8 -0.00792 0.00030 -0.01710
F9 0.00217 0.00693 0.01186
F10 -0.00971 -0.00670 -0.00646
F11 0.00263 0.00242 -0.00721
F12 0.00131 0.00144 0.00286
F13 -0.00210 0.00171 -0.00359
F14 -0.00068 0.00004 0.00203
F15 -0.00037 -0.00035 0.00206
F16 -0.00093 -0.00050 0.00065
F17 0.00013 -0.00018 -0.00232
F18 -0.01650 0.02305 0.03189
F19 0.00088 0.00005 0.00215
F20 0.00212 -0.00132 0.00379
F21 -0.00022 0.00027 0.00204
F22 -0.00029 -0.00084 0.00098
F23 0.00106 0.00007 0.00232
F24 0.00148 0.00036 0.00321
F25 -0.00058 -0.00036 0.00203
F26 -0.00083 0.00260 0.00330
F27 -0.00072 -0.00037 0.00192
F28 -0.00051 0.00012 0.00242
F29 -0.00154 -0.00005 0.00334
F30 0.00240 0.00002 0.00466
F31 0.00162 0.00069 0.00299
F32 -0.00053 -0.00015 0.00188
F33 -0.00042 0.00105 0.00164
Mg1 0.00364 -0.00391 -0.00263
Mg2 0.00035 0.00014 -0.00421
Mg3 0.00023 0.00059 -0.00454
In1 -0.00515 -0.00631 0.03639
In2 -0.00113 0.00031 -0.00648
In3 0.00005 0.00033 -0.00706

F3 moved by -0.00139 -0.00010 -0.01493; energy -77380.383045
Sm1 0.00140 -0.00194 0.00338
Sm2 -0.00265 -0.01800 -0.03144
Sm3 0.01085 -0.00113 -0.02462
Sc1 0.00282 0.00063 0.01157
Sc2 0.00069 -0.00046 0.00636
Sc3 -0.00014 -0.00060 0.00671
F1 0.00043 0.00492 0.00396
F2 -0.00036 -0.00004 -0.00192
F3 -0.03905 0.02009 0.09961
F4 -0.00855 0.01365 0.00878
F5 0.00064 0.00121 -0.00210
F6 0.00012 0.00098 -0.00149
F7 0.00163 -0.00021 -0.00301
F8 0.00705 -0.00086 0.01554
F9 -0.00426 -0.00675 -0.01470
F10 0.01122 0.00658 0.00414
F11 -0.00225 -0.00283 0.00478
F12 -0.00209 -0.00002 -0.00316
F13 0.00071 -0.00185 0.00161
F14 0.00017 -0.00030 -0.00200
F15 0.00040 0.00002 -0.00191
F16 0.00126 0.00146 -0.00116
F17 -0.00063 -0.00155 0.00196
F18 0.01789 -0.02298 -0.03202
F19 -0.00049 0.00015 -0.00207
F20 -0.00246 0.00138 -0.00500
F21 0.00140 -0.00060 -0.00145
F22 0.00048 -0.00015 -0.00166
F23 -0.00063 0.00013 -0.00212
F24 -0.00153 0.00030 -0.00290
F25 0.00038 -0.00004 -0.00158
F26 0.00165 -0.00296 -0.00504
F27 0.00052 0.00018 -0.00216
F28 0.00073 -0.00046 -0.00158
F29 0.00152 -0.00007 -0.00289
F30 -0.00192 -0.00011 -0.00300
F31 -0.00112 0.00073 -0.00223
F32 0.00041 -0.00050 -0.00165
F33 0.00027 -0.00072 -0.00162
Mg1 -0.00258 0.00370 0.00406
Mg2 -0.00007 -0.00001 0.00406
Mg3 0.00002 0.00063 0.00492
In1 0.00540 0.00881 -0.03733
In2 0.00125 -0.00066 0.00618
In3 -0.00049 0.00029 0.00615

F4 moved by 0.01500 0.00000 0.00000; energy -77380.382887
Sm1 -0.00246 0.00108 0.00263
Sm2 0.01403 0.01440 -0.00423
Sm3 0.00588 -0.00273 -0.00244
Sc1 -0.00023 0.00057 0.00333
Sc2 0.00069 -0.00080 0.00106
Sc3 -0.00030 -0.00061 0.00129
F1 0.00052 0.00048 0.00153
F2 -0.00010 -0.00013 -0.00099
F3 -0.00428 -0.01325 0.00814
F4 -0.11617 0.02204 0.05957
F5 0.00254 0.00260 -0.00382
F6 0.00049 0.00018 -0.00021
F7 0.00020 -0.00018 -0.00031
F8 0.02793 0.00148 0.00540
F9 -0.00235 0.00004 -0.00165
F10 0.00008 0.00121 0.00061
F11 -0.00042 -0.00888 -0.01258
F12 -0.00128 0.00102 -0.00150
F13 0.00046 -0.00279 0.00081
F14 -0.00019 -0.00037 -0.00076
F15 0.00008 0.00005 -0.00070
F16 0.00337 0.00108 0.00181
F17 0.02029 0.01991 -0.01656
F18 0.00049 -0.00004 0.00088
F19 0.00016 0.00008 -0.00045
F20 -0.00516 -0.00064 -0.00720
F21 0.00067 -0.00026 0.00026
F22 0.00044 -0.00038 -0.00048
F23 -0.00003 0.00011 -0.00059
F24 -0.00050 0.00033 -0.00076
F25 0.00004 -0.00017 -0.00035
F26 0.00155 -0.00077 -0.00190
F27 0.00010 -0.00002 -0.00074
F28 0.00031 -0.00026 -0.00020
F29 0.00046 -0.00007 -0.00074
F30 -0.00030 -0.00008 -0.00027
F31 -0.00018 0.00071 -0.00043
F32 0.00008 -0.00036 -0.00044
F33 0.00014 0.00004 -0.00045
Mg1 -0.00310 -0.00209 0.00257
Mg2 0.00018 0.00005 0.00122
Mg3 0.00001 0.00064 0.00171
In1 0.05427 -0.03325 -0.03405
In2 0.00200 -0.00027 0.00034
In3 -0.00033 0.00030 0.00160

F4 moved by -0.01500 0.00000 0.00000; energy -77380.382915
Sm1 0.00311 -0.00001 0.00239
Sm2 -0.01418 -0.01383 0.00737
Sm3 -0.00433 0.00238 0.00821
Sc1 0.00193 0.00008 -0.00104
Sc2 -0.00080 -0.00070 -0.00284
Sc3 -0.00059 -0.00064 -0.00344
F1 -0.00256 -0.00109 -0.00420
F2 0.00011 -0.00009 0.00027
F3 0.00398 0.01291 -0.00929
F4 0.11174 -0.01959 -0.05680
F5 -0.00224 -0.00172 0.00209
F6 -0.00040 0.00006 0.00087
F7 -0.00093 -0.00015 0.00173
F8 -0.02881 -0.00212 -0.00659
F9 0.00021 -0.00011 -0.00159
F10 0.00138 -0.00137 -0.00268
F11 0.00098 0.00840 0.01018
F12 0.00049 0.00042 0.00120
F13 -0.00183 0.00270 -0.00282
F14 -0.00032 0.00011 0.00079
F15 -0.00005 -0.00038 0.00084
F16 -0.00308 -0.00017 -0.00240
F17 -0.02028 -0.02098 0.01560
F18 0.00020 0.00093 0.00011
F19 0.00022 0.00013 0.00052
F20 0.00477 0.00070 0.00603
F21 0.00051 -0.00008 0.00033
F22 -0.00023 -0.00061 -0.00022
F23 0.00046 0.00009 0.00078
F24 0.00045 0.00033 0.00106
F25 -0.00024 -0.00022 0.00080
F26 -0.00076 0.00040 0.00018
F27 -0.00030 -0.00017 0.00050
F28 -0.00009 -0.00009 0.00103
F29 -0.00047 -0.00006 0.00118
F30 0.00077 -0.00001 0.00190
F31 0.00068 0.00071 0.00119
F32 -0.00020 -0.00030 0.00067
F33 -0.00030 0.00027 0.00047
Mg1 0.00419 0.00180 -0.00109
Mg2 0.00009 0.00007 -0.00136
Mg3 0.00025 0.00059 -0.00133
In1 -0.05144 0.03118 0.03248
In2 -0.00193 -0.00008 -0.00061
In3 -0.00012 0.00032 -0.00250

F4 moved by 0.00022 0.01500 0.00001; energy -77380.382720
Sm1 0.00078 -0.00260 -0.00297
Sm2 0.00219 0.02372 0.00013
Sm3 0.00357 0.01716 -0.00448
Sc1 0.00068 0.00094 0.00291
Sc2 0.00007 -0.00100 0.00066
Sc3 -0.00041 -0.00059 -0.00091
F1 0.00320 0.00106 0.00423
F2 0.00049 0.00005 0.00060
F3 -0.00816 0.05402 -0.01350
F4 0.01744 -0.13874 -0.00108
F5 0.00227 0.00379 -0.00391
F6 0.00001 0.00112 0.00059
F7 -0.00026 -0.00018 0.00048
F8 -0.00032 -0.00333 -0.00398
F9 -0.00290 -0.00071 -0.00357
F10 0.00007 0.00559 0.00061
F11 -0.00840 0.00466 0.01992
F12 -0.00085 0.00104 -0.00125
F13 -0.00562 0.00549 -0.00628
F14 -0.00020 0.00048 0.00035
F15 0.00010 -0.00079 0.00034
F16 0.00122 0.00006 0.00141
F17 0.01557 -0.00161 -0.01149
F18 0.00086 0.00749 -0.00003
F19 0.00012 0.00005 0.00025
F20 0.00198 -0.00034 0.00774
F21 0.00079 0.00097 -0.00041
F22 0.00053 -0.00165 -0.00147
F23 0.00023 0.00012 0.00015
F24 -0.00013 0.00034 -0.00007
F25 -0.00010 -0.00008 0.00027
F26 0.00103 -0.00311 -0.00175
F27 -0.00011 0.00000 -0.00010
F28 0.00010 -0.00027 0.00043
F29 0.00005 -0.00006 0.00005
F30 0.00007 -0.00011 0.00050
F31 0.00025 0.00071 0.00040
F32 -0.00007 -0.00044 0.00018
F33 -0.00001 -0.00057 0.00027
Mg1 0.00203 -0.00243 0.00479
Mg2 -0.00002 -0.00005 -0.00042
Mg3 0.00016 0.00063 -0.00010
In1 -0.02618 0.02854 0.01323
In2 -0.00185 0.00033 -0.00234
In3 -0.00021 0.00029 -0.00042

F4 moved by -0.00022 -0.01500 -0.00001; energy -77380.382738
Sm1 -0.00014 0.00367 0.00788
Sm2 -0.00146 -0.01855 0.00357
Sm3 -0.00220 -0.01786 0.01100
Sc1 0.00103 -0.00029 -0.00062
Sc2 -0.00019 -0.00050 -0.00244
Sc3 -0.00048 -0.00066 -0.00126
F1 -0.00510 -0.00176 -0.00676
F2 -0.00047 -0.00026 -0.00129
F3 0.00868 -0.05504 0.01303
F4 -0.02090 0.13568 -0.00016
F5 -0.00193 -0.00287 0.00215
F6 0.00008 -0.00086 0.00008
F7 -0.00048 -0.00014 0.00095
F8 -0.00039 0.00301 0.00240
F9 0.00072 0.00065 0.00030
F10 0.00132 -0.00566 -0.00259
F11 0.00866 -0.00520 -0.02196
F12 0.00007 0.00039 0.00095
F13 0.00399 -0.00552 0.00405
F14 -0.00030 -0.00073 -0.00031
F15 -0.00007 0.00045 -0.00018
F16 -0.00090 0.00092 -0.00191
F17 -0.01587 -0.00038 0.01097
F18 -0.00009 -0.00655 0.00089
F19 0.00026 0.00015 -0.00016
F20 -0.00229 0.00045 -0.00884
F21 0.00039 -0.00128 0.00097
F22 -0.00033 0.00063 0.00078
F23 0.00020 0.00008 0.00005
F24 0.00008 0.00032 0.00038
F25 -0.00010 -0.00032 0.00019
F26 -0.00025 0.00273 0.00004
F27 -0.00009 -0.00019 -0.00013
F28 0.00012 -0.00008 0.00041
F29 -0.00007 -0.00007 0.00040
F30 0.00040 0.00001 0.00115
F31 0.00025 0.00071 0.00036
F32 -0.00005 -0.00022 0.00005
F33 -0.00016 0.00086 -0.00023
Mg1 -0.00089 0.00223 -0.00328
Mg2 0.00029 0.00018 0.00026
Mg3 0.00010 0.00059 0.00047
In1 0.02691 -0.02834 -0.01313
In2 0.00192 -0.00069 0.00199
In3 -0.00023 0.00033 -0.00051

F4 moved by 0.00139 0.00010 0.01493; energy -77380.383035
Sm1 0.00319 -0.00047 -0.00025
Sm2 -0.00058 0.00859 0.03039
Sm3 -0.00516 -0.00805 0.04000
Sc1 0.00209 -0.00020 -0.00715
Sc2 -0.00030 -0.00028 -0.00761
Sc3 -0.00084 -0.00066 -0.00909
F1 -0.00191 0.00163 -0.00468
F2 0.00079 -0.00015 0.00195
F3 0.00571 -0.01202 -0.00921
F4 0.04752 0.00034 -0.10126
F5 -0.00364 -0.00370 0.00565
F6 -0.00093 -0.00002 0.00229
F7 -0.00231 -0.00012 0.00425
F8 -0.00676 -0.00144 -0.01264
F9 0.00163 -0.00070 0.00132
F10 0.00107 -0.00276 -0.00523
F11 -0.01008 0.01893 0.01830
F12 0.00050 0.00022 0.00150
F13 -0.00319 -0.00333 -0.00557
F14 -0.00063 0.00061 0.00234
F15 -0.00044 -0.00075 0.00245
F16 0.00287 0.00217 0.00008
F17 -0.01549 -0.01499 0.00191
F18 0.00156 0.00214 -0.00344
F19 0.00083 0.00018 0.00230
F20 0.00143 0.00419 0.01309
F21 0.00041 0.00066 0.00124
F22 -0.00010 -0.00161 0.00128
F23 0.00108 0.00008 0.00243
F24 0.00146 0.00030 0.00320
F25 -0.00059 -0.00027 0.00216
F26 -0.00119 0.00082 0.00150
F27 -0.00075 -0.00032 0.00201
F28 -0.00054 0.00007 0.00252
F29 -0.00158 -0.00006 0.00335
F30 0.00217 0.00004 0.00451
F31 0.00168 0.00070 0.00312
F32 -0.00055 -0.00024 0.00201
F33 -0.00059 0.00041 0.00178
Mg1 0.00118 0.00242 -0.00014
Mg2 0.00012 0.00007 -0.00455
Mg3 0.00030 0.00050 -0.00496
In1 -0.01597 0.00808 0.03263
In2 -0.00350 -0.00134 -0.00843
In3 0.00006 0.00035 -0.00735

F4 moved by -0.00139 -0.00010 -0.01493; energy -77380.383049
Sm1 -0.00247 0.00155 0.00534
Sm2 0.00049 -0.00803 -0.02716
Sm3 0.00566 0.00645 -0.03190
Sc1 -0.00036 0.00083 0.00940
Sc2 0.00018 -0.00123 0.00577
Sc3 -0.00005 -0.00058 0.00690
F1 -0.00015 -0.00224 0.00193
F2 -0.00078 -0.00007 -0.00265
F3 -0.00583 0.01173 0.00782
F4 -0.04744 0.00080 0.09863
F5 0.00387 0.00448 -0.00722
F6 0.00101 0.00026 -0.00161
F7 0.00156 -0.00021 -0.00280
F8 0.00600 0.00103 0.01094
F9 -0.00376 0.00061 -0.00455
F10 0.00040 0.00256 0.00307
F11 0.01009 -0.01878 -0.02008
F12 -0.00127 0.00121 -0.00176
F13 0.00177 0.00322 0.00358
F14 0.00013 -0.00088 -0.00231
F15 0.00046 0.00043 -0.00230
F16 -0.00261 -0.00125 -0.00059
F17 0.01518 0.01336 -0.00217
F18 -0.00085 -0.00128 0.00443
F19 -0.00044 0.00003 -0.00221
F20 -0.00168 -0.00428 -0.01454
F21 0.00075 -0.00099 -0.00064
F22 0.00028 0.00063 -0.00195
F23 -0.00065 0.00012 -0.00222
F24 -0.00151 0.00036 -0.00288
F25 0.00039 -0.00012 -0.00170
F26 0.00197 -0.00116 -0.00321
F27 0.00055 0.00012 -0.00224
F28 0.00076 -0.00041 -0.00168
F29 0.00156 -0.00007 -0.00289
F30 -0.00170 -0.00014 -0.00285
F31 -0.00118 0.00072 -0.00235
F32 0.00043 -0.00042 -0.00177
F33 0.00043 -0.00009 -0.00175
Mg1 -0.00007 -0.00267 0.00153
Mg2 0.00015 0.00006 0.00438
Mg3 -0.00005 0.00072 0.00532
In1 0.01567 -0.00764 -0.03162
In2 0.00364 0.00100 0.00813
In3 -0.00050 0.00027 0.00641

F5 moved by 0.01500 0.00000 0.00000; energy -77380.383209
Sm1 0.01899 0.02262 -0.00058
Sm2 -0.00190 0.00079 0.00203
Sm3 0.00786 -0.00191 -0.00549
Sc1 0.01769 -0.00559 -0.00780
Sc2 0.00000 -0.00076 0.00175
Sc3 -0.00043 -0.00064 0.00166
F1 0.00047 -0.00013 0.00097
F2 0.00094 -0.00661 0.00351
F3 0.00113 -0.00078 -0.00117
F4 0.00207 0.00194 -0.00405
F5 -0.07261 -0.02059 0.03400
F6 0.02875 0.01690 -0.01714
F7 0.00610 0.00084 -0.00337
F8 -0.00236 -0.00009 -0.00133
F9 0.01744 -0.00095 0.00537
F10 -0.00465 -0.00377 -0.00758
F11 -0.00096 0.00181 0.00121
F12 -0.00086 0.00073 -0.00104
F13 -0.00081 -0.00010 -0.00177
F14 -0.00008 -0.00017 -0.00069
F15 0.00019 -0.00014 -0.00064
F16 0.00048 0.00046 -0.00122
F17 0.00017 -0.00058 -0.00086
F18 0.00048 0.00031 -0.00013
F19 -0.00010 0.00010 -0.00077
F20 -0.00058 -0.00002 -0.00169
F21 0.00080 -0.00027 -0.00040
F22 0.00030 -0.00040 -0.00106
F23 -0.00060 0.00041 -0.00106
F24 -0.00054 0.00033 -0.00089
F25 0.00040 0.00020 -0.00010
F26 -0.01092 0.00020 0.00151
F27 0.00010 0.00009 -0.00087
F28 0.00031 -0.00038 -0.00032
F29 0.00055 -0.00006 -0.00091
F30 -0.00321 -0.00021 -0.00193
F31 -0.00029 0.00070 -0.00064
F32 0.00018 -0.00073 0.00000
F33 -0.00019 -0.00330 0.00138
Mg1 0.00055 -0.00013 0.00229
Mg2 -0.00379 -0.00168 0.00120
Mg3 0.00012 0.00064 0.00192
In1 -0.00133 0.00084 0.00288
In2 0.00014 -0.00015 0.00231
In3 0.00008 0.00025 0.00146

F5 moved by -0.01500 0.00000 0.00000; energy -77380.383193
Sm1 -0.01803 -0.02180 0.00565
Sm2 0.00191 -0.00019 0.00116
Sm3 -0.00605 0.00184 0.01082
Sc1 -0.01771 0.00765 0.01135
Sc2 -0.00012 -0.00074 -0.00356
Sc3 -0.00042 -0.00061 -0.00385
F1 -0.00243 -0.00051 -0.00358
F2 -0.00106 0.00637 -0.00424
F3 -0.00124 0.00053 0.00001
F4 -0.00271 -0.00220 0.00397
F5 0.07516 0.02079 -0.03750
F6 -0.02951 -0.01727 0.01851
F7 -0.00691 -0.00117 0.00488
F8 0.00164 -0.00035 -0.00020
F9 -0.01964 0.00107 -0.00873
F10 0.00593 0.00370 0.00571
F11 0.00130 -0.00223 -0.00359
F12 0.00008 0.00070 0.00076
F13 -0.00062 -0.00001 -0.00026
F14 -0.00043 -0.00009 0.00072
F15 -0.00016 -0.00019 0.00079
F16 -0.00015 0.00048 0.00071
F17 -0.00065 -0.00112 0.00045
F18 0.00023 0.00057 0.00110
F19 0.00049 0.00011 0.00085
F20 0.00026 0.00007 0.00053
F21 0.00038 -0.00006 0.00099
F22 -0.00010 -0.00059 0.00037
F23 0.00104 -0.00021 0.00126
F24 0.00049 0.00033 0.00120
F25 -0.00061 -0.00061 0.00056
F26 0.01178 -0.00101 -0.00323
F27 -0.00030 -0.00029 0.00064
F28 -0.00009 0.00004 0.00116
F29 -0.00057 -0.00006 0.00136
F30 0.00373 0.00008 0.00355
F31 0.00080 0.00072 0.00140
F32 -0.00030 0.00008 0.00023
F33 0.00006 0.00371 -0.00141
Mg1 0.00055 -0.00013 -0.00084
Mg2 0.00409 0.00185 -0.00136
Mg3 0.00014 0.00058 -0.00155
In1 0.00033 0.00003 -0.00180
In2 -0.00004 -0.00019 -0.00261
In3 -0.00052 0.00037 -0.00238

F5 moved by 0.00022 0.01500 0.00001; energy -77380.382274
Sm1 0.01993 0.04952 0.01331
Sm2 0.00000 -0.00152 -0.00369
Sm3 0.00720 0.01811 -0.00446
Sc1 -0.00139 0.02032 -0.00053
Sc2 -0.00006 -0.00078 -0.00103
Sc3 -0.00137 -0.00044 -0.00507
F1 0.00444 0.00040 0.00596
F2 -0.00735 0.01059 -0.00942
F3 0.00054 -0.00324 -0.00139
F4 0.00186 0.00318 -0.00442
F5 -0.02016 -0.19740 -0.00085
F6 0.01560 -0.00309 -0.00978
F7 -0.00535 -0.00132 0.00634
F8 -0.00249 0.00000 -0.00307
F9 -0.00316 0.00019 -0.00365
F10 -0.00320 -0.00125 0.01617
F11 -0.00141 0.00577 0.00104
F12 -0.00035 0.00074 -0.00004
F13 -0.00015 0.00016 0.00018
F14 -0.00028 -0.00023 0.00010
F15 -0.00001 -0.00006 0.00016
F16 0.00022 0.00037 -0.00048
F17 -0.00020 0.00017 0.00004
F18 0.00033 -0.00016 0.00066
F19 0.00023 0.00010 0.00013
F20 -0.00017 -0.00006 -0.00075
F21 0.00056 -0.00029 0.00043
F22 0.00007 -0.00036 -0.00024
F23 -0.00012 0.00033 -0.00118
F24 -0.00002 0.00034 0.00010
F25 0.00011 -0.00165 -0.00080
F26 -0.00861 0.09101 -0.00773
F27 -0.00015 -0.00077 0.00011
F28 0.00006 0.00052 0.00072
F29 0.00002 -0.00006 0.00007
F30 0.00197 0.00055 0.00759
F31 0.00070 0.00067 0.00103
F32 0.00002 0.00110 -0.00076
F33 0.00057 0.00839 -0.00246
Mg1 0.00033 -0.00026 0.00021
Mg2 0.00217 -0.00160 0.00472
Mg3 0.00005 0.00062 -0.00022
In1 -0.00095 0.00138 0.00198
In2 0.00009 -0.00013 -0.00019
In3 -0.00007 0.00015 0.00112

F5 moved by -0.00022 -0.01500 -0.00001; energy -77380.382252
Sm1 -0.02122 -0.05484 -0.00947
Sm2 0.00004 0.00207 0.00701
Sm3 -0.00505 -0.01768 0.00884
Sc1 0.00189 -0.01850 0.00365
Sc2 -0.00005 -0.00073 -0.00075
Sc3 0.00051 -0.00078 0.00298
F1 -0.00664 -0.00099 -0.00886
F2 0.00766 -0.01099 0.00905
F3 -0.00065 0.00303 0.00026
F4 -0.00252 -0.00348 0.00435
F5 0.02329 0.20003 0.00068
F6 -0.01555 0.00365 0.01047
F7 0.00456 0.00096 -0.00489
F8 0.00184 -0.00046 0.00158
F9 0.00102 -0.00038 0.00042
F10 0.00463 0.00132 -0.01833
F11 0.00185 -0.00633 -0.00355
F12 -0.00043 0.00070 -0.00025
F13 -0.00130 -0.00027 -0.00224
F14 -0.00023 -0.00003 -0.00008
F15 0.00004 -0.00027 -0.00002
F16 0.00011 0.00057 -0.00005
F17 -0.00028 -0.00190 -0.00046
F18 0.00038 0.00106 0.00031
F19 0.00015 0.00011 -0.00006
F20 -0.00015 0.00010 -0.00042
F21 0.00062 -0.00004 0.00015
F22 0.00013 -0.00064 -0.00046
F23 0.00055 -0.00011 0.00138
F24 -0.00004 0.00032 0.00020
F25 -0.00030 0.00128 0.00125
F26 0.00913 -0.08844 0.00587
F27 -0.00005 0.00059 -0.00036
F28 0.00016 -0.00087 0.00011
F29 -0.00004 -0.00007 0.00037
F30 -0.00151 -0.00071 -0.00599
F31 -0.00021 0.00075 -0.00029
F32 -0.00014 -0.00177 0.00101
F33 -0.00080 -0.00823 0.00261
Mg1 0.00077 0.00000 0.00126
Mg2 -0.00194 0.00165 -0.00492
Mg3 0.00021 0.00060 0.00061
In1 -0.00006 -0.00050 -0.00092
In2 0.00001 -0.00022 -0.00009
In3 -0.00037 0.00046 -0.00204

F5 moved by 0.00139 0.00010 0.01493; energy -77380.383096
Sm1 0.00468 0.01650 0.03296
Sm2 0.00387 -0.00202 -0.00128
Sm3 -0.00637 -0.00742 0.03934
Sc1 0.00347 -0.00454 0.02697
Sc2 -0.00031 -0.00074 -0.00843
Sc3 -0.00325 -0.00174 -0.01055
F1 -0.00295 0.00039 -0.00588
F2 -0.00059 -0.00820 -0.00381
F3 -0.00160 0.00059 0.00076
F4 -0.00301 -0.00288 0.00624
F5 0.02823 -0.00451 -0.08975
F6 -0.01618 -0.00963 -0.00008
F7 -0.00236 0.00001 0.00393
F8 0.00181 -0.00127 0.00144
F9 -0.00620 -0.00124 -0.01455
F10 -0.00570 0.01564 0.02490
F11 0.00141 -0.00256 -0.00531
F12 0.00096 0.00069 0.00243
F13 -0.00014 0.00014 0.00149
F14 -0.00075 -0.00003 0.00199
F15 -0.00047 -0.00023 0.00206
F16 -0.00083 0.00046 0.00252
F17 -0.00114 -0.00103 0.00181
F18 0.00002 0.00059 0.00233
F19 0.00105 0.00012 0.00233
F20 0.00101 0.00007 0.00233
F21 -0.00002 0.00011 0.00229
F22 -0.00048 -0.00072 0.00169
F23 0.00056 -0.00042 0.00144
F24 0.00148 0.00032 0.00322
F25 -0.00033 -0.00108 0.00191
F26 0.00201 0.00090 -0.01635
F27 -0.00071 -0.00060 0.00210
F28 -0.00043 0.00051 0.00262
F29 -0.00154 -0.00007 0.00326
F30 0.00036 0.00547 0.01070
F31 0.00180 0.00075 0.00318
F32 -0.00019 0.00026 0.00111
F33 0.00189 0.00378 -0.00405
Mg1 0.00052 -0.00020 -0.00387
Mg2 -0.00009 0.00262 -0.00093
Mg3 0.00021 0.00051 -0.00472
In1 0.00039 0.00009 -0.00627
In2 -0.00013 -0.00020 -0.00701
In3 0.00011 0.00081 -0.00656

F5 moved by -0.00139 -0.00010 -0.01493; energy -77380.383109
Sm1 -0.00391 -0.01541 -0.02776
Sm2 -0.00395 0.00265 0.00443
Sm3 0.00922 0.00859 -0.03579
Sc1 -0.00221 0.00551 -0.02432
Sc2 0.00020 -0.00076 0.00666
Sc3 0.00230 0.00049 0.00839
F1 0.00101 -0.00103 0.00334
F2 0.00059 0.00792 0.00300
F3 0.00150 -0.00085 -0.00190
F4 0.00240 0.00265 -0.00642
F5 -0.02898 0.00443 0.09046
F6 0.01618 0.00983 0.00052
F7 0.00166 -0.00034 -0.00252
F8 -0.00251 0.00085 -0.00297
F9 0.00410 0.00112 0.01139
F10 0.00739 -0.01639 -0.02796
F11 -0.00109 0.00216 0.00301
F12 -0.00175 0.00074 -0.00272
F13 -0.00128 -0.00026 -0.00354
F14 0.00025 -0.00023 -0.00197
F15 0.00051 -0.00010 -0.00192
F16 0.00116 0.00048 -0.00305
F17 0.00067 -0.00067 -0.00223
F18 0.00069 0.00030 -0.00137
F19 -0.00066 0.00009 -0.00226
F20 -0.00133 -0.00003 -0.00351
F21 0.00119 -0.00044 -0.00171
F22 0.00068 -0.00027 -0.00239
F23 -0.00014 0.00062 -0.00126
F24 -0.00154 0.00034 -0.00292
F25 0.00015 0.00067 -0.00148
F26 -0.00121 -0.00169 0.01466
F27 0.00051 0.00040 -0.00235
F28 0.00065 -0.00085 -0.00179
F29 0.00153 -0.00006 -0.00283
F30 0.00007 -0.00539 -0.00878
F31 -0.00130 0.00067 -0.00242
F32 0.00008 -0.00091 -0.00089
F33 -0.00204 -0.00342 0.00403
Mg1 0.00057 -0.00005 0.00534
Mg2 0.00037 -0.00251 0.00086
Mg3 0.00005 0.00071 0.00511
In1 -0.00140 0.00079 0.00736
In2 0.00023 -0.00015 0.00674
In3 -0.00055 -0.00019 0.00568

F6 moved by 0.01500 0.00000 0.00000; energy -77380.383077
Sm1 0.01547 -0.00703 -0.01469
Sm2 -0.00075 -0.00025 0.00337
Sm3 -0.00283 -0.00068 0.00424
Sc1 0.02294 0.01285 -0.00609
Sc2 0.00014 -0.00077 0.00106
Sc3 -0.00453 0.00072 0.00054
F1 -0.00280 0.00014 -0.00175
F2 0.01891 0.00718 0.00411
F3 0.00031 -0.00015 -0.00068
F4 0.00013 -0.00018 -0.00106
F5 0.02972 0.01590 -0.02030
F6 -0.09070 -0.02022 0.04250
F7 0.00010 -0.00985 -0.00381
F8 -0.00076 -0.00023 -0.00123
F9 -0.00188 -0.00451 0.00216
F10 0.00148 0.00010 -0.00236
F11 0.00403 -0.00231 -0.00434
F12 -0.00075 0.00073 -0.00081
F13 -0.00102 -0.00003 -0.00174
F14 -0.00014 -0.00016 -0.00048
F15 0.00012 -0.00014 -0.00042
F16 0.00042 0.00047 -0.00094
F17 -0.00005 -0.00089 -0.00074
F18 0.00049 0.00054 -0.00002
F19 0.00000 0.00009 -0.00051
F20 -0.00046 0.00001 -0.00130
F21 0.00074 -0.00023 -0.00023
F22 0.00025 -0.00044 -0.00087
F23 -0.00088 -0.00169 0.00399
F24 -0.00047 0.00039 -0.00087
F25 0.00286 -0.00054 -0.00356
F26 0.00009 -0.00094 0.00077
F27 0.00054 -0.00035 -0.00072
F28 0.00049 -0.00020 0.00013
F29 0.00030 -0.00003 -0.00036
F30 0.00310 0.00213 0.00447
F31 -0.00001 0.00059 -0.00025
F32 0.00063 0.00017 -0.00079
F33 -0.00508 0.00542 0.00208
Mg1 0.00056 -0.00012 0.00193
Mg2 0.01200 0.00377 -0.00638
Mg3 0.00018 0.00071 0.00126
In1 -0.00063 0.00059 0.00206
In2 0.00009 -0.00016 0.00156
In3 -0.00229 -0.00038 0.00102

F6 moved by -0.01500 0.00000 0.00000; energy -77380.383081
Sm1 -0.01400 0.00724 0.01872
Sm2 0.00072 0.00085 -0.00012
Sm3 0.00442 0.00037 0.00140
Sc1 -0.02132 -0.01192 0.00828
Sc2 -0.00026 -0.00073 -0.00283
Sc3 0.00364 -0.00197 -0.00267
F1 0.00075 -0.00077 -0.00093
F2 -0.01920 -0.00769 -0.00479
F3 -0.00042 -0.00008 -0.00047
F4 -0.00076 -0.00010 0.00097
F5 -0.02854 -0.01442 0.01786
F6 0.08974 0.02121 -0.04078
F7 -0.00074 0.00959 0.00527
F8 0.00007 -0.00021 -0.00029
F9 -0.00017 0.00438 -0.00531
F10 -0.00003 -0.00024 0.00028
F11 -0.00361 0.00181 0.00192
F12 -0.00004 0.00071 0.00051
F13 -0.00042 -0.00008 -0.00031
F14 -0.00036 -0.00010 0.00051
F15 -0.00009 -0.00019 0.00055
F16 -0.00008 0.00047 0.00041
F17 -0.00042 -0.00083 0.00032
F18 0.00022 0.00035 0.00098
F19 0.00039 0.00012 0.00058
F20 0.00013 0.00003 0.00012
F21 0.00044 -0.00010 0.00080
F22 -0.00005 -0.00055 0.00017
F23 0.00123 0.00192 -0.00386
F24 0.00041 0.00027 0.00117
F25 -0.00307 0.00016 0.00408
F26 0.00064 0.00052 -0.00243
F27 -0.00075 0.00015 0.00047
F28 -0.00028 -0.00014 0.00069
F29 -0.00031 -0.00010 0.00079
F30 -0.00266 -0.00220 -0.00284
F31 0.00051 0.00084 0.00100
F32 -0.00075 -0.00084 0.00103
F33 0.00491 -0.00498 -0.00203
Mg1 0.00054 -0.00014 -0.00046
Mg2 -0.01198 -0.00422 0.00677
Mg3 0.00008 0.00051 -0.00086
In1 -0.00037 0.00028 -0.00096
In2 0.00001 -0.00019 -0.00182
In3 0.00189 0.00100 -0.00192

F6 moved by 0.00022 0.01500 0.00001; energy -77380.382662
Sm1 -0.00230 0.01216 0.00062
Sm2 -0.00060 0.00136 -0.00175
Sm3 0.00360 -0.00246 0.01084
Sc1 0.01026 0.02908 0.00229
Sc2 -0.00022 -0.00074 -0.00095
Sc3 0.00051 -0.00083 -0.01130
F1 0.00132 0.00074 0.00337
F2 0.00713 0.00337 -0.00176
F3 -0.00002 -0.00133 -0.00144
F4 -0.00025 0.00085 -0.00021
F5 0.01770 -0.00310 -0.01248
F6 -0.02249 -0.14616 0.02057
F7 -0.01289 0.01402 0.01607
F8 -0.00108 0.00020 -0.00202
F9 -0.00930 0.01027 -0.01631
F10 -0.00003 -0.00306 -0.00031
F11 -0.00357 0.00528 0.00342
F12 -0.00034 0.00072 -0.00003
F13 -0.00029 -0.00012 -0.00042
F14 -0.00029 -0.00033 0.00027
F15 -0.00002 0.00005 0.00032
F16 0.00016 0.00046 -0.00023
F17 -0.00032 -0.00048 0.00004
F18 0.00028 0.00007 0.00062
F19 0.00028 0.00012 0.00030
F20 -0.00009 0.00002 -0.00043
F21 0.00055 -0.00027 0.00044
F22 0.00007 -0.00039 -0.00021
F23 -0.00478 0.00193 -0.01051
F24 0.00002 0.00032 0.00018
F25 0.00042 -0.00384 -0.00081
F26 0.00507 0.00836 -0.00596
F27 -0.00050 -0.00176 0.00051
F28 -0.00025 0.00160 0.00096
F29 0.00025 -0.00009 -0.00058
F30 0.00672 0.00239 0.00867
F31 0.00133 0.00071 0.00209
F32 0.00037 0.00325 -0.00078
F33 -0.00497 0.04782 -0.00002
Mg1 0.00049 -0.00012 0.00030
Mg2 0.00649 0.01880 -0.00571
Mg3 -0.00016 0.00053 -0.00085
In1 -0.00032 0.00036 0.00108
In2 0.00002 -0.00018 -0.00070
In3 0.00209 0.00050 0.00276

F6 moved by -0.00022 -0.01500 -0.00001; energy -77380.382674
Sm1 0.00376 -0.01198 0.00352
Sm2 0.00057 -0.00076 0.00496
Sm3 -0.00193 0.00228 -0.00515
Sc1 -0.00697 -0.02257 -0.00005
Sc2 0.00010 -0.00077 -0.00082
Sc3 -0.00142 -0.00033 0.00898
F1 -0.00333 -0.00133 -0.00600
F2 -0.00714 -0.00346 0.00110
F3 -0.00009 0.00108 0.00028
F4 -0.00039 -0.00112 0.00012
F5 -0.01731 0.00369 0.01076
F6 0.02153 0.14321 -0.02078
F7 0.01173 -0.01406 -0.01416
F8 0.00038 -0.00064 0.00048
F9 0.00689 -0.01022 0.01264
F10 0.00147 0.00291 -0.00175
F11 0.00394 -0.00573 -0.00583
F12 -0.00045 0.00072 -0.00027
F13 -0.00115 0.00001 -0.00161
F14 -0.00021 0.00007 -0.00025
F15 0.00005 -0.00038 -0.00018
F16 0.00018 0.00049 -0.00030
F17 -0.00015 -0.00123 -0.00045
F18 0.00043 0.00082 0.00034
F19 0.00011 0.00009 -0.00023
F20 -0.00023 0.00002 -0.00074
F21 0.00062 -0.00006 0.00015
F22 0.00013 -0.00060 -0.00049
F23 0.00516 -0.00161 0.01065
F24 -0.00008 0.00035 0.00012
F25 -0.00055 0.00340 0.00117
F26 -0.00410 -0.00859 0.00403
F27 0.00029 0.00153 -0.00075
F28 0.00046 -0.00192 -0.00012
F29 -0.00026 -0.00004 0.00101
F30 -0.00607 -0.00252 -0.00679
F31 -0.00081 0.00070 -0.00131
F32 -0.00050 -0.00386 0.00102
F33 0.00479 -0.04831 0.00011
Mg1 0.00061 -0.00013 0.00117
Mg2 -0.00739 -0.02026 0.00729
Mg3 0.00041 0.00070 0.00123
In1 -0.00067 0.00052 0.00002
In2 0.00008 -0.00017 0.00042
In3 -0.00250 0.00007 -0.00359

F6 moved by 0.00139 0.00010 0.01493; energy -77380.383217
Sm1 -0.00550 0.00259 0.02726
Sm2 -0.00071 0.00039 -0.00626
Sm3 -0.00069 0.00169 0.00013
Sc1 -0.00238 -0.00131 0.03388
Sc2 -0.00012 -0.00072 -0.00810
Sc3 0.00077 -0.00305 -0.00245
F1 -0.00021 0.00106 0.00218
F2 -0.00395 -0.00044 -0.01122
F3 -0.00037 -0.00048 0.00127
F4 -0.00082 0.00013 0.00187
F5 -0.01472 -0.00798 -0.00117
F6 0.03303 0.01820 -0.07577
F7 -0.00324 0.01025 -0.00058
F8 0.00041 -0.00023 0.00111
F9 -0.00026 -0.01059 -0.00095
F10 0.00009 -0.00047 0.00049
F11 -0.00234 0.00216 0.00256
F12 0.00089 0.00070 0.00228
F13 0.00049 -0.00015 0.00155
F14 -0.00071 0.00010 0.00172
F15 -0.00042 -0.00036 0.00177
F16 -0.00078 0.00046 0.00219
F17 -0.00080 -0.00069 0.00172
F18 -0.00015 0.00030 0.00240
F19 0.00093 0.00013 0.00199
F20 0.00091 0.00002 0.00194
F21 0.00002 0.00012 0.00213
F22 -0.00045 -0.00073 0.00151
F23 0.00822 -0.00908 0.01480
F24 0.00134 0.00024 0.00296
F25 -0.00342 0.00027 0.00320
F26 0.00277 0.00249 -0.00532
F27 -0.00047 0.00085 0.00160
F28 0.00000 -0.00093 0.00174
F29 -0.00172 -0.00010 0.00390
F30 0.00002 0.00325 -0.00289
F31 0.00068 0.00104 0.00182
F32 -0.00035 -0.00124 -0.00016
F33 0.00140 -0.00118 -0.00797
Mg1 0.00056 -0.00021 -0.00359
Mg2 -0.00522 -0.00891 0.02730
Mg3 0.00033 0.00038 -0.00368
In1 -0.00006 0.00044 -0.00550
In2 -0.00007 -0.00019 -0.00612
In3 -0.00287 0.00181 -0.00759

F6 moved by -0.00139 -0.00010 -0.01493; energy -77380.383212
Sm1 0.00681 -0.00206 -0.02277
Sm2 0.00072 0.00022 0.00950
Sm3 0.00234 -0.00197 0.00541
Sc1 0.00398 0.00170 -0.03159
Sc2 0.00001 -0.00079 0.00630
Sc3 -0.00167 0.00179 0.00038
F1 -0.00180 -0.00174 -0.00489
F2 0.00407 0.00029 0.01056
F3 0.00026 0.00026 -0.00242
F4 0.00017 -0.00040 -0.00194
F5 0.01511 0.00890 -0.00032
F6 -0.03285 -0.01604 0.07544
F7 0.00249 -0.01048 0.00189
F8 -0.00109 -0.00021 -0.00262
F9 -0.00192 0.01073 -0.00229
F10 0.00136 0.00033 -0.00254
F11 0.00270 -0.00264 -0.00497
F12 -0.00167 0.00074 -0.00257
F13 -0.00192 0.00004 -0.00358
F14 0.00020 -0.00036 -0.00169
F15 0.00045 0.00003 -0.00162
F16 0.00112 0.00049 -0.00271
F17 0.00032 -0.00103 -0.00213
F18 0.00086 0.00059 -0.00143
F19 -0.00054 0.00008 -0.00191
F20 -0.00123 0.00002 -0.00311
F21 0.00116 -0.00045 -0.00154
F22 0.00064 -0.00027 -0.00220
F23 -0.00759 0.00899 -0.01420
F24 -0.00139 0.00042 -0.00265
F25 0.00316 -0.00065 -0.00271
F26 -0.00203 -0.00292 0.00367
F27 0.00028 -0.00103 -0.00185
F28 0.00023 0.00056 -0.00091
F29 0.00169 -0.00003 -0.00344
F30 0.00043 -0.00330 0.00447
F31 -0.00020 0.00038 -0.00107
F32 0.00024 0.00056 0.00038
F33 -0.00156 0.00156 0.00798
Mg1 0.00053 -0.00004 0.00505
Mg2 0.00461 0.00780 -0.02651
Mg3 -0.00007 0.00085 0.00406
In1 -0.00094 0.00043 0.00658
In2 0.00017 -0.00015 0.00583
In3 0.00239 -0.00118 0.00666

F7 moved by 0.01500 0.00000 0.00000; energy -77380.382686
Sm1 -0.00372 0.00010 0.00266
Sm2 0.00006 0.00023 0.00793
Sm3 0.00117 0.00013 0.00957
Sc1 0.05580 -0.00334 -0.05793
Sc2 0.00040 -0.00076 0.00521
Sc3 0.02197 -0.00134 -0.04274
F1 -0.00181 -0.00006 -0.00324
F2 0.00143 -0.00035 0.00475
F3 0.00057 -0.00054 -0.00264
F4 0.00024 -0.00003 -0.00204
F5 0.00672 -0.00468 -0.00348
F6 0.00039 -0.01223 -0.00247
F7 -0.14278 -0.00058 0.11740
F8 -0.00159 -0.00015 -0.00337
F9 -0.00706 -0.00003 -0.00790
F10 0.00113 -0.00054 -0.00282
F11 0.00111 0.00045 -0.00322
F12 -0.00155 0.00073 -0.00235
F13 -0.00175 0.00002 -0.00335
F14 0.00021 -0.00004 -0.00180
F15 0.00046 -0.00030 -0.00174
F16 0.00113 0.00048 -0.00277
F17 0.00029 -0.00087 -0.00203
F18 0.00083 0.00049 -0.00136
F19 -0.00062 0.00008 -0.00216
F20 -0.00121 0.00002 -0.00310
F21 0.00111 -0.00032 -0.00146
F22 0.00060 -0.00038 -0.00212
F23 0.00270 0.00005 0.00479
F24 -0.00140 0.00034 -0.00252
F25 0.00016 0.01129 -0.00230
F26 0.00784 0.00664 -0.00558
F27 0.00455 0.00511 -0.00297
F28 0.00471 -0.00532 -0.00203
F29 0.00116 -0.00006 -0.00142
F30 0.05131 0.00048 0.01942
F31 -0.00699 0.00081 -0.00202
F32 -0.00105 -0.01076 -0.00207
F33 0.00190 0.01416 -0.00276
Mg1 0.00048 -0.00006 0.00483
Mg2 0.00668 -0.00028 -0.01293
Mg3 -0.00029 0.00076 0.00450
In1 -0.00078 0.00053 0.00683
In2 0.00027 -0.00016 0.00604
In3 -0.00474 0.00031 -0.00125

F7 moved by -0.01500 0.00000 0.00000; energy -77380.382712
Sm1 0.00438 0.00096 0.00228
Sm2 -0.00008 0.00038 -0.00468
Sm3 0.00043 -0.00040 -0.00389
Sc1 -0.04954 0.00383 0.05566
Sc2 -0.00051 -0.00074 -0.00695
Sc3 -0.02440 0.00013 0.04339
F1 -0.00020 -0.00057 0.00057
F2 -0.00139 0.00014 -0.00540
F3 -0.00067 0.00030 0.00148
F4 -0.00088 -0.00023 0.00195
F5 -0.00630 0.00543 0.00170
F6 -0.00045 0.01238 0.00318
F7 0.13896 0.00034 -0.11418
F8 0.00089 -0.00029 0.00183
F9 0.00473 -0.00004 0.00462
F10 0.00032 0.00038 0.00074
F11 -0.00074 -0.00090 0.00082
F12 0.00076 0.00070 0.00205
F13 0.00031 -0.00013 0.00130
F14 -0.00072 -0.00022 0.00182
F15 -0.00043 -0.00003 0.00187
F16 -0.00079 0.00046 0.00223
F17 -0.00076 -0.00084 0.00161
F18 -0.00012 0.00039 0.00231
F19 0.00101 0.00013 0.00223
F20 0.00088 0.00003 0.00191
F21 0.00007 -0.00002 0.00203
F22 -0.00040 -0.00061 0.00141
F23 -0.00228 0.00016 -0.00458
F24 0.00134 0.00032 0.00280
F25 -0.00019 -0.01167 0.00269
F26 -0.00690 -0.00685 0.00377
F27 -0.00478 -0.00536 0.00274
F28 -0.00452 0.00502 0.00287
F29 -0.00117 -0.00007 0.00185
F30 -0.05095 -0.00059 -0.01750
F31 0.00760 0.00061 0.00270
F32 0.00109 0.01006 0.00223
F33 -0.00221 -0.01369 0.00281
Mg1 0.00062 -0.00020 -0.00335
Mg2 -0.00637 0.00041 0.01270
Mg3 0.00057 0.00046 -0.00410
In1 -0.00022 0.00034 -0.00571
In2 -0.00018 -0.00018 -0.00629
In3 0.00425 0.00031 0.00040

F7 moved by 0.00022 0.01500 0.00001; energy -77380.383315
Sm1 0.00067 -0.00385 0.00298
Sm2 0.00001 0.00024 0.00165
Sm3 0.00081 0.00045 0.00271
Sc1 0.00007 0.01549 0.00152
Sc2 -0.00009 -0.00086 -0.00089
Sc3 0.00008 0.01398 -0.00205
F1 -0.00105 -0.00012 -0.00148
F2 -0.00022 0.00227 -0.00066
F3 -0.00004 -0.00013 -0.00056
F4 -0.00033 -0.00015 -0.00002
F5 0.00124 -0.00076 -0.00079
F6 -0.00951 0.01395 0.01133
F7 -0.00276 -0.05859 0.00040
F8 -0.00034 -0.00024 -0.00076
F9 -0.00104 -0.00170 -0.00163
F10 0.00077 0.00010 -0.00116
F11 -0.00007 -0.00014 -0.00106
F12 -0.00039 0.00072 -0.00015
F13 -0.00073 -0.00005 -0.00103
F14 -0.00024 -0.00014 -0.00001
F15 0.00001 -0.00020 0.00008
F16 0.00017 0.00047 -0.00027
F17 -0.00024 -0.00086 -0.00021
F18 0.00035 0.00045 0.00048
F19 0.00019 0.00006 0.00004
F20 -0.00016 0.00002 -0.00059
F21 0.00059 -0.00016 0.00029
F22 0.00010 -0.00049 -0.00035
F23 0.00015 0.00208 0.00005
F24 -0.00001 0.00076 0.00022
F25 0.00939 0.01610 -0.01258
F26 -0.00079 -0.00196 -0.00041
F27 -0.00073 -0.00210 0.00003
F28 0.00071 -0.00219 0.00032
F29 0.00000 0.00001 0.00018
F30 0.00057 -0.00509 0.00085
F31 0.00022 -0.00118 0.00020
F32 -0.00872 0.01607 0.01332
F33 0.01117 0.01485 -0.01099
Mg1 0.00055 -0.00013 0.00074
Mg2 0.00002 -0.01343 -0.00021
Mg3 0.00015 0.00090 0.00020
In1 -0.00049 0.00045 0.00053
In2 0.00005 -0.00013 -0.00013
In3 -0.00005 -0.00472 -0.00020

F7 moved by -0.00022 -0.01500 -0.00001; energy -77380.383320
Sm1 -0.00004 0.00493 0.00210
Sm2 -0.00002 0.00036 0.00158
Sm3 0.00081 -0.00072 0.00289
Sc1 0.00084 -0.01480 0.00136
Sc2 -0.00003 -0.00065 -0.00092
Sc3 -0.00042 -0.01522 -0.00090
F1 -0.00097 -0.00052 -0.00120
F2 0.00021 -0.00247 -0.00007
F3 -0.00007 -0.00010 -0.00059
F4 -0.00032 -0.00012 -0.00006
F5 -0.00096 0.00169 -0.00090
F6 0.00993 -0.01406 -0.01104
F7 0.00216 0.05823 0.00110
F8 -0.00034 -0.00020 -0.00075
F9 -0.00109 0.00163 -0.00155
F10 0.00068 -0.00023 -0.00091
F11 0.00044 -0.00034 -0.00134
F12 -0.00039 0.00071 -0.00014
F13 -0.00071 -0.00006 -0.00101
F14 -0.00026 -0.00011 0.00003
F15 0.00002 -0.00014 0.00006
F16 0.00017 0.00047 -0.00026
F17 -0.00024 -0.00085 -0.00020
F18 0.00036 0.00044 0.00048
F19 0.00019 0.00014 0.00004
F20 -0.00016 0.00002 -0.00058
F21 0.00058 -0.00017 0.00030
F22 0.00010 -0.00050 -0.00035
F23 0.00027 -0.00188 0.00015
F24 -0.00003 -0.00010 0.00012
F25 -0.00989 -0.01694 0.01348
F26 0.00155 0.00152 -0.00128
F27 0.00054 0.00198 -0.00029
F28 -0.00048 0.00177 0.00050
F29 -0.00002 -0.00013 0.00028
F30 -0.00009 0.00500 0.00077
F31 0.00024 0.00260 0.00048
F32 0.00834 -0.01632 -0.01265
F33 -0.01097 -0.01417 0.01065
Mg1 0.00055 -0.00012 0.00072
Mg2 0.00024 0.01357 0.00005
Mg3 0.00012 0.00033 0.00021
In1 -0.00051 0.00042 0.00054
In2 0.00005 -0.00021 -0.00015
In3 -0.00033 0.00533 -0.00079

F7 moved by 0.00139 0.00010 0.01493; energy -77380.382706
Sm1 0.00306 0.00048 0.00215
Sm2 -0.00011 0.00039 -0.00904
Sm3 -0.00187 -0.00027 -0.01104
Sc1 -0.02306 0.00275 0.05369
Sc2 -0.00053 -0.00072 -0.01087
Sc3 -0.03215 0.00011 0.08414
F1 0.00031 -0.00071 0.00172
F2 -0.00131 -0.00034 -0.00707
F3 -0.00105 0.00068 0.00305
F4 -0.00129 -0.00035 0.00340
F5 -0.00334 0.00558 0.00247
F6 -0.00450 0.01415 -0.00071
F7 0.10255 -0.00254 -0.15136
F8 0.00176 -0.00037 0.00376
F9 0.00022 0.00018 0.01140
F10 0.00012 0.00087 0.00179
F11 -0.00092 -0.00136 0.00185
F12 0.00155 0.00069 0.00355
F13 0.00102 -0.00019 0.00293
F14 -0.00096 -0.00060 0.00345
F15 -0.00068 0.00042 0.00349
F16 -0.00149 0.00046 0.00402
F17 -0.00113 -0.00084 0.00289
F18 -0.00046 0.00038 0.00361
F19 0.00144 0.00015 0.00368
F20 0.00165 0.00003 0.00375
F21 -0.00033 0.00002 0.00325
F22 -0.00078 -0.00063 0.00265
F23 -0.00278 0.00000 -0.00687
F24 0.00187 0.00033 0.00377
F25 -0.00395 -0.01453 -0.00130
F26 -0.00388 -0.00614 0.00378
F27 -0.00483 -0.00748 0.00365
F28 -0.00459 0.00714 0.00374
F29 -0.00166 -0.00008 0.00282
F30 -0.01429 -0.00032 -0.02581
F31 0.00563 0.00055 0.01500
F32 -0.00340 0.01481 -0.00026
F33 -0.00494 -0.01316 -0.00263
Mg1 0.00068 -0.00025 -0.00621
Mg2 -0.00390 0.00019 0.02119
Mg3 -0.00143 0.00034 -0.00812
In1 -0.00001 0.00028 -0.01028
In2 -0.00013 -0.00021 -0.01101
In3 0.00393 0.00014 0.00188

F7 moved by -0.00139 -0.00010 -0.01493; energy -77380.382702
Sm1 -0.00239 0.00059 0.00273
Sm2 0.00009 0.00022 0.01221
Sm3 0.00354 -0.00001 0.01663
Sc1 0.02750 -0.00215 -0.05295
Sc2 0.00042 -0.00078 0.00906
Sc3 0.02719 -0.00131 -0.08138
F1 -0.00230 0.00008 -0.00434
F2 0.00135 0.00012 0.00638
F3 0.00093 -0.00092 -0.00420
F4 0.00064 0.00008 -0.00347
F5 0.00366 -0.00476 -0.00419
F6 0.00460 -0.01398 0.00150
F7 -0.10187 0.00225 0.14933
F8 -0.00244 -0.00006 -0.00527
F9 -0.00232 -0.00026 -0.01495
F10 0.00132 -0.00103 -0.00384
F11 0.00127 0.00091 -0.00422
F12 -0.00233 0.00074 -0.00383
F13 -0.00245 0.00007 -0.00495
F14 0.00046 0.00033 -0.00340
F15 0.00071 -0.00074 -0.00332
F16 0.00182 0.00049 -0.00453
F17 0.00065 -0.00087 -0.00329
F18 0.00116 0.00051 -0.00264
F19 -0.00105 0.00006 -0.00359
F20 -0.00196 0.00001 -0.00490
F21 0.00150 -0.00035 -0.00265
F22 0.00097 -0.00037 -0.00333
F23 0.00317 0.00021 0.00700
F24 -0.00193 0.00033 -0.00348
F25 0.00375 0.01401 0.00159
F26 0.00468 0.00583 -0.00552
F27 0.00454 0.00713 -0.00383
F28 0.00472 -0.00733 -0.00286
F29 0.00164 -0.00004 -0.00238
F30 0.01466 0.00023 0.02728
F31 -0.00500 0.00086 -0.01381
F32 0.00327 -0.01530 0.00037
F33 0.00476 0.01348 0.00282
Mg1 0.00042 -0.00001 0.00765
Mg2 0.00416 -0.00006 -0.02128
Mg3 0.00166 0.00088 0.00846
In1 -0.00098 0.00059 0.01132
In2 0.00023 -0.00014 0.01067
In3 -0.00438 0.00048 -0.00264

F8 moved by 0.01500 0.00000 0.00000; energy -77380.382678
Sm1 0.00373 0.00045 0.00403
Sm2 -0.00846 -0.00068 0.01257
Sm3 0.04488 -0.01417 0.05249
Sc1 0.00135 0.00042 -0.00501
Sc2 -0.00045 -0.00072 -0.00520
Sc3 -0.00072 -0.00064 -0.00593
F1 -0.00290 -0.00219 -0.00639
F2 0.00006 -0.00006 0.00037
F3 0.02494 0.01557 -0.01056
F4 0.02813 -0.00040 -0.00922
F5 -0.00188 -0.00172 0.00153
F6 -0.00037 -0.00061 0.00114
F7 -0.00162 -0.00014 0.00296
F8 -0.14359 -0.00731 -0.10291
F9 0.01482 0.00139 0.00434
F10 0.00277 -0.00760 -0.00309
F11 0.00427 0.00625 -0.00254
F12 0.00062 0.00061 0.00164
F13 -0.00163 -0.00020 -0.00264
F14 -0.00052 0.00002 0.00122
F15 -0.00025 -0.00028 0.00128
F16 -0.00610 0.00074 0.00312
F17 0.00151 -0.01036 0.00424
F18 0.00130 0.00439 0.00115
F19 0.00069 0.00011 0.00144
F20 0.00081 0.00003 0.00076
F21 0.00024 0.00032 0.00116
F22 -0.00030 -0.00097 0.00056
F23 0.00070 0.00009 0.00140
F24 0.00088 0.00033 0.00200
F25 -0.00038 -0.00032 0.00131
F26 -0.00143 0.00195 0.00196
F27 -0.00048 -0.00027 0.00113
F28 -0.00027 0.00001 0.00166
F29 -0.00093 -0.00006 0.00210
F30 0.00164 -0.00001 0.00333
F31 0.00110 0.00070 0.00199
F32 -0.00034 -0.00020 0.00118
F33 -0.00050 0.00090 0.00090
Mg1 0.00281 0.00045 -0.00133
Mg2 0.00020 0.00004 -0.00240
Mg3 0.00016 0.00057 -0.00272
In1 0.03564 0.01343 0.05396
In2 -0.00003 -0.00016 -0.00457
In3 -0.00005 0.00033 -0.00445

F8 moved by -0.01500 0.00000 0.00000; energy -77380.382699
Sm1 -0.00302 0.00064 0.00105
Sm2 0.00841 0.00126 -0.00920
Sm3 -0.03942 0.01282 -0.04340
Sc1 0.00032 0.00021 0.00721
Sc2 0.00034 -0.00078 0.00334
Sc3 -0.00018 -0.00061 0.00370
F1 0.00091 0.00153 0.00368
F2 -0.00005 -0.00016 -0.00107
F3 -0.02541 -0.01638 0.00938
F4 -0.02862 0.00036 0.00889
F5 0.00212 0.00255 -0.00321
F6 0.00046 0.00084 -0.00046
F7 0.00086 -0.00018 -0.00150
F8 0.14086 0.00902 0.10148
F9 -0.01662 -0.00144 -0.00740
F10 -0.00143 0.00737 0.00096
F11 -0.00388 -0.00657 0.00015
F12 -0.00139 0.00082 -0.00191
F13 0.00016 0.00009 0.00058
F14 0.00001 -0.00027 -0.00117
F15 0.00028 -0.00005 -0.00112
F16 0.00639 0.00022 -0.00349
F17 -0.00186 0.00867 -0.00467
F18 -0.00055 -0.00350 -0.00022
F19 -0.00029 0.00009 -0.00133
F20 -0.00111 0.00001 -0.00191
F21 0.00093 -0.00063 -0.00056
F22 0.00049 -0.00004 -0.00124
F23 -0.00027 0.00011 -0.00118
F24 -0.00092 0.00033 -0.00167
F25 0.00017 -0.00007 -0.00084
F26 0.00216 -0.00227 -0.00366
F27 0.00027 0.00008 -0.00136
F28 0.00048 -0.00036 -0.00080
F29 0.00090 -0.00007 -0.00163
F30 -0.00115 -0.00008 -0.00164
F31 -0.00059 0.00072 -0.00120
F32 0.00022 -0.00046 -0.00093
F33 0.00033 -0.00057 -0.00086
Mg1 -0.00171 -0.00070 0.00277
Mg2 0.00007 0.00009 0.00222
Mg3 0.00010 0.00065 0.00305
In1 -0.03849 -0.01338 -0.05653
In2 0.00016 -0.00018 0.00418
In3 -0.00039 0.00029 0.00348

F8 moved by 0.00022 0.01500 0.00001; energy -77380.383447
Sm1 -0.00132 -0.00472 0.00038
Sm2 0.00295 -0.01311 0.00192
Sm3 -0.01390 0.01324 -0.00568
Sc1 0.00140 0.00141 0.00198
Sc2 0.00015 -0.00100 -0.00062
Sc3 -0.00043 -0.00058 -0.00099
F1 -0.00251 0.00625 0.00150
F2 0.00024 0.00005 0.00005
F3 0.01474 0.00814 -0.00156
F4 0.00190 -0.00339 -0.00157
F5 0.00026 0.00065 -0.00190
F6 0.00004 0.00054 0.00034
F7 -0.00032 -0.00018 0.00059
F8 -0.01043 -0.04084 -0.00726
F9 -0.00390 -0.00044 -0.00399
F10 -0.00358 0.00863 -0.00534
F11 0.00336 0.00244 0.00152
F12 -0.00061 0.00117 -0.00058
F13 -0.00072 0.00183 -0.00127
F14 -0.00028 -0.00007 0.00004
F15 0.00002 -0.00026 0.00005
F16 -0.00137 -0.00139 0.00345
F17 -0.00483 0.00530 -0.00880
F18 0.00117 0.00448 0.00222
F19 0.00029 0.00006 0.00020
F20 -0.00051 -0.00057 -0.00087
F21 0.00052 0.00017 0.00038
F22 0.00026 -0.00079 -0.00063
F23 0.00022 0.00013 0.00012
F24 -0.00006 0.00035 0.00011
F25 -0.00010 -0.00015 0.00023
F26 0.00100 -0.00125 0.00010
F27 -0.00010 -0.00007 -0.00012
F28 0.00011 -0.00021 0.00042
F29 0.00001 -0.00006 0.00018
F30 0.00011 -0.00012 0.00066
F31 0.00024 0.00071 0.00037
F32 -0.00007 -0.00037 0.00015
F33 -0.00004 -0.00002 0.00018
Mg1 0.00017 -0.00300 0.00189
Mg2 0.00007 -0.00007 -0.00021
Mg3 0.00009 0.00064 0.00016
In1 0.01545 0.01595 0.02363
In2 0.00060 0.00028 -0.00099
In3 -0.00023 0.00029 -0.00046

F8 moved by -0.00022 -0.01500 -0.00001; energy -77380.383458
Sm1 0.00197 0.00578 0.00453
Sm2 -0.00295 0.01372 0.00136
Sm3 0.01517 -0.01315 0.01106
Sc1 0.00033 -0.00076 0.00034
Sc2 -0.00026 -0.00051 -0.00117
Sc3 -0.00046 -0.00066 -0.00116
F1 0.00044 -0.00675 -0.00407
F2 -0.00023 -0.00027 -0.00075
F3 -0.01520 -0.00843 0.00043
F4 -0.00254 0.00302 0.00148
F5 0.00005 0.00026 0.00018
F6 0.00006 -0.00027 0.00033
F7 -0.00042 -0.00014 0.00084
F8 0.01020 0.03965 0.00563
F9 0.00167 0.00036 0.00066
F10 0.00518 -0.00895 0.00339
F11 -0.00292 -0.00291 -0.00385
F12 -0.00017 0.00027 0.00028
F13 -0.00071 -0.00194 -0.00079
F14 -0.00022 -0.00019 -0.00001
F15 0.00002 -0.00007 0.00010
F16 0.00167 0.00236 -0.00390
F17 0.00426 -0.00698 0.00818
F18 -0.00047 -0.00359 -0.00128
F19 0.00009 0.00015 -0.00012
F20 0.00019 0.00061 -0.00029
F21 0.00066 -0.00049 0.00020
F22 -0.00006 -0.00021 -0.00007
F23 0.00021 0.00008 0.00008
F24 0.00001 0.00031 0.00020
F25 -0.00010 -0.00025 0.00022
F26 -0.00021 0.00085 -0.00182
F27 -0.00010 -0.00013 -0.00013
F28 0.00011 -0.00014 0.00041
F29 -0.00002 -0.00007 0.00027
F30 0.00035 0.00003 0.00098
F31 0.00026 0.00072 0.00039
F32 -0.00005 -0.00029 0.00008
F33 -0.00013 0.00031 -0.00015
Mg1 0.00093 0.00274 -0.00040
Mg2 0.00019 0.00020 0.00006
Mg3 0.00017 0.00058 0.00022
In1 -0.01620 -0.01452 -0.02223
In2 -0.00049 -0.00062 0.00067
In3 -0.00022 0.00033 -0.00045

F8 moved by 0.00139 0.00010 0.01493; energy -77380.382547
Sm1 0.00132 -0.00143 0.00264
Sm2 -0.00445 0.00181 0.02785
Sm3 0.03548 -0.00943 0.05095
Sc1 0.00045 0.00118 -0.01379
Sc2 -0.00008 -0.00072 -0.00975
Sc3 -0.00093 -0.00063 -0.01158
F1 -0.00516 0.00270 -0.00793
F2 0.00052 0.00005 0.00159
F3 0.01037 0.00253 -0.01857
F4 0.00820 -0.00343 -0.01316
F5 -0.00059 -0.00209 0.00164
F6 -0.00045 -0.00119 0.00232
F7 -0.00308 -0.00013 0.00568
F8 -0.11386 -0.00496 -0.14945
F9 0.00805 0.00013 0.01149
F10 0.00409 -0.00760 -0.00724
F11 0.00514 0.00656 -0.00585
F12 0.00125 0.00049 0.00265
F13 -0.00392 -0.00003 -0.00538
F14 -0.00093 0.00028 0.00255
F15 -0.00065 -0.00051 0.00262
F16 -0.01029 0.00262 0.02062
F17 0.00598 -0.01715 0.00452
F18 0.00348 0.00637 -0.00103
F19 0.00168 0.00009 0.00363
F20 0.00028 0.00006 0.00108
F21 -0.00020 0.00177 0.00233
F22 -0.00079 -0.00226 0.00170
F23 0.00131 0.00009 0.00298
F24 0.00187 0.00034 0.00411
F25 -0.00072 -0.00043 0.00259
F26 0.00031 0.00246 0.00450
F27 -0.00092 -0.00042 0.00263
F28 -0.00071 0.00017 0.00314
F29 -0.00200 -0.00006 0.00422
F30 0.00317 -0.00005 0.00610
F31 0.00208 0.00069 0.00387
F32 -0.00069 -0.00008 0.00246
F33 -0.00070 0.00151 0.00216
Mg1 0.00294 0.00105 -0.00171
Mg2 0.00036 -0.00004 -0.00533
Mg3 0.00005 0.00052 -0.00617
In1 0.05030 0.01884 0.09365
In2 0.00236 0.00001 -0.01224
In3 0.00012 0.00034 -0.00912

F8 moved by -0.00139 -0.00010 -0.01493; energy -77380.382541
Sm1 -0.00064 0.00248 0.00251
Sm2 0.00443 -0.00117 -0.02468
Sm3 -0.03110 0.00852 -0.04388
Sc1 0.00126 -0.00052 0.01602
Sc2 -0.00004 -0.00079 0.00794
Sc3 0.00004 -0.00061 0.00941
F1 0.00313 -0.00335 0.00518
F2 -0.00053 -0.00026 -0.00231
F3 -0.01025 -0.00266 0.01743
F4 -0.00904 0.00320 0.01319
F5 0.00090 0.00292 -0.00334
F6 0.00055 0.00141 -0.00166
F7 0.00234 -0.00020 -0.00424
F8 0.11620 0.00681 0.15361
F9 -0.01014 -0.00018 -0.01455
F10 -0.00267 0.00744 0.00506
F11 -0.00473 -0.00694 0.00340
F12 -0.00203 0.00095 -0.00293
F13 0.00249 -0.00009 0.00338
F14 0.00043 -0.00054 -0.00252
F15 0.00068 0.00018 -0.00247
F16 0.01087 -0.00174 -0.02160
F17 -0.00655 0.01574 -0.00500
F18 -0.00280 -0.00558 0.00200
F19 -0.00130 0.00011 -0.00356
F20 -0.00055 -0.00002 -0.00217
F21 0.00138 -0.00212 -0.00174
F22 0.00099 0.00128 -0.00238
F23 -0.00088 0.00011 -0.00278
F24 -0.00192 0.00032 -0.00379
F25 0.00052 0.00003 -0.00214
F26 0.00050 -0.00277 -0.00611
F27 0.00072 0.00023 -0.00287
F28 0.00092 -0.00052 -0.00230
F29 0.00198 -0.00007 -0.00377
F30 -0.00269 -0.00005 -0.00444
F31 -0.00158 0.00073 -0.00310
F32 0.00057 -0.00058 -0.00222
F33 0.00054 -0.00118 -0.00214
Mg1 -0.00186 -0.00130 0.00313
Mg2 -0.00009 0.00017 0.00518
Mg3 0.00021 0.00070 0.00655
In1 -0.05735 -0.01998 -0.09947
In2 -0.00229 -0.00036 0.01196
In3 -0.00056 0.00028 0.00819

F9 moved by 0.01500 0.00000 0.00000; energy -77380.382802
Sm1 -0.00540 0.00037 0.01695
Sm2 0.00184 0.00013 0.00080
Sm3 0.03808 0.00421 0.04430
Sc1 0.03034 -0.00094 0.04646
Sc2 -0.00024 -0.00074 -0.00663
Sc3 -0.00350 -0.00065 -0.00820
F1 -0.00325 -0.00011 -0.00567
F2 -0.00114 0.00000 -0.00271
F3 -0.00232 0.00311 0.00290
F4 -0.00158 -0.00190 0.00278
F5 0.01872 -0.00202 -0.00767
F6 -0.00087 -0.00792 0.00125
F7 -0.00628 -0.00005 0.00248
F8 0.01519 -0.00320 0.00681
F9 -0.12562 -0.00341 -0.10289
F10 0.00317 0.00554 -0.00325
F11 0.00300 -0.00627 -0.00358
F12 0.00065 0.00069 0.00182
F13 -0.00041 -0.00010 0.00022
F14 -0.00064 -0.00005 0.00157
F15 -0.00037 -0.00021 0.00164
F16 -0.00080 0.00051 0.00220
F17 -0.00067 -0.00175 0.00128
F18 -0.00001 0.00101 0.00202
F19 0.00086 0.00011 0.00185
F20 0.00078 0.00006 0.00176
F21 0.00012 0.00011 0.00179
F22 -0.00035 -0.00075 0.00118
F23 0.00080 0.00006 0.00131
F24 0.00112 0.00034 0.00246
F25 -0.00026 -0.00103 0.00091
F26 0.02429 0.00620 -0.00721
F27 -0.00053 -0.00068 0.00164
F28 -0.00031 0.00044 0.00217
F29 -0.00119 -0.00006 0.00255
F30 0.01300 0.00011 0.01411
F31 0.00176 0.00068 0.00277
F32 -0.00024 0.00045 0.00079
F33 -0.00029 0.00729 0.00038
Mg1 0.00074 -0.00014 -0.00260
Mg2 0.00220 0.00008 -0.00056
Mg3 0.00015 0.00055 -0.00371
In1 -0.00024 -0.00019 -0.00623
In2 -0.00008 -0.00020 -0.00563
In3 -0.00019 0.00034 -0.00466

F9 moved by -0.01500 0.00000 0.00000; energy -77380.382821
Sm1 0.00621 0.00069 -0.01205
Sm2 -0.00192 0.00046 0.00236
Sm3 -0.04064 -0.00464 -0.04203
Sc1 -0.02710 0.00156 -0.04098
Sc2 0.00012 -0.00076 0.00488
Sc3 0.00257 -0.00060 0.00610
F1 0.00122 -0.00054 0.00306
F2 0.00118 -0.00021 0.00202
F3 0.00230 -0.00336 -0.00396
F4 0.00098 0.00167 -0.00290
F5 -0.01837 0.00270 0.00611
F6 0.00084 0.00825 -0.00067
F7 0.00551 -0.00028 -0.00117
F8 -0.01625 0.00285 -0.00856
F9 0.12612 0.00329 0.09984
F10 -0.00174 -0.00582 0.00120
F11 -0.00260 0.00592 0.00121
F12 -0.00144 0.00074 -0.00213
F13 -0.00102 -0.00001 -0.00226
F14 0.00014 -0.00021 -0.00155
F15 0.00040 -0.00012 -0.00151
F16 0.00114 0.00043 -0.00276
F17 0.00020 0.00006 -0.00170
F18 0.00071 -0.00013 -0.00106
F19 -0.00048 0.00010 -0.00178
F20 -0.00111 -0.00002 -0.00295
F21 0.00106 -0.00045 -0.00121
F22 0.00055 -0.00025 -0.00189
F23 -0.00039 0.00014 -0.00113
F24 -0.00118 0.00032 -0.00217
F25 0.00007 0.00063 -0.00048
F26 -0.02324 -0.00626 0.00568
F27 0.00034 0.00049 -0.00189
F28 0.00053 -0.00079 -0.00134
F29 0.00118 -0.00007 -0.00213
F30 -0.01242 -0.00020 -0.01242
F31 -0.00126 0.00075 -0.00203
F32 0.00013 -0.00112 -0.00057
F33 0.00002 -0.00701 -0.00041
Mg1 0.00035 -0.00012 0.00408
Mg2 -0.00196 0.00004 0.00045
Mg3 0.00010 0.00067 0.00412
In1 -0.00072 0.00110 0.00735
In2 0.00018 -0.00015 0.00539
In3 -0.00025 0.00028 0.00379

F9 moved by 0.00022 0.01500 0.00001; energy -77380.383540
Sm1 0.00107 -0.01387 0.00125
Sm2 -0.00018 -0.00404 0.00324
Sm3 0.00211 0.00993 0.00472
Sc1 -0.00002 0.01312 -0.00048
Sc2 -0.00007 -0.00078 -0.00098
Sc3 -0.00042 0.00003 -0.00129
F1 -0.00076 0.00362 -0.00229
F2 0.00008 0.00186 -0.00017
F3 0.00129 0.00071 0.00616
F4 -0.00027 -0.00085 -0.00066
F5 -0.00058 0.00073 -0.00204
F6 -0.00435 0.01022 -0.00986
F7 -0.00044 -0.00183 0.00095
F8 0.00135 -0.00070 -0.00057
F9 -0.00644 -0.02865 -0.00327
F10 0.00113 0.00014 -0.00034
F11 -0.00261 0.00245 -0.00368
F12 -0.00037 0.00075 -0.00011
F13 -0.00087 0.00013 -0.00118
F14 -0.00026 -0.00013 0.00004
F15 0.00001 -0.00017 0.00011
F16 0.00012 0.00041 -0.00024
F17 -0.00023 -0.00086 -0.00036
F18 0.00018 0.00094 0.00087
F19 0.00020 0.00009 0.00007
F20 -0.00011 -0.00005 -0.00051
F21 0.00057 -0.00015 0.00032
F22 0.00010 -0.00051 -0.00034
F23 0.00013 0.00086 -0.00003
F24 -0.00001 0.00035 0.00020
F25 0.00006 -0.00015 -0.00004
F26 0.00522 0.00013 0.00063
F27 -0.00009 -0.00015 -0.00014
F28 0.00007 -0.00017 0.00051
F29 -0.00002 -0.00005 0.00025
F30 0.00025 0.00067 0.00084
F31 0.00028 0.00066 0.00043
F32 -0.00021 -0.00024 0.00041
F33 0.00364 0.00737 0.00738
Mg1 0.00062 -0.00030 0.00072
Mg2 -0.00011 -0.00410 0.00013
Mg3 0.00013 0.00066 0.00011
In1 -0.00002 0.00206 -0.00003
In2 0.00003 -0.00014 -0.00025
In3 -0.00018 -0.00003 -0.00051

F9 moved by -0.00022 -0.01500 -0.00001; energy -77380.383542
Sm1 -0.00048 0.01496 0.00371
Sm2 0.00019 0.00465 0.00007
Sm3 0.00018 -0.01010 0.00128
Sc1 0.00116 -0.01245 0.00189
Sc2 -0.00004 -0.00073 -0.00079
Sc3 -0.00045 -0.00127 -0.00081
F1 -0.00124 -0.00422 -0.00042
F2 -0.00007 -0.00208 -0.00051
F3 -0.00142 -0.00090 -0.00741
F4 -0.00038 0.00056 0.00058
F5 0.00088 0.00021 0.00037
F6 0.00456 -0.01016 0.01084
F7 -0.00027 0.00150 0.00041
F8 -0.00194 0.00023 -0.00086
F9 0.00407 0.02848 0.00022
F10 0.00031 -0.00026 -0.00174
F11 0.00290 -0.00289 0.00124
F12 -0.00042 0.00069 -0.00019
F13 -0.00057 -0.00025 -0.00088
F14 -0.00025 -0.00013 -0.00002
F15 0.00002 -0.00016 0.00003
F16 0.00022 0.00054 -0.00029
F17 -0.00024 -0.00086 -0.00006
F18 0.00053 -0.00005 0.00009
F19 0.00018 0.00011 0.00000
F20 -0.00021 0.00009 -0.00067
F21 0.00060 -0.00018 0.00026
F22 0.00010 -0.00049 -0.00035
F23 0.00031 -0.00066 0.00025
F24 -0.00005 0.00031 0.00011
F25 -0.00026 -0.00023 0.00050
F26 -0.00439 -0.00058 -0.00231
F27 -0.00011 -0.00003 -0.00011
F28 0.00015 -0.00018 0.00032
F29 0.00001 -0.00008 0.00019
F30 0.00008 -0.00077 0.00063
F31 0.00021 0.00076 0.00031
F32 0.00009 -0.00044 -0.00017
F33 -0.00371 -0.00697 -0.00715
Mg1 0.00048 0.00004 0.00075
Mg2 0.00040 0.00423 -0.00033
Mg3 0.00013 0.00056 0.00029
In1 -0.00100 -0.00121 0.00110
In2 0.00007 -0.00021 -0.00002
In3 -0.00027 0.00065 -0.00040

F9 moved by 0.00139 0.00010 0.01493; energy -77380.382453
Sm1 -0.00292 0.00086 0.03202
Sm2 -0.00026 -0.00168 -0.00043
Sm3 0.02655 0.00399 0.04271
Sc1 0.04697 -0.00184 0.09652
Sc2 -0.00045 -0.00075 -0.01216
Sc3 -0.00205 -0.00069 -0.01648
F1 -0.00485 -0.00179 -0.00828
F2 -0.00349 0.00014 -0.00561
F3 0.00205 0.00810 0.01263
F4 -0.00048 -0.00223 0.00317
F5 0.00893 -0.00190 -0.01518
F6 0.00366 -0.01515 0.00073
F7 -0.00723 -0.00012 0.01479
F8 0.00697 -0.00290 0.01239
F9 -0.11531 -0.00049 -0.16290
F10 0.00293 0.00592 -0.00534
F11 0.00419 -0.00644 -0.00670
F12 0.00168 0.00070 0.00374
F13 0.00011 -0.00011 0.00150
F14 -0.00101 0.00001 0.00307
F15 -0.00073 -0.00024 0.00315
F16 -0.00178 0.00053 0.00464
F17 -0.00085 -0.00220 0.00260
F18 -0.00051 0.00174 0.00380
F19 0.00150 0.00011 0.00358
F20 0.00172 0.00001 0.00395
F21 -0.00034 0.00038 0.00324
F22 -0.00078 -0.00097 0.00265
F23 0.00120 0.00003 0.00215
F24 0.00222 0.00034 0.00471
F25 -0.00067 -0.00205 0.00177
F26 0.01214 0.00295 -0.01713
F27 -0.00109 -0.00128 0.00326
F28 -0.00086 0.00106 0.00376
F29 -0.00230 -0.00006 0.00474
F30 0.01564 0.00019 0.02023
F31 0.00301 0.00065 0.00525
F32 -0.00063 0.00147 0.00164
F33 0.00344 0.01272 -0.00024
Mg1 0.00099 -0.00028 -0.00587
Mg2 0.00291 0.00009 -0.00078
Mg3 0.00010 0.00050 -0.00743
In1 -0.00032 0.00051 -0.01438
In2 -0.00018 -0.00018 -0.01088
In3 0.00023 0.00036 -0.00862

F9 moved by -0.00139 -0.00010 -0.01493; energy -77380.382534
Sm1 0.00361 0.00020 -0.02689
Sm2 0.00023 0.00231 0.00350
Sm3 -0.02759 -0.00433 -0.03829
Sc1 -0.03964 0.00239 -0.08740
Sc2 0.00033 -0.00075 0.01031
Sc3 0.00111 -0.00056 0.01421
F1 0.00284 0.00113 0.00568
F2 0.00348 -0.00035 0.00482
F3 -0.00221 -0.00859 -0.01410
F4 -0.00018 0.00197 -0.00325
F5 -0.00854 0.00278 0.01333
F6 -0.00356 0.01515 -0.00016
F7 0.00634 -0.00021 -0.01307
F8 -0.00766 0.00249 -0.01402
F9 0.10998 0.00084 0.15412
F10 -0.00149 -0.00610 0.00331
F11 -0.00381 0.00599 0.00437
F12 -0.00245 0.00074 -0.00401
F13 -0.00153 -0.00001 -0.00351
F14 0.00050 -0.00027 -0.00303
F15 0.00076 -0.00009 -0.00299
F16 0.00211 0.00042 -0.00515
F17 0.00037 0.00050 -0.00299
F18 0.00122 -0.00086 -0.00282
F19 -0.00111 0.00009 -0.00348
F20 -0.00203 0.00003 -0.00510
F21 0.00151 -0.00071 -0.00264
F22 0.00098 -0.00002 -0.00332
F23 -0.00078 0.00017 -0.00198
F24 -0.00226 0.00032 -0.00438
F25 0.00048 0.00163 -0.00133
F26 -0.01133 -0.00331 0.01524
F27 0.00088 0.00106 -0.00348
F28 0.00107 -0.00139 -0.00290
F29 0.00227 -0.00007 -0.00428
F30 -0.01485 -0.00028 -0.01814
F31 -0.00249 0.00077 -0.00445
F32 0.00051 -0.00210 -0.00141
F33 -0.00359 -0.01219 0.00021
Mg1 0.00011 0.00002 0.00729
Mg2 -0.00262 0.00003 0.00073
Mg3 0.00016 0.00072 0.00777
In1 -0.00069 0.00036 0.01542
In2 0.00027 -0.00016 0.01054
In3 -0.00067 0.00025 0.00770

F10 moved by 0.01500 0.00000 0.00000; energy -77380.383268
Sm1 0.00876 -0.00536 0.00360
Sm2 0.00741 -0.00036 -0.00483
Sm3 0.01861 0.02021 0.00138
Sc1 -0.00078 0.00125 0.00144
Sc2 0.00011 -0.00079 0.00133
Sc3 -0.00032 -0.00060 0.00092
F1 0.01418 0.00681 0.00217
F2 -0.00230 -0.00026 -0.00156
F3 0.02850 0.01581 -0.01408
F4 -0.00099 -0.00076 0.00039
F5 -0.00506 -0.00344 -0.00700
F6 0.00081 -0.00063 -0.00037
F7 0.00004 -0.00012 0.00006
F8 0.00181 -0.00461 0.00248
F9 0.00136 0.00035 0.00037
F10 -0.06596 -0.02073 0.01611
F11 -0.00339 -0.00794 0.00280
F12 -0.00085 0.00078 -0.00099
F13 -0.00351 0.00047 -0.00138
F14 -0.00013 -0.00016 -0.00054
F15 0.00015 -0.00014 -0.00050
F16 0.00044 0.00032 -0.00048
F17 0.00345 -0.00380 -0.00303
F18 0.00190 0.00032 -0.00051
F19 -0.00001 0.00009 -0.00056
F20 -0.00065 -0.00001 -0.00160
F21 0.00075 -0.00020 -0.00021
F22 0.00031 -0.00046 -0.00094
F23 -0.00006 0.00009 -0.00065
F24 -0.00047 0.00033 -0.00076
F25 0.00004 -0.00025 -0.00035
F26 -0.00142 0.00166 0.00156
F27 0.00007 -0.00006 -0.00070
F28 0.00028 -0.00022 -0.00015
F29 0.00045 -0.00006 -0.00071
F30 -0.00006 -0.00015 0.00007
F31 -0.00012 0.00071 -0.00033
F32 0.00009 -0.00028 -0.00045
F33 0.00146 0.00194 -0.00116
Mg1 0.00009 -0.00063 0.00180
Mg2 0.00005 0.00018 0.00132
Mg3 0.00009 0.00063 0.00153
In1 -0.00510 -0.00011 0.00130
In2 0.00029 -0.00010 0.00160
In3 -0.00026 0.00030 0.00159

F10 moved by -0.01500 0.00000 0.00000; energy -77380.383252
Sm1 -0.00833 0.00629 0.00155
Sm2 -0.00636 0.00024 0.00724
Sm3 -0.01722 -0.02012 0.00419
Sc1 0.00244 -0.00060 0.00087
Sc2 -0.00022 -0.00071 -0.00309
Sc3 -0.00056 -0.00064 -0.00304
F1 -0.01643 -0.00773 -0.00474
F2 0.00233 0.00005 0.00086
F3 -0.02779 -0.01542 0.01242
F4 0.00030 0.00047 -0.00041
F5 0.00552 0.00422 0.00509
F6 -0.00070 0.00089 0.00104
F7 -0.00077 -0.00021 0.00135
F8 -0.00239 0.00421 -0.00396
F9 -0.00356 -0.00040 -0.00361
F10 0.06621 0.02082 -0.01691
F11 0.00360 0.00753 -0.00519
F12 0.00006 0.00066 0.00069
F13 0.00203 -0.00054 -0.00062
F14 -0.00038 -0.00010 0.00056
F15 -0.00011 -0.00019 0.00064
F16 -0.00009 0.00062 -0.00005
F17 -0.00386 0.00204 0.00256
F18 -0.00118 0.00055 0.00145
F19 0.00040 0.00011 0.00063
F20 0.00031 0.00005 0.00042
F21 0.00043 -0.00013 0.00079
F22 -0.00010 -0.00054 0.00024
F23 0.00048 0.00011 0.00084
F24 0.00041 0.00033 0.00105
F25 -0.00023 -0.00014 0.00079
F26 0.00222 -0.00207 -0.00330
F27 -0.00027 -0.00013 0.00045
F28 -0.00006 -0.00013 0.00098
F29 -0.00046 -0.00006 0.00114
F30 0.00052 0.00005 0.00155
F31 0.00061 0.00071 0.00108
F32 -0.00021 -0.00038 0.00068
F33 -0.00161 -0.00163 0.00117
Mg1 0.00099 0.00037 -0.00032
Mg2 0.00022 -0.00005 -0.00146
Mg3 0.00017 0.00059 -0.00113
In1 0.00407 0.00094 -0.00018
In2 -0.00019 -0.00025 -0.00187
In3 -0.00018 0.00032 -0.00248

F10 moved by 0.00022 0.01500 0.00001; energy -77380.382645
Sm1 0.00051 0.00870 0.00836
Sm2 0.00133 0.00843 -0.00347
Sm3 0.01983 0.04788 0.01575
Sc1 0.00206 -0.00201 -0.00531
Sc2 -0.00011 -0.00074 -0.00170
Sc3 -0.00070 -0.00076 -0.00227
F1 0.00572 0.00372 -0.00312
F2 -0.00223 -0.00041 -0.00276
F3 0.01472 -0.00273 -0.00877
F4 0.00099 0.00549 -0.00292
F5 -0.00366 -0.00097 0.01552
F6 0.00023 -0.00288 -0.00008
F7 -0.00082 0.00001 0.00171
F8 -0.00792 0.00870 -0.00774
F9 0.00473 0.00004 0.00398
F10 -0.02237 -0.14827 -0.01464
F11 -0.01265 0.06430 -0.01178
F12 -0.00024 0.00066 0.00023
F13 0.00050 -0.00045 0.00455
F14 -0.00029 -0.00027 0.00008
F15 -0.00002 -0.00002 0.00015
F16 0.00048 0.00056 -0.00168
F17 -0.00259 0.00409 0.00228
F18 0.00002 -0.00283 0.00026
F19 0.00021 0.00011 0.00004
F20 -0.00023 0.00009 -0.00110
F21 0.00055 -0.00062 0.00068
F22 0.00000 -0.00001 0.00006
F23 0.00017 0.00000 -0.00006
F24 0.00008 0.00033 0.00035
F25 -0.00010 -0.00054 0.00019
F26 -0.00197 0.00553 0.00238
F27 -0.00014 -0.00025 0.00003
F28 0.00008 0.00000 0.00055
F29 -0.00009 -0.00007 0.00038
F30 0.00086 0.00022 0.00222
F31 0.00040 0.00072 0.00063
F32 -0.00002 -0.00003 -0.00004
F33 0.00174 0.00430 -0.00180
Mg1 -0.00036 0.00027 -0.00106
Mg2 0.00039 0.00062 0.00086
Mg3 0.00013 0.00060 -0.00005
In1 0.00100 -0.00162 0.00908
In2 0.00002 -0.00022 0.00048
In3 -0.00017 0.00038 -0.00050

F10 moved by -0.00022 -0.01500 -0.00001; energy -77380.382663
Sm1 -0.00015 -0.00827 -0.00252
Sm2 -0.00071 -0.00849 0.00621
Sm3 -0.01620 -0.04224 -0.00864
Sc1 -0.00040 0.00273 0.00750
Sc2 -0.00001 -0.00077 -0.00011
Sc3 -0.00019 -0.00048 0.00009
F1 -0.00784 -0.00428 0.00045
F2 0.00222 0.00021 0.00203
F3 -0.01475 0.00222 0.00761
F4 -0.00157 -0.00572 0.00273
F5 0.00398 0.00160 -0.01720
F6 -0.00013 0.00312 0.00073
F7 0.00008 -0.00033 -0.00026
F8 0.00699 -0.00898 0.00600
F9 -0.00671 -0.00020 -0.00708
F10 0.02107 0.14484 0.01039
F11 0.01360 -0.06609 0.00980
F12 -0.00053 0.00078 -0.00051
F13 -0.00195 0.00041 -0.00654
F14 -0.00022 0.00001 -0.00005
F15 0.00005 -0.00031 0.00000
F16 -0.00014 0.00038 0.00114
F17 0.00211 -0.00576 -0.00270
F18 0.00070 0.00372 0.00071
F19 0.00018 0.00009 0.00004
F20 -0.00009 -0.00006 -0.00007
F21 0.00062 0.00029 -0.00009
F22 0.00020 -0.00098 -0.00075
F23 0.00026 0.00020 0.00026
F24 -0.00012 0.00033 -0.00003
F25 -0.00010 0.00014 0.00027
F26 0.00266 -0.00584 -0.00398
F27 -0.00006 0.00005 -0.00026
F28 0.00014 -0.00035 0.00029
F29 0.00007 -0.00006 0.00007
F30 -0.00037 -0.00032 -0.00056
F31 0.00010 0.00070 0.00014
F32 -0.00010 -0.00063 0.00028
F33 -0.00190 -0.00396 0.00183
Mg1 0.00144 -0.00054 0.00249
Mg2 -0.00011 -0.00050 -0.00101
Mg3 0.00012 0.00062 0.00042
In1 -0.00199 0.00261 -0.00795
In2 0.00008 -0.00013 -0.00077
In3 -0.00027 0.00024 -0.00043

F10 moved by 0.00139 0.00010 0.01493; energy -77380.383213
Sm1 0.00270 0.00397 0.02651
Sm2 0.00518 -0.00838 0.02123
Sm3 0.00577 0.01697 0.03576
Sc1 0.00580 -0.00277 -0.00168
Sc2 -0.00019 -0.00084 -0.00893
Sc3 -0.00087 -0.00072 -0.00855
F1 -0.00677 -0.00023 -0.01539
F2 0.00167 -0.00073 0.00219
F3 -0.01002 -0.00745 -0.00579
F4 0.00126 0.00140 -0.00431
F5 -0.00712 0.01765 0.02611
F6 -0.00120 0.00077 0.00189
F7 -0.00211 -0.00026 0.00364
F8 -0.00219 -0.00489 -0.00639
F9 -0.00307 0.00074 -0.00558
F10 0.01120 -0.01538 -0.07295
F11 0.00405 -0.00591 -0.01213
F12 0.00095 0.00076 0.00251
F13 -0.00190 0.00465 0.00820
F14 -0.00078 -0.00012 0.00192
F15 -0.00049 -0.00015 0.00199
F16 -0.00026 0.00000 0.00158
F17 -0.00183 0.00247 0.00246
F18 0.00087 -0.00067 0.00163
F19 0.00105 0.00010 0.00223
F20 0.00064 -0.00018 0.00126
F21 -0.00004 -0.00024 0.00267
F22 -0.00050 -0.00025 0.00201
F23 0.00107 0.00008 0.00247
F24 0.00152 0.00035 0.00336
F25 -0.00057 -0.00020 0.00218
F26 0.00204 -0.00167 -0.00409
F27 -0.00071 -0.00031 0.00193
F28 -0.00050 0.00006 0.00244
F29 -0.00160 -0.00006 0.00345
F30 0.00163 0.00032 0.00400
F31 0.00158 0.00070 0.00293
F32 -0.00055 -0.00033 0.00203
F33 -0.00304 -0.00301 0.00306
Mg1 -0.00115 -0.00079 -0.00512
Mg2 0.00007 0.00001 -0.00467
Mg3 0.00021 0.00056 -0.00448
In1 -0.00192 0.00366 0.00016
In2 0.00017 0.00000 -0.00635
In3 0.00001 0.00035 -0.00744

F10 moved by -0.00139 -0.00010 -0.01493; energy -77380.383250
Sm1 -0.00271 -0.00379 -0.01989
Sm2 -0.00484 0.00870 -0.01847
Sm3 -0.00418 -0.01701 -0.03032
Sc1 -0.00402 0.00339 0.00406
Sc2 0.00007 -0.00067 0.00713
Sc3 -0.00002 -0.00053 0.00639
F1 0.00482 -0.00033 0.01269
F2 -0.00165 0.00051 -0.00290
F3 0.00983 0.00717 0.00490
F4 -0.00192 -0.00171 0.00428
F5 0.00717 -0.01615 -0.02684
F6 0.00129 -0.00051 -0.00124
F7 0.00137 -0.00008 -0.00221
F8 0.00154 0.00443 0.00497
F9 0.00083 -0.00080 0.00223
F10 -0.00915 0.01574 0.06910
F11 -0.00374 0.00556 0.00962
F12 -0.00173 0.00068 -0.00279
F13 0.00050 -0.00491 -0.01051
F14 0.00027 -0.00013 -0.00189
F15 0.00052 -0.00018 -0.00184
F16 0.00058 0.00095 -0.00208
F17 0.00135 -0.00421 -0.00287
F18 -0.00018 0.00159 -0.00065
F19 -0.00066 0.00011 -0.00215
F20 -0.00096 0.00022 -0.00240
F21 0.00122 -0.00008 -0.00209
F22 0.00070 -0.00075 -0.00271
F23 -0.00064 0.00012 -0.00227
F24 -0.00157 0.00031 -0.00305
F25 0.00037 -0.00020 -0.00173
F26 -0.00120 0.00127 0.00228
F27 0.00051 0.00012 -0.00216
F28 0.00072 -0.00041 -0.00160
F29 0.00158 -0.00007 -0.00300
F30 -0.00117 -0.00041 -0.00236
F31 -0.00108 0.00073 -0.00216
F32 0.00043 -0.00033 -0.00179
F33 0.00281 0.00324 -0.00299
Mg1 0.00229 0.00054 0.00658
Mg2 0.00020 0.00011 0.00451
Mg3 0.00005 0.00066 0.00485
In1 0.00094 -0.00279 0.00078
In2 -0.00008 -0.00035 0.00604
In3 -0.00045 0.00026 0.00652

F11 moved by 0.01500 0.00000 0.00000; energy -77380.383170
Sm1 0.01421 -0.00552 -0.01589
Sm2 0.01324 0.00553 -0.01543
Sm3 0.01031 0.00555 -0.00615
Sc1 -0.00379 -0.00002 0.00111
Sc2 0.00013 -0.00073 0.00222
Sc3 -0.00024 -0.00059 0.00186
F1 0.03512 0.00586 0.00488
F2 -0.00219 0.00014 -0.00087
F3 -0.00071 0.00217 0.00192
F4 -0.00112 -0.00863 -0.01002
F5 -0.00096 -0.00115 0.00048
F6 0.00384 -0.00366 -0.00251
F7 0.00056 -0.00043 -0.00047
F8 0.00373 0.00282 0.00378
F9 0.00170 -0.00285 0.00215
F10 -0.00266 -0.01311 0.00331
F11 -0.07831 -0.00473 0.05987
F12 -0.00097 0.00068 -0.00128
F13 -0.00360 -0.00005 -0.00245
F14 -0.00007 -0.00015 -0.00076
F15 0.00020 -0.00015 -0.00070
F16 0.00031 0.00059 -0.00051
F17 0.00119 -0.00211 -0.00098
F18 0.00328 0.00357 -0.00180
F19 -0.00010 0.00010 -0.00079
F20 -0.00065 0.00002 -0.00187
F21 0.00085 -0.00017 -0.00053
F22 0.00031 -0.00052 -0.00114
F23 -0.00017 0.00017 -0.00089
F24 -0.00064 0.00032 -0.00110
F25 0.00013 -0.00018 -0.00053
F26 0.00904 0.01503 -0.02039
F27 0.00014 -0.00001 -0.00093
F28 0.00034 -0.00027 -0.00037
F29 0.00062 -0.00006 -0.00106
F30 -0.00028 0.00002 -0.00041
F31 -0.00027 0.00071 -0.00062
F32 0.00012 -0.00036 -0.00058
F33 0.00140 0.00096 -0.00051
Mg1 0.00030 0.00024 0.00266
Mg2 -0.00033 -0.00041 0.00151
Mg3 0.00008 0.00063 0.00204
In1 -0.00410 0.00067 -0.00079
In2 0.00031 -0.00019 0.00223
In3 -0.00026 0.00028 0.00227

F11 moved by -0.01500 0.00000 0.00000; energy -77380.383165
Sm1 -0.01450 0.00738 0.02209
Sm2 -0.01300 -0.00450 0.01792
Sm3 -0.00866 -0.00551 0.01181
Sc1 0.00550 0.00066 0.00121
Sc2 -0.00025 -0.00077 -0.00403
Sc3 -0.00065 -0.00065 -0.00403
F1 -0.03646 -0.00607 -0.00762
F2 0.00225 -0.00038 0.00018
F3 0.00058 -0.00237 -0.00307
F4 0.00028 0.00838 0.00997
F5 0.00131 0.00208 -0.00226
F6 -0.00380 0.00397 0.00321
F7 -0.00130 0.00011 0.00190
F8 -0.00442 -0.00333 -0.00533
F9 -0.00390 0.00274 -0.00540
F10 0.00432 0.01299 -0.00533
F11 0.07858 0.00256 -0.06309
F12 0.00019 0.00075 0.00099
F13 0.00213 -0.00007 0.00040
F14 -0.00044 -0.00010 0.00079
F15 -0.00017 -0.00018 0.00085
F16 0.00003 0.00036 -0.00001
F17 -0.00167 0.00038 0.00057
F18 -0.00256 -0.00269 0.00277
F19 0.00049 0.00010 0.00088
F20 0.00034 0.00002 0.00071
F21 0.00032 -0.00016 0.00112
F22 -0.00011 -0.00048 0.00045
F23 0.00060 0.00004 0.00110
F24 0.00059 0.00034 0.00141
F25 -0.00033 -0.00022 0.00098
F26 -0.00817 -0.01566 0.01902
F27 -0.00034 -0.00018 0.00070
F28 -0.00012 -0.00008 0.00121
F29 -0.00064 -0.00006 0.00151
F30 0.00075 -0.00011 0.00206
F31 0.00077 0.00071 0.00139
F32 -0.00024 -0.00030 0.00082
F33 -0.00157 -0.00067 0.00054
Mg1 0.00080 -0.00049 -0.00121
Mg2 0.00061 0.00054 -0.00167
Mg3 0.00017 0.00059 -0.00167
In1 0.00313 0.00020 0.00185
In2 -0.00021 -0.00016 -0.00254
In3 -0.00018 0.00034 -0.00320

F11 moved by 0.00022 0.01500 0.00001; energy -77380.382538
Sm1 -0.00856 0.01424 0.00644
Sm2 0.00911 0.01714 -0.01081
Sm3 -0.00247 0.04114 -0.00253
Sc1 -0.00069 -0.00299 0.00868
Sc2 0.00003 -0.00066 -0.00040
Sc3 -0.00020 -0.00069 0.00008
F1 0.00604 -0.00302 -0.00206
F2 0.00157 -0.00060 0.00345
F3 -0.00160 0.00690 0.00213
F4 -0.00895 0.00485 0.01937
F5 0.00211 0.00640 -0.00337
F6 -0.00195 0.00557 0.00284
F7 0.00032 -0.00008 -0.00050
F8 0.00604 0.00244 0.00539
F9 -0.00704 0.00268 -0.00718
F10 -0.00747 0.06566 -0.00675
F11 -0.00390 -0.16131 0.01885
F12 -0.00053 0.00061 -0.00048
F13 -0.00325 -0.00014 -0.00375
F14 -0.00023 0.00003 0.00001
F15 0.00003 -0.00031 0.00008
F16 0.00010 0.00083 0.00066
F17 0.00049 -0.00498 -0.00067
F18 0.00267 0.00504 -0.00163
F19 0.00019 0.00012 0.00007
F20 -0.00003 0.00036 0.00047
F21 0.00068 0.00017 -0.00003
F22 0.00016 -0.00090 -0.00053
F23 0.00028 0.00004 0.00040
F24 -0.00007 0.00032 0.00007
F25 -0.00015 0.00022 0.00048
F26 0.01648 0.00625 -0.02343
F27 -0.00008 0.00009 -0.00020
F28 0.00013 -0.00036 0.00033
F29 0.00002 -0.00006 0.00018
F30 -0.00052 0.00013 -0.00069
F31 0.00012 0.00072 0.00018
F32 -0.00007 -0.00075 0.00032
F33 -0.00016 -0.00373 0.00051
Mg1 0.00084 0.00051 0.00208
Mg2 -0.00040 0.00050 -0.00150
Mg3 0.00014 0.00060 0.00030
In1 0.00123 -0.00297 -0.00536
In2 -0.00015 -0.00035 -0.00079
In3 -0.00026 0.00034 -0.00075

F11 moved by -0.00022 -0.01500 -0.00001; energy -77380.382523
Sm1 0.00851 -0.01259 -0.00058
Sm2 -0.00851 -0.01598 0.01285
Sm3 0.00386 -0.04790 0.00818
Sc1 0.00238 0.00359 -0.00650
Sc2 -0.00015 -0.00085 -0.00139
Sc3 -0.00069 -0.00055 -0.00224
F1 -0.00809 0.00219 -0.00060
F2 -0.00157 0.00036 -0.00422
F3 0.00159 -0.00723 -0.00341
F4 0.00838 -0.00502 -0.01976
F5 -0.00190 -0.00560 0.00179
F6 0.00207 -0.00539 -0.00220
F7 -0.00106 -0.00025 0.00194
F8 -0.00690 -0.00280 -0.00706
F9 0.00507 -0.00276 0.00411
F10 0.00814 -0.06456 0.00411
F11 0.00554 0.16522 -0.02040
F12 -0.00025 0.00082 0.00019
F13 0.00184 0.00001 0.00174
F14 -0.00027 -0.00029 0.00002
F15 0.00000 -0.00002 0.00006
F16 0.00024 0.00011 -0.00120
F17 -0.00095 0.00328 0.00026
F18 -0.00200 -0.00421 0.00262
F19 0.00020 0.00009 0.00001
F20 -0.00030 -0.00032 -0.00165
F21 0.00049 -0.00050 0.00062
F22 0.00004 -0.00010 -0.00016
F23 0.00015 0.00016 -0.00021
F24 0.00002 0.00034 0.00023
F25 -0.00005 -0.00062 -0.00004
F26 -0.01591 -0.00649 0.02206
F27 -0.00012 -0.00029 -0.00004
F28 0.00009 0.00002 0.00051
F29 -0.00003 -0.00006 0.00026
F30 0.00100 -0.00023 0.00236
F31 0.00038 0.00070 0.00058
F32 -0.00005 0.00009 -0.00009
F33 -0.00003 0.00406 -0.00050
Mg1 0.00025 -0.00077 -0.00064
Mg2 0.00068 -0.00036 0.00138
Mg3 0.00012 0.00062 0.00009
In1 -0.00221 0.00381 0.00654
In2 0.00025 0.00001 0.00051
In3 -0.00018 0.00028 -0.00015

F11 moved by 0.00139 0.00010 0.01493; energy -77380.382957
Sm1 -0.00629 0.00222 0.03074
Sm2 -0.01140 -0.00938 0.04486
Sm3 -0.00103 0.00558 0.03271
Sc1 0.00395 0.00295 -0.00117
Sc2 -0.00043 -0.00078 -0.00944
Sc3 -0.00067 -0.00053 -0.00897
F1 -0.00640 -0.00063 -0.01887
F2 0.00015 0.00190 0.00551
F3 0.00138 -0.00268 -0.00639
F4 -0.01160 0.01980 0.01897
F5 0.00247 0.00260 -0.00518
F6 -0.00274 0.00448 0.00413
F7 -0.00229 -0.00002 0.00381
F8 -0.00122 0.00277 -0.00475
F9 -0.00327 -0.00269 -0.00666
F10 0.00437 -0.01165 -0.01174
F11 0.05396 0.01646 -0.11068
F12 0.00115 0.00074 0.00282
F13 0.00127 -0.00116 0.00209
F14 -0.00078 -0.00001 0.00216
F15 -0.00051 -0.00025 0.00224
F16 -0.00064 0.00040 0.00168
F17 -0.00172 0.00025 0.00149
F18 -0.00358 -0.00452 0.00496
F19 0.00107 0.00010 0.00244
F20 0.00124 0.00010 0.00291
F21 -0.00011 0.00001 0.00255
F22 -0.00052 -0.00062 0.00191
F23 0.00113 0.00012 0.00276
F24 0.00166 0.00035 0.00365
F25 -0.00063 0.00003 0.00248
F26 -0.02058 -0.02311 0.01838
F27 -0.00078 -0.00028 0.00211
F28 -0.00058 0.00001 0.00262
F29 -0.00175 -0.00005 0.00376
F30 0.00172 -0.00026 0.00372
F31 0.00169 0.00069 0.00315
F32 -0.00059 -0.00047 0.00239
F33 -0.00047 -0.00101 0.00167
Mg1 0.00065 -0.00049 -0.00466
Mg2 -0.00068 -0.00018 -0.00579
Mg3 0.00024 0.00056 -0.00496
In1 0.00349 -0.00141 0.00006
In2 -0.00038 -0.00019 -0.00722
In3 0.00010 0.00029 -0.00828

F11 moved by -0.00139 -0.00010 -0.01493; energy -77380.382986
Sm1 0.00594 -0.00043 -0.02485
Sm2 0.01295 0.01145 -0.04385
Sm3 0.00268 -0.00574 -0.02713
Sc1 -0.00224 -0.00231 0.00357
Sc2 0.00032 -0.00073 0.00767
Sc3 -0.00021 -0.00072 0.00685
F1 0.00429 -0.00012 0.01624
F2 -0.00016 -0.00206 -0.00610
F3 -0.00154 0.00251 0.00535
F4 0.01133 -0.02071 -0.01965
F5 -0.00213 -0.00169 0.00340
F6 0.00281 -0.00418 -0.00343
F7 0.00155 -0.00031 -0.00240
F8 0.00061 -0.00322 0.00335
F9 0.00105 0.00262 0.00332
F10 -0.00284 0.01147 0.00987
F11 -0.05389 -0.01809 0.10957
F12 -0.00194 0.00069 -0.00311
F13 -0.00273 0.00106 -0.00416
F14 0.00028 -0.00025 -0.00214
F15 0.00054 -0.00008 -0.00210
F16 0.00097 0.00055 -0.00219
F17 0.00126 -0.00199 -0.00190
F18 0.00436 0.00551 -0.00408
F19 -0.00069 0.00010 -0.00237
F20 -0.00157 -0.00005 -0.00409
F21 0.00128 -0.00033 -0.00197
F22 0.00072 -0.00038 -0.00261
F23 -0.00071 0.00008 -0.00257
F24 -0.00172 0.00031 -0.00335
F25 0.00043 -0.00042 -0.00203
F26 0.02075 0.02216 -0.01971
F27 0.00059 0.00009 -0.00235
F28 0.00080 -0.00036 -0.00179
F29 0.00174 -0.00007 -0.00333
F30 -0.00127 0.00016 -0.00210
F31 -0.00119 0.00073 -0.00239
F32 0.00047 -0.00020 -0.00216
F33 0.00032 0.00130 -0.00166
Mg1 0.00045 0.00024 0.00614
Mg2 0.00093 0.00031 0.00564
Mg3 0.00002 0.00066 0.00536
In1 -0.00454 0.00227 0.00089
In2 0.00049 -0.00016 0.00693
In3 -0.00054 0.00033 0.00738

F12 moved by 0.01500 0.00000 0.00000; energy -77380.382414
Sm1 0.00008 0.00037 -0.00253
Sm2 0.00249 0.00039 -0.00314
Sm3 0.00074 -0.00024 -0.00169
Sc1 0.00112 0.00037 -0.00380
Sc2 0.08211 -0.00580 0.07041
Sc3 -0.00070 -0.00065 -0.00472
F1 0.00001 -0.00028 0.00089
F2 0.00078 -0.00012 0.00145
F3 -0.00082 0.00039 0.00119
F4 -0.00120 -0.00058 0.00093
F5 -0.00032 0.00049 0.00054
F6 -0.00030 0.00018 0.00164
F7 -0.00152 -0.00015 0.00275
F8 0.00066 -0.00045 0.00079
F9 -0.00004 -0.00003 0.00034
F10 0.00028 0.00008 0.00035
F11 -0.00040 -0.00036 0.00040
F12 -0.17822 -0.00022 -0.12953
F13 0.00260 0.00011 -0.00056
F14 -0.00011 -0.00803 -0.00011
F15 0.00093 0.00828 0.00055
F16 0.00175 0.00046 -0.00226
F17 -0.00199 -0.00516 0.00748
F18 -0.00183 0.00559 0.00727
F19 0.00008 -0.00013 -0.00228
F20 -0.00254 0.00005 -0.00386
F21 0.02091 0.00020 -0.00664
F22 0.02343 -0.00043 -0.00705
F23 0.00082 0.00009 0.00180
F24 0.01736 0.00106 0.01520
F25 -0.00046 -0.00072 0.00166
F26 -0.00020 -0.00026 0.00062
F27 -0.00025 -0.00153 0.00018
F28 -0.00002 0.00122 0.00077
F29 -0.00699 -0.00005 0.00523
F30 0.00134 -0.00004 0.00286
F31 0.00091 0.00071 0.00140
F32 -0.00043 0.00025 0.00159
F33 -0.00043 0.00013 0.00133
Mg1 0.04349 0.00347 0.03726
Mg2 0.00012 0.00001 -0.00321
Mg3 0.00273 0.00052 0.00127
In1 0.00024 0.00056 -0.00028
In2 -0.00486 -0.00009 0.00987
In3 -0.00133 0.00038 -0.00635

F12 moved by -0.01500 0.00000 0.00000; energy -77380.382418
Sm1 0.00058 0.00070 0.00761
Sm2 -0.00255 0.00021 0.00648
Sm3 0.00089 -0.00003 0.00738
Sc1 0.00058 0.00028 0.00616
Sc2 -0.08812 0.00468 -0.07837
Sc3 -0.00019 -0.00059 0.00262
F1 -0.00204 -0.00035 -0.00358
F2 -0.00079 -0.00009 -0.00218
F3 0.00073 -0.00063 -0.00237
F4 0.00057 0.00032 -0.00102
F5 0.00063 0.00039 -0.00227
F6 0.00040 0.00006 -0.00099
F7 0.00080 -0.00018 -0.00135
F8 -0.00136 0.00002 -0.00232
F9 -0.00213 -0.00005 -0.00361
F10 0.00118 -0.00023 -0.00243
F11 0.00077 -0.00010 -0.00282
F12 0.17891 0.00096 0.13170
F13 -0.00398 -0.00022 -0.00143
F14 -0.00028 0.00782 0.00018
F15 -0.00079 -0.00869 -0.00038
F16 -0.00145 0.00048 0.00179
F17 0.00144 0.00351 -0.00798
F18 0.00247 -0.00480 -0.00644
F19 0.00028 0.00034 0.00237
F20 0.00227 0.00000 0.00273
F21 -0.01963 -0.00027 0.00728
F22 -0.02314 -0.00086 0.00643
F23 -0.00040 0.00011 -0.00163
F24 -0.01778 -0.00042 -0.01521
F25 0.00027 0.00034 -0.00124
F26 0.00099 -0.00011 -0.00236
F27 0.00004 0.00136 -0.00043
F28 0.00024 -0.00159 0.00006
F29 0.00712 -0.00008 -0.00473
F30 -0.00089 -0.00006 -0.00124
F31 -0.00041 0.00071 -0.00064
F32 0.00031 -0.00092 -0.00138
F33 0.00027 0.00018 -0.00132
Mg1 -0.03803 -0.00331 -0.03197
Mg2 0.00014 0.00012 0.00311
Mg3 -0.00247 0.00070 -0.00093
In1 -0.00121 0.00032 0.00139
In2 0.00487 -0.00025 -0.01026
In3 0.00095 0.00024 0.00554

F12 moved by 0.00022 0.01500 0.00001; energy -77380.383535
Sm1 0.00035 0.00060 0.00249
Sm2 -0.00017 0.00341 0.00142
Sm3 0.00096 -0.00054 0.00292
Sc1 0.00085 0.00030 0.00112
Sc2 -0.00327 0.01144 -0.00330
Sc3 -0.00043 -0.00106 -0.00113
F1 -0.00096 -0.00046 -0.00139
F2 0.00000 -0.00012 -0.00035
F3 -0.00054 0.00025 0.00023
F4 -0.00004 0.00018 -0.00054
F5 0.00016 0.00046 -0.00086
F6 0.00005 0.00012 0.00033
F7 -0.00037 -0.00016 0.00072
F8 -0.00043 0.00023 -0.00095
F9 -0.00108 -0.00001 -0.00160
F10 0.00078 -0.00013 -0.00097
F11 0.00014 -0.00034 -0.00114
F12 -0.00390 -0.03004 -0.00294
F13 -0.00060 -0.00139 -0.00065
F14 -0.00528 0.00825 -0.00617
F15 0.00507 0.00679 0.00586
F16 0.00031 0.00207 -0.00045
F17 -0.00124 0.00027 -0.00822
F18 0.00154 0.00441 0.01088
F19 0.00002 0.00252 0.00020
F20 0.00013 0.00397 -0.00107
F21 0.00350 0.00064 -0.00078
F22 -0.00129 -0.00021 0.00042
F23 0.00022 0.00005 0.00010
F24 -0.00044 0.00075 -0.00033
F25 -0.00007 -0.00021 0.00016
F26 0.00038 -0.00018 -0.00084
F27 0.00005 0.00009 -0.00044
F28 -0.00005 -0.00009 0.00080
F29 -0.00005 -0.00221 0.00005
F30 0.00024 -0.00001 0.00083
F31 0.00022 0.00136 0.00034
F32 -0.00008 -0.00037 0.00018
F33 -0.00009 0.00015 0.00002
Mg1 0.00584 0.01029 0.00470
Mg2 0.00014 0.00012 -0.00008
Mg3 -0.00004 -0.00365 0.00007
In1 -0.00047 -0.00607 0.00118
In2 0.00018 -0.01267 -0.00043
In3 -0.00018 0.00120 -0.00040

F12 moved by -0.00022 -0.01500 -0.00001; energy -77380.383512
Sm1 0.00031 0.00047 0.00250
Sm2 0.00017 -0.00280 0.00180
Sm3 0.00067 0.00027 0.00267
Sc1 0.00086 0.00034 0.00115
Sc2 0.00417 -0.01309 0.00235
Sc3 -0.00045 -0.00018 -0.00103
F1 -0.00105 -0.00017 -0.00127
F2 0.00001 -0.00010 -0.00035
F3 0.00042 -0.00049 -0.00137
F4 -0.00061 -0.00045 0.00048
F5 0.00015 0.00042 -0.00085
F6 0.00004 0.00012 0.00034
F7 -0.00037 -0.00017 0.00071
F8 -0.00025 -0.00066 -0.00056
F9 -0.00107 -0.00007 -0.00163
F10 0.00067 -0.00001 -0.00109
F11 0.00022 -0.00013 -0.00124
F12 0.00269 0.03171 0.00217
F13 -0.00085 0.00127 -0.00140
F14 0.00464 -0.00838 0.00601
F15 -0.00517 -0.00720 -0.00588
F16 0.00003 -0.00113 -0.00007
F17 0.00078 -0.00194 0.00788
F18 -0.00081 -0.00353 -0.00974
F19 0.00037 -0.00232 -0.00014
F20 -0.00047 -0.00396 -0.00007
F21 -0.00227 -0.00103 0.00133
F22 0.00151 -0.00071 -0.00114
F23 0.00022 0.00015 0.00011
F24 0.00053 -0.00009 0.00080
F25 -0.00013 -0.00019 0.00030
F26 0.00040 -0.00019 -0.00087
F27 -0.00025 -0.00030 0.00019
F28 0.00027 -0.00024 0.00003
F29 0.00001 0.00208 0.00048
F30 0.00023 -0.00009 0.00082
F31 0.00027 0.00006 0.00040
F32 -0.00004 -0.00028 0.00006
F33 -0.00008 0.00016 0.00001
Mg1 -0.00531 -0.01071 -0.00365
Mg2 0.00013 0.00001 -0.00008
Mg3 0.00029 0.00488 0.00037
In1 -0.00054 0.00694 -0.00016
In2 -0.00004 0.01232 0.00016
In3 -0.00026 -0.00058 -0.00058

F12 moved by 0.00139 0.00010 0.01493; energy -77380.382486
Sm1 -0.00013 0.00022 -0.00756
Sm2 0.00326 0.00057 -0.01202
Sm3 0.00075 -0.00037 -0.00602
Sc1 0.00135 0.00041 -0.00873
Sc2 0.07237 -0.00514 0.08006
Sc3 -0.00043 -0.00066 -0.00891
F1 0.00112 -0.00030 0.00317
F2 0.00154 -0.00014 0.00320
F3 -0.00146 0.00098 0.00272
F4 -0.00175 -0.00125 0.00181
F5 -0.00079 0.00056 0.00193
F6 -0.00064 0.00026 0.00294
F7 -0.00266 -0.00014 0.00480
F8 0.00152 -0.00070 0.00201
F9 0.00098 -0.00003 0.00225
F10 -0.00016 0.00032 0.00182
F11 -0.00100 -0.00056 0.00203
F12 -0.14575 -0.00042 -0.15603
F13 0.00014 0.00039 0.00045
F14 0.00285 -0.01012 -0.00169
F15 0.00394 0.01000 -0.00101
F16 0.00331 0.00053 -0.00557
F17 0.00227 -0.01125 0.01546
F18 0.00257 0.01429 0.01603
F19 -0.00107 0.00016 -0.00375
F20 -0.00431 -0.00036 -0.00746
F21 0.00825 -0.00229 -0.01086
F22 0.00782 0.00070 -0.01183
F23 0.00140 0.00008 0.00372
F24 0.01205 0.00088 0.01414
F25 -0.00075 -0.00088 0.00281
F26 -0.00078 -0.00035 0.00207
F27 -0.00081 -0.00226 0.00125
F28 -0.00056 0.00196 0.00184
F29 -0.00230 -0.00044 0.01619
F30 0.00245 -0.00003 0.00497
F31 0.00144 0.00067 0.00223
F32 -0.00072 0.00042 0.00273
F33 -0.00077 0.00010 0.00263
Mg1 0.03499 0.00273 0.04343
Mg2 -0.00003 -0.00005 -0.00623
Mg3 0.00201 0.00045 0.00069
In1 -0.00058 0.00044 0.00095
In2 -0.00210 0.00026 0.01983
In3 0.00120 0.00037 -0.01253

F12 moved by -0.00139 -0.00010 -0.01493; energy -77380.382485
Sm1 0.00079 0.00085 0.01258
Sm2 -0.00323 0.00004 0.01524
Sm3 0.00088 0.00010 0.01166
Sc1 0.00035 0.00023 0.01102
Sc2 -0.07838 0.00394 -0.08509
Sc3 -0.00046 -0.00058 0.00673
F1 -0.00314 -0.00033 -0.00584
F2 -0.00154 -0.00007 -0.00391
F3 0.00134 -0.00121 -0.00387
F4 0.00109 0.00098 -0.00190
F5 0.00109 0.00032 -0.00364
F6 0.00074 -0.00001 -0.00228
F7 0.00193 -0.00019 -0.00337
F8 -0.00220 0.00026 -0.00353
F9 -0.00314 -0.00005 -0.00549
F10 0.00160 -0.00047 -0.00389
F11 0.00137 0.00010 -0.00442
F12 0.14743 0.00119 0.15677
F13 -0.00158 -0.00049 -0.00252
F14 -0.00336 0.00996 0.00177
F15 -0.00394 -0.01047 0.00119
F16 -0.00294 0.00042 0.00499
F17 -0.00261 0.00927 -0.01548
F18 -0.00176 -0.01305 -0.01470
F19 0.00145 0.00005 0.00386
F20 0.00397 0.00041 0.00623
F21 -0.00716 0.00192 0.01151
F22 -0.00767 -0.00164 0.01119
F23 -0.00098 0.00012 -0.00354
F24 -0.01226 -0.00023 -0.01404
F25 0.00055 0.00049 -0.00237
F26 0.00157 -0.00002 -0.00380
F27 0.00061 0.00209 -0.00148
F28 0.00078 -0.00233 -0.00099
F29 0.00229 0.00032 -0.01620
F30 -0.00199 -0.00007 -0.00333
F31 -0.00094 0.00075 -0.00145
F32 0.00060 -0.00110 -0.00250
F33 0.00060 0.00021 -0.00261
Mg1 -0.03039 -0.00271 -0.04000
Mg2 0.00031 0.00017 0.00610
Mg3 -0.00177 0.00078 -0.00039
In1 -0.00040 0.00044 0.00024
In2 0.00221 -0.00061 -0.02015
In3 -0.00166 0.00025 0.01165

F13 moved by 0.01500 0.00000 0.00000; energy -77380.382487
Sm1 -0.00205 -0.00063 -0.00310
Sm2 0.06819 -0.00996 0.07616
Sm3 0.00306 0.00066 0.00403
Sc1 0.00112 0.00051 -0.00263
Sc2 0.00236 -0.00105 -0.00479
Sc3 -0.00059 -0.00061 -0.00543
F1 0.01450 -0.00300 0.01441
F2 0.00117 -0.00020 0.00174
F3 0.00198 0.00509 -0.00221
F4 0.00079 -0.00497 -0.00263
F5 0.00005 0.00102 -0.00028
F6 -0.00026 0.00056 0.00158
F7 -0.00141 -0.00016 0.00257
F8 -0.00123 -0.00021 -0.00391
F9 -0.00078 -0.00019 -0.00082
F10 -0.00207 0.00119 -0.00204
F11 -0.00272 -0.00276 0.00111
F12 0.00288 0.00079 0.00039
F13 -0.16832 0.00542 -0.13166
F14 -0.00098 -0.00048 0.00102
F15 -0.00060 0.00018 0.00111
F16 0.00079 -0.00050 -0.00146
F17 0.01919 0.00629 -0.00643
F18 0.02573 -0.00457 -0.00463
F19 0.00089 0.00004 0.00121
F20 -0.00048 -0.00007 -0.00182
F21 -0.00264 -0.00273 0.00617
F22 -0.00256 0.00238 0.00398
F23 0.00073 0.00010 0.00149
F24 0.00088 0.00039 0.00222
F25 -0.00039 -0.00020 0.00137
F26 0.00002 -0.00101 0.00013
F27 -0.00045 -0.00026 0.00107
F28 -0.00024 -0.00001 0.00158
F29 -0.00100 -0.00006 0.00209
F30 0.00125 -0.00005 0.00270
F31 0.00101 0.00070 0.00184
F32 -0.00035 -0.00031 0.00127
F33 -0.00033 -0.00019 0.00129
Mg1 0.04749 0.00676 0.04183
Mg2 0.00006 -0.00002 -0.00290
Mg3 0.00013 0.00061 -0.00232
In1 -0.00660 0.00106 0.01027
In2 0.00195 0.00015 -0.00101
In3 -0.00016 0.00030 -0.00461

F13 moved by -0.01500 0.00000 0.00000; energy -77380.382506
Sm1 0.00265 0.00167 0.00803
Sm2 -0.06447 0.00979 -0.06817
Sm3 -0.00140 -0.00090 0.00163
Sc1 0.00059 0.00014 0.00486
Sc2 -0.00240 -0.00046 0.00289
Sc3 -0.00030 -0.00063 0.00321
F1 -0.01620 0.00233 -0.01680
F2 -0.00115 -0.00002 -0.00241
F3 -0.00210 -0.00524 0.00106
F4 -0.00151 0.00466 0.00251
F5 0.00025 -0.00013 -0.00143
F6 0.00035 -0.00031 -0.00089
F7 0.00065 -0.00017 -0.00111
F8 0.00056 -0.00023 0.00237
F9 -0.00138 0.00011 -0.00241
F10 0.00348 -0.00134 -0.00013
F11 0.00302 0.00224 -0.00347
F12 -0.00371 0.00064 -0.00073
F13 0.16738 -0.00402 0.12885
F14 0.00047 0.00021 -0.00098
F15 0.00062 -0.00050 -0.00095
F16 -0.00039 0.00144 0.00090
F17 -0.01990 -0.00832 0.00597
F18 -0.02536 0.00580 0.00552
F19 -0.00049 0.00016 -0.00112
F20 0.00011 0.00012 0.00059
F21 0.00386 0.00233 -0.00545
F22 0.00279 -0.00329 -0.00454
F23 -0.00030 0.00010 -0.00128
F24 -0.00092 0.00027 -0.00188
F25 0.00019 -0.00020 -0.00090
F26 0.00076 0.00063 -0.00183
F27 0.00024 0.00006 -0.00129
F28 0.00045 -0.00033 -0.00073
F29 0.00097 -0.00007 -0.00162
F30 -0.00076 -0.00005 -0.00103
F31 -0.00050 0.00073 -0.00106
F32 0.00023 -0.00035 -0.00102
F33 0.00017 0.00050 -0.00125
Mg1 -0.05029 -0.00771 -0.04455
Mg2 0.00021 0.00015 0.00271
Mg3 0.00013 0.00062 0.00266
In1 0.00556 -0.00021 -0.00910
In2 -0.00183 -0.00049 0.00071
In3 -0.00028 0.00031 0.00363

F13 moved by 0.00022 0.01500 0.00001; energy -77380.383572
Sm1 0.00093 0.00183 0.00292
Sm2 -0.01264 0.00890 -0.00963
Sm3 0.00024 -0.00463 0.00282
Sc1 0.00088 0.00016 0.00137
Sc2 -0.00024 0.00316 -0.00131
Sc3 -0.00044 -0.00068 -0.00079
F1 -0.00231 0.00113 -0.00321
F2 -0.00005 -0.00013 -0.00051
F3 0.00068 0.00003 0.00114
F4 -0.00301 0.00530 -0.00311
F5 0.00010 0.00066 -0.00064
F6 0.00007 0.00006 0.00025
F7 -0.00031 -0.00016 0.00060
F8 -0.00050 0.00167 -0.00077
F9 -0.00111 0.00015 -0.00165
F10 0.00118 -0.00052 0.00373
F11 0.00016 -0.00033 -0.00228
F12 -0.00017 -0.00061 0.00031
F13 0.00167 -0.02455 0.00227
F14 0.00019 0.00001 -0.00050
F15 -0.00045 0.00021 0.00049
F16 -0.00104 0.00558 -0.00148
F17 0.00744 0.00273 -0.00085
F18 -0.00473 0.00101 0.00150
F19 0.00015 0.00077 -0.00014
F20 0.00008 0.00220 -0.00051
F21 0.00037 -0.00003 -0.00883
F22 0.00022 0.00271 0.00864
F23 0.00018 0.00009 0.00002
F24 -0.00003 0.00000 0.00010
F25 -0.00008 -0.00021 0.00015
F26 0.00044 -0.00002 -0.00101
F27 -0.00006 -0.00010 -0.00024
F28 0.00011 -0.00015 0.00037
F29 0.00001 -0.00011 0.00019
F30 0.00017 -0.00003 0.00071
F31 0.00020 0.00078 0.00027
F32 -0.00004 -0.00033 0.00005
F33 -0.00012 0.00014 -0.00007
Mg1 0.01073 0.01165 0.00929
Mg2 0.00014 0.00009 0.00010
Mg3 0.00016 0.00022 0.00043
In1 0.00144 -0.01203 -0.00179
In2 -0.00036 -0.00702 0.00180
In3 -0.00022 0.00040 -0.00025

F13 moved by -0.00022 -0.01500 -0.00001; energy -77380.383576
Sm1 -0.00024 -0.00075 0.00213
Sm2 0.01193 -0.00796 0.01224
Sm3 0.00139 0.00435 0.00271
Sc1 0.00082 0.00048 0.00092
Sc2 0.00011 -0.00467 -0.00050
Sc3 -0.00045 -0.00056 -0.00135
F1 0.00017 -0.00174 0.00038
F2 0.00005 -0.00008 -0.00021
F3 -0.00078 -0.00030 -0.00226
F4 0.00245 -0.00564 0.00312
F5 0.00020 0.00021 -0.00107
F6 0.00003 0.00018 0.00041
F7 -0.00043 -0.00017 0.00082
F8 -0.00018 -0.00210 -0.00072
F9 -0.00104 -0.00023 -0.00158
F10 0.00026 0.00032 -0.00577
F11 0.00022 -0.00011 -0.00012
F12 -0.00060 0.00205 -0.00058
F13 -0.00268 0.02396 -0.00389
F14 -0.00069 -0.00027 0.00052
F15 0.00048 -0.00054 -0.00035
F16 0.00133 -0.00456 0.00091
F17 -0.00806 -0.00440 0.00047
F18 0.00541 -0.00022 -0.00053
F19 0.00023 -0.00057 0.00021
F20 -0.00039 -0.00215 -0.00068
F21 0.00079 -0.00038 0.00937
F22 -0.00003 -0.00369 -0.00947
F23 0.00024 0.00011 0.00017
F24 -0.00002 0.00066 0.00021
F25 -0.00012 -0.00018 0.00029
F26 0.00035 -0.00034 -0.00071
F27 -0.00014 -0.00010 0.00000
F28 0.00011 -0.00020 0.00046
F29 -0.00003 -0.00001 0.00025
F30 0.00029 -0.00006 0.00093
F31 0.00030 0.00065 0.00048
F32 -0.00008 -0.00033 0.00018
F33 -0.00004 0.00017 0.00009
Mg1 -0.00915 -0.01161 -0.00743
Mg2 0.00013 0.00004 -0.00024
Mg3 0.00009 0.00100 -0.00004
In1 -0.00242 0.01290 0.00284
In2 0.00045 0.00667 -0.00201
In3 -0.00022 0.00021 -0.00065

F13 moved by 0.00139 0.00010 0.01493; energy -77380.382439
Sm1 -0.00138 0.00037 -0.01055
Sm2 0.07505 -0.01024 0.08243
Sm3 0.00138 -0.00206 0.00206
Sc1 0.00166 0.00041 -0.00814
Sc2 0.00443 -0.00199 -0.01520
Sc3 -0.00080 -0.00060 -0.01104
F1 0.01083 -0.00278 0.01620
F2 0.00209 -0.00024 0.00384
F3 0.00239 0.00576 -0.00359
F4 0.00157 -0.00572 -0.00505
F5 -0.00061 0.00171 0.00178
F6 -0.00070 0.00077 0.00307
F7 -0.00278 -0.00014 0.00504
F8 -0.00204 -0.00042 -0.00531
F9 0.00018 -0.00022 0.00084
F10 0.00008 0.00563 0.00837
F11 -0.00151 -0.00320 0.00230
F12 0.00035 0.00108 0.00137
F13 -0.14644 0.00595 -0.16160
F14 -0.00180 -0.00138 0.00215
F15 -0.00125 0.00097 0.00218
F16 0.00348 -0.00072 -0.00651
F17 0.00731 -0.00100 -0.01222
F18 0.00803 -0.00009 -0.01105
F19 0.00174 -0.00009 0.00224
F20 -0.00307 -0.00018 -0.00577
F21 0.00094 -0.01029 0.01927
F22 0.00015 0.01023 0.01199
F23 0.00139 0.00010 0.00327
F24 0.00214 0.00050 0.00501
F25 -0.00076 -0.00026 0.00282
F26 -0.00058 -0.00131 0.00152
F27 -0.00090 -0.00055 0.00255
F28 -0.00068 0.00027 0.00302
F29 -0.00234 -0.00005 0.00472
F30 0.00260 -0.00002 0.00524
F31 0.00198 0.00067 0.00368
F32 -0.00072 -0.00023 0.00271
F33 -0.00080 -0.00043 0.00284
Mg1 0.04118 0.00607 0.05321
Mg2 0.00002 -0.00007 -0.00636
Mg3 0.00025 0.00066 -0.00528
In1 -0.00445 0.00152 0.02074
In2 0.00250 0.00134 0.00121
In3 -0.00005 0.00029 -0.01000

F13 moved by -0.00139 -0.00010 -0.01493; energy -77380.382472
Sm1 0.00201 0.00070 0.01551
Sm2 -0.06986 0.00999 -0.07585
Sm3 0.00026 0.00178 0.00367
Sc1 0.00005 0.00024 0.01043
Sc2 -0.00461 0.00051 0.01339
Sc3 -0.00009 -0.00064 0.00887
F1 -0.01271 0.00212 -0.01859
F2 -0.00207 0.00002 -0.00453
F3 -0.00249 -0.00592 0.00238
F4 -0.00223 0.00542 0.00488
F5 0.00091 -0.00082 -0.00349
F6 0.00079 -0.00051 -0.00240
F7 0.00204 -0.00019 -0.00361
F8 0.00134 -0.00002 0.00373
F9 -0.00234 0.00014 -0.00409
F10 0.00135 -0.00564 -0.01023
F11 0.00186 0.00270 -0.00467
F12 -0.00112 0.00035 -0.00163
F13 0.14402 -0.00474 0.15950
F14 0.00131 0.00113 -0.00211
F15 0.00129 -0.00131 -0.00202
F16 -0.00315 0.00165 0.00605
F17 -0.00762 -0.00063 0.01174
F18 -0.00724 0.00091 0.01198
F19 -0.00136 0.00030 -0.00215
F20 0.00277 0.00022 0.00465
F21 0.00015 0.01027 -0.01925
F22 0.00000 -0.01149 -0.01294
F23 -0.00096 0.00010 -0.00306
F24 -0.00219 0.00016 -0.00470
F25 0.00056 -0.00014 -0.00237
F26 0.00138 0.00093 -0.00325
F27 0.00069 0.00036 -0.00278
F28 0.00090 -0.00062 -0.00218
F29 0.00232 -0.00008 -0.00427
F30 -0.00213 -0.00008 -0.00359
F31 -0.00148 0.00076 -0.00292
F32 0.00060 -0.00043 -0.00247
F33 0.00064 0.00074 -0.00280
Mg1 -0.04442 -0.00697 -0.05459
Mg2 0.00025 0.00020 0.00619
Mg3 0.00001 0.00056 0.00565
In1 0.00343 -0.00061 -0.01957
In2 -0.00243 -0.00170 -0.00163
In3 -0.00039 0.00033 0.00907

F14 moved by 0.01500 0.00000 0.00000; energy -77380.383071
Sm1 0.00037 0.00059 0.00426
Sm2 0.00046 0.00014 0.00332
Sm3 0.00090 -0.00011 0.00454
Sc1 0.00084 0.00028 0.00302
Sc2 0.02107 0.00799 -0.01014
Sc3 -0.00204 -0.00146 0.00035
F1 -0.00139 -0.00031 -0.00210
F2 -0.00025 -0.00011 -0.00094
F3 0.00007 -0.00019 -0.00101
F4 -0.00026 -0.00009 -0.00043
F5 0.00033 0.00041 -0.00137
F6 0.00016 0.00008 -0.00013
F7 0.00010 -0.00016 -0.00004
F8 -0.00061 -0.00024 -0.00142
F9 -0.00147 -0.00004 -0.00234
F10 0.00085 -0.00011 -0.00157
F11 0.00037 -0.00021 -0.00175
F12 -0.00035 -0.00425 0.00299
F13 -0.00144 0.00039 -0.00251
F14 -0.09081 -0.01461 0.05468
F15 -0.00640 0.00161 0.00338
F16 0.00110 -0.00012 -0.00145
F17 0.00007 -0.00102 -0.00029
F18 0.00083 0.00059 0.00028
F19 0.02095 0.00330 0.00601
F20 -0.00405 0.00086 -0.00052
F21 0.02470 0.01900 -0.02357
F22 -0.00010 0.00070 0.00041
F23 -0.00007 -0.00002 -0.00058
F24 0.00314 0.00307 0.00379
F25 0.00032 -0.00055 -0.00020
F26 0.00061 -0.00015 -0.00140
F27 0.00364 -0.00040 -0.00400
F28 0.00102 0.00059 -0.00006
F29 -0.00128 -0.00972 -0.00311
F30 -0.00022 0.00003 -0.00011
F31 -0.00192 -0.00019 0.00275
F32 0.00010 -0.00013 -0.00001
F33 0.00002 0.00018 -0.00044
Mg1 -0.00331 -0.00225 0.00207
Mg2 0.00026 0.00017 0.00086
Mg3 0.01398 0.00854 -0.01134
In1 -0.00132 0.00051 0.00161
In2 0.02456 -0.01454 -0.02132
In3 -0.00350 0.00196 -0.00019

F14 moved by -0.01500 0.00000 0.00000; energy -77380.383075
Sm1 0.00028 0.00048 0.00074
Sm2 -0.00048 0.00047 -0.00010
Sm3 0.00073 -0.00017 0.00109
Sc1 0.00087 0.00037 -0.00073
Sc2 -0.02111 -0.00955 0.00841
Sc3 0.00110 0.00021 -0.00250
F1 -0.00063 -0.00032 -0.00057
F2 0.00026 -0.00010 0.00023
F3 -0.00018 -0.00004 -0.00014
F4 -0.00039 -0.00019 0.00035
F5 -0.00002 0.00047 -0.00034
F6 -0.00007 0.00017 0.00080
F7 -0.00083 -0.00017 0.00147
F8 -0.00008 -0.00020 -0.00010
F9 -0.00069 -0.00004 -0.00090
F10 0.00060 -0.00003 -0.00049
F11 0.00000 -0.00025 -0.00064
F12 -0.00052 0.00567 -0.00329
F13 0.00001 -0.00051 0.00049
F14 0.09118 0.01281 -0.05596
F15 0.00645 -0.00210 -0.00325
F16 -0.00077 0.00108 0.00094
F17 -0.00054 -0.00070 -0.00013
F18 -0.00013 0.00030 0.00069
F19 -0.02042 -0.00286 -0.00592
F20 0.00370 -0.00084 -0.00070
F21 -0.02410 -0.01993 0.02498
F22 0.00034 -0.00169 -0.00113
F23 0.00049 0.00022 0.00078
F24 -0.00317 -0.00247 -0.00347
F25 -0.00050 0.00015 0.00065
F26 0.00018 -0.00022 -0.00032
F27 -0.00379 0.00020 0.00366
F28 -0.00080 -0.00092 0.00088
F29 0.00113 0.00957 0.00357
F30 0.00069 -0.00013 0.00175
F31 0.00248 0.00157 -0.00191
F32 -0.00021 -0.00053 0.00024
F33 -0.00019 0.00013 0.00046
Mg1 0.00444 0.00203 -0.00063
Mg2 0.00001 -0.00004 -0.00101
Mg3 -0.01327 -0.00646 0.01092
In1 0.00034 0.00035 -0.00052
In2 -0.02540 0.01554 0.02234
In3 0.00307 -0.00131 -0.00072

F14 moved by 0.00022 0.01500 0.00001; energy -77380.382618
Sm1 0.00032 0.00050 0.00199
Sm2 0.00029 -0.00004 0.00261
Sm3 0.00083 -0.00001 0.00211
Sc1 0.00081 0.00035 0.00122
Sc2 0.00430 0.00874 -0.00437
Sc3 0.00283 -0.00017 0.00217
F1 -0.00102 -0.00027 -0.00133
F2 0.00008 -0.00008 -0.00007
F3 -0.00011 -0.00046 -0.00040
F4 -0.00056 0.00047 0.00072
F5 0.00011 0.00034 -0.00075
F6 0.00002 -0.00007 0.00056
F7 -0.00028 -0.00018 0.00023
F8 -0.00020 -0.00016 -0.00037
F9 -0.00100 -0.00004 -0.00149
F10 0.00069 -0.00021 -0.00103
F11 0.00016 -0.00007 -0.00108
F12 -0.00816 0.00903 -0.00934
F13 -0.00107 0.00010 -0.00226
F14 -0.01478 -0.15109 0.01420
F15 -0.00232 0.05467 0.00025
F16 -0.00037 -0.00012 0.00100
F17 0.00001 0.00081 -0.00100
F18 0.00064 -0.00148 -0.00051
F19 0.00102 0.00182 -0.00077
F20 0.00509 0.00198 0.01074
F21 0.01587 -0.00569 -0.01337
F22 0.00212 0.00693 -0.00274
F23 0.00059 0.00011 0.00153
F24 0.00577 0.00396 0.00603
F25 -0.00026 -0.00140 0.00071
F26 0.00036 -0.00010 -0.00076
F27 0.00005 -0.00369 -0.00064
F28 0.00058 0.00343 -0.00064
F29 -0.01031 0.01706 0.01588
F30 -0.00016 -0.00011 0.00035
F31 -0.00422 0.00226 -0.01040
F32 -0.00025 0.00104 0.00051
F33 -0.00011 0.00038 0.00022
Mg1 0.00228 -0.00132 0.00547
Mg2 -0.00017 -0.00005 -0.00099
Mg3 0.01244 0.02694 -0.01067
In1 -0.00200 0.00091 -0.00330
In2 -0.01193 0.02538 0.00816
In3 0.00210 -0.00039 -0.00841

F14 moved by -0.00022 -0.01500 -0.00001; energy -77380.382616
Sm1 0.00033 0.00057 0.00302
Sm2 -0.00031 0.00065 0.00058
Sm3 0.00080 -0.00026 0.00351
Sc1 0.00089 0.00029 0.00105
Sc2 -0.00547 -0.01509 0.00321
Sc3 -0.00378 -0.00102 -0.00441
F1 -0.00099 -0.00036 -0.00133
F2 -0.00007 -0.00013 -0.00064
F3 0.00000 0.00023 -0.00075
F4 -0.00008 -0.00075 -0.00080
F5 0.00019 0.00054 -0.00096
F6 0.00008 0.00033 0.00010
F7 -0.00046 -0.00015 0.00121
F8 -0.00048 -0.00028 -0.00115
F9 -0.00115 -0.00004 -0.00174
F10 0.00076 0.00007 -0.00103
F11 0.00020 -0.00039 -0.00131
F12 0.00769 -0.00769 0.00937
F13 -0.00036 -0.00020 0.00024
F14 0.01520 0.15215 -0.01438
F15 0.00237 -0.05387 -0.00021
F16 0.00072 0.00105 -0.00155
F17 -0.00049 -0.00254 0.00061
F18 0.00007 0.00239 0.00148
F19 -0.00067 -0.00173 0.00080
F20 -0.00540 -0.00201 -0.01191
F21 -0.01472 0.00580 0.01397
F22 -0.00207 -0.00805 0.00220
F23 -0.00017 0.00010 -0.00136
F24 -0.00602 -0.00329 -0.00593
F25 0.00006 0.00103 -0.00026
F26 0.00043 -0.00028 -0.00096
F27 -0.00031 0.00355 0.00048
F28 -0.00035 -0.00385 0.00146
F29 0.01069 -0.01761 -0.01605
F30 0.00064 0.00001 0.00131
F31 0.00478 -0.00095 0.01122
F32 0.00014 -0.00173 -0.00029
F33 -0.00006 -0.00008 -0.00020
Mg1 -0.00123 0.00098 -0.00407
Mg2 0.00044 0.00018 0.00085
Mg3 -0.01074 -0.02414 0.00934
In1 0.00102 -0.00002 0.00442
In2 0.01048 -0.02432 -0.00684
In3 -0.00257 0.00093 0.00765

F14 moved by 0.00139 0.00010 0.01493; energy -77380.383064
Sm1 0.00014 0.00033 -0.00412
Sm2 -0.00001 0.00058 -0.00474
Sm3 0.00070 -0.00013 -0.00406
Sc1 0.00128 0.00043 -0.00629
Sc2 -0.00333 -0.00525 0.03044
Sc3 -0.00510 0.00112 -0.00943
F1 0.00034 -0.00031 0.00144
F2 0.00102 -0.00011 0.00192
F3 -0.00072 -0.00002 0.00146
F4 -0.00109 0.00021 0.00233
F5 -0.00053 0.00053 0.00114
F6 -0.00043 0.00038 0.00204
F7 -0.00212 -0.00016 0.00423
F8 0.00082 -0.00022 0.00160
F9 0.00044 -0.00003 0.00122
F10 0.00018 -0.00001 0.00087
F11 -0.00057 -0.00022 0.00098
F12 -0.00058 -0.00580 -0.00161
F13 0.00020 -0.00054 0.00086
F14 0.04654 0.01002 -0.09693
F15 0.00259 -0.00198 -0.00943
F16 -0.00057 0.00109 0.00083
F17 -0.00037 -0.00008 0.00108
F18 0.00005 -0.00042 0.00215
F19 -0.00369 0.00033 -0.00814
F20 0.00519 0.00640 0.01188
F21 -0.02190 -0.01598 0.00941
F22 0.00123 -0.00054 -0.00301
F23 0.00062 0.00035 0.00148
F24 -0.00111 0.00312 -0.00471
F25 -0.00021 0.00081 0.00172
F26 -0.00045 -0.00032 0.00123
F27 -0.00323 0.00043 0.00233
F28 -0.00045 -0.00113 0.00005
F29 -0.00254 0.01308 -0.00009
F30 0.00230 -0.00016 0.00432
F31 0.00765 -0.00840 0.01634
F32 0.00000 -0.00125 0.00113
F33 -0.00055 -0.00007 0.00170
Mg1 0.00087 0.00241 -0.00091
Mg2 0.00020 -0.00019 -0.00372
Mg3 -0.00722 -0.00872 0.02567
In1 -0.00208 0.00010 -0.00729
In2 -0.01458 0.01231 0.03347
In3 0.00112 -0.00199 -0.00091

F14 moved by -0.00139 -0.00010 -0.01493; energy -77380.383063
Sm1 0.00052 0.00074 0.00914
Sm2 0.00000 0.00002 0.00798
Sm3 0.00094 -0.00014 0.00969
Sc1 0.00042 0.00022 0.00859
Sc2 0.00324 0.00396 -0.03233
Sc3 0.00428 -0.00238 0.00731
F1 -0.00236 -0.00032 -0.00411
F2 -0.00102 -0.00011 -0.00263
F3 0.00061 -0.00021 -0.00262
F4 0.00044 -0.00048 -0.00240
F5 0.00084 0.00034 -0.00286
F6 0.00053 -0.00014 -0.00138
F7 0.00139 -0.00017 -0.00281
F8 -0.00151 -0.00022 -0.00313
F9 -0.00260 -0.00004 -0.00446
F10 0.00126 -0.00014 -0.00294
F11 0.00094 -0.00024 -0.00337
F12 -0.00020 0.00713 0.00128
F13 -0.00164 0.00043 -0.00292
F14 -0.04653 -0.01232 0.09722
F15 -0.00254 0.00148 0.00959
F16 0.00090 -0.00013 -0.00138
F17 -0.00009 -0.00162 -0.00151
F18 0.00066 0.00130 -0.00119
F19 0.00404 -0.00016 0.00822
F20 -0.00541 -0.00614 -0.01274
F21 0.02261 0.01539 -0.00883
F22 -0.00101 -0.00045 0.00227
F23 -0.00019 -0.00015 -0.00127
F24 0.00108 -0.00249 0.00508
F25 0.00001 -0.00122 -0.00127
F26 0.00124 -0.00005 -0.00295
F27 0.00308 -0.00064 -0.00260
F28 0.00066 0.00080 0.00081
F29 0.00258 -0.01341 0.00060
F30 -0.00184 0.00006 -0.00269
F31 -0.00733 0.01014 -0.01606
F32 -0.00012 0.00061 -0.00089
F33 0.00038 0.00038 -0.00168
Mg1 0.00021 -0.00266 0.00241
Mg2 0.00006 0.00032 0.00357
Mg3 0.00835 0.01096 -0.02595
In1 0.00105 0.00077 0.00835
In2 0.01363 -0.01164 -0.03310
In3 -0.00155 0.00263 -0.00008

F15 moved by 0.01500 0.00000 0.00000; energy -77380.383101
Sm1 0.00037 0.00058 0.00424
Sm2 0.00041 0.00037 0.00329
Sm3 0.00090 -0.00014 0.00453
Sc1 0.00084 0.00034 0.00300
Sc2 0.01985 -0.00848 -0.01016
Sc3 -0.00195 0.00021 0.00018
F1 -0.00137 -0.00032 -0.00208
F2 -0.00024 -0.00009 -0.00093
F3 0.00006 -0.00017 -0.00097
F4 -0.00026 -0.00006 -0.00050
F5 0.00033 0.00041 -0.00137
F6 0.00015 0.00009 -0.00011
F7 0.00008 -0.00018 -0.00003
F8 -0.00061 -0.00021 -0.00140
F9 -0.00146 -0.00004 -0.00233
F10 0.00085 -0.00011 -0.00156
F11 0.00036 -0.00022 -0.00174
F12 0.00043 0.00585 0.00370
F13 -0.00133 -0.00051 -0.00223
F14 -0.00668 -0.00230 0.00320
F15 -0.08728 0.01646 0.05364
F16 0.00093 0.00099 -0.00123
F17 0.00029 -0.00102 -0.00054
F18 0.00064 0.00068 0.00052
F19 0.02397 -0.00239 0.00652
F20 -0.00389 -0.00088 -0.00044
F21 0.00016 -0.00097 0.00134
F22 0.01662 -0.01736 -0.02292
F23 -0.00006 0.00023 -0.00061
F24 0.00397 -0.00442 0.00454
F25 0.00002 -0.00040 0.00010
F26 0.00061 -0.00015 -0.00139
F27 0.00095 -0.00091 -0.00053
F28 0.00389 0.00002 -0.00321
F29 0.00015 0.01028 -0.00344
F30 -0.00020 -0.00016 -0.00009
F31 -0.00198 0.00165 0.00249
F32 0.00035 0.00003 -0.00021
F33 0.00003 0.00018 -0.00046
Mg1 -0.00322 0.00207 0.00151
Mg2 0.00029 0.00000 0.00085
Mg3 0.01613 -0.01080 -0.01365
In1 -0.00121 0.00028 0.00167
In2 0.02225 0.01277 -0.02081
In3 -0.00408 -0.00118 -0.00043

F15 moved by -0.01500 0.00000 0.00000; energy -77380.383099
Sm1 0.00029 0.00049 0.00077
Sm2 -0.00042 0.00024 -0.00006
Sm3 0.00073 -0.00013 0.00109
Sc1 0.00086 0.00031 -0.00070
Sc2 -0.01986 0.00683 0.00838
Sc3 0.00101 -0.00143 -0.00232
F1 -0.00064 -0.00031 -0.00059
F2 0.00025 -0.00013 0.00022
F3 -0.00017 -0.00006 -0.00018
F4 -0.00039 -0.00022 0.00042
F5 -0.00002 0.00046 -0.00035
F6 -0.00006 0.00016 0.00078
F7 -0.00081 -0.00015 0.00145
F8 -0.00008 -0.00022 -0.00012
F9 -0.00069 -0.00004 -0.00091
F10 0.00059 -0.00003 -0.00051
F11 0.00000 -0.00024 -0.00065
F12 -0.00129 -0.00437 -0.00399
F13 -0.00011 0.00040 0.00020
F14 0.00617 0.00218 -0.00318
F15 0.08758 -0.01494 -0.05436
F16 -0.00060 -0.00005 0.00072
F17 -0.00076 -0.00069 0.00013
F18 0.00007 0.00020 0.00044
F19 -0.02346 0.00234 -0.00641
F20 0.00354 0.00094 -0.00078
F21 0.00106 0.00061 -0.00078
F22 -0.01667 0.01681 0.02288
F23 0.00048 -0.00003 0.00081
F24 -0.00401 0.00518 -0.00425
F25 -0.00022 0.00001 0.00035
F26 0.00018 -0.00022 -0.00033
F27 -0.00114 0.00069 0.00027
F28 -0.00363 -0.00036 0.00395
F29 -0.00028 -0.01033 0.00388
F30 0.00067 0.00006 0.00173
F31 0.00254 -0.00019 -0.00165
F32 -0.00046 -0.00069 0.00044
F33 -0.00019 0.00012 0.00048
Mg1 0.00434 -0.00235 -0.00005
Mg2 -0.00002 0.00013 -0.00100
Mg3 -0.01530 0.01095 0.01311
In1 0.00023 0.00060 -0.00058
In2 -0.02292 -0.01427 0.02173
In3 0.00365 0.00177 -0.00049

F15 moved by 0.00022 0.01500 0.00001; energy -77380.382560
Sm1 0.00034 0.00055 0.00296
Sm2 -0.00027 0.00033 0.00060
Sm3 0.00080 -0.00021 0.00339
Sc1 0.00091 0.00033 0.00092
Sc2 -0.00522 0.02013 0.00356
Sc3 -0.00427 -0.00011 -0.00487
F1 -0.00099 -0.00035 -0.00131
F2 -0.00007 -0.00011 -0.00063
F3 0.00001 0.00019 -0.00078
F4 -0.00011 -0.00076 -0.00065
F5 0.00018 0.00054 -0.00093
F6 0.00007 0.00034 0.00013
F7 -0.00050 -0.00019 0.00131
F8 -0.00046 -0.00031 -0.00110
F9 -0.00113 -0.00004 -0.00170
F10 0.00075 0.00007 -0.00103
F11 0.00020 -0.00038 -0.00129
F12 0.00826 0.00768 0.00951
F13 -0.00039 0.00030 0.00008
F14 0.00154 0.05352 -0.00223
F15 0.01472 -0.15983 -0.01572
F16 0.00067 0.00025 -0.00159
F17 -0.00061 -0.00234 0.00081
F18 0.00015 0.00246 0.00127
F19 0.00094 0.00116 0.00083
F20 -0.00528 0.00083 -0.01121
F21 -0.00206 0.00802 0.00325
F22 -0.01270 -0.00639 0.01355
F23 -0.00018 0.00018 -0.00137
F24 -0.00815 0.00555 -0.00738
F25 0.00017 0.00127 -0.00019
F26 0.00042 -0.00028 -0.00094
F27 -0.00054 0.00390 0.00091
F28 -0.00019 -0.00390 0.00105
F29 0.01150 0.01685 -0.01480
F30 0.00070 -0.00003 0.00140
F31 0.00511 0.00384 0.01239
F32 0.00009 -0.00179 -0.00046
F33 -0.00006 -0.00009 -0.00020
Mg1 -0.00105 -0.00178 -0.00371
Mg2 0.00043 0.00002 0.00087
Mg3 -0.01255 0.02662 0.00973
In1 0.00091 0.00073 0.00418
In2 0.00998 0.02341 -0.00692
In3 -0.00205 -0.00014 0.00827

F15 moved by -0.00022 -0.01500 -0.00001; energy -77380.382573
Sm1 0.00032 0.00052 0.00204
Sm2 0.00026 0.00029 0.00259
Sm3 0.00083 -0.00007 0.00223
Sc1 0.00080 0.00032 0.00135
Sc2 0.00434 -0.01634 -0.00443
Sc3 0.00333 -0.00118 0.00264
F1 -0.00103 -0.00028 -0.00135
F2 0.00007 -0.00011 -0.00008
F3 -0.00012 -0.00042 -0.00037
F4 -0.00053 0.00048 0.00057
F5 0.00012 0.00034 -0.00078
F6 0.00003 -0.00009 0.00054
F7 -0.00024 -0.00014 0.00014
F8 -0.00022 -0.00013 -0.00042
F9 -0.00103 -0.00003 -0.00154
F10 0.00070 -0.00021 -0.00103
F11 0.00016 -0.00009 -0.00110
F12 -0.00873 -0.00621 -0.00949
F13 -0.00105 -0.00043 -0.00210
F14 -0.00195 -0.05491 0.00225
F15 -0.01428 0.15775 0.01523
F16 -0.00032 0.00071 0.00104
F17 0.00013 0.00061 -0.00121
F18 0.00056 -0.00154 -0.00028
F19 -0.00063 -0.00082 -0.00082
F20 0.00496 -0.00071 0.01000
F21 0.00306 -0.00821 -0.00250
F22 0.01289 0.00498 -0.01423
F23 0.00060 0.00001 0.00154
F24 0.00784 -0.00487 0.00744
F25 -0.00036 -0.00164 0.00063
F26 0.00037 -0.00009 -0.00078
F27 0.00035 -0.00401 -0.00116
F28 0.00034 0.00350 -0.00013
F29 -0.01109 -0.01656 0.01466
F30 -0.00022 -0.00006 0.00026
F31 -0.00457 -0.00232 -0.01164
F32 -0.00021 0.00110 0.00070
F33 -0.00011 0.00039 0.00022
Mg1 0.00209 0.00159 0.00509
Mg2 -0.00016 0.00011 -0.00101
Mg3 0.01441 -0.02706 -0.01101
In1 -0.00189 0.00013 -0.00306
In2 -0.01134 -0.02514 0.00836
In3 0.00157 0.00086 -0.00903

F15 moved by 0.00139 0.00010 0.01493; energy -77380.383022
Sm1 0.00013 0.00035 -0.00419
Sm2 -0.00003 0.00015 -0.00483
Sm3 0.00070 -0.00010 -0.00413
Sc1 0.00129 0.00032 -0.00633
Sc2 -0.00347 0.00755 0.03114
Sc3 -0.00508 -0.00232 -0.00936
F1 0.00035 -0.00029 0.00148
F2 0.00104 -0.00017 0.00196
F3 -0.00069 -0.00006 0.00143
F4 -0.00108 0.00014 0.00236
F5 -0.00054 0.00053 0.00115
F6 -0.00043 0.00037 0.00203
F7 -0.00213 -0.00013 0.00422
F8 0.00083 -0.00026 0.00161
F9 0.00045 -0.00003 0.00124
F10 0.00017 0.00000 0.00089
F11 -0.00057 -0.00021 0.00099
F12 0.00021 0.00713 -0.00092
F13 0.00025 0.00031 0.00087
F14 0.00247 0.00030 -0.00953
F15 0.04620 -0.01495 -0.10251
F16 -0.00039 -0.00018 0.00065
F17 -0.00071 -0.00021 0.00150
F18 0.00024 -0.00055 0.00182
F19 -0.00392 -0.00004 -0.00876
F20 0.00541 -0.00534 0.01236
F21 0.00160 0.00017 -0.00223
F22 -0.02166 0.01655 0.01420
F23 0.00058 -0.00012 0.00141
F24 -0.00022 -0.00403 -0.00463
F25 0.00001 0.00062 0.00131
F26 -0.00046 -0.00031 0.00125
F27 -0.00055 0.00090 -0.00062
F28 -0.00323 -0.00067 0.00285
F29 -0.00220 -0.01181 -0.00180
F30 0.00226 0.00016 0.00429
F31 0.00714 0.01050 0.01513
F32 -0.00016 -0.00136 0.00164
F33 -0.00057 -0.00007 0.00176
Mg1 0.00136 -0.00286 -0.00081
Mg2 0.00023 0.00025 -0.00381
Mg3 -0.00788 0.01038 0.02497
In1 -0.00208 0.00073 -0.00710
In2 -0.01544 -0.01405 0.03576
In3 0.00061 0.00271 -0.00073

F15 moved by -0.00139 -0.00010 -0.01493; energy -77380.383022
Sm1 0.00053 0.00072 0.00921
Sm2 0.00002 0.00045 0.00807
Sm3 0.00094 -0.00018 0.00976
Sc1 0.00041 0.00032 0.00864
Sc2 0.00332 -0.00919 -0.03308
Sc3 0.00426 0.00109 0.00724
F1 -0.00237 -0.00034 -0.00415
F2 -0.00103 -0.00004 -0.00267
F3 0.00058 -0.00017 -0.00259
F4 0.00044 -0.00041 -0.00244
F5 0.00085 0.00034 -0.00287
F6 0.00052 -0.00013 -0.00136
F7 0.00139 -0.00020 -0.00280
F8 -0.00151 -0.00017 -0.00313
F9 -0.00261 -0.00005 -0.00448
F10 0.00128 -0.00015 -0.00296
F11 0.00094 -0.00025 -0.00339
F12 -0.00098 -0.00558 0.00061
F13 -0.00169 -0.00042 -0.00292
F14 -0.00297 -0.00039 0.00955
F15 -0.04533 0.01653 0.10228
F16 0.00073 0.00112 -0.00120
F17 0.00024 -0.00149 -0.00193
F18 0.00048 0.00142 -0.00086
F19 0.00427 0.00029 0.00883
F20 -0.00562 0.00520 -0.01319
F21 -0.00039 -0.00050 0.00276
F22 0.02126 -0.01716 -0.01465
F23 -0.00015 0.00032 -0.00120
F24 0.00019 0.00471 0.00502
F25 -0.00021 -0.00103 -0.00085
F26 0.00125 -0.00005 -0.00298
F27 0.00034 -0.00112 0.00040
F28 0.00351 0.00033 -0.00204
F29 0.00222 0.01183 0.00234
F30 -0.00181 -0.00026 -0.00266
F31 -0.00680 -0.00942 -0.01479
F32 0.00004 0.00072 -0.00141
F33 0.00041 0.00038 -0.00174
Mg1 -0.00027 0.00259 0.00231
Mg2 0.00003 -0.00013 0.00366
Mg3 0.00895 -0.01008 -0.02509
In1 0.00105 0.00014 0.00817
In2 0.01437 0.01255 -0.03519
In3 -0.00104 -0.00212 -0.00026

F16 moved by 0.01500 0.00000 0.00000; energy -77380.382600
Sm1 0.00055 0.00076 0.00594
Sm2 -0.00576 -0.00046 0.00203
Sm3 0.00285 -0.00021 0.00539
Sc1 0.00072 0.00025 0.00536
Sc2 -0.00412 -0.00045 0.00065
Sc3 -0.00025 -0.00062 0.00292
F1 -0.00128 -0.00053 -0.00235
F2 -0.00054 -0.00010 -0.00164
F3 0.00176 0.00035 -0.00183
F4 0.00292 0.00088 0.00243
F5 0.00047 0.00049 -0.00188
F6 0.00030 0.00011 -0.00064
F7 0.00059 -0.00018 -0.00103
F8 -0.00653 -0.00164 -0.01076
F9 -0.00205 -0.00007 -0.00347
F10 0.00099 0.00023 -0.00148
F11 0.00032 -0.00030 -0.00201
F12 0.00120 0.00083 0.00283
F13 -0.00014 -0.00125 0.00224
F14 0.00068 -0.00070 -0.00082
F15 0.00077 0.00032 -0.00057
F16 -0.15324 0.00158 0.11485
F17 0.00291 -0.01213 -0.00113
F18 0.00777 0.01486 -0.00058
F19 -0.00387 0.00023 -0.00271
F20 0.04629 0.00134 0.01350
F21 -0.00195 -0.00828 -0.00221
F22 -0.00128 0.00728 -0.00210
F23 -0.00022 0.00010 -0.00103
F24 -0.00052 0.00031 -0.00121
F25 0.00015 -0.00020 -0.00072
F26 0.00079 -0.00023 -0.00213
F27 0.00021 -0.00009 -0.00122
F28 0.00042 -0.00019 -0.00067
F29 0.00075 -0.00009 -0.00101
F30 -0.00074 -0.00006 -0.00098
F31 -0.00046 0.00072 -0.00101
F32 0.00019 -0.00034 -0.00082
F33 0.00018 0.00014 -0.00097
Mg1 0.00706 -0.00083 -0.00836
Mg2 0.00012 0.00010 0.00217
Mg3 0.00018 0.00063 0.00258
In1 0.08413 -0.00352 -0.06588
In2 0.01796 0.00067 -0.04247
In3 -0.00025 0.00030 0.00276

F16 moved by -0.01500 0.00000 0.00000; energy -77380.382562
Sm1 0.00011 0.00030 -0.00096
Sm2 0.00580 0.00108 0.00117
Sm3 -0.00120 -0.00007 0.00021
Sc1 0.00098 0.00040 -0.00311
Sc2 0.00407 -0.00106 -0.00246
Sc3 -0.00064 -0.00062 -0.00511
F1 -0.00073 -0.00010 -0.00030
F2 0.00055 -0.00011 0.00094
F3 -0.00188 -0.00059 0.00071
F4 -0.00353 -0.00114 -0.00246
F5 -0.00017 0.00039 0.00018
F6 -0.00021 0.00014 0.00131
F7 -0.00134 -0.00015 0.00247
F8 0.00596 0.00121 0.00930
F9 -0.00010 0.00000 0.00025
F10 0.00045 -0.00038 -0.00058
F11 0.00004 -0.00016 -0.00037
F12 -0.00199 0.00060 -0.00315
F13 -0.00133 0.00115 -0.00431
F14 -0.00119 0.00042 0.00082
F15 -0.00075 -0.00064 0.00070
F16 0.16007 -0.00119 -0.11919
F17 -0.00334 0.01064 0.00072
F18 -0.00711 -0.01434 0.00157
F19 0.00432 -0.00003 0.00286
F20 -0.04625 -0.00121 -0.01510
F21 0.00302 0.00803 0.00287
F22 0.00138 -0.00832 0.00145
F23 0.00065 0.00010 0.00124
F24 0.00047 0.00035 0.00153
F25 -0.00034 -0.00020 0.00118
F26 -0.00001 -0.00014 0.00042
F27 -0.00041 -0.00010 0.00099
F28 -0.00020 -0.00016 0.00152
F29 -0.00077 -0.00004 0.00146
F30 0.00122 -0.00004 0.00263
F31 0.00096 0.00070 0.00177
F32 -0.00031 -0.00032 0.00107
F33 -0.00034 0.00017 0.00100
Mg1 -0.00605 0.00057 0.00989
Mg2 0.00015 0.00003 -0.00234
Mg3 0.00005 0.00059 -0.00222
In1 -0.09235 0.00489 0.07267
In2 -0.01747 -0.00094 0.04042
In3 -0.00019 0.00032 -0.00370

F16 moved by 0.00022 0.01500 0.00001; energy -77380.383483
Sm1 0.00029 0.00033 0.00274
Sm2 0.00121 -0.00546 0.00289
Sm3 0.00051 0.00127 0.00257
Sc1 0.00084 0.00035 0.00119
Sc2 0.00014 -0.00600 -0.00092
Sc3 -0.00045 -0.00055 -0.00095
F1 -0.00118 0.00000 -0.00143
F2 -0.00002 -0.00010 -0.00040
F3 0.00035 -0.00084 -0.00161
F4 0.00036 -0.00058 0.00166
F5 0.00015 0.00034 -0.00088
F6 0.00005 0.00011 0.00030
F7 -0.00035 -0.00017 0.00068
F8 -0.00018 -0.00213 0.00125
F9 -0.00105 -0.00010 -0.00160
F10 0.00058 0.00003 -0.00149
F11 0.00030 0.00012 -0.00129
F12 -0.00038 0.00232 -0.00006
F13 -0.00166 0.00497 -0.00209
F14 -0.00083 -0.00070 0.00068
F15 0.00055 -0.00041 -0.00064
F16 -0.00085 -0.03678 -0.00094
F17 -0.00792 0.00973 0.00491
F18 0.01036 0.01023 -0.00445
F19 -0.00017 -0.00135 -0.00059
F20 0.00051 -0.00457 -0.00059
F21 -0.00403 0.01273 0.01214
F22 0.00475 0.01227 -0.00997
F23 0.00020 0.00011 0.00008
F24 -0.00001 0.00080 0.00025
F25 -0.00009 -0.00020 0.00021
F26 0.00042 -0.00016 -0.00087
F27 -0.00012 -0.00017 -0.00013
F28 0.00015 -0.00016 0.00032
F29 0.00000 -0.00002 0.00024
F30 0.00021 -0.00006 0.00078
F31 0.00023 0.00062 0.00034
F32 -0.00005 -0.00031 0.00009
F33 -0.00007 0.00018 -0.00002
Mg1 0.00009 -0.01368 0.00012
Mg2 0.00014 0.00005 -0.00002
Mg3 0.00024 0.00124 0.00034
In1 -0.00503 0.00886 0.00264
In2 0.00211 0.00770 -0.00505
In3 -0.00024 0.00017 -0.00045

F16 moved by -0.00022 -0.01500 -0.00001; energy -77380.383467
Sm1 0.00037 0.00074 0.00225
Sm2 -0.00124 0.00608 0.00026
Sm3 0.00114 -0.00155 0.00307
Sc1 0.00086 0.00030 0.00110
Sc2 -0.00029 0.00449 -0.00081
Sc3 -0.00044 -0.00070 -0.00121
F1 -0.00083 -0.00063 -0.00122
F2 0.00003 -0.00012 -0.00031
F3 -0.00045 0.00063 0.00046
F4 -0.00099 0.00027 -0.00174
F5 0.00016 0.00054 -0.00083
F6 0.00004 0.00014 0.00036
F7 -0.00039 -0.00016 0.00075
F8 -0.00053 0.00167 -0.00283
F9 -0.00111 0.00002 -0.00165
F10 0.00087 -0.00016 -0.00056
F11 0.00006 -0.00059 -0.00109
F12 -0.00040 -0.00088 -0.00024
F13 0.00026 -0.00516 0.00009
F14 0.00033 0.00047 -0.00065
F15 -0.00051 0.00005 0.00078
F16 0.00087 0.03807 0.00038
F17 0.00722 -0.01127 -0.00518
F18 -0.00994 -0.00948 0.00554
F19 0.00059 0.00155 0.00073
F20 -0.00084 0.00459 -0.00055
F21 0.00532 -0.01330 -0.01191
F22 -0.00442 -0.01303 0.00898
F23 0.00022 0.00009 0.00012
F24 -0.00005 -0.00014 0.00004
F25 -0.00010 -0.00019 0.00024
F26 0.00037 -0.00021 -0.00085
F27 -0.00008 -0.00002 -0.00011
F28 0.00007 -0.00020 0.00052
F29 -0.00001 -0.00011 0.00019
F30 0.00026 -0.00004 0.00086
F31 0.00027 0.00081 0.00042
F32 -0.00007 -0.00035 0.00014
F33 -0.00010 0.00013 0.00004
Mg1 0.00105 0.01344 0.00137
Mg2 0.00013 0.00007 -0.00013
Mg3 0.00000 -0.00002 0.00002
In1 0.00498 -0.00812 -0.00208
In2 -0.00242 -0.00817 0.00563
In3 -0.00019 0.00045 -0.00046

F16 moved by 0.00139 0.00010 0.01493; energy -77380.382615
Sm1 0.00020 0.00019 -0.00599
Sm2 0.00156 0.00025 0.00390
Sm3 -0.00401 0.00030 -0.00909
Sc1 0.00124 0.00047 -0.00932
Sc2 0.00599 -0.00139 -0.00340
Sc3 -0.00069 -0.00065 -0.01125
F1 -0.00038 0.00023 0.00067
F2 0.00135 -0.00012 0.00282
F3 -0.00127 -0.00170 0.00033
F4 0.00211 0.00159 0.00032
F5 -0.00078 0.00024 0.00192
F6 -0.00060 0.00016 0.00275
F7 -0.00277 -0.00013 0.00506
F8 0.00233 0.00329 0.01934
F9 0.00130 -0.00005 0.00287
F10 0.00054 -0.00146 0.00077
F11 -0.00005 0.00070 0.00067
F12 -0.00225 0.00058 -0.00493
F13 -0.00185 -0.00130 -0.00690
F14 -0.00136 0.00110 0.00115
F15 -0.00089 -0.00142 0.00104
F16 0.10092 -0.00219 -0.16085
F17 -0.00255 0.00770 -0.00526
F18 -0.00366 -0.00818 -0.00566
F19 0.00786 -0.00028 0.01200
F20 -0.01589 -0.00036 -0.02038
F21 -0.00162 0.01660 0.00418
F22 -0.00193 -0.01409 0.00010
F23 0.00130 0.00009 0.00289
F24 0.00101 0.00035 0.00295
F25 -0.00073 -0.00016 0.00257
F26 -0.00068 0.00000 0.00227
F27 -0.00082 0.00019 0.00291
F28 -0.00061 -0.00043 0.00348
F29 -0.00153 -0.00006 0.00298
F30 0.00266 -0.00001 0.00532
F31 0.00187 0.00070 0.00369
F32 -0.00071 -0.00035 0.00244
F33 -0.00075 0.00017 0.00246
Mg1 -0.00412 0.00009 0.01890
Mg2 0.00016 -0.00002 -0.00564
Mg3 -0.00216 0.00043 -0.00651
In1 -0.04131 0.00214 0.05010
In2 -0.03635 -0.00357 0.10049
In3 -0.00003 0.00036 -0.00818

F16 moved by -0.00139 -0.00010 -0.01493; energy -77380.382590
Sm1 0.00046 0.00088 0.01103
Sm2 -0.00160 0.00036 -0.00054
Sm3 0.00557 -0.00057 0.01470
Sc1 0.00046 0.00018 0.01163
Sc2 -0.00614 -0.00010 0.00155
Sc3 -0.00020 -0.00059 0.00912
F1 -0.00165 -0.00086 -0.00337
F2 -0.00135 -0.00009 -0.00354
F3 0.00115 0.00144 -0.00151
F4 -0.00269 -0.00184 -0.00041
F5 0.00109 0.00063 -0.00364
F6 0.00070 0.00008 -0.00209
F7 0.00204 -0.00019 -0.00364
F8 -0.00308 -0.00361 -0.02039
F9 -0.00346 -0.00002 -0.00611
F10 0.00092 0.00129 -0.00285
F11 0.00043 -0.00115 -0.00308
F12 0.00149 0.00085 0.00469
F13 0.00040 0.00119 0.00484
F14 0.00086 -0.00136 -0.00111
F15 0.00091 0.00108 -0.00087
F16 -0.10304 0.00261 0.16696
F17 0.00213 -0.00945 0.00476
F18 0.00444 0.00912 0.00650
F19 -0.00767 0.00050 -0.01220
F20 0.01570 0.00040 0.01950
F21 0.00282 -0.01726 -0.00361
F22 0.00213 0.01330 -0.00072
F23 -0.00087 0.00011 -0.00270
F24 -0.00106 0.00031 -0.00263
F25 0.00054 -0.00024 -0.00212
F26 0.00147 -0.00037 -0.00400
F27 0.00062 -0.00040 -0.00316
F28 0.00083 0.00009 -0.00265
F29 0.00151 -0.00007 -0.00252
F30 -0.00219 -0.00009 -0.00369
F31 -0.00138 0.00072 -0.00293
F32 0.00059 -0.00031 -0.00221
F33 0.00059 0.00014 -0.00244
Mg1 0.00525 -0.00037 -0.01754
Mg2 0.00011 0.00015 0.00550
Mg3 0.00245 0.00079 0.00692
In1 0.03811 -0.00114 -0.04831
In2 0.04109 0.00360 -0.10842
In3 -0.00041 0.00026 0.00728

F17 moved by 0.01500 0.00000 0.00000; energy -77380.383152
Sm1 -0.00010 0.00031 0.00462
Sm2 0.01255 -0.00462 -0.01492
Sm3 -0.00258 -0.00067 0.00494
Sc1 0.00063 0.00039 0.00317
Sc2 -0.00211 -0.00153 0.00107
Sc3 -0.00038 -0.00060 0.00108
F1 -0.00293 0.00020 -0.00191
F2 -0.00034 -0.00009 -0.00115
F3 -0.00159 -0.00160 -0.00005
F4 0.01972 0.01503 -0.01717
F5 0.00056 0.00047 -0.00180
F6 0.00024 0.00004 -0.00025
F7 0.00015 -0.00017 -0.00022
F8 0.00128 -0.00479 0.00536
F9 -0.00151 -0.00002 -0.00219
F10 0.00435 -0.00246 -0.00294
F11 0.00160 0.00045 -0.00282
F12 -0.00207 -0.00029 0.00251
F13 0.01896 0.00756 0.00460
F14 0.00005 0.00011 -0.00015
F15 0.00054 -0.00055 -0.00045
F16 0.00326 -0.00719 -0.00285
F17 -0.08012 -0.02435 0.03951
F18 -0.00440 -0.00035 0.00253
F19 -0.00035 -0.00007 -0.00082
F20 0.00280 0.00374 0.00422
F21 0.00141 0.00033 -0.00070
F22 0.00411 -0.00068 -0.00466
F23 -0.00003 0.00011 -0.00056
F24 -0.00044 0.00039 -0.00086
F25 0.00004 -0.00018 -0.00032
F26 0.00081 -0.00009 -0.00147
F27 0.00006 -0.00003 -0.00070
F28 0.00028 -0.00025 -0.00017
F29 0.00049 -0.00005 -0.00064
F30 -0.00028 -0.00006 -0.00014
F31 -0.00011 0.00070 -0.00032
F32 0.00008 -0.00035 -0.00043
F33 0.00008 0.00022 -0.00055
Mg1 0.01497 0.00742 -0.01044
Mg2 0.00015 0.00007 0.00123
Mg3 0.00027 0.00073 0.00136
In1 0.01408 0.01128 -0.00771
In2 -0.00391 0.00122 0.00159
In3 -0.00023 0.00028 0.00154

F17 moved by -0.01500 0.00000 0.00000; energy -77380.383156
Sm1 0.00077 0.00076 0.00035
Sm2 -0.01344 0.00603 0.01915
Sm3 0.00426 0.00040 0.00067
Sc1 0.00108 0.00025 -0.00090
Sc2 0.00194 0.00002 -0.00287
Sc3 -0.00051 -0.00064 -0.00326
F1 0.00095 -0.00086 -0.00074
F2 0.00035 -0.00012 0.00045
F3 0.00152 0.00142 -0.00112
F4 -0.02086 -0.01585 0.01765
F5 -0.00026 0.00040 0.00010
F6 -0.00014 0.00021 0.00092
F7 -0.00089 -0.00016 0.00166
F8 -0.00209 0.00436 -0.00696
F9 -0.00065 -0.00005 -0.00105
F10 -0.00295 0.00235 0.00091
F11 -0.00126 -0.00094 0.00045
F12 0.00136 0.00169 -0.00272
F13 -0.02013 -0.00736 -0.00665
F14 -0.00056 -0.00037 0.00019
F15 -0.00051 0.00021 0.00060
F16 -0.00298 0.00803 0.00233
F17 0.08031 0.02138 -0.04072
F18 0.00515 0.00108 -0.00159
F19 0.00073 0.00028 0.00090
F20 -0.00305 -0.00372 -0.00537
F21 -0.00023 -0.00065 0.00128
F22 -0.00388 -0.00032 0.00389
F23 0.00046 0.00010 0.00077
F24 0.00040 0.00027 0.00118
F25 -0.00024 -0.00021 0.00078
F26 -0.00003 -0.00029 -0.00025
F27 -0.00026 -0.00016 0.00047
F28 -0.00006 -0.00010 0.00102
F29 -0.00051 -0.00007 0.00110
F30 0.00075 -0.00003 0.00180
F31 0.00061 0.00072 0.00108
F32 -0.00020 -0.00031 0.00067
F33 -0.00025 0.00008 0.00058
Mg1 -0.01360 -0.00695 0.01121
Mg2 0.00011 0.00005 -0.00140
Mg3 -0.00001 0.00049 -0.00100
In1 -0.01493 -0.01018 0.00882
In2 0.00399 -0.00155 -0.00190
In3 -0.00021 0.00034 -0.00247

F17 moved by 0.00022 0.01500 0.00001; energy -77380.382516
Sm1 -0.00041 0.00089 -0.00049
Sm2 -0.00324 0.01827 -0.00082
Sm3 0.00343 -0.00427 0.01017
Sc1 0.00108 0.00027 0.00188
Sc2 0.00306 -0.00045 0.00283
Sc3 -0.00049 -0.00063 -0.00142
F1 0.00130 -0.00138 0.00346
F2 0.00034 -0.00015 0.00013
F3 0.00040 0.00610 0.00006
F4 0.02025 -0.00069 -0.01634
F5 0.00042 0.00147 -0.00108
F6 0.00002 0.00050 0.00050
F7 -0.00038 -0.00017 0.00072
F8 -0.00972 0.00600 -0.01616
F9 -0.00198 -0.00002 -0.00289
F10 -0.00214 0.00485 0.00253
F11 -0.00104 -0.00433 0.00005
F12 -0.00472 0.00182 -0.00997
F13 0.00689 0.00348 -0.00185
F14 -0.00041 0.00154 0.00078
F15 -0.00014 -0.00163 0.00073
F16 -0.01098 0.01094 0.00915
F17 -0.02402 -0.16338 0.03400
F18 -0.00262 0.04555 0.00053
F19 0.00048 0.00016 0.00113
F20 0.00850 0.00695 0.00981
F21 0.00162 0.00334 -0.00064
F22 0.00057 -0.00427 -0.00088
F23 0.00024 0.00010 0.00015
F24 -0.00042 0.00028 -0.00042
F25 -0.00011 -0.00009 0.00029
F26 0.00042 -0.00100 -0.00123
F27 -0.00013 0.00012 0.00005
F28 0.00007 -0.00037 0.00060
F29 0.00008 -0.00006 -0.00032
F30 0.00021 -0.00005 0.00080
F31 0.00034 0.00072 0.00061
F32 -0.00008 -0.00044 0.00019
F33 -0.00011 -0.00022 0.00019
Mg1 0.01067 0.02488 -0.01072
Mg2 0.00008 0.00005 -0.00035
Mg3 0.00001 0.00054 -0.00077
In1 0.00402 0.04499 -0.00600
In2 -0.00105 -0.00051 -0.00872
In3 -0.00025 0.00032 -0.00030

F17 moved by -0.00022 -0.01500 -0.00001; energy -77380.382519
Sm1 0.00109 0.00019 0.00552
Sm2 0.00256 -0.01712 0.00476
Sm3 -0.00182 0.00399 -0.00460
Sc1 0.00062 0.00038 0.00039
Sc2 -0.00322 -0.00101 -0.00469
Sc3 -0.00039 -0.00062 -0.00074
F1 -0.00332 0.00073 -0.00617
F2 -0.00033 -0.00006 -0.00083
F3 -0.00055 -0.00638 -0.00116
F4 -0.02121 0.00067 0.01645
F5 -0.00012 -0.00060 -0.00063
F6 0.00007 -0.00025 0.00017
F7 -0.00036 -0.00016 0.00072
F8 0.00926 -0.00644 0.01500
F9 -0.00016 -0.00005 -0.00034
F10 0.00359 -0.00502 -0.00461
F11 0.00140 0.00387 -0.00243
F12 0.00399 -0.00048 0.00974
F13 -0.00828 -0.00367 -0.00022
F14 -0.00009 -0.00182 -0.00077
F15 0.00017 0.00133 -0.00059
F16 0.01171 -0.01017 -0.00996
F17 0.02398 0.16613 -0.03438
F18 0.00319 -0.04326 0.00037
F19 -0.00010 0.00005 -0.00107
F20 -0.00908 -0.00696 -0.01132
F21 -0.00044 -0.00373 0.00121
F22 -0.00043 0.00331 0.00026
F23 0.00019 0.00010 0.00005
F24 0.00038 0.00038 0.00074
F25 -0.00009 -0.00030 0.00016
F26 0.00037 0.00063 -0.00048
F27 -0.00007 -0.00031 -0.00029
F28 0.00015 0.00003 0.00024
F29 -0.00010 -0.00007 0.00078
F30 0.00026 -0.00005 0.00084
F31 0.00015 0.00070 0.00015
F32 -0.00004 -0.00022 0.00005
F33 -0.00005 0.00053 -0.00017
Mg1 -0.00830 -0.02371 0.01040
Mg2 0.00019 0.00008 0.00019
Mg3 0.00025 0.00068 0.00115
In1 -0.00597 -0.05170 0.00815
In2 0.00118 0.00009 0.00856
In3 -0.00019 0.00029 -0.00062

F17 moved by 0.00139 0.00010 0.01493; energy -77380.383172
Sm1 -0.00081 0.00004 -0.00564
Sm2 -0.00737 0.00411 0.02960
Sm3 -0.00071 0.00096 -0.00155
Sc1 0.00126 0.00042 -0.00613
Sc2 -0.00441 0.00107 -0.00982
Sc3 -0.00070 -0.00065 -0.00823
F1 -0.00017 0.00141 0.00433
F2 0.00124 -0.00014 0.00236
F3 0.00107 0.00114 -0.00280
F4 -0.01437 -0.00972 0.00176
F5 -0.00046 0.00071 0.00113
F6 -0.00046 0.00037 0.00225
F7 -0.00213 -0.00014 0.00389
F8 0.00423 -0.00923 0.00415
F9 0.00035 -0.00021 0.00097
F10 -0.00175 0.00227 0.00173
F11 -0.00046 -0.00065 0.00042
F12 0.00703 -0.00737 0.01463
F13 -0.00508 0.00007 -0.01193
F14 -0.00031 -0.00089 0.00131
F15 -0.00027 0.00079 0.00177
F16 -0.00058 0.00489 -0.00533
F17 0.03210 0.02843 -0.08099
F18 0.00190 -0.00275 -0.00832
F19 0.00046 0.00052 0.00134
F20 0.00253 0.00565 -0.00186
F21 0.00021 -0.00144 -0.00020
F22 -0.00382 -0.00004 0.00267
F23 0.00105 0.00009 0.00237
F24 0.00180 0.00022 0.00358
F25 -0.00056 -0.00027 0.00205
F26 -0.00033 -0.00053 0.00112
F27 -0.00068 -0.00045 0.00174
F28 -0.00049 0.00020 0.00229
F29 -0.00157 -0.00008 0.00376
F30 0.00198 -0.00002 0.00408
F31 0.00151 0.00072 0.00275
F32 -0.00053 -0.00023 0.00194
F33 -0.00057 -0.00004 0.00196
Mg1 -0.00671 -0.00965 0.02896
Mg2 0.00009 -0.00002 -0.00449
Mg3 0.00031 0.00034 -0.00386
In1 -0.00374 -0.00728 0.02771
In2 -0.00012 -0.00296 -0.00020
In3 0.00010 0.00037 -0.00730

F17 moved by -0.00139 -0.00010 -0.01493; energy -77380.383175
Sm1 0.00144 0.00103 0.01063
Sm2 0.00662 -0.00291 -0.02580
Sm3 0.00233 -0.00125 0.00724
Sc1 0.00044 0.00023 0.00843
Sc2 0.00435 -0.00260 0.00806
Sc3 -0.00019 -0.00059 0.00608
F1 -0.00185 -0.00200 -0.00688
F2 -0.00123 -0.00007 -0.00306
F3 -0.00116 -0.00134 0.00162
F4 0.01359 0.00933 -0.00201
F5 0.00077 0.00018 -0.00285
F6 0.00056 -0.00012 -0.00159
F7 0.00140 -0.00018 -0.00246
F8 -0.00483 0.00858 -0.00560
F9 -0.00252 0.00014 -0.00422
F10 0.00318 -0.00239 -0.00377
F11 0.00083 0.00018 -0.00283
F12 -0.00798 0.00907 -0.01534
F13 0.00353 -0.00025 0.00984
F14 -0.00021 0.00065 -0.00128
F15 0.00030 -0.00114 -0.00162
F16 0.00084 -0.00391 0.00493
F17 -0.03255 -0.03209 0.08141
F18 -0.00117 0.00348 0.00929
F19 -0.00007 -0.00032 -0.00125
F20 -0.00285 -0.00569 0.00077
F21 0.00097 0.00113 0.00080
F22 0.00409 -0.00097 -0.00340
F23 -0.00063 0.00011 -0.00218
F24 -0.00186 0.00044 -0.00329
F25 0.00037 -0.00012 -0.00161
F26 0.00112 0.00015 -0.00285
F27 0.00048 0.00026 -0.00198
F28 0.00071 -0.00055 -0.00145
F29 0.00156 -0.00004 -0.00332
F30 -0.00152 -0.00007 -0.00244
F31 -0.00101 0.00070 -0.00199
F32 0.00041 -0.00043 -0.00171
F33 0.00041 0.00034 -0.00194
Mg1 0.00881 0.01072 -0.02846
Mg2 0.00018 0.00014 0.00434
Mg3 -0.00005 0.00088 0.00424
In1 0.00277 0.00844 -0.02676
In2 0.00021 0.00264 -0.00019
In3 -0.00054 0.00025 0.00639

F18 moved by 0.01500 0.00000 0.00000; energy -77380.383266
Sm1 -0.00003 0.00114 0.00417
Sm2 0.00735 0.00203 -0.00759
Sm3 -0.00251 0.00007 0.00300
Sc1 0.00081 0.00026 0.00307
Sc2 -0.00192 -0.00014 0.00048
Sc3 -0.00040 -0.00063 0.00086
F1 -0.00242 -0.00027 -0.00185
F2 -0.00027 -0.00013 -0.00106
F3 0.00089 -0.00735 -0.01783
F4 -0.00017 0.00031 0.00115
F5 0.00027 0.00041 -0.00121
F6 0.00019 0.00004 -0.00019
F7 0.00011 -0.00017 -0.00014
F8 0.00056 0.00058 0.00228
F9 -0.00144 -0.00020 -0.00245
F10 0.00226 -0.00043 -0.00063
F11 0.00308 0.00204 -0.00544
F12 -0.00250 0.00195 0.00227
F13 0.02498 -0.00568 0.00433
F14 0.00023 0.00015 -0.00034
F15 0.00030 -0.00038 -0.00007
F16 0.00762 0.01063 -0.00512
F17 -0.00501 -0.00360 0.00178
F18 -0.06579 0.01762 0.03833
F19 -0.00037 0.00029 -0.00087
F20 0.00208 -0.00612 0.00494
F21 0.00405 -0.00036 -0.00276
F22 0.00108 -0.00080 -0.00125
F23 -0.00001 0.00010 -0.00049
F24 -0.00038 0.00025 -0.00073
F25 0.00003 -0.00018 -0.00027
F26 0.00087 0.00004 -0.00164
F27 0.00005 -0.00004 -0.00067
F28 0.00025 -0.00023 -0.00011
F29 0.00041 -0.00008 -0.00053
F30 -0.00024 -0.00005 -0.00005
F31 -0.00007 0.00073 -0.00024
F32 0.00007 -0.00035 -0.00037
F33 0.00003 0.00017 -0.00048
Mg1 0.01881 -0.01181 -0.01241
Mg2 0.00015 0.00009 0.00109
Mg3 0.00032 0.00054 0.00125
In1 0.01166 0.00028 -0.00545
In2 -0.00475 -0.00104 0.00192
In3 -0.00022 0.00033 0.00131

F18 moved by -0.01500 0.00000 0.00000; energy -77380.383259
Sm1 0.00069 -0.00008 0.00081
Sm2 -0.00782 -0.00189 0.01133
Sm3 0.00414 -0.00034 0.00265
Sc1 0.00089 0.00039 -0.00078
Sc2 0.00175 -0.00135 -0.00227
Sc3 -0.00049 -0.00061 -0.00303
F1 0.00044 -0.00036 -0.00078
F2 0.00028 -0.00009 0.00036
F3 -0.00075 0.00718 0.01673
F4 -0.00045 -0.00063 -0.00124
F5 0.00003 0.00047 -0.00050
F6 -0.00009 0.00020 0.00086
F7 -0.00084 -0.00016 0.00157
F8 -0.00129 -0.00103 -0.00385
F9 -0.00072 0.00013 -0.00079
F10 -0.00082 0.00030 -0.00141
F11 -0.00276 -0.00254 0.00311
F12 0.00179 -0.00047 -0.00247
F13 -0.02611 0.00521 -0.00631
F14 -0.00073 -0.00041 0.00037
F15 -0.00027 0.00004 0.00022
F16 -0.00726 -0.00946 0.00455
F17 0.00453 0.00204 -0.00223
F18 0.06567 -0.01465 -0.03694
F19 0.00075 -0.00008 0.00095
F20 -0.00229 0.00620 -0.00608
F21 -0.00285 0.00003 0.00329
F22 -0.00087 -0.00021 0.00054
F23 0.00044 0.00010 0.00069
F24 0.00033 0.00041 0.00105
F25 -0.00023 -0.00021 0.00072
F26 -0.00009 -0.00042 -0.00008
F27 -0.00025 -0.00015 0.00043
F28 -0.00003 -0.00012 0.00094
F29 -0.00043 -0.00005 0.00098
F30 0.00071 -0.00005 0.00170
F31 0.00057 0.00069 0.00100
F32 -0.00019 -0.00031 0.00061
F33 -0.00020 0.00013 0.00051
Mg1 -0.01709 0.01042 0.01293
Mg2 0.00012 0.00004 -0.00125
Mg3 -0.00006 0.00068 -0.00088
In1 -0.01270 0.00005 0.00641
In2 0.00483 0.00067 -0.00221
In3 -0.00022 0.00029 -0.00223

F18 moved by 0.00022 0.01500 0.00001; energy -77380.382413
Sm1 0.00046 0.00151 0.00511
Sm2 0.00120 0.01139 0.00995
Sm3 0.00147 -0.00314 -0.00238
Sc1 0.00048 0.00019 0.00063
Sc2 -0.00420 -0.00064 -0.00549
Sc3 -0.00037 -0.00063 -0.00053
F1 -0.00333 -0.00015 -0.00524
F2 -0.00031 -0.00012 -0.00086
F3 -0.01204 -0.00522 0.02349
F4 -0.00085 0.00694 0.00173
F5 0.00002 -0.00017 -0.00070
F6 0.00015 -0.00026 0.00017
F7 -0.00031 -0.00016 0.00064
F8 0.00367 0.00378 0.00498
F9 -0.00051 0.00044 -0.00038
F10 0.00062 -0.00335 -0.00214
F11 0.00335 0.00437 -0.00660
F12 0.00478 0.00466 0.01308
F13 -0.00556 0.00063 -0.00100
F14 -0.00010 -0.00207 -0.00085
F15 0.00026 0.00184 -0.00097
F16 0.01509 0.01031 -0.01059
F17 -0.00098 0.04280 -0.00348
F18 0.01505 -0.18076 -0.03882
F19 -0.00013 0.00018 -0.00125
F20 -0.01184 0.01161 -0.01610
F21 -0.00015 -0.00398 0.00103
F22 -0.00109 0.00384 0.00057
F23 0.00018 0.00009 0.00003
F24 0.00045 0.00038 0.00082
F25 -0.00008 -0.00031 0.00013
F26 0.00055 0.00082 -0.00072
F27 -0.00005 -0.00035 -0.00036
F28 0.00016 0.00007 0.00018
F29 -0.00010 -0.00009 0.00089
F30 0.00021 -0.00004 0.00075
F31 0.00011 0.00070 0.00005
F32 -0.00004 -0.00021 0.00002
F33 -0.00006 0.00047 -0.00018
Mg1 -0.00882 0.02136 0.00725
Mg2 0.00019 0.00011 0.00025
Mg3 0.00024 0.00064 0.00146
In1 -0.00008 0.07221 0.01605
In2 0.00252 -0.00001 0.00995
In3 -0.00018 0.00031 -0.00060

F18 moved by -0.00022 -0.01500 -0.00001; energy -77380.382429
Sm1 0.00020 -0.00045 -0.00010
Sm2 -0.00174 -0.01144 -0.00597
Sm3 0.00012 0.00293 0.00796
Sc1 0.00123 0.00046 0.00165
Sc2 0.00406 -0.00092 0.00363
Sc3 -0.00052 -0.00061 -0.00163
F1 0.00132 -0.00047 0.00257
F2 0.00031 -0.00009 0.00016
F3 0.01191 0.00465 -0.02455
F4 0.00013 -0.00713 -0.00173
F5 0.00028 0.00104 -0.00101
F6 -0.00005 0.00050 0.00049
F7 -0.00042 -0.00017 0.00080
F8 -0.00424 -0.00419 -0.00633
F9 -0.00164 -0.00052 -0.00285
F10 0.00081 0.00320 0.00005
F11 -0.00299 -0.00485 0.00424
F12 -0.00554 -0.00316 -0.01343
F13 0.00405 -0.00060 -0.00110
F14 -0.00040 0.00179 0.00088
F15 -0.00023 -0.00215 0.00109
F16 -0.01432 -0.00926 0.00979
F17 0.00061 -0.04595 0.00319
F18 -0.01544 0.17573 0.03865
F19 0.00051 0.00002 0.00132
F20 0.01118 -0.01137 0.01447
F21 0.00127 0.00362 -0.00038
F22 0.00129 -0.00478 -0.00127
F23 0.00025 0.00011 0.00017
F24 -0.00049 0.00028 -0.00050
F25 -0.00012 -0.00008 0.00032
F26 0.00024 -0.00119 -0.00100
F27 -0.00015 0.00015 0.00012
F28 0.00006 -0.00041 0.00066
F29 0.00008 -0.00003 -0.00043
F30 0.00026 -0.00006 0.00089
F31 0.00039 0.00072 0.00070
F32 -0.00008 -0.00045 0.00022
F33 -0.00011 -0.00016 0.00021
Mg1 0.01135 -0.02300 -0.00725
Mg2 0.00008 0.00002 -0.00040
Mg3 0.00002 0.00059 -0.00107
In1 -0.00080 -0.06235 -0.01279
In2 -0.00238 -0.00026 -0.01013
In3 -0.00026 0.00031 -0.00033

F18 moved by 0.00139 0.00010 0.01493; energy -77380.383067
Sm1 0.00016 0.00043 -0.00466
Sm2 -0.00511 -0.00122 0.02726
Sm3 0.00372 -0.00358 -0.00119
Sc1 0.00111 0.00037 -0.00640
Sc2 -0.00478 -0.00241 -0.00971
Sc3 -0.00071 -0.00060 -0.00826
F1 0.00007 -0.00123 0.00084
F2 0.00108 -0.00012 0.00219
F3 -0.01947 0.01644 0.03215
F4 0.00008 -0.00052 -0.00391
F5 -0.00045 0.00061 0.00102
F6 -0.00043 0.00025 0.00224
F7 -0.00215 -0.00014 0.00393
F8 0.00044 0.00162 -0.00205
F9 0.00043 0.00031 0.00148
F10 -0.00011 -0.00034 0.00023
F11 -0.00180 -0.00208 0.00313
F12 0.00620 0.01084 0.01462
F13 -0.00348 0.00058 -0.01160
F14 -0.00041 -0.00110 0.00168
F15 0.00008 0.00058 0.00139
F16 -0.00016 -0.00350 -0.00666
F17 0.00137 -0.00068 -0.00906
F18 0.03229 -0.03779 -0.09551
F19 0.00034 -0.00024 0.00124
F20 0.00262 -0.00852 -0.00192
F21 -0.00269 -0.00055 0.00228
F22 -0.00003 0.00070 -0.00104
F23 0.00105 0.00010 0.00236
F24 0.00175 0.00050 0.00349
F25 -0.00056 -0.00028 0.00205
F26 -0.00069 -0.00027 0.00159
F27 -0.00071 -0.00046 0.00179
F28 -0.00047 0.00019 0.00225
F29 -0.00154 -0.00005 0.00370
F30 0.00201 -0.00003 0.00412
F31 0.00152 0.00065 0.00277
F32 -0.00053 -0.00022 0.00192
F33 -0.00058 0.00009 0.00190
Mg1 -0.00627 0.00728 0.02407
Mg2 0.00011 0.00000 -0.00443
Mg3 0.00033 0.00083 -0.00394
In1 -0.00287 0.02080 0.02966
In2 -0.00080 0.00248 0.00022
In3 0.00011 0.00027 -0.00726

F18 moved by -0.00139 -0.00010 -0.01493; energy -77380.383055
Sm1 0.00050 0.00064 0.00967
Sm2 0.00438 0.00119 -0.02330
Sm3 -0.00205 0.00327 0.00684
Sc1 0.00059 0.00027 0.00868
Sc2 0.00473 0.00092 0.00795
Sc3 -0.00018 -0.00064 0.00611
F1 -0.00209 0.00058 -0.00351
F2 -0.00107 -0.00009 -0.00290
F3 0.01865 -0.01602 -0.03220
F4 -0.00070 0.00022 0.00378
F5 0.00076 0.00026 -0.00273
F6 0.00053 -0.00001 -0.00158
F7 0.00141 -0.00019 -0.00250
F8 -0.00115 -0.00205 0.00048
F9 -0.00258 -0.00039 -0.00472
F10 0.00156 0.00019 -0.00230
F11 0.00216 0.00161 -0.00550
F12 -0.00712 -0.00975 -0.01532
F13 0.00195 -0.00061 0.00951
F14 -0.00009 0.00086 -0.00164
F15 -0.00006 -0.00093 -0.00123
F16 0.00040 0.00440 0.00627
F17 -0.00184 -0.00086 0.00862
F18 -0.03071 0.03967 0.09579
F19 0.00006 0.00045 -0.00114
F20 -0.00294 0.00867 0.00086
F21 0.00393 0.00023 -0.00171
F22 0.00023 -0.00173 0.00037
F23 -0.00062 0.00010 -0.00216
F24 -0.00181 0.00015 -0.00319
F25 0.00037 -0.00012 -0.00160
F26 0.00147 -0.00010 -0.00331
F27 0.00051 0.00027 -0.00203
F28 0.00069 -0.00054 -0.00142
F29 0.00152 -0.00007 -0.00327
F30 -0.00155 -0.00007 -0.00248
F31 -0.00102 0.00077 -0.00201
F32 0.00041 -0.00044 -0.00169
F33 0.00042 0.00022 -0.00188
Mg1 0.00816 -0.00843 -0.02311
Mg2 0.00016 0.00013 0.00428
Mg3 -0.00008 0.00039 0.00432
In1 0.00184 -0.01990 -0.02886
In2 0.00089 -0.00286 -0.00063
In3 -0.00055 0.00035 0.00635

F19 moved by 0.01500 0.00000 0.00000; energy -77380.382409
Sm1 0.00024 0.00045 -0.00044
Sm2 -0.00048 0.00040 -0.00106
Sm3 0.00055 -0.00015 -0.00024
Sc1 0.00086 0.00034 -0.00211
Sc2 -0.00620 -0.00081 0.00772
Sc3 0.00287 -0.00073 -0.00373
F1 -0.00042 -0.00030 -0.00011
F2 0.00045 -0.00012 0.00065
F3 -0.00029 -0.00005 0.00013
F4 -0.00035 -0.00021 0.00060
F5 -0.00015 0.00048 0.00003
F6 -0.00015 0.00021 0.00109
F7 -0.00119 -0.00015 0.00204
F8 0.00015 -0.00013 0.00069
F9 -0.00040 -0.00004 -0.00037
F10 0.00052 -0.00006 -0.00015
F11 -0.00012 -0.00023 -0.00028
F12 -0.00048 0.00055 -0.00139
F13 -0.00002 -0.00010 0.00047
F14 0.02038 0.00024 -0.00584
F15 0.02368 0.00046 -0.00630
F16 -0.00396 0.00015 0.00794
F17 -0.00077 -0.00056 0.00011
F18 -0.00020 0.00013 0.00068
F19 -0.18040 0.00224 -0.12403
F20 0.00225 0.00003 -0.00341
F21 0.00143 -0.01056 0.00185
F22 0.00173 0.00961 0.00184
F23 0.00073 0.00007 0.00081
F24 -0.00169 0.00036 -0.00263
F25 -0.00072 0.00018 0.00092
F26 0.00003 -0.00024 0.00007
F27 -0.00224 0.00369 0.00560
F28 -0.00207 -0.00377 0.00687
F29 0.00223 -0.00011 -0.00252
F30 0.00101 -0.00001 0.00249
F31 0.00278 0.00070 -0.00040
F32 -0.00075 -0.00070 0.00074
F33 -0.00028 0.00008 0.00078
Mg1 0.00403 -0.00025 -0.00031
Mg2 0.00012 0.00004 -0.00162
Mg3 0.03072 0.00259 0.02732
In1 0.00237 0.00028 -0.00050
In2 0.10337 -0.00446 0.08595
In3 0.00090 0.00047 0.00002

F19 moved by -0.01500 0.00000 0.00000; energy -77380.382421
Sm1 0.00041 0.00061 0.00544
Sm2 0.00047 0.00020 0.00428
Sm3 0.00108 -0.00012 0.00586
Sc1 0.00085 0.00030 0.00439
Sc2 0.00615 -0.00071 -0.00954
Sc3 -0.00370 -0.00051 0.00153
F1 -0.00160 -0.00033 -0.00255
F2 -0.00044 -0.00009 -0.00136
F3 0.00018 -0.00018 -0.00128
F4 -0.00029 -0.00006 -0.00068
F5 0.00045 0.00040 -0.00174
F6 0.00024 0.00003 -0.00042
F7 0.00045 -0.00018 -0.00061
F8 -0.00083 -0.00031 -0.00221
F9 -0.00175 -0.00004 -0.00287
F10 0.00093 -0.00009 -0.00191
F11 0.00048 -0.00023 -0.00210
F12 -0.00027 0.00089 0.00112
F13 -0.00141 -0.00001 -0.00251
F14 -0.02099 -0.00084 0.00580
F15 -0.02376 -0.00042 0.00636
F16 0.00424 0.00079 -0.00842
F17 0.00030 -0.00116 -0.00052
F18 0.00091 0.00076 0.00029
F19 0.17715 -0.00149 0.12048
F20 -0.00262 0.00001 0.00226
F21 -0.00038 0.01014 -0.00124
F22 -0.00162 -0.01049 -0.00249
F23 -0.00030 0.00013 -0.00062
F24 0.00160 0.00030 0.00291
F25 0.00052 -0.00058 -0.00047
F26 0.00076 -0.00013 -0.00179
F27 0.00210 -0.00382 -0.00575
F28 0.00236 0.00337 -0.00595
F29 -0.00221 -0.00001 0.00292
F30 -0.00054 -0.00009 -0.00084
F31 -0.00234 0.00072 0.00109
F32 0.00063 0.00004 -0.00050
F33 0.00011 0.00023 -0.00075
Mg1 -0.00293 -0.00001 0.00177
Mg2 0.00015 0.00008 0.00147
Mg3 -0.03390 -0.00159 -0.03015
In1 -0.00339 0.00060 0.00158
In2 -0.09581 0.00376 -0.07940
In3 -0.00136 0.00015 -0.00093

F19 moved by 0.00022 0.01500 0.00001; energy -77380.383528
Sm1 0.00033 0.00049 0.00246
Sm2 0.00004 -0.00007 0.00153
Sm3 0.00081 -0.00009 0.00273
Sc1 0.00086 0.00042 0.00105
Sc2 0.00035 -0.01375 -0.00110
Sc3 -0.00040 0.00308 -0.00149
F1 -0.00100 -0.00030 -0.00131
F2 0.00001 -0.00005 -0.00035
F3 -0.00003 -0.00015 -0.00062
F4 -0.00035 -0.00019 0.00005
F5 0.00014 0.00044 -0.00083
F6 0.00003 0.00014 0.00037
F7 -0.00041 -0.00020 0.00078
F8 -0.00033 -0.00027 -0.00075
F9 -0.00106 -0.00005 -0.00159
F10 0.00071 -0.00006 -0.00102
F11 0.00018 -0.00022 -0.00118
F12 -0.00063 0.00314 -0.00010
F13 -0.00077 0.00062 -0.00118
F14 0.00311 0.00163 -0.00012
F15 -0.00201 0.00083 0.00003
F16 0.00024 -0.00099 -0.00056
F17 -0.00042 -0.00080 0.00024
F18 0.00053 0.00052 0.00012
F19 -0.00040 -0.03047 0.00014
F20 -0.00011 -0.00128 -0.00051
F21 -0.00471 0.01035 -0.00546
F22 0.00506 0.00820 0.00500
F23 0.00024 0.00058 0.00010
F24 0.00014 0.00339 -0.00010
F25 -0.00051 0.00012 0.00068
F26 0.00039 -0.00020 -0.00084
F27 0.00054 0.00203 0.00851
F28 -0.00058 0.00058 -0.00750
F29 -0.00004 0.00182 0.00010
F30 0.00028 -0.00041 0.00089
F31 0.00031 -0.00059 0.00059
F32 0.00030 -0.00018 -0.00031
F33 -0.00007 0.00015 -0.00001
Mg1 0.00040 -0.00479 0.00082
Mg2 0.00014 -0.00028 -0.00006
Mg3 0.00325 0.01100 0.00281
In1 -0.00060 0.00138 0.00050
In2 -0.00370 0.01003 -0.00268
In3 -0.00019 -0.00554 0.00014

F19 moved by -0.00022 -0.01500 -0.00001; energy -77380.383525
Sm1 0.00033 0.00058 0.00255
Sm2 -0.00005 0.00068 0.00168
Sm3 0.00082 -0.00019 0.00289
Sc1 0.00085 0.00023 0.00124
Sc2 -0.00050 0.01225 -0.00068
Sc3 -0.00050 -0.00432 -0.00070
F1 -0.00101 -0.00033 -0.00136
F2 0.00000 -0.00016 -0.00036
F3 -0.00008 -0.00008 -0.00054
F4 -0.00030 -0.00009 -0.00013
F5 0.00016 0.00044 -0.00088
F6 0.00007 0.00011 0.00029
F7 -0.00033 -0.00012 0.00065
F8 -0.00036 -0.00017 -0.00078
F9 -0.00110 -0.00003 -0.00165
F10 0.00074 -0.00008 -0.00104
F11 0.00019 -0.00024 -0.00121
F12 -0.00016 -0.00170 -0.00018
F13 -0.00067 -0.00073 -0.00084
F14 -0.00367 -0.00184 0.00016
F15 0.00201 -0.00123 0.00013
F16 0.00011 0.00194 -0.00002
F17 -0.00005 -0.00092 -0.00065
F18 0.00018 0.00037 0.00085
F19 0.00128 0.03054 0.00028
F20 -0.00020 0.00133 -0.00066
F21 0.00604 -0.01083 0.00621
F22 -0.00474 -0.00911 -0.00556
F23 0.00018 -0.00038 0.00009
F24 -0.00018 -0.00272 0.00038
F25 0.00032 -0.00051 -0.00023
F26 0.00040 -0.00017 -0.00088
F27 -0.00075 -0.00220 -0.00884
F28 0.00079 -0.00097 0.00829
F29 0.00002 -0.00194 0.00033
F30 0.00019 0.00031 0.00075
F31 0.00019 0.00202 0.00019
F32 -0.00042 -0.00048 0.00055
F33 -0.00009 0.00016 0.00003
Mg1 0.00071 0.00453 0.00060
Mg2 0.00013 0.00041 -0.00008
Mg3 -0.00260 -0.00968 -0.00213
In1 -0.00041 -0.00050 0.00060
In2 0.00275 -0.01026 0.00162
In3 -0.00024 0.00616 -0.00100

F19 moved by 0.00139 0.00010 0.01493; energy -77380.382637
Sm1 0.00009 0.00031 -0.00558
Sm2 -0.00021 0.00044 -0.00552
Sm3 0.00033 -0.00013 -0.00570
Sc1 0.00106 0.00038 -0.00792
Sc2 -0.00365 -0.00059 0.01981
Sc3 0.00343 -0.00097 -0.01386
F1 0.00058 -0.00027 0.00198
F2 0.00124 -0.00015 0.00243
F3 -0.00082 -0.00006 0.00167
F4 -0.00080 0.00007 0.00232
F5 -0.00068 0.00054 0.00159
F6 -0.00051 0.00040 0.00240
F7 -0.00263 -0.00013 0.00467
F8 0.00108 -0.00007 0.00284
F9 0.00079 -0.00003 0.00186
F10 0.00011 -0.00006 0.00130
F11 -0.00068 -0.00019 0.00137
F12 -0.00271 0.00092 -0.00386
F13 0.00050 -0.00025 0.00120
F14 0.00767 -0.00091 -0.00925
F15 0.00866 0.00059 -0.00992
F16 -0.00300 -0.00020 0.01299
F17 -0.00115 0.00029 0.00119
F18 -0.00061 -0.00086 0.00177
F19 -0.13941 0.00208 -0.13690
F20 -0.00221 -0.00003 -0.00045
F21 0.00493 -0.01235 -0.00098
F22 0.00498 0.01131 -0.00069
F23 0.00136 0.00006 0.00180
F24 -0.00403 0.00012 -0.00636
F25 -0.00121 0.00086 0.00201
F26 -0.00062 -0.00033 0.00171
F27 0.00131 0.01010 0.01322
F28 0.00171 -0.00969 0.01531
F29 0.00433 -0.00017 -0.00638
F30 0.00248 0.00005 0.00530
F31 0.00009 0.00087 0.00164
F32 -0.00126 -0.00144 0.00179
F33 -0.00064 -0.00009 0.00210
Mg1 0.00316 -0.00023 -0.00025
Mg2 0.00023 0.00003 -0.00436
Mg3 0.02611 0.00243 0.03769
In1 0.00353 0.00019 -0.00819
In2 0.08679 -0.00355 0.08103
In3 0.00036 0.00074 0.00115

F19 moved by -0.00139 -0.00010 -0.01493; energy -77380.382639
Sm1 0.00057 0.00076 0.01060
Sm2 0.00020 0.00017 0.00877
Sm3 0.00130 -0.00014 0.01134
Sc1 0.00065 0.00027 0.01022
Sc2 0.00352 -0.00092 -0.02160
Sc3 -0.00439 -0.00027 0.01174
F1 -0.00260 -0.00036 -0.00465
F2 -0.00123 -0.00007 -0.00314
F3 0.00071 -0.00018 -0.00282
F4 0.00016 -0.00033 -0.00240
F5 0.00099 0.00033 -0.00331
F6 0.00061 -0.00016 -0.00174
F7 0.00190 -0.00019 -0.00325
F8 -0.00177 -0.00036 -0.00436
F9 -0.00295 -0.00004 -0.00510
F10 0.00134 -0.00009 -0.00337
F11 0.00104 -0.00027 -0.00376
F12 0.00193 0.00051 0.00355
F13 -0.00194 0.00014 -0.00325
F14 -0.00811 0.00070 0.00928
F15 -0.00858 -0.00097 0.01006
F16 0.00331 0.00113 -0.01325
F17 0.00067 -0.00199 -0.00161
F18 0.00131 0.00173 -0.00082
F19 0.13712 -0.00146 0.13659
F20 0.00181 0.00007 -0.00080
F21 -0.00373 0.01188 0.00151
F22 -0.00474 -0.01214 -0.00002
F23 -0.00094 0.00014 -0.00160
F24 0.00400 0.00054 0.00673
F25 0.00102 -0.00126 -0.00156
F26 0.00142 -0.00004 -0.00344
F27 -0.00159 -0.01059 -0.01381
F28 -0.00159 0.00963 -0.01491
F29 -0.00438 0.00004 0.00688
F30 -0.00201 -0.00015 -0.00367
F31 0.00042 0.00055 -0.00086
F32 0.00116 0.00079 -0.00156
F33 0.00047 0.00040 -0.00209
Mg1 -0.00206 -0.00003 0.00177
Mg2 0.00004 0.00010 0.00421
Mg3 -0.02893 -0.00138 -0.03925
In1 -0.00447 0.00068 0.00929
In2 -0.08079 0.00296 -0.07843
In3 -0.00082 -0.00013 -0.00216

F20 moved by 0.01500 0.00000 0.00000; energy -77380.382683
Sm1 0.00017 0.00038 -0.00159
Sm2 0.00408 -0.00003 -0.00003
Sm3 0.00129 -0.00006 -0.00135
Sc1 0.00103 0.00036 -0.00330
Sc2 0.00346 -0.00054 0.00025
Sc3 -0.00093 -0.00062 -0.00536
F1 -0.00037 -0.00027 0.00018
F2 0.00064 -0.00012 0.00112
F3 -0.00129 -0.00088 0.00184
F4 -0.00528 0.00205 0.00192
F5 -0.00027 0.00043 0.00036
F6 -0.00024 0.00020 0.00143
F7 -0.00141 -0.00015 0.00262
F8 0.00061 -0.00059 -0.00042
F9 -0.00013 0.00000 0.00017
F10 0.00025 -0.00014 -0.00018
F11 -0.00031 -0.00009 0.00025
F12 -0.00280 0.00105 -0.00407
F13 -0.00101 0.00018 -0.00392
F14 -0.00407 0.00516 0.00567
F15 -0.00365 -0.00522 0.00599
F16 0.04629 0.00044 -0.02023
F17 0.00266 0.00796 0.00219
F18 0.00248 -0.01115 0.00316
F19 0.00266 0.00011 -0.00221
F20 -0.14199 0.00131 -0.10739
F21 0.00422 0.00477 -0.00085
F22 0.00502 -0.00855 -0.00115
F23 0.00067 0.00010 0.00136
F24 0.00061 0.00028 0.00135
F25 -0.00033 -0.00018 0.00126
F26 -0.00013 -0.00022 0.00044
F27 -0.00055 -0.00027 0.00087
F28 -0.00036 0.00000 0.00139
F29 -0.00112 -0.00002 0.00167
F30 0.00130 -0.00003 0.00277
F31 0.00127 0.00071 0.00219
F32 -0.00029 -0.00034 0.00114
F33 -0.00037 0.00011 0.00111
Mg1 -0.00546 0.00029 0.01028
Mg2 0.00013 0.00003 -0.00258
Mg3 0.00245 0.00061 -0.00179
In1 0.02195 -0.00096 0.04822
In2 0.06918 0.00360 0.05913
In3 0.00000 0.00031 -0.00393

F20 moved by -0.01500 0.00000 0.00000; energy -77380.382661
Sm1 0.00049 0.00069 0.00661
Sm2 -0.00408 0.00066 0.00325
Sm3 0.00031 -0.00023 0.00701
Sc1 0.00067 0.00029 0.00561
Sc2 -0.00365 -0.00096 -0.00203
Sc3 0.00004 -0.00062 0.00323
F1 -0.00165 -0.00036 -0.00284
F2 -0.00063 -0.00009 -0.00183
F3 0.00118 0.00066 -0.00300
F4 0.00465 -0.00236 -0.00210
F5 0.00058 0.00044 -0.00208
F6 0.00034 0.00005 -0.00077
F7 0.00068 -0.00018 -0.00120
F8 -0.00131 0.00015 -0.00108
F9 -0.00203 -0.00007 -0.00342
F10 0.00120 -0.00001 -0.00188
F11 0.00068 -0.00038 -0.00266
F12 0.00201 0.00038 0.00380
F13 -0.00041 -0.00030 0.00190
F14 0.00367 -0.00545 -0.00564
F15 0.00378 0.00492 -0.00585
F16 -0.04626 0.00044 0.02015
F17 -0.00318 -0.00954 -0.00255
F18 -0.00189 0.01194 -0.00217
F19 -0.00221 0.00009 0.00227
F20 0.14694 -0.00082 0.10849
F21 -0.00307 -0.00524 0.00142
F22 -0.00486 0.00775 0.00044
F23 -0.00024 0.00010 -0.00116
F24 -0.00066 0.00038 -0.00105
F25 0.00014 -0.00021 -0.00081
F26 0.00092 -0.00015 -0.00217
F27 0.00035 0.00008 -0.00112
F28 0.00058 -0.00035 -0.00056
F29 0.00110 -0.00011 -0.00124
F30 -0.00083 -0.00007 -0.00114
F31 -0.00078 0.00071 -0.00144
F32 0.00017 -0.00032 -0.00091
F33 0.00021 0.00020 -0.00109
Mg1 0.00660 -0.00055 -0.00887
Mg2 0.00014 0.00010 0.00244
Mg3 -0.00217 0.00061 0.00217
In1 -0.02188 0.00175 -0.04453
In2 -0.07514 -0.00429 -0.06466
In3 -0.00044 0.00030 0.00304

F20 moved by 0.00022 0.01500 0.00001; energy -77380.383550
Sm1 0.00035 0.00039 0.00249
Sm2 -0.00021 -0.00558 0.00208
Sm3 0.00078 0.00105 0.00230
Sc1 0.00087 0.00034 0.00106
Sc2 0.00019 -0.00910 0.00016
Sc3 -0.00048 -0.00042 -0.00120
F1 -0.00106 -0.00007 -0.00129
F2 0.00001 -0.00010 -0.00033
F3 0.00055 -0.00047 -0.00195
F4 -0.00106 -0.00051 0.00431
F5 0.00010 0.00036 -0.00078
F6 0.00003 0.00013 0.00035
F7 -0.00039 -0.00017 0.00076
F8 -0.00032 -0.00082 -0.00072
F9 -0.00103 -0.00011 -0.00160
F10 0.00069 0.00000 -0.00122
F11 0.00017 0.00011 -0.00110
F12 -0.00040 0.00470 -0.00064
F13 -0.00081 0.00212 -0.00126
F14 0.00053 0.00195 0.00627
F15 -0.00096 0.00052 -0.00506
F16 0.00216 -0.00412 -0.00106
F17 0.00359 0.00621 0.00520
F18 -0.00568 0.01175 -0.00749
F19 0.00023 -0.00120 -0.00003
F20 -0.00155 -0.02740 -0.00055
F21 0.00212 0.00337 0.00158
F22 -0.00306 0.00354 -0.00256
F23 0.00022 0.00013 0.00011
F24 -0.00010 0.00086 0.00004
F25 -0.00011 -0.00017 0.00026
F26 0.00038 -0.00019 -0.00084
F27 -0.00022 -0.00012 0.00005
F28 0.00019 -0.00023 0.00031
F29 -0.00001 0.00055 0.00017
F30 0.00026 -0.00006 0.00087
F31 0.00031 0.00033 0.00049
F32 -0.00006 -0.00033 0.00010
F33 -0.00008 0.00016 0.00003
Mg1 0.00087 -0.00749 0.00009
Mg2 0.00013 0.00004 -0.00011
Mg3 0.00027 0.00288 -0.00001
In1 -0.00296 0.00891 -0.00244
In2 0.00577 0.00828 0.00357
In3 -0.00019 -0.00001 -0.00045

F20 moved by -0.00022 -0.01500 -0.00001; energy -77380.383550
Sm1 0.00031 0.00068 0.00252
Sm2 0.00020 0.00620 0.00107
Sm3 0.00085 -0.00133 0.00334
Sc1 0.00083 0.00030 0.00124
Sc2 -0.00028 0.00759 -0.00187
Sc3 -0.00041 -0.00082 -0.00095
F1 -0.00096 -0.00056 -0.00137
F2 -0.00001 -0.00011 -0.00038
F3 -0.00066 0.00025 0.00079
F4 0.00043 0.00018 -0.00440
F5 0.00020 0.00052 -0.00093
F6 0.00006 0.00012 0.00031
F7 -0.00034 -0.00016 0.00067
F8 -0.00037 0.00038 -0.00082
F9 -0.00113 0.00003 -0.00164
F10 0.00076 -0.00014 -0.00084
F11 0.00019 -0.00058 -0.00129
F12 -0.00038 -0.00324 0.00032
F13 -0.00062 -0.00224 -0.00076
F14 -0.00106 -0.00218 -0.00632
F15 0.00097 -0.00089 0.00517
F16 -0.00177 0.00509 0.00050
F17 -0.00396 -0.00786 -0.00547
F18 0.00658 -0.01106 0.00870
F19 0.00015 0.00141 0.00012
F20 0.00068 0.02729 -0.00048
F21 -0.00098 -0.00368 -0.00102
F22 0.00318 -0.00452 0.00182
F23 0.00021 0.00007 0.00008
F24 0.00004 -0.00020 0.00026
F25 -0.00009 -0.00022 0.00018
F26 0.00041 -0.00018 -0.00088
F27 0.00002 -0.00008 -0.00029
F28 0.00003 -0.00012 0.00052
F29 -0.00001 -0.00068 0.00026
F30 0.00021 -0.00003 0.00077
F31 0.00019 0.00109 0.00027
F32 -0.00006 -0.00033 0.00013
F33 -0.00008 0.00015 -0.00001
Mg1 0.00020 0.00723 0.00136
Mg2 0.00014 0.00009 -0.00003
Mg3 -0.00001 -0.00166 0.00038
In1 0.00148 -0.00793 0.00273
In2 -0.00484 -0.00847 -0.00335
In3 -0.00025 0.00063 -0.00045

F20 moved by 0.00139 0.00010 0.01493; energy -77380.382370
Sm1 0.00020 0.00014 -0.00733
Sm2 0.00344 -0.00214 -0.00024
Sm3 0.00260 0.00111 -0.00955
Sc1 0.00132 0.00040 -0.00991
Sc2 0.00010 -0.00025 0.00390
Sc3 -0.00142 -0.00064 -0.01201
F1 0.00055 -0.00015 0.00188
F2 0.00154 -0.00014 0.00324
F3 -0.00155 -0.00257 0.00421
F4 -0.00748 0.00853 0.01472
F5 -0.00099 0.00029 0.00229
F6 -0.00069 0.00029 0.00303
F7 -0.00296 -0.00013 0.00545
F8 0.00105 -0.00058 0.00073
F9 0.00135 0.00001 0.00286
F10 -0.00033 -0.00058 0.00097
F11 -0.00115 0.00086 0.00256
F12 -0.00389 0.00032 -0.00703
F13 -0.00195 0.00009 -0.00642
F14 -0.00053 0.01151 0.01265
F15 -0.00017 -0.01107 0.01325
F16 0.01888 0.00023 -0.02353
F17 0.00487 0.01055 -0.00182
F18 0.00603 -0.01597 -0.00119
F19 -0.00237 0.00021 0.00030
F20 -0.12166 0.00180 -0.17451
F21 0.00475 0.00455 -0.00457
F22 0.00507 -0.00751 -0.00572
F23 0.00134 0.00009 0.00315
F24 0.00131 0.00017 0.00226
F25 -0.00070 -0.00008 0.00275
F26 -0.00096 -0.00019 0.00240
F27 -0.00116 -0.00013 0.00267
F28 -0.00097 -0.00011 0.00318
F29 -0.00198 0.00000 0.00315
F30 0.00288 0.00000 0.00569
F31 0.00264 0.00072 0.00480
F32 -0.00067 -0.00043 0.00262
F33 -0.00080 0.00006 0.00271
Mg1 -0.00420 0.00063 0.01972
Mg2 0.00013 -0.00002 -0.00622
Mg3 0.00313 0.00040 -0.00889
In1 0.04610 -0.00292 0.10040
In2 0.04896 0.00232 0.06001
In3 0.00041 0.00036 -0.00866

F20 moved by -0.00139 -0.00010 -0.01493; energy -77380.382413
Sm1 0.00046 0.00093 0.01233
Sm2 -0.00343 0.00272 0.00356
Sm3 -0.00093 -0.00137 0.01514
Sc1 0.00039 0.00025 0.01219
Sc2 -0.00022 -0.00126 -0.00585
Sc3 0.00054 -0.00060 0.00985
F1 -0.00257 -0.00048 -0.00455
F2 -0.00153 -0.00008 -0.00395
F3 0.00141 0.00228 -0.00529
F4 0.00663 -0.00857 -0.01446
F5 0.00129 0.00058 -0.00399
F6 0.00078 -0.00005 -0.00236
F7 0.00222 -0.00020 -0.00402
F8 -0.00178 0.00011 -0.00233
F9 -0.00350 -0.00008 -0.00609
F10 0.00177 0.00043 -0.00304
F11 0.00151 -0.00131 -0.00494
F12 0.00313 0.00110 0.00678
F13 0.00050 -0.00019 0.00433
F14 0.00001 -0.01205 -0.01293
F15 0.00018 0.01101 -0.01345
F16 -0.01822 0.00072 0.02276
F17 -0.00527 -0.01206 0.00134
F18 -0.00527 0.01661 0.00203
F19 0.00283 -0.00001 -0.00016
F20 0.12013 -0.00132 0.16839
F21 -0.00361 -0.00491 0.00521
F22 -0.00488 0.00655 0.00510
F23 -0.00091 0.00011 -0.00295
F24 -0.00136 0.00049 -0.00193
F25 0.00050 -0.00031 -0.00230
F26 0.00175 -0.00018 -0.00411
F27 0.00096 -0.00007 -0.00291
F28 0.00119 -0.00024 -0.00234
F29 0.00196 -0.00012 -0.00269
F30 -0.00240 -0.00009 -0.00404
F31 -0.00215 0.00070 -0.00405
F32 0.00054 -0.00023 -0.00239
F33 0.00064 0.00025 -0.00268
Mg1 0.00529 -0.00088 -0.01821
Mg2 0.00014 0.00015 0.00606
Mg3 -0.00292 0.00082 0.00927
In1 -0.04163 0.00349 -0.09145
In2 -0.05330 -0.00288 -0.06263
In3 -0.00086 0.00026 0.00772

F21 moved by 0.01500 0.00000 0.00000; energy -77380.383127
Sm1 0.00042 0.00059 0.00475
Sm2 -0.00056 -0.00046 0.00355
Sm3 0.00091 0.00001 0.00484
Sc1 0.00073 0.00030 0.00342
Sc2 0.02158 -0.00977 -0.01766
Sc3 0.00014 -0.00075 0.00082
F1 -0.00150 -0.00028 -0.00233
F2 -0.00034 -0.00010 -0.00113
F3 0.00032 -0.00044 -0.00142
F4 -0.00025 0.00006 -0.00022
F5 0.00036 0.00041 -0.00149
F6 0.00020 0.00009 -0.00026
F7 0.00015 -0.00017 -0.00026
F8 -0.00069 -0.00028 -0.00153
F9 -0.00155 -0.00004 -0.00251
F10 0.00089 -0.00011 -0.00168
F11 0.00045 -0.00014 -0.00192
F12 0.01981 0.00319 0.00568
F13 -0.00399 -0.00019 -0.00038
F14 0.02442 0.01507 -0.02513
F15 -0.00045 -0.00276 0.00114
F16 -0.00226 -0.00420 -0.00228
F17 0.00059 0.00015 -0.00066
F18 0.00379 -0.00030 -0.00311
F19 0.00116 -0.00528 0.00436
F20 0.00347 0.00153 0.00326
F21 -0.08459 -0.01866 0.05028
F22 -0.00679 0.00183 0.00222
F23 -0.00006 0.00008 -0.00077
F24 -0.00316 0.00108 0.00056
F25 -0.00002 -0.00021 -0.00027
F26 0.00066 -0.00015 -0.00153
F27 0.00058 0.00037 -0.00038
F28 0.00047 -0.00060 0.00041
F29 0.00466 0.00041 -0.00456
F30 -0.00031 -0.00005 -0.00015
F31 -0.00073 0.00112 -0.00098
F32 0.00000 -0.00033 -0.00033
F33 0.00007 0.00017 -0.00058
Mg1 0.01222 0.00341 -0.00738
Mg2 0.00021 0.00011 0.00127
Mg3 -0.00404 -0.00153 0.00096
In1 -0.00314 0.00259 0.00105
In2 0.01784 0.01380 -0.00886
In3 -0.00164 0.00045 0.00117

F21 moved by -0.01500 0.00000 0.00000; energy -77380.383114
Sm1 0.00024 0.00048 0.00028
Sm2 0.00059 0.00107 -0.00032
Sm3 0.00073 -0.00028 0.00080
Sc1 0.00097 0.00035 -0.00111
Sc2 -0.02054 0.00706 0.01471
Sc3 -0.00103 -0.00050 -0.00296
F1 -0.00052 -0.00035 -0.00035
F2 0.00034 -0.00011 0.00042
F3 -0.00043 0.00021 0.00027
F4 -0.00040 -0.00033 0.00014
F5 -0.00006 0.00047 -0.00023
F6 -0.00010 0.00016 0.00091
F7 -0.00088 -0.00016 0.00168
F8 0.00000 -0.00016 -0.00001
F9 -0.00061 -0.00003 -0.00074
F10 0.00056 -0.00004 -0.00039
F11 -0.00008 -0.00033 -0.00047
F12 -0.02073 -0.00198 -0.00598
F13 0.00251 0.00013 -0.00178
F14 -0.02438 -0.01483 0.02435
F15 0.00046 0.00234 -0.00098
F16 0.00271 0.00507 0.00164
F17 -0.00106 -0.00189 0.00027
F18 -0.00312 0.00121 0.00417
F19 -0.00064 0.00550 -0.00424
F20 -0.00382 -0.00147 -0.00443
F21 0.08483 0.01973 -0.04841
F22 0.00696 -0.00261 -0.00288
F23 0.00048 0.00012 0.00096
F24 0.00308 -0.00038 -0.00021
F25 -0.00017 -0.00019 0.00072
F26 0.00013 -0.00022 -0.00020
F27 -0.00077 -0.00056 0.00014
F28 -0.00025 0.00025 0.00043
F29 -0.00463 -0.00054 0.00495
F30 0.00077 -0.00005 0.00178
F31 0.00122 0.00031 0.00173
F32 -0.00012 -0.00033 0.00056
F33 -0.00023 0.00013 0.00059
Mg1 -0.01169 -0.00451 0.00967
Mg2 0.00006 0.00002 -0.00140
Mg3 0.00426 0.00273 -0.00058
In1 0.00210 -0.00175 0.00003
In2 -0.01786 -0.01392 0.00849
In3 0.00118 0.00017 -0.00206

F21 moved by 0.00022 0.01500 0.00001; energy -77380.382571
Sm1 0.00036 0.00050 0.00178
Sm2 0.00214 0.00016 0.00419
Sm3 0.00042 0.00003 0.00097
Sc1 0.00089 0.00033 0.00028
Sc2 -0.00105 0.02527 -0.00430
Sc3 -0.00012 -0.00086 -0.00003
F1 -0.00123 -0.00018 -0.00160
F2 0.00013 -0.00011 0.00000
F3 -0.00034 -0.00082 -0.00013
F4 -0.00042 0.00100 0.00079
F5 0.00005 0.00032 -0.00058
F6 -0.00002 0.00002 0.00061
F7 -0.00051 -0.00016 0.00090
F8 0.00013 0.00011 0.00115
F9 -0.00081 -0.00003 -0.00111
F10 0.00069 -0.00053 -0.00112
F11 0.00018 0.00011 -0.00104
F12 0.00017 0.00163 -0.00217
F13 -0.00332 0.00021 -0.01114
F14 0.01962 -0.00612 -0.01792
F15 -0.00076 0.00796 0.00043
F16 -0.00815 0.01365 0.01768
F17 0.00026 0.00272 -0.00157
F18 0.00023 -0.00339 0.00005
F19 -0.01033 0.01085 -0.01135
F20 0.00499 0.00350 0.00380
F21 -0.02056 -0.15799 0.01984
F22 -0.00302 0.05113 -0.00151
F23 0.00045 0.00006 0.00091
F24 0.00295 0.00144 0.00924
F25 -0.00017 -0.00087 0.00063
F26 0.00028 -0.00008 -0.00053
F27 0.00018 -0.00203 -0.00127
F28 0.00017 0.00177 -0.00054
F29 -0.00527 -0.00212 0.00770
F30 0.00030 -0.00004 0.00095
F31 -0.00023 0.00112 -0.00084
F32 -0.00013 0.00038 0.00064
F33 -0.00015 0.00027 0.00029
Mg1 0.00860 0.02102 -0.00495
Mg2 0.00006 0.00007 -0.00092
Mg3 0.00231 -0.00203 0.00567
In1 0.00340 -0.00033 -0.00647
In2 0.00826 0.03147 -0.00238
In3 -0.00056 0.00063 -0.00506

F21 moved by -0.00022 -0.01500 -0.00001; energy -77380.382587
Sm1 0.00030 0.00057 0.00324
Sm2 -0.00210 0.00040 -0.00089
Sm3 0.00121 -0.00030 0.00465
Sc1 0.00082 0.00031 0.00202
Sc2 0.00210 -0.02798 0.00141
Sc3 -0.00077 -0.00037 -0.00210
F1 -0.00080 -0.00045 -0.00108
F2 -0.00012 -0.00011 -0.00072
F3 0.00023 0.00056 -0.00103
F4 -0.00023 -0.00126 -0.00086
F5 0.00026 0.00056 -0.00114
F6 0.00011 0.00023 0.00005
F7 -0.00022 -0.00017 0.00052
F8 -0.00081 -0.00054 -0.00264
F9 -0.00135 -0.00005 -0.00213
F10 0.00076 0.00038 -0.00095
F11 0.00019 -0.00056 -0.00136
F12 -0.00090 -0.00010 0.00195
F13 0.00183 -0.00021 0.00899
F14 -0.02001 0.00550 0.01785
F15 0.00083 -0.00822 -0.00032
F16 0.00824 -0.01248 -0.01762
F17 -0.00074 -0.00437 0.00116
F18 0.00052 0.00422 0.00086
F19 0.01034 -0.01048 0.01107
F20 -0.00513 -0.00344 -0.00483
F21 0.02023 0.15525 -0.01917
F22 0.00333 -0.05389 0.00090
F23 -0.00002 0.00014 -0.00072
F24 -0.00300 -0.00073 -0.00892
F25 -0.00003 0.00048 -0.00018
F26 0.00051 -0.00029 -0.00119
F27 -0.00037 0.00182 0.00102
F28 0.00005 -0.00210 0.00135
F29 0.00530 0.00202 -0.00733
F30 0.00016 -0.00006 0.00068
F31 0.00073 0.00030 0.00159
F32 0.00001 -0.00103 -0.00041
F33 -0.00001 0.00004 -0.00027
Mg1 -0.00871 -0.02237 0.00783
Mg2 0.00021 0.00005 0.00078
Mg3 -0.00201 0.00330 -0.00525
In1 -0.00434 0.00127 0.00746
In2 -0.00665 -0.02580 0.00155
In3 0.00010 -0.00002 0.00413

F21 moved by 0.00139 0.00010 0.01493; energy -77380.383097
Sm1 0.00006 0.00037 -0.00473
Sm2 -0.00367 0.00233 -0.00675
Sm3 0.00060 -0.00051 -0.00349
Sc1 0.00123 0.00039 -0.00597
Sc2 -0.00551 0.00368 0.02938
Sc3 -0.00061 -0.00032 -0.00752
F1 0.00078 -0.00049 0.00211
F2 0.00112 -0.00013 0.00218
F3 -0.00047 0.00070 0.00113
F4 -0.00035 -0.00080 0.00089
F5 -0.00052 0.00058 0.00115
F6 -0.00045 0.00027 0.00216
F7 -0.00206 -0.00014 0.00374
F8 0.00048 -0.00015 0.00113
F9 0.00037 -0.00004 0.00110
F10 0.00024 0.00031 0.00134
F11 -0.00061 -0.00053 0.00108
F12 -0.00541 0.00004 -0.01013
F13 0.00481 -0.00939 0.01805
F14 -0.02179 -0.01193 0.00907
F15 0.00102 0.00247 -0.00243
F16 -0.00266 0.01226 0.00373
F17 -0.00114 -0.00165 -0.00067
F18 -0.00236 0.00110 0.00242
F19 0.00175 -0.00611 -0.00095
F20 -0.00094 0.00150 -0.00502
F21 0.04162 0.01657 -0.09258
F22 0.00204 -0.00317 -0.01000
F23 0.00101 0.00013 0.00225
F24 0.00142 0.00573 0.00990
F25 -0.00058 -0.00046 0.00212
F26 -0.00045 -0.00034 0.00122
F27 -0.00060 -0.00096 0.00159
F28 -0.00015 0.00051 0.00165
F29 -0.00214 -0.00014 0.00337
F30 0.00190 -0.00005 0.00391
F31 0.00124 0.00034 0.00218
F32 -0.00051 0.00004 0.00201
F33 -0.00058 0.00005 0.00186
Mg1 -0.00632 -0.00796 0.02651
Mg2 0.00015 -0.00003 -0.00436
Mg3 0.00048 0.00283 -0.00136
In1 0.00215 -0.00196 -0.00047
In2 -0.00311 -0.00470 0.02517
In3 -0.00143 -0.00023 -0.00802

F21 moved by -0.00139 -0.00010 -0.01493; energy -77380.383091
Sm1 0.00060 0.00070 0.00973
Sm2 0.00361 -0.00170 0.00994
Sm3 0.00103 0.00023 0.00911
Sc1 0.00048 0.00026 0.00825
Sc2 0.00610 -0.00581 -0.03164
Sc3 -0.00028 -0.00092 0.00534
F1 -0.00278 -0.00015 -0.00477
F2 -0.00111 -0.00008 -0.00288
F3 0.00037 -0.00092 -0.00228
F4 -0.00029 0.00052 -0.00098
F5 0.00082 0.00030 -0.00286
F6 0.00055 -0.00002 -0.00150
F7 0.00132 -0.00018 -0.00230
F8 -0.00117 -0.00029 -0.00266
F9 -0.00253 -0.00004 -0.00434
F10 0.00121 -0.00045 -0.00340
F11 0.00097 0.00006 -0.00347
F12 0.00468 0.00144 0.00988
F13 -0.00613 0.00896 -0.01950
F14 0.02173 0.01190 -0.00903
F15 -0.00100 -0.00285 0.00259
F16 0.00297 -0.01107 -0.00424
F17 0.00067 -0.00007 0.00024
F18 0.00303 -0.00020 -0.00144
F19 -0.00135 0.00640 0.00110
F20 0.00057 -0.00146 0.00379
F21 -0.04063 -0.01525 0.09241
F22 -0.00187 0.00239 0.00930
F23 -0.00058 0.00007 -0.00205
F24 -0.00150 -0.00526 -0.00989
F25 0.00038 0.00007 -0.00168
F26 0.00123 -0.00003 -0.00294
F27 0.00039 0.00078 -0.00182
F28 0.00036 -0.00087 -0.00080
F29 0.00210 0.00001 -0.00290
F30 -0.00143 -0.00005 -0.00226
F31 -0.00074 0.00108 -0.00140
F32 0.00039 -0.00070 -0.00178
F33 0.00041 0.00025 -0.00183
Mg1 0.00651 0.00672 -0.02434
Mg2 0.00012 0.00016 0.00421
Mg3 -0.00023 -0.00160 0.00170
In1 -0.00315 0.00282 0.00162
In2 0.00315 0.00408 -0.02538
In3 0.00103 0.00084 0.00712

F22 moved by 0.01500 0.00000 0.00000; energy -77380.383164
Sm1 0.00044 0.00061 0.00469
Sm2 -0.00080 0.00082 0.00324
Sm3 0.00104 -0.00015 0.00476
Sc1 0.00073 0.00031 0.00332
Sc2 0.01573 0.00393 -0.01353
Sc3 0.00007 -0.00048 0.00071
F1 -0.00145 -0.00037 -0.00234
F2 -0.00033 -0.00010 -0.00111
F3 0.00009 -0.00029 -0.00097
F4 0.00001 0.00029 -0.00026
F5 0.00035 0.00041 -0.00146
F6 0.00019 0.00009 -0.00023
F7 0.00013 -0.00017 -0.00021
F8 -0.00074 -0.00005 -0.00162
F9 -0.00153 -0.00003 -0.00247
F10 0.00093 -0.00017 -0.00166
F11 0.00039 -0.00018 -0.00184
F12 0.02285 -0.00090 0.00546
F13 -0.00341 0.00008 -0.00073
F14 -0.00048 0.00201 0.00115
F15 0.01677 -0.01338 -0.02325
F16 -0.00111 0.00510 -0.00225
F17 0.00374 -0.00042 -0.00450
F18 0.00133 -0.00074 0.00028
F19 0.00192 0.00496 0.00475
F20 0.00477 -0.00320 0.00397
F21 -0.00630 -0.00333 0.00294
F22 -0.07907 0.02310 0.04575
F23 -0.00005 0.00013 -0.00073
F24 -0.00267 -0.00024 0.00042
F25 -0.00004 -0.00018 -0.00021
F26 0.00065 -0.00014 -0.00150
F27 0.00023 0.00036 -0.00007
F28 0.00073 -0.00068 0.00015
F29 0.00439 -0.00060 -0.00424
F30 -0.00028 -0.00007 -0.00011
F31 -0.00062 0.00031 -0.00082
F32 0.00002 -0.00033 -0.00037
F33 0.00006 0.00017 -0.00056
Mg1 0.01453 -0.00680 -0.00933
Mg2 0.00021 0.00007 0.00123
Mg3 -0.00375 0.00262 0.00063
In1 -0.00395 -0.00165 0.00050
In2 0.01581 -0.01084 -0.00881
In3 -0.00150 0.00014 0.00122

F22 moved by -0.01500 0.00000 0.00000; energy -77380.383162
Sm1 0.00022 0.00046 0.00033
Sm2 0.00083 -0.00022 -0.00001
Sm3 0.00060 -0.00013 0.00088
Sc1 0.00097 0.00034 -0.00102
Sc2 -0.01499 -0.00456 0.01080
Sc3 -0.00096 -0.00076 -0.00286
F1 -0.00057 -0.00026 -0.00033
F2 0.00033 -0.00012 0.00040
F3 -0.00021 0.00006 -0.00018
F4 -0.00066 -0.00056 0.00019
F5 -0.00005 0.00047 -0.00026
F6 -0.00010 0.00016 0.00089
F7 -0.00086 -0.00016 0.00164
F8 0.00005 -0.00039 0.00009
F9 -0.00063 -0.00004 -0.00078
F10 0.00052 0.00003 -0.00041
F11 -0.00003 -0.00029 -0.00055
F12 -0.02373 0.00260 -0.00579
F13 0.00194 -0.00024 -0.00139
F14 -0.00003 -0.00219 -0.00111
F15 -0.01652 0.01268 0.02278
F16 0.00155 -0.00411 0.00164
F17 -0.00425 -0.00130 0.00419
F18 -0.00062 0.00166 0.00070
F19 -0.00143 -0.00479 -0.00464
F20 -0.00511 0.00318 -0.00514
F21 0.00746 0.00279 -0.00230
F22 0.07903 -0.02575 -0.04570
F23 0.00048 0.00007 0.00092
F24 0.00259 0.00087 -0.00010
F25 -0.00016 -0.00021 0.00066
F26 0.00015 -0.00023 -0.00023
F27 -0.00043 -0.00054 -0.00017
F28 -0.00051 0.00033 0.00069
F29 -0.00437 0.00047 0.00464
F30 0.00074 -0.00003 0.00174
F31 0.00111 0.00111 0.00157
F32 -0.00013 -0.00033 0.00060
F33 -0.00023 0.00013 0.00058
Mg1 -0.01413 0.00761 0.01166
Mg2 0.00006 0.00006 -0.00137
Mg3 0.00398 -0.00139 -0.00026
In1 0.00292 0.00255 0.00058
In2 -0.01584 0.01054 0.00849
In3 0.00104 0.00048 -0.00212

F22 moved by 0.00022 0.01500 0.00001; energy -77380.382556
Sm1 0.00029 0.00060 0.00307
Sm2 -0.00266 0.00141 -0.00144
Sm3 0.00115 -0.00047 0.00464
Sc1 0.00083 0.00030 0.00191
Sc2 -0.00117 0.02344 0.00453
Sc3 -0.00077 -0.00090 -0.00203
F1 -0.00072 -0.00048 -0.00098
F2 -0.00009 -0.00012 -0.00065
F3 0.00022 0.00073 -0.00096
F4 -0.00020 -0.00126 -0.00117
F5 0.00025 0.00058 -0.00110
F6 0.00011 0.00022 0.00008
F7 -0.00025 -0.00016 0.00056
F8 -0.00081 -0.00049 -0.00249
F9 -0.00133 -0.00004 -0.00209
F10 0.00077 0.00040 -0.00080
F11 0.00017 -0.00063 -0.00132
F12 0.00021 0.00088 0.00112
F13 0.00207 0.00307 0.00962
F14 0.00095 0.00734 -0.00020
F15 -0.01679 -0.00562 0.01825
F16 0.00783 0.01296 -0.01461
F17 -0.00033 -0.00461 0.00020
F18 0.00007 0.00471 0.00170
F19 0.01010 0.00864 0.01072
F20 -0.00812 0.00412 -0.00675
F21 0.00270 0.05315 -0.00310
F22 0.02312 -0.15936 -0.02366
F23 -0.00001 0.00009 -0.00066
F24 -0.00281 0.00031 -0.00708
F25 -0.00002 0.00038 -0.00019
F26 0.00050 -0.00030 -0.00115
F27 -0.00011 0.00179 0.00066
F28 -0.00019 -0.00187 0.00150
F29 0.00526 -0.00200 -0.00712
F30 0.00018 -0.00002 0.00071
F31 0.00070 0.00123 0.00147
F32 0.00000 -0.00098 -0.00024
F33 -0.00003 0.00004 -0.00023
Mg1 -0.01035 0.02345 0.00774
Mg2 0.00022 0.00012 0.00066
Mg3 -0.00163 -0.00242 -0.00464
In1 -0.00355 -0.00017 0.00827
In2 -0.00551 0.03124 0.00357
In3 -0.00017 0.00073 0.00368

F22 moved by -0.00022 -0.01500 -0.00001; energy -77380.382558
Sm1 0.00037 0.00047 0.00196
Sm2 0.00267 -0.00077 0.00473
Sm3 0.00047 0.00020 0.00098
Sc1 0.00087 0.00035 0.00039
Sc2 0.00198 -0.02388 -0.00739
Sc3 -0.00012 -0.00034 -0.00010
F1 -0.00130 -0.00015 -0.00170
F2 0.00010 -0.00009 -0.00006
F3 -0.00034 -0.00098 -0.00019
F4 -0.00044 0.00101 0.00109
F5 0.00005 0.00030 -0.00061
F6 -0.00001 0.00002 0.00058
F7 -0.00048 -0.00017 0.00086
F8 0.00013 0.00006 0.00099
F9 -0.00082 -0.00003 -0.00116
F10 0.00068 -0.00056 -0.00127
F11 0.00020 0.00017 -0.00107
F12 -0.00091 0.00044 -0.00134
F13 -0.00353 -0.00326 -0.01165
F14 -0.00142 -0.00766 0.00019
F15 0.01690 0.00564 -0.01819
F16 -0.00773 -0.01225 0.01459
F17 -0.00009 0.00295 -0.00069
F18 0.00063 -0.00389 -0.00073
F19 -0.01005 -0.00851 -0.01097
F20 0.00804 -0.00409 0.00577
F21 -0.00151 -0.05172 0.00354
F22 -0.02359 0.16100 0.02366
F23 0.00044 0.00012 0.00085
F24 0.00276 0.00030 0.00743
F25 -0.00018 -0.00077 0.00064
F26 0.00029 -0.00007 -0.00057
F27 -0.00009 -0.00200 -0.00092
F28 0.00041 0.00153 -0.00068
F29 -0.00522 0.00186 0.00750
F30 0.00029 -0.00008 0.00093
F31 -0.00020 0.00020 -0.00072
F32 -0.00012 0.00032 0.00047
F33 -0.00014 0.00027 0.00025
Mg1 0.01001 -0.02237 -0.00487
Mg2 0.00005 0.00001 -0.00080
Mg3 0.00193 0.00360 0.00506
In1 0.00261 0.00097 -0.00729
In2 0.00674 -0.03803 -0.00494
In3 -0.00030 -0.00010 -0.00461

F22 moved by 0.00139 0.00010 0.01493; energy -77380.383130
Sm1 0.00006 0.00033 -0.00477
Sm2 -0.00319 -0.00074 -0.00684
Sm3 0.00060 -0.00011 -0.00378
Sc1 0.00123 0.00038 -0.00607
Sc2 -0.00329 -0.00353 0.02854
Sc3 -0.00067 -0.00092 -0.00764
F1 0.00069 -0.00032 0.00204
F2 0.00112 -0.00014 0.00220
F3 -0.00028 0.00042 0.00072
F4 -0.00042 -0.00123 0.00156
F5 -0.00054 0.00055 0.00119
F6 -0.00046 0.00027 0.00218
F7 -0.00208 -0.00014 0.00378
F8 0.00051 -0.00050 0.00110
F9 0.00041 -0.00006 0.00114
F10 0.00016 0.00033 0.00133
F11 -0.00059 -0.00040 0.00108
F12 -0.00491 0.00141 -0.01048
F13 0.00332 0.00907 0.01125
F14 0.00049 -0.00232 -0.00256
F15 -0.02107 0.01259 0.01441
F16 -0.00167 -0.00849 0.00006
F17 -0.00416 -0.00135 0.00285
F18 -0.00045 0.00130 -0.00016
F19 0.00258 0.00580 0.00000
F20 -0.00057 -0.00241 -0.00557
F21 0.00249 -0.00144 -0.00934
F22 0.03816 -0.02414 -0.08683
F23 0.00102 0.00005 0.00229
F24 0.00146 -0.00354 0.00819
F25 -0.00055 -0.00048 0.00208
F26 -0.00046 -0.00033 0.00124
F27 -0.00043 -0.00072 0.00121
F28 -0.00051 0.00058 0.00216
F29 -0.00259 0.00006 0.00382
F30 0.00192 0.00000 0.00395
F31 0.00138 0.00109 0.00234
F32 -0.00053 -0.00007 0.00201
F33 -0.00058 0.00005 0.00188
Mg1 -0.00557 0.00699 0.02440
Mg2 0.00013 0.00002 -0.00439
Mg3 0.00081 -0.00193 -0.00168
In1 0.00149 0.00316 0.00005
In2 -0.00338 0.01002 0.02679
In3 -0.00104 0.00087 -0.00778

F22 moved by -0.00139 -0.00010 -0.01493; energy -77380.383139
Sm1 0.00060 0.00074 0.00977
Sm2 0.00314 0.00134 0.01003
Sm3 0.00103 -0.00017 0.00940
Sc1 0.00047 0.00027 0.00835
Sc2 0.00398 0.00274 -0.03103
Sc3 -0.00022 -0.00032 0.00547
F1 -0.00270 -0.00032 -0.00470
F2 -0.00112 -0.00008 -0.00290
F3 0.00017 -0.00064 -0.00188
F4 -0.00022 0.00094 -0.00165
F5 0.00085 0.00033 -0.00290
F6 0.00055 -0.00002 -0.00151
F7 0.00134 -0.00019 -0.00235
F8 -0.00120 0.00006 -0.00263
F9 -0.00256 -0.00002 -0.00438
F10 0.00129 -0.00047 -0.00338
F11 0.00096 -0.00007 -0.00347
F12 0.00418 -0.00003 0.01024
F13 -0.00470 -0.00890 -0.01298
F14 -0.00101 0.00212 0.00262
F15 0.02168 -0.01324 -0.01449
F16 0.00200 0.00930 -0.00065
F17 0.00362 -0.00037 -0.00322
F18 0.00116 -0.00039 0.00111
F19 -0.00218 -0.00567 0.00013
F20 0.00020 0.00246 0.00432
F21 -0.00134 0.00089 0.00997
F22 -0.03855 0.02181 0.08631
F23 -0.00060 0.00015 -0.00209
F24 -0.00153 0.00433 -0.00812
F25 0.00035 0.00009 -0.00164
F26 0.00124 -0.00004 -0.00296
F27 0.00022 0.00054 -0.00144
F28 0.00073 -0.00094 -0.00132
F29 0.00256 -0.00018 -0.00337
F30 -0.00145 -0.00009 -0.00231
F31 -0.00087 0.00033 -0.00157
F32 0.00041 -0.00060 -0.00178
F33 0.00042 0.00025 -0.00185
Mg1 0.00595 -0.00645 -0.02250
Mg2 0.00014 0.00011 0.00424
Mg3 -0.00056 0.00315 0.00202
In1 -0.00249 -0.00226 0.00111
In2 0.00350 -0.01020 -0.02692
In3 0.00063 -0.00025 0.00688

F23 moved by 0.01500 0.00000 0.00000; energy -77380.382416
Sm1 0.00377 0.00034 -0.00009
Sm2 -0.00016 0.00038 -0.00159
Sm3 0.00060 -0.00014 0.00012
Sc1 0.00304 0.00046 0.00294
Sc2 0.00058 -0.00074 -0.00396
Sc3 -0.00547 -0.00057 0.00695
F1 -0.00043 -0.00032 0.00006
F2 0.00429 -0.00013 -0.00249
F3 -0.00032 -0.00006 0.00030
F4 -0.00057 -0.00012 0.00085
F5 -0.00067 0.00012 -0.00042
F6 -0.00096 -0.00485 0.00841
F7 0.00214 -0.00026 -0.00253
F8 0.00014 -0.00022 0.00029
F9 -0.00048 -0.00014 -0.00068
F10 0.00045 -0.00011 -0.00015
F11 -0.00021 -0.00016 -0.00023
F12 0.00022 0.00071 0.00099
F13 -0.00021 -0.00009 0.00011
F14 -0.00053 0.00025 0.00044
F15 -0.00025 -0.00055 0.00047
F16 -0.00026 0.00047 0.00087
F17 -0.00049 -0.00083 0.00066
F18 0.00013 0.00041 0.00134
F19 0.00071 0.00012 0.00115
F20 0.00029 0.00002 0.00050
F21 0.00032 0.00007 0.00112
F22 -0.00016 -0.00072 0.00049
F23 -0.17876 0.00083 -0.13786
F24 0.00071 0.00031 -0.00001
F25 0.02399 0.00144 -0.00626
F26 -0.00050 0.00022 -0.00020
F27 0.00137 0.00749 0.00147
F28 0.00087 -0.00775 0.00173
F29 -0.00792 0.00000 0.00595
F30 -0.00195 0.00007 -0.00240
F31 0.00005 0.00060 -0.00080
F32 0.01981 -0.00167 -0.00579
F33 -0.00105 0.00587 0.00740
Mg1 0.00055 -0.00017 -0.00124
Mg2 0.04419 0.00318 0.03149
Mg3 0.00267 0.00054 -0.00090
In1 -0.00034 0.00040 -0.00224
In2 -0.00025 -0.00018 -0.00252
In3 0.09109 -0.00450 0.09625

F23 moved by -0.01500 0.00000 0.00000; energy -77380.382410
Sm1 -0.00307 0.00073 0.00506
Sm2 0.00015 0.00023 0.00481
Sm3 0.00103 -0.00014 0.00551
Sc1 -0.00136 0.00019 -0.00065
Sc2 -0.00074 -0.00077 0.00219
Sc3 0.00464 -0.00069 -0.00914
F1 -0.00159 -0.00031 -0.00273
F2 -0.00435 -0.00009 0.00169
F3 0.00021 -0.00018 -0.00145
F4 -0.00008 -0.00015 -0.00093
F5 0.00098 0.00076 -0.00129
F6 0.00114 0.00507 -0.00772
F7 -0.00284 -0.00007 0.00392
F8 -0.00083 -0.00022 -0.00181
F9 -0.00167 0.00006 -0.00256
F10 0.00099 -0.00004 -0.00192
F11 0.00057 -0.00030 -0.00216
F12 -0.00100 0.00073 -0.00129
F13 -0.00123 -0.00002 -0.00215
F14 0.00003 -0.00052 -0.00042
F15 0.00029 0.00022 -0.00032
F16 0.00060 0.00048 -0.00139
F17 0.00001 -0.00088 -0.00107
F18 0.00058 0.00047 -0.00038
F19 -0.00032 0.00008 -0.00107
F20 -0.00061 0.00002 -0.00167
F21 0.00086 -0.00041 -0.00053
F22 0.00036 -0.00027 -0.00119
F23 0.17921 0.00000 0.13524
F24 -0.00081 0.00035 0.00029
F25 -0.02426 -0.00150 0.00670
F26 0.00128 -0.00059 -0.00152
F27 -0.00164 -0.00760 -0.00166
F28 -0.00073 0.00735 -0.00087
F29 0.00788 -0.00012 -0.00562
F30 0.00238 -0.00017 0.00403
F31 0.00047 0.00082 0.00158
F32 -0.01998 0.00072 0.00601
F33 0.00097 -0.00552 -0.00733
Mg1 0.00055 -0.00009 0.00270
Mg2 -0.04889 -0.00341 -0.03526
Mg3 -0.00241 0.00068 0.00127
In1 -0.00066 0.00048 0.00332
In2 0.00034 -0.00017 0.00223
In3 -0.08644 0.00479 -0.09048

F23 moved by 0.00022 0.01500 0.00001; energy -77380.383580
Sm1 0.00032 0.00401 0.00214
Sm2 -0.00003 0.00038 0.00155
Sm3 0.00087 -0.00064 0.00289
Sc1 0.00097 -0.00818 0.00223
Sc2 -0.00012 -0.00021 -0.00084
Sc3 -0.00039 -0.01300 -0.00141
F1 -0.00098 -0.00047 -0.00120
F2 0.00002 -0.00182 0.00008
F3 -0.00008 -0.00011 -0.00059
F4 -0.00032 -0.00011 -0.00005
F5 0.00045 0.00064 -0.00140
F6 -0.00179 0.00182 -0.00850
F7 -0.00039 0.00182 0.00054
F8 -0.00034 -0.00019 -0.00075
F9 -0.00111 0.00072 -0.00169
F10 0.00071 -0.00018 -0.00103
F11 0.00024 -0.00029 -0.00117
F12 -0.00039 0.00067 -0.00015
F13 -0.00071 -0.00007 -0.00100
F14 -0.00037 -0.00012 0.00029
F15 0.00014 -0.00008 -0.00016
F16 0.00016 0.00048 -0.00025
F17 -0.00024 -0.00085 -0.00020
F18 0.00035 0.00043 0.00049
F19 0.00018 0.00058 0.00002
F20 -0.00016 0.00005 -0.00057
F21 0.00056 -0.00020 0.00034
F22 0.00013 -0.00051 -0.00038
F23 -0.00183 -0.02357 -0.00003
F24 -0.00001 -0.00046 0.00014
F25 -0.00182 0.00064 0.00111
F26 0.00001 0.00031 -0.00042
F27 0.00280 0.00582 0.00401
F28 -0.00264 0.00650 -0.00380
F29 0.00007 -0.00245 -0.00007
F30 0.00054 0.00416 0.00056
F31 0.00013 0.00284 0.00051
F32 0.00240 0.00138 -0.00075
F33 0.00199 0.00407 0.01003
Mg1 0.00055 -0.00009 0.00071
Mg2 0.00481 0.01020 0.00283
Mg3 0.00002 -0.00289 0.00010
In1 -0.00051 0.00042 0.00052
In2 0.00006 -0.00048 -0.00020
In3 -0.00423 0.00906 -0.00451

F23 moved by -0.00022 -0.01500 -0.00001; energy -77380.383578
Sm1 0.00034 -0.00294 0.00283
Sm2 0.00002 0.00023 0.00168
Sm3 0.00076 0.00036 0.00274
Sc1 0.00075 0.00883 0.00015
Sc2 -0.00002 -0.00130 -0.00092
Sc3 -0.00055 0.01177 -0.00076
F1 -0.00104 -0.00016 -0.00146
F2 -0.00001 0.00161 -0.00075
F3 -0.00003 -0.00013 -0.00056
F4 -0.00033 -0.00016 -0.00003
F5 -0.00014 0.00023 -0.00031
F6 0.00185 -0.00162 0.00908
F7 -0.00035 -0.00215 0.00088
F8 -0.00034 -0.00024 -0.00077
F9 -0.00105 -0.00080 -0.00156
F10 0.00074 0.00003 -0.00103
F11 0.00012 -0.00017 -0.00123
F12 -0.00039 0.00076 -0.00015
F13 -0.00073 -0.00005 -0.00104
F14 -0.00013 -0.00015 -0.00026
F15 -0.00011 -0.00024 0.00030
F16 0.00017 0.00046 -0.00027
F17 -0.00024 -0.00086 -0.00021
F18 0.00036 0.00045 0.00047
F19 0.00021 -0.00038 0.00007
F20 -0.00017 -0.00001 -0.00060
F21 0.00062 -0.00014 0.00024
F22 0.00007 -0.00048 -0.00031
F23 0.00277 0.02354 0.00103
F24 -0.00004 0.00112 0.00017
F25 0.00161 -0.00111 -0.00064
F26 0.00078 -0.00068 -0.00131
F27 -0.00293 -0.00599 -0.00416
F28 0.00293 -0.00688 0.00473
F29 -0.00004 0.00233 0.00040
F30 -0.00005 -0.00424 0.00106
F31 0.00036 -0.00142 0.00026
F32 -0.00256 -0.00198 0.00101
F33 -0.00220 -0.00374 -0.01014
Mg1 0.00055 -0.00017 0.00075
Mg2 -0.00405 -0.00994 -0.00269
Mg3 0.00025 0.00411 0.00024
In1 -0.00049 0.00046 0.00056
In2 0.00004 0.00013 -0.00009
In3 0.00275 -0.00831 0.00259

F23 moved by 0.00139 0.00010 0.01493; energy -77380.382365
Sm1 0.00333 -0.00017 -0.01116
Sm2 -0.00035 0.00055 -0.00734
Sm3 0.00063 -0.00014 -0.00460
Sc1 0.00205 0.00085 0.00584
Sc2 0.00406 -0.00072 -0.01244
Sc3 -0.00316 -0.00054 0.01874
F1 0.00091 -0.00023 0.00273
F2 -0.00095 0.00027 0.00140
F3 -0.00082 0.00002 0.00179
F4 -0.00103 -0.00008 0.00243
F5 -0.00107 -0.00085 0.00065
F6 0.00376 -0.01076 0.01501
F7 0.00451 -0.00028 -0.00692
F8 0.00099 -0.00022 0.00209
F9 0.00019 -0.00020 0.00042
F10 -0.00004 -0.00023 0.00149
F11 -0.00084 0.00009 0.00165
F12 0.00137 0.00068 0.00343
F13 0.00071 -0.00016 0.00212
F14 -0.00096 0.00136 0.00148
F15 -0.00072 -0.00165 0.00148
F16 -0.00100 0.00046 0.00274
F17 -0.00092 -0.00080 0.00221
F18 -0.00025 0.00038 0.00287
F19 0.00095 0.00010 0.00177
F20 0.00113 0.00002 0.00245
F21 -0.00030 0.00068 0.00260
F22 -0.00075 -0.00126 0.00200
F23 -0.15465 0.00185 -0.17268
F24 0.00016 0.00028 0.00018
F25 0.00827 0.00223 -0.00984
F26 -0.00088 0.00107 0.00081
F27 0.00373 0.00946 -0.00016
F28 0.00326 -0.00994 0.00006
F29 -0.00871 -0.00027 0.02289
F30 -0.00442 -0.00029 -0.00656
F31 -0.00193 0.00086 -0.00293
F32 0.00732 -0.00284 -0.00892
F33 0.00357 0.01280 0.01328
Mg1 0.00042 -0.00025 -0.00476
Mg2 0.03016 0.00225 0.03532
Mg3 0.00221 0.00049 -0.00101
In1 -0.00008 0.00032 -0.00706
In2 0.00008 -0.00019 -0.00648
In3 0.10011 -0.00497 0.11090

F23 moved by -0.00139 -0.00010 -0.01493; energy -77380.382383
Sm1 -0.00273 0.00125 0.01621
Sm2 0.00034 0.00006 0.01056
Sm3 0.00101 -0.00014 0.01022
Sc1 -0.00038 -0.00021 -0.00368
Sc2 -0.00411 -0.00078 0.01063
Sc3 0.00224 -0.00070 -0.02085
F1 -0.00292 -0.00040 -0.00540
F2 0.00099 -0.00049 -0.00207
F3 0.00071 -0.00026 -0.00294
F4 0.00038 -0.00020 -0.00251
F5 0.00138 0.00173 -0.00235
F6 -0.00384 0.01134 -0.01477
F7 -0.00528 -0.00005 0.00841
F8 -0.00167 -0.00022 -0.00361
F9 -0.00235 0.00013 -0.00366
F10 0.00149 0.00008 -0.00356
F11 0.00121 -0.00055 -0.00404
F12 -0.00215 0.00075 -0.00372
F13 -0.00215 0.00005 -0.00416
F14 0.00045 -0.00161 -0.00146
F15 0.00075 0.00130 -0.00135
F16 0.00134 0.00048 -0.00327
F17 0.00045 -0.00092 -0.00262
F18 0.00096 0.00051 -0.00191
F19 -0.00057 0.00011 -0.00170
F20 -0.00146 0.00002 -0.00362
F21 0.00147 -0.00101 -0.00201
F22 0.00095 0.00026 -0.00270
F23 0.15045 -0.00105 0.16888
F24 -0.00026 0.00038 0.00002
F25 -0.00835 -0.00266 0.01023
F26 0.00168 -0.00144 -0.00253
F27 -0.00389 -0.00950 -0.00008
F28 -0.00303 0.00945 0.00076
F29 0.00852 0.00014 -0.02188
F30 0.00491 0.00019 0.00825
F31 0.00242 0.00056 0.00366
F32 -0.00733 0.00221 0.00910
F33 -0.00389 -0.01285 -0.01359
Mg1 0.00067 -0.00001 0.00622
Mg2 -0.03261 -0.00229 -0.03664
Mg3 -0.00194 0.00073 0.00144
In1 -0.00091 0.00055 0.00815
In2 0.00003 -0.00016 0.00622
In3 -0.09296 0.00520 -0.10628

F24 moved by 0.01500 0.00000 0.00000; energy -77380.382592
Sm1 0.00004 0.00037 -0.00308
Sm2 -0.00010 0.00045 -0.00429
Sm3 0.00070 -0.00018 -0.00251
Sc1 0.00109 0.00036 -0.00416
Sc2 0.04156 0.00188 0.06082
Sc3 0.00438 -0.00083 -0.00224
F1 0.00015 -0.00031 0.00104
F2 0.00093 -0.00012 0.00178
F3 -0.00057 0.00012 0.00099
F4 -0.00080 -0.00024 0.00151
F5 -0.00037 0.00045 0.00071
F6 -0.00039 0.00018 0.00175
F7 -0.00175 -0.00013 0.00276
F8 0.00056 -0.00027 0.00107
F9 0.00007 -0.00003 0.00054
F10 0.00028 0.00003 0.00057
F11 -0.00043 -0.00027 0.00057
F12 0.01736 -0.00004 0.01053
F13 0.00019 -0.00008 0.00108
F14 0.00291 0.00579 -0.00143
F15 0.00401 -0.00829 -0.00046
F16 -0.00033 0.00050 0.00082
F17 -0.00066 -0.00126 0.00169
F18 0.00000 0.00092 0.00231
F19 -0.00145 0.00029 -0.00386
F20 0.00047 -0.00006 0.00070
F21 -0.00257 0.00286 0.00199
F22 -0.00257 -0.00326 0.00140
F23 0.00099 0.00010 0.00024
F24 -0.15528 0.00174 -0.13264
F25 -0.00348 -0.00323 0.00344
F26 -0.00025 -0.00023 0.00078
F27 0.00340 -0.00980 0.00064
F28 0.00388 0.00831 0.00103
F29 0.05427 -0.00030 -0.02012
F30 0.00125 -0.00004 0.00294
F31 -0.00146 0.00080 -0.00320
F32 -0.00376 0.00298 0.00332
F33 -0.00052 0.00013 0.00144
Mg1 -0.00092 -0.00044 -0.00276
Mg2 0.00095 0.00003 -0.00318
Mg3 -0.00585 0.00096 0.01097
In1 -0.00038 0.00039 -0.00368
In2 0.00347 -0.00010 0.00073
In3 0.04103 -0.00014 0.06743

F24 moved by -0.01500 0.00000 0.00000; energy -77380.382600
Sm1 0.00061 0.00069 0.00803
Sm2 0.00009 0.00016 0.00744
Sm3 0.00092 -0.00010 0.00808
Sc1 0.00062 0.00028 0.00640
Sc2 -0.03860 -0.00325 -0.05832
Sc3 -0.00531 -0.00041 0.00008
F1 -0.00215 -0.00032 -0.00368
F2 -0.00091 -0.00009 -0.00246
F3 0.00045 -0.00035 -0.00212
F4 0.00015 -0.00003 -0.00157
F5 0.00067 0.00042 -0.00241
F6 0.00048 0.00007 -0.00107
F7 0.00099 -0.00019 -0.00131
F8 -0.00124 -0.00017 -0.00257
F9 -0.00222 -0.00004 -0.00375
F10 0.00116 -0.00018 -0.00261
F11 0.00079 -0.00019 -0.00294
F12 -0.01778 0.00146 -0.01062
F13 -0.00162 -0.00004 -0.00310
F14 -0.00340 -0.00592 0.00144
F15 -0.00397 0.00780 0.00060
F16 0.00067 0.00045 -0.00134
F17 0.00018 -0.00046 -0.00208
F18 0.00071 -0.00003 -0.00132
F19 0.00184 -0.00008 0.00390
F20 -0.00079 0.00010 -0.00186
F21 0.00367 -0.00318 -0.00148
F22 0.00269 0.00224 -0.00214
F23 -0.00053 0.00010 -0.00004
F24 0.15390 -0.00123 0.13308
F25 0.00331 0.00281 -0.00295
F26 0.00103 -0.00014 -0.00248
F27 -0.00355 0.00973 -0.00092
F28 -0.00364 -0.00878 -0.00024
F29 -0.05405 0.00020 0.02036
F30 -0.00077 -0.00006 -0.00129
F31 0.00193 0.00063 0.00393
F32 0.00367 -0.00361 -0.00303
F33 0.00035 0.00017 -0.00140
Mg1 0.00196 0.00018 0.00418
Mg2 -0.00065 0.00010 0.00297
Mg3 0.00609 0.00027 -0.01050
In1 -0.00062 0.00048 0.00472
In2 -0.00331 -0.00025 -0.00097
In3 -0.04377 0.00082 -0.07266

F24 moved by 0.00022 0.01500 0.00001; energy -77380.383593
Sm1 0.00031 0.00065 0.00234
Sm2 -0.00004 0.00047 0.00143
Sm3 0.00082 -0.00018 0.00270
Sc1 0.00088 0.00003 0.00105
Sc2 0.00149 0.00740 0.00127
Sc3 -0.00064 -0.00861 -0.00078
F1 -0.00097 -0.00033 -0.00126
F2 0.00005 -0.00038 -0.00023
F3 -0.00008 -0.00009 -0.00052
F4 -0.00033 -0.00013 -0.00004
F5 0.00014 0.00045 -0.00085
F6 0.00010 0.00011 0.00026
F7 -0.00038 0.00026 0.00074
F8 -0.00032 -0.00020 -0.00072
F9 -0.00105 -0.00001 -0.00157
F10 0.00072 -0.00007 -0.00099
F11 0.00017 -0.00024 -0.00115
F12 0.00055 0.00112 0.00045
F13 -0.00065 -0.00039 -0.00082
F14 0.00260 0.00355 0.00256
F15 -0.00466 0.00496 -0.00387
F16 0.00014 0.00094 -0.00022
F17 -0.00018 -0.00091 -0.00030
F18 0.00027 0.00050 0.00069
F19 0.00020 0.00316 -0.00024
F20 -0.00020 0.00055 -0.00072
F21 0.00128 0.00093 0.00580
F22 -0.00049 -0.00050 -0.00420
F23 0.00020 -0.00069 0.00006
F24 -0.00086 -0.02202 -0.00244
F25 0.00018 0.00014 -0.00284
F26 0.00037 -0.00016 -0.00080
F27 -0.00454 0.00785 -0.00480
F28 0.00375 0.00645 0.00412
F29 0.00127 -0.00544 -0.00026
F30 0.00023 0.00053 0.00081
F31 0.00025 0.00327 0.00029
F32 -0.00043 0.00049 0.00395
F33 -0.00017 0.00014 0.00016
Mg1 0.00054 0.00176 0.00046
Mg2 0.00020 0.00169 -0.00023
Mg3 0.00032 -0.00617 -0.00003
In1 -0.00045 0.00014 0.00050
In2 -0.00007 -0.00778 0.00057
In3 -0.00045 0.00680 -0.00039

F24 moved by -0.00022 -0.01500 -0.00001; energy -77380.383582
Sm1 0.00035 0.00042 0.00267
Sm2 0.00003 0.00014 0.00181
Sm3 0.00082 -0.00009 0.00293
Sc1 0.00083 0.00062 0.00126
Sc2 -0.00229 -0.00900 -0.00372
Sc3 -0.00026 0.00737 -0.00129
F1 -0.00105 -0.00030 -0.00141
F2 -0.00004 0.00017 -0.00048
F3 -0.00003 -0.00015 -0.00064
F4 -0.00032 -0.00014 -0.00004
F5 0.00016 0.00043 -0.00087
F6 -0.00001 0.00014 0.00040
F7 -0.00035 -0.00059 0.00068
F8 -0.00036 -0.00024 -0.00080
F9 -0.00110 -0.00006 -0.00167
F10 0.00073 -0.00007 -0.00108
F11 0.00020 -0.00022 -0.00125
F12 -0.00147 0.00033 -0.00085
F13 -0.00079 0.00028 -0.00122
F14 -0.00303 -0.00380 -0.00246
F15 0.00482 -0.00535 0.00411
F16 0.00020 0.00001 -0.00030
F17 -0.00029 -0.00079 -0.00013
F18 0.00044 0.00038 0.00027
F19 0.00019 -0.00296 0.00035
F20 -0.00012 -0.00051 -0.00044
F21 -0.00009 -0.00131 -0.00515
F22 0.00070 -0.00045 0.00353
F23 0.00022 0.00090 0.00014
F24 0.00088 0.02279 0.00251
F25 -0.00040 -0.00057 0.00328
F26 0.00042 -0.00020 -0.00092
F27 0.00420 -0.00795 0.00443
F28 -0.00363 -0.00685 -0.00339
F29 -0.00130 0.00530 0.00071
F30 0.00023 -0.00063 0.00082
F31 0.00025 -0.00185 0.00045
F32 0.00029 -0.00111 -0.00374
F33 0.00001 0.00017 -0.00014
Mg1 0.00058 -0.00201 0.00103
Mg2 0.00007 -0.00156 0.00008
Mg3 -0.00005 0.00739 0.00040
In1 -0.00055 0.00073 0.00057
In2 0.00016 0.00743 -0.00094
In3 0.00082 -0.00620 0.00048

F24 moved by 0.00139 0.00010 0.01493; energy -77380.382247
Sm1 -0.00039 0.00019 -0.00955
Sm2 -0.00047 0.00064 -0.01090
Sm3 0.00055 -0.00022 -0.00858
Sc1 0.00178 0.00040 -0.00974
Sc2 0.03879 0.00223 0.07296
Sc3 0.00214 -0.00104 0.00021
F1 0.00149 -0.00029 0.00377
F2 0.00217 -0.00016 0.00454
F3 -0.00113 0.00037 0.00272
F4 -0.00128 -0.00036 0.00324
F5 -0.00094 0.00041 0.00247
F6 -0.00101 0.00017 0.00337
F7 -0.00315 -0.00007 0.00479
F8 0.00157 -0.00030 0.00320
F9 0.00133 -0.00003 0.00292
F10 -0.00022 0.00014 0.00241
F11 -0.00113 -0.00030 0.00260
F12 0.01657 -0.00015 0.01369
F13 0.00141 -0.00015 0.00385
F14 0.00368 0.00637 -0.00543
F15 0.00473 -0.00834 -0.00525
F16 -0.00125 0.00061 0.00276
F17 -0.00129 -0.00146 0.00351
F18 -0.00057 0.00117 0.00408
F19 -0.00273 -0.00005 -0.00665
F20 0.00109 -0.00011 0.00151
F21 0.00067 0.00928 0.01041
F22 0.00011 -0.00808 0.00807
F23 0.00018 0.00008 0.00026
F24 -0.14571 -0.00023 -0.18804
F25 -0.00352 -0.00842 0.00949
F26 -0.00097 -0.00022 0.00261
F27 0.00536 -0.01148 -0.00393
F28 0.00562 0.00984 -0.00312
F29 0.02384 -0.00028 -0.02983
F30 0.00231 -0.00007 0.00430
F31 -0.00285 0.00071 -0.00605
F32 -0.00361 0.00895 0.01035
F33 -0.00114 0.00019 0.00310
Mg1 0.00025 -0.00057 -0.00901
Mg2 0.00262 0.00005 -0.00870
Mg3 -0.00441 0.00096 0.02002
In1 0.00022 0.00031 -0.00856
In2 0.00060 -0.00017 0.00311
In3 0.05871 -0.00047 0.10302

F24 moved by -0.00139 -0.00010 -0.01493; energy -77380.382224
Sm1 0.00105 0.00088 0.01452
Sm2 0.00045 -0.00003 0.01406
Sm3 0.00107 -0.00005 0.01416
Sc1 -0.00008 0.00025 0.01197
Sc2 -0.03418 -0.00357 -0.07095
Sc3 -0.00303 -0.00020 -0.00252
F1 -0.00350 -0.00034 -0.00642
F2 -0.00216 -0.00006 -0.00523
F3 0.00102 -0.00060 -0.00386
F4 0.00063 0.00008 -0.00330
F5 0.00124 0.00047 -0.00416
F6 0.00110 0.00008 -0.00269
F7 0.00241 -0.00026 -0.00334
F8 -0.00225 -0.00014 -0.00470
F9 -0.00348 -0.00005 -0.00614
F10 0.00166 -0.00028 -0.00446
F11 0.00149 -0.00017 -0.00497
F12 -0.01698 0.00156 -0.01365
F13 -0.00284 0.00004 -0.00587
F14 -0.00417 -0.00657 0.00535
F15 -0.00470 0.00796 0.00526
F16 0.00158 0.00034 -0.00328
F17 0.00081 -0.00026 -0.00390
F18 0.00127 -0.00027 -0.00310
F19 0.00309 0.00027 0.00665
F20 -0.00141 0.00016 -0.00270
F21 0.00048 -0.00936 -0.00958
F22 0.00008 0.00690 -0.00856
F23 0.00034 0.00011 0.00005
F24 0.14763 0.00061 0.19180
F25 0.00342 0.00819 -0.00921
F26 0.00175 -0.00015 -0.00431
F27 -0.00558 0.01140 0.00380
F28 -0.00544 -0.01031 0.00403
F29 -0.02398 0.00015 0.03026
F30 -0.00183 -0.00002 -0.00262
F31 0.00336 0.00071 0.00685
F32 0.00359 -0.00980 -0.01031
F33 0.00097 0.00011 -0.00306
Mg1 0.00084 0.00031 0.01044
Mg2 -0.00239 0.00008 0.00853
Mg3 0.00465 0.00026 -0.01959
In1 -0.00122 0.00056 0.00962
In2 -0.00049 -0.00018 -0.00321
In3 -0.06624 0.00121 -0.11169

F25 moved by 0.01500 0.00000 0.00000; energy -77380.383102
Sm1 -0.00079 0.00123 0.00381
Sm2 0.00007 0.00027 0.00339
Sm3 0.00100 -0.00021 0.00441
Sc1 -0.00415 -0.00154 0.00101
Sc2 0.00058 -0.00076 0.00030
Sc3 0.01999 -0.00844 -0.01030
F1 -0.00134 -0.00036 -0.00208
F2 -0.00193 0.00058 0.00132
F3 0.00009 -0.00015 -0.00107
F4 -0.00018 -0.00014 -0.00054
F5 0.00066 0.00064 -0.00114
F6 0.00302 0.00057 -0.00329
F7 -0.00025 0.00950 -0.00323
F8 -0.00062 -0.00021 -0.00135
F9 -0.00124 0.00013 -0.00218
F10 0.00086 -0.00008 -0.00151
F11 0.00041 -0.00028 -0.00175
F12 -0.00075 0.00075 -0.00076
F13 -0.00101 -0.00003 -0.00165
F14 0.00015 -0.00030 -0.00014
F15 0.00013 0.00010 0.00017
F16 0.00041 0.00047 -0.00092
F17 -0.00010 -0.00087 -0.00069
F18 0.00048 0.00046 0.00000
F19 -0.00043 -0.00030 -0.00102
F20 -0.00039 0.00002 -0.00117
F21 0.00066 -0.00024 -0.00019
F22 0.00016 -0.00042 -0.00080
F23 0.02437 -0.00211 0.00618
F24 -0.00342 0.00068 -0.00302
F25 -0.08681 0.00999 0.05340
F26 0.00069 -0.00023 -0.00111
F27 0.01721 -0.01884 -0.02386
F28 -0.00037 -0.00074 0.00151
F29 0.00154 0.00020 -0.00017
F30 0.00433 -0.00419 0.00488
F31 0.00123 0.00600 0.00423
F32 -0.00713 -0.00182 0.00318
F33 0.00078 -0.00032 -0.00033
Mg1 0.00054 -0.00012 0.00184
Mg2 0.01191 -0.00571 -0.00966
Mg3 -0.00365 0.00275 0.00108
In1 -0.00061 0.00046 0.00210
In2 0.00051 -0.00009 0.00109
In3 0.02342 0.01373 -0.02000

F25 moved by -0.01500 0.00000 0.00000; energy -77380.383100
Sm1 0.00141 -0.00015 0.00120
Sm2 -0.00008 0.00034 -0.00017
Sm3 0.00063 -0.00006 0.00120
Sc1 0.00587 0.00216 0.00127
Sc2 -0.00067 -0.00075 -0.00210
Sc3 -0.02079 0.00712 0.00818
F1 -0.00067 -0.00027 -0.00058
F2 0.00197 -0.00076 -0.00197
F3 -0.00020 -0.00008 -0.00008
F4 -0.00046 -0.00013 0.00046
F5 -0.00035 0.00024 -0.00057
F6 -0.00290 -0.00031 0.00388
F7 -0.00061 -0.00979 0.00467
F8 -0.00007 -0.00023 -0.00016
F9 -0.00091 -0.00020 -0.00106
F10 0.00059 -0.00007 -0.00055
F11 -0.00005 -0.00018 -0.00064
F12 -0.00003 0.00068 0.00048
F13 -0.00043 -0.00008 -0.00039
F14 -0.00066 0.00004 0.00016
F15 -0.00011 -0.00043 -0.00002
F16 -0.00008 0.00047 0.00040
F17 -0.00038 -0.00084 0.00028
F18 0.00023 0.00043 0.00096
F19 0.00082 0.00051 0.00110
F20 0.00007 0.00003 0.00000
F21 0.00051 -0.00009 0.00078
F22 0.00004 -0.00058 0.00011
F23 -0.02387 0.00205 -0.00604
F24 0.00337 -0.00001 0.00332
F25 0.08764 -0.00869 -0.05427
F26 0.00011 -0.00014 -0.00061
F27 -0.01768 0.01915 0.02431
F28 0.00064 0.00037 -0.00071
F29 -0.00156 -0.00034 0.00064
F30 -0.00385 0.00418 -0.00325
F31 -0.00081 -0.00453 -0.00348
F32 0.00702 0.00131 -0.00296
F33 -0.00094 0.00061 0.00034
Mg1 0.00056 -0.00013 -0.00038
Mg2 -0.01127 0.00512 0.00883
Mg3 0.00393 -0.00155 -0.00070
In1 -0.00039 0.00041 -0.00103
In2 -0.00041 -0.00026 -0.00137
In3 -0.02510 -0.01456 0.02047

F25 moved by 0.00022 0.01500 0.00001; energy -77380.382653
Sm1 -0.00200 0.00086 -0.00107
Sm2 -0.00008 0.00039 0.00153
Sm3 0.00113 -0.00030 0.00406
Sc1 -0.00186 -0.00045 0.01146
Sc2 0.00210 -0.00039 0.00273
Sc3 -0.00431 0.01245 0.00294
F1 -0.00062 -0.00013 -0.00071
F2 0.00333 0.00238 0.00998
F3 -0.00003 -0.00028 -0.00074
F4 -0.00030 -0.00002 -0.00012
F5 0.00057 -0.00105 -0.00176
F6 -0.00029 -0.00351 0.00084
F7 0.01132 0.01654 -0.01516
F8 -0.00047 -0.00017 -0.00098
F9 -0.00192 0.00001 -0.00341
F10 0.00067 -0.00042 -0.00103
F11 0.00020 0.00019 -0.00098
F12 -0.00093 0.00072 -0.00079
F13 -0.00072 -0.00007 -0.00109
F14 -0.00059 -0.00135 0.00108
F15 -0.00019 0.00131 0.00093
F16 0.00017 0.00047 -0.00023
F17 -0.00022 -0.00075 -0.00029
F18 0.00037 0.00033 0.00039
F19 0.00057 0.00040 0.00106
F20 -0.00015 0.00005 -0.00048
F21 0.00058 -0.00084 0.00003
F22 0.00012 0.00008 -0.00064
F23 0.00200 0.00099 0.00247
F24 -0.00309 0.00076 -0.00796
F25 0.00845 -0.14718 -0.01781
F26 0.00095 0.00133 -0.00161
F27 -0.01440 -0.00527 0.01417
F28 -0.00227 0.00770 0.00273
F29 0.00063 -0.00058 -0.00164
F30 -0.00772 0.00455 -0.00596
F31 0.00845 0.00773 0.00926
F32 0.00178 0.05585 -0.00246
F33 -0.00061 0.00424 0.00104
Mg1 0.00060 -0.00007 0.00111
Mg2 -0.00808 0.02177 0.00725
Mg3 -0.00150 -0.00096 -0.00396
In1 -0.00050 0.00043 0.00069
In2 -0.00001 -0.00037 -0.00140
In3 0.00891 0.02264 -0.00349

F25 moved by -0.00022 -0.01500 -0.00001; energy -77380.382666
Sm1 0.00263 0.00017 0.00600
Sm2 0.00006 0.00022 0.00168
Sm3 0.00051 0.00003 0.00157
Sc1 0.00351 0.00119 -0.00898
Sc2 -0.00219 -0.00113 -0.00447
Sc3 0.00276 -0.00890 -0.00426
F1 -0.00138 -0.00050 -0.00194
F2 -0.00329 -0.00250 -0.01066
F3 -0.00008 0.00005 -0.00041
F4 -0.00035 -0.00025 0.00005
F5 -0.00026 0.00189 0.00005
F6 0.00033 0.00370 -0.00009
F7 -0.01164 -0.01645 0.01598
F8 -0.00022 -0.00027 -0.00054
F9 -0.00025 -0.00009 0.00014
F10 0.00077 0.00026 -0.00103
F11 0.00016 -0.00064 -0.00140
F12 0.00014 0.00072 0.00050
F13 -0.00071 -0.00004 -0.00095
F14 0.00009 0.00107 -0.00104
F15 0.00022 -0.00162 -0.00076
F16 0.00016 0.00048 -0.00029
F17 -0.00026 -0.00096 -0.00012
F18 0.00034 0.00056 0.00057
F19 -0.00018 -0.00021 -0.00097
F20 -0.00017 -0.00001 -0.00069
F21 0.00060 0.00051 0.00056
F22 0.00008 -0.00107 -0.00005
F23 -0.00164 -0.00065 -0.00232
F24 0.00304 -0.00005 0.00824
F25 -0.00784 0.14540 0.01783
F26 -0.00015 -0.00168 -0.00013
F27 0.01416 0.00464 -0.01439
F28 0.00233 -0.00792 -0.00175
F29 -0.00063 0.00047 0.00204
F30 0.00794 -0.00464 0.00738
F31 -0.00765 -0.00627 -0.00821
F32 -0.00183 -0.05777 0.00268
F33 0.00046 -0.00386 -0.00103
Mg1 0.00050 -0.00019 0.00035
Mg2 0.00959 -0.02309 -0.00898
Mg3 0.00171 0.00225 0.00427
In1 -0.00050 0.00045 0.00038
In2 0.00011 0.00004 0.00108
In3 -0.01090 -0.02332 0.00407

F25 moved by 0.00139 0.00010 0.01493; energy -77380.383106
Sm1 -0.00248 -0.00116 -0.00541
Sm2 -0.00020 0.00049 -0.00526
Sm3 0.00081 0.00010 -0.00322
Sc1 0.00254 0.00317 0.00171
Sc2 -0.00287 -0.00015 -0.00836
Sc3 -0.00336 0.00507 0.03075
F1 0.00061 -0.00010 0.00183
F2 0.00497 0.00798 0.01168
F3 -0.00066 -0.00001 0.00123
F4 -0.00088 -0.00009 0.00189
F5 -0.00013 -0.00056 0.00084
F6 -0.00345 -0.00078 0.00330
F7 -0.00274 -0.01201 -0.00085
F8 0.00070 -0.00023 0.00144
F9 -0.00040 -0.00030 -0.00019
F10 0.00017 -0.00011 0.00093
F11 -0.00055 0.00003 0.00108
F12 0.00101 0.00063 0.00225
F13 0.00039 -0.00014 0.00141
F14 -0.00064 0.00034 0.00153
F15 -0.00010 -0.00054 0.00118
F16 -0.00076 0.00047 0.00211
F17 -0.00077 -0.00078 0.00163
F18 -0.00012 0.00036 0.00230
F19 0.00083 0.00051 0.00166
F20 0.00085 0.00004 0.00179
F21 0.00010 0.00023 0.00219
F22 -0.00033 -0.00090 0.00151
F23 -0.00399 0.00090 -0.00874
F24 0.00283 -0.00277 0.00896
F25 0.04578 -0.01807 -0.09133
F26 0.00024 0.00047 0.00026
F27 -0.02296 0.01790 0.01476
F28 0.00103 0.00038 -0.00203
F29 -0.00033 -0.00083 0.00059
F30 -0.00061 -0.00363 -0.00438
F31 0.00091 0.00703 -0.00038
F32 0.00252 0.00049 -0.00963
F33 -0.00095 0.00102 -0.00027
Mg1 0.00060 -0.00018 -0.00348
Mg2 -0.00491 0.00777 0.02408
Mg3 0.00101 -0.00218 -0.00185
In1 -0.00016 0.00034 -0.00535
In2 -0.00016 -0.00046 -0.00557
In3 -0.01334 -0.00971 0.03138

F25 moved by -0.00139 -0.00010 -0.01493; energy -77380.383097
Sm1 0.00318 0.00224 0.01046
Sm2 0.00019 0.00012 0.00850
Sm3 0.00082 -0.00037 0.00885
Sc1 -0.00084 -0.00255 0.00048
Sc2 0.00271 -0.00135 0.00656
Sc3 0.00245 -0.00641 -0.03301
F1 -0.00263 -0.00053 -0.00451
F2 -0.00506 -0.00845 -0.01269
F3 0.00055 -0.00022 -0.00239
F4 0.00024 -0.00018 -0.00197
F5 0.00043 0.00146 -0.00255
F6 0.00361 0.00105 -0.00268
F7 0.00204 0.01184 0.00235
F8 -0.00139 -0.00021 -0.00297
F9 -0.00175 0.00023 -0.00304
F10 0.00128 -0.00004 -0.00300
F11 0.00091 -0.00050 -0.00347
F12 -0.00179 0.00080 -0.00254
F13 -0.00183 0.00003 -0.00345
F14 0.00013 -0.00059 -0.00151
F15 0.00013 0.00020 -0.00104
F16 0.00109 0.00047 -0.00264
F17 0.00030 -0.00093 -0.00204
F18 0.00083 0.00053 -0.00134
F19 -0.00045 -0.00030 -0.00159
F20 -0.00117 0.00000 -0.00296
F21 0.00108 -0.00056 -0.00161
F22 0.00053 -0.00010 -0.00221
F23 0.00440 -0.00067 0.00897
F24 -0.00287 0.00335 -0.00849
F25 -0.04537 0.01910 0.09211
F26 0.00054 -0.00086 -0.00197
F27 0.02215 -0.01770 -0.01478
F28 -0.00077 -0.00073 0.00282
F29 0.00033 0.00069 -0.00018
F30 0.00111 0.00355 0.00610
F31 -0.00040 -0.00550 0.00111
F32 -0.00263 -0.00097 0.00986
F33 0.00079 -0.00073 0.00031
Mg1 0.00050 -0.00008 0.00495
Mg2 0.00601 -0.00870 -0.02500
Mg3 -0.00076 0.00339 0.00226
In1 -0.00083 0.00054 0.00644
In2 0.00026 0.00011 0.00530
In3 0.01199 0.00955 -0.03183

F26 moved by 0.01500 0.00000 0.00000; energy -77380.382990
Sm1 0.01414 -0.01359 -0.00559
Sm2 -0.00306 -0.00061 0.00385
Sm3 0.00857 -0.00459 -0.01818
Sc1 0.03209 0.01947 -0.02317
Sc2 0.00004 -0.00075 0.00238
Sc3 -0.00079 -0.00070 0.00261
F1 0.00130 -0.00198 0.00232
F2 0.00313 0.00570 0.00435
F3 0.00396 -0.00252 -0.00217
F4 0.00083 0.00049 -0.00174
F5 -0.01125 -0.00806 0.00185
F6 -0.00022 0.00466 0.00271
F7 0.00697 -0.00143 -0.00424
F8 -0.00215 0.00042 -0.00069
F9 0.02255 0.00428 0.00784
F10 -0.00111 -0.00239 0.00080
F11 0.00875 0.01598 -0.02305
F12 -0.00098 0.00072 -0.00127
F13 -0.00108 0.00000 -0.00196
F14 -0.00004 -0.00017 -0.00085
F15 0.00023 -0.00014 -0.00080
F16 0.00056 0.00049 -0.00138
F17 0.00018 -0.00083 -0.00097
F18 0.00083 0.00060 -0.00064
F19 -0.00017 0.00010 -0.00095
F20 -0.00069 0.00002 -0.00189
F21 0.00085 -0.00028 -0.00057
F22 0.00035 -0.00040 -0.00122
F23 -0.00067 -0.00027 -0.00110
F24 -0.00067 0.00032 -0.00115
F25 0.00019 0.00034 0.00004
F26 -0.10208 0.00432 0.08134
F27 0.00017 0.00017 -0.00102
F28 0.00038 -0.00041 -0.00050
F29 0.00067 -0.00007 -0.00114
F30 -0.00370 -0.00029 -0.00193
F31 -0.00043 0.00074 -0.00090
F32 0.00055 -0.00087 -0.00039
F33 0.02640 -0.02171 -0.02464
Mg1 0.00051 -0.00005 0.00271
Mg2 -0.00380 0.00220 0.00100
Mg3 0.00013 0.00063 0.00232
In1 -0.00151 0.00029 0.00326
In2 0.00015 -0.00017 0.00283
In3 -0.00002 0.00037 0.00187

F26 moved by -0.01500 0.00000 0.00000; energy -77380.382967
Sm1 -0.01318 0.01457 0.01070
Sm2 0.00303 0.00122 -0.00067
Sm3 -0.00667 0.00387 0.02308
Sc1 -0.03208 -0.02065 0.02742
Sc2 -0.00016 -0.00076 -0.00418
Sc3 -0.00008 -0.00055 -0.00479
F1 -0.00327 0.00135 -0.00494
F2 -0.00321 -0.00585 -0.00508
F3 -0.00407 0.00229 0.00103
F4 -0.00147 -0.00075 0.00166
F5 0.01144 0.00928 -0.00362
F6 0.00034 -0.00452 -0.00211
F7 -0.00777 0.00112 0.00571
F8 0.00144 -0.00084 -0.00082
F9 -0.02499 -0.00462 -0.01124
F10 0.00252 0.00219 -0.00282
F11 -0.00846 -0.01618 0.02029
F12 0.00020 0.00072 0.00099
F13 -0.00035 -0.00011 -0.00006
F14 -0.00047 -0.00009 0.00088
F15 -0.00020 -0.00019 0.00095
F16 -0.00023 0.00045 0.00086
F17 -0.00065 -0.00087 0.00056
F18 -0.00012 0.00029 0.00161
F19 0.00056 0.00010 0.00103
F20 0.00037 0.00003 0.00073
F21 0.00032 -0.00005 0.00116
F22 -0.00015 -0.00059 0.00053
F23 0.00111 0.00047 0.00130
F24 0.00062 0.00034 0.00146
F25 -0.00039 -0.00074 0.00041
F26 0.10517 -0.00335 -0.08473
F27 -0.00037 -0.00037 0.00079
F28 -0.00016 0.00007 0.00134
F29 -0.00069 -0.00006 0.00159
F30 0.00423 0.00022 0.00357
F31 0.00093 0.00068 0.00167
F32 -0.00068 0.00022 0.00062
F33 -0.02721 0.02271 0.02553
Mg1 0.00059 -0.00021 -0.00126
Mg2 0.00410 -0.00209 -0.00113
Mg3 0.00013 0.00060 -0.00195
In1 0.00050 0.00058 -0.00219
In2 -0.00005 -0.00018 -0.00313
In3 -0.00041 0.00024 -0.00279

F26 moved by 0.00022 0.01500 0.00001; energy -77380.382116
Sm1 -0.01607 0.05165 -0.00917
Sm2 0.00003 -0.00300 0.00828
Sm3 -0.00941 0.02169 0.01817
Sc1 0.01667 0.03277 -0.00980
Sc2 -0.00003 -0.00076 -0.00054
Sc3 0.00010 -0.00015 0.00309
F1 -0.00566 0.00049 -0.00793
F2 0.00753 0.00859 0.00798
F3 -0.00345 0.00471 0.00250
F4 -0.00089 -0.00305 0.00100
F5 0.00076 0.08856 -0.00006
F6 -0.00073 0.00875 0.00316
F7 0.00645 -0.00201 -0.00597
F8 0.00176 -0.00129 0.00172
F9 0.00549 0.00036 0.00107
F10 0.00261 0.00561 -0.00276
F11 0.01578 0.00610 -0.02591
F12 -0.00047 0.00072 -0.00032
F13 -0.00155 0.00011 -0.00209
F14 -0.00021 -0.00004 -0.00014
F15 0.00005 -0.00026 -0.00007
F16 0.00012 0.00050 -0.00008
F17 -0.00013 -0.00168 -0.00057
F18 0.00059 0.00146 0.00036
F19 0.00014 0.00009 -0.00011
F20 -0.00020 0.00002 -0.00061
F21 0.00063 -0.00006 0.00012
F22 0.00014 -0.00061 -0.00051
F23 0.00061 0.00058 0.00131
F24 -0.00008 0.00035 0.00011
F25 -0.00015 0.00133 0.00089
F26 0.00365 -0.21879 0.00994
F27 0.00002 0.00055 -0.00047
F28 0.00018 -0.00089 0.00015
F29 0.00001 -0.00005 0.00028
F30 -0.00218 -0.00020 -0.00518
F31 -0.00026 0.00068 -0.00036
F32 -0.00033 -0.00168 0.00114
F33 -0.02026 0.00017 0.01663
Mg1 0.00071 -0.00015 0.00133
Mg2 -0.00130 -0.00249 -0.00451
Mg3 0.00021 0.00067 0.00073
In1 -0.00048 0.00083 -0.00119
In2 0.00006 -0.00017 0.00011
In3 -0.00041 0.00002 -0.00174

F26 moved by -0.00022 -0.01500 -0.00001; energy -77380.382131
Sm1 0.01556 -0.04418 0.01339
Sm2 -0.00002 0.00361 -0.00497
Sm3 0.01178 -0.02259 -0.01387
Sc1 -0.01667 -0.03338 0.01358
Sc2 -0.00008 -0.00075 -0.00125
Sc3 -0.00095 -0.00110 -0.00519
F1 0.00349 -0.00118 0.00506
F2 -0.00724 -0.00872 -0.00839
F3 0.00329 -0.00488 -0.00361
F4 0.00024 0.00276 -0.00108
F5 -0.00007 -0.09061 -0.00140
F6 0.00074 -0.00835 -0.00237
F7 -0.00725 0.00170 0.00743
F8 -0.00241 0.00086 -0.00316
F9 -0.00766 -0.00031 -0.00432
F10 -0.00107 -0.00565 0.00057
F11 -0.01514 -0.00666 0.02310
F12 -0.00031 0.00071 0.00003
F13 0.00010 -0.00023 0.00004
F14 -0.00029 -0.00022 0.00017
F15 -0.00002 -0.00007 0.00022
F16 0.00021 0.00045 -0.00043
F17 -0.00034 -0.00005 0.00015
F18 0.00012 -0.00056 0.00061
F19 0.00025 0.00011 0.00019
F20 -0.00012 0.00002 -0.00056
F21 0.00055 -0.00027 0.00046
F22 0.00005 -0.00039 -0.00018
F23 -0.00018 -0.00039 -0.00110
F24 0.00003 0.00031 0.00020
F25 -0.00006 -0.00170 -0.00042
F26 -0.00123 0.21661 -0.01123
F27 -0.00022 -0.00073 0.00023
F28 0.00004 0.00053 0.00068
F29 -0.00003 -0.00007 0.00017
F30 0.00264 0.00016 0.00675
F31 0.00075 0.00074 0.00111
F32 0.00021 0.00100 -0.00090
F33 0.01991 -0.00015 -0.01646
Mg1 0.00039 -0.00011 0.00013
Mg2 0.00152 0.00267 0.00430
Mg3 0.00005 0.00055 -0.00034
In1 -0.00053 0.00004 0.00223
In2 0.00004 -0.00018 -0.00040
In3 -0.00003 0.00061 0.00081

F26 moved by 0.00139 0.00010 0.01493; energy -77380.382988
Sm1 0.00047 -0.00645 0.03197
Sm2 0.00136 0.00124 -0.00303
Sm3 -0.01076 0.01210 0.04757
Sc1 -0.01047 -0.00792 0.03775
Sc2 -0.00034 -0.00077 -0.00870
Sc3 -0.00277 0.00020 -0.01091
F1 -0.00236 -0.00314 -0.00507
F2 -0.00040 0.00701 -0.00346
F3 -0.00583 0.00488 0.00396
F4 -0.00126 -0.00096 0.00227
F5 0.00144 -0.00638 -0.01631
F6 0.00163 -0.00443 -0.00406
F7 -0.00428 0.00021 0.00528
F8 0.00228 0.00073 0.00425
F9 -0.00520 0.00197 -0.01627
F10 0.00296 0.00286 -0.00428
F11 -0.01823 -0.02078 0.01746
F12 0.00103 0.00071 0.00254
F13 0.00022 -0.00021 0.00118
F14 -0.00077 -0.00002 0.00207
F15 -0.00049 -0.00023 0.00215
F16 -0.00106 0.00048 0.00288
F17 -0.00080 -0.00122 0.00176
F18 -0.00038 0.00061 0.00289
F19 0.00108 0.00010 0.00243
F20 0.00109 0.00002 0.00242
F21 -0.00005 0.00016 0.00235
F22 -0.00051 -0.00077 0.00173
F23 0.00079 0.00050 0.00159
F24 0.00153 0.00036 0.00334
F25 -0.00031 -0.00088 0.00134
F26 0.07305 0.00884 -0.10848
F27 -0.00069 -0.00076 0.00218
F28 -0.00052 0.00041 0.00269
F29 -0.00160 -0.00005 0.00338
F30 0.00147 -0.00420 0.01005
F31 0.00186 0.00063 0.00332
F32 -0.00049 0.00056 0.00175
F33 -0.02393 0.01660 0.00772
Mg1 0.00073 -0.00024 -0.00397
Mg2 0.00073 -0.00258 -0.00138
Mg3 0.00019 0.00057 -0.00493
In1 -0.00035 0.00044 -0.00749
In2 -0.00010 -0.00017 -0.00733
In3 0.00009 -0.00001 -0.00668

F26 moved by -0.00139 -0.00010 -0.01493; energy -77380.383004
Sm1 0.00030 0.00733 -0.02686
Sm2 -0.00139 -0.00061 0.00619
Sm3 0.01392 -0.01392 -0.04405
Sc1 0.01112 0.00780 -0.03495
Sc2 0.00022 -0.00074 0.00693
Sc3 0.00183 -0.00144 0.00875
F1 0.00040 0.00254 0.00250
F2 0.00041 -0.00716 0.00268
F3 0.00583 -0.00523 -0.00521
F4 0.00061 0.00071 -0.00234
F5 -0.00120 0.00762 0.01454
F6 -0.00151 0.00459 0.00467
F7 0.00357 -0.00054 -0.00386
F8 -0.00301 -0.00119 -0.00587
F9 0.00313 -0.00199 0.01311
F10 -0.00156 -0.00306 0.00228
F11 0.01920 0.02090 -0.02025
F12 -0.00182 0.00073 -0.00284
F13 -0.00165 0.00010 -0.00322
F14 0.00026 -0.00024 -0.00205
F15 0.00053 -0.00010 -0.00201
F16 0.00140 0.00047 -0.00342
F17 0.00033 -0.00048 -0.00218
F18 0.00109 0.00027 -0.00194
F19 -0.00070 0.00010 -0.00236
F20 -0.00141 0.00002 -0.00360
F21 0.00123 -0.00049 -0.00177
F22 0.00071 -0.00022 -0.00243
F23 -0.00037 -0.00030 -0.00142
F24 -0.00159 0.00030 -0.00304
F25 0.00012 0.00047 -0.00091
F26 -0.07313 -0.00767 0.10865
F27 0.00050 0.00056 -0.00242
F28 0.00074 -0.00075 -0.00186
F29 0.00159 -0.00008 -0.00295
F30 -0.00102 0.00397 -0.00816
F31 -0.00137 0.00079 -0.00256
F32 0.00038 -0.00121 -0.00154
F33 0.02336 -0.01607 -0.00781
Mg1 0.00036 -0.00001 0.00544
Mg2 -0.00046 0.00272 0.00129
Mg3 0.00007 0.00065 0.00532
In1 -0.00064 0.00042 0.00861
In2 0.00020 -0.00017 0.00707
In3 -0.00053 0.00063 0.00580

F27 moved by 0.01500 0.00000 0.00000; energy -77380.383105
Sm1 0.00065 0.00071 0.00440
Sm2 0.00003 0.00024 0.00385
Sm3 0.00091 -0.00015 0.00507
Sc1 -0.00109 0.00010 0.00303
Sc2 -0.00553 -0.00206 0.00038
Sc3 0.01869 0.00789 -0.01734
F1 -0.00146 -0.00033 -0.00226
F2 -0.00075 -0.00046 -0.00152
F3 0.00015 -0.00019 -0.00122
F4 -0.00013 -0.00015 -0.00071
F5 0.00035 0.00039 -0.00149
F6 0.00070 -0.00028 -0.00010
F7 0.00433 -0.00087 -0.00445
F8 -0.00072 -0.00021 -0.00155
F9 -0.00151 -0.00002 -0.00257
F10 0.00089 -0.00012 -0.00167
F11 0.00042 -0.00022 -0.00191
F12 -0.00054 0.00087 -0.00085
F13 -0.00107 -0.00001 -0.00179
F14 0.00344 -0.00001 -0.00346
F15 0.00106 -0.00061 -0.00046
F16 0.00048 0.00045 -0.00102
F17 -0.00008 -0.00089 -0.00081
F18 0.00050 0.00049 -0.00015
F19 -0.00200 0.00076 0.00166
F20 -0.00061 -0.00009 -0.00161
F21 0.00126 0.00010 -0.00027
F22 0.00043 -0.00051 -0.00071
F23 0.00177 0.00294 0.00379
F24 0.00341 -0.00411 0.00534
F25 0.01747 -0.01494 -0.02428
F26 0.00066 -0.00007 -0.00149
F27 -0.08664 0.01913 0.05454
F28 -0.00690 -0.00248 0.00323
F29 0.00418 0.00946 -0.00485
F30 -0.00283 -0.00102 0.00179
F31 0.02374 -0.00153 0.00636
F32 -0.00040 0.00224 0.00127
F33 0.00032 0.00061 -0.00008
Mg1 0.00065 -0.00021 0.00199
Mg2 -0.00338 0.00204 0.00097
Mg3 0.01646 -0.00978 -0.01377
In1 -0.00053 0.00049 0.00262
In2 -0.00135 0.00060 0.00134
In3 0.01460 -0.00816 -0.00929

F27 moved by -0.01500 0.00000 0.00000; energy -77380.383110
Sm1 0.00001 0.00036 0.00062
Sm2 -0.00004 0.00036 -0.00061
Sm3 0.00072 -0.00013 0.00056
Sc1 0.00276 0.00054 -0.00072
Sc2 0.00543 0.00058 -0.00215
Sc3 -0.01863 -0.00808 0.01410
F1 -0.00056 -0.00031 -0.00041
F2 0.00075 0.00025 0.00081
F3 -0.00026 -0.00005 0.00007
F4 -0.00052 -0.00013 0.00063
F5 -0.00005 0.00049 -0.00023
F6 -0.00059 0.00052 0.00076
F7 -0.00501 0.00053 0.00582
F8 0.00003 -0.00023 0.00002
F9 -0.00065 -0.00005 -0.00068
F10 0.00055 -0.00003 -0.00040
F11 -0.00006 -0.00025 -0.00049
F12 -0.00025 0.00056 0.00055
F13 -0.00037 -0.00010 -0.00026
F14 -0.00399 -0.00026 0.00357
F15 -0.00103 0.00030 0.00062
F16 -0.00014 0.00050 0.00049
F17 -0.00039 -0.00082 0.00039
F18 0.00021 0.00040 0.00111
F19 0.00233 -0.00060 -0.00165
F20 0.00029 0.00013 0.00044
F21 -0.00010 -0.00043 0.00085
F22 -0.00023 -0.00048 0.00001
F23 -0.00125 -0.00275 -0.00354
F24 -0.00353 0.00473 -0.00505
F25 -0.01742 0.01412 0.02406
F26 0.00013 -0.00030 -0.00024
F27 0.08608 -0.02113 -0.05407
F28 0.00710 0.00193 -0.00234
F29 -0.00412 -0.00971 0.00530
F30 0.00327 0.00088 -0.00011
F31 -0.02337 0.00322 -0.00562
F32 0.00026 -0.00281 -0.00102
F33 -0.00048 -0.00029 0.00010
Mg1 0.00045 -0.00004 -0.00052
Mg2 0.00362 -0.00191 -0.00113
Mg3 -0.01680 0.01211 0.01513
In1 -0.00047 0.00038 -0.00153
In2 0.00149 -0.00096 -0.00164
In3 -0.01516 0.00896 0.00837

F27 moved by 0.00022 0.01500 0.00001; energy -77380.382478
Sm1 0.00015 0.00026 0.00172
Sm2 0.00000 0.00028 0.00258
Sm3 0.00093 -0.00008 0.00405
Sc1 0.00110 0.00084 0.00657
Sc2 -0.00008 -0.00119 0.01003
Sc3 0.00262 0.02755 0.00093
F1 -0.00107 -0.00024 -0.00149
F2 0.00027 0.00045 0.00079
F3 0.00003 -0.00024 -0.00087
F4 -0.00024 -0.00005 -0.00028
F5 0.00034 -0.00024 -0.00138
F6 -0.00019 -0.00152 0.00130
F7 0.00496 -0.00229 -0.00720
F8 -0.00052 -0.00019 -0.00108
F9 -0.00167 -0.00009 -0.00275
F10 0.00076 -0.00023 -0.00126
F11 0.00027 -0.00004 -0.00141
F12 -0.00182 0.00094 -0.00219
F13 -0.00088 -0.00005 -0.00147
F14 -0.00047 -0.00372 0.00052
F15 -0.00077 0.00377 0.00113
F16 0.00018 0.00040 0.00002
F17 -0.00017 -0.00064 -0.00058
F18 0.00041 0.00020 0.00010
F19 0.00390 0.00213 0.01008
F20 -0.00034 0.00000 -0.00062
F21 0.00106 -0.00207 -0.00062
F22 0.00055 0.00138 -0.00103
F23 0.00765 0.00592 0.00880
F24 -0.00958 0.00826 -0.01023
F25 -0.01878 -0.00491 0.01950
F26 0.00067 0.00045 -0.00157
F27 0.01872 -0.17016 -0.02479
F28 0.00151 0.05473 -0.00300
F29 0.01359 0.01307 -0.01301
F30 -0.00340 0.00023 -0.00812
F31 0.00058 0.00078 0.00189
F32 0.00081 0.00748 -0.00023
F33 -0.00003 0.00204 0.00064
Mg1 0.00086 -0.00016 0.00208
Mg2 -0.00144 -0.00317 -0.00428
Mg3 -0.01387 0.02844 0.01227
In1 -0.00043 0.00046 0.00099
In2 -0.00248 0.00045 -0.00270
In3 -0.00364 0.03082 0.00614

F27 moved by -0.00022 -0.01500 -0.00001; energy -77380.382468
Sm1 0.00051 0.00081 0.00332
Sm2 -0.00002 0.00033 0.00065
Sm3 0.00070 -0.00020 0.00159
Sc1 0.00057 -0.00018 -0.00431
Sc2 -0.00004 -0.00039 -0.01199
Sc3 -0.00239 -0.02763 -0.00430
F1 -0.00095 -0.00039 -0.00118
F2 -0.00026 -0.00066 -0.00151
F3 -0.00014 0.00001 -0.00028
F4 -0.00040 -0.00023 0.00020
F5 -0.00004 0.00112 -0.00033
F6 0.00029 0.00178 -0.00065
F7 -0.00564 0.00195 0.00856
F8 -0.00017 -0.00025 -0.00044
F9 -0.00049 0.00001 -0.00049
F10 0.00068 0.00008 -0.00081
F11 0.00009 -0.00042 -0.00099
F12 0.00107 0.00050 0.00193
F13 -0.00055 -0.00006 -0.00057
F14 0.00003 0.00351 -0.00056
F15 0.00080 -0.00416 -0.00098
F16 0.00016 0.00055 -0.00056
F17 -0.00030 -0.00107 0.00017
F18 0.00030 0.00069 0.00086
F19 -0.00355 -0.00200 -0.01002
F20 0.00002 0.00004 -0.00056
F21 0.00011 0.00178 0.00120
F22 -0.00036 -0.00240 0.00035
F23 -0.00747 -0.00575 -0.00886
F24 0.00984 -0.00771 0.01089
F25 0.01871 0.00487 -0.01916
F26 0.00012 -0.00083 -0.00016
F27 -0.01918 0.17247 0.02535
F28 -0.00128 -0.05322 0.00372
F29 -0.01407 -0.01345 0.01388
F30 0.00387 -0.00038 0.00980
F31 0.00001 0.00053 -0.00106
F32 -0.00089 -0.00821 0.00042
F33 -0.00013 -0.00175 -0.00063
Mg1 0.00023 -0.00010 -0.00062
Mg2 0.00175 0.00326 0.00416
Mg3 0.01261 -0.02585 -0.01025
In1 -0.00057 0.00042 0.00011
In2 0.00261 -0.00075 0.00248
In3 0.00387 -0.03664 -0.00842

F27 moved by 0.00139 0.00010 0.01493; energy -77380.383072
Sm1 0.00015 0.00015 -0.00410
Sm2 -0.00016 0.00048 -0.00543
Sm3 0.00062 -0.00013 -0.00438
Sc1 -0.00042 0.00097 -0.00763
Sc2 0.00021 0.00188 -0.00102
Sc3 -0.00767 -0.00622 0.03267
F1 0.00040 -0.00031 0.00157
F2 0.00100 0.00023 0.00163
F3 -0.00072 0.00010 0.00146
F4 -0.00092 -0.00011 0.00208
F5 -0.00058 0.00067 0.00138
F6 -0.00049 0.00071 0.00208
F7 -0.00275 -0.00004 0.00420
F8 0.00086 -0.00023 0.00180
F9 0.00063 -0.00008 0.00149
F10 0.00017 0.00007 0.00101
F11 -0.00061 -0.00030 0.00105
F12 -0.00012 0.00041 0.00111
F13 0.00042 -0.00019 0.00147
F14 -0.00376 -0.00065 0.00253
F15 -0.00029 0.00087 -0.00046
F16 -0.00090 0.00047 0.00282
F17 -0.00080 -0.00068 0.00165
F18 -0.00018 0.00021 0.00238
F19 0.00572 0.00887 0.01338
F20 0.00079 0.00016 0.00202
F21 0.00040 -0.00130 0.00197
F22 0.00018 0.00031 0.00092
F23 0.00197 0.00442 0.00030
F24 0.00099 -0.00465 -0.00340
F25 -0.02229 0.01283 0.01492
F26 -0.00048 -0.00051 0.00146
F27 0.04579 -0.02592 -0.09550
F28 0.00219 0.00075 -0.00972
F29 -0.00202 -0.00686 -0.00337
F30 0.00267 -0.00546 0.01154
F31 -0.00468 0.00142 -0.01018
F32 0.00080 -0.00246 -0.00246
F33 -0.00035 -0.00034 0.00138
Mg1 0.00079 0.00009 -0.00332
Mg2 0.00059 -0.00244 -0.00218
Mg3 -0.00941 0.01212 0.02723
In1 -0.00002 0.00028 -0.00618
In2 -0.00342 -0.00173 -0.00713
In3 -0.00425 0.01216 0.02695

F27 moved by -0.00139 -0.00010 -0.01493; energy -77380.383076
Sm1 0.00051 0.00092 0.00910
Sm2 0.00015 0.00013 0.00864
Sm3 0.00101 -0.00014 0.01000
Sc1 0.00217 -0.00032 0.00994
Sc2 -0.00032 -0.00336 -0.00065
Sc3 0.00770 0.00575 -0.03549
F1 -0.00242 -0.00032 -0.00423
F2 -0.00099 -0.00044 -0.00232
F3 0.00061 -0.00034 -0.00261
F4 0.00028 -0.00016 -0.00215
F5 0.00088 0.00020 -0.00309
F6 0.00058 -0.00047 -0.00141
F7 0.00199 -0.00028 -0.00274
F8 -0.00154 -0.00021 -0.00332
F9 -0.00279 0.00001 -0.00473
F10 0.00128 -0.00022 -0.00307
F11 0.00097 -0.00016 -0.00343
F12 -0.00068 0.00102 -0.00141
F13 -0.00186 0.00008 -0.00350
F14 0.00319 0.00038 -0.00247
F15 0.00032 -0.00117 0.00058
F16 0.00124 0.00047 -0.00333
F17 0.00033 -0.00103 -0.00206
F18 0.00089 0.00067 -0.00141
F19 -0.00522 -0.00838 -0.01293
F20 -0.00111 -0.00012 -0.00319
F21 0.00078 0.00095 -0.00139
F22 0.00002 -0.00129 -0.00162
F23 -0.00153 -0.00428 -0.00008
F24 -0.00108 0.00527 0.00360
F25 0.02269 -0.01355 -0.01467
F26 0.00127 0.00014 -0.00318
F27 -0.04660 0.02402 0.09528
F28 -0.00200 -0.00135 0.01057
F29 0.00206 0.00672 0.00367
F30 -0.00224 0.00556 -0.01022
F31 0.00525 -0.00005 0.01098
F32 -0.00094 0.00184 0.00271
F33 0.00018 0.00065 -0.00135
Mg1 0.00031 -0.00035 0.00478
Mg2 -0.00032 0.00256 0.00200
Mg3 0.00871 -0.00983 -0.02620
In1 -0.00097 0.00059 0.00725
In2 0.00347 0.00137 0.00682
In3 0.00384 -0.01148 -0.02767

F28 moved by 0.01500 0.00000 0.00000; energy -77380.383101
Sm1 0.00068 0.00049 0.00445
Sm2 0.00003 0.00026 0.00385
Sm3 0.00091 -0.00010 0.00505
Sc1 -0.00113 0.00046 0.00290
Sc2 -0.00518 0.00078 0.00037
Sc3 0.02007 -0.00944 -0.01734
F1 -0.00147 -0.00032 -0.00227
F2 -0.00081 0.00027 -0.00170
F3 0.00015 -0.00018 -0.00122
F4 -0.00013 -0.00015 -0.00071
F5 0.00035 0.00038 -0.00142
F6 0.00044 -0.00024 0.00018
F7 0.00428 0.00037 -0.00443
F8 -0.00072 -0.00021 -0.00155
F9 -0.00150 -0.00007 -0.00255
F10 0.00089 -0.00011 -0.00166
F11 0.00042 -0.00022 -0.00191
F12 -0.00052 0.00056 -0.00081
F13 -0.00107 -0.00005 -0.00178
F14 0.00065 0.00031 -0.00062
F15 0.00375 -0.00048 -0.00361
F16 0.00048 0.00051 -0.00102
F17 -0.00007 -0.00090 -0.00083
F18 0.00049 0.00050 -0.00012
F19 -0.00205 -0.00053 0.00186
F20 -0.00063 0.00011 -0.00163
F21 0.00095 -0.00011 0.00000
F22 0.00071 -0.00081 -0.00103
F23 0.00106 -0.00270 0.00323
F24 0.00371 0.00398 0.00532
F25 -0.00061 -0.00253 0.00120
F26 0.00067 -0.00012 -0.00152
F27 -0.00712 0.00152 0.00265
F28 -0.08748 -0.01983 0.05385
F29 0.00276 -0.00912 -0.00441
F30 -0.00298 0.00099 0.00185
F31 0.02103 0.00357 0.00636
F32 0.02303 0.01482 -0.02483
F33 0.00061 0.00053 -0.00042
Mg1 0.00062 0.00001 0.00196
Mg2 -0.00343 -0.00200 0.00126
Mg3 0.01415 0.00786 -0.01146
In1 -0.00053 0.00045 0.00262
In2 -0.00133 -0.00096 0.00156
In3 0.01590 0.01247 -0.00972

F28 moved by -0.01500 0.00000 0.00000; energy -77380.383102
Sm1 -0.00002 0.00058 0.00057
Sm2 -0.00005 0.00035 -0.00061
Sm3 0.00072 -0.00017 0.00059
Sc1 0.00279 0.00019 -0.00059
Sc2 0.00507 -0.00231 -0.00213
Sc3 -0.01988 0.00703 0.01406
F1 -0.00055 -0.00031 -0.00040
F2 0.00081 -0.00048 0.00098
F3 -0.00026 -0.00005 0.00006
F4 -0.00052 -0.00012 0.00063
F5 -0.00004 0.00049 -0.00030
F6 -0.00034 0.00048 0.00048
F7 -0.00495 -0.00069 0.00579
F8 0.00003 -0.00023 0.00002
F9 -0.00066 -0.00001 -0.00070
F10 0.00055 -0.00004 -0.00041
F11 -0.00005 -0.00025 -0.00048
F12 -0.00026 0.00088 0.00051
F13 -0.00037 -0.00007 -0.00026
F14 -0.00116 -0.00059 0.00067
F15 -0.00377 0.00016 0.00384
F16 -0.00014 0.00044 0.00049
F17 -0.00040 -0.00082 0.00041
F18 0.00022 0.00039 0.00108
F19 0.00238 0.00078 -0.00187
F20 0.00031 -0.00007 0.00046
F21 0.00023 -0.00022 0.00058
F22 -0.00052 -0.00018 0.00033
F23 -0.00053 0.00289 -0.00297
F24 -0.00381 -0.00329 -0.00503
F25 0.00040 0.00205 -0.00074
F26 0.00013 -0.00025 -0.00020
F27 0.00689 -0.00150 -0.00284
F28 0.08690 0.02101 -0.05201
F29 -0.00268 0.00908 0.00485
F30 0.00343 -0.00104 -0.00017
F31 -0.02068 -0.00239 -0.00561
F32 -0.02266 -0.01498 0.02427
F33 -0.00077 -0.00021 0.00044
Mg1 0.00048 -0.00026 -0.00049
Mg2 0.00366 0.00211 -0.00141
Mg3 -0.01436 -0.00754 0.01269
In1 -0.00047 0.00043 -0.00153
In2 0.00148 0.00062 -0.00185
In3 -0.01650 -0.01188 0.00876

F28 moved by 0.00022 0.01500 0.00001; energy -77380.382479
Sm1 0.00052 0.00038 0.00344
Sm2 -0.00001 0.00030 0.00069
Sm3 0.00070 -0.00010 0.00156
Sc1 0.00032 0.00073 -0.00454
Sc2 0.00058 -0.00109 -0.01164
Sc3 -0.00169 0.02579 -0.00517
F1 -0.00096 -0.00037 -0.00121
F2 -0.00029 0.00025 -0.00168
F3 -0.00014 0.00001 -0.00029
F4 -0.00040 -0.00023 0.00020
F5 -0.00005 0.00114 -0.00016
F6 0.00003 0.00188 -0.00044
F7 -0.00545 -0.00205 0.00837
F8 -0.00016 -0.00026 -0.00044
F9 -0.00047 -0.00004 -0.00046
F10 0.00068 0.00010 -0.00080
F11 0.00009 -0.00042 -0.00101
F12 0.00102 0.00076 0.00189
F13 -0.00056 -0.00003 -0.00060
F14 0.00051 0.00353 -0.00105
F15 0.00029 -0.00390 -0.00051
F16 0.00016 0.00049 -0.00053
F17 -0.00031 -0.00106 0.00017
F18 0.00030 0.00069 0.00084
F19 -0.00343 0.00097 -0.00933
F20 0.00001 -0.00004 -0.00055
F21 0.00016 0.00179 0.00102
F22 -0.00040 -0.00221 0.00047
F23 -0.00745 0.00689 -0.00907
F24 0.00871 0.00693 0.00966
F25 -0.00065 0.00762 0.00078
F26 0.00016 -0.00089 -0.00026
F27 -0.00238 0.05300 0.00082
F28 -0.02199 -0.17019 0.02494
F29 -0.01354 0.01392 0.01479
F30 0.00392 0.00127 0.01086
F31 0.00124 0.00160 -0.00125
F32 0.02008 -0.00637 -0.01790
F33 0.00014 -0.00173 -0.00100
Mg1 0.00023 -0.00030 -0.00055
Mg2 0.00204 -0.00258 0.00454
Mg3 0.01052 0.02525 -0.00928
In1 -0.00056 0.00045 0.00010
In2 0.00236 0.00024 0.00228
In3 0.00618 0.03788 -0.00772

F28 moved by -0.00022 -0.01500 -0.00001; energy -77380.382497
Sm1 0.00014 0.00070 0.00160
Sm2 -0.00001 0.00031 0.00254
Sm3 0.00093 -0.00018 0.00407
Sc1 0.00135 -0.00010 0.00680
Sc2 -0.00070 -0.00035 0.00969
Sc3 0.00194 -0.02821 0.00191
F1 -0.00106 -0.00026 -0.00146
F2 0.00030 -0.00047 0.00096
F3 0.00003 -0.00024 -0.00087
F4 -0.00024 -0.00004 -0.00028
F5 0.00036 -0.00026 -0.00155
F6 0.00007 -0.00162 0.00108
F7 0.00476 0.00174 -0.00701
F8 -0.00052 -0.00018 -0.00108
F9 -0.00169 -0.00003 -0.00278
F10 0.00076 -0.00025 -0.00126
F11 0.00027 -0.00005 -0.00139
F12 -0.00178 0.00066 -0.00215
F13 -0.00087 -0.00008 -0.00144
F14 -0.00102 -0.00374 0.00109
F15 -0.00020 0.00352 0.00058
F16 0.00018 0.00045 0.00000
F17 -0.00016 -0.00066 -0.00059
F18 0.00041 0.00020 0.00012
F19 0.00377 -0.00067 0.00934
F20 -0.00033 0.00008 -0.00063
F21 0.00100 -0.00209 -0.00042
F22 0.00059 0.00118 -0.00116
F23 0.00762 -0.00663 0.00900
F24 -0.00849 -0.00621 -0.00904
F25 0.00049 -0.00795 -0.00036
F26 0.00063 0.00052 -0.00146
F27 0.00227 -0.05505 -0.00105
F28 0.02131 0.16725 -0.02371
F29 0.01308 -0.01376 -0.01389
F30 -0.00345 -0.00131 -0.00921
F31 -0.00069 -0.00008 0.00207
F32 -0.02007 0.00534 0.01804
F33 -0.00030 0.00202 0.00102
Mg1 0.00086 0.00004 0.00200
Mg2 -0.00173 0.00275 -0.00466
Mg3 -0.01163 -0.02533 0.01133
In1 -0.00044 0.00042 0.00100
In2 -0.00222 -0.00063 -0.00250
In3 -0.00549 -0.03077 0.00567

F28 moved by 0.00139 0.00010 0.01493; energy -77380.383111
Sm1 0.00016 0.00055 -0.00403
Sm2 -0.00016 0.00044 -0.00534
Sm3 0.00063 -0.00018 -0.00429
Sc1 -0.00070 -0.00025 -0.00771
Sc2 0.00055 -0.00324 -0.00144
Sc3 -0.00685 0.00396 0.03085
F1 0.00039 -0.00033 0.00155
F2 0.00094 -0.00049 0.00160
F3 -0.00071 0.00010 0.00143
F4 -0.00091 -0.00012 0.00206
F5 -0.00057 0.00075 0.00137
F6 -0.00020 0.00064 0.00166
F7 -0.00243 -0.00018 0.00384
F8 0.00085 -0.00023 0.00178
F9 0.00063 0.00002 0.00147
F10 0.00017 0.00006 0.00098
F11 -0.00059 -0.00031 0.00102
F12 -0.00005 0.00108 0.00117
F13 0.00040 -0.00012 0.00141
F14 -0.00063 -0.00111 -0.00039
F15 -0.00323 0.00043 0.00251
F16 -0.00090 0.00039 0.00284
F17 -0.00081 -0.00067 0.00166
F18 -0.00016 0.00021 0.00231
F19 0.00642 -0.00805 0.01494
F20 0.00077 -0.00009 0.00199
F21 0.00061 -0.00110 0.00150
F22 -0.00011 0.00056 0.00135
F23 0.00154 -0.00434 -0.00010
F24 0.00100 0.00447 -0.00301
F25 0.00095 0.00184 -0.00222
F26 -0.00050 -0.00043 0.00145
F27 0.00200 -0.00286 -0.01024
F28 0.04441 0.02123 -0.09114
F29 -0.00247 0.00753 -0.00233
F30 0.00262 0.00642 0.01219
F31 -0.00497 0.00014 -0.00982
F32 -0.02206 -0.01181 0.01040
F33 -0.00053 -0.00048 0.00174
Mg1 0.00077 -0.00041 -0.00320
Mg2 0.00030 0.00230 -0.00207
Mg3 -0.00854 -0.01007 0.02763
In1 -0.00002 0.00037 -0.00611
In2 -0.00350 0.00141 -0.00703
In3 -0.00447 -0.00800 0.02573

F28 moved by -0.00139 -0.00010 -0.01493; energy -77380.383100
Sm1 0.00050 0.00052 0.00902
Sm2 0.00014 0.00017 0.00855
Sm3 0.00100 -0.00009 0.00991
Sc1 0.00245 0.00089 0.01003
Sc2 -0.00067 0.00171 -0.00024
Sc3 0.00674 -0.00586 -0.03352
F1 -0.00240 -0.00030 -0.00421
F2 -0.00092 0.00028 -0.00229
F3 0.00060 -0.00033 -0.00258
F4 0.00027 -0.00016 -0.00213
F5 0.00087 0.00012 -0.00308
F6 0.00029 -0.00040 -0.00099
F7 0.00166 -0.00015 -0.00237
F8 -0.00153 -0.00020 -0.00329
F9 -0.00279 -0.00010 -0.00471
F10 0.00127 -0.00021 -0.00304
F11 0.00095 -0.00015 -0.00340
F12 -0.00075 0.00036 -0.00148
F13 -0.00183 0.00001 -0.00344
F14 0.00013 0.00082 0.00040
F15 0.00320 -0.00074 -0.00234
F16 0.00123 0.00056 -0.00335
F17 0.00034 -0.00104 -0.00208
F18 0.00086 0.00067 -0.00135
F19 -0.00589 0.00799 -0.01442
F20 -0.00109 0.00014 -0.00316
F21 0.00057 0.00075 -0.00092
F22 0.00032 -0.00153 -0.00205
F23 -0.00110 0.00461 0.00033
F24 -0.00108 -0.00377 0.00322
F25 -0.00116 -0.00227 0.00268
F26 0.00128 0.00007 -0.00317
F27 -0.00223 0.00290 0.01000
F28 -0.04450 -0.01967 0.09150
F29 0.00248 -0.00762 0.00264
F30 -0.00220 -0.00675 -0.01089
F31 0.00553 0.00133 0.01061
F32 0.02242 0.01138 -0.01019
F33 0.00036 0.00079 -0.00171
Mg1 0.00033 0.00015 0.00466
Mg2 -0.00003 -0.00216 0.00188
Mg3 0.00782 0.01017 -0.02647
In1 -0.00098 0.00051 0.00718
In2 0.00355 -0.00175 0.00672
In3 0.00400 0.00840 -0.02648

F29 moved by 0.01500 0.00000 0.00000; energy -77380.382688
Sm1 0.00045 0.00072 0.00841
Sm2 0.00024 0.00016 0.00745
Sm3 0.00094 -0.00011 0.00826
Sc1 0.00077 0.00024 0.00627
Sc2 0.03189 -0.00104 -0.05044
Sc3 -0.00723 -0.00059 0.00077
F1 -0.00219 -0.00033 -0.00375
F2 -0.00078 -0.00011 -0.00233
F3 0.00045 -0.00032 -0.00215
F4 0.00014 -0.00008 -0.00166
F5 0.00071 0.00046 -0.00245
F6 0.00036 0.00037 -0.00140
F7 0.00080 -0.00017 -0.00105
F8 -0.00126 -0.00019 -0.00267
F9 -0.00226 -0.00003 -0.00380
F10 0.00117 -0.00016 -0.00267
F11 0.00081 -0.00022 -0.00300
F12 -0.00738 0.00079 -0.00182
F13 -0.00170 -0.00002 -0.00326
F14 -0.00138 -0.01060 -0.00241
F15 0.00030 0.01110 -0.00226
F16 0.00093 0.00047 -0.00185
F17 0.00026 -0.00077 -0.00182
F18 0.00078 0.00035 -0.00109
F19 0.00241 0.00004 0.00419
F20 -0.00127 0.00004 -0.00246
F21 0.00520 -0.00548 -0.00222
F22 0.00445 0.00464 -0.00336
F23 -0.00773 0.00028 -0.00779
F24 0.05404 0.00079 0.01920
F25 0.00145 0.00041 -0.00026
F26 0.00107 -0.00018 -0.00252
F27 0.00402 0.01378 -0.00267
F28 0.00278 -0.01359 -0.00224
F29 -0.14268 -0.00033 0.12060
F30 -0.00060 -0.00005 -0.00122
F31 0.00219 0.00061 0.00421
F32 0.00159 -0.00095 -0.00025
F33 0.00021 -0.00017 -0.00167
Mg1 -0.00001 0.00007 0.00410
Mg2 0.00149 0.00026 0.00271
Mg3 0.00704 0.00027 -0.01115
In1 -0.00073 0.00049 0.00519
In2 -0.00332 -0.00020 -0.00027
In3 0.05159 -0.00062 -0.06139

F29 moved by -0.01500 0.00000 0.00000; energy -77380.382698
Sm1 0.00021 0.00035 -0.00343
Sm2 -0.00026 0.00045 -0.00426
Sm3 0.00069 -0.00017 -0.00267
Sc1 0.00093 0.00041 -0.00400
Sc2 -0.03387 -0.00047 0.05190
Sc3 0.00633 -0.00065 -0.00293
F1 0.00018 -0.00031 0.00110
F2 0.00078 -0.00010 0.00163
F3 -0.00057 0.00008 0.00101
F4 -0.00079 -0.00019 0.00158
F5 -0.00041 0.00042 0.00074
F6 -0.00026 -0.00013 0.00208
F7 -0.00153 -0.00016 0.00248
F8 0.00058 -0.00025 0.00116
F9 0.00011 -0.00004 0.00057
F10 0.00027 0.00002 0.00061
F11 -0.00045 -0.00025 0.00062
F12 0.00673 0.00064 0.00147
F13 0.00027 -0.00009 0.00124
F14 0.00103 0.01035 0.00236
F15 -0.00012 -0.01149 0.00237
F16 -0.00060 0.00048 0.00134
F17 -0.00074 -0.00094 0.00142
F18 -0.00007 0.00054 0.00206
F19 -0.00203 0.00017 -0.00413
F20 0.00095 0.00000 0.00129
F21 -0.00408 0.00523 0.00283
F22 -0.00431 -0.00571 0.00270
F23 0.00807 -0.00008 0.00804
F24 -0.05426 -0.00016 -0.01871
F25 -0.00164 -0.00081 0.00069
F26 -0.00029 -0.00019 0.00081
F27 -0.00428 -0.01377 0.00240
F28 -0.00266 0.01309 0.00306
F29 0.14069 0.00032 -0.11887
F30 0.00107 -0.00005 0.00286
F31 -0.00168 0.00081 -0.00345
F32 -0.00170 0.00029 0.00046
F33 -0.00038 0.00048 0.00171
Mg1 0.00114 -0.00033 -0.00267
Mg2 -0.00126 -0.00014 -0.00288
Mg3 -0.00675 0.00095 0.01156
In1 -0.00026 0.00038 -0.00413
In2 0.00339 -0.00014 0.00003
In3 -0.04812 0.00116 0.05592

F29 moved by 0.00022 0.01500 0.00001; energy -77380.383371
Sm1 0.00033 0.00060 0.00256
Sm2 -0.00001 0.00034 0.00168
Sm3 0.00082 -0.00015 0.00287
Sc1 0.00083 0.00012 0.00122
Sc2 0.00079 0.01443 -0.00243
Sc3 -0.00013 -0.00659 -0.00070
F1 -0.00102 -0.00032 -0.00136
F2 0.00000 -0.00022 -0.00035
F3 -0.00005 -0.00012 -0.00059
F4 -0.00032 -0.00013 -0.00006
F5 0.00016 0.00044 -0.00089
F6 0.00009 0.00010 0.00027
F7 -0.00034 -0.00009 0.00065
F8 -0.00035 -0.00021 -0.00078
F9 -0.00109 -0.00003 -0.00165
F10 0.00073 -0.00008 -0.00105
F11 0.00019 -0.00023 -0.00121
F12 -0.00050 -0.00142 -0.00058
F13 -0.00073 -0.00011 -0.00104
F14 -0.01007 0.01740 0.01429
F15 0.01016 0.01635 -0.01270
F16 0.00015 0.00052 -0.00028
F17 -0.00022 -0.00084 -0.00025
F18 0.00035 0.00041 0.00047
F19 0.00018 0.00198 -0.00001
F20 -0.00012 0.00063 -0.00054
F21 0.00114 -0.00236 0.00015
F22 -0.00036 -0.00231 -0.00022
F23 0.00017 -0.00229 -0.00016
F24 0.00053 -0.00502 0.00026
F25 0.00020 -0.00073 -0.00057
F26 0.00040 -0.00017 -0.00087
F27 0.00970 0.01337 -0.00808
F28 -0.00882 0.01345 0.00861
F29 -0.00225 -0.05113 0.00016
F30 0.00020 0.00051 0.00080
F31 0.00005 0.00318 0.00019
F32 -0.00037 -0.00072 0.00093
F33 -0.00012 0.00012 0.00004
Mg1 0.00059 0.00025 0.00078
Mg2 0.00016 0.00093 -0.00010
Mg3 -0.00004 -0.01366 0.00010
In1 -0.00051 0.00036 0.00056
In2 0.00039 -0.00550 0.00004
In3 -0.00085 0.00898 -0.00021

F29 moved by -0.00022 -0.01500 -0.00001; energy -77380.383373
Sm1 0.00033 0.00047 0.00245
Sm2 0.00000 0.00027 0.00156
Sm3 0.00081 -0.00012 0.00276
Sc1 0.00087 0.00053 0.00110
Sc2 -0.00040 -0.01591 -0.00001
Sc3 -0.00079 0.00535 -0.00137
F1 -0.00100 -0.00031 -0.00131
F2 0.00000 0.00001 -0.00036
F3 -0.00006 -0.00012 -0.00057
F4 -0.00033 -0.00014 -0.00002
F5 0.00015 0.00043 -0.00083
F6 0.00001 0.00014 0.00039
F7 -0.00038 -0.00024 0.00075
F8 -0.00033 -0.00022 -0.00074
F9 -0.00107 -0.00005 -0.00160
F10 0.00072 -0.00007 -0.00102
F11 0.00018 -0.00023 -0.00118
F12 -0.00033 0.00286 0.00019
F13 -0.00071 -0.00001 -0.00101
F14 0.00927 -0.01724 -0.01380
F15 -0.01046 -0.01709 0.01327
F16 0.00018 0.00043 -0.00025
F17 -0.00025 -0.00086 -0.00017
F18 0.00036 0.00047 0.00049
F19 0.00021 -0.00178 0.00011
F20 -0.00018 -0.00059 -0.00059
F21 0.00005 0.00195 0.00042
F22 0.00058 0.00139 -0.00050
F23 0.00028 0.00248 0.00043
F24 -0.00055 0.00569 0.00005
F25 -0.00039 0.00031 0.00102
F26 0.00039 -0.00020 -0.00086
F27 -0.00959 -0.01327 0.00760
F28 0.00933 -0.01411 -0.00804
F29 0.00242 0.05096 0.00002
F30 0.00025 -0.00061 0.00082
F31 0.00044 -0.00175 0.00056
F32 0.00025 0.00010 -0.00070
F33 -0.00004 0.00020 -0.00002
Mg1 0.00052 -0.00050 0.00071
Mg2 0.00009 -0.00081 -0.00005
Mg3 0.00029 0.01488 0.00024
In1 -0.00049 0.00051 0.00051
In2 -0.00024 0.00515 -0.00041
In3 -0.00034 -0.00834 -0.00009

F29 moved by 0.00139 0.00010 0.01493; energy -77380.382676
Sm1 0.00016 0.00015 -0.00924
Sm2 -0.00027 0.00060 -0.00995
Sm3 0.00059 -0.00020 -0.00763
Sc1 0.00127 0.00051 -0.00812
Sc2 -0.03445 -0.00084 0.08074
Sc3 0.00408 -0.00070 -0.00098
F1 0.00129 -0.00029 0.00339
F2 0.00145 -0.00008 0.00356
F3 -0.00106 0.00030 0.00249
F4 -0.00124 -0.00029 0.00303
F5 -0.00093 0.00031 0.00216
F6 -0.00050 -0.00063 0.00390
F7 -0.00190 -0.00019 0.00333
F8 0.00143 -0.00029 0.00289
F9 0.00114 -0.00005 0.00248
F10 -0.00016 0.00009 0.00213
F11 -0.00104 -0.00026 0.00231
F12 0.00397 0.00041 0.01568
F13 0.00104 -0.00012 0.00311
F14 -0.00377 0.01504 -0.00032
F15 -0.00353 -0.01367 -0.00194
F16 -0.00099 0.00051 0.00245
F17 -0.00106 -0.00139 0.00328
F18 -0.00036 0.00111 0.00390
F19 -0.00233 0.00004 -0.00598
F20 0.00118 -0.00004 0.00202
F21 -0.00375 0.00695 0.00361
F22 -0.00395 -0.00732 0.00346
F23 0.00522 -0.00023 0.02094
F24 -0.01515 0.00017 -0.02633
F25 -0.00036 -0.00197 0.00063
F26 -0.00091 -0.00011 0.00228
F27 -0.00472 -0.01203 -0.00330
F28 -0.00432 0.01300 -0.00186
F29 0.10637 -0.00201 -0.15503
F30 0.00133 -0.00011 0.00347
F31 -0.00174 0.00047 -0.00535
F32 -0.00031 0.00144 0.00044
F33 -0.00062 0.00110 0.00349
Mg1 -0.00126 -0.00055 -0.00723
Mg2 -0.00405 -0.00034 -0.00776
Mg3 -0.00440 0.00073 0.02022
In1 -0.00005 0.00032 -0.00814
In2 0.00295 -0.00040 0.00079
In3 -0.03427 0.00089 0.05696

F29 moved by -0.00139 -0.00010 -0.01493; energy -77380.382677
Sm1 0.00049 0.00092 0.01421
Sm2 0.00026 0.00001 0.01311
Sm3 0.00104 -0.00007 0.01321
Sc1 0.00044 0.00014 0.01034
Sc2 0.03038 -0.00069 -0.07827
Sc3 -0.00494 -0.00054 -0.00130
F1 -0.00330 -0.00034 -0.00603
F2 -0.00143 -0.00013 -0.00425
F3 0.00095 -0.00053 -0.00363
F4 0.00059 0.00001 -0.00309
F5 0.00123 0.00058 -0.00385
F6 0.00058 0.00089 -0.00323
F7 0.00114 -0.00014 -0.00185
F8 -0.00211 -0.00015 -0.00440
F9 -0.00329 -0.00003 -0.00570
F10 0.00160 -0.00023 -0.00418
F11 0.00140 -0.00021 -0.00468
F12 -0.00463 0.00101 -0.01547
F13 -0.00247 0.00000 -0.00512
F14 0.00325 -0.01513 0.00022
F15 0.00357 0.01323 0.00193
F16 0.00133 0.00044 -0.00298
F17 0.00058 -0.00033 -0.00367
F18 0.00106 -0.00021 -0.00291
F19 0.00268 0.00017 0.00600
F20 -0.00151 0.00008 -0.00321
F21 0.00485 -0.00713 -0.00298
F22 0.00408 0.00618 -0.00410
F23 -0.00483 0.00044 -0.02129
F24 0.01508 0.00049 0.02648
F25 0.00015 0.00158 -0.00014
F26 0.00169 -0.00026 -0.00399
F27 0.00448 0.01185 0.00319
F28 0.00452 -0.01340 0.00282
F29 -0.10577 0.00192 0.15374
F30 -0.00083 0.00001 -0.00178
F31 0.00225 0.00095 0.00612
F32 0.00017 -0.00210 -0.00017
F33 0.00044 -0.00081 -0.00346
Mg1 0.00233 0.00028 0.00865
Mg2 0.00437 0.00047 0.00758
Mg3 0.00464 0.00050 -0.01976
In1 -0.00095 0.00055 0.00920
In2 -0.00287 0.00005 -0.00095
In3 0.03734 -0.00032 -0.06034

F30 moved by 0.01500 0.00000 0.00000; energy -77380.382708
Sm1 0.00365 0.00071 0.00233
Sm2 -0.00015 0.00033 -0.00449
Sm3 -0.00153 -0.00019 -0.00402
Sc1 0.02558 0.00130 0.04699
Sc2 -0.00042 -0.00072 -0.00650
Sc3 0.03701 0.00138 0.05023
F1 -0.00038 -0.00059 0.00035
F2 -0.00095 -0.00002 -0.00463
F3 -0.00059 0.00042 0.00164
F4 -0.00086 -0.00029 0.00196
F5 -0.00330 0.00224 -0.00034
F6 0.00294 0.00644 -0.00019
F7 0.05087 -0.00058 -0.01874
F8 0.00105 -0.00036 0.00206
F9 0.01155 -0.00014 0.01244
F10 0.00043 0.00055 0.00040
F11 -0.00033 -0.00099 0.00037
F12 0.00073 0.00070 0.00199
F13 0.00029 -0.00014 0.00127
F14 -0.00071 -0.00053 0.00215
F15 -0.00042 0.00030 0.00216
F16 -0.00081 0.00047 0.00227
F17 -0.00075 -0.00087 0.00161
F18 -0.00012 0.00043 0.00232
F19 0.00097 0.00013 0.00223
F20 0.00091 0.00003 0.00198
F21 0.00005 -0.00009 0.00202
F22 -0.00041 -0.00054 0.00140
F23 -0.00194 0.00043 -0.00441
F24 0.00099 0.00031 0.00214
F25 0.00400 -0.00816 -0.00097
F26 -0.00354 -0.00253 0.00082
F27 -0.00320 -0.00370 0.00261
F28 -0.00314 0.00356 0.00307
F29 -0.00084 -0.00008 0.00138
F30 -0.14028 0.00084 -0.10868
F31 0.01955 0.00006 0.01165
F32 0.00347 0.00621 -0.00160
F33 0.00302 -0.00743 0.00003
Mg1 0.00064 -0.00020 -0.00332
Mg2 -0.00551 0.00051 0.01147
Mg3 -0.00111 0.00038 -0.00429
In1 -0.00023 0.00034 -0.00590
In2 -0.00004 -0.00020 -0.00660
In3 0.00392 0.00029 0.00131

F30 moved by -0.01500 0.00000 0.00000; energy -77380.382712
Sm1 -0.00304 0.00035 0.00261
Sm2 0.00013 0.00028 0.00768
Sm3 0.00321 -0.00008 0.00959
Sc1 -0.02562 -0.00070 -0.04804
Sc2 0.00030 -0.00078 0.00470
Sc3 -0.03429 -0.00251 -0.04832
F1 -0.00163 -0.00004 -0.00300
F2 0.00094 -0.00019 0.00392
F3 0.00047 -0.00066 -0.00279
F4 0.00021 0.00002 -0.00203
F5 0.00364 -0.00135 -0.00126
F6 -0.00282 -0.00627 0.00084
F7 -0.05140 0.00026 0.01989
F8 -0.00173 -0.00008 -0.00357
F9 -0.01388 0.00007 -0.01581
F10 0.00101 -0.00069 -0.00245
F11 0.00069 0.00052 -0.00274
F12 -0.00150 0.00073 -0.00227
F13 -0.00172 0.00002 -0.00329
F14 0.00020 0.00026 -0.00210
F15 0.00045 -0.00062 -0.00200
F16 0.00114 0.00048 -0.00279
F17 0.00028 -0.00084 -0.00201
F18 0.00083 0.00046 -0.00135
F19 -0.00059 0.00007 -0.00214
F20 -0.00122 0.00001 -0.00313
F21 0.00112 -0.00024 -0.00142
F22 0.00061 -0.00045 -0.00209
F23 0.00238 -0.00022 0.00457
F24 -0.00104 0.00035 -0.00183
F25 -0.00419 0.00761 0.00141
F26 0.00439 0.00217 -0.00245
F27 0.00290 0.00348 -0.00293
F28 0.00326 -0.00390 -0.00232
F29 0.00083 -0.00005 -0.00095
F30 0.13848 -0.00100 0.10975
F31 -0.01865 0.00134 -0.01067
F32 -0.00358 -0.00674 0.00182
F33 -0.00315 0.00782 -0.00002
Mg1 0.00046 -0.00006 0.00476
Mg2 0.00575 -0.00038 -0.01157
Mg3 0.00131 0.00083 0.00466
In1 -0.00077 0.00053 0.00695
In2 0.00014 -0.00015 0.00627
In3 -0.00428 0.00032 -0.00214

F30 moved by 0.00022 0.01500 0.00001; energy -77380.383587
Sm1 0.00016 -0.00541 0.00286
Sm2 0.00006 0.00012 0.00151
Sm3 0.00067 0.00167 0.00242
Sc1 0.00169 0.01020 0.00239
Sc2 -0.00005 -0.00110 -0.00101
Sc3 0.00027 0.00934 0.00011
F1 -0.00101 -0.00010 -0.00143
F2 -0.00006 0.00227 -0.00065
F3 -0.00002 -0.00015 -0.00048
F4 -0.00037 -0.00020 0.00009
F5 -0.00005 0.00112 0.00459
F6 0.00223 0.00265 0.00336
F7 0.00093 -0.00523 0.00013
F8 -0.00028 -0.00030 -0.00071
F9 -0.00067 0.00068 -0.00111
F10 0.00062 0.00021 -0.00064
F11 0.00024 -0.00007 -0.00139
F12 -0.00036 0.00076 -0.00009
F13 -0.00070 -0.00004 -0.00095
F14 -0.00018 -0.00019 -0.00007
F15 -0.00010 -0.00015 0.00032
F16 0.00014 0.00047 -0.00018
F17 -0.00026 -0.00085 -0.00015
F18 0.00035 0.00045 0.00054
F19 0.00025 -0.00026 0.00017
F20 -0.00013 0.00001 -0.00050
F21 0.00058 -0.00016 0.00032
F22 0.00007 -0.00047 -0.00027
F23 0.00030 0.00430 -0.00024
F24 0.00000 0.00091 0.00016
F25 -0.00416 0.00432 -0.00301
F26 0.00008 -0.00042 -0.00492
F27 -0.00109 0.00019 -0.00549
F28 0.00108 0.00114 0.00702
F29 -0.00002 0.00050 0.00019
F30 -0.00094 -0.02240 -0.00233
F31 0.00113 0.00105 0.00094
F32 0.00283 0.00334 0.00245
F33 -0.00333 0.00374 -0.00437
Mg1 0.00055 -0.00016 0.00061
Mg2 0.00020 -0.00633 -0.00029
Mg3 0.00010 0.00285 -0.00009
In1 -0.00047 0.00047 0.00033
In2 0.00003 0.00002 -0.00037
In3 -0.00024 -0.00874 0.00021

F30 moved by -0.00022 -0.01500 -0.00001; energy -77380.383588
Sm1 0.00050 0.00648 0.00224
Sm2 -0.00007 0.00049 0.00172
Sm3 0.00093 -0.00194 0.00318
Sc1 0.00071 -0.00953 0.00079
Sc2 -0.00006 -0.00040 -0.00080
Sc3 -0.00190 -0.01065 -0.00286
F1 -0.00101 -0.00053 -0.00125
F2 0.00006 -0.00248 -0.00009
F3 -0.00009 -0.00008 -0.00067
F4 -0.00028 -0.00007 -0.00016
F5 0.00035 -0.00020 -0.00635
F6 -0.00218 -0.00240 -0.00277
F7 -0.00168 0.00489 0.00131
F8 -0.00040 -0.00014 -0.00080
F9 -0.00137 -0.00076 -0.00198
F10 0.00083 -0.00035 -0.00143
F11 0.00013 -0.00040 -0.00100
F12 -0.00042 0.00068 -0.00020
F13 -0.00073 -0.00007 -0.00109
F14 -0.00033 -0.00006 0.00009
F15 0.00013 -0.00019 -0.00018
F16 0.00019 0.00048 -0.00034
F17 -0.00021 -0.00086 -0.00026
F18 0.00036 0.00043 0.00043
F19 0.00014 0.00046 -0.00009
F20 -0.00019 0.00004 -0.00067
F21 0.00059 -0.00017 0.00027
F22 0.00013 -0.00053 -0.00042
F23 0.00012 -0.00411 0.00047
F24 -0.00005 -0.00025 0.00016
F25 0.00409 -0.00476 0.00353
F26 0.00070 0.00001 0.00317
F27 0.00090 -0.00034 0.00531
F28 -0.00085 -0.00153 -0.00610
F29 0.00000 -0.00062 0.00027
F30 0.00144 0.02236 0.00361
F31 -0.00078 0.00038 -0.00029
F32 -0.00287 -0.00398 -0.00216
F33 0.00309 -0.00340 0.00429
Mg1 0.00055 -0.00010 0.00084
Mg2 0.00009 0.00646 0.00016
Mg3 0.00019 -0.00163 0.00049
In1 -0.00053 0.00040 0.00074
In2 0.00006 -0.00037 0.00008
In3 -0.00022 0.00935 -0.00123

F30 moved by 0.00139 0.00010 0.01493; energy -77380.382417
Sm1 0.00222 0.00042 0.00288
Sm2 -0.00003 0.00034 -0.01024
Sm3 -0.00061 -0.00001 -0.01240
Sc1 0.03819 0.00145 0.08381
Sc2 -0.00040 -0.00071 -0.01189
Sc3 0.02633 0.00125 0.05733
F1 0.00047 -0.00082 0.00189
F2 -0.00203 -0.00017 -0.00744
F3 -0.00127 0.00088 0.00355
F4 -0.00145 -0.00046 0.00393
F5 -0.00286 0.00732 0.00908
F6 0.00395 0.00832 -0.00371
F7 0.02266 -0.00045 -0.02925
F8 0.00225 -0.00043 0.00453
F9 0.01317 -0.00014 0.01744
F10 -0.00004 0.00137 0.00234
F11 -0.00109 -0.00179 0.00198
F12 0.00175 0.00069 0.00400
F13 0.00123 -0.00020 0.00343
F14 -0.00122 -0.00064 0.00380
F15 -0.00093 0.00046 0.00382
F16 -0.00172 0.00046 0.00464
F17 -0.00125 -0.00086 0.00330
F18 -0.00056 0.00038 0.00403
F19 0.00192 0.00015 0.00457
F20 0.00188 0.00004 0.00433
F21 -0.00042 -0.00001 0.00362
F22 -0.00087 -0.00060 0.00303
F23 -0.00319 -0.00003 -0.00745
F24 0.00217 0.00029 0.00359
F25 0.00429 -0.00760 -0.00554
F26 -0.00267 -0.00623 0.00858
F27 0.00056 -0.00949 0.01109
F28 0.00082 0.01029 0.01223
F29 -0.00211 -0.00004 0.00313
F30 -0.12073 -0.00140 -0.16825
F31 0.01554 0.00007 0.01349
F32 0.00391 0.00624 -0.00550
F33 0.00414 -0.00919 -0.00405
Mg1 0.00070 -0.00026 -0.00713
Mg2 -0.00360 0.00045 0.02001
Mg3 0.00029 0.00031 -0.01078
In1 0.00004 0.00025 -0.01178
In2 -0.00036 -0.00021 -0.01240
In3 0.00097 0.00035 0.00431

F30 moved by -0.00139 -0.00010 -0.01493; energy -77380.382375
Sm1 -0.00160 0.00065 0.00193
Sm2 0.00001 0.00027 0.01348
Sm3 0.00229 -0.00027 0.01808
Sc1 -0.04205 -0.00087 -0.08791
Sc2 0.00028 -0.00079 0.01016
Sc3 -0.02306 -0.00239 -0.05667
F1 -0.00248 0.00020 -0.00453
F2 0.00205 -0.00005 0.00682
F3 0.00116 -0.00112 -0.00472
F4 0.00081 0.00019 -0.00402
F5 0.00325 -0.00662 -0.01097
F6 -0.00388 -0.00819 0.00449
F7 -0.02362 0.00013 0.03086
F8 -0.00295 -0.00001 -0.00607
F9 -0.01560 0.00007 -0.02110
F10 0.00149 -0.00154 -0.00441
F11 0.00146 0.00135 -0.00437
F12 -0.00254 0.00074 -0.00431
F13 -0.00267 0.00009 -0.00548
F14 0.00072 0.00037 -0.00378
F15 0.00097 -0.00078 -0.00368
F16 0.00206 0.00049 -0.00518
F17 0.00078 -0.00084 -0.00373
F18 0.00127 0.00050 -0.00308
F19 -0.00154 0.00006 -0.00450
F20 -0.00220 0.00001 -0.00551
F21 0.00160 -0.00032 -0.00305
F22 0.00107 -0.00039 -0.00373
F23 0.00362 0.00024 0.00760
F24 -0.00223 0.00036 -0.00331
F25 -0.00451 0.00719 0.00588
F26 0.00354 0.00602 -0.01047
F27 -0.00076 0.00906 -0.01106
F28 -0.00060 -0.01037 -0.01111
F29 0.00211 -0.00008 -0.00272
F30 0.12267 0.00124 0.17316
F31 -0.01478 0.00133 -0.01249
F32 -0.00404 -0.00687 0.00564
F33 -0.00432 0.00960 0.00421
Mg1 0.00040 0.00001 0.00861
Mg2 0.00387 -0.00032 -0.02025
Mg3 -0.00004 0.00091 0.01120
In1 -0.00104 0.00063 0.01290
In2 0.00046 -0.00014 0.01213
In3 -0.00138 0.00026 -0.00498

F31 moved by 0.01500 0.00000 0.00000; energy -77380.382522
Sm1 0.00011 0.00042 -0.00119
Sm2 -0.00008 0.00040 -0.00313
Sm3 0.00061 -0.00015 -0.00223
Sc1 0.00014 0.00040 -0.00552
Sc2 0.00219 -0.00066 -0.00105
Sc3 0.07997 -0.00444 0.06761
F1 -0.00010 -0.00034 0.00054
F2 0.00065 -0.00015 0.00072
F3 -0.00051 0.00006 0.00083
F4 -0.00075 -0.00013 0.00143
F5 -0.00039 0.00089 0.00074
F6 -0.00022 0.00119 0.00079
F7 -0.00758 -0.00007 0.00674
F8 0.00049 -0.00024 0.00098
F9 0.00042 -0.00003 0.00098
F10 0.00036 0.00008 0.00032
F11 -0.00034 -0.00036 0.00029
F12 0.00026 0.00069 0.00098
F13 0.00003 -0.00012 0.00064
F14 -0.00249 -0.00457 0.00772
F15 -0.00228 0.00467 0.00720
F16 -0.00053 0.00047 0.00142
F17 -0.00059 -0.00076 0.00108
F18 0.00004 0.00031 0.00178
F19 0.00278 0.00013 -0.00034
F20 0.00086 0.00007 0.00171
F21 -0.00038 -0.00063 0.00137
F22 -0.00076 -0.00004 0.00085
F23 -0.00001 -0.00001 -0.00206
F24 -0.00169 0.00036 -0.00278
F25 0.00097 0.00780 0.00074
F26 -0.00028 -0.00067 0.00082
F27 0.02352 -0.00030 -0.00727
F28 0.02103 0.00063 -0.00678
F29 0.00190 -0.00028 -0.00193
F30 0.01913 0.00061 0.01411
F31 -0.16431 0.00177 -0.11326
F32 0.00038 -0.00843 0.00033
F33 -0.00034 -0.00100 0.00042
Mg1 0.00058 -0.00016 -0.00190
Mg2 0.00260 0.00000 0.00030
Mg3 0.02841 0.00214 0.02530
In1 -0.00043 0.00036 -0.00403
In2 0.00342 -0.00030 -0.00485
In3 -0.00676 0.00042 0.00958

F31 moved by -0.01500 0.00000 0.00000; energy -77380.382502
Sm1 0.00055 0.00065 0.00625
Sm2 0.00007 0.00021 0.00642
Sm3 0.00102 -0.00013 0.00793
Sc1 0.00165 0.00024 0.00793
Sc2 -0.00230 -0.00085 -0.00073
Sc3 -0.08707 0.00350 -0.07586
F1 -0.00192 -0.00029 -0.00323
F2 -0.00064 -0.00006 -0.00143
F3 0.00040 -0.00030 -0.00201
F4 0.00011 -0.00014 -0.00153
F5 0.00070 -0.00003 -0.00248
F6 0.00031 -0.00096 -0.00013
F7 0.00701 -0.00026 -0.00530
F8 -0.00119 -0.00019 -0.00253
F9 -0.00260 -0.00005 -0.00426
F10 0.00109 -0.00023 -0.00241
F11 0.00071 -0.00010 -0.00270
F12 -0.00106 0.00075 -0.00128
F13 -0.00148 0.00000 -0.00270
F14 0.00191 0.00438 -0.00779
F15 0.00224 -0.00508 -0.00717
F16 0.00088 0.00048 -0.00197
F17 0.00013 -0.00096 -0.00151
F18 0.00067 0.00058 -0.00083
F19 -0.00234 0.00008 0.00046
F20 -0.00119 -0.00002 -0.00291
F21 0.00157 0.00030 -0.00080
F22 0.00097 -0.00096 -0.00156
F23 0.00042 0.00021 0.00227
F24 0.00170 0.00030 0.00314
F25 -0.00106 -0.00827 -0.00027
F26 0.00108 0.00031 -0.00256
F27 -0.02358 -0.00019 0.00710
F28 -0.02068 -0.00070 0.00767
F29 -0.00197 0.00016 0.00244
F30 -0.01907 -0.00072 -0.01277
F31 0.16726 -0.00078 0.11717
F32 -0.00038 0.00783 -0.00006
F33 0.00017 0.00132 -0.00040
Mg1 0.00052 -0.00010 0.00339
Mg2 -0.00233 0.00012 -0.00048
Mg3 -0.02455 -0.00072 -0.02185
In1 -0.00057 0.00051 0.00517
In2 -0.00337 -0.00004 0.00471
In3 0.00627 0.00021 -0.01058

F31 moved by 0.00022 0.01500 0.00001; energy -77380.383520
Sm1 0.00035 0.00021 0.00248
Sm2 0.00000 0.00026 0.00160
Sm3 0.00081 -0.00007 0.00278
Sc1 0.00091 0.00135 0.00115
Sc2 -0.00018 -0.00761 -0.00036
Sc3 -0.00213 0.01271 -0.00234
F1 -0.00101 -0.00030 -0.00134
F2 -0.00003 0.00051 -0.00046
F3 -0.00005 -0.00012 -0.00057
F4 -0.00033 -0.00014 -0.00002
F5 0.00013 0.00041 -0.00078
F6 -0.00008 0.00015 0.00068
F7 -0.00039 -0.00205 0.00070
F8 -0.00034 -0.00023 -0.00075
F9 -0.00108 -0.00009 -0.00162
F10 0.00072 -0.00006 -0.00102
F11 0.00017 -0.00022 -0.00119
F12 -0.00038 0.00137 -0.00016
F13 -0.00072 0.00001 -0.00103
F14 -0.00115 0.00144 -0.00905
F15 0.00091 0.00297 0.01016
F16 0.00017 0.00038 -0.00025
F17 -0.00025 -0.00084 -0.00017
F18 0.00036 0.00043 0.00045
F19 0.00022 -0.00120 0.00020
F20 -0.00014 -0.00036 -0.00053
F21 0.00098 0.00024 -0.00010
F22 -0.00032 0.00003 0.00010
F23 0.00010 0.00223 0.00020
F24 0.00003 0.00288 0.00009
F25 0.00512 0.00681 0.00590
F26 0.00042 -0.00022 -0.00091
F27 -0.00211 0.00010 0.00071
F28 0.00343 0.00060 -0.00059
F29 -0.00007 0.00239 -0.00005
F30 -0.00004 0.00031 0.00052
F31 -0.00126 -0.03208 -0.00026
F32 -0.00556 0.00798 -0.00614
F33 0.00005 0.00024 -0.00032
Mg1 0.00057 -0.00051 0.00077
Mg2 0.00000 -0.00396 -0.00009
Mg3 0.00252 0.01184 0.00211
In1 -0.00050 0.00052 0.00050
In2 0.00007 0.00362 -0.00042
In3 0.00013 -0.01187 -0.00061

F31 moved by -0.00022 -0.01500 -0.00001; energy -77380.383498
Sm1 0.00032 0.00086 0.00253
Sm2 -0.00001 0.00035 0.00160
Sm3 0.00082 -0.00020 0.00282
Sc1 0.00078 -0.00070 0.00106
Sc2 0.00006 0.00611 -0.00150
Sc3 0.00221 -0.01404 0.00097
F1 -0.00100 -0.00033 -0.00132
F2 0.00003 -0.00072 -0.00027
F3 -0.00006 -0.00011 -0.00057
F4 -0.00032 -0.00013 -0.00005
F5 0.00017 0.00048 -0.00092
F6 0.00018 0.00011 -0.00002
F7 -0.00037 0.00172 0.00081
F8 -0.00034 -0.00021 -0.00076
F9 -0.00106 0.00001 -0.00160
F10 0.00072 -0.00008 -0.00104
F11 0.00019 -0.00024 -0.00119
F12 -0.00040 0.00007 -0.00011
F13 -0.00071 -0.00012 -0.00100
F14 0.00067 -0.00166 0.00917
F15 -0.00086 -0.00331 -0.00986
F16 0.00016 0.00057 -0.00027
F17 -0.00022 -0.00087 -0.00023
F18 0.00034 0.00045 0.00052
F19 0.00016 0.00141 -0.00014
F20 -0.00017 0.00040 -0.00063
F21 0.00019 -0.00056 0.00069
F22 0.00051 -0.00103 -0.00078
F23 0.00033 -0.00203 -0.00002
F24 -0.00009 -0.00223 0.00023
F25 -0.00544 -0.00728 -0.00561
F26 0.00037 -0.00015 -0.00080
F27 0.00194 -0.00022 -0.00098
F28 -0.00315 -0.00101 0.00139
F29 0.00007 -0.00253 0.00051
F30 0.00066 -0.00040 0.00126
F31 0.00120 0.03360 0.00050
F32 0.00531 -0.00853 0.00620
F33 -0.00021 0.00005 0.00034
Mg1 0.00053 0.00026 0.00068
Mg2 0.00026 0.00409 -0.00001
Mg3 -0.00271 -0.01069 -0.00204
In1 -0.00049 0.00036 0.00055
In2 0.00004 -0.00396 0.00014
In3 -0.00055 0.01249 -0.00028

F31 moved by 0.00139 0.00010 0.01493; energy -77380.382618
Sm1 0.00027 0.00030 -0.00542
Sm2 -0.00019 0.00050 -0.00792
Sm3 0.00038 -0.00016 -0.00723
Sc1 0.00295 0.00044 -0.01302
Sc2 0.00183 -0.00045 0.00130
Sc3 0.06662 -0.00381 0.07559
F1 0.00083 -0.00036 0.00248
F2 0.00117 -0.00020 0.00155
F3 -0.00096 0.00021 0.00224
F4 -0.00117 -0.00010 0.00291
F5 -0.00091 0.00115 0.00218
F6 -0.00060 0.00192 0.00188
F7 -0.00340 -0.00028 0.01570
F8 0.00132 -0.00026 0.00274
F9 0.00145 -0.00001 0.00324
F10 -0.00001 0.00019 0.00170
F11 -0.00087 -0.00043 0.00181
F12 0.00069 0.00068 0.00170
F13 0.00079 -0.00019 0.00230
F14 0.00192 -0.01151 0.01695
F15 0.00192 0.01241 0.01568
F16 -0.00128 0.00045 0.00333
F17 -0.00097 -0.00061 0.00235
F18 -0.00029 0.00011 0.00306
F19 -0.00032 0.00031 0.00131
F20 0.00174 0.00011 0.00389
F21 -0.00086 -0.00140 0.00231
F22 -0.00118 0.00066 0.00183
F23 -0.00099 0.00025 -0.00327
F24 -0.00374 0.00032 -0.00627
F25 0.00385 0.00918 -0.00083
F26 -0.00094 -0.00094 0.00236
F27 0.00801 0.00131 -0.01190
F28 0.00799 -0.00186 -0.01099
F29 0.00400 -0.00030 -0.00611
F30 0.01303 0.00045 0.01392
F31 -0.12845 0.00182 -0.14061
F32 0.00342 -0.01010 -0.00131
F33 -0.00075 -0.00173 0.00151
Mg1 0.00075 -0.00016 -0.00443
Mg2 0.00180 -0.00002 -0.00032
Mg3 0.02211 0.00193 0.03558
In1 -0.00027 0.00028 -0.00871
In2 0.00406 -0.00057 -0.01428
In3 -0.00469 0.00050 0.01916

F31 moved by -0.00139 -0.00010 -0.01493; energy -77380.382601
Sm1 0.00039 0.00077 0.01041
Sm2 0.00017 0.00011 0.01115
Sm3 0.00125 -0.00011 0.01286
Sc1 -0.00128 0.00021 0.01534
Sc2 -0.00192 -0.00106 -0.00297
Sc3 -0.07300 0.00278 -0.08060
F1 -0.00284 -0.00027 -0.00515
F2 -0.00116 -0.00002 -0.00224
F3 0.00085 -0.00045 -0.00340
F4 0.00052 -0.00017 -0.00298
F5 0.00122 -0.00028 -0.00390
F6 0.00070 -0.00169 -0.00120
F7 0.00266 -0.00004 -0.01466
F8 -0.00201 -0.00018 -0.00426
F9 -0.00361 -0.00006 -0.00650
F10 0.00146 -0.00034 -0.00377
F11 0.00123 -0.00004 -0.00420
F12 -0.00147 0.00076 -0.00200
F13 -0.00223 0.00007 -0.00434
F14 -0.00230 0.01092 -0.01647
F15 -0.00178 -0.01239 -0.01515
F16 0.00162 0.00050 -0.00386
F17 0.00049 -0.00110 -0.00276
F18 0.00100 0.00077 -0.00209
F19 0.00069 -0.00010 -0.00125
F20 -0.00206 -0.00006 -0.00505
F21 0.00202 0.00106 -0.00173
F22 0.00137 -0.00165 -0.00252
F23 0.00142 -0.00005 0.00350
F24 0.00366 0.00034 0.00652
F25 -0.00408 -0.00969 0.00132
F26 0.00174 0.00058 -0.00408
F27 -0.00826 -0.00146 0.01171
F28 -0.00785 0.00148 0.01188
F29 -0.00399 0.00018 0.00648
F30 -0.01273 -0.00056 -0.01246
F31 0.13166 -0.00077 0.14208
F32 -0.00355 0.00954 0.00160
F33 0.00059 0.00206 -0.00147
Mg1 0.00034 -0.00010 0.00590
Mg2 -0.00154 0.00015 0.00009
Mg3 -0.01898 -0.00056 -0.03345
In1 -0.00074 0.00059 0.00979
In2 -0.00391 0.00022 0.01396
In3 0.00426 0.00011 -0.02011

F32 moved by 0.01500 0.00000 0.00000; energy -77380.383104
Sm1 -0.00080 -0.00012 0.00394
Sm2 0.00007 0.00025 0.00341
Sm3 0.00095 -0.00003 0.00440
Sc1 -0.00340 0.00246 0.00115
Sc2 0.00058 -0.00080 0.00023
Sc3 0.02118 0.00877 -0.01036
F1 -0.00136 -0.00028 -0.00213
F2 -0.00218 -0.00089 0.00181
F3 0.00010 -0.00016 -0.00107
F4 -0.00018 -0.00015 -0.00054
F5 0.00039 0.00052 -0.00101
F6 0.00074 0.00056 -0.00004
F7 -0.00151 -0.00867 -0.00245
F8 -0.00062 -0.00022 -0.00136
F9 -0.00127 -0.00019 -0.00217
F10 0.00088 -0.00004 -0.00154
F11 0.00036 -0.00024 -0.00174
F12 -0.00076 0.00070 -0.00077
F13 -0.00101 -0.00004 -0.00166
F14 -0.00010 -0.00033 0.00006
F15 0.00042 -0.00003 -0.00006
F16 0.00041 0.00048 -0.00093
F17 -0.00009 -0.00087 -0.00069
F18 0.00048 0.00046 0.00000
F19 -0.00049 0.00047 -0.00111
F20 -0.00039 0.00003 -0.00117
F21 0.00065 -0.00024 -0.00017
F22 0.00017 -0.00044 -0.00083
F23 0.02014 0.00239 0.00555
F24 -0.00374 0.00002 -0.00312
F25 -0.00717 0.00164 0.00345
F26 0.00102 -0.00047 -0.00135
F27 -0.00041 0.00077 0.00076
F28 0.02270 0.01928 -0.02379
F29 0.00163 -0.00039 -0.00016
F30 0.00377 0.00272 0.00447
F31 0.00059 -0.00474 0.00388
F32 -0.08658 -0.00831 0.05085
F33 0.00303 -0.00041 -0.00408
Mg1 0.00054 -0.00009 0.00184
Mg2 0.01011 0.00210 -0.00659
Mg3 -0.00374 -0.00156 0.00145
In1 -0.00061 0.00046 0.00211
In2 0.00054 -0.00026 0.00112
In3 0.02498 -0.01413 -0.01962

F32 moved by -0.01500 0.00000 0.00000; energy -77380.383099
Sm1 0.00143 0.00118 0.00107
Sm2 -0.00009 0.00036 -0.00019
Sm3 0.00068 -0.00024 0.00121
Sc1 0.00512 -0.00178 0.00113
Sc2 -0.00066 -0.00070 -0.00203
Sc3 -0.02200 -0.01007 0.00828
F1 -0.00065 -0.00035 -0.00053
F2 0.00224 0.00064 -0.00244
F3 -0.00021 -0.00007 -0.00009
F4 -0.00046 -0.00013 0.00046
F5 -0.00008 0.00036 -0.00070
F6 -0.00065 -0.00029 0.00069
F7 0.00064 0.00834 0.00391
F8 -0.00007 -0.00022 -0.00016
F9 -0.00089 0.00011 -0.00107
F10 0.00057 -0.00011 -0.00052
F11 0.00000 -0.00022 -0.00065
F12 -0.00002 0.00073 0.00048
F13 -0.00043 -0.00008 -0.00038
F14 -0.00041 0.00007 -0.00003
F15 -0.00039 -0.00031 0.00021
F16 -0.00008 0.00047 0.00041
F17 -0.00038 -0.00084 0.00028
F18 0.00023 0.00042 0.00096
F19 0.00089 -0.00027 0.00120
F20 0.00007 0.00001 0.00000
F21 0.00052 -0.00009 0.00075
F22 0.00002 -0.00055 0.00014
F23 -0.01964 -0.00197 -0.00542
F24 0.00369 0.00063 0.00340
F25 0.00698 -0.00220 -0.00301
F26 -0.00022 0.00009 -0.00037
F27 0.00026 -0.00095 -0.00104
F28 -0.02299 -0.02022 0.02543
F29 -0.00165 0.00028 0.00063
F30 -0.00328 -0.00288 -0.00282
F31 -0.00018 0.00614 -0.00313
F32 0.08785 0.00617 -0.05220
F33 -0.00317 0.00070 0.00401
Mg1 0.00056 -0.00017 -0.00039
Mg2 -0.00950 -0.00141 0.00586
Mg3 0.00402 0.00281 -0.00107
In1 -0.00039 0.00041 -0.00104
In2 -0.00045 -0.00009 -0.00141
In3 -0.02677 0.01633 0.02009

F32 moved by 0.00022 0.01500 0.00001; energy -77380.382684
Sm1 0.00238 0.00105 0.00568
Sm2 0.00005 0.00026 0.00161
Sm3 0.00052 -0.00022 0.00160
Sc1 0.00381 -0.00052 -0.00847
Sc2 -0.00243 -0.00051 -0.00474
Sc3 0.00290 0.00841 -0.00469
F1 -0.00136 -0.00052 -0.00189
F2 -0.00323 0.00077 -0.01061
F3 -0.00009 0.00005 -0.00040
F4 -0.00035 -0.00024 0.00005
F5 -0.00024 0.00187 -0.00025
F6 0.00057 0.00364 -0.00066
F7 -0.01062 0.01586 0.01635
F8 -0.00021 -0.00026 -0.00053
F9 -0.00030 0.00005 0.00008
F10 0.00077 0.00022 -0.00105
F11 0.00016 -0.00065 -0.00133
F12 0.00019 0.00067 0.00056
F13 -0.00070 -0.00005 -0.00092
F14 -0.00005 0.00124 -0.00093
F15 0.00038 -0.00160 -0.00099
F16 0.00016 0.00049 -0.00029
F17 -0.00026 -0.00096 -0.00011
F18 0.00033 0.00056 0.00059
F19 -0.00019 0.00027 -0.00105
F20 -0.00017 0.00002 -0.00069
F21 0.00059 0.00053 0.00065
F22 0.00010 -0.00114 -0.00008
F23 -0.00071 0.00178 -0.00228
F24 0.00321 0.00105 0.00920
F25 -0.00177 0.05730 0.00071
F26 -0.00014 -0.00150 0.00008
F27 0.00234 0.00766 -0.00248
F28 0.01531 -0.00574 -0.01293
F29 -0.00060 -0.00048 0.00204
F30 0.00665 0.00356 0.00673
F31 -0.00772 0.00896 -0.00858
F32 -0.00787 -0.14222 0.01707
F33 0.00014 -0.00360 -0.00041
Mg1 0.00049 -0.00014 0.00029
Mg2 0.00715 0.02054 -0.00650
Mg3 0.00193 -0.00063 0.00461
In1 -0.00049 0.00043 0.00036
In2 0.00011 -0.00030 0.00117
In3 -0.01067 0.02403 0.00341

F32 moved by -0.00022 -0.01500 -0.00001; energy -77380.382686
Sm1 -0.00175 0.00005 -0.00075
Sm2 -0.00007 0.00035 0.00160
Sm3 0.00112 -0.00007 0.00403
Sc1 -0.00217 0.00107 0.01096
Sc2 0.00234 -0.00097 0.00300
Sc3 -0.00475 -0.01452 0.00319
F1 -0.00065 -0.00011 -0.00076
F2 0.00329 -0.00110 0.00999
F3 -0.00002 -0.00029 -0.00075
F4 -0.00030 -0.00003 -0.00012
F5 0.00056 -0.00102 -0.00148
F6 -0.00046 -0.00346 0.00131
F7 0.01026 -0.01658 -0.01552
F8 -0.00047 -0.00018 -0.00099
F9 -0.00187 -0.00012 -0.00335
F10 0.00067 -0.00037 -0.00101
F11 0.00021 0.00019 -0.00105
F12 -0.00097 0.00077 -0.00085
F13 -0.00073 -0.00006 -0.00111
F14 -0.00046 -0.00152 0.00099
F15 -0.00035 0.00130 0.00115
F16 0.00017 0.00045 -0.00023
F17 -0.00022 -0.00075 -0.00030
F18 0.00038 0.00032 0.00038
F19 0.00058 -0.00005 0.00115
F20 -0.00015 0.00002 -0.00047
F21 0.00059 -0.00087 -0.00007
F22 0.00010 0.00015 -0.00061
F23 0.00110 -0.00169 0.00244
F24 -0.00326 -0.00045 -0.00892
F25 0.00160 -0.05643 -0.00037
F26 0.00093 0.00117 -0.00180
F27 -0.00270 -0.00798 0.00240
F28 -0.01512 0.00583 0.01376
F29 0.00060 0.00033 -0.00163
F30 -0.00640 -0.00365 -0.00529
F31 0.00854 -0.00763 0.00965
F32 0.00908 0.14305 -0.01710
F33 -0.00036 0.00397 0.00052
Mg1 0.00060 -0.00012 0.00116
Mg2 -0.00582 -0.01911 0.00485
Mg3 -0.00172 0.00177 -0.00429
In1 -0.00050 0.00044 0.00071
In2 -0.00001 -0.00006 -0.00148
In3 0.00862 -0.02204 -0.00293

F32 moved by 0.00139 0.00010 0.01493; energy -77380.383122
Sm1 -0.00266 0.00166 -0.00554
Sm2 -0.00023 0.00055 -0.00526
Sm3 0.00083 -0.00047 -0.00304
Sc1 0.00285 -0.00239 0.00148
Sc2 -0.00315 -0.00147 -0.00853
Sc3 -0.00330 -0.00440 0.02989
F1 0.00069 -0.00021 0.00200
F2 0.00574 -0.00831 0.01508
F3 -0.00067 0.00000 0.00120
F4 -0.00087 -0.00007 0.00186
F5 0.00005 -0.00041 0.00015
F6 -0.00079 -0.00069 0.00012
F7 -0.00267 0.01201 0.00035
F8 0.00068 -0.00020 0.00143
F9 -0.00041 0.00023 -0.00019
F10 0.00017 -0.00022 0.00088
F11 -0.00049 -0.00002 0.00109
F12 0.00106 0.00075 0.00228
F13 0.00039 -0.00014 0.00140
F14 -0.00036 0.00026 0.00103
F15 -0.00026 -0.00074 0.00161
F16 -0.00075 0.00046 0.00208
F17 -0.00077 -0.00078 0.00163
F18 -0.00012 0.00035 0.00229
F19 0.00074 -0.00030 0.00154
F20 0.00084 -0.00001 0.00177
F21 0.00015 0.00036 0.00218
F22 -0.00038 -0.00085 0.00155
F23 -0.00382 -0.00048 -0.00785
F24 0.00282 0.00414 0.01002
F25 0.00230 -0.00232 -0.00948
F26 -0.00006 0.00080 0.00079
F27 0.00104 -0.00029 -0.00277
F28 -0.02235 -0.01606 0.01076
F29 -0.00020 0.00073 0.00052
F30 -0.00108 0.00255 -0.00420
F31 0.00043 -0.00594 -0.00081
F32 0.04327 0.01357 -0.08887
F33 -0.00341 0.00105 0.00294
Mg1 0.00060 -0.00024 -0.00347
Mg2 -0.00363 -0.00567 0.02312
Mg3 0.00062 0.00326 -0.00167
In1 -0.00017 0.00034 -0.00530
In2 -0.00011 0.00016 -0.00549
In3 -0.01251 0.00947 0.02940

F32 moved by -0.00139 -0.00010 -0.01493; energy -77380.383115
Sm1 0.00337 -0.00060 0.01059
Sm2 0.00022 0.00006 0.00850
Sm3 0.00080 0.00020 0.00866
Sc1 -0.00115 0.00306 0.00072
Sc2 0.00299 -0.00004 0.00673
Sc3 0.00244 0.00337 -0.03214
F1 -0.00271 -0.00042 -0.00468
F2 -0.00587 0.00837 -0.01623
F3 0.00056 -0.00023 -0.00236
F4 0.00022 -0.00021 -0.00194
F5 0.00025 0.00131 -0.00186
F6 0.00088 0.00095 0.00056
F7 0.00197 -0.01254 0.00113
F8 -0.00137 -0.00024 -0.00295
F9 -0.00174 -0.00031 -0.00303
F10 0.00127 0.00007 -0.00295
F11 0.00086 -0.00045 -0.00348
F12 -0.00184 0.00068 -0.00257
F13 -0.00183 0.00002 -0.00344
F14 -0.00014 -0.00052 -0.00101
F15 0.00030 0.00040 -0.00147
F16 0.00109 0.00049 -0.00261
F17 0.00030 -0.00093 -0.00204
F18 0.00083 0.00053 -0.00133
F19 -0.00036 0.00051 -0.00147
F20 -0.00116 0.00005 -0.00294
F21 0.00102 -0.00069 -0.00159
F22 0.00058 -0.00015 -0.00225
F23 0.00424 0.00066 0.00808
F24 -0.00286 -0.00337 -0.00951
F25 -0.00249 0.00175 0.00994
F26 0.00084 -0.00118 -0.00251
F27 -0.00121 0.00011 0.00248
F28 0.02208 0.01544 -0.00989
F29 0.00021 -0.00085 -0.00010
F30 0.00158 -0.00266 0.00591
F31 0.00007 0.00726 0.00153
F32 -0.04302 -0.01578 0.08994
F33 0.00331 -0.00076 -0.00296
Mg1 0.00050 -0.00001 0.00493
Mg2 0.00471 0.00683 -0.02411
Mg3 -0.00037 -0.00203 0.00209
In1 -0.00083 0.00053 0.00638
In2 0.00022 -0.00051 0.00523
In3 0.01129 -0.00818 -0.02998

F33 moved by 0.01500 0.00000 0.00000; energy -77380.383041
Sm1 0.01205 0.00407 -0.01070
Sm2 -0.00071 0.00072 0.00305
Sm3 -0.00343 0.00062 0.00396
Sc1 0.02212 -0.00873 -0.00664
Sc2 0.00015 -0.00072 0.00105
Sc3 -0.00515 -0.00186 0.00062
F1 -0.00247 -0.00061 -0.00126
F2 0.02431 -0.00786 0.00450
F3 0.00075 -0.00030 -0.00100
F4 -0.00010 -0.00007 -0.00057
F5 0.00000 0.00115 0.00115
F6 -0.00494 -0.00471 0.00233
F7 0.00173 0.01082 -0.00440
F8 -0.00076 -0.00017 -0.00134
F9 -0.00119 0.00365 0.00193
F10 0.00227 0.00174 -0.00415
F11 0.00167 -0.00032 -0.00173
F12 -0.00074 0.00072 -0.00080
F13 -0.00097 -0.00009 -0.00172
F14 -0.00015 -0.00015 -0.00047
F15 0.00012 -0.00014 -0.00043
F16 0.00043 0.00049 -0.00096
F17 -0.00007 -0.00089 -0.00072
F18 0.00047 0.00047 -0.00004
F19 0.00000 0.00012 -0.00050
F20 -0.00045 0.00002 -0.00128
F21 0.00074 -0.00024 -0.00022
F22 0.00025 -0.00044 -0.00087
F23 -0.00083 0.00219 0.00391
F24 -0.00046 0.00025 -0.00087
F25 0.00076 -0.00074 -0.00072
F26 0.02753 -0.02101 -0.02741
F27 0.00030 -0.00005 -0.00043
F28 0.00079 0.00003 -0.00009
F29 0.00029 -0.00011 -0.00034
F30 0.00330 -0.00333 0.00480
F31 -0.00001 0.00085 -0.00028
F32 0.00303 -0.00013 -0.00352
F33 -0.09523 0.03474 0.05146
Mg1 0.00056 -0.00009 0.00192
Mg2 0.01670 -0.01164 -0.01305
Mg3 0.00021 0.00054 0.00125
In1 -0.00054 0.00040 0.00218
In2 0.00008 -0.00019 0.00156
In3 -0.00235 0.00103 0.00083

F33 moved by -0.01500 0.00000 0.00000; energy -77380.383046
Sm1 -0.01074 -0.00239 0.01495
Sm2 0.00068 -0.00011 0.00020
Sm3 0.00501 -0.00088 0.00166
Sc1 -0.02053 0.00936 0.00885
Sc2 -0.00026 -0.00078 -0.00282
Sc3 0.00426 0.00063 -0.00275
F1 0.00043 -0.00004 -0.00141
F2 -0.02473 0.00802 -0.00522
F3 -0.00085 0.00007 -0.00016
F4 -0.00054 -0.00021 0.00049
F5 0.00026 -0.00022 -0.00281
F6 0.00505 0.00486 -0.00163
F7 -0.00239 -0.01127 0.00588
F8 0.00007 -0.00027 -0.00018
F9 -0.00088 -0.00371 -0.00510
F10 -0.00080 -0.00185 0.00203
F11 -0.00130 -0.00015 -0.00067
F12 -0.00004 0.00072 0.00051
F13 -0.00047 -0.00002 -0.00033
F14 -0.00036 -0.00011 0.00049
F15 -0.00009 -0.00019 0.00057
F16 -0.00009 0.00046 0.00043
F17 -0.00040 -0.00082 0.00030
F18 0.00024 0.00042 0.00099
F19 0.00039 0.00009 0.00058
F20 0.00013 0.00002 0.00011
F21 0.00044 -0.00009 0.00080
F22 -0.00005 -0.00055 0.00017
F23 0.00118 -0.00202 -0.00376
F24 0.00040 0.00041 0.00117
F25 -0.00096 0.00036 0.00118
F26 -0.02608 0.01994 0.02480
F27 -0.00050 -0.00014 0.00018
F28 -0.00058 -0.00038 0.00092
F29 -0.00030 -0.00002 0.00077
F30 -0.00287 0.00319 -0.00316
F31 0.00051 0.00058 0.00103
F32 -0.00317 -0.00054 0.00381
F33 0.09461 -0.03540 -0.05065
Mg1 0.00054 -0.00016 -0.00045
Mg2 -0.01673 0.01265 0.01367
Mg3 0.00005 0.00069 -0.00086
In1 -0.00046 0.00048 -0.00108
In2 0.00003 -0.00016 -0.00183
In3 0.00194 -0.00042 -0.00173

F33 moved by 0.00022 0.01500 0.00001; energy -77380.382648
Sm1 0.00190 0.01219 0.00756
Sm2 0.00046 0.00019 0.00430
Sm3 -0.00118 -0.00232 -0.00484
Sc1 -0.00663 0.02257 0.00091
Sc2 0.00012 -0.00075 -0.00100
Sc3 -0.00109 -0.00077 0.00980
F1 -0.00335 -0.00122 -0.00606
F2 -0.00735 0.00173 0.00027
F3 -0.00015 0.00125 0.00030
F4 -0.00043 -0.00084 0.00022
F5 -0.00327 0.00874 0.00298
F6 0.00512 0.04844 -0.00186
F7 0.01334 0.01415 -0.01389
F8 0.00038 -0.00039 0.00051
F9 0.00596 0.00706 0.01006
F10 0.00253 0.00404 -0.00441
F11 0.00103 -0.00414 -0.00241
F12 -0.00042 0.00072 -0.00021
F13 -0.00106 -0.00006 -0.00158
F14 -0.00022 0.00010 -0.00022
F15 0.00005 -0.00041 -0.00017
F16 0.00016 0.00050 -0.00026
F17 -0.00016 -0.00123 -0.00041
F18 0.00037 0.00076 0.00040
F19 0.00011 0.00010 -0.00021
F20 -0.00021 0.00003 -0.00069
F21 0.00061 -0.00005 0.00018
F22 0.00012 -0.00061 -0.00046
F23 0.00589 0.00390 0.01250
F24 -0.00005 0.00032 0.00018
F25 -0.00056 0.00382 0.00111
F26 -0.02134 0.00017 0.01718
F27 0.00035 0.00178 -0.00067
F28 0.00049 -0.00203 -0.00025
F29 -0.00033 -0.00010 0.00120
F30 -0.00724 0.00360 -0.00774
F31 -0.00090 0.00083 -0.00142
F32 -0.00053 -0.00408 0.00100
F33 0.03359 -0.14782 -0.03487
Mg1 0.00062 -0.00012 0.00109
Mg2 -0.01354 0.02848 0.01444
Mg3 0.00044 0.00058 0.00124
In1 -0.00061 0.00039 -0.00002
In2 0.00007 -0.00018 0.00033
In3 -0.00303 0.00073 -0.00417

F33 moved by -0.00022 -0.01500 -0.00001; energy -77380.382629
Sm1 -0.00057 -0.01024 -0.00339
Sm2 -0.00050 0.00044 -0.00110
Sm3 0.00286 0.00197 0.01055
Sc1 0.00951 -0.02789 0.00090
Sc2 -0.00024 -0.00076 -0.00077
Sc3 0.00019 -0.00057 -0.01213
F1 0.00134 0.00056 0.00346
F2 0.00742 -0.00211 -0.00090
F3 0.00004 -0.00150 -0.00147
F4 -0.00021 0.00058 -0.00030
F5 0.00374 -0.00799 -0.00485
F6 -0.00510 -0.04740 0.00247
F7 -0.01457 -0.01479 0.01581
F8 -0.00108 -0.00004 -0.00204
F9 -0.00833 -0.00718 -0.01364
F10 -0.00109 -0.00421 0.00233
F11 -0.00065 0.00368 0.00002
F12 -0.00037 0.00072 -0.00008
F13 -0.00037 -0.00005 -0.00045
F14 -0.00028 -0.00036 0.00025
F15 -0.00001 0.00008 0.00031
F16 0.00018 0.00045 -0.00027
F17 -0.00031 -0.00047 -0.00001
F18 0.00034 0.00012 0.00056
F19 0.00027 0.00011 0.00028
F20 -0.00011 0.00002 -0.00049
F21 0.00057 -0.00028 0.00040
F22 0.00008 -0.00038 -0.00024
F23 -0.00548 -0.00380 -0.01227
F24 0.00000 0.00034 0.00012
F25 0.00035 -0.00428 -0.00065
F26 0.02231 -0.00021 -0.01900
F27 -0.00056 -0.00200 0.00044
F28 -0.00027 0.00172 0.00108
F29 0.00032 -0.00003 -0.00077
F30 0.00792 -0.00368 0.00965
F31 0.00142 0.00060 0.00220
F32 0.00049 0.00346 -0.00086
F33 -0.03392 0.15102 0.03401
Mg1 0.00048 -0.00014 0.00038
Mg2 0.01219 -0.02640 -0.01255
Mg3 -0.00019 0.00063 -0.00086
In1 -0.00038 0.00048 0.00112
In2 0.00003 -0.00017 -0.00061
In3 0.00262 -0.00006 0.00334

F33 moved by 0.00139 0.00010 0.01493; energy -77380.383154
Sm1 -0.00382 0.00058 0.02616
Sm2 -0.00091 0.00077 -0.00616
Sm3 0.00077 -0.00228 -0.00029
Sc1 -0.00288 0.00529 0.03391
Sc2 -0.00014 -0.00082 -0.00813
Sc3 0.00032 0.00194 -0.00189
F1 0.00000 -0.00192 0.00376
F2 -0.00279 0.00010 -0.01143
F3 -0.00072 -0.00021 0.00109
F4 -0.00077 0.00012 0.00172
F5 0.00149 -0.00195 -0.00476
F6 0.00167 -0.00013 -0.00765
F7 -0.00285 -0.00980 -0.00233
F8 0.00050 -0.00006 0.00127
F9 -0.00066 0.00750 -0.00152
F10 -0.00028 -0.00167 0.00180
F11 -0.00021 0.00023 0.00046
F12 0.00089 0.00070 0.00229
F13 0.00052 -0.00016 0.00161
F14 -0.00069 0.00009 0.00170
F15 -0.00044 -0.00037 0.00182
F16 -0.00079 0.00046 0.00221
F17 -0.00078 -0.00068 0.00175
F18 -0.00013 0.00026 0.00237
F19 0.00094 0.00007 0.00201
F20 0.00091 0.00002 0.00194
F21 0.00002 0.00012 0.00214
F22 -0.00045 -0.00072 0.00153
F23 0.00757 0.01042 0.01340
F24 0.00135 0.00045 0.00301
F25 -0.00035 0.00083 -0.00014
F26 -0.02204 0.01465 0.00688
F27 -0.00014 0.00056 0.00121
F28 -0.00025 -0.00118 0.00214
F29 -0.00167 -0.00001 0.00382
F30 0.00050 -0.00467 -0.00300
F31 0.00061 0.00039 0.00175
F32 -0.00384 -0.00074 0.00314
F33 0.04211 -0.03353 -0.08431
Mg1 0.00055 -0.00021 -0.00363
Mg2 -0.01033 0.01573 0.03132
Mg3 0.00033 0.00081 -0.00375
In1 -0.00019 0.00030 -0.00547
In2 -0.00006 -0.00015 -0.00616
In3 -0.00282 -0.00113 -0.00761

F33 moved by -0.00139 -0.00010 -0.01493; energy -77380.383157
Sm1 0.00514 0.00100 -0.02180
Sm2 0.00091 -0.00017 0.00940
Sm3 0.00087 0.00201 0.00585
Sc1 0.00453 -0.00442 -0.03154
Sc2 0.00003 -0.00069 0.00633
Sc3 -0.00122 -0.00316 -0.00017
F1 -0.00202 0.00133 -0.00652
F2 0.00293 -0.00038 0.01077
F3 0.00061 -0.00001 -0.00224
F4 0.00012 -0.00039 -0.00179
F5 -0.00123 0.00290 0.00312
F6 -0.00157 0.00030 0.00834
F7 0.00212 0.00941 0.00361
F8 -0.00118 -0.00038 -0.00277
F9 -0.00151 -0.00773 -0.00171
F10 0.00173 0.00153 -0.00387
F11 0.00056 -0.00072 -0.00284
F12 -0.00168 0.00073 -0.00258
F13 -0.00196 0.00005 -0.00365
F14 0.00019 -0.00034 -0.00167
F15 0.00047 0.00004 -0.00167
F16 0.00113 0.00049 -0.00274
F17 0.00031 -0.00104 -0.00216
F18 0.00083 0.00063 -0.00141
F19 -0.00055 0.00013 -0.00193
F20 -0.00123 0.00002 -0.00311
F21 0.00116 -0.00045 -0.00155
F22 0.00065 -0.00028 -0.00222
F23 -0.00697 -0.00989 -0.01285
F24 -0.00140 0.00021 -0.00270
F25 0.00016 -0.00120 0.00057
F26 0.02323 -0.01523 -0.00849
F27 -0.00005 -0.00074 -0.00146
F28 0.00047 0.00081 -0.00130
F29 0.00165 -0.00011 -0.00336
F30 -0.00003 0.00451 0.00458
F31 -0.00013 0.00103 -0.00101
F32 0.00365 0.00007 -0.00286
F33 -0.04243 0.03193 0.08374
Mg1 0.00055 -0.00005 0.00509
Mg2 0.00959 -0.01425 -0.03068
Mg3 -0.00007 0.00042 0.00414
In1 -0.00081 0.00057 0.00654
In2 0.00016 -0.00020 0.00587
In3 0.00234 0.00173 0.00668

Mg1 moved by 0.01500 0.00000 0.00000; energy -77380.382169
Sm1 0.00014 0.00034 0.00300
Sm2 0.03002 -0.00126 0.00219
Sm3 0.00107 0.00022 0.00192
Sc1 0.00075 0.00035 0.00072
Sc2 0.04163 -0.00157 -0.00171
Sc3 -0.00053 -0.00062 -0.00159
F1 -0.00223 0.00018 -0.00260
F2 -0.00004 -0.00009 -0.00040
F3 -0.00269 -0.00061 0.00280
F4 -0.00398 0.00138 0.00092
F5 0.00015 0.00022 -0.00088
F6 0.00006 0.00006 0.00035
F7 -0.00044 -0.00016 0.00085
F8 0.00192 -0.00064 0.00145
F9 -0.00088 0.00003 -0.00120
F10 0.00027 -0.00096 -0.00271
F11 -0.00006 0.00006 -0.00108
F12 0.03826 0.00548 0.02700
F13 0.05008 0.00950 0.03940
F14 -0.00411 0.00168 0.00070
F15 -0.00375 -0.00168 0.00125
F16 0.00673 -0.00010 -0.00557
F17 0.01391 0.00812 -0.00907
F18 0.01798 -0.00940 -0.00793
F19 0.00367 -0.00010 0.00233
F20 -0.00619 0.00045 -0.00480
F21 0.01282 0.00868 -0.00771
F22 0.01479 -0.01135 -0.00783
F23 0.00021 0.00010 -0.00002
F24 -0.00147 0.00033 -0.00002
F25 -0.00011 -0.00014 0.00027
F26 0.00035 -0.00002 -0.00067
F27 0.00000 0.00022 0.00011
F28 0.00018 -0.00049 0.00063
F29 -0.00058 -0.00002 -0.00152
F30 0.00032 -0.00005 0.00097
F31 0.00028 0.00073 0.00058
F32 -0.00007 -0.00039 0.00017
F33 -0.00007 0.00022 0.00001
Mg1 -0.21202 -0.00795 -0.02484
Mg2 0.00020 0.00007 -0.00009
Mg3 -0.00042 0.00054 -0.00019
In1 -0.00236 -0.00103 -0.00264
In2 0.00740 -0.00061 -0.00262
In3 -0.00113 0.00031 0.00003

Mg1 moved by -0.01500 0.00000 0.00000; energy -77380.382153
Sm1 0.00051 0.00073 0.00201
Sm2 -0.02996 0.00185 0.00133
Sm3 0.00055 -0.00049 0.00371
Sc1 0.00096 0.00030 0.00156
Sc2 -0.04185 0.00006 -0.00047
Sc3 -0.00036 -0.00063 -0.00057
F1 0.00022 -0.00081 -0.00005
F2 0.00005 -0.00012 -0.00031
F3 0.00257 0.00037 -0.00394
F4 0.00331 -0.00165 -0.00100
F5 0.00015 0.00066 -0.00083
F6 0.00004 0.00018 0.00032
F7 -0.00030 -0.00017 0.00058
F8 -0.00260 0.00020 -0.00296
F9 -0.00127 -0.00011 -0.00204
F10 0.00117 0.00082 0.00064
F11 0.00043 -0.00053 -0.00132
F12 -0.04326 -0.00445 -0.03103
F13 -0.04770 -0.00892 -0.03735
F14 0.00364 -0.00194 -0.00067
F15 0.00380 0.00135 -0.00111
F16 -0.00638 0.00105 0.00505
F17 -0.01466 -0.01043 0.00930
F18 -0.01792 0.01126 0.00977
F19 -0.00329 0.00031 -0.00226
F20 0.00586 -0.00040 0.00361
F21 -0.01109 -0.00828 0.00751
F22 -0.01388 0.00940 0.00627
F23 0.00022 0.00010 0.00022
F24 0.00141 0.00032 0.00031
F25 -0.00009 -0.00025 0.00017
F26 0.00044 -0.00035 -0.00105
F27 -0.00020 -0.00041 -0.00035
F28 0.00004 0.00014 0.00020
F29 0.00056 -0.00011 0.00198
F30 0.00015 -0.00005 0.00068
F31 0.00022 0.00069 0.00018
F32 -0.00005 -0.00028 0.00007
F33 -0.00009 0.00008 0.00001
Mg1 0.21317 0.00726 0.02617
Mg2 0.00006 0.00006 -0.00006
Mg3 0.00069 0.00069 0.00056
In1 0.00143 0.00192 0.00374
In2 -0.00737 0.00027 0.00230
In3 0.00070 0.00031 -0.00094

Mg1 moved by 0.00022 0.01500 0.00001; energy -77380.382867
Sm1 0.00017 0.00012 0.00287
Sm2 0.00334 -0.01805 0.00303
Sm3 0.00005 0.00238 0.00246
Sc1 0.00085 0.00038 0.00146
Sc2 0.00196 -0.02280 0.00155
Sc3 -0.00045 -0.00028 -0.00086
F1 -0.00146 0.00068 -0.00123
F2 -0.00004 -0.00009 -0.00046
F3 0.00192 -0.00186 -0.00452
F4 -0.00234 -0.00243 0.00272
F5 0.00015 0.00031 -0.00094
F6 0.00006 0.00013 0.00024
F7 -0.00029 -0.00017 0.00058
F8 0.00026 -0.00311 0.00039
F9 -0.00109 -0.00020 -0.00177
F10 0.00021 0.00033 -0.00168
F11 0.00054 0.00040 -0.00160
F12 0.00386 0.01131 0.00284
F13 0.00700 0.01147 0.00515
F14 -0.00244 -0.00119 0.00278
F15 0.00218 -0.00193 -0.00284
F16 -0.00045 -0.01311 0.00004
F17 0.00657 0.02278 -0.01058
F18 -0.01117 0.02329 0.00982
F19 0.00012 -0.00456 0.00004
F20 0.00020 -0.00734 0.00013
F21 0.00525 0.02211 -0.00830
F22 -0.00628 0.02173 0.00622
F23 0.00017 0.00014 -0.00003
F24 -0.00037 0.00222 -0.00030
F25 -0.00009 -0.00014 0.00017
F26 0.00048 -0.00020 -0.00098
F27 -0.00018 -0.00012 0.00011
F28 0.00025 -0.00036 0.00013
F29 0.00019 0.00031 -0.00026
F30 0.00017 -0.00008 0.00069
F31 0.00022 0.00033 0.00035
F32 -0.00002 -0.00034 -0.00001
F33 -0.00004 0.00016 -0.00007
Mg1 -0.01005 -0.11811 -0.00876
Mg2 0.00014 0.00002 0.00013
Mg3 0.00003 0.00324 0.00005
In1 -0.00022 0.03905 0.00231
In2 0.00098 0.03390 -0.00113
In3 -0.00027 -0.00034 -0.00001

Mg1 moved by -0.00022 -0.01500 -0.00001; energy -77380.382868
Sm1 0.00048 0.00095 0.00213
Sm2 -0.00340 0.01869 0.00003
Sm3 0.00159 -0.00267 0.00320
Sc1 0.00085 0.00027 0.00084
Sc2 -0.00201 0.02130 -0.00315
Sc3 -0.00044 -0.00096 -0.00131
F1 -0.00054 -0.00132 -0.00140
F2 0.00005 -0.00012 -0.00025
F3 -0.00203 0.00166 0.00338
F4 0.00166 0.00212 -0.00281
F5 0.00015 0.00057 -0.00078
F6 0.00003 0.00012 0.00042
F7 -0.00044 -0.00016 0.00084
F8 -0.00095 0.00266 -0.00196
F9 -0.00107 0.00013 -0.00148
F10 0.00123 -0.00046 -0.00037
F11 -0.00018 -0.00088 -0.00078
F12 -0.00415 -0.00974 -0.00275
F13 -0.00894 -0.01185 -0.00762
F14 0.00196 0.00099 -0.00275
F15 -0.00213 0.00155 0.00298
F16 0.00075 0.01401 -0.00060
F17 -0.00821 -0.02587 0.01179
F18 0.01056 -0.02109 -0.00751
F19 0.00025 0.00477 0.00009
F20 -0.00048 0.00738 -0.00130
F21 -0.00301 -0.02142 0.00767
F22 0.00774 -0.02399 -0.00814
F23 0.00026 0.00006 0.00022
F24 0.00029 -0.00156 0.00057
F25 -0.00010 -0.00025 0.00028
F26 0.00031 -0.00017 -0.00074
F27 -0.00002 -0.00007 -0.00035
F28 -0.00003 0.00000 0.00071
F29 -0.00019 -0.00044 0.00068
F30 0.00030 -0.00002 0.00095
F31 0.00028 0.00109 0.00041
F32 -0.00010 -0.00032 0.00024
F33 -0.00012 0.00014 0.00010
Mg1 0.01136 0.11831 0.00971
Mg2 0.00013 0.00010 -0.00028
Mg3 0.00020 -0.00202 0.00029
In1 -0.00104 -0.03817 -0.00086
In2 -0.00067 -0.03425 0.00050
In3 -0.00017 0.00096 -0.00088

Mg1 moved by 0.00139 0.00010 0.01493; energy -77380.382136
Sm1 0.00130 0.00097 0.02066
Sm2 0.00100 -0.00183 0.02505
Sm3 0.00115 0.00086 0.01562
Sc1 -0.00009 0.00018 0.01806
Sc2 0.00075 0.00024 0.02134
Sc3 -0.00009 -0.00065 0.01496
F1 -0.00515 0.00004 -0.01055
F2 -0.00273 -0.00003 -0.00650
F3 0.00078 -0.00320 -0.00369
F4 0.00113 0.00399 -0.00094
F5 0.00171 -0.00012 -0.00561
F6 0.00124 -0.00033 -0.00409
F7 0.00370 -0.00021 -0.00658
F8 -0.00216 0.00090 -0.00276
F9 -0.00439 0.00000 -0.00785
F10 0.00172 -0.00194 -0.00713
F11 0.00208 0.00113 -0.00677
F12 0.03615 0.00474 0.04013
F13 0.04895 0.00886 0.05377
F14 0.00073 0.00475 -0.00174
F15 0.00047 -0.00471 -0.00147
F16 -0.00831 -0.00017 0.01833
F17 -0.01011 -0.01081 0.02914
F18 -0.01104 0.00742 0.02469
F19 -0.00054 0.00018 -0.00068
F20 0.00882 -0.00077 0.01711
F21 -0.00634 -0.00503 0.02542
F22 -0.00872 0.00474 0.02321
F23 -0.00174 0.00011 -0.00522
F24 -0.00364 0.00012 -0.00926
F25 0.00101 0.00017 -0.00409
F26 0.00237 0.00040 -0.00573
F27 0.00116 0.00126 -0.00428
F28 0.00134 -0.00149 -0.00360
F29 0.00332 -0.00006 -0.00820
F30 -0.00378 -0.00010 -0.00666
F31 -0.00238 0.00080 -0.00453
F32 0.00105 -0.00078 -0.00418
F33 0.00110 0.00050 -0.00446
Mg1 -0.04493 -0.01039 -0.21365
Mg2 0.00023 0.00024 0.01015
Mg3 0.00003 0.00047 0.00713
In1 -0.00159 0.00019 -0.01755
In2 -0.00508 -0.00097 -0.02380
In3 -0.00044 0.00034 0.01678

Mg1 moved by -0.00139 -0.00010 -0.01493; energy -77380.382119
Sm1 -0.00064 0.00010 -0.01564
Sm2 -0.00108 0.00244 -0.02185
Sm3 0.00049 -0.00113 -0.01004
Sc1 0.00179 0.00046 -0.01578
Sc2 -0.00077 -0.00176 -0.02302
Sc3 -0.00079 -0.00059 -0.01711
F1 0.00316 -0.00067 0.00789
F2 0.00274 -0.00018 0.00579
F3 -0.00090 0.00296 0.00259
F4 -0.00181 -0.00424 0.00090
F5 -0.00141 0.00100 0.00390
F6 -0.00114 0.00058 0.00476
F7 -0.00444 -0.00012 0.00801
F8 0.00149 -0.00133 0.00128
F9 0.00223 -0.00008 0.00462
F10 -0.00029 0.00178 0.00506
F11 -0.00173 -0.00159 0.00439
F12 -0.04034 -0.00358 -0.04225
F13 -0.04621 -0.00835 -0.05311
F14 -0.00120 -0.00503 0.00173
F15 -0.00041 0.00439 0.00156
F16 0.00865 0.00111 -0.01883
F17 0.00870 0.00788 -0.02857
F18 0.01102 -0.00573 -0.02322
F19 0.00089 0.00003 0.00072
F20 -0.00914 0.00082 -0.01828
F21 0.00837 0.00560 -0.02557
F22 0.00961 -0.00646 -0.02434
F23 0.00217 0.00009 0.00542
F24 0.00354 0.00054 0.00958
F25 -0.00120 -0.00057 0.00454
F26 -0.00158 -0.00077 0.00401
F27 -0.00136 -0.00146 0.00403
F28 -0.00112 0.00114 0.00443
F29 -0.00331 -0.00006 0.00864
F30 0.00425 0.00000 0.00831
F31 0.00288 0.00062 0.00528
F32 -0.00117 0.00012 0.00441
F33 -0.00126 -0.00019 0.00448
Mg1 0.04535 0.01003 0.21387
Mg2 0.00004 -0.00012 -0.01030
Mg3 0.00021 0.00076 -0.00672
In1 0.00058 0.00068 0.01850
In2 0.00518 0.00063 0.02363
In3 -0.00001 0.00027 -0.01772

Mg2 moved by 0.01500 0.00000 0.00000; energy -77380.382141
Sm1 0.03057 0.00047 0.00145
Sm2 -0.00019 0.00010 0.00222
Sm3 -0.00006 0.00003 0.00233
Sc1 0.00475 -0.00027 -0.00121
Sc2 -0.00201 -0.00077 -0.00013
Sc3 0.00388 -0.00076 -0.00330
F1 -0.00228 -0.00097 -0.00264
F2 0.05608 0.00547 0.03671
F3 -0.00001 0.00007 -0.00037
F4 -0.00028 -0.00029 -0.00006
F5 -0.00377 0.00255 -0.00073
F6 0.01215 0.00712 -0.00600
F7 0.00615 -0.00037 -0.00393
F8 -0.00028 -0.00028 -0.00054
F9 0.00100 -0.00032 0.00096
F10 0.00064 0.00018 -0.00109
F11 -0.00029 -0.00076 -0.00196
F12 -0.00040 0.00072 -0.00032
F13 -0.00079 -0.00005 -0.00113
F14 -0.00013 -0.00044 0.00007
F15 0.00017 0.00013 0.00015
F16 0.00016 0.00048 -0.00024
F17 -0.00022 -0.00091 -0.00025
F18 0.00037 0.00050 0.00045
F19 0.00017 0.00011 0.00013
F20 -0.00017 0.00002 -0.00059
F21 0.00067 -0.00024 0.00030
F22 0.00017 -0.00042 -0.00036
F23 0.04927 0.00402 0.02907
F24 0.00077 0.00038 0.00260
F25 0.01132 -0.00885 -0.00595
F26 -0.00354 -0.00154 0.00011
F27 -0.00361 -0.00163 0.00068
F28 -0.00345 0.00176 0.00090
F29 0.00137 -0.00004 -0.00415
F30 -0.00539 0.00009 -0.00240
F31 0.00272 0.00055 0.00183
F32 0.00959 0.00574 -0.00475
F33 0.01678 -0.01332 -0.01180
Mg1 0.00062 -0.00012 0.00082
Mg2 -0.21536 0.00127 -0.02200
Mg3 -0.00025 0.00057 0.00009
In1 -0.00053 0.00047 0.00039
In2 -0.00004 -0.00017 -0.00033
In3 0.03373 -0.00024 -0.00509

Mg2 moved by -0.01500 0.00000 0.00000; energy -77380.382137
Sm1 -0.03001 0.00060 0.00323
Sm2 0.00018 0.00051 0.00100
Sm3 0.00170 -0.00031 0.00328
Sc1 -0.00315 0.00093 0.00345
Sc2 0.00189 -0.00074 -0.00166
Sc3 -0.00468 -0.00049 0.00116
F1 0.00026 0.00033 -0.00004
F2 -0.06098 -0.00620 -0.04191
F3 -0.00010 -0.00031 -0.00078
F4 -0.00037 0.00002 -0.00002
F5 0.00410 -0.00168 -0.00097
F6 -0.01183 -0.00640 0.00619
F7 -0.00690 0.00005 0.00537
F8 -0.00041 -0.00016 -0.00098
F9 -0.00316 0.00025 -0.00421
F10 0.00081 -0.00032 -0.00097
F11 0.00065 0.00030 -0.00043
F12 -0.00038 0.00072 0.00002
F13 -0.00065 -0.00006 -0.00091
F14 -0.00038 0.00018 -0.00005
F15 -0.00014 -0.00046 -0.00001
F16 0.00018 0.00047 -0.00029
F17 -0.00026 -0.00080 -0.00016
F18 0.00034 0.00038 0.00051
F19 0.00021 0.00010 -0.00005
F20 -0.00015 0.00002 -0.00058
F21 0.00051 -0.00009 0.00029
F22 0.00003 -0.00058 -0.00034
F23 -0.04381 -0.00346 -0.02531
F24 -0.00083 0.00028 -0.00228
F25 -0.01186 0.00914 0.00704
F26 0.00436 0.00117 -0.00183
F27 0.00339 0.00145 -0.00091
F28 0.00364 -0.00211 -0.00007
F29 -0.00139 -0.00008 0.00457
F30 0.00586 -0.00019 0.00405
F31 -0.00221 0.00088 -0.00107
F32 -0.01001 -0.00695 0.00552
F33 -0.01665 0.01285 0.01112
Mg1 0.00048 -0.00013 0.00064
Mg2 0.21566 -0.00083 0.02272
Mg3 0.00050 0.00065 0.00030
In1 -0.00047 0.00041 0.00069
In2 0.00014 -0.00018 0.00005
In3 -0.03406 0.00087 0.00457

Mg2 moved by 0.00022 0.01500 0.00001; energy -77380.382874
Sm1 0.00190 -0.01814 0.00391
Sm2 0.00009 -0.00013 0.00207
Sm3 0.00048 0.00291 0.00255
Sc1 0.00196 0.04262 0.00118
Sc2 -0.00016 -0.00140 -0.00052
Sc3 0.00000 0.03450 -0.00103
F1 -0.00131 0.00055 -0.00215
F2 0.00615 0.01008 0.00393
F3 0.00007 -0.00020 -0.00050
F4 -0.00033 -0.00026 -0.00003
F5 -0.00166 -0.00110 0.00191
F6 0.00474 0.02038 -0.00939
F7 -0.00062 -0.01366 0.00090
F8 -0.00036 -0.00036 -0.00086
F9 -0.00103 -0.00420 -0.00150
F10 0.00084 0.00050 -0.00110
F11 -0.00030 0.00019 -0.00142
F12 -0.00044 0.00077 -0.00025
F13 -0.00080 -0.00003 -0.00115
F14 -0.00015 -0.00025 -0.00026
F15 -0.00004 -0.00021 0.00026
F16 0.00020 0.00046 -0.00035
F17 -0.00022 -0.00087 -0.00029
F18 0.00038 0.00049 0.00041
F19 0.00017 -0.00024 0.00000
F20 -0.00020 -0.00001 -0.00067
F21 0.00063 -0.00016 0.00019
F22 0.00010 -0.00044 -0.00039
F23 0.00394 0.01012 0.00226
F24 -0.00005 0.00195 0.00017
F25 -0.00591 0.02282 0.00946
F26 0.00248 -0.00285 -0.00368
F27 0.00183 -0.00334 -0.00278
F28 -0.00200 -0.00281 0.00287
F29 0.00021 0.00081 -0.00026
F30 0.00060 -0.00645 0.00117
F31 0.00022 -0.00331 0.00032
F32 0.00137 0.01900 -0.00589
F33 -0.01128 0.02672 0.01495
Mg1 0.00056 -0.00017 0.00092
Mg2 -0.00228 -0.11757 -0.01662
Mg3 0.00005 0.00298 0.00018
In1 -0.00047 0.00053 0.00070
In2 0.00005 0.00012 0.00005
In3 0.00065 -0.02034 0.00073

Mg2 moved by -0.00022 -0.01500 -0.00001; energy -77380.382871
Sm1 -0.00120 0.01921 0.00128
Sm2 -0.00010 0.00073 0.00116
Sm3 0.00114 -0.00318 0.00302
Sc1 0.00002 -0.04195 0.00072
Sc2 0.00005 -0.00010 -0.00129
Sc3 -0.00111 -0.03574 -0.00074
F1 -0.00072 -0.00119 -0.00054
F2 -0.00548 -0.01012 -0.00417
F3 -0.00018 -0.00003 -0.00064
F4 -0.00031 -0.00002 -0.00004
F5 0.00198 0.00203 -0.00360
F6 -0.00360 -0.01876 0.00855
F7 -0.00012 0.01333 0.00051
F8 -0.00032 -0.00009 -0.00065
F9 -0.00113 0.00413 -0.00169
F10 0.00061 -0.00063 -0.00097
F11 0.00067 -0.00067 -0.00098
F12 -0.00034 0.00066 -0.00003
F13 -0.00063 -0.00009 -0.00089
F14 -0.00036 0.00000 0.00028
F15 0.00008 -0.00013 -0.00013
F16 0.00013 0.00048 -0.00017
F17 -0.00025 -0.00084 -0.00012
F18 0.00033 0.00040 0.00055
F19 0.00021 0.00044 0.00007
F20 -0.00012 0.00005 -0.00050
F21 0.00054 -0.00017 0.00040
F22 0.00009 -0.00056 -0.00030
F23 -0.00405 -0.01003 -0.00239
F24 0.00000 -0.00129 0.00015
F25 0.00462 -0.02194 -0.00763
F26 -0.00169 0.00242 0.00197
F27 -0.00203 0.00320 0.00254
F28 0.00221 0.00240 -0.00204
F29 -0.00024 -0.00093 0.00074
F30 -0.00015 0.00636 0.00046
F31 0.00027 0.00474 0.00038
F32 -0.00242 -0.02079 0.00739
F33 0.01257 -0.02814 -0.01677
Mg1 0.00054 -0.00009 0.00054
Mg2 0.00190 0.11786 0.01704
Mg3 0.00023 -0.00176 0.00023
In1 -0.00053 0.00034 0.00037
In2 0.00005 -0.00047 -0.00033
In3 -0.00112 0.02096 -0.00180

Mg2 moved by 0.00139 0.00010 0.01493; energy -77380.382177
Sm1 -0.00211 0.00146 0.02586
Sm2 0.00088 -0.00037 0.01936
Sm3 0.00108 0.00006 0.01461
Sc1 -0.00187 0.00015 -0.02767
Sc2 0.00072 -0.00068 0.01761
Sc3 -0.00475 -0.00085 -0.02429
F1 -0.00483 -0.00086 -0.01030
F2 0.04832 0.00474 0.04985
F3 0.00134 -0.00001 -0.00483
F4 0.00097 -0.00050 -0.00462
F5 0.00107 0.00540 -0.00189
F6 -0.00497 -0.00495 0.02679
F7 -0.01253 -0.00023 0.02271
F8 -0.00264 -0.00032 -0.00579
F9 -0.00140 0.00014 -0.00211
F10 0.00210 0.00086 -0.00577
F11 0.00173 -0.00173 -0.00712
F12 -0.00354 0.00077 -0.00603
F13 -0.00351 0.00016 -0.00705
F14 0.00069 -0.00109 -0.00370
F15 0.00095 0.00079 -0.00375
F16 0.00241 0.00050 -0.00604
F17 0.00107 -0.00114 -0.00475
F18 0.00152 0.00076 -0.00399
F19 -0.00135 0.00014 -0.00409
F20 -0.00266 0.00002 -0.00649
F21 0.00193 -0.00104 -0.00411
F22 0.00140 0.00022 -0.00479
F23 0.03907 0.00284 0.03603
F24 -0.00300 0.00024 -0.00796
F25 -0.00868 0.00785 0.02540
F26 0.00112 -0.00472 -0.00221
F27 0.00062 -0.00448 -0.00220
F28 0.00108 0.00455 -0.00163
F29 0.00289 -0.00012 -0.00812
F30 0.01118 -0.00048 0.01959
F31 0.00088 0.00063 0.00029
F32 -0.00573 -0.00569 0.02426
F33 -0.01147 0.01211 0.03081
Mg1 0.00054 0.00007 0.01096
Mg2 -0.04143 -0.01681 -0.20712
Mg3 -0.00029 0.00054 0.00715
In1 -0.00134 0.00066 0.01480
In2 0.00021 -0.00020 0.01353
In3 -0.00763 0.00062 0.01877

Mg2 moved by -0.00139 -0.00010 -0.01493; energy -77380.382172
Sm1 0.00289 -0.00038 -0.02083
Sm2 -0.00090 0.00098 -0.01615
Sm3 0.00054 -0.00034 -0.00895
Sc1 0.00356 0.00051 0.03010
Sc2 -0.00083 -0.00083 -0.01936
Sc3 0.00385 -0.00040 0.02200
F1 0.00279 0.00022 0.00764
F2 -0.05227 -0.00529 -0.05266
F3 -0.00144 -0.00023 0.00367
F4 -0.00161 0.00023 0.00454
F5 -0.00072 -0.00454 0.00015
F6 0.00585 0.00631 -0.02708
F7 0.01179 -0.00010 -0.02128
F8 0.00195 -0.00011 0.00426
F9 -0.00079 -0.00022 -0.00117
F10 -0.00065 -0.00101 0.00370
F11 -0.00135 0.00128 0.00473
F12 0.00275 0.00067 0.00574
F13 0.00208 -0.00028 0.00501
F14 -0.00120 0.00082 0.00373
F15 -0.00092 -0.00112 0.00389
F16 -0.00208 0.00045 0.00552
F17 -0.00155 -0.00056 0.00433
F18 -0.00081 0.00013 0.00495
F19 0.00174 0.00007 0.00418
F20 0.00234 0.00002 0.00532
F21 -0.00075 0.00071 0.00470
F22 -0.00120 -0.00122 0.00410
F23 -0.03600 -0.00247 -0.03478
F24 0.00297 0.00042 0.00825
F25 0.00767 -0.00718 -0.02419
F26 -0.00030 0.00436 0.00045
F27 -0.00085 0.00428 0.00200
F28 -0.00089 -0.00489 0.00251
F29 -0.00294 -0.00001 0.00856
F30 -0.01071 0.00039 -0.01795
F31 -0.00035 0.00079 0.00050
F32 0.00483 0.00400 -0.02316
F33 0.01222 -0.01305 -0.03158
Mg1 0.00056 -0.00033 -0.00950
Mg2 0.04293 0.01720 0.20818
Mg3 0.00056 0.00068 -0.00680
In1 0.00034 0.00021 -0.01372
In2 -0.00011 -0.00014 -0.01382
In3 0.00708 0.00001 -0.01977

Mg3 moved by 0.01500 0.00000 0.00000; energy -77380.382335
Sm1 0.00026 0.00052 0.00196
Sm2 0.00000 0.00030 0.00114
Sm3 0.00093 -0.00013 0.00266
Sc1 -0.00026 0.00032 0.00163
Sc2 0.00503 -0.00136 -0.00309
Sc3 0.04077 -0.00099 -0.00433
F1 -0.00092 -0.00031 -0.00117
F2 0.00003 -0.00009 -0.00009
F3 -0.00008 -0.00011 -0.00047
F4 -0.00044 -0.00010 0.00015
F5 0.00014 0.00036 -0.00078
F6 0.00010 -0.00016 0.00053
F7 -0.00080 -0.00014 -0.00079
F8 -0.00031 -0.00026 -0.00085
F9 -0.00105 -0.00004 -0.00166
F10 0.00069 -0.00007 -0.00095
F11 0.00014 -0.00022 -0.00108
F12 0.00221 0.00051 0.00152
F13 -0.00072 -0.00002 -0.00090
F14 0.01315 0.01085 -0.00877
F15 0.01544 -0.01333 -0.00931
F16 0.00023 0.00059 -0.00259
F17 -0.00010 -0.00098 -0.00004
F18 0.00055 0.00055 0.00067
F19 0.03422 0.00266 0.02624
F20 0.00215 0.00013 0.00224
F21 -0.00358 0.00205 0.00102
F22 -0.00378 -0.00221 0.00072
F23 0.00275 -0.00005 0.00195
F24 -0.00599 0.00060 -0.00384
F25 -0.00387 -0.00175 0.00147
F26 0.00040 -0.00011 -0.00080
F27 0.01684 -0.01404 -0.01114
F28 0.01461 0.01108 -0.00961
F29 0.00688 -0.00033 -0.00495
F30 -0.00098 -0.00008 0.00109
F31 0.02500 0.00283 0.01706
F32 -0.00392 0.00155 0.00096
F33 -0.00001 0.00047 0.00020
Mg1 -0.00001 -0.00021 0.00069
Mg2 -0.00024 -0.00002 -0.00046
Mg3 -0.18952 0.00191 0.01640
In1 -0.00184 0.00047 0.00056
In2 0.03390 -0.00067 -0.00977
In3 0.00208 0.00005 -0.00344

Mg3 moved by -0.01500 0.00000 0.00000; energy -77380.382331
Sm1 0.00040 0.00055 0.00305
Sm2 -0.00001 0.00030 0.00208
Sm3 0.00070 -0.00014 0.00296
Sc1 0.00198 0.00032 0.00066
Sc2 -0.00506 -0.00015 0.00133
Sc3 -0.04179 -0.00025 0.00178
F1 -0.00110 -0.00032 -0.00149
F2 -0.00003 -0.00013 -0.00062
F3 -0.00003 -0.00013 -0.00068
F4 -0.00021 -0.00017 -0.00022
F5 0.00016 0.00052 -0.00094
F6 0.00000 0.00041 0.00014
F7 0.00006 -0.00019 0.00223
F8 -0.00037 -0.00018 -0.00067
F9 -0.00110 -0.00003 -0.00158
F10 0.00076 -0.00008 -0.00111
F11 0.00023 -0.00025 -0.00130
F12 -0.00298 0.00092 -0.00180
F13 -0.00072 -0.00009 -0.00114
F14 -0.01410 -0.01194 0.00956
F15 -0.01599 0.01404 0.01033
F16 0.00010 0.00035 0.00206
F17 -0.00037 -0.00073 -0.00038
F18 0.00016 0.00034 0.00030
F19 -0.03040 -0.00222 -0.02302
F20 -0.00247 -0.00009 -0.00340
F21 0.00472 -0.00239 -0.00043
F22 0.00395 0.00124 -0.00140
F23 -0.00233 0.00026 -0.00176
F24 0.00594 0.00006 0.00415
F25 0.00370 0.00135 -0.00103
F26 0.00039 -0.00026 -0.00092
F27 -0.01642 0.01289 0.00996
F28 -0.01390 -0.01066 0.00963
F29 -0.00691 0.00021 0.00540
F30 0.00144 -0.00002 0.00054
F31 -0.02797 -0.00161 -0.01928
F32 0.00384 -0.00221 -0.00073
F33 -0.00016 -0.00016 -0.00018
Mg1 0.00110 -0.00005 0.00077
Mg2 0.00052 0.00015 0.00031
Mg3 0.18980 -0.00072 -0.01607
In1 0.00083 0.00040 0.00052
In2 -0.03372 0.00033 0.00986
In3 -0.00260 0.00057 0.00251

Mg3 moved by 0.00022 0.01500 0.00001; energy -77380.382827
Sm1 0.00032 0.00077 0.00265
Sm2 -0.00003 0.00057 0.00177
Sm3 0.00084 -0.00021 0.00306
Sc1 0.00080 -0.00040 0.00151
Sc2 0.00027 0.03591 -0.00046
Sc3 0.00091 -0.02324 0.00037
F1 -0.00104 -0.00034 -0.00140
F2 -0.00001 -0.00047 -0.00033
F3 -0.00006 -0.00009 -0.00060
F4 -0.00030 -0.00011 -0.00015
F5 0.00019 0.00044 -0.00096
F6 0.00015 0.00002 0.00009
F7 -0.00022 0.00012 0.00038
F8 -0.00038 -0.00019 -0.00085
F9 -0.00114 0.00001 -0.00173
F10 0.00074 -0.00009 -0.00108
F11 0.00020 -0.00024 -0.00125
F12 -0.00044 -0.00355 -0.00028
F13 -0.00073 -0.00044 -0.00097
F14 0.00679 0.02477 -0.01011
F15 -0.01137 0.02737 0.01180
F16 0.00019 0.00110 -0.00047
F17 -0.00012 -0.00092 -0.00049
F18 0.00029 0.00046 0.00071
F19 0.00256 0.01041 0.00190
F20 -0.00013 0.00229 -0.00077
F21 -0.00161 -0.00280 0.00274
F22 0.00205 -0.00353 -0.00305
F23 0.00018 -0.00340 0.00006
F24 0.00024 -0.00645 0.00047
F25 0.00200 -0.00189 -0.00275
F26 0.00041 -0.00013 -0.00090
F27 -0.01015 0.02637 0.01087
F28 0.00862 0.02578 -0.01150
F29 -0.00023 -0.01433 0.00038
F30 -0.00003 0.00219 0.00051
F31 0.00226 0.01202 0.00185
F32 -0.00229 -0.00144 0.00299
F33 -0.00015 0.00014 0.00022
Mg1 0.00048 0.00250 0.00060
Mg2 0.00008 0.00244 -0.00017
Mg3 -0.00122 -0.12434 -0.00558
In1 -0.00053 -0.00013 0.00078
In2 0.00127 -0.02161 0.00072
In3 0.00037 0.03469 -0.00058

Mg3 moved by -0.00022 -0.01500 -0.00001; energy -77380.382809
Sm1 0.00034 0.00030 0.00236
Sm2 0.00001 0.00004 0.00146
Sm3 0.00080 -0.00006 0.00257
Sc1 0.00090 0.00105 0.00081
Sc2 -0.00065 -0.03742 -0.00094
Sc3 -0.00175 0.02200 -0.00234
F1 -0.00098 -0.00030 -0.00127
F2 0.00002 0.00025 -0.00037
F3 -0.00005 -0.00015 -0.00055
F4 -0.00035 -0.00016 0.00007
F5 0.00012 0.00043 -0.00075
F6 -0.00005 0.00021 0.00058
F7 -0.00051 -0.00045 0.00101
F8 -0.00030 -0.00025 -0.00067
F9 -0.00102 -0.00009 -0.00151
F10 0.00070 -0.00006 -0.00098
F11 0.00016 -0.00022 -0.00114
F12 -0.00034 0.00498 -0.00007
F13 -0.00071 0.00033 -0.00107
F14 -0.00860 -0.02643 0.01166
F15 0.00996 -0.02623 -0.01017
F16 0.00014 -0.00016 -0.00003
F17 -0.00036 -0.00078 0.00007
F18 0.00042 0.00041 0.00025
F19 -0.00259 -0.01028 -0.00216
F20 -0.00019 -0.00225 -0.00039
F21 0.00277 0.00240 -0.00216
F22 -0.00186 0.00260 0.00236
F23 0.00025 0.00361 0.00018
F24 -0.00030 0.00711 -0.00016
F25 -0.00218 0.00144 0.00319
F26 0.00038 -0.00024 -0.00082
F27 0.01130 -0.02785 -0.01258
F28 -0.00718 -0.02490 0.01086
F29 0.00025 0.01421 0.00003
F30 0.00047 -0.00229 0.00110
F31 -0.00139 -0.01053 -0.00080
F32 0.00219 0.00083 -0.00277
F33 -0.00001 0.00018 -0.00019
Mg1 0.00065 -0.00275 0.00090
Mg2 0.00017 -0.00231 -0.00001
Mg3 0.00165 0.12558 0.00594
In1 -0.00047 0.00101 0.00029
In2 -0.00119 0.02127 -0.00115
In3 -0.00057 -0.03407 -0.00069

Mg3 moved by 0.00139 0.00010 0.01493; energy -77380.382310
Sm1 0.00070 0.00098 0.01849
Sm2 0.00017 -0.00001 0.01780
Sm3 0.00130 -0.00012 0.01983
Sc1 0.00070 0.00024 0.02135
Sc2 -0.00415 -0.00088 -0.02644
Sc3 -0.00154 -0.00042 0.02101
F1 -0.00433 -0.00033 -0.00821
F2 -0.00236 0.00000 -0.00546
F3 0.00153 -0.00049 -0.00544
F4 0.00118 -0.00044 -0.00531
F5 0.00188 0.00000 -0.00593
F6 0.00111 -0.00095 -0.00362
F7 0.00389 -0.00022 -0.00812
F8 -0.00321 -0.00021 -0.00686
F9 -0.00497 -0.00006 -0.00886
F10 0.00204 -0.00032 -0.00581
F11 0.00203 -0.00015 -0.00652
F12 0.00097 0.00050 0.00047
F13 -0.00320 0.00022 -0.00624
F14 -0.01044 -0.00921 0.02632
F15 -0.01232 0.00970 0.02567
F16 0.00256 0.00062 -0.00741
F17 0.00095 -0.00184 -0.00434
F18 0.00143 0.00170 -0.00374
F19 0.03333 0.00251 0.03906
F20 -0.00189 -0.00011 -0.00924
F21 0.00093 0.00545 -0.00124
F22 0.00018 -0.00552 -0.00210
F23 -0.00065 0.00001 -0.00088
F24 0.01011 -0.00007 0.01860
F25 0.00047 -0.00446 -0.00181
F26 0.00252 0.00033 -0.00618
F27 -0.01256 0.00974 0.02664
F28 -0.01007 -0.00856 0.02729
F29 -0.01069 -0.00010 0.02079
F30 -0.00436 -0.00025 -0.00972
F31 0.02478 0.00263 0.03357
F32 0.00084 0.00424 -0.00183
F33 0.00098 0.00122 -0.00402
Mg1 0.00013 -0.00024 0.00767
Mg2 -0.00001 0.00005 0.00689
Mg3 -0.00150 -0.00597 -0.19354
In1 -0.00067 0.00071 0.01810
In2 -0.00571 0.00004 0.01997
In3 -0.00203 0.00008 -0.02072

Mg3 moved by -0.00139 -0.00010 -0.01493; energy -77380.382304
Sm1 -0.00004 0.00009 -0.01348
Sm2 -0.00019 0.00062 -0.01459
Sm3 0.00033 -0.00016 -0.01421
Sc1 0.00099 0.00041 -0.01910
Sc2 0.00403 -0.00063 0.02449
Sc3 0.00077 -0.00083 -0.02307
F1 0.00232 -0.00030 0.00555
F2 0.00236 -0.00021 0.00474
F3 -0.00164 0.00026 0.00429
F4 -0.00183 0.00016 0.00523
F5 -0.00158 0.00089 0.00421
F6 -0.00101 0.00120 0.00428
F7 -0.00460 -0.00011 0.00954
F8 0.00253 -0.00023 0.00534
F9 0.00282 -0.00001 0.00562
F10 -0.00060 0.00017 0.00375
F11 -0.00166 -0.00031 0.00413
F12 -0.00170 0.00093 -0.00071
F13 0.00176 -0.00033 0.00421
F14 0.00910 0.00794 -0.02565
F15 0.01156 -0.00912 -0.02505
F16 -0.00224 0.00033 0.00690
F17 -0.00143 0.00012 0.00393
F18 -0.00072 -0.00081 0.00470
F19 -0.02989 -0.00213 -0.03711
F20 0.00162 0.00015 0.00803
F21 0.00020 -0.00577 0.00187
F22 -0.00002 0.00452 0.00146
F23 0.00105 0.00019 0.00103
F24 -0.01016 0.00073 -0.01828
F25 -0.00063 0.00407 0.00221
F26 -0.00173 -0.00070 0.00446
F27 0.01328 -0.01093 -0.02752
F28 0.01123 0.00927 -0.02725
F29 0.01065 -0.00002 -0.02035
F30 0.00477 0.00015 0.01138
F31 -0.02706 -0.00135 -0.03444
F32 -0.00092 -0.00492 0.00202
F33 -0.00114 -0.00091 0.00404
Mg1 0.00098 -0.00002 -0.00625
Mg2 0.00027 0.00008 -0.00701
Mg3 0.00129 0.00719 0.19397
In1 -0.00031 0.00016 -0.01699
In2 0.00564 -0.00038 -0.02033
In3 0.00160 0.00054 0.01994

In1 moved by 0.01500 0.00000 0.00000; energy -77380.381582
Sm1 0.00072 0.00074 0.00153
Sm2 -0.00199 -0.00538 0.00156
Sm3 0.03655 0.00042 -0.00724
Sc1 0.00070 0.00002 0.00057
Sc2 0.00344 -0.00117 -0.00232
Sc3 -0.00031 -0.00063 -0.00238
F1 0.00176 -0.00220 -0.00027
F2 0.00019 -0.00014 0.00022
F3 0.01118 0.00452 -0.00668
F4 0.05053 -0.02602 -0.01937
F5 -0.00068 0.00001 0.00012
F6 -0.00008 0.00030 0.00079
F7 -0.00065 -0.00015 0.00123
F8 0.03753 0.01545 0.05153
F9 -0.00084 0.00045 -0.00146
F10 -0.00388 0.00150 -0.00207
F11 -0.00343 0.00153 0.00316
F12 0.00032 0.00074 -0.00033
F13 -0.00679 0.00199 -0.00443
F14 -0.00108 -0.00164 -0.00148
F15 -0.00070 0.00125 -0.00145
F16 0.09214 -0.00607 -0.05127
F17 0.01418 0.00373 -0.00482
F18 0.01254 0.00097 -0.00294
F19 0.00308 -0.00004 0.00380
F20 0.02135 -0.00250 0.04006
F21 -0.00204 0.00374 0.00319
F22 -0.00334 -0.00353 0.00202
F23 0.00038 0.00009 0.00050
F24 0.00009 0.00038 0.00087
F25 -0.00021 -0.00020 0.00057
F26 -0.00061 -0.00015 -0.00062
F27 -0.00013 -0.00003 0.00036
F28 0.00008 -0.00024 0.00090
F29 -0.00024 -0.00007 0.00070
F30 0.00051 -0.00002 0.00133
F31 0.00031 0.00071 0.00061
F32 -0.00017 -0.00032 0.00045
F33 -0.00012 0.00004 0.00033
Mg1 -0.00145 0.00033 -0.00016
Mg2 0.00011 0.00009 -0.00091
Mg3 -0.00121 0.00060 0.00014
In1 -0.29005 0.00929 0.00784
In2 0.03269 0.00131 -0.01255
In3 -0.00031 0.00032 -0.00165

In1 moved by -0.01500 0.00000 0.00000; energy -77380.381618
Sm1 -0.00008 0.00032 0.00348
Sm2 0.00232 0.00611 0.00164
Sm3 -0.03494 -0.00071 0.01322
Sc1 0.00100 0.00063 0.00171
Sc2 -0.00350 -0.00033 0.00051
Sc3 -0.00057 -0.00061 0.00022
F1 -0.00377 0.00157 -0.00239
F2 -0.00019 -0.00007 -0.00093
F3 -0.01148 -0.00506 0.00606
F4 -0.05518 0.02865 0.02195
F5 0.00099 0.00087 -0.00184
F6 0.00018 -0.00005 -0.00012
F7 -0.00009 -0.00018 0.00020
F8 -0.03660 -0.01508 -0.04941
F9 -0.00132 -0.00052 -0.00177
F10 0.00529 -0.00162 -0.00004
F11 0.00380 -0.00201 -0.00555
F12 -0.00113 0.00069 -0.00001
F13 0.00536 -0.00205 0.00238
F14 0.00057 0.00136 0.00149
F15 0.00073 -0.00157 0.00158
F16 -0.08434 0.00650 0.04498
F17 -0.01483 -0.00583 0.00449
F18 -0.01182 0.00057 0.00405
F19 -0.00268 0.00025 -0.00370
F20 -0.02249 0.00263 -0.04390
F21 0.00320 -0.00407 -0.00257
F22 0.00352 0.00253 -0.00266
F23 0.00005 0.00011 -0.00030
F24 -0.00015 0.00028 -0.00056
F25 0.00001 -0.00020 -0.00012
F26 0.00140 -0.00022 -0.00110
F27 -0.00007 -0.00016 -0.00060
F28 0.00014 -0.00011 -0.00007
F29 0.00022 -0.00005 -0.00025
F30 -0.00004 -0.00008 0.00031
F31 0.00018 0.00072 0.00015
F32 0.00005 -0.00034 -0.00022
F33 -0.00004 0.00027 -0.00030
Mg1 0.00235 -0.00057 0.00168
Mg2 0.00016 0.00004 0.00076
Mg3 0.00146 0.00062 0.00024
In1 0.28488 -0.01183 -0.00542
In2 -0.03241 -0.00167 0.01193
In3 -0.00013 0.00030 0.00074

In1 moved by 0.00022 0.01500 0.00001; energy -77380.381809
Sm1 0.00055 0.00375 0.00256
Sm2 -0.00140 0.07763 0.00258
Sm3 0.00908 -0.02224 0.00824
Sc1 0.00053 -0.00015 0.00154
Sc2 -0.00006 0.00338 -0.00071
Sc3 -0.00042 -0.00070 -0.00066
F1 -0.00069 -0.00582 -0.00316
F2 -0.00013 -0.00020 -0.00060
F3 -0.00157 0.01886 -0.00764
F4 -0.03248 0.02865 0.01080
F5 0.00054 0.00136 -0.00124
F6 0.00020 0.00004 0.00032
F7 -0.00027 -0.00015 0.00055
F8 0.01356 0.01481 0.01805
F9 -0.00171 0.00161 -0.00148
F10 0.00013 -0.00220 0.00222
F11 0.00038 -0.00356 -0.00299
F12 -0.00022 -0.00579 -0.00004
F13 -0.00020 -0.01250 0.00004
F14 -0.00018 0.00028 -0.00037
F15 -0.00015 0.00019 0.00034
F16 -0.00320 0.00898 0.00128
F17 0.01117 0.05131 -0.01004
F18 0.00053 0.06311 0.01940
F19 0.00007 0.00105 -0.00016
F20 -0.00097 0.00836 -0.00273
F21 0.00270 -0.00099 -0.00224
F22 -0.00207 -0.00103 0.00264
F23 0.00018 0.00008 -0.00001
F24 -0.00006 0.00004 0.00005
F25 -0.00008 -0.00021 0.00012
F26 0.00023 0.00022 -0.00084
F27 -0.00004 -0.00008 -0.00028
F28 0.00012 -0.00016 0.00035
F29 0.00004 -0.00014 0.00011
F30 0.00014 -0.00001 0.00064
F31 0.00017 0.00079 0.00023
F32 -0.00004 -0.00033 0.00002
F33 -0.00012 0.00012 -0.00012
Mg1 -0.00087 0.03852 0.00015
Mg2 0.00016 0.00016 0.00015
Mg3 0.00015 0.00004 0.00049
In1 0.00699 -0.25979 -0.03793
In2 -0.00043 -0.00768 0.00048
In3 -0.00024 0.00043 -0.00012

In1 moved by -0.00022 -0.01500 -0.00001; energy -77380.381785
Sm1 0.00015 -0.00268 0.00254
Sm2 0.00096 -0.07702 0.00123
Sm3 -0.00753 0.02202 -0.00283
Sc1 0.00116 0.00080 0.00072
Sc2 -0.00012 -0.00489 -0.00121
Sc3 -0.00047 -0.00055 -0.00148
F1 -0.00137 0.00519 0.00035
F2 0.00012 -0.00001 -0.00012
F3 0.00084 -0.01998 0.00768
F4 0.03039 -0.02839 -0.01004
F5 -0.00024 -0.00051 -0.00047
F6 -0.00010 0.00019 0.00034
F7 -0.00046 -0.00018 0.00088
F8 -0.01438 -0.01572 -0.01977
F9 -0.00042 -0.00169 -0.00172
F10 0.00131 0.00197 -0.00435
F11 0.00001 0.00318 0.00058
F12 -0.00049 0.00722 -0.00011
F13 -0.00131 0.01240 -0.00208
F14 -0.00032 -0.00060 0.00038
F15 0.00018 -0.00046 -0.00022
F16 0.00268 -0.00794 -0.00133
F17 -0.01071 -0.04520 0.00853
F18 -0.00001 -0.07145 -0.02056
F19 0.00031 -0.00084 0.00020
F20 0.00104 -0.00843 0.00222
F21 -0.00156 0.00056 0.00287
F22 0.00223 0.00014 -0.00328
F23 0.00025 0.00012 0.00021
F24 0.00002 0.00062 0.00028
F25 -0.00012 -0.00019 0.00032
F26 0.00055 -0.00057 -0.00087
F27 -0.00016 -0.00012 0.00004
F28 0.00010 -0.00019 0.00048
F29 -0.00007 0.00001 0.00035
F30 0.00033 -0.00008 0.00100
F31 0.00032 0.00063 0.00052
F32 -0.00008 -0.00033 0.00021
F33 -0.00004 0.00020 0.00014
Mg1 0.00216 -0.03877 0.00094
Mg2 0.00011 -0.00003 -0.00029
Mg3 0.00011 0.00118 -0.00008
In1 -0.00570 0.26285 0.03906
In2 0.00059 0.00733 -0.00050
In3 -0.00021 0.00019 -0.00080

In1 moved by 0.00139 0.00010 0.01493; energy -77380.381012
Sm1 0.00103 0.00059 0.02055
Sm2 -0.00207 -0.00209 -0.05115
Sm3 0.00473 0.00264 0.03633
Sc1 0.00097 0.00013 0.02973
Sc2 0.00026 -0.00080 0.01442
Sc3 0.00071 -0.00058 0.02431
F1 0.00038 -0.00231 -0.00057
F2 -0.00303 -0.00007 -0.00793
F3 -0.00596 -0.00625 0.03735
F4 -0.02914 0.01131 0.03323
F5 0.00240 0.00182 -0.00780
F6 0.00154 0.00066 -0.00581
F7 0.00584 -0.00025 -0.01062
F8 0.06126 0.02426 0.09875
F9 -0.00780 -0.00044 -0.01590
F10 0.00100 0.00856 -0.00152
F11 -0.00148 -0.00601 -0.00100
F12 -0.00117 0.00135 0.00023
F13 0.00839 -0.00241 0.01794
F14 0.00075 -0.00412 -0.00802
F15 0.00108 0.00356 -0.00784
F16 -0.05941 0.00323 0.05066
F17 -0.00707 -0.00717 0.02744
F18 -0.00444 0.01533 0.03017
F19 -0.00060 0.00007 -0.00825
F20 0.04525 -0.00331 0.09097
F21 0.00086 -0.00675 -0.00052
F22 -0.00028 0.00696 -0.00071
F23 -0.00254 0.00013 -0.00721
F24 -0.00420 0.00036 -0.00849
F25 0.00145 -0.00006 -0.00579
F26 0.00301 -0.00192 -0.00913
F27 0.00197 0.00032 -0.00699
F28 0.00218 -0.00066 -0.00637
F29 0.00461 -0.00010 -0.00884
F30 -0.00614 -0.00015 -0.01088
F31 -0.00433 0.00076 -0.00842
F32 0.00150 -0.00053 -0.00584
F33 0.00153 -0.00045 -0.00611
Mg1 -0.00283 0.00181 -0.01696
Mg2 -0.00002 0.00023 0.01412
Mg3 0.00002 0.00084 0.01772
In1 -0.02090 -0.03884 -0.36593
In2 0.01186 0.00014 0.03002
In3 -0.00112 0.00023 0.02065

In1 moved by -0.00139 -0.00010 -0.01493; energy -77380.381002
Sm1 -0.00036 0.00047 -0.01560
Sm2 0.00213 0.00263 0.05391
Sm3 -0.00317 -0.00287 -0.03069
Sc1 0.00076 0.00052 -0.02742
Sc2 -0.00039 -0.00070 -0.01616
Sc3 -0.00160 -0.00066 -0.02647
F1 -0.00234 0.00164 -0.00201
F2 0.00305 -0.00014 0.00723
F3 0.00462 0.00437 -0.03636
F4 0.02767 -0.01118 -0.03332
F5 -0.00211 -0.00094 0.00610
F6 -0.00145 -0.00040 0.00648
F7 -0.00658 -0.00007 0.01205
F8 -0.05589 -0.02277 -0.09343
F9 0.00568 0.00037 0.01261
F10 0.00039 -0.00864 -0.00050
F11 0.00181 0.00552 -0.00129
F12 0.00036 0.00007 -0.00059
F13 -0.00978 0.00230 -0.01999
F14 -0.00122 0.00386 0.00804
F15 -0.00102 -0.00389 0.00797
F16 0.06211 -0.00239 -0.05167
F17 0.00655 0.00514 -0.02767
F18 0.00512 -0.01440 -0.02889
F19 0.00094 0.00014 0.00834
F20 -0.05125 0.00368 -0.10006
F21 0.00031 0.00642 0.00106
F22 0.00048 -0.00796 -0.00003
F23 0.00297 0.00007 0.00741
F24 0.00414 0.00030 0.00879
F25 -0.00165 -0.00033 0.00624
F26 -0.00223 0.00154 0.00741
F27 -0.00217 -0.00051 0.00675
F28 -0.00196 0.00030 0.00721
F29 -0.00462 -0.00002 0.00928
F30 0.00660 0.00005 0.01252
F31 0.00482 0.00066 0.00919
F32 -0.00162 -0.00014 0.00607
F33 -0.00170 0.00075 0.00614
Mg1 0.00389 -0.00207 0.01869
Mg2 0.00028 -0.00010 -0.01427
Mg3 0.00023 0.00038 -0.01736
In1 0.01942 0.03915 0.36608
In2 -0.01183 -0.00049 -0.03027
In3 0.00069 0.00039 -0.02157

In2 moved by 0.01500 0.00000 0.00000; energy -77380.381415
Sm1 0.00033 0.00058 0.00294
Sm2 -0.00112 0.00100 0.00242
Sm3 -0.00069 -0.00048 0.00352
Sc1 0.00095 0.00034 0.00171
Sc2 -0.02047 0.00049 0.00708
Sc3 -0.00396 -0.00050 0.00161
F1 -0.00115 -0.00028 -0.00147
F2 -0.00007 -0.00010 -0.00053
F3 0.00005 0.00043 -0.00179
F4 0.00165 -0.00205 -0.00381
F5 0.00024 0.00048 -0.00105
F6 0.00008 0.00009 0.00021
F7 -0.00014 -0.00017 0.00052
F8 -0.00044 0.00032 0.00160
F9 -0.00121 -0.00006 -0.00183
F10 0.00096 -0.00010 -0.00093
F11 0.00044 -0.00044 -0.00166
F12 -0.00523 0.00089 -0.00184
F13 0.00118 -0.00049 0.00131
F14 0.02524 -0.01236 -0.01710
F15 0.02303 0.01076 -0.01774
F16 0.01781 0.00246 -0.03981
F17 -0.00420 -0.00191 -0.00002
F18 -0.00445 0.00296 0.00004
F19 0.09605 -0.00446 0.07153
F20 0.07511 0.00442 0.04669
F21 0.01851 0.00696 -0.00458
F22 0.01601 -0.00689 -0.00525
F23 -0.00008 0.00011 0.00015
F24 0.00335 0.00016 0.00037
F25 0.00036 -0.00026 -0.00003
F26 0.00050 -0.00018 -0.00102
F27 -0.00152 -0.00262 -0.00342
F28 -0.00129 0.00213 -0.00300
F29 -0.00335 0.00030 0.00344
F30 0.00014 -0.00006 0.00042
F31 0.00365 0.00067 0.00406
F32 0.00043 -0.00028 -0.00010
F33 -0.00006 0.00018 -0.00011
Mg1 0.00803 0.00059 -0.00514
Mg2 0.00005 0.00006 0.00010
Mg3 0.03392 0.00134 -0.00888
In1 0.03215 -0.00056 0.00957
In2 -0.31229 -0.00359 -0.03771
In3 0.00151 0.00011 -0.00050

In2 moved by -0.01500 0.00000 0.00000; energy -77380.381418
Sm1 0.00033 0.00049 0.00206
Sm2 0.00107 -0.00039 0.00081
Sm3 0.00231 0.00020 0.00209
Sc1 0.00075 0.00031 0.00057
Sc2 0.02002 -0.00199 -0.00879
Sc3 0.00309 -0.00074 -0.00377
F1 -0.00086 -0.00035 -0.00119
F2 0.00008 -0.00011 -0.00017
F3 -0.00016 -0.00066 0.00063
F4 -0.00229 0.00177 0.00371
F5 0.00006 0.00040 -0.00066
F6 0.00001 0.00015 0.00046
F7 -0.00060 -0.00016 0.00091
F8 -0.00025 -0.00076 -0.00309
F9 -0.00095 -0.00002 -0.00140
F10 0.00048 -0.00004 -0.00113
F11 -0.00008 -0.00003 -0.00073
F12 0.00450 0.00053 0.00158
F13 -0.00260 0.00038 -0.00330
F14 -0.02470 0.01076 0.01573
F15 -0.02214 -0.00992 0.01655
F16 -0.01761 -0.00160 0.04117
F17 0.00370 0.00021 -0.00043
F18 0.00513 -0.00209 0.00087
F19 -0.10312 0.00502 -0.07834
F20 -0.06921 -0.00403 -0.04257
F21 -0.01719 -0.00739 0.00514
F22 -0.01564 0.00576 0.00451
F23 0.00051 0.00009 0.00005
F24 -0.00343 0.00050 -0.00010
F25 -0.00056 -0.00013 0.00047
F26 0.00029 -0.00019 -0.00069
F27 0.00132 0.00244 0.00320
F28 0.00151 -0.00249 0.00385
F29 0.00337 -0.00042 -0.00303
F30 0.00033 -0.00004 0.00123
F31 -0.00314 0.00075 -0.00331
F32 -0.00056 -0.00038 0.00033
F33 -0.00011 0.00013 0.00013
Mg1 -0.00675 -0.00087 0.00656
Mg2 0.00022 0.00006 -0.00025
Mg3 -0.03370 -0.00011 0.00884
In1 -0.03295 0.00143 -0.00817
In2 0.31148 0.00303 0.04003
In3 -0.00194 0.00050 -0.00040

In2 moved by 0.00022 0.01500 0.00001; energy -77380.382139
Sm1 0.00033 0.00064 0.00247
Sm2 -0.00048 0.00444 0.00140
Sm3 0.00071 -0.00079 0.00309
Sc1 0.00085 0.00025 0.00119
Sc2 0.00018 0.09210 -0.00200
Sc3 -0.00034 -0.00316 -0.00088
F1 -0.00094 -0.00048 -0.00131
F2 0.00001 -0.00015 -0.00034
F3 -0.00024 0.00030 -0.00009
F4 -0.00040 0.00037 -0.00125
F5 0.00017 0.00048 -0.00089
F6 0.00006 0.00011 0.00031
F7 -0.00035 -0.00012 0.00067
F8 -0.00033 0.00025 -0.00052
F9 -0.00110 0.00000 -0.00163
F10 0.00080 -0.00013 -0.00087
F11 0.00017 -0.00041 -0.00122
F12 -0.00038 -0.01178 0.00036
F13 -0.00039 -0.00691 0.00048
F14 -0.01429 0.02412 0.01239
F15 0.01448 0.02470 -0.01565
F16 0.00137 0.00847 -0.00490
F17 0.00111 -0.00114 -0.00317
F18 -0.00057 0.00055 0.00321
F19 -0.00197 0.01018 -0.00144
F20 0.00456 0.00834 0.00210
F21 0.01395 0.02526 -0.00542
F22 -0.01097 0.03753 0.01105
F23 0.00021 -0.00021 0.00009
F24 0.00013 -0.00728 0.00029
F25 -0.00001 -0.00041 -0.00007
F26 0.00040 -0.00018 -0.00086
F27 0.00066 0.00043 -0.00182
F28 -0.00070 0.00033 0.00201
F29 -0.00010 -0.00538 0.00011
F30 0.00020 0.00015 0.00077
F31 0.00017 0.00450 0.00001
F32 -0.00014 -0.00044 0.00046
F33 -0.00010 0.00015 0.00004
Mg1 0.00009 0.03398 -0.00019
Mg2 0.00014 0.00036 -0.00011
Mg3 0.00016 -0.02080 0.00056
In1 0.00148 -0.00711 0.00077
In2 -0.00820 -0.21537 0.00130
In3 -0.00038 0.00430 -0.00054

In2 moved by -0.00022 -0.01500 -0.00001; energy -77380.382146
Sm1 0.00033 0.00042 0.00253
Sm2 0.00053 -0.00384 0.00194
Sm3 0.00091 0.00053 0.00248
Sc1 0.00086 0.00040 0.00108
Sc2 0.00015 -0.09361 -0.00043
Sc3 -0.00055 0.00192 -0.00124
F1 -0.00108 -0.00015 -0.00137
F2 0.00000 -0.00006 -0.00036
F3 0.00012 -0.00056 -0.00105
F4 -0.00026 -0.00059 0.00121
F5 0.00013 0.00039 -0.00082
F6 0.00003 0.00013 0.00036
F7 -0.00039 -0.00020 0.00076
F8 -0.00034 -0.00067 -0.00094
F9 -0.00105 -0.00007 -0.00160
F10 0.00064 -0.00004 -0.00120
F11 0.00019 -0.00004 -0.00117
F12 -0.00042 0.01321 -0.00064
F13 -0.00109 0.00680 -0.00268
F14 0.01509 -0.02569 -0.01369
F15 -0.01320 -0.02377 0.01439
F16 -0.00071 -0.00743 0.00362
F17 -0.00155 -0.00046 0.00271
F18 0.00129 0.00019 -0.00230
F19 0.00322 -0.01008 0.00217
F20 -0.00550 -0.00841 -0.00365
F21 -0.01432 -0.03182 0.00650
F22 0.01001 -0.03187 -0.01071
F23 0.00023 0.00041 0.00012
F24 -0.00013 0.00794 0.00018
F25 -0.00019 0.00000 0.00053
F26 0.00039 -0.00018 -0.00085
F27 -0.00086 -0.00068 0.00155
F28 0.00092 -0.00063 -0.00120
F29 0.00005 0.00526 0.00040
F30 0.00027 -0.00024 0.00087
F31 0.00033 -0.00308 0.00073
F32 0.00001 -0.00021 -0.00022
F33 -0.00007 0.00016 -0.00001
Mg1 0.00078 -0.03422 0.00200
Mg2 0.00013 -0.00023 -0.00006
Mg3 0.00017 0.02204 -0.00001
In1 -0.00245 0.00797 0.00001
In2 0.00756 0.21475 0.00052
In3 -0.00010 -0.00368 -0.00049

In2 moved by 0.00139 0.00010 0.01493; energy -77380.381038
Sm1 0.00091 0.00122 0.02582
Sm2 -0.00029 0.00081 0.01713
Sm3 0.00220 -0.00054 0.02923
Sc1 -0.00035 0.00012 0.02700
Sc2 0.00391 -0.00087 -0.04872
Sc3 0.00384 -0.00057 0.02877
F1 -0.00515 -0.00061 -0.01013
F2 -0.00362 -0.00002 -0.00863
F3 0.00200 0.00092 -0.00721
F4 0.00031 -0.00247 -0.00872
F5 0.00261 0.00037 -0.00798
F6 0.00174 -0.00045 -0.00580
F7 0.00579 -0.00024 -0.01071
F8 -0.00469 -0.00092 -0.01222
F9 -0.00657 -0.00006 -0.01184
F10 0.00247 0.00053 -0.00738
F11 0.00258 -0.00094 -0.00853
F12 0.00918 0.00019 0.01879
F13 -0.00138 0.00178 0.00073
F14 -0.01918 0.00618 0.03349
F15 -0.01833 -0.00574 0.03541
F16 -0.04190 -0.00428 0.10821
F17 0.00114 -0.00959 -0.00029
F18 0.00195 0.01065 0.00064
F19 0.08871 -0.00354 0.07768
F20 0.07042 0.00308 0.06020
F21 -0.00626 -0.00098 0.02587
F22 -0.00710 0.00337 0.02684
F23 -0.00219 0.00009 -0.00604
F24 0.00110 0.00100 0.00319
F25 0.00117 -0.00145 -0.00535
F26 0.00337 0.00003 -0.00835
F27 0.00127 -0.00290 -0.00754
F28 0.00169 0.00238 -0.00695
F29 -0.00043 0.00016 0.00133
F30 -0.00618 -0.00017 -0.01088
F31 -0.00421 0.00053 -0.01289
F32 0.00125 0.00097 -0.00539
F33 0.00160 0.00060 -0.00617
Mg1 -0.00119 -0.00059 -0.02344
Mg2 -0.00006 0.00025 0.01364
Mg3 -0.00642 0.00160 0.02048
In1 -0.00964 0.00093 0.03265
In2 -0.06572 -0.00089 -0.35850
In3 -0.00032 0.00009 0.01257

In2 moved by -0.00139 -0.00010 -0.01493; energy -77380.381070
Sm1 -0.00025 -0.00015 -0.02080
Sm2 0.00029 -0.00019 -0.01396
Sm3 -0.00058 0.00026 -0.02357
Sc1 0.00205 0.00053 -0.02471
Sc2 -0.00413 -0.00063 0.04734
Sc3 -0.00481 -0.00067 -0.03102
F1 0.00314 -0.00003 0.00748
F2 0.00362 -0.00020 0.00792
F3 -0.00213 -0.00114 0.00607
F4 -0.00100 0.00218 0.00861
F5 -0.00231 0.00052 0.00627
F6 -0.00164 0.00070 0.00647
F7 -0.00653 -0.00009 0.01215
F8 0.00403 0.00048 0.01073
F9 0.00442 -0.00001 0.00860
F10 -0.00103 -0.00067 0.00532
F11 -0.00222 0.00047 0.00614
F12 -0.00996 0.00124 -0.01903
F13 -0.00002 -0.00187 -0.00269
F14 0.01986 -0.00754 -0.03416
F15 0.01966 0.00664 -0.03620
F16 0.03746 0.00479 -0.10088
F17 -0.00162 0.00786 -0.00007
F18 -0.00126 -0.00975 0.00036
F19 -0.09429 0.00400 -0.08034
F20 -0.06622 -0.00283 -0.05923
F21 0.00752 0.00097 -0.02534
F22 0.00734 -0.00458 -0.02765
F23 0.00261 0.00012 0.00621
F24 -0.00122 -0.00035 -0.00301
F25 -0.00136 0.00107 0.00579
F26 -0.00258 -0.00040 0.00663
F27 -0.00144 0.00275 0.00729
F28 -0.00144 -0.00277 0.00777
F29 0.00050 -0.00028 -0.00103
F30 0.00665 0.00008 0.01253
F31 0.00468 0.00089 0.01377
F32 -0.00136 -0.00165 0.00561
F33 -0.00177 -0.00030 0.00620
Mg1 0.00234 0.00033 0.02462
Mg2 0.00034 -0.00012 -0.01377
Mg3 0.00686 -0.00037 -0.01998
In1 0.00867 -0.00007 -0.03156
In2 0.06935 0.00026 0.35247
In3 -0.00015 0.00053 -0.01336

In3 moved by 0.01500 0.00000 0.00000; energy -77380.381427
Sm1 -0.00223 0.00061 0.00372
Sm2 0.00009 0.00033 0.00068
Sm3 0.00077 -0.00016 0.00170
Sc1 0.00354 0.00009 -0.00053
Sc2 0.04454 -0.00047 -0.00445
Sc3 -0.01650 0.00022 0.00732
F1 -0.00078 -0.00028 -0.00094
F2 0.00335 -0.00015 0.00422
F3 -0.00015 -0.00008 -0.00030
F4 -0.00043 -0.00012 0.00025
F5 0.00045 0.00058 -0.00055
F6 -0.00204 0.00245 -0.00213
F7 -0.00485 0.00004 0.00529
F8 -0.00017 -0.00023 -0.00043
F9 -0.00105 0.00001 -0.00117
F10 0.00068 -0.00002 -0.00080
F11 0.00014 -0.00027 -0.00087
F12 -0.00151 0.00077 0.00140
F13 -0.00065 -0.00006 -0.00085
F14 -0.00353 0.00225 0.00162
F15 -0.00385 -0.00191 0.00125
F16 0.00014 0.00045 -0.00007
F17 -0.00024 -0.00089 0.00012
F18 0.00035 0.00048 0.00081
F19 0.00133 0.00011 0.00054
F20 0.00006 0.00005 0.00003
F21 -0.00082 -0.00047 -0.00081
F22 -0.00118 -0.00042 -0.00107
F23 0.08643 -0.00459 0.08544
F24 0.04339 -0.00099 0.06112
F25 0.02484 0.01008 -0.01558
F26 0.00059 -0.00038 -0.00057
F27 0.01485 -0.00420 -0.00558
F28 0.01641 0.00551 -0.00541
F29 0.04787 -0.00099 -0.03802
F30 0.00433 -0.00012 0.00160
F31 -0.00624 0.00114 -0.00350
F32 0.02655 -0.01112 -0.01492
F33 -0.00223 -0.00264 -0.00236
Mg1 -0.00036 -0.00017 0.00060
Mg2 0.03405 0.00045 -0.01084
Mg3 0.00256 0.00105 -0.00188
In1 -0.00059 0.00042 -0.00036
In2 0.00176 -0.00034 -0.00037
In3 -0.30963 0.00399 -0.06336

In3 moved by -0.01500 0.00000 0.00000; energy -77380.381413
Sm1 0.00290 0.00046 0.00128
Sm2 -0.00011 0.00028 0.00254
Sm3 0.00086 -0.00011 0.00392
Sc1 -0.00182 0.00056 0.00282
Sc2 -0.04479 -0.00103 0.00290
Sc3 0.01524 -0.00145 -0.00938
F1 -0.00123 -0.00036 -0.00172
F2 -0.00333 -0.00007 -0.00492
F3 0.00004 -0.00015 -0.00085
F4 -0.00022 -0.00015 -0.00033
F5 -0.00014 0.00029 -0.00116
F6 0.00213 -0.00220 0.00280
F7 0.00414 -0.00036 -0.00389
F8 -0.00051 -0.00021 -0.00109
F9 -0.00111 -0.00008 -0.00206
F10 0.00076 -0.00013 -0.00126
F11 0.00022 -0.00019 -0.00151
F12 0.00077 0.00066 -0.00168
F13 -0.00078 -0.00006 -0.00118
F14 0.00304 -0.00252 -0.00163
F15 0.00389 0.00159 -0.00115
F16 0.00020 0.00050 -0.00045
F17 -0.00023 -0.00082 -0.00053
F18 0.00036 0.00040 0.00015
F19 -0.00093 0.00010 -0.00043
F20 -0.00038 0.00000 -0.00120
F21 0.00200 0.00015 0.00140
F22 0.00137 -0.00059 0.00038
F23 -0.09110 0.00512 -0.09198
F24 -0.04140 0.00160 -0.05640
F25 -0.02368 -0.00905 0.01453
F26 0.00020 0.00001 -0.00115
F27 -0.01491 0.00369 0.00525
F28 -0.01600 -0.00567 0.00620
F29 -0.05183 0.00094 0.04322
F30 -0.00387 0.00003 0.00001
F31 0.00678 0.00027 0.00428
F32 -0.02520 0.00891 0.01368
F33 0.00206 0.00295 0.00239
Mg1 0.00146 -0.00009 0.00085
Mg2 -0.03374 -0.00032 0.01026
Mg3 -0.00212 0.00016 0.00222
In1 -0.00041 0.00045 0.00143
In2 -0.00170 -0.00001 0.00011
In3 0.31316 -0.00348 0.06331

In3 moved by 0.00022 0.01500 0.00001; energy -77380.382141
Sm1 0.00047 -0.00143 0.00261
Sm2 0.00002 0.00021 0.00158
Sm3 0.00079 0.00024 0.00264
Sc1 0.00069 0.00512 0.00081
Sc2 0.00008 -0.00757 -0.00102
Sc3 0.00041 0.09230 -0.00182
F1 -0.00103 -0.00025 -0.00139
F2 -0.00005 0.00362 -0.00101
F3 -0.00005 -0.00013 -0.00055
F4 -0.00034 -0.00016 0.00001
F5 0.00010 0.00030 -0.00034
F6 -0.00067 0.00041 0.00184
F7 -0.00045 -0.00518 0.00068
F8 -0.00032 -0.00024 -0.00073
F9 -0.00104 -0.00038 -0.00155
F10 0.00071 0.00000 -0.00098
F11 0.00015 -0.00020 -0.00121
F12 -0.00031 0.00161 -0.00004
F13 -0.00072 0.00004 -0.00103
F14 0.00135 -0.00073 -0.00245
F15 -0.00150 -0.00072 0.00263
F16 0.00016 0.00034 -0.00022
F17 -0.00027 -0.00084 -0.00014
F18 0.00037 0.00045 0.00045
F19 0.00034 -0.00575 0.00043
F20 -0.00015 -0.00030 -0.00054
F21 0.00070 0.00019 -0.00027
F22 -0.00009 -0.00011 0.00023
F23 -0.00264 0.00872 -0.00282
F24 -0.00012 0.00683 -0.00012
F25 0.01505 0.02332 -0.01171
F26 0.00046 -0.00049 -0.00118
F27 -0.00879 0.03703 0.01296
F28 0.01197 0.03070 -0.00872
F29 0.00010 0.00859 0.00004
F30 0.00032 -0.00909 0.00104
F31 0.00028 -0.01146 0.00061
F32 -0.01425 0.02216 0.00951
F33 0.00061 0.00047 -0.00155
Mg1 0.00053 -0.00078 0.00076
Mg2 0.00013 -0.02057 0.00035
Mg3 -0.00022 0.03501 -0.00010
In1 -0.00049 0.00055 0.00046
In2 -0.00009 0.00382 -0.00032
In3 -0.00216 -0.21559 0.00214

In3 moved by -0.00022 -0.01500 -0.00001; energy -77380.382131
Sm1 0.00019 0.00251 0.00243
Sm2 -0.00003 0.00040 0.00162
Sm3 0.00083 -0.00052 0.00294
Sc1 0.00094 -0.00448 0.00130
Sc2 -0.00029 0.00607 -0.00113
Sc3 -0.00079 -0.09355 -0.00090
F1 -0.00099 -0.00038 -0.00127
F2 0.00007 -0.00384 0.00027
F3 -0.00006 -0.00010 -0.00059
F4 -0.00031 -0.00012 -0.00008
F5 0.00020 0.00060 -0.00135
F6 0.00077 -0.00011 -0.00120
F7 -0.00032 0.00486 0.00081
F8 -0.00036 -0.00020 -0.00078
F9 -0.00110 0.00030 -0.00166
F10 0.00073 -0.00014 -0.00107
F11 0.00021 -0.00027 -0.00118
F12 -0.00041 -0.00018 -0.00017
F13 -0.00071 -0.00015 -0.00099
F14 -0.00182 0.00057 0.00243
F15 0.00156 0.00028 -0.00254
F16 0.00017 0.00061 -0.00032
F17 -0.00021 -0.00087 -0.00026
F18 0.00033 0.00045 0.00052
F19 -0.00002 0.00595 -0.00050
F20 -0.00017 0.00034 -0.00064
F21 0.00046 -0.00045 0.00088
F22 0.00028 -0.00095 -0.00090
F23 0.00392 -0.00864 0.00389
F24 -0.00049 -0.00614 -0.00029
F25 -0.01392 -0.02252 0.01100
F26 0.00032 0.00010 -0.00052
F27 0.00795 -0.03057 -0.01185
F28 -0.01287 -0.03776 0.01066
F29 0.00048 -0.00873 -0.00010
F30 0.00022 0.00900 0.00080
F31 0.00024 0.01288 0.00016
F32 0.01547 -0.02406 -0.01037
F33 -0.00077 -0.00022 0.00154
Mg1 0.00056 0.00052 0.00066
Mg2 0.00023 0.02071 -0.00036
Mg3 0.00025 -0.03378 0.00086
In1 -0.00051 0.00032 0.00061
In2 0.00025 -0.00416 0.00014
In3 -0.00045 0.21645 -0.00253

In3 moved by 0.00139 0.00010 0.01493; energy -77380.380807
Sm1 0.00335 0.00143 0.03247
Sm2 0.00075 -0.00040 0.02688
Sm3 0.00105 0.00000 0.02567
Sc1 0.00077 -0.00012 0.01381
Sc2 0.01141 -0.00063 0.04043
Sc3 0.00417 -0.00052 -0.05303
F1 -0.00646 -0.00053 -0.01235
F2 -0.00275 -0.00042 -0.01442
F3 0.00219 -0.00078 -0.00736
F4 0.00171 -0.00011 -0.00708
F5 0.00209 0.00199 -0.00714
F6 0.00132 0.00347 -0.00718
F7 -0.00156 0.00013 0.00339
F8 -0.00427 -0.00016 -0.00902
F9 -0.00528 -0.00003 -0.00936
F10 0.00275 -0.00013 -0.00818
F11 0.00290 -0.00056 -0.00925
F12 -0.00638 0.00091 -0.01153
F13 -0.00481 0.00021 -0.01016
F14 -0.00029 -0.00793 -0.00022
F15 -0.00033 0.00830 -0.00007
F16 0.00338 0.00043 -0.00827
F17 0.00176 -0.00072 -0.00721
F18 0.00212 0.00029 -0.00645
F19 0.00078 0.00063 0.00173
F20 -0.00361 0.00008 -0.00839
F21 0.00205 -0.00479 -0.00751
F22 0.00163 0.00363 -0.00792
F23 0.09754 -0.00506 0.10555
F24 0.07723 -0.00133 0.11023
F25 -0.01737 -0.00221 0.03199
F26 0.00274 -0.00150 -0.00729
F27 -0.00757 0.00706 0.02747
F28 -0.00748 -0.00584 0.02675
F29 -0.05563 0.00069 0.06170
F30 0.00229 0.00057 0.00531
F31 0.00968 0.00034 0.01875
F32 -0.01706 0.00194 0.03018
F33 0.00101 -0.00384 -0.00747
Mg1 0.00095 0.00028 0.01793
Mg2 -0.00147 0.00128 0.01872
Mg3 -0.00259 0.00100 -0.02019
In1 -0.00170 0.00078 0.02167
In2 0.00016 -0.00019 0.01277
In3 -0.09115 0.00239 -0.38640

In3 moved by -0.00139 -0.00010 -0.01493; energy -77380.380838
Sm1 -0.00276 -0.00036 -0.02756
Sm2 -0.00077 0.00101 -0.02366
Sm3 0.00058 -0.00027 -0.02004
Sc1 0.00088 0.00076 -0.01137
Sc2 -0.01144 -0.00087 -0.04223
Sc3 -0.00517 -0.00072 0.05125
F1 0.00446 -0.00009 0.00970
F2 0.00270 0.00021 0.01385
F3 -0.00230 0.00054 0.00621
F4 -0.00236 -0.00015 0.00701
F5 -0.00178 -0.00113 0.00542
F6 -0.00121 -0.00325 0.00782
F7 0.00092 -0.00045 -0.00213
F8 0.00359 -0.00028 0.00750
F9 0.00312 -0.00005 0.00609
F10 -0.00131 -0.00002 0.00612
F11 -0.00254 0.00011 0.00686
F12 0.00567 0.00052 0.01126
F13 0.00338 -0.00033 0.00812
F14 -0.00023 0.00764 0.00028
F15 0.00035 -0.00860 0.00026
F16 -0.00305 0.00052 0.00775
F17 -0.00223 -0.00098 0.00679
F18 -0.00141 0.00059 0.00742
F19 -0.00037 -0.00042 -0.00158
F20 0.00329 -0.00004 0.00723
F21 -0.00091 0.00445 0.00809
F22 -0.00146 -0.00461 0.00723
F23 -0.10480 0.00567 -0.11077
F24 -0.07020 0.00187 -0.10239
F25 0.01822 0.00268 -0.03207
F26 -0.00194 0.00115 0.00556
F27 0.00737 -0.00734 -0.02785
F28 0.00774 0.00571 -0.02605
F29 0.05191 -0.00077 -0.05896
F30 -0.00191 -0.00067 -0.00381
F31 -0.00917 0.00108 -0.01793
F32 0.01786 -0.00336 -0.03032
F33 -0.00115 0.00419 0.00748
Mg1 0.00015 -0.00054 -0.01645
Mg2 0.00187 -0.00115 -0.01875
Mg3 0.00290 0.00023 0.02030
In1 0.00070 0.00009 -0.02060
In2 -0.00005 -0.00016 -0.01311
In3 0.09289 -0.00237 0.38203
```

The force constants are Φ(iα, jβ) = −ΔF(jβ)/Δu(iα), with the forces at rest taken off. In the first cell the force on Sm1 changes by -0.20665 eV/Å along its shift, so its spring that way is 0.20665/0.015 = 13.777 eV/Å² from this one sense. The two senses are averaged, and symmetry supplies the other atoms.

An exact Φ is symmetric, and each row sums to zero over the atoms, since moving the whole crystal costs nothing. The raw one is asymmetric by 0.00035 eV/Å² in root mean square and 0.012 at most, and its sums miss zero by up to 0.0014. Both faults were taken out. That repair, weighted by the masses and applied to a mode's eigenvector, measures the mode's noise, which is taken as no less than the root-mean-square asymmetry divided by the mode's mean mass, weighted by the squared displacements. For the lowest mode its size is 5.92e-05 eV/Å²/amu, which is worth 521.47 × √5.92e-05 = 4.0 cm⁻¹. A mode whose frequency is under its own noise can't be told from zero.

Each site's own block of Φ gives the springs that hold it when all other atoms stand still, and the frequencies at which it would rattle alone:

| Site | Atoms | Principal springs (eV/Å²) | Lone frequencies (cm⁻¹) |
| --- | --- | --- | --- |
| Sm1 | 1 | 10.58 16.82 22.62 | 138 174 202 |
| Sm2 | 1 | 10.48 14.19 22.60 | 138 160 202 |
| Sm3 | 1 | 13.91 17.01 19.35 | 159 175 187 |
| Sc1 | 1 | 13.78 17.86 25.16 | 289 329 390 |
| Sc2 | 1 | 12.86 17.56 25.21 | 279 326 391 |
| Sc3 | 1 | 12.61 18.16 23.80 | 276 331 379 |
| F1 | 1 | 1.09 2.11 16.20 | 125 174 482 |
| F2 | 1 | 1.68 2.19 18.62 | 155 177 516 |
| F3 | 1 | 3.34 9.53 11.01 | 219 369 397 |
| F4 | 1 | 3.30 8.83 11.69 | 217 356 409 |
| F5 | 1 | 2.99 7.96 13.46 | 207 338 439 |
| F6 | 1 | 2.87 7.04 11.06 | 203 318 398 |
| F7 | 1 | 2.33 3.90 17.84 | 183 236 505 |
| F8 | 1 | 2.51 2.82 16.33 | 189 201 484 |
| F9 | 1 | 1.85 2.43 15.99 | 163 187 478 |
| F10 | 1 | 3.11 5.74 10.15 | 211 287 381 |
| F11 | 1 | 2.17 9.70 12.00 | 176 373 414 |
| F12 | 1 | 2.00 2.06 19.56 | 169 172 529 |
| F13 | 1 | 1.61 1.87 19.28 | 152 163 525 |
| F14 | 1 | 2.75 8.85 11.41 | 198 356 404 |
| F15 | 1 | 2.84 8.87 11.91 | 202 356 413 |
| F16 | 1 | 2.49 3.25 18.90 | 189 216 520 |
| F17 | 1 | 2.82 6.59 12.61 | 201 307 425 |
| F18 | 1 | 2.72 6.76 13.42 | 197 311 438 |
| F19 | 1 | 1.82 2.03 18.49 | 161 171 515 |
| F20 | 1 | 1.82 3.00 17.44 | 162 207 500 |
| F21 | 1 | 2.76 8.05 11.77 | 199 339 410 |
| F22 | 1 | 2.59 7.23 12.22 | 193 322 418 |
| F23 | 1 | 1.56 2.14 20.39 | 150 175 540 |
| F24 | 1 | 1.48 2.22 19.99 | 146 178 535 |
| F25 | 1 | 2.52 8.43 11.10 | 190 347 399 |
| F26 | 1 | 1.77 12.86 14.60 | 159 429 457 |
| F27 | 1 | 2.58 8.35 12.98 | 192 346 431 |
| F28 | 1 | 2.59 8.24 12.67 | 193 343 426 |
| F29 | 1 | 2.23 3.41 18.29 | 179 221 512 |
| F30 | 1 | 1.48 2.71 17.34 | 146 197 498 |
| F31 | 1 | 2.13 2.19 17.67 | 175 177 503 |
| F32 | 1 | 2.60 8.39 10.64 | 193 347 390 |
| F33 | 1 | 2.72 6.45 13.09 | 197 304 433 |
| Mg1 | 1 | 7.80 12.46 15.93 | 295 373 422 |
| Mg2 | 1 | 7.64 12.70 15.63 | 292 377 418 |
| Mg3 | 1 | 8.30 11.76 13.99 | 305 363 396 |
| In1 | 1 | 16.50 19.21 25.42 | 198 213 245 |
| In2 | 1 | 14.33 19.25 25.11 | 184 214 244 |
| In3 | 1 | 14.40 18.25 27.86 | 185 208 257 |

### The modes

Dividing Φ by the square roots of the two masses gives the dynamical matrix, whose eigenvalues are the squared frequencies. Three are the crystal's rigid translations, which leaves 132 optical modes. The matrix was first split by the point group's representations, so that each mode has a label however close two frequencies lie. By symmetry the optical modes are 132A, allowed in both Raman and infrared spectra.

For the highest mode the eigenvalue is 1.5697 eV/Å²/amu, and 521.47 × √1.5697 = 653.3 cm⁻¹. These are transverse frequencies, without the field of a long polar wave. The number of atoms that take part is the inverse of the sum of the squares of their shares of the kinetic energy.

| Mode | cm⁻¹ | THz | Symmetry | Allowed in | Atoms taking part | Kinetic energy and motion |
| --- | --- | --- | --- | --- | --- | --- |
| 1 | 37.4 | 1.12 | A | Raman and infrared | 4.4 | F 90% |
| 2 | 49.4 | 1.48 | A | Raman and infrared | 5.5 | F 87% |
| 3 | 50.9 | 1.53 | A | Raman and infrared | 19.6 | F 55%, Sm 24% |
| 4 | 54.0 | 1.62 | A | Raman and infrared | 20.0 | F 61%, In 16% |
| 5 | 57.4 | 1.72 | A | Raman and infrared | 15.1 | F 49%, Sm 27% |
| 6 | 62.9 | 1.88 | A | Raman and infrared | 17.0 | F 61%, Sm 17%, In 15% |
| 7 | 72.4 | 2.17 | A | Raman and infrared | 16.8 | F 74%, Sm 23% |
| 8 | 77.3 | 2.32 | A | Raman and infrared | 21.4 | F 81% |
| 9 | 81.0 | 2.43 | A | Raman and infrared | 21.2 | F 80% |
| 10 | 82.5 | 2.47 | A | Raman and infrared | 22.8 | F 67%, Sm 17% |
| 11 | 85.7 | 2.57 | A | Raman and infrared | 26.3 | F 68%, Sm 16% |
| 12 | 87.8 | 2.63 | A | Raman and infrared | 20.0 | F 63%, Sm 19% |
| 13 | 89.1 | 2.67 | A | Raman and infrared | 18.0 | F 51%, In 24%, Sm 17% |
| 14 | 92.4 | 2.77 | A | Raman and infrared | 17.1 | F 63%, In 19% |
| 15 | 98.2 | 2.95 | A | Raman and infrared | 14.6 | F 69%, Sm 17% |
| 16 | 103.4 | 3.10 | A | Raman and infrared | 22.9 | F 80% |
| 17 | 104.4 | 3.13 | A | Raman and infrared | 15.9 | F 82% |
| 18 | 108.2 | 3.24 | A | Raman and infrared | 19.3 | F 64%, Sm 19% |
| 19 | 112.5 | 3.37 | A | Raman and infrared | 22.1 | F 77% |
| 20 | 114.9 | 3.45 | A | Raman and infrared | 18.9 | F 62%, Sm 20% |
| 21 | 116.2 | 3.48 | A | Raman and infrared | 19.8 | F 70% |
| 22 | 119.8 | 3.59 | A | Raman and infrared | 16.5 | F 71% |
| 23 | 120.6 | 3.61 | A | Raman and infrared | 18.1 | F 79% |
| 24 | 123.1 | 3.69 | A | Raman and infrared | 16.6 | F 71% |
| 25 | 128.2 | 3.84 | A | Raman and infrared | 18.4 | F 67%, Sm 22% |
| 26 | 129.2 | 3.87 | A | Raman and infrared | 22.3 | F 62%, Sm 20% |
| 27 | 132.4 | 3.97 | A | Raman and infrared | 18.3 | F 70% |
| 28 | 133.3 | 3.99 | A | Raman and infrared | 10.7 | F 91% |
| 29 | 136.6 | 4.09 | A | Raman and infrared | 17.4 | F 69%, Sm 21% |
| 30 | 139.5 | 4.18 | A | Raman and infrared | 13.0 | F 80% |
| 31 | 144.7 | 4.34 | A | Raman and infrared | 16.2 | F 66%, Sm 18% |
| 32 | 145.6 | 4.36 | A | Raman and infrared | 17.8 | F 82% |
| 33 | 146.7 | 4.40 | A | Raman and infrared | 15.5 | F 68%, In 19% |
| 34 | 152.4 | 4.57 | A | Raman and infrared | 23.1 | F 68%, Sm 17% |
| 35 | 153.5 | 4.60 | A | Raman and infrared | 18.2 | F 80% |
| 36 | 155.9 | 4.67 | A | Raman and infrared | 18.1 | F 74% |
| 37 | 157.3 | 4.72 | A | Raman and infrared | 12.5 | F 72%, In 17% |
| 38 | 161.5 | 4.84 | A | Raman and infrared | 11.0 | F 68%, In 25% |
| 39 | 170.1 | 5.10 | A | Raman and infrared | 10.9 | F 68% |
| 40 | 171.5 | 5.14 | A | Raman and infrared | 21.2 | F 70%, In 17% |
| 41 | 174.8 | 5.24 | A | Raman and infrared | 16.9 | F 76%, In 15% |
| 42 | 176.6 | 5.29 | A | Raman and infrared | 16.8 | F 60%, Sm 32% |
| 43 | 178.8 | 5.36 | A | Raman and infrared | 27.3 | F 67% |
| 44 | 185.6 | 5.56 | A | Raman and infrared | 21.2 | F 74% |
| 45 | 190.4 | 5.71 | A | Raman and infrared | 16.9 | F 73% |
| 46 | 190.7 | 5.72 | A | Raman and infrared | 20.5 | F 79% |
| 47 | 193.4 | 5.80 | A | Raman and infrared | 21.6 | F 73% |
| 48 | 199.5 | 5.98 | A | Raman and infrared | 18.6 | F 82% |
| 49 | 202.9 | 6.08 | A | Raman and infrared | 18.4 | F 82% |
| 50 | 205.0 | 6.15 | A | Raman and infrared | 12.5 | F 50%, Mg 26% |
| 51 | 207.4 | 6.22 | A | Raman and infrared | 17.8 | F 84% |
| 52 | 211.3 | 6.34 | A | Raman and infrared | 26.4 | F 74% |
| 53 | 213.1 | 6.39 | A | Raman and infrared | 24.7 | F 81% |
| 54 | 215.4 | 6.46 | A | Raman and infrared | 15.5 | F 55%, Mg 23% |
| 55 | 218.2 | 6.54 | A | Raman and infrared | 20.8 | F 86% |
| 56 | 222.5 | 6.67 | A | Raman and infrared | 30.3 | F 67% |
| 57 | 224.0 | 6.71 | A | Raman and infrared | 22.9 | F 86% |
| 58 | 224.0 | 6.72 | A | Raman and infrared | 26.6 | F 78% |
| 59 | 226.7 | 6.80 | A | Raman and infrared | 29.4 | F 81% |
| 60 | 229.8 | 6.89 | A | Raman and infrared | 19.9 | F 87% |
| 61 | 234.5 | 7.03 | A | Raman and infrared | 26.1 | F 68% |
| 62 | 239.8 | 7.19 | A | Raman and infrared | 17.8 | F 79% |
| 63 | 247.3 | 7.41 | A | Raman and infrared | 19.0 | F 70%, In 19% |
| 64 | 248.5 | 7.45 | A | Raman and infrared | 16.4 | F 72% |
| 65 | 251.1 | 7.53 | A | Raman and infrared | 24.5 | F 75% |
| 66 | 255.6 | 7.66 | A | Raman and infrared | 24.3 | F 78% |
| 67 | 261.5 | 7.84 | A | Raman and infrared | 23.5 | F 85% |
| 68 | 263.1 | 7.89 | A | Raman and infrared | 22.7 | F 71% |
| 69 | 266.0 | 7.97 | A | Raman and infrared | 19.4 | F 81% |
| 70 | 268.1 | 8.04 | A | Raman and infrared | 21.3 | F 84% |
| 71 | 270.7 | 8.12 | A | Raman and infrared | 20.1 | F 64%, Sc 21% |
| 72 | 273.9 | 8.21 | A | Raman and infrared | 25.1 | F 70%, Sc 16% |
| 73 | 279.1 | 8.37 | A | Raman and infrared | 19.6 | F 61% |
| 74 | 282.2 | 8.46 | A | Raman and infrared | 21.4 | F 54%, Sc 17%, Mg 16% |
| 75 | 285.3 | 8.55 | A | Raman and infrared | 26.0 | F 76% |
| 76 | 293.5 | 8.80 | A | Raman and infrared | 25.7 | F 67% |
| 77 | 297.5 | 8.92 | A | Raman and infrared | 23.4 | F 68% |
| 78 | 302.2 | 9.06 | A | Raman and infrared | 16.9 | F 59%, Sc 23% |
| 79 | 304.1 | 9.12 | A | Raman and infrared | 13.4 | F 63%, Sc 16% |
| 80 | 309.4 | 9.28 | A | Raman and infrared | 20.3 | F 72% |
| 81 | 320.8 | 9.62 | A | Raman and infrared | 17.0 | F 88% |
| 82 | 323.8 | 9.71 | A | Raman and infrared | 12.4 | F 51%, Mg 21%, Sc 19% |
| 83 | 326.3 | 9.78 | A | Raman and infrared | 9.3 | F 42%, Mg 31%, Sc 22% |
| 84 | 329.4 | 9.87 | A | Raman and infrared | 16.9 | F 76% |
| 85 | 332.0 | 9.95 | A | Raman and infrared | 15.4 | F 81% |
| 86 | 332.8 | 9.98 | A | Raman and infrared | 14.3 | F 85% |
| 87 | 344.2 | 10.32 | A | Raman and infrared | 15.6 | F 72% |
| 88 | 354.2 | 10.62 | A | Raman and infrared | 10.7 | F 82% |
| 89 | 356.6 | 10.69 | A | Raman and infrared | 13.9 | F 73%, Sc 15%; stretches Sc–F |
| 90 | 357.5 | 10.72 | A | Raman and infrared | 16.5 | F 84% |
| 91 | 362.0 | 10.85 | A | Raman and infrared | 21.1 | F 65%, Mg 22% |
| 92 | 365.8 | 10.97 | A | Raman and infrared | 5.2 | F 45%, Mg 42% |
| 93 | 371.3 | 11.13 | A | Raman and infrared | 13.8 | F 63%, Mg 24% |
| 94 | 374.0 | 11.21 | A | Raman and infrared | 18.3 | F 64%, Mg 19% |
| 95 | 375.5 | 11.26 | A | Raman and infrared | 14.0 | F 64%, Mg 22% |
| 96 | 376.9 | 11.30 | A | Raman and infrared | 15.6 | F 65%, Mg 23% |
| 97 | 379.0 | 11.36 | A | Raman and infrared | 7.2 | Mg 43%, F 35%, Sc 17% |
| 98 | 384.3 | 11.52 | A | Raman and infrared | 13.8 | F 72%, Mg 20% |
| 99 | 392.3 | 11.76 | A | Raman and infrared | 10.4 | F 58%, Mg 34% |
| 100 | 397.4 | 11.92 | A | Raman and infrared | 17.3 | F 74% |
| 101 | 398.1 | 11.94 | A | Raman and infrared | 14.7 | F 49%, Mg 25%, Sc 21% |
| 102 | 402.4 | 12.06 | A | Raman and infrared | 11.5 | F 48%, Mg 31%, Sc 17% |
| 103 | 410.9 | 12.32 | A | Raman and infrared | 15.7 | F 50%, Sc 32% |
| 104 | 417.9 | 12.53 | A | Raman and infrared | 7.9 | F 86% |
| 105 | 428.3 | 12.84 | A | Raman and infrared | 14.4 | F 84% |
| 106 | 433.6 | 13.00 | A | Raman and infrared | 19.7 | F 88% |
| 107 | 436.5 | 13.08 | A | Raman and infrared | 16.0 | F 89% |
| 108 | 438.2 | 13.14 | A | Raman and infrared | 12.2 | F 97% |
| 109 | 446.1 | 13.37 | A | Raman and infrared | 11.8 | F 91%; stretches Mg–F |
| 110 | 452.0 | 13.55 | A | Raman and infrared | 15.1 | F 93% |
| 111 | 458.7 | 13.75 | A | Raman and infrared | 9.7 | F 88%; stretches Mg–F |
| 112 | 467.3 | 14.01 | A | Raman and infrared | 7.0 | F 93% |
| 113 | 470.2 | 14.09 | A | Raman and infrared | 23.2 | F 94% |
| 114 | 472.6 | 14.17 | A | Raman and infrared | 8.2 | F 91%; stretches Sc–F |
| 115 | 478.9 | 14.36 | A | Raman and infrared | 13.9 | F 83%; stretches Sc–F |
| 116 | 480.4 | 14.40 | A | Raman and infrared | 14.6 | F 93% |
| 117 | 490.0 | 14.69 | A | Raman and infrared | 6.3 | F 88%; stretches Sc–F |
| 118 | 494.9 | 14.84 | A | Raman and infrared | 8.0 | F 89% |
| 119 | 500.4 | 15.00 | A | Raman and infrared | 15.5 | F 85%; stretches Mg–F |
| 120 | 507.5 | 15.22 | A | Raman and infrared | 12.7 | F 89% |
| 121 | 513.0 | 15.38 | A | Raman and infrared | 14.1 | F 91% |
| 122 | 534.6 | 16.03 | A | Raman and infrared | 4.9 | F 91% |
| 123 | 558.0 | 16.73 | A | Raman and infrared | 10.1 | F 90% |
| 124 | 561.8 | 16.84 | A | Raman and infrared | 4.4 | F 89%; stretches Mg–F |
| 125 | 571.3 | 17.13 | A | Raman and infrared | 9.6 | F 90% |
| 126 | 577.4 | 17.31 | A | Raman and infrared | 4.2 | F 90%; stretches Mg–F |
| 127 | 582.7 | 17.47 | A | Raman and infrared | 11.0 | F 82%; stretches Sc–F |
| 128 | 591.4 | 17.73 | A | Raman and infrared | 7.7 | F 91% |
| 129 | 596.5 | 17.88 | A | Raman and infrared | 8.7 | F 83%; stretches Mg–F |
| 130 | 604.0 | 18.11 | A | Raman and infrared | 11.6 | F 84%; stretches Sc–F |
| 131 | 639.1 | 19.16 | A | Raman and infrared | 9.2 | F 81%; stretches Sc–F and Mg–F |
| 132 | 653.3 | 19.59 | A | Raman and infrared | 13.0 | F 73%, Sc 16%; stretches Sc–F |

The eigenvectors of the lowest and highest modes follow, weighted by mass and of unit length, with one partner of any degenerate set:

| Atom | 37 cm⁻¹ (A) | 49 cm⁻¹ (A) | 51 cm⁻¹ (A) | 639 cm⁻¹ (A) | 653 cm⁻¹ (A) |
| --- | --- | --- | --- | --- | --- |
| Sm1 | 0.058 0.092 0.011 | -0.030 0.123 -0.061 | -0.119 0.208 -0.109 | -0.004 0.002 0.007 | -0.020 0.001 -0.048 |
| Sm2 | 0.120 0.051 0.123 | 0.008 0.097 -0.017 | -0.027 0.213 -0.042 | 0.025 -0.004 0.059 | 0.007 -0.001 0.012 |
| Sm3 | -0.042 0.113 -0.068 | -0.067 0.120 -0.043 | 0.127 0.304 0.109 | 0.004 0.000 0.029 | 0.001 0.000 -0.002 |
| Sc1 | -0.058 -0.025 -0.007 | -0.013 0.049 -0.011 | 0.043 0.093 0.005 | 0.013 -0.003 -0.054 | 0.009 0.001 -0.255 |
| Sc2 | -0.007 -0.014 0.026 | 0.055 -0.088 0.094 | -0.061 -0.153 -0.037 | 0.039 -0.009 -0.143 | 0.054 0.001 0.252 |
| Sc3 | -0.046 -0.025 0.003 | -0.024 -0.052 -0.027 | 0.017 -0.103 0.023 | -0.052 0.001 -0.159 | 0.029 -0.003 -0.150 |
| F1 | 0.461 -0.110 -0.353 | -0.060 0.023 0.041 | 0.099 -0.076 -0.133 | -0.018 -0.002 -0.028 | 0.003 0.000 0.006 |
| F2 | -0.011 -0.159 0.007 | 0.014 0.058 -0.052 | -0.056 0.239 -0.010 | 0.040 0.000 0.037 | 0.168 0.001 0.178 |
| F3 | 0.002 0.038 -0.013 | -0.037 0.038 0.004 | 0.049 0.054 0.034 | 0.011 0.008 -0.024 | 0.003 0.000 -0.009 |
| F4 | -0.045 0.042 0.014 | -0.028 0.036 -0.027 | 0.043 0.054 0.051 | 0.013 -0.010 -0.031 | 0.003 -0.003 -0.009 |
| F5 | 0.053 0.019 0.076 | -0.024 0.043 -0.040 | -0.064 0.084 -0.073 | 0.013 -0.005 -0.016 | 0.003 0.006 0.022 |
| F6 | -0.018 -0.036 -0.015 | 0.053 0.012 0.058 | 0.026 0.041 0.026 | -0.010 -0.028 0.008 | -0.033 -0.045 0.057 |
| F7 | -0.014 -0.022 0.013 | -0.016 -0.001 -0.023 | 0.036 -0.019 0.025 | -0.117 0.001 0.134 | -0.248 0.002 0.283 |
| F8 | 0.006 -0.015 -0.038 | -0.043 0.025 0.030 | 0.063 0.058 0.004 | -0.038 -0.004 -0.049 | -0.013 -0.001 -0.016 |
| F9 | -0.089 -0.128 0.045 | -0.029 0.005 0.009 | 0.104 0.025 -0.043 | -0.032 0.000 -0.040 | 0.029 0.000 0.049 |
| F10 | 0.094 -0.017 0.066 | -0.043 0.038 -0.043 | 0.030 0.097 -0.029 | 0.003 -0.002 -0.016 | -0.001 -0.007 0.003 |
| F11 | 0.447 0.059 0.292 | -0.050 0.037 -0.039 | 0.033 0.100 0.036 | 0.010 0.004 -0.020 | -0.001 0.011 0.002 |
| F12 | 0.003 0.015 0.007 | -0.131 -0.050 0.247 | -0.007 -0.026 -0.055 | -0.192 -0.002 -0.174 | -0.120 0.000 -0.125 |
| F13 | 0.036 -0.059 0.013 | 0.106 0.022 -0.109 | -0.022 -0.092 -0.019 | -0.181 0.000 -0.194 | -0.054 0.000 -0.056 |
| F14 | -0.027 -0.010 -0.006 | 0.001 -0.050 0.023 | -0.015 -0.096 -0.011 | -0.032 -0.073 0.036 | 0.029 0.035 -0.052 |
| F15 | -0.019 -0.012 -0.003 | -0.004 -0.063 0.030 | 0.028 -0.093 0.039 | -0.034 0.081 0.042 | 0.032 -0.039 -0.054 |
| F16 | -0.036 0.011 -0.020 | -0.024 -0.013 -0.012 | 0.026 -0.059 0.036 | 0.147 -0.002 -0.174 | 0.074 0.000 -0.091 |
| F17 | -0.034 -0.010 -0.031 | 0.071 0.005 0.085 | -0.034 -0.001 -0.040 | 0.033 0.036 -0.052 | 0.010 0.008 -0.012 |
| F18 | 0.032 0.001 0.027 | 0.094 0.005 0.086 | -0.002 0.003 0.006 | 0.031 -0.046 -0.053 | 0.009 -0.010 -0.012 |
| F19 | -0.027 -0.016 -0.016 | -0.016 -0.042 -0.017 | 0.017 -0.156 0.019 | 0.050 0.000 0.047 | -0.100 0.001 -0.110 |
| F20 | -0.039 -0.031 -0.002 | -0.038 -0.048 0.028 | 0.010 -0.046 0.034 | -0.132 0.002 -0.151 | -0.080 0.000 -0.094 |
| F21 | -0.004 -0.008 0.017 | -0.090 -0.045 -0.075 | 0.013 -0.080 0.020 | 0.040 -0.004 -0.041 | 0.015 0.018 -0.032 |
| F22 | -0.017 -0.007 -0.011 | -0.080 -0.039 -0.053 | -0.036 -0.087 -0.019 | 0.043 -0.002 -0.049 | 0.017 -0.021 -0.033 |
| F23 | -0.026 0.030 0.023 | -0.131 -0.057 0.180 | 0.015 -0.194 -0.078 | 0.068 -0.001 0.068 | 0.168 0.000 0.177 |
| F24 | 0.009 0.007 -0.007 | 0.394 0.002 -0.276 | -0.138 -0.101 0.065 | 0.334 0.000 0.358 | -0.211 0.000 -0.227 |
| F25 | -0.052 -0.019 -0.035 | -0.045 -0.008 -0.061 | 0.046 -0.045 0.070 | 0.000 0.031 0.013 | -0.048 0.047 0.064 |
| F26 | -0.282 -0.010 -0.255 | -0.004 0.043 -0.002 | 0.182 0.108 0.174 | 0.019 0.003 -0.022 | -0.007 -0.016 0.024 |
| F27 | -0.026 -0.011 -0.011 | -0.019 -0.043 -0.024 | -0.054 -0.098 -0.030 | -0.034 0.098 0.053 | 0.031 -0.054 -0.039 |
| F28 | -0.039 -0.014 -0.010 | 0.018 -0.048 0.001 | 0.047 -0.096 0.056 | -0.032 -0.093 0.050 | 0.029 0.048 -0.034 |
| F29 | 0.009 -0.014 0.027 | 0.436 -0.088 0.373 | -0.159 -0.104 -0.122 | -0.277 0.002 0.301 | 0.197 -0.001 -0.224 |
| F30 | 0.000 0.044 -0.033 | -0.019 -0.002 -0.008 | 0.017 -0.007 0.009 | 0.110 0.001 0.122 | 0.234 0.000 0.269 |
| F31 | -0.032 -0.036 0.001 | -0.015 -0.024 -0.008 | 0.002 -0.006 0.022 | 0.101 -0.001 0.107 | -0.068 0.000 -0.064 |
| F32 | 0.002 -0.019 0.036 | -0.057 -0.032 -0.084 | -0.064 -0.041 -0.064 | 0.003 -0.030 0.012 | -0.042 -0.038 0.056 |
| F33 | 0.013 -0.011 0.041 | 0.010 0.026 0.010 | -0.140 0.026 -0.149 | -0.016 0.035 0.014 | -0.045 0.061 0.068 |
| Mg1 | 0.011 -0.007 0.024 | 0.012 -0.020 0.030 | -0.032 -0.048 -0.024 | 0.088 0.019 0.234 | 0.033 0.005 0.095 |
| Mg2 | -0.016 -0.036 0.015 | -0.013 0.004 -0.013 | -0.035 0.008 -0.031 | -0.019 -0.006 -0.073 | -0.076 -0.022 -0.245 |
| Mg3 | -0.035 -0.019 -0.007 | -0.013 -0.056 -0.008 | 0.011 -0.110 0.026 | 0.039 -0.006 -0.147 | -0.013 0.007 0.154 |
| In1 | -0.087 0.046 -0.038 | -0.027 0.047 0.026 | 0.073 0.058 0.084 | -0.015 0.006 0.098 | -0.005 0.002 0.044 |
| In2 | -0.079 -0.021 -0.031 | -0.063 -0.139 -0.024 | 0.040 -0.232 0.072 | -0.006 0.001 0.057 | 0.025 0.000 0.085 |
| In3 | -0.035 -0.043 0.027 | 0.108 -0.111 -0.006 | -0.103 -0.226 -0.030 | -0.027 0.001 -0.156 | -0.031 0.002 0.023 |

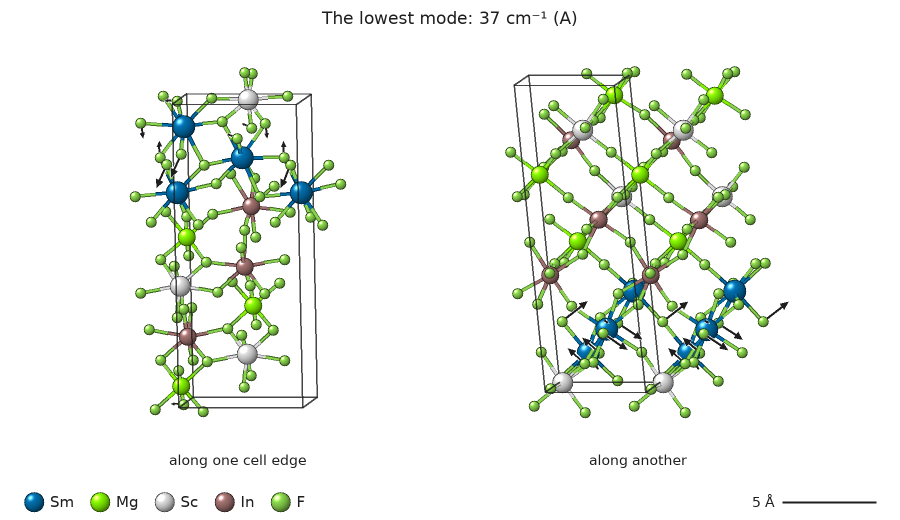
The lowest mode of ordering F2-67 (P1), at 37 cm⁻¹ (A). Its kinetic energy and motion: F 90%. The arrows give the atoms' displacements, much enlarged and seen along two edges of the cell. Those under 15% of the largest are left out.

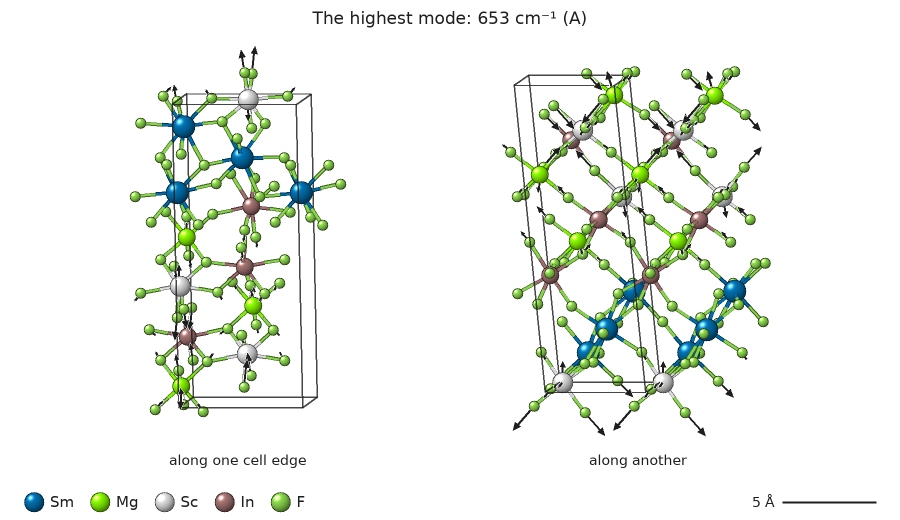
The highest mode of ordering F2-67 (P1), at 653 cm⁻¹ (A). Its kinetic energy and motion: F 73%, Sc 16%; stretches Sc–F. The arrows give the atoms' displacements, much enlarged and seen along two edges of the cell. Those under 15% of the largest are left out.

### Convergence and error bars

To test the settings, a mode was frozen in, by 0.03 Å for the atom that moves most, in both senses. The table has its normal coordinate Q in Å √amu, and the returned forces projected on it, in eV/(Å √amu). The frequency is 521.47 times the root of (F₋ − F₊)/2Q.

| Mode | k-mesh | Cutoff (eV) | Q | F₊ | F₋ | cm⁻¹ |
| --- | --- | --- | --- | --- | --- | --- |
| 37 cm⁻¹ (A) | 4×4×2 | 500 | 0.22135 | -0.001225 | 0.001111 | 37.88 |
| 37 cm⁻¹ (A) | 6×5×2 | 500 | 0.22135 | -0.001225 | 0.001112 | 37.88 |
| 37 cm⁻¹ (A) | 4×4×2 | 650 | 0.22135 | -0.001153 | 0.001230 | 38.25 |
| 653 cm⁻¹ (A) | 4×4×2 | 500 | 0.34763 | -0.543250 | 0.551041 | 654.22 |
| 653 cm⁻¹ (A) | 6×5×2 | 500 | 0.34763 | -0.543251 | 0.551040 | 654.22 |
| 653 cm⁻¹ (A) | 4×4×2 | 650 | 0.34763 | -0.543498 | 0.551009 | 654.28 |

So the mode at 37 cm⁻¹ (A) moves by 0.00 for the finer mesh, 0.37 for the higher cutoff, 0.52 for freezing the mode in place of single atoms and 0.21 for the noise in the force constants, which add in quadrature to ±0.7 cm⁻¹.

So the mode at 653 cm⁻¹ (A) moves by 0.00 for the finer mesh, 0.06 for the higher cutoff, 0.88 for freezing the mode in place of single atoms and 0.02 for the noise in the force constants, which add in quadrature to ±0.9 cm⁻¹.

The error bars are numerical, and rounded up. They leave out the functional's own error, which is usually the larger, and all effects of temperature.

### Against the learned potential

The search kept no frequencies for this cell, so they can't be compared.

```
Our DFT code, r²SCAN+rVV10, a relaxation of the cell and the atoms: 45 atoms (P1 at rest), 4×4×2 k-points, 500 eV, 10 s on one NVIDIA H100 GPU
Our DFT code, r²SCAN+rVV10, the forces and stress at rest: 45 atoms (P1 at rest), 4×4×2 k-points, 500 eV, 5 s on one NVIDIA H100 GPU
Our DFT code, r²SCAN+rVV10, the forces of a displaced cell: 45 atoms (P1 at rest), 4×4×2 k-points, 500 eV, 5 s (median of 270 runs) on one NVIDIA H100 GPU
Our DFT code, r²SCAN+rVV10, the forces of a frozen mode: 45 atoms (P1 at rest), 4×4×2 k-points, 500 eV, 4 s (median of 4 runs) on one NVIDIA H100 GPU
Our DFT code, r²SCAN+rVV10, the forces of a frozen mode: 45 atoms (P1 at rest), 6×5×2 k-points, 500 eV, 5 s (median of 4 runs) on one NVIDIA H100 GPU
Our DFT code, r²SCAN+rVV10, the forces of a frozen mode: 45 atoms (P1 at rest), 4×4×2 k-points, 650 eV, 5 s (median of 4 runs) on one NVIDIA H100 GPU
```

### Limits

Only Γ was calculated, so these modes say nothing of distortions that enlarge the cell. They are harmonic, at 0 K.

## Permittivity and Born charges: polymorph F2 of SmMgScInF11

Polymorph F2 of SmMgScInF11 has several orderings, and each that is calculated stands for those nearest to it. At 300 K, ordering F2-67 (P1) stands for 94% of the polymorph. Orderings that stand for the other 6% weren't taken further.

### The electrons' response

A steady field polarises the electrons while the nuclei stay where they are. Density-functional perturbation theory gives that response, local fields included, here in r²SCAN in our DFT code, starting from a mesh of 4×3×1 k-points. The cell is the one that was relaxed for the vibrations, in r²SCAN+rVV10, and the axes are its Cartesian ones. The gap in this run is 6.05 eV.

It printed the following, with the sites numbered from 0 in the order Sm1, Sm2, Sm3, Sc1, Sc2, Sc3, F1, F2, F3, F4, F5, F6, F7, F8, F9, F10, F11, F12, F13, F14, F15, F16, F17, F18, F19, F20, F21, F22, F23, F24, F25, F26, F27, F28, F29, F30, F31, F32, F33, Mg1, Mg2, Mg3, In1, In2, In3.

```
  ε∞ (high-frequency dielectric tensor):
        2.250614     0.002481    -0.001208
        0.002481     2.276594     0.004587
       -0.001208     0.004587     2.282888
  Born effective charges Z* (e; rows j = field, columns β = displacement):
    site 0:
         3.46919    0.07924    0.13738
         0.01824    4.08006    0.04911
         0.12779    0.11178    3.73170
    site 1:
         3.62667   -0.07056    0.10136
         0.03425    3.95698   -0.03279
         0.09522   -0.08747    3.77099
    site 2:
         3.82431   -0.05724   -0.16908
         0.00834    3.94350    0.07185
         0.09982    0.01754    3.69586
    site 3:
         3.74629    0.04372    0.17245
         0.05008    3.53890   -0.00281
        -0.18411   -0.03003    3.87489
    site 4:
         3.59947   -0.00158    0.03612
         0.00369    3.54016    0.01693
         0.13333    0.00658    3.74942
    site 5:
         3.68415    0.01107    0.01283
         0.01960    3.53537    0.01498
         0.15408    0.00550    3.75743
    site 6:
        -1.50092   -0.02220   -0.91196
        -0.01861   -0.75762    0.00361
        -0.76619   -0.00647   -1.57511
    site 7:
        -1.38469    0.01376   -0.56357
         0.00628   -0.76665    0.00570
        -0.57561    0.01306   -1.31855
    site 8:
        -1.01492   -0.03516    0.36256
        -0.01835   -1.57707   -0.11164
         0.34711   -0.11614   -1.06384
    site 9:
        -0.99682    0.00756    0.36698
         0.01882   -1.47275    0.05124
         0.31707   -0.00284   -1.10400
    site 10:
        -0.99578   -0.00783    0.38431
        -0.05382   -1.61263   -0.03938
         0.36963   -0.03586   -1.08352
    site 11:
        -0.95063    0.01715    0.24682
        -0.04776   -1.63449   -0.06828
         0.26215   -0.07462   -0.96987
    site 12:
        -1.53139    0.01344    0.95825
        -0.00388   -0.68469   -0.00655
         0.91769   -0.01239   -1.65753
    site 13:
        -1.50832    0.03552   -0.70058
         0.02824   -0.73467    0.01988
        -0.62340    0.01111   -1.31279
    site 14:
        -1.64222    0.00270   -0.85770
        -0.00338   -0.68917   -0.01078
        -0.81416   -0.00295   -1.51800
    site 15:
        -0.99362   -0.06143    0.34925
        -0.08489   -1.62335   -0.06478
         0.29690   -0.05858   -1.07597
    site 16:
        -1.02464   -0.03148    0.53013
         0.00717   -1.65451    0.06330
         0.41282    0.01517   -1.19242
    site 17:
        -1.47348    0.00680   -0.58176
         0.00111   -0.71797    0.00215
        -0.68085    0.00926   -1.28739
    site 18:
        -1.40149    0.05440   -0.56688
         0.06077   -0.75561    0.04660
        -0.60800    0.04516   -1.34402
    site 19:
        -0.87562    0.00118    0.20591
        -0.04083   -1.56768    0.00033
         0.24133   -0.06028   -0.95867
    site 20:
        -0.86599   -0.02344    0.20175
         0.02142   -1.57965   -0.01813
         0.23766    0.04156   -0.96736
    site 21:
        -1.25846    0.00962    0.58335
         0.00466   -0.74537   -0.00378
         0.52910    0.00476   -1.36721
    site 22:
        -0.97743    0.07398    0.25724
         0.06476   -1.47010   -0.01247
         0.29872   -0.03716   -1.03110
    site 23:
        -0.92690   -0.07888    0.24560
        -0.06932   -1.48462   -0.01674
         0.26572    0.04759   -1.02587
    site 24:
        -1.28963   -0.00130   -0.39558
         0.00360   -0.73577    0.00456
        -0.41187   -0.00274   -1.10517
    site 25:
        -1.25395   -0.00798   -0.57040
         0.00153   -0.69931   -0.00530
        -0.58157   -0.00262   -1.38592
    site 26:
        -0.95951    0.08171    0.27506
         0.03954   -1.46216   -0.07909
         0.30258   -0.13548   -0.99070
    site 27:
        -0.94598   -0.07312    0.28591
        -0.02844   -1.45333    0.05595
         0.29094    0.10686   -1.00092
    site 28:
        -1.23840   -0.00243   -0.36438
        -0.00026   -0.74003    0.00271
        -0.42526    0.00195   -1.13884
    site 29:
        -1.39189   -0.01235   -0.80912
        -0.00045   -0.69796   -0.00353
        -0.74777   -0.00771   -1.54442
    site 30:
        -0.89138   -0.05103    0.22509
        -0.01323   -1.57097   -0.04598
         0.23757    0.02297   -0.93147
    site 31:
        -1.03187   -0.07226    0.49007
        -0.00818   -1.61401    0.04601
         0.45477    0.05341   -1.13474
    site 32:
        -0.95645   -0.10299    0.26998
        -0.08797   -1.44746    0.02590
         0.30514    0.11709   -1.00837
    site 33:
        -0.95943    0.08580    0.26355
         0.07618   -1.45555   -0.03033
         0.30549   -0.12454   -0.99580
    site 34:
        -1.38019    0.00582    0.82823
         0.00033   -0.73874   -0.00880
         0.77082   -0.00433   -1.56039
    site 35:
        -1.57219   -0.01510   -0.96781
         0.00003   -0.66635   -0.00499
        -0.91926   -0.01407   -1.70490
    site 36:
        -1.50110    0.00909   -0.58624
         0.00466   -0.70679    0.00458
        -0.66764    0.00869   -1.27443
    site 37:
        -0.89104    0.02770    0.21584
        -0.00583   -1.57699    0.02820
         0.24034   -0.03644   -0.92585
    site 38:
        -0.92495   -0.02663    0.24624
         0.03453   -1.63157    0.03257
         0.26028    0.04826   -0.97574
    site 39:
         2.34530    0.04843   -0.05187
        -0.02741    1.97184    0.00357
        -0.01882    0.04423    2.31876
    site 40:
         2.29661    0.03345   -0.09064
        -0.00592    2.01506    0.00703
         0.01162    0.03697    2.22800
    site 41:
         2.37551    0.02708   -0.03202
        -0.00704    1.94458    0.00159
        -0.03346    0.02864    2.32380
    site 42:
         3.24094    0.04021    0.08515
        -0.02235    3.31102   -0.01360
        -0.17561    0.05707    3.39957
    site 43:
         3.10258    0.02919   -0.11463
         0.03231    3.43258    0.01183
         0.07270    0.00335    3.32045
    site 44:
         3.20027   -0.00367   -0.00319
         0.00780    3.45554    0.00956
        -0.12482   -0.00583    3.36000
  Z* charge neutrality: 1.735e-2 e pre-enforcement
  solved inside a basis spanned on kpoints, on 4×4×1 k-points, taken by the longest dipole's decay: ε∞ is read to err by 7.4e-3, Z* by 8.0e-2 e
```

From the change between its meshes, our DFT code puts the error of ε∞ at 0.0074 and that of the charges at 0.08 e.

The principal values of the electronic permittivity ε∞ are 2.250, 2.274 and 2.285, with a mean of 2.270. Their square roots, 1.500, 1.508 and 1.512, are the refractive indices well below the gap and above the vibrations.

The log of the vibrations tells of the 4f electrons.

### Born charges

A Born charge Z*(αβ) is the dipole along α that appears for each Å that the atom moves along β, which is also the force along β in a field along α. The charges have to sum to zero over the cell. Our DFT code's raw ones missed that by 0.017 e, which it took off itself. The printed tensors come to the following in e, for one atom of each site:

| Site | Atoms | Mean | Principal values of the symmetric part |
| --- | --- | --- | --- |
| Sm1 | 1 | 3.760 | 3.41 3.76 4.11 |
| Sm2 | 1 | 3.785 | 3.58 3.80 3.98 |
| Sm3 | 1 | 3.821 | 3.68 3.82 3.96 |
| Sc1 | 1 | 3.720 | 3.53 3.76 3.88 |
| Sc2 | 1 | 3.630 | 3.54 3.56 3.79 |
| Sc3 | 1 | 3.659 | 3.53 3.63 3.81 |
| F1 | 1 | -1.278 | -2.38 -0.76 -0.70 |
| F2 | 1 | -1.157 | -1.92 -0.78 -0.77 |
| F3 | 1 | -1.219 | -1.61 -1.38 -0.67 |
| F4 | 1 | -1.191 | -1.47 -1.40 -0.70 |
| F5 | 1 | -1.231 | -1.62 -1.42 -0.66 |
| F6 | 1 | -1.185 | -1.64 -1.21 -0.70 |
| F7 | 1 | -1.291 | -2.53 -0.68 -0.65 |
| F8 | 1 | -1.185 | -2.08 -0.75 -0.73 |
| F9 | 1 | -1.283 | -2.42 -0.74 -0.69 |
| F10 | 1 | -1.231 | -1.63 -1.36 -0.70 |
| F11 | 1 | -1.291 | -1.67 -1.57 -0.63 |
| F12 | 1 | -1.160 | -2.02 -0.74 -0.72 |
| F13 | 1 | -1.167 | -1.97 -0.79 -0.75 |
| F14 | 1 | -1.134 | -1.57 -1.14 -0.69 |
| F15 | 1 | -1.138 | -1.58 -1.14 -0.69 |
| F16 | 1 | -1.124 | -1.87 -0.76 -0.74 |
| F17 | 1 | -1.160 | -1.49 -1.26 -0.72 |
| F18 | 1 | -1.146 | -1.50 -1.22 -0.71 |
| F19 | 1 | -1.044 | -1.61 -0.78 -0.74 |
| F20 | 1 | -1.113 | -1.90 -0.74 -0.70 |
| F21 | 1 | -1.137 | -1.52 -1.21 -0.68 |
| F22 | 1 | -1.133 | -1.49 -1.22 -0.68 |
| F23 | 1 | -1.039 | -1.59 -0.79 -0.74 |
| F24 | 1 | -1.211 | -2.25 -0.70 -0.69 |
| F25 | 1 | -1.131 | -1.57 -1.14 -0.68 |
| F26 | 1 | -1.260 | -1.66 -1.52 -0.61 |
| F27 | 1 | -1.137 | -1.51 -1.21 -0.69 |
| F28 | 1 | -1.137 | -1.51 -1.21 -0.69 |
| F29 | 1 | -1.226 | -2.27 -0.74 -0.67 |
| F30 | 1 | -1.314 | -2.58 -0.69 -0.67 |
| F31 | 1 | -1.161 | -2.02 -0.75 -0.71 |
| F32 | 1 | -1.131 | -1.58 -1.14 -0.68 |
| F33 | 1 | -1.177 | -1.63 -1.20 -0.69 |
| Mg1 | 1 | 2.212 | 1.97 2.30 2.37 |
| Mg2 | 1 | 2.180 | 2.01 2.21 2.31 |
| Mg3 | 1 | 2.215 | 1.94 2.31 2.39 |
| In1 | 1 | 3.317 | 3.23 3.31 3.41 |
| In2 | 1 | 3.285 | 3.10 3.32 3.44 |
| In3 | 1 | 3.339 | 3.18 3.38 3.46 |

The mean Born charges are +3.79 on Sm (nominally +3), +3.67 on Sc (nominally +3), -1.18 on F (nominally -1), +2.20 on Mg (nominally +2) and +3.31 on In (nominally +3). A Born charge differs from the ion's own charge because electrons shift along the bonds as their lengths change. The nominal charges are only those assumed for the formula, and needn't be the ions' own.

### The lattice's part

In a slow field the ions move too, along the modes that were calculated for the vibrations at Γ. A mode with the mass-weighted eigenvector e has the dipole p(α) = Σ Z*(αβ) e(β)/√m, summed over the atoms, and adds 4π(e²/4πε₀) p(α) p(β)/(V ω²) to the permittivity, where e²/4πε₀ = 14.400 eV Å.

For the mode that adds most, at 37 cm⁻¹ (A), |p|² is 0.02697 e²/amu, ω² is 0.00513 eV/Å²/amu and V is 606.07 Å³. So it adds 4π × 14.400 × 0.02697/(606.07 × 0.00513) = 1.568 to the trace, or 0.523 to the mean. All the real modes that carry a dipole follow.

| cm⁻¹ | Symmetry | Dipole p (e/√amu) | Δε xx | yy | zz | yz | xz | xy | Mean |
| --- | --- | --- | --- | --- | --- | --- | --- | --- | --- |
| 37.4 | A | -0.1132 0.1050 0.0560 | 0.745 | 0.641 | 0.182 | 0.342 | -0.368 | -0.691 | 0.523 |
| 49.4 | A | -0.0428 0.0094 -0.0502 | 0.061 | 0.003 | 0.084 | -0.016 | 0.071 | -0.013 | 0.049 |
| 50.9 | A | -0.0361 0.0643 0.0362 | 0.041 | 0.130 | 0.041 | 0.073 | -0.041 | -0.073 | 0.071 |
| 54.0 | A | -0.0471 0.0537 0.0384 | 0.062 | 0.080 | 0.041 | 0.057 | -0.050 | -0.070 | 0.061 |
| 57.4 | A | -0.1275 0.0221 0.0727 | 0.401 | 0.012 | 0.130 | 0.040 | -0.228 | -0.069 | 0.181 |
| 62.9 | A | 0.0147 0.0249 0.0402 | 0.004 | 0.013 | 0.033 | 0.021 | 0.012 | 0.008 | 0.017 |
| 72.4 | A | -0.0167 -0.0244 -0.0126 | 0.004 | 0.009 | 0.002 | 0.005 | 0.003 | 0.006 | 0.005 |
| 77.3 | A | -0.0043 -0.0316 -0.0572 | 0.000 | 0.014 | 0.044 | 0.025 | 0.003 | 0.002 | 0.019 |
| 81.0 | A | -0.0346 -0.0464 -0.0023 | 0.015 | 0.027 | 0.000 | 0.001 | 0.001 | 0.020 | 0.014 |
| 82.5 | A | -0.0074 -0.0321 -0.0231 | 0.001 | 0.012 | 0.006 | 0.009 | 0.002 | 0.003 | 0.006 |
| 85.7 | A | -0.1277 -0.0300 0.0929 | 0.180 | 0.010 | 0.095 | -0.031 | -0.131 | 0.042 | 0.095 |
| 87.8 | A | 0.0333 0.0414 -0.0090 | 0.012 | 0.018 | 0.001 | -0.004 | -0.003 | 0.014 | 0.010 |
| 89.1 | A | -0.0968 -0.1242 0.0841 | 0.096 | 0.158 | 0.072 | -0.107 | -0.083 | 0.123 | 0.109 |
| 92.4 | A | -0.0193 0.0603 -0.0101 | 0.004 | 0.035 | 0.001 | -0.006 | 0.002 | -0.011 | 0.013 |
| 98.2 | A | -0.1602 0.0867 0.1744 | 0.216 | 0.063 | 0.256 | 0.127 | -0.235 | -0.117 | 0.178 |
| 103.4 | A | -0.0003 0.0378 -0.0018 | 0.000 | 0.011 | 0.000 | -0.001 | 0.000 | 0.000 | 0.004 |
| 104.4 | A | -0.0162 -0.0909 0.1022 | 0.002 | 0.062 | 0.078 | -0.069 | -0.012 | 0.011 | 0.047 |
| 108.2 | A | -0.1153 -0.0018 0.0460 | 0.092 | 0.000 | 0.015 | -0.001 | -0.037 | 0.001 | 0.036 |
| 112.5 | A | 0.0168 0.0928 0.0223 | 0.002 | 0.055 | 0.003 | 0.013 | 0.002 | 0.010 | 0.020 |
| 114.9 | A | 0.0881 0.2592 -0.1287 | 0.048 | 0.413 | 0.102 | -0.205 | -0.070 | 0.140 | 0.187 |
| 116.2 | A | -0.0067 0.3308 0.0112 | 0.000 | 0.657 | 0.001 | 0.022 | 0.000 | -0.013 | 0.219 |
| 119.8 | A | -0.0941 -0.0050 0.1329 | 0.050 | 0.000 | 0.100 | -0.004 | -0.071 | 0.003 | 0.050 |
| 120.6 | A | -0.1188 0.0005 0.1166 | 0.079 | 0.000 | 0.076 | 0.000 | -0.077 | 0.000 | 0.052 |
| 123.1 | A | 0.0735 -0.0300 0.0329 | 0.029 | 0.005 | 0.006 | -0.005 | 0.013 | -0.012 | 0.013 |
| 128.2 | A | -0.0763 -0.0164 0.0566 | 0.029 | 0.001 | 0.016 | -0.005 | -0.021 | 0.006 | 0.015 |
| 129.2 | A | -0.0351 0.0294 -0.0324 | 0.006 | 0.004 | 0.005 | -0.005 | 0.006 | -0.005 | 0.005 |
| 132.4 | A | 0.1150 -0.0451 -0.0899 | 0.061 | 0.009 | 0.037 | 0.019 | -0.048 | -0.024 | 0.036 |
| 133.3 | A | 0.0187 0.0425 -0.0278 | 0.002 | 0.008 | 0.004 | -0.005 | -0.002 | 0.004 | 0.004 |
| 136.6 | A | -0.0634 0.2467 -0.0182 | 0.017 | 0.265 | 0.001 | -0.020 | 0.005 | -0.068 | 0.095 |
| 139.5 | A | 0.1803 0.2538 -0.1514 | 0.136 | 0.269 | 0.096 | -0.160 | -0.114 | 0.191 | 0.167 |
| 144.7 | A | 0.0595 -0.0567 -0.0110 | 0.014 | 0.012 | 0.000 | 0.002 | -0.003 | -0.013 | 0.009 |
| 145.6 | A | 0.1334 0.0142 -0.1331 | 0.068 | 0.001 | 0.068 | -0.007 | -0.068 | 0.007 | 0.046 |
| 146.7 | A | -0.1861 0.0884 0.2428 | 0.131 | 0.029 | 0.222 | 0.081 | -0.170 | -0.062 | 0.128 |
| 152.4 | A | -0.0213 -0.0134 0.0603 | 0.002 | 0.001 | 0.013 | -0.003 | -0.004 | 0.001 | 0.005 |
| 153.5 | A | -0.1837 0.0650 0.2365 | 0.116 | 0.015 | 0.193 | 0.053 | -0.150 | -0.041 | 0.108 |
| 155.9 | A | -0.1129 -0.0017 -0.0357 | 0.043 | 0.000 | 0.004 | 0.000 | 0.013 | 0.001 | 0.016 |
| 157.3 | A | 0.1755 0.3880 -0.2031 | 0.101 | 0.494 | 0.135 | -0.259 | -0.117 | 0.223 | 0.243 |
| 161.5 | A | 0.1457 -0.1558 -0.3056 | 0.066 | 0.076 | 0.291 | 0.148 | -0.139 | -0.071 | 0.144 |
| 170.1 | A | -0.0539 0.4559 0.1167 | 0.008 | 0.583 | 0.038 | 0.149 | -0.018 | -0.069 | 0.210 |
| 171.5 | A | -0.0889 -0.4221 -0.0124 | 0.022 | 0.492 | 0.000 | 0.014 | 0.003 | 0.104 | 0.171 |
| 174.8 | A | 0.0563 -0.0444 -0.0482 | 0.008 | 0.005 | 0.006 | 0.006 | -0.007 | -0.007 | 0.007 |
| 176.6 | A | -0.0527 0.3679 -0.0345 | 0.007 | 0.352 | 0.003 | -0.033 | 0.005 | -0.050 | 0.121 |
| 178.8 | A | -0.0194 0.0975 0.2032 | 0.001 | 0.024 | 0.105 | 0.050 | -0.010 | -0.005 | 0.043 |
| 185.6 | A | -0.0927 -0.0433 -0.1260 | 0.020 | 0.004 | 0.037 | 0.013 | 0.028 | 0.009 | 0.021 |
| 190.4 | A | -0.1115 -0.0768 -0.1674 | 0.028 | 0.013 | 0.063 | 0.029 | 0.042 | 0.019 | 0.035 |
| 190.7 | A | 0.0519 0.0887 -0.0587 | 0.006 | 0.018 | 0.008 | -0.012 | -0.007 | 0.010 | 0.010 |
| 193.4 | A | -0.2135 0.2702 -0.0151 | 0.099 | 0.158 | 0.000 | -0.009 | 0.007 | -0.125 | 0.086 |
| 199.5 | A | -0.1722 0.0087 -0.0132 | 0.060 | 0.000 | 0.000 | 0.000 | 0.005 | -0.003 | 0.020 |
| 202.9 | A | 0.1947 0.2705 0.0057 | 0.075 | 0.144 | 0.000 | 0.003 | 0.002 | 0.104 | 0.073 |
| 205.0 | A | 0.1720 -0.3601 0.0043 | 0.057 | 0.251 | 0.000 | -0.003 | 0.001 | -0.120 | 0.103 |
| 207.4 | A | 0.0038 -0.0627 -0.0013 | 0.000 | 0.007 | 0.000 | 0.000 | 0.000 | 0.000 | 0.002 |
| 211.3 | A | -0.1001 -0.0530 -0.0830 | 0.018 | 0.005 | 0.013 | 0.008 | 0.015 | 0.010 | 0.012 |
| 213.1 | A | 0.2363 -0.1063 0.0204 | 0.100 | 0.020 | 0.001 | -0.004 | 0.009 | -0.045 | 0.040 |
| 215.4 | A | -0.1197 0.0738 -0.1255 | 0.025 | 0.010 | 0.028 | -0.016 | 0.026 | -0.015 | 0.021 |
| 218.2 | A | -0.0152 -0.1523 0.0753 | 0.000 | 0.040 | 0.010 | -0.020 | -0.002 | 0.004 | 0.017 |
| 222.5 | A | -0.0807 -0.0525 -0.0069 | 0.011 | 0.005 | 0.000 | 0.001 | 0.001 | 0.007 | 0.005 |
| 224.0 | A | -0.1092 0.2461 -0.2312 | 0.019 | 0.098 | 0.087 | -0.092 | 0.041 | -0.044 | 0.068 |
| 224.0 | A | 0.1342 -0.0155 0.0531 | 0.029 | 0.000 | 0.005 | -0.001 | 0.012 | -0.003 | 0.011 |
| 226.7 | A | -0.1404 -0.0434 -0.1414 | 0.031 | 0.003 | 0.032 | 0.010 | 0.031 | 0.010 | 0.022 |
| 229.8 | A | 0.2386 0.0313 -0.0076 | 0.087 | 0.002 | 0.000 | 0.000 | -0.003 | 0.011 | 0.030 |
| 234.5 | A | -0.0046 -0.0534 0.4104 | 0.000 | 0.004 | 0.249 | -0.032 | -0.003 | 0.000 | 0.084 |
| 239.8 | A | -0.0736 -0.0812 0.3509 | 0.008 | 0.009 | 0.174 | -0.040 | -0.036 | 0.008 | 0.064 |
| 247.3 | A | 0.1997 -0.0056 0.2865 | 0.053 | 0.000 | 0.109 | -0.002 | 0.076 | -0.001 | 0.054 |
| 248.5 | A | -0.0323 0.1834 0.0350 | 0.001 | 0.044 | 0.002 | 0.008 | -0.001 | -0.008 | 0.016 |
| 251.1 | A | 0.2845 -0.0801 0.3167 | 0.104 | 0.008 | 0.129 | -0.033 | 0.116 | -0.029 | 0.081 |
| 255.6 | A | -0.2550 0.0224 -0.1957 | 0.081 | 0.001 | 0.048 | -0.005 | 0.062 | -0.007 | 0.043 |
| 261.5 | A | -0.1472 -0.0817 0.0720 | 0.026 | 0.008 | 0.006 | -0.007 | -0.013 | 0.014 | 0.013 |
| 263.1 | A | 0.0871 0.0877 0.2673 | 0.009 | 0.009 | 0.084 | 0.028 | 0.027 | 0.009 | 0.034 |
| 266.0 | A | -0.0043 -0.0338 -0.1350 | 0.000 | 0.001 | 0.021 | 0.005 | 0.001 | 0.000 | 0.007 |
| 268.1 | A | 0.0522 0.0346 0.1378 | 0.003 | 0.001 | 0.021 | 0.005 | 0.008 | 0.002 | 0.009 |
| 270.7 | A | 0.1985 0.2295 -0.0770 | 0.044 | 0.058 | 0.007 | -0.020 | -0.017 | 0.050 | 0.036 |
| 273.9 | A | 0.1153 -0.0699 -0.0424 | 0.014 | 0.005 | 0.002 | 0.003 | -0.005 | -0.009 | 0.007 |
| 279.1 | A | 0.2258 0.1660 -0.1335 | 0.053 | 0.029 | 0.019 | -0.023 | -0.031 | 0.039 | 0.033 |
| 282.2 | A | 0.0355 0.0640 0.1581 | 0.001 | 0.004 | 0.025 | 0.010 | 0.006 | 0.002 | 0.010 |
| 285.3 | A | 0.0020 -0.0424 -0.0573 | 0.000 | 0.002 | 0.003 | 0.002 | 0.000 | 0.000 | 0.002 |
| 293.5 | A | 0.1142 -0.0464 -0.2451 | 0.012 | 0.002 | 0.057 | 0.011 | -0.026 | -0.005 | 0.024 |
| 297.5 | A | -0.2862 -0.4056 -0.0160 | 0.075 | 0.151 | 0.000 | 0.006 | 0.004 | 0.106 | 0.075 |
| 302.2 | A | 0.1432 -0.0228 0.0081 | 0.018 | 0.000 | 0.000 | 0.000 | 0.001 | -0.003 | 0.006 |
| 304.1 | A | 0.5163 -0.2376 -0.4367 | 0.234 | 0.050 | 0.167 | 0.091 | -0.198 | -0.108 | 0.150 |
| 309.4 | A | 0.0169 0.0680 -0.1048 | 0.000 | 0.004 | 0.009 | -0.006 | -0.001 | 0.001 | 0.004 |
| 320.8 | A | 0.1057 0.1843 -0.0935 | 0.009 | 0.027 | 0.007 | -0.014 | -0.008 | 0.015 | 0.014 |
| 323.8 | A | 0.4715 -0.1516 -0.3079 | 0.172 | 0.018 | 0.073 | 0.036 | -0.112 | -0.055 | 0.088 |
| 326.3 | A | -0.1032 0.1279 -0.1562 | 0.008 | 0.012 | 0.019 | -0.015 | 0.012 | -0.010 | 0.013 |
| 329.4 | A | -0.1047 0.2269 0.1462 | 0.008 | 0.039 | 0.016 | 0.025 | -0.011 | -0.018 | 0.021 |
| 332.0 | A | -0.3989 0.1219 0.3705 | 0.117 | 0.011 | 0.101 | 0.033 | -0.109 | -0.036 | 0.076 |
| 332.8 | A | -0.1459 -0.3695 -0.0370 | 0.016 | 0.100 | 0.001 | 0.010 | 0.004 | 0.040 | 0.039 |
| 344.2 | A | -0.2484 -0.5100 0.2256 | 0.042 | 0.178 | 0.035 | -0.079 | -0.038 | 0.087 | 0.085 |
| 354.2 | A | 0.1645 0.8826 -0.1088 | 0.018 | 0.504 | 0.008 | -0.062 | -0.012 | 0.094 | 0.176 |
| 356.6 | A | 0.1368 0.2260 -0.2841 | 0.012 | 0.033 | 0.052 | -0.041 | -0.025 | 0.020 | 0.032 |
| 357.5 | A | 0.1649 -0.0659 -0.0425 | 0.017 | 0.003 | 0.001 | 0.002 | -0.004 | -0.007 | 0.007 |
| 362.0 | A | -0.1640 -0.5346 0.1010 | 0.017 | 0.177 | 0.006 | -0.033 | -0.010 | 0.054 | 0.067 |
| 365.8 | A | -0.0334 0.2494 0.0208 | 0.001 | 0.038 | 0.000 | 0.003 | 0.000 | -0.005 | 0.013 |
| 371.3 | A | 0.1843 -0.4944 -0.0761 | 0.020 | 0.144 | 0.003 | 0.022 | -0.008 | -0.054 | 0.056 |
| 374.0 | A | -0.0886 -0.3026 0.2717 | 0.005 | 0.053 | 0.043 | -0.048 | -0.014 | 0.016 | 0.034 |
| 375.5 | A | -0.2576 0.3453 0.3174 | 0.038 | 0.069 | 0.058 | 0.063 | -0.047 | -0.051 | 0.055 |
| 376.9 | A | 0.2677 -0.4465 -0.3803 | 0.041 | 0.114 | 0.083 | 0.097 | -0.058 | -0.068 | 0.079 |
| 379.0 | A | -0.3336 -0.0407 0.1181 | 0.063 | 0.001 | 0.008 | -0.003 | -0.022 | 0.008 | 0.024 |
| 384.3 | A | -0.1105 0.0500 -0.1919 | 0.007 | 0.001 | 0.020 | -0.005 | 0.012 | -0.003 | 0.009 |
| 392.3 | A | -0.1414 -0.0041 0.4692 | 0.011 | 0.000 | 0.116 | -0.001 | -0.035 | 0.000 | 0.042 |
| 397.4 | A | -0.1070 0.0191 -0.2691 | 0.006 | 0.000 | 0.037 | -0.003 | 0.015 | -0.001 | 0.014 |
| 398.1 | A | -0.0138 0.3610 0.1552 | 0.000 | 0.067 | 0.012 | 0.029 | -0.001 | -0.003 | 0.026 |
| 402.4 | A | -0.0515 -0.0139 0.2115 | 0.001 | 0.000 | 0.022 | -0.001 | -0.005 | 0.000 | 0.008 |
| 410.9 | A | -0.0367 -0.0420 -0.1805 | 0.001 | 0.001 | 0.016 | 0.004 | 0.003 | 0.001 | 0.006 |
| 417.9 | A | -0.1206 0.1456 -0.0092 | 0.007 | 0.010 | 0.000 | -0.001 | 0.001 | -0.008 | 0.006 |
| 428.3 | A | 0.2042 0.0147 -0.2793 | 0.018 | 0.000 | 0.035 | -0.002 | -0.025 | 0.001 | 0.018 |
| 433.6 | A | 0.0213 0.1014 0.0077 | 0.000 | 0.004 | 0.000 | 0.000 | 0.000 | 0.001 | 0.002 |
| 436.5 | A | 0.1227 0.1790 0.0611 | 0.006 | 0.014 | 0.002 | 0.005 | 0.003 | 0.009 | 0.007 |
| 438.2 | A | 0.0212 0.0955 -0.0995 | 0.000 | 0.004 | 0.004 | -0.004 | -0.001 | 0.001 | 0.003 |
| 446.1 | A | 0.0039 0.3269 -0.2344 | 0.000 | 0.044 | 0.022 | -0.031 | 0.000 | 0.001 | 0.022 |
| 452.0 | A | 0.0556 0.1069 0.0157 | 0.001 | 0.005 | 0.000 | 0.001 | 0.000 | 0.002 | 0.002 |
| 458.7 | A | 0.0120 0.0954 0.1723 | 0.000 | 0.004 | 0.011 | 0.006 | 0.001 | 0.000 | 0.005 |
| 467.3 | A | -0.0803 0.1121 0.3023 | 0.002 | 0.005 | 0.034 | 0.013 | -0.009 | -0.003 | 0.014 |
| 470.2 | A | -0.0037 -0.0699 -0.1674 | 0.000 | 0.002 | 0.010 | 0.004 | 0.000 | 0.000 | 0.004 |
| 472.6 | A | -0.6022 0.0525 0.0525 | 0.132 | 0.001 | 0.001 | 0.001 | -0.011 | -0.011 | 0.045 |
| 478.9 | A | 0.4262 0.0725 -0.0766 | 0.064 | 0.002 | 0.002 | -0.002 | -0.012 | 0.011 | 0.023 |
| 480.4 | A | -0.0324 -0.0058 0.0200 | 0.000 | 0.000 | 0.000 | 0.000 | 0.000 | 0.000 | 0.000 |
| 490.0 | A | 0.1137 0.0053 -0.2923 | 0.004 | 0.000 | 0.029 | -0.001 | -0.011 | 0.000 | 0.011 |
| 494.9 | A | 0.0280 0.0153 0.3586 | 0.000 | 0.000 | 0.043 | 0.002 | 0.003 | 0.000 | 0.014 |
| 500.4 | A | -0.4361 -0.0231 -0.2444 | 0.062 | 0.000 | 0.019 | 0.002 | 0.035 | 0.003 | 0.027 |
| 507.5 | A | -1.0019 -0.0082 -0.8856 | 0.316 | 0.000 | 0.247 | 0.002 | 0.280 | 0.003 | 0.188 |
| 513.0 | A | -0.3620 0.0300 -0.4979 | 0.040 | 0.000 | 0.077 | -0.005 | 0.056 | -0.003 | 0.039 |
| 534.6 | A | 0.3426 0.0312 0.2144 | 0.033 | 0.000 | 0.013 | 0.002 | 0.021 | 0.003 | 0.016 |
| 558.0 | A | 0.0861 -0.0424 0.1524 | 0.002 | 0.000 | 0.006 | -0.002 | 0.003 | -0.001 | 0.003 |
| 561.8 | A | 0.0198 -0.0338 0.0715 | 0.000 | 0.000 | 0.001 | -0.001 | 0.000 | 0.000 | 0.001 |
| 571.3 | A | -0.1608 0.0126 -0.1008 | 0.006 | 0.000 | 0.003 | 0.000 | 0.004 | -0.001 | 0.003 |
| 577.4 | A | 0.0458 0.0033 0.0109 | 0.001 | 0.000 | 0.000 | 0.000 | 0.000 | 0.000 | 0.000 |
| 582.7 | A | 0.0158 0.0151 -0.1221 | 0.000 | 0.000 | 0.004 | 0.000 | 0.000 | 0.000 | 0.001 |
| 591.4 | A | -0.2178 0.0100 0.1341 | 0.011 | 0.000 | 0.004 | 0.000 | -0.007 | -0.001 | 0.005 |
| 596.5 | A | -0.7138 0.0142 -0.2467 | 0.116 | 0.000 | 0.014 | -0.001 | 0.040 | -0.002 | 0.043 |
| 604.0 | A | -0.1153 -0.0195 -0.7141 | 0.003 | 0.000 | 0.113 | 0.003 | 0.018 | 0.000 | 0.039 |
| 639.1 | A | 0.0925 -0.0081 -0.3564 | 0.002 | 0.000 | 0.025 | 0.001 | -0.007 | 0.000 | 0.009 |
| 653.3 | A | 0.0259 -0.0053 -0.0651 | 0.000 | 0.000 | 0.001 | 0.000 | 0.000 | 0.000 | 0.000 |

With ε∞, the static permittivity is:

```
 8.093  -0.641  -2.057
-0.641  10.197   0.238
-2.057   0.238   7.763
```

Its principal values are 5.85, 9.46 and 10.74, with a mean of 8.68, of which the lattice gives 74%. It is the value at fixed cell shape, harmonic and at 0 K.

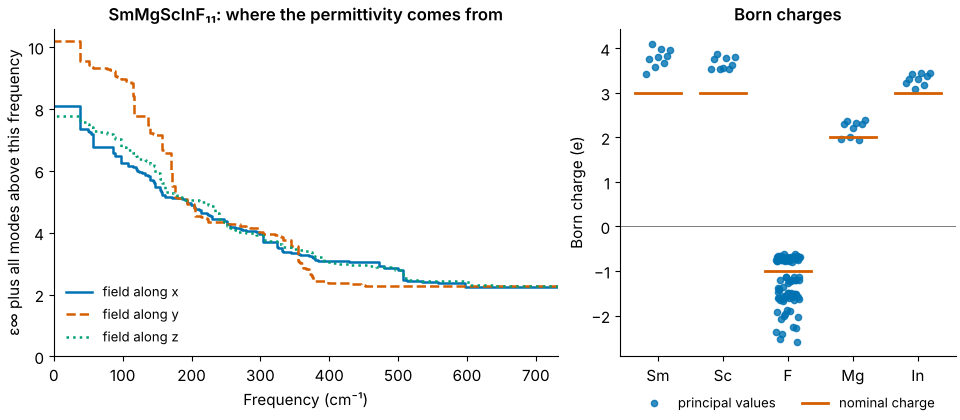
Left: the diagonal entries of the permittivity of ordering F2-67 (P1), as ε∞ plus what each real polar mode adds, summed from the highest mode down, so that they reach the static values at zero frequency. Right: the three principal values of the Born charge of each site, by element.

### Longitudinal modes

A long longitudinal wave of polarisation carries its own field, which stiffens it. For a wave along the unit vector q, the dynamical matrix gains 4π(e²/4πε₀) (q·p)(q·p)′/(V q·ε∞·q) between any two polar modes. The table has the polar modes' frequencies in cm⁻¹, in order, without that field and for waves along each axis. A row needn't be one mode throughout, since the field mixes them.

| No field | q along x | q along y | q along z |
| --- | --- | --- | --- |
| 37.4 | 39.0 | 38.5 | 37.8 |
| 49.4 | 49.6 | 49.4 | 49.6 |
| 50.9 | 51.0 | 51.2 | 51.0 |
| 54.0 | 54.2 | 54.3 | 54.1 |
| 57.4 | 59.1 | 57.5 | 57.9 |
| 62.9 | 62.9 | 62.9 | 63.0 |
| 72.4 | 72.4 | 72.4 | 72.4 |
| 77.3 | 77.3 | 77.4 | 77.5 |
| 81.0 | 81.1 | 81.1 | 81.0 |
| 82.5 | 82.5 | 82.5 | 82.5 |
| 85.7 | 86.5 | 85.8 | 86.2 |
| 87.8 | 87.9 | 87.9 | 87.8 |
| 89.1 | 89.8 | 89.6 | 89.5 |
| 92.4 | 92.5 | 92.6 | 92.4 |
| 98.2 | 99.7 | 98.5 | 99.7 |
| 103.4 | 103.4 | 103.5 | 103.4 |
| 104.4 | 104.5 | 104.7 | 105.0 |
| 108.2 | 108.9 | 108.2 | 108.3 |
| 112.5 | 112.5 | 112.6 | 112.6 |
| 114.9 | 115.3 | 115.4 | 115.5 |
| 116.2 | 116.2 | 119.8 | 116.3 |
| 119.8 | 120.0 | 120.6 | 120.1 |
| 120.6 | 121.3 | 121.0 | 121.6 |
| 123.1 | 123.5 | 123.2 | 123.2 |
| 128.2 | 128.5 | 128.2 | 128.4 |
| 129.2 | 129.2 | 129.2 | 129.2 |
| 132.4 | 132.9 | 132.4 | 132.6 |
| 133.3 | 133.3 | 133.3 | 133.3 |
| 136.6 | 136.7 | 137.5 | 136.6 |
| 139.5 | 140.6 | 141.7 | 140.1 |
| 144.7 | 144.8 | 144.9 | 144.7 |
| 145.6 | 145.9 | 145.6 | 145.7 |
| 146.7 | 148.4 | 146.9 | 148.4 |
| 152.4 | 152.4 | 152.4 | 152.5 |
| 153.5 | 154.5 | 153.6 | 154.9 |
| 155.9 | 156.3 | 155.9 | 155.9 |
| 157.3 | 159.2 | 159.6 | 158.5 |
| 161.5 | 163.4 | 162.1 | 166.6 |
| 170.1 | 170.3 | 170.8 | 171.2 |
| 171.5 | 171.9 | 174.6 | 171.5 |
| 174.8 | 174.9 | 175.0 | 174.9 |
| 176.6 | 176.7 | 178.7 | 176.6 |
| 178.8 | 178.8 | 185.4 | 180.8 |
| 185.6 | 185.9 | 187.1 | 186.4 |
| 190.4 | 190.5 | 190.5 | 190.6 |
| 190.7 | 190.8 | 191.0 | 192.1 |
| 193.4 | 194.7 | 196.9 | 193.4 |
| 199.5 | 200.2 | 199.5 | 199.5 |
| 202.9 | 203.7 | 203.7 | 202.9 |
| 205.0 | 206.4 | 207.3 | 205.0 |
| 207.4 | 207.4 | 211.1 | 207.4 |
| 211.3 | 211.5 | 212.4 | 211.5 |
| 213.1 | 214.6 | 214.9 | 213.1 |
| 215.4 | 216.6 | 216.4 | 215.8 |
| 218.2 | 218.3 | 220.4 | 218.4 |
| 222.5 | 222.7 | 222.6 | 222.5 |
| 224.0 | 224.0 | 224.0 | 224.0 |
| 224.0 | 224.8 | 226.6 | 224.9 |
| 226.7 | 227.3 | 229.7 | 227.2 |
| 229.8 | 232.5 | 232.2 | 229.8 |
| 234.5 | 234.5 | 235.1 | 236.7 |
| 239.8 | 239.9 | 240.3 | 243.0 |
| 247.3 | 248.0 | 247.3 | 248.4 |
| 248.5 | 248.5 | 250.0 | 248.9 |
| 251.1 | 252.9 | 251.8 | 254.1 |
| 255.6 | 258.2 | 255.6 | 258.3 |
| 261.5 | 262.3 | 261.7 | 261.6 |
| 263.1 | 263.7 | 263.4 | 265.2 |
| 266.0 | 266.0 | 266.0 | 267.2 |
| 268.1 | 268.2 | 268.2 | 270.1 |
| 270.7 | 271.8 | 272.3 | 272.1 |
| 273.9 | 274.4 | 274.2 | 274.1 |
| 279.1 | 280.7 | 279.9 | 279.7 |
| 282.2 | 282.3 | 282.4 | 283.3 |
| 285.3 | 285.3 | 285.3 | 285.4 |
| 293.5 | 293.7 | 293.5 | 295.1 |
| 297.5 | 298.6 | 300.4 | 297.6 |
| 302.2 | 302.3 | 302.2 | 302.2 |
| 304.1 | 309.4 | 305.9 | 308.6 |
| 309.4 | 311.0 | 309.6 | 311.1 |
| 320.8 | 321.0 | 321.3 | 321.0 |
| 323.8 | 326.1 | 324.1 | 325.3 |
| 326.3 | 327.8 | 326.5 | 327.2 |
| 329.4 | 329.6 | 329.8 | 329.7 |
| 332.0 | 332.7 | 332.0 | 332.8 |
| 332.8 | 340.1 | 334.7 | 337.8 |
| 344.2 | 348.4 | 346.2 | 346.3 |
| 354.2 | 355.0 | 356.4 | 354.4 |
| 356.6 | 357.0 | 357.5 | 357.5 |
| 357.5 | 359.3 | 359.7 | 359.0 |
| 362.0 | 363.5 | 365.2 | 362.4 |
| 365.8 | 365.8 | 368.3 | 365.8 |
| 371.3 | 371.9 | 373.1 | 371.3 |
| 374.0 | 374.1 | 374.8 | 374.4 |
| 375.5 | 376.1 | 376.3 | 376.1 |
| 376.9 | 377.9 | 379.0 | 378.8 |
| 379.0 | 383.9 | 384.3 | 382.0 |
| 384.3 | 389.5 | 392.3 | 385.8 |
| 392.3 | 394.9 | 395.9 | 395.8 |
| 397.4 | 398.1 | 397.4 | 398.0 |
| 398.1 | 399.2 | 402.4 | 401.3 |
| 402.4 | 402.7 | 410.9 | 408.6 |
| 410.9 | 411.0 | 417.3 | 416.2 |
| 417.9 | 418.4 | 428.3 | 417.9 |
| 428.3 | 429.6 | 432.5 | 432.1 |
| 433.6 | 433.7 | 434.9 | 433.6 |
| 436.5 | 436.9 | 437.9 | 436.6 |
| 438.2 | 438.2 | 442.3 | 438.7 |
| 446.1 | 446.1 | 451.7 | 448.2 |
| 452.0 | 452.0 | 458.3 | 452.0 |
| 458.7 | 458.7 | 466.6 | 459.4 |
| 467.3 | 467.4 | 469.9 | 468.9 |
| 470.2 | 470.2 | 472.5 | 471.5 |
| 472.6 | 475.8 | 478.5 | 472.8 |
| 478.9 | 480.4 | 480.4 | 479.0 |
| 480.4 | 483.5 | 490.0 | 480.4 |
| 490.0 | 490.2 | 494.9 | 490.9 |
| 494.9 | 494.9 | 500.3 | 496.3 |
| 500.4 | 501.5 | 507.5 | 500.9 |
| 507.5 | 512.3 | 512.7 | 511.7 |
| 513.0 | 531.7 | 526.1 | 533.1 |
| 534.6 | 556.8 | 535.1 | 553.1 |
| 558.0 | 561.6 | 558.3 | 560.8 |
| 561.8 | 562.6 | 562.0 | 563.7 |
| 571.3 | 573.2 | 571.3 | 572.1 |
| 577.4 | 577.5 | 577.4 | 577.4 |
| 582.7 | 582.7 | 582.8 | 583.3 |
| 591.4 | 591.8 | 591.4 | 591.7 |
| 596.5 | 603.8 | 596.5 | 597.3 |
| 604.0 | 637.7 | 604.0 | 629.9 |
| 639.1 | 651.8 | 639.1 | 652.9 |
| 653.3 | 654.4 | 653.3 | 666.4 |

The Lyddane–Sachs–Teller relation checks the bookkeeping: the product of the squared frequencies with the field, over that without it, has to equal ε(0)/ε∞ along q. Along x the product is 3.596, and 8.093/2.251 = 3.596. Along y the product is 4.479, and 10.197/2.277 = 4.479. Along z the product is 3.401, and 7.763/2.283 = 3.401.

Over all directions the highest polar vibration reaches 678 cm⁻¹, against 653 without the field.

### Error bars

The response was calculated again on the same structure in HSE06, from a mesh of 3×2×1, to see how much rests on the functional. That run printed:

```
  ε∞ (high-frequency dielectric tensor):
        2.166230     0.002230    -0.002921
        0.002230     2.188505     0.004137
       -0.002921     0.004137     2.194813
  Born effective charges Z* (e; rows j = field, columns β = displacement):
    site 0:
         3.46441    0.07553    0.12961
         0.01893    4.02729    0.04883
         0.11788    0.10759    3.72535
    site 1:
         3.61123   -0.06628    0.09673
         0.03466    3.92870   -0.03161
         0.08842   -0.08437    3.73702
    site 2:
         3.78578   -0.05370   -0.16054
         0.00705    3.91988    0.06773
         0.08599    0.01519    3.66562
    site 3:
         3.69339    0.04039    0.14874
         0.04684    3.53188   -0.00378
        -0.18037   -0.02839    3.82704
    site 4:
         3.58449   -0.00109    0.03033
         0.00430    3.54087    0.01566
         0.12311    0.00611    3.72698
    site 5:
         3.64306    0.01082    0.01107
         0.01914    3.53640    0.01473
         0.13792    0.00488    3.72313
    site 6:
        -1.48610   -0.02226   -0.88603
        -0.01682   -0.76220    0.00302
        -0.74817   -0.00806   -1.55527
    site 7:
        -1.37993    0.01223   -0.55462
         0.00597   -0.76664    0.00524
        -0.56937    0.01214   -1.31766
    site 8:
        -1.01484   -0.03719    0.36073
        -0.02110   -1.56524   -0.10471
         0.34177   -0.10730   -1.06291
    site 9:
        -1.00326    0.01315    0.36314
         0.02258   -1.46335    0.04641
         0.31715   -0.00465   -1.10153
    site 10:
        -0.99305   -0.01391    0.37161
        -0.05652   -1.59702   -0.03184
         0.36074   -0.02883   -1.08261
    site 11:
        -0.95511    0.01283    0.24715
        -0.04773   -1.60816   -0.06165
         0.26196   -0.06593   -0.97774
    site 12:
        -1.49281    0.01243    0.90316
        -0.00342   -0.70237   -0.00655
         0.87402   -0.01092   -1.62339
    site 13:
        -1.50159    0.03143   -0.69008
         0.02698   -0.73906    0.01654
        -0.61474    0.00719   -1.30805
    site 14:
        -1.61150    0.00251   -0.82078
        -0.00211   -0.69970   -0.00910
        -0.77918   -0.00256   -1.48978
    site 15:
        -0.99377   -0.06033    0.33906
        -0.08397   -1.60499   -0.06198
         0.29170   -0.05404   -1.07503
    site 16:
        -1.01980   -0.02832    0.51444
         0.00666   -1.63191    0.05977
         0.40654    0.01429   -1.18502
    site 17:
        -1.45938    0.00579   -0.56452
         0.00101   -0.72893    0.00240
        -0.65542    0.00826   -1.27505
    site 18:
        -1.39656    0.05240   -0.56057
         0.05881   -0.76157    0.04611
        -0.59433    0.04339   -1.33009
    site 19:
        -0.88948    0.00135    0.21497
        -0.03714   -1.55178   -0.00226
         0.24605   -0.06148   -0.96717
    site 20:
        -0.87964   -0.02242    0.21111
         0.01729   -1.56211   -0.01462
         0.24268    0.04379   -0.97604
    site 21:
        -1.26805    0.00848    0.58361
         0.00417   -0.74749   -0.00356
         0.52986    0.00463   -1.37065
    site 22:
        -0.97693    0.06469    0.25749
         0.05747   -1.47663   -0.00491
         0.29419   -0.03056   -1.02469
    site 23:
        -0.92722   -0.07170    0.24524
        -0.06512   -1.49315   -0.02345
         0.26266    0.04096   -1.02094
    site 24:
        -1.30093   -0.00143   -0.39989
         0.00353   -0.73989    0.00462
        -0.41793   -0.00158   -1.11290
    site 25:
        -1.26769   -0.00757   -0.57721
         0.00169   -0.70573   -0.00466
        -0.58291   -0.00291   -1.39257
    site 26:
        -0.96200    0.06925    0.27170
         0.02549   -1.47198   -0.06654
         0.29710   -0.11864   -0.98977
    site 27:
        -0.94818   -0.06193    0.28141
        -0.01746   -1.46459    0.04407
         0.28618    0.09063   -1.00032
    site 28:
        -1.24937   -0.00236   -0.37203
        -0.00009   -0.74163    0.00328
        -0.43336    0.00284   -1.15032
    site 29:
        -1.37704   -0.01155   -0.78536
        -0.00043   -0.70491   -0.00325
        -0.73054   -0.00743   -1.53249
    site 30:
        -0.90487   -0.05179    0.23194
        -0.01655   -1.55388   -0.04284
         0.24338    0.01854   -0.94427
    site 31:
        -1.02679   -0.06207    0.47313
        -0.00399   -1.59977    0.03874
         0.44380    0.04555   -1.13110
    site 32:
        -0.95427   -0.09255    0.26613
        -0.07556   -1.45908    0.01311
         0.29967    0.09457   -1.00891
    site 33:
        -0.95809    0.07391    0.26014
         0.06222   -1.46675   -0.01803
         0.29972   -0.10193   -0.99606
    site 34:
        -1.36946    0.00514    0.80120
         0.00046   -0.74669   -0.00818
         0.75048   -0.00320   -1.54455
    site 35:
        -1.52611   -0.01407   -0.90978
        -0.00002   -0.68010   -0.00512
        -0.87410   -0.01324   -1.66682
    site 36:
        -1.48690    0.00822   -0.56918
         0.00435   -0.71736    0.00395
        -0.64403    0.00764   -1.26605
    site 37:
        -0.90472    0.02988    0.22233
        -0.00290   -1.56023    0.02577
         0.24588   -0.03173   -0.93828
    site 38:
        -0.93052   -0.02255    0.24654
         0.03456   -1.60634    0.02720
         0.26066    0.04072   -0.98443
    site 39:
         2.33301    0.04610   -0.05786
        -0.02570    1.99138    0.00211
        -0.02813    0.04182    2.30200
    site 40:
         2.29885    0.03283   -0.09275
        -0.00431    2.00940    0.00758
         0.00642    0.03579    2.24241
    site 41:
         2.36700    0.02608   -0.03767
        -0.00613    1.95746    0.00189
        -0.03954    0.02721    2.31979
    site 42:
         3.26328    0.04033    0.07989
        -0.01982    3.33853   -0.01060
        -0.17297    0.05714    3.41066
    site 43:
         3.14900    0.03139   -0.11574
         0.03410    3.43987    0.01232
         0.06937    0.00309    3.34374
    site 44:
         3.22245   -0.00209   -0.00800
         0.00866    3.45960    0.00813
        -0.12023   -0.00619    3.37871
  Z* charge neutrality: 2.187e-6 e pre-enforcement
```

Its mean ε∞ is 2.1832, and its Born charges differ from the first run's by at most 0.059 e.

The mean of ε∞ is 2.27 ± 0.01. Worked out again, it changes by 0.007 with ε∞ raised by the program's estimate of its error. With the field's response in HSE06 instead it is 2.18, which the error bar leaves out.

The mean static permittivity is 8.68 ± 0.34. Worked out again, it changes by 0.222 with every frequency raised by 1.71%, as the tests moved the first frozen mode, with its noise added in quadrature; by 0.254 with the Born charges raised by the program's estimate of their error; by 0.007 with ε∞ raised by the program's estimate of its error. In quadrature those give 0.338. With the field's response in HSE06 instead it is 8.60, which the error bar leaves out.

The error bars are numerical, and rounded up. They leave out the functional's own error, which is usually the larger, and all effects of temperature.

```
Our DFT code, r²SCAN, ε∞ and the Born charges: 45 atoms (P1 at rest), 4×3×1 k-points, 500 eV, 100 s on one NVIDIA H100 GPU
Our DFT code, HSE06, ε∞ and the Born charges: 45 atoms (P1 at rest), 3×2×1 k-points, 500 eV, 66 s on one NVIDIA H100 GPU
```

### Limits

The static value is harmonic, at 0 K and fixed cell shape, and leaves out any conduction by ions or electrons.

## Infrared spectrum and reflectivity: polymorph F2 of SmMgScInF11

Polymorph F2 of SmMgScInF11 has several orderings, and each that is calculated stands for those nearest to it. At 300 K, ordering F2-67 (P1) stands for 94% of the polymorph. Orderings that stand for the other 6% weren't taken further.

### The lines

A vibration absorbs infrared light if it moves charge. Its dipole p is the sum over the atoms of the Born charge times the mass-weighted eigenvector over the root of the mass. The modes are from r²SCAN+rVV10 and the Born charges from r²SCAN, both in our DFT code. A line's strength, averaged over directions, is 974.88 |p|² in km/mol of cells, with p in e/√amu. For the strongest, at 508 cm⁻¹ (A), that is 974.88 × 1.78818 = 1743.3 km/mol, or 581.1 for each of the cell's 3 formula units.

The log of the vibrations tells of the 4f electrons.

| cm⁻¹ | µm | Symmetry | Strength (km/mol per formula unit) | Share of all (%) | Share along x, y, z (%) | Kinetic energy and motion |
| --- | --- | --- | --- | --- | --- | --- |
| 37.4 | 267.6 | A | 8.76 | 0.2 | 48 41 12 | F 90% |
| 49.4 | 202.5 | A | 1.44 | 0.0 | 41 2 57 | F 87% |
| 50.9 | 196.5 | A | 2.19 | 0.0 | 19 61 19 | F 55%, Sm 24% |
| 54.0 | 185.1 | A | 2.14 | 0.0 | 34 44 22 | F 61%, In 16% |
| 57.4 | 174.2 | A | 7.16 | 0.1 | 74 2 24 | F 49%, Sm 27% |
| 62.9 | 159.1 | A | 0.797 | 0.0 | 9 25 66 | F 61%, Sm 17%, In 15% |
| 72.4 | 138.1 | A | 0.335 | 0.0 | 27 58 15 | F 74%, Sm 23% |
| 77.3 | 129.3 | A | 1.39 | 0.0 | 0 23 76 | F 81% |
| 81.0 | 123.5 | A | 1.09 | 0.0 | 36 64 0 | F 80% |
| 82.5 | 121.2 | A | 0.526 | 0.0 | 3 64 33 | F 67%, Sm 17% |
| 85.7 | 116.6 | A | 8.39 | 0.2 | 63 3 33 | F 68%, Sm 16% |
| 87.8 | 113.9 | A | 0.942 | 0.0 | 38 59 3 | F 63%, Sm 19% |
| 89.1 | 112.3 | A | 10.4 | 0.2 | 29 48 22 | F 51%, In 24%, Sm 17% |
| 92.4 | 108.2 | A | 1.34 | 0.0 | 9 88 3 | F 63%, In 19% |
| 98.2 | 101.8 | A | 20.7 | 0.4 | 40 12 48 | F 69%, Sm 17% |
| 103.4 | 96.7 | A | 0.466 | 0.0 | 0 100 0 | F 80% |
| 104.4 | 95.7 | A | 6.17 | 0.1 | 1 44 55 | F 82% |
| 108.2 | 92.4 | A | 5.01 | 0.1 | 86 0 14 | F 64%, Sm 19% |
| 112.5 | 88.9 | A | 3.05 | 0.1 | 3 92 5 | F 77% |
| 114.9 | 87.0 | A | 29.7 | 0.6 | 8 73 18 | F 62%, Sm 20% |
| 116.2 | 86.0 | A | 35.6 | 0.7 | 0 100 0 | F 70% |
| 119.8 | 83.5 | A | 8.63 | 0.2 | 33 0 67 | F 71% |
| 120.6 | 82.9 | A | 9.01 | 0.2 | 51 0 49 | F 79% |
| 123.1 | 81.2 | A | 2.40 | 0.0 | 73 12 15 | F 71% |
| 128.2 | 78.0 | A | 3.02 | 0.1 | 63 3 34 | F 67%, Sm 22% |
| 129.2 | 77.4 | A | 1.02 | 0.0 | 39 27 33 | F 62%, Sm 20% |
| 132.4 | 75.6 | A | 7.59 | 0.2 | 57 9 35 | F 70% |
| 133.3 | 75.0 | A | 0.951 | 0.0 | 12 62 26 | F 91% |
| 136.6 | 73.2 | A | 21.2 | 0.4 | 6 93 1 | F 69%, Sm 21% |
| 139.5 | 71.7 | A | 39.0 | 0.8 | 27 54 19 | F 80% |
| 144.7 | 69.1 | A | 2.24 | 0.0 | 51 47 2 | F 66%, Sm 18% |
| 145.6 | 68.7 | A | 11.6 | 0.2 | 50 1 50 | F 82% |
| 146.7 | 68.2 | A | 32.9 | 0.7 | 34 8 58 | F 68%, In 19% |
| 152.4 | 65.6 | A | 1.39 | 0.0 | 11 4 85 | F 68%, Sm 17% |
| 153.5 | 65.1 | A | 30.5 | 0.6 | 36 4 60 | F 80% |
| 155.9 | 64.1 | A | 4.56 | 0.1 | 91 0 9 | F 74% |
| 157.3 | 63.6 | A | 72.3 | 1.5 | 14 68 19 | F 72%, In 17% |
| 161.5 | 61.9 | A | 45.1 | 0.9 | 15 17 67 | F 68%, In 25% |
| 170.1 | 58.8 | A | 72.9 | 1.5 | 1 93 6 | F 68% |
| 171.5 | 58.3 | A | 60.5 | 1.2 | 4 96 0 | F 70%, In 17% |
| 174.8 | 57.2 | A | 2.43 | 0.0 | 42 26 31 | F 76%, In 15% |
| 176.6 | 56.6 | A | 45.3 | 0.9 | 2 97 1 | F 60%, Sm 32% |
| 178.8 | 55.9 | A | 16.6 | 0.3 | 1 19 81 | F 67% |
| 185.6 | 53.9 | A | 8.56 | 0.2 | 33 7 60 | F 74% |
| 190.4 | 52.5 | A | 15.1 | 0.3 | 27 13 60 | F 73% |
| 190.7 | 52.4 | A | 4.55 | 0.1 | 19 56 25 | F 79% |
| 193.4 | 51.7 | A | 38.6 | 0.8 | 38 61 0 | F 73% |
| 199.5 | 50.1 | A | 9.72 | 0.2 | 99 0 1 | F 82% |
| 202.9 | 49.3 | A | 36.1 | 0.7 | 34 66 0 | F 82% |
| 205.0 | 48.8 | A | 51.7 | 1.1 | 19 81 0 | F 50%, Mg 26% |
| 207.4 | 48.2 | A | 1.28 | 0.0 | 0 100 0 | F 84% |
| 211.3 | 47.3 | A | 6.41 | 0.1 | 51 14 35 | F 74% |
| 213.1 | 46.9 | A | 21.9 | 0.5 | 83 17 1 | F 81% |
| 215.4 | 46.4 | A | 11.5 | 0.2 | 40 15 44 | F 55%, Mg 23% |
| 218.2 | 45.8 | A | 9.46 | 0.2 | 1 80 19 | F 86% |
| 222.5 | 44.9 | A | 3.03 | 0.1 | 70 30 1 | F 67% |
| 224.0 | 44.7 | A | 40.9 | 0.8 | 9 48 42 | F 86% |
| 224.0 | 44.6 | A | 6.85 | 0.1 | 85 1 13 | F 78% |
| 226.7 | 44.1 | A | 13.5 | 0.3 | 47 5 48 | F 81% |
| 229.8 | 43.5 | A | 18.8 | 0.4 | 98 2 0 | F 87% |
| 234.5 | 42.6 | A | 55.7 | 1.1 | 0 2 98 | F 68% |
| 239.8 | 41.7 | A | 43.9 | 0.9 | 4 5 91 | F 79% |
| 247.3 | 40.4 | A | 39.7 | 0.8 | 33 0 67 | F 70%, In 19% |
| 248.5 | 40.2 | A | 11.7 | 0.2 | 3 94 3 | F 72% |
| 251.1 | 39.8 | A | 61.0 | 1.3 | 43 3 53 | F 75% |
| 255.6 | 39.1 | A | 33.7 | 0.7 | 63 0 37 | F 78% |
| 261.5 | 38.2 | A | 10.9 | 0.2 | 65 20 15 | F 85% |
| 263.1 | 38.0 | A | 28.2 | 0.6 | 9 9 82 | F 71% |
| 266.0 | 37.6 | A | 6.30 | 0.1 | 0 6 94 | F 81% |
| 268.1 | 37.3 | A | 7.45 | 0.2 | 12 5 83 | F 84% |
| 270.7 | 36.9 | A | 31.8 | 0.7 | 40 54 6 | F 64%, Sc 21% |
| 273.9 | 36.5 | A | 6.49 | 0.1 | 67 24 9 | F 70%, Sc 16% |
| 279.1 | 35.8 | A | 31.3 | 0.6 | 53 29 18 | F 61% |
| 282.2 | 35.4 | A | 9.86 | 0.2 | 4 13 82 | F 54%, Sc 17%, Mg 16% |
| 285.3 | 35.1 | A | 1.65 | 0.0 | 0 35 64 | F 76% |
| 293.5 | 34.1 | A | 24.5 | 0.5 | 17 3 80 | F 67% |
| 297.5 | 33.6 | A | 80.2 | 1.7 | 33 67 0 | F 68% |
| 302.2 | 33.1 | A | 6.86 | 0.1 | 97 2 0 | F 59%, Sc 23% |
| 304.1 | 32.9 | A | 167 | 3.4 | 52 11 37 | F 63%, Sc 16% |
| 309.4 | 32.3 | A | 5.17 | 0.1 | 2 29 69 | F 72% |
| 320.8 | 31.2 | A | 17.5 | 0.4 | 21 63 16 | F 88% |
| 323.8 | 30.9 | A | 111 | 2.3 | 65 7 28 | F 51%, Mg 21%, Sc 19% |
| 326.3 | 30.6 | A | 16.7 | 0.3 | 21 32 47 | F 42%, Mg 31%, Sc 22% |
| 329.4 | 30.4 | A | 27.2 | 0.6 | 13 61 25 | F 76% |
| 332.0 | 30.1 | A | 101 | 2.1 | 51 5 44 | F 81% |
| 332.8 | 30.0 | A | 51.7 | 1.1 | 13 86 1 | F 85% |
| 344.2 | 29.1 | A | 121 | 2.5 | 17 70 14 | F 72% |
| 354.2 | 28.2 | A | 266 | 5.5 | 3 95 1 | F 82% |
| 356.6 | 28.0 | A | 48.9 | 1.0 | 12 34 54 | F 73%, Sc 15%; stretches Sc–F |
| 357.5 | 28.0 | A | 10.8 | 0.2 | 82 13 5 | F 84% |
| 362.0 | 27.6 | A | 105 | 2.2 | 8 89 3 | F 65%, Mg 22% |
| 365.8 | 27.3 | A | 20.7 | 0.4 | 2 98 1 | F 45%, Mg 42% |
| 371.3 | 26.9 | A | 92.3 | 1.9 | 12 86 2 | F 63%, Mg 24% |
| 374.0 | 26.7 | A | 56.3 | 1.2 | 5 53 43 | F 64%, Mg 19% |
| 375.5 | 26.6 | A | 93.1 | 1.9 | 23 42 35 | F 64%, Mg 22% |
| 376.9 | 26.5 | A | 135 | 2.8 | 17 48 35 | F 65%, Mg 23% |
| 379.0 | 26.4 | A | 41.2 | 0.8 | 88 1 11 | Mg 43%, F 35%, Sc 17% |
| 384.3 | 26.0 | A | 16.7 | 0.3 | 24 5 71 | F 72%, Mg 20% |
| 392.3 | 25.5 | A | 78.0 | 1.6 | 8 0 92 | F 58%, Mg 34% |
| 397.4 | 25.2 | A | 27.4 | 0.6 | 14 0 86 | F 74% |
| 398.1 | 25.1 | A | 50.2 | 1.0 | 0 84 16 | F 49%, Mg 25%, Sc 21% |
| 402.4 | 24.9 | A | 15.5 | 0.3 | 6 0 94 | F 48%, Mg 31%, Sc 17% |
| 410.9 | 24.3 | A | 11.6 | 0.2 | 4 5 91 | F 50%, Sc 32% |
| 417.9 | 23.9 | A | 11.6 | 0.2 | 41 59 0 | F 86% |
| 428.3 | 23.3 | A | 39.0 | 0.8 | 35 0 65 | F 84% |
| 433.6 | 23.1 | A | 3.51 | 0.1 | 4 95 1 | F 88% |
| 436.5 | 22.9 | A | 16.5 | 0.3 | 30 63 7 | F 89% |
| 438.2 | 22.8 | A | 6.32 | 0.1 | 2 47 51 | F 97% |
| 446.1 | 22.4 | A | 52.6 | 1.1 | 0 66 34 | F 91%; stretches Mg–F |
| 452.0 | 22.1 | A | 4.80 | 0.1 | 21 77 2 | F 93% |
| 458.7 | 21.8 | A | 12.6 | 0.3 | 0 23 76 | F 88%; stretches Mg–F |
| 467.3 | 21.4 | A | 35.9 | 0.7 | 6 11 83 | F 93% |
| 470.2 | 21.3 | A | 10.7 | 0.2 | 0 15 85 | F 94% |
| 472.6 | 21.2 | A | 120 | 2.5 | 99 1 1 | F 91%; stretches Sc–F |
| 478.9 | 20.9 | A | 62.6 | 1.3 | 94 3 3 | F 83%; stretches Sc–F |
| 480.4 | 20.8 | A | 0.481 | 0.0 | 71 2 27 | F 93% |
| 490.0 | 20.4 | A | 32.0 | 0.7 | 13 0 87 | F 88%; stretches Sc–F |
| 494.9 | 20.2 | A | 42.1 | 0.9 | 1 0 99 | F 89% |
| 500.4 | 20.0 | A | 81.4 | 1.7 | 76 0 24 | F 85%; stretches Mg–F |
| 507.5 | 19.7 | A | 581 | 12.0 | 56 0 44 | F 89% |
| 513.0 | 19.5 | A | 123 | 2.5 | 34 0 65 | F 91% |
| 534.6 | 18.7 | A | 53.4 | 1.1 | 71 1 28 | F 91% |
| 558.0 | 17.9 | A | 10.5 | 0.2 | 23 6 72 | F 90% |
| 561.8 | 17.8 | A | 2.16 | 0.0 | 6 17 77 | F 89%; stretches Mg–F |
| 571.3 | 17.5 | A | 11.8 | 0.2 | 71 0 28 | F 90% |
| 577.4 | 17.3 | A | 0.723 | 0.0 | 94 0 5 | F 90%; stretches Mg–F |
| 582.7 | 17.2 | A | 5.00 | 0.1 | 2 1 97 | F 82%; stretches Sc–F |
| 591.4 | 16.9 | A | 21.3 | 0.4 | 72 0 27 | F 91% |
| 596.5 | 16.8 | A | 185 | 3.8 | 89 0 11 | F 83%; stretches Mg–F |
| 604.0 | 16.6 | A | 170 | 3.5 | 3 0 97 | F 84%; stretches Sc–F |
| 639.1 | 15.6 | A | 44.1 | 0.9 | 6 0 94 | F 81%; stretches Sc–F and Mg–F |
| 653.3 | 15.3 | A | 1.60 | 0.0 | 14 1 86 | F 73%, Sc 16%; stretches Sc–F |

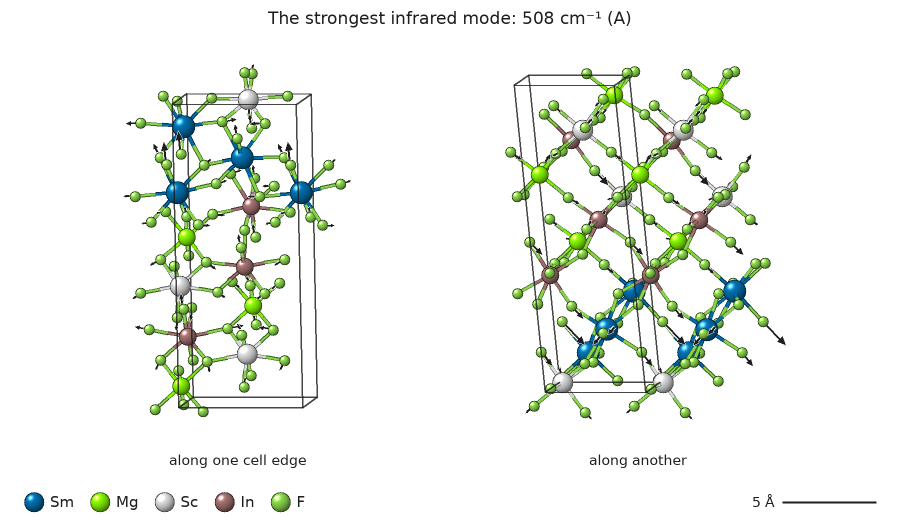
The strongest infrared mode of ordering F2-67 (P1), at 508 cm⁻¹ (A). Its kinetic energy and motion: F 89%. The arrows give the atoms' displacements, much enlarged and seen along two edges of the cell. Those under 15% of the largest are left out.

### The spectrum

A line's oscillator tensor is S(αβ) = 4π(e²/4πε₀) p(α) p(β)/V, with e²/4πε₀ = 14.400 eV Å and V = 606.07 Å³, times 521.47² to put it in cm⁻². With ε∞, from the permittivity's run, in the last row:

| cm⁻¹ | S xx | yy | zz | yz | xz | xy |
| --- | --- | --- | --- | --- | --- | --- |
| 37.4 | 1040 | 895 | 254 | 477 | -514 | -965 |
| 49.4 | 149 | 7 | 204 | -38 | 174 | -33 |
| 50.9 | 106 | 336 | 106 | 189 | -106 | -188 |
| 54.0 | 180 | 234 | 120 | 168 | -147 | -205 |
| 57.4 | 1321 | 40 | 429 | 130 | -752 | -229 |
| 62.9 | 18 | 50 | 131 | 81 | 48 | 30 |
| 72.4 | 23 | 48 | 13 | 25 | 17 | 33 |
| 77.3 | 1 | 81 | 265 | 147 | 20 | 11 |
| 81.0 | 97 | 175 | 0 | 9 | 6 | 130 |
| 82.5 | 4 | 83 | 43 | 60 | 14 | 19 |
| 85.7 | 1323 | 73 | 700 | -226 | -963 | 311 |
| 87.8 | 90 | 139 | 7 | -30 | -24 | 112 |
| 89.1 | 761 | 1253 | 574 | -848 | -661 | 977 |
| 92.4 | 30 | 295 | 8 | -50 | 16 | -95 |
| 98.2 | 2083 | 610 | 2470 | 1227 | -2268 | -1127 |
| 103.4 | 0 | 116 | 0 | -5 | 0 | -1 |
| 104.4 | 21 | 671 | 849 | -755 | -134 | 119 |
| 108.2 | 1079 | 0 | 172 | -7 | -430 | 17 |
| 112.5 | 23 | 700 | 40 | 168 | 30 | 127 |
| 114.9 | 630 | 5454 | 1345 | -2709 | -921 | 1854 |
| 116.2 | 4 | 8884 | 10 | 300 | -6 | -180 |
| 119.8 | 719 | 2 | 1435 | -54 | -1016 | 38 |
| 120.6 | 1147 | 0 | 1104 | 5 | -1125 | -5 |
| 123.1 | 439 | 73 | 88 | -80 | 196 | -179 |
| 128.2 | 473 | 22 | 260 | -75 | -351 | 102 |
| 129.2 | 100 | 70 | 85 | -77 | 92 | -84 |
| 132.4 | 1074 | 165 | 656 | 329 | -840 | -421 |
| 133.3 | 28 | 146 | 63 | -96 | -42 | 65 |
| 136.6 | 326 | 4942 | 27 | -365 | 94 | -1269 |
| 139.5 | 2641 | 5231 | 1862 | -3121 | -2217 | 3717 |
| 144.7 | 288 | 261 | 10 | 51 | -53 | -274 |
| 145.6 | 1444 | 16 | 1439 | -154 | -1441 | 154 |
| 146.7 | 2813 | 635 | 4785 | 1742 | -3669 | -1336 |
| 152.4 | 37 | 15 | 295 | -65 | -104 | 23 |
| 153.5 | 2741 | 343 | 4542 | 1248 | -3528 | -970 |
| 155.9 | 1036 | 0 | 104 | 5 | 328 | 15 |
| 157.3 | 2501 | 12221 | 3350 | -6399 | -2894 | 5528 |
| 161.5 | 1725 | 1970 | 7580 | 3864 | -3616 | -1843 |
| 170.1 | 236 | 16874 | 1106 | 4319 | -511 | -1996 |
| 171.5 | 642 | 14468 | 12 | 425 | 90 | 3048 |
| 174.8 | 258 | 160 | 189 | 174 | -221 | -203 |
| 176.6 | 225 | 10988 | 97 | -1030 | 147 | -1573 |
| 178.8 | 30 | 773 | 3353 | 1609 | -320 | -154 |
| 185.6 | 697 | 152 | 1289 | 443 | 948 | 326 |
| 190.4 | 1010 | 478 | 2275 | 1043 | 1516 | 695 |
| 190.7 | 218 | 638 | 280 | -423 | -247 | 373 |
| 193.4 | 3701 | 5927 | 19 | -332 | 262 | -4684 |
| 199.5 | 2407 | 6 | 14 | -9 | 185 | -121 |
| 202.9 | 3078 | 5941 | 3 | 125 | 90 | 4276 |
| 205.0 | 2401 | 10526 | 1 | -125 | 60 | -5027 |
| 207.4 | 1 | 319 | 0 | 7 | 0 | -19 |
| 211.3 | 813 | 228 | 559 | 357 | 674 | 430 |
| 213.1 | 4534 | 917 | 34 | -176 | 391 | -2039 |
| 215.4 | 1163 | 442 | 1278 | -751 | 1219 | -717 |
| 218.2 | 19 | 1884 | 461 | -932 | -93 | 188 |
| 222.5 | 529 | 224 | 4 | 30 | 45 | 344 |
| 224.0 | 969 | 4916 | 4340 | -4619 | 2051 | -2183 |
| 224.0 | 1463 | 20 | 229 | -67 | 579 | -169 |
| 226.7 | 1600 | 153 | 1623 | 498 | 1612 | 494 |
| 229.8 | 4622 | 79 | 5 | -19 | -148 | 606 |
| 234.5 | 2 | 232 | 13674 | -1781 | -152 | 20 |
| 239.8 | 439 | 535 | 9996 | -2312 | -2095 | 485 |
| 247.3 | 3239 | 3 | 6666 | -131 | 4646 | -92 |
| 248.5 | 85 | 2730 | 99 | 521 | -92 | -481 |
| 251.1 | 6571 | 521 | 8145 | -2060 | 7316 | -1851 |
| 255.6 | 5278 | 41 | 3108 | -356 | 4050 | -464 |
| 261.5 | 1758 | 541 | 421 | -477 | -860 | 976 |
| 263.1 | 615 | 625 | 5803 | 1904 | 1889 | 620 |
| 266.0 | 2 | 93 | 1480 | 370 | 48 | 12 |
| 268.1 | 222 | 97 | 1543 | 387 | 585 | 147 |
| 270.7 | 3198 | 4278 | 481 | -1435 | -1241 | 3698 |
| 273.9 | 1079 | 397 | 146 | 241 | -397 | -654 |
| 279.1 | 4141 | 2237 | 1446 | -1799 | -2447 | 3044 |
| 282.2 | 102 | 332 | 2028 | 821 | 455 | 184 |
| 285.3 | 0 | 146 | 266 | 197 | -9 | -7 |
| 293.5 | 1060 | 175 | 4877 | 924 | -2273 | -431 |
| 297.5 | 6651 | 13354 | 21 | 527 | 372 | 9424 |
| 302.2 | 1666 | 42 | 5 | -15 | 94 | -265 |
| 304.1 | 21642 | 4583 | 15485 | 8425 | -18306 | -9960 |
| 309.4 | 23 | 376 | 892 | -579 | -144 | 93 |
| 320.8 | 907 | 2756 | 710 | -1399 | -802 | 1581 |
| 323.8 | 18052 | 1866 | 7695 | 3790 | -11786 | -5804 |
| 326.3 | 865 | 1327 | 1982 | -1622 | 1309 | -1072 |
| 329.4 | 891 | 4181 | 1734 | 2693 | -1243 | -1930 |
| 332.0 | 12920 | 1206 | 11147 | 3667 | -12001 | -3948 |
| 332.8 | 1728 | 11087 | 111 | 1111 | 439 | 4377 |
| 344.2 | 5011 | 21113 | 4132 | -9340 | -4550 | 10286 |
| 354.2 | 2198 | 63240 | 961 | -7797 | -1454 | 11790 |
| 356.6 | 1520 | 4145 | 6551 | -5211 | -3156 | 2510 |
| 357.5 | 2206 | 353 | 147 | 227 | -569 | -882 |
| 362.0 | 2185 | 23204 | 829 | -4386 | -1346 | 7120 |
| 365.8 | 90 | 5049 | 35 | 422 | -56 | -676 |
| 371.3 | 2757 | 19845 | 470 | 3054 | -1138 | -7397 |
| 374.0 | 637 | 7436 | 5992 | -6675 | -1954 | 2177 |
| 375.5 | 5387 | 9681 | 8180 | 8899 | -6639 | -7222 |
| 376.9 | 5817 | 16190 | 11739 | 13786 | -8264 | -9704 |
| 379.0 | 9034 | 134 | 1132 | -390 | -3198 | 1101 |
| 384.3 | 991 | 203 | 2989 | -778 | 1721 | -448 |
| 392.3 | 1624 | 1 | 17873 | -155 | -5388 | 47 |
| 397.4 | 930 | 30 | 5878 | -416 | 2338 | -166 |
| 398.1 | 15 | 10581 | 1954 | 4548 | -173 | -403 |
| 402.4 | 215 | 16 | 3631 | -239 | -884 | 58 |
| 410.9 | 109 | 143 | 2645 | 615 | 538 | 125 |
| 417.9 | 1180 | 1721 | 7 | -109 | 90 | -1425 |
| 428.3 | 3384 | 18 | 6334 | -334 | -4630 | 244 |
| 433.6 | 37 | 835 | 5 | 63 | 13 | 176 |
| 436.5 | 1222 | 2602 | 303 | 888 | 609 | 1783 |
| 438.2 | 36 | 740 | 804 | -771 | -171 | 164 |
| 446.1 | 1 | 8674 | 4461 | -6220 | -74 | 103 |
| 452.0 | 251 | 928 | 20 | 137 | 71 | 482 |
| 458.7 | 12 | 739 | 2410 | 1334 | 168 | 93 |
| 467.3 | 523 | 1021 | 7420 | 2752 | -1970 | -731 |
| 470.2 | 1 | 396 | 2274 | 949 | 51 | 21 |
| 472.6 | 29445 | 224 | 224 | 224 | -2568 | -2566 |
| 478.9 | 14749 | 426 | 476 | -451 | -2650 | 2508 |
| 480.4 | 85 | 3 | 32 | -9 | -53 | 15 |
| 490.0 | 1050 | 2 | 6937 | -125 | -2699 | 49 |
| 494.9 | 64 | 19 | 10441 | 446 | 815 | 35 |
| 500.4 | 15444 | 43 | 4850 | 459 | 8654 | 818 |
| 507.5 | 81506 | 5 | 63670 | 588 | 72038 | 665 |
| 513.0 | 10638 | 73 | 20129 | -1213 | 14633 | -882 |
| 534.6 | 9529 | 79 | 3731 | 543 | 5963 | 867 |
| 558.0 | 602 | 146 | 1886 | -525 | 1066 | -297 |
| 561.8 | 32 | 93 | 414 | -196 | 115 | -55 |
| 571.3 | 2100 | 13 | 825 | -103 | 1316 | -165 |
| 577.4 | 170 | 1 | 10 | 3 | 40 | 12 |
| 582.7 | 20 | 19 | 1211 | -150 | -157 | 19 |
| 591.4 | 3853 | 8 | 1461 | 109 | -2373 | -177 |
| 596.5 | 41372 | 16 | 4942 | -284 | 14299 | -823 |
| 604.0 | 1080 | 31 | 41401 | 1129 | 6687 | 182 |
| 639.1 | 695 | 5 | 10312 | 234 | -2677 | -61 |
| 653.3 | 54 | 2 | 344 | 28 | -137 | -11 |
| ε∞ | 2.251 | 2.277 | 2.283 | 0.005 | -0.001 | 0.002 |

Each line is a damped oscillator, which adds S/(ω₀² − ω² − iγω) to ε∞. A harmonic calculation gives no γ, so for drawing and tabulating the curves it is set to 3 cm⁻¹ plus 2% of ω₀, which is a setting and not a result. The peaks' heights rest on that, and their areas don't. With the complex index N = √ε, the reflectivity at normal incidence is |(N − 1)/(N + 1)|² and the absorption coefficient is 4πω Im N, with ω in cm⁻¹. Where a line is strong enough for its longitudinal frequency to lie well above it compared with the damping, the real part of the permittivity along its polarisation is negative over much of the range between the two, so light of that polarisation is strongly reflected there (a reststrahlen band), with a peak reflectivity that depends on the assumed damping. The permittivity has off-diagonal entries, which mix the polarisations, so these curves from its diagonal are approximate.

| cm⁻¹ | ε xx (real, imaginary) | ε yy (real, imaginary) | ε zz (real, imaginary) | Reflectivity along x, y, z (%) | Mean absorption (cm⁻¹) |
| --- | --- | --- | --- | --- | --- |
| 8 | 8.15, 0.03 | 10.25, 0.03 | 7.79, 0.02 | 23.2 27.5 22.3 | 0.447 |
| 16 | 8.35, 0.08 | 10.43, 0.07 | 7.88, 0.04 | 23.6 27.8 22.5 | 2.13 |
| 24 | 8.83, 0.19 | 10.86, 0.17 | 8.07, 0.08 | 24.6 28.6 23.0 | 7.23 |
| 32 | 10.34, 0.91 | 12.17, 0.79 | 8.57, 0.27 | 27.7 30.8 24.1 | 40.3 |
| 40 | 4.94, 2.63 | 7.52, 2.26 | 7.49, 0.75 | 17.9 23.0 21.7 | 187 |
| 48 | 8.30, 1.32 | 10.36, 0.99 | 8.89, 1.16 | 23.9 27.8 25.0 | 116 |
| 56 | 8.79, 4.56 | 9.01, 1.10 | 8.14, 1.84 | 28.1 25.2 23.9 | 293 |
| 64 | 5.60, 0.78 | 10.07, 0.49 | 7.26, 0.75 | 16.7 27.2 21.2 | 102 |
| 72 | 7.22, 0.48 | 11.16, 0.56 | 8.39, 0.46 | 21.0 29.1 23.7 | 76.3 |
| 80 | 8.84, 1.10 | 12.29, 1.20 | 8.92, 0.97 | 24.9 31.1 25.0 | 173 |
| 88 | 6.95, 3.87 | 13.24, 3.65 | 8.71, 2.59 | 24.3 33.5 25.7 | 604 |
| 96 | 8.39, 3.06 | 12.75, 2.06 | 10.45, 3.45 | 25.6 32.0 29.4 | 536 |
| 104 | 6.48, 1.67 | 14.86, 3.29 | 7.18, 2.91 | 19.9 35.3 23.1 | 558 |
| 112 | 6.97, 1.85 | 21.40, 9.95 | 8.93, 2.17 | 21.3 44.3 25.7 | 823 |
| 120 | 7.22, 3.91 | 1.20, 7.60 | 7.31, 4.92 | 24.8 34.7 26.7 | 1695 |
| 128 | 7.27, 2.36 | 9.52, 2.86 | 7.91, 1.93 | 22.6 27.4 23.5 | 660 |
| 136 | 8.25, 3.26 | 13.42, 10.15 | 9.85, 2.57 | 25.6 39.2 27.7 | 1292 |
| 144 | 7.74, 5.29 | 7.55, 5.04 | 11.45, 6.26 | 27.9 27.2 33.5 | 1612 |
| 152 | 6.13, 5.17 | 14.74, 5.76 | 8.48, 7.85 | 25.8 36.5 33.0 | 1877 |
| 160 | 2.47, 4.40 | 8.38, 12.08 | 4.20, 9.88 | 21.9 39.6 36.4 | 3163 |
| 168 | 3.92, 1.63 | 18.39, 20.09 | 1.82, 3.27 | 13.0 49.4 17.4 | 2453 |
| 176 | 4.93, 1.42 | -6.47, 18.68 | 4.45, 3.15 | 15.5 60.2 18.4 | 3426 |
| 184 | 6.81, 1.67 | -3.52, 4.92 | 3.85, 2.69 | 20.8 51.7 15.9 | 2433 |
| 192 | 7.32, 4.35 | 1.93, 6.95 | 3.28, 2.51 | 25.7 31.5 14.2 | 2454 |
| 200 | 6.31, 4.88 | 3.72, 6.99 | 5.00, 0.94 | 25.4 29.8 15.1 | 2154 |
| 208 | 4.61, 3.96 | -4.35, 7.16 | 6.89, 1.22 | 21.0 53.5 20.6 | 3144 |
| 216 | 3.32, 4.04 | -0.74, 3.67 | 8.10, 2.58 | 20.2 31.9 24.5 | 2643 |
| 224 | 4.89, 4.13 | -0.64, 4.44 | 8.96, 5.25 | 21.8 32.8 29.3 | 3108 |
| 232 | 2.74, 3.43 | 0.11, 1.51 | 10.22, 7.98 | 17.6 16.5 34.5 | 2836 |
| 240 | 5.10, 2.04 | 1.86, 1.32 | 3.18, 9.71 | 17.0 6.5 36.8 | 2790 |
| 248 | 6.32, 4.95 | 2.76, 2.21 | 2.90, 8.35 | 25.5 12.2 34.0 | 3397 |
| 256 | 2.75, 5.06 | 3.09, 1.24 | 0.32, 5.46 | 24.2 9.4 31.1 | 3409 |
| 264 | 3.23, 2.77 | 4.31, 1.72 | 0.84, 5.11 | 15.2 14.3 28.1 | 2870 |
| 272 | 4.09, 3.14 | 4.07, 2.84 | 1.10, 2.46 | 17.8 16.8 14.6 | 2611 |
| 280 | 4.03, 3.03 | 4.43, 2.22 | 2.83, 2.48 | 17.3 15.8 13.5 | 2235 |
| 288 | 5.87, 2.13 | 6.09, 1.92 | 3.88, 2.21 | 19.1 19.3 14.4 | 1640 |
| 296 | 7.89, 5.31 | 7.11, 5.68 | 4.32, 3.45 | 28.1 27.9 19.1 | 3316 |
| 304 | 3.33, 10.01 | 3.83, 4.20 | 3.20, 6.68 | 37.4 21.0 29.2 | 5494 |
| 312 | 1.93, 3.72 | 5.54, 2.28 | 1.95, 2.74 | 19.5 18.5 14.5 | 3107 |
| 320 | 5.44, 5.68 | 8.17, 3.50 | 4.51, 3.46 | 26.4 25.7 19.4 | 3306 |
| 328 | 1.18, 7.32 | 9.41, 5.98 | 2.99, 5.34 | 34.0 30.9 25.1 | 5427 |
| 336 | -1.40, 4.62 | 8.38, 7.04 | 0.63, 3.63 | 38.0 31.5 22.9 | 5817 |
| 344 | 0.33, 3.18 | 10.57, 11.77 | 2.14, 2.75 | 22.5 39.7 14.4 | 5239 |
| 352 | 1.48, 2.50 | 10.04, 20.00 | 3.37, 2.58 | 13.7 48.8 14.7 | 5880 |
| 360 | 1.57, 2.72 | -3.51, 17.15 | 3.04, 2.94 | 14.9 55.5 15.7 | 7389 |
| 368 | 2.80, 2.81 | -4.01, 13.01 | 5.10, 3.38 | 14.9 53.8 20.1 | 6849 |
| 376 | 1.81, 5.63 | -9.23, 13.31 | 3.09, 7.75 | 27.5 64.3 32.3 | 10426 |
| 384 | -0.98, 2.96 | -9.53, 4.83 | 1.32, 4.75 | 33.2 77.0 25.3 | 9579 |
| 392 | 0.18, 1.55 | -5.80, 3.00 | 1.16, 6.49 | 15.7 72.4 31.7 | 8147 |
| 400 | 0.85, 0.99 | -5.70, 3.30 | -1.40, 4.36 | 5.2 70.1 37.7 | 7847 |
| 408 | 1.67, 0.69 | -4.56, 1.45 | -0.68, 2.23 | 3.1 79.3 29.3 | 6237 |
| 416 | 2.37, 0.81 | -3.27, 1.18 | 0.31, 1.41 | 5.8 74.9 13.3 | 4964 |
| 424 | 2.84, 1.02 | -2.48, 0.93 | 1.49, 1.58 | 8.0 72.4 7.9 | 4405 |
| 432 | 2.84, 1.12 | -1.55, 1.23 | 1.20, 1.67 | 8.3 52.5 9.0 | 4183 |
| 440 | 3.30, 0.87 | -1.45, 1.74 | 1.91, 1.37 | 9.3 43.8 6.9 | 3818 |
| 448 | 4.19, 0.87 | -2.25, 2.06 | 2.11, 1.58 | 12.4 52.4 8.2 | 4414 |
| 456 | 5.29, 1.27 | -2.17, 0.98 | 2.84, 1.48 | 16.3 67.8 9.4 | 4222 |
| 464 | 6.86, 2.69 | -1.68, 0.67 | 3.34, 2.15 | 22.1 69.5 13.1 | 4638 |
| 472 | 5.95, 6.84 | -1.45, 0.53 | 2.83, 2.19 | 29.5 71.0 12.2 | 6092 |
| 480 | 2.33, 5.58 | -1.17, 0.34 | 4.03, 1.93 | 26.5 75.3 14.0 | 5879 |
| 488 | 3.79, 3.64 | -0.89, 0.21 | 5.46, 3.44 | 19.0 78.9 20.9 | 5127 |
| 496 | 6.49, 5.71 | -0.63, 0.16 | 5.38, 5.67 | 27.4 78.0 26.4 | 6118 |
| 504 | 5.09, 12.39 | -0.43, 0.14 | 4.88, 9.99 | 40.6 75.3 36.4 | 9429 |
| 512 | -5.67, 10.83 | -0.26, 0.12 | -3.93, 10.06 | 57.0 69.6 52.2 | 13348 |
| 520 | -5.21, 4.09 | -0.11, 0.10 | -4.73, 3.91 | 63.9 60.7 62.0 | 11151 |
| 528 | -2.92, 2.41 | 0.03, 0.09 | -2.76, 1.91 | 56.9 36.8 59.8 | 8309 |
| 536 | -2.44, 2.26 | 0.15, 0.09 | -1.82, 1.44 | 52.9 18.8 53.5 | 7281 |
| 544 | -1.82, 1.18 | 0.26, 0.07 | -1.05, 0.88 | 58.4 10.5 49.6 | 5887 |
| 552 | -0.90, 0.81 | 0.36, 0.07 | -0.29, 0.75 | 47.3 6.2 28.1 | 4227 |
| 560 | -0.19, 0.76 | 0.44, 0.08 | 0.13, 0.80 | 24.3 4.2 13.9 | 3158 |
| 568 | 0.44, 0.89 | 0.51, 0.06 | 0.59, 0.71 | 8.1 2.8 5.1 | 2329 |
| 576 | 0.96, 1.08 | 0.59, 0.05 | 1.12, 0.80 | 5.4 1.8 3.1 | 2131 |
| 584 | 1.82, 1.73 | 0.66, 0.05 | 1.73, 1.16 | 8.8 1.1 5.5 | 2532 |
| 592 | 1.82, 4.08 | 0.73, 0.04 | 2.37, 2.10 | 21.3 0.6 11.2 | 4482 |
| 600 | -2.00, 4.23 | 0.79, 0.04 | 1.89, 4.27 | 42.1 0.4 22.1 | 7616 |
| 608 | -2.19, 1.66 | 0.84, 0.04 | -1.69, 3.90 | 56.0 0.2 39.8 | 8447 |
| 616 | -1.44, 0.77 | 0.90, 0.03 | -1.55, 1.57 | 61.7 0.1 47.4 | 6782 |
| 624 | -0.89, 0.46 | 0.95, 0.03 | -0.73, 0.91 | 61.8 0.0 39.6 | 5131 |
| 632 | -0.51, 0.34 | 0.99, 0.03 | -0.15, 0.98 | 56.3 0.0 21.0 | 4014 |
| 640 | -0.28, 0.29 | 1.04, 0.03 | -0.43, 1.29 | 47.7 0.0 26.7 | 4126 |
| 648 | -0.09, 0.20 | 1.08, 0.02 | -0.56, 0.67 | 40.5 0.0 40.7 | 3400 |
| 656 | 0.09, 0.15 | 1.12, 0.02 | -0.28, 0.37 | 23.3 0.1 41.3 | 2272 |
| 664 | 0.24, 0.12 | 1.16, 0.02 | -0.03, 0.23 | 11.4 0.1 31.5 | 1362 |
| 672 | 0.37, 0.10 | 1.19, 0.02 | 0.17, 0.17 | 6.0 0.2 15.4 | 771 |
| 680 | 0.48, 0.09 | 1.23, 0.02 | 0.33, 0.13 | 3.4 0.3 7.3 | 514 |
| 688 | 0.58, 0.08 | 1.26, 0.02 | 0.46, 0.10 | 1.9 0.3 3.8 | 387 |
| 696 | 0.66, 0.07 | 1.29, 0.02 | 0.57, 0.09 | 1.1 0.4 2.0 | 311 |
| 704 | 0.74, 0.06 | 1.32, 0.02 | 0.66, 0.08 | 0.6 0.5 1.1 | 260 |
| 712 | 0.81, 0.05 | 1.34, 0.02 | 0.75, 0.07 | 0.3 0.5 0.6 | 223 |
| 720 | 0.87, 0.05 | 1.37, 0.01 | 0.82, 0.06 | 0.1 0.6 0.3 | 195 |
| 728 | 0.93, 0.04 | 1.40, 0.01 | 0.89, 0.05 | 0.0 0.7 0.1 | 173 |
| 736 | 0.98, 0.04 | 1.42, 0.01 | 0.95, 0.05 | 0.0 0.8 0.0 | 156 |
| 744 | 1.03, 0.04 | 1.44, 0.01 | 1.00, 0.04 | 0.0 0.8 0.0 | 141 |
| 752 | 1.08, 0.03 | 1.46, 0.01 | 1.05, 0.04 | 0.0 0.9 0.0 | 129 |
| 760 | 1.12, 0.03 | 1.49, 0.01 | 1.10, 0.04 | 0.1 1.0 0.1 | 119 |
| 768 | 1.16, 0.03 | 1.51, 0.01 | 1.14, 0.03 | 0.1 1.0 0.1 | 110 |
| 776 | 1.20, 0.03 | 1.52, 0.01 | 1.19, 0.03 | 0.2 1.1 0.2 | 102 |
| 784 | 1.23, 0.03 | 1.54, 0.01 | 1.22, 0.03 | 0.3 1.2 0.3 | 95.6 |

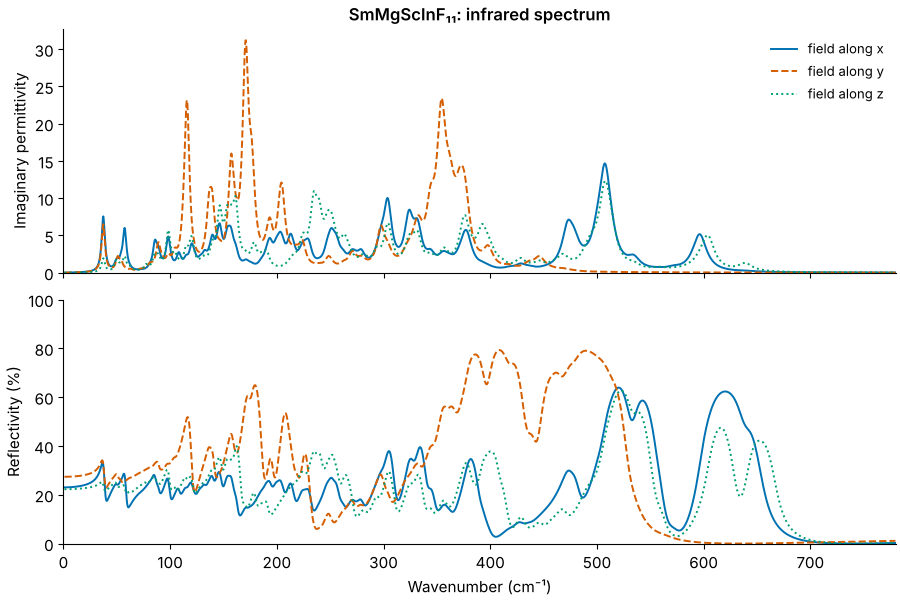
The imaginary permittivity (top) and the reflectivity at normal incidence (bottom) of ordering F2-67 (P1), for light polarised along each Cartesian axis. Each line has an assumed width of 3 cm⁻¹ plus 2% of its frequency.

Without damping, the widest bands of negative permittivity are 597–637 cm⁻¹ along x; 479–512 cm⁻¹ along y; 604–630 cm⁻¹ along z.

### Error bars

The whole strength is 4857 ± 193 km/mol per formula unit. Worked out again, it changes by 192.3 with the Born charges raised by the program's estimate of their error. With the field's response in HSE06 instead it is 4808 km/mol per formula unit, which the error bar leaves out.

The error bars are numerical, and rounded up. They leave out the functional's own error, which is usually the larger, and all effects of temperature.

### Limits

Widths are assumed. Overtones, combinations, free carriers and the shifts that a powder's grains cause are left out.

## Phonon polaritons: polymorph F2 of SmMgScInF11

### Ordering F2-67 (P1)

It stands for 94% of the polymorph at 300 K. Its modes are its own, so what follows isn't averaged with other orderings.

The modes are from r²SCAN+rVV10, and the response to a field from r²SCAN, in our DFT code. The log of the vibrations tells of the 4f electrons.

Light and a polar vibration of the same frequency mix into a phonon polariton. Its wave vector is k = 2πν√ε(ν), where ε(ν) is ε∞ plus each mode's S/(ν₀² − ν²). The strengths S follow from the Born charges and the modes, and are printed in the log of the infrared spectrum.

With ε∞ of 2.251, 2.277 and 2.283 along x, y and z, and without damping, these give the following. A dash marks a negative permittivity, at which no wave travels. Only the diagonal is used, which is approximate in a crystal of this low symmetry.

| cm⁻¹ | ε xx | ε yy | ε zz | k/2π along x, y, z's fields (cm⁻¹) |
| --- | --- | --- | --- | --- |
| 10.4 | 8.19 | 10.29 | 7.81 | 30 33 29 |
| 20.4 | 8.57 | 10.63 | 7.97 | 60 67 58 |
| 30.4 | 9.96 | 11.84 | 8.44 | 96 105 88 |
| 40.4 | 3.90 | 6.62 | 7.27 | 80 104 109 |
| 50.4 | 9.29 | 16.83 | 8.69 | 154 207 149 |
| 60.4 | 3.00 | 9.69 | 6.81 | 105 188 158 |
| 70.4 | 7.00 | 11.08 | 8.21 | 186 234 202 |
| 80.4 | 10.15 | 14.20 | 9.05 | 256 303 242 |
| 90.4 | 3.50 | 7.70 | 6.45 | 169 251 230 |
| 100.4 | 2.35 | 13.07 | 3.37 | 154 363 184 |
| 110.4 | 5.40 | 23.03 | 8.40 | 257 530 320 |
| 120.4 | 32.11 | -1.74 | 26.21 | 682 – 616 |
| 130.4 | 8.32 | 12.16 | 8.91 | 376 455 389 |
| 140.4 | -2.29 | -15.05 | 3.91 | – – 278 |
| 150.4 | 5.96 | 13.78 | 8.90 | 367 558 449 |
| 160.4 | 5.20 | 8.24 | 21.37 | 366 461 742 |
| 170.4 | 3.33 | -141.90 | -9.84 | 311 – – |
| 180.4 | 5.89 | -13.37 | -1.29 | 438 – – |
| 190.4 | -42.24 | -14.75 | -115.18 | – – – |
| 200.4 | 2.17 | 9.35 | 5.01 | 295 613 449 |
| 210.4 | 9.48 | -3.83 | 9.10 | 648 – 635 |
| 220.4 | 5.59 | 0.04 | 10.36 | 521 46 709 |
| 230.4 | -15.36 | -1.16 | 12.64 | – – 819 |
| 240.4 | 4.07 | 0.26 | -30.46 | 485 122 – |
| 250.4 | 23.28 | 1.55 | 22.05 | 1208 311 1176 |
| 260.4 | 4.93 | 5.20 | 4.51 | 578 594 553 |
| 270.4 | 22.75 | 29.09 | 1.88 | 1290 1458 370 |
| 280.4 | -1.25 | 1.86 | 2.74 | – 383 464 |
| 290.4 | 7.74 | 7.77 | 6.23 | 808 810 725 |
| 300.4 | 11.36 | -0.17 | 9.10 | 1012 – 906 |
| 310.4 | -0.70 | 3.98 | -1.21 | – 619 – |
| 320.4 | 14.12 | 18.89 | 9.64 | 1204 1392 995 |
| 330.4 | 9.75 | 9.67 | 8.52 | 1031 1028 964 |
| 340.4 | 0.34 | 16.04 | 2.20 | 199 1363 505 |
| 350.4 | 1.48 | 25.00 | 3.49 | 426 1752 655 |
| 360.4 | 2.04 | 8.37 | 2.25 | 515 1043 540 |
| 370.4 | 8.84 | 27.92 | 9.94 | 1101 1957 1168 |
| 380.4 | -10.90 | -18.49 | -3.96 | – – – |
| 390.4 | 0.63 | -6.42 | 12.75 | 310 – 1394 |
| 400.4 | 0.56 | -10.82 | -3.11 | 299 – – |
| 410.4 | 2.19 | -3.90 | 5.36 | 608 – 950 |
| 420.4 | 2.30 | -3.60 | 1.20 | 638 – 460 |
| 430.4 | 1.26 | -1.17 | -1.85 | 483 – – |
| 440.4 | 3.07 | -1.46 | 1.89 | 772 – 605 |
| 450.4 | 4.77 | -3.32 | 1.63 | 984 – 575 |
| 460.4 | 6.76 | -2.40 | 2.30 | 1197 – 699 |
| 470.4 | 19.71 | -3.42 | -8.86 | 2088 – – |
| 480.4 | -12.31 | -1.61 | 2.70 | – – 789 |
| 490.4 | 2.33 | -0.83 | -11.30 | 748 – – |
| 500.4 | -356.55 | -1.56 | -107.08 | – – – |
| 510.4 | -24.83 | -0.27 | -14.52 | – – – |
| 520.4 | -6.98 | -0.11 | -6.82 | – – – |
| 530.4 | -1.32 | 0.08 | -2.09 | – 150 – |
| 540.4 | -3.24 | 0.20 | -1.88 | – 242 – |
| 550.4 | -1.16 | 0.35 | -0.38 | – 326 – |
| 560.4 | -0.30 | 0.45 | -0.21 | – 375 – |
| 570.4 | 2.67 | 0.54 | 1.54 | 932 418 708 |
| 580.4 | 1.74 | 0.63 | 2.02 | 767 462 825 |
| 590.4 | 8.69 | 0.72 | 4.40 | 1740 501 1238 |
| 600.4 | -9.07 | 0.79 | 8.62 | – 534 1763 |
| 610.4 | -2.63 | 0.86 | -5.13 | – 564 – |
| 620.4 | -1.26 | 0.92 | -1.41 | – 596 – |
| 630.4 | -0.61 | 0.99 | 0.08 | – 626 176 |
| 640.4 | -0.70 | 1.04 | -6.58 | – 652 – |
| 650.4 | -0.05 | 1.09 | -0.66 | – 680 – |
| 660.4 | 0.16 | 1.14 | -0.21 | 263 705 – |
| 670.4 | 0.34 | 1.19 | 0.11 | 389 730 221 |
| 680.4 | 0.48 | 1.23 | 0.32 | 471 754 387 |
| 690.4 | 0.60 | 1.27 | 0.49 | 534 777 481 |
| 700.4 | 0.70 | 1.30 | 0.62 | 587 800 550 |
| 710.4 | 0.79 | 1.34 | 0.73 | 633 822 606 |
| 720.4 | 0.87 | 1.37 | 0.82 | 673 844 653 |
| 730.4 | 0.94 | 1.40 | 0.90 | 710 865 695 |
| 740.4 | 1.01 | 1.43 | 0.98 | 744 886 732 |
| 750.4 | 1.07 | 1.46 | 1.04 | 775 907 766 |
| 760.4 | 1.12 | 1.49 | 1.10 | 805 927 798 |
| 770.4 | 1.17 | 1.51 | 1.16 | 834 947 828 |
| 780.4 | 1.22 | 1.53 | 1.21 | 861 967 857 |
| 790.4 | 1.26 | 1.56 | 1.25 | 886 986 884 |
| 800.4 | 1.30 | 1.58 | 1.29 | 911 1006 910 |
| 810.4 | 1.33 | 1.60 | 1.33 | 936 1025 935 |
| 820.4 | 1.37 | 1.62 | 1.37 | 959 1044 959 |
| 830.4 | 1.40 | 1.64 | 1.40 | 982 1063 983 |
| 840.4 | 1.43 | 1.65 | 1.43 | 1004 1081 1005 |

Where some of the whole tensor's principal values are negative and others positive the crystal is hyperbolic, and guides light on cones. These are the ranges over which the number of negative values stays the same, leaving out those narrower than 3 cm⁻¹:

| From (cm⁻¹) | To (cm⁻¹) | Signs |
| --- | --- | --- |
| 116 | 120 | one principal value negative |
| 157 | 161 | one principal value negative |
| 162 | 169 | one principal value negative |
| 182 | 186 | one principal value negative |
| 193 | 197 | one principal value negative |
| 206 | 211 | one principal value negative |
| 240 | 244 | one principal value negative |
| 251 | 254 | one principal value negative |
| 256 | 261 | one principal value negative |
| 274 | 277 | one principal value negative |
| 298 | 302 | one principal value negative |
| 305 | 309 | one principal value negative |
| 335 | 344 | one principal value negative |
| 344 | 350 | one principal value negative |
| 362 | 371 | one principal value negative |
| 379 | 384 | two negative |
| 385 | 390 | two negative |
| 392 | 396 | two negative |
| 402 | 411 | two negative |
| 411 | 417 | two negative |
| 420 | 428 | one principal value negative |
| 428 | 432 | two negative |
| 441 | 446 | one principal value negative |
| 447 | 452 | one principal value negative |
| 452 | 459 | one principal value negative |
| 460 | 467 | one principal value negative |
| 473 | 476 | two negative |
| 479 | 487 | two negative |
| 490 | 494 | two negative |
| 495 | 500 | two negative |
| 501 | 507 | two negative |
| 513 | 526 | all three negative |
| 526 | 529 | two negative |
| 529 | 534 | one principal value negative |
| 535 | 557 | one principal value negative |
| 558 | 567 | one principal value negative |
| 571 | 575 | one principal value negative |
| 597 | 604 | one principal value negative |
| 604 | 620 | two negative |
| 620 | 639 | one principal value negative |
| 639 | 647 | two negative |
| 647 | 653 | one principal value negative |
| 654 | 678 | one principal value negative |

A flat face binds a surface polariton near where ε rises through −1, and a small sphere resonates where it rises through −2. Taking each axis as if it were isotropic, and leaving out crossings that lie within 1 cm⁻¹ of a mode with strength along that axis:

| Axis | ε = −1 (cm⁻¹) | ε = −2 (cm⁻¹) |
| --- | --- | --- |
| x | 39, 59, 100, 148, 159, 163, 195, 206, 232, 253, 258, 280, 328, 339, 347, 359, 363, 388, 394, 476, 483, 501, 531, 552, 624 | 39, 59, 99, 148, 159, 163, 194, 206, 214, 232, 253, 258, 280, 327, 338, 347, 359, 386, 475, 482, 529, 545, 614 |
| y | 38, 142, 159, 196, 220, 250, 272, 300, 306, 335, 346, 360, 368, 396, 431, 441, 466, 478, 486 | 141, 159, 196, 214, 220, 229, 249, 272, 300, 305, 334, 346, 360, 368, 395, 416, 427, 440, 457, 462, 469 |
| z | 100, 148, 155, 158, 166, 180, 192, 237, 243, 254, 258, 267, 295, 308, 310, 325, 337, 346, 359, 382, 385, 396, 401, 407, 414, 431, 448, 469, 496, 512, 532, 546, 559, 623, 648 | 99, 148, 155, 158, 165, 180, 237, 242, 254, 258, 265, 269, 295, 308, 325, 336, 346, 381, 395, 401, 406, 413, 430, 447, 469, 496, 512, 531, 540, 617, 644 |

With a break of under 0.5 cm⁻¹ taken as none, the widest band in which ε is under −1 is 596.5–623.8 cm⁻¹ along x, 398.1–417.0 cm⁻¹ along y and 513.0–532.3 cm⁻¹ along z. Such a band can end within 1 cm⁻¹ of a mode, and so at a crossing that the table leaves out.

Along y the end at 417.0 cm⁻¹ is only a weak mode's break. With breaks of under 2 cm⁻¹ passed over, as a little damping would close them, the band goes on to 430.9 cm⁻¹.

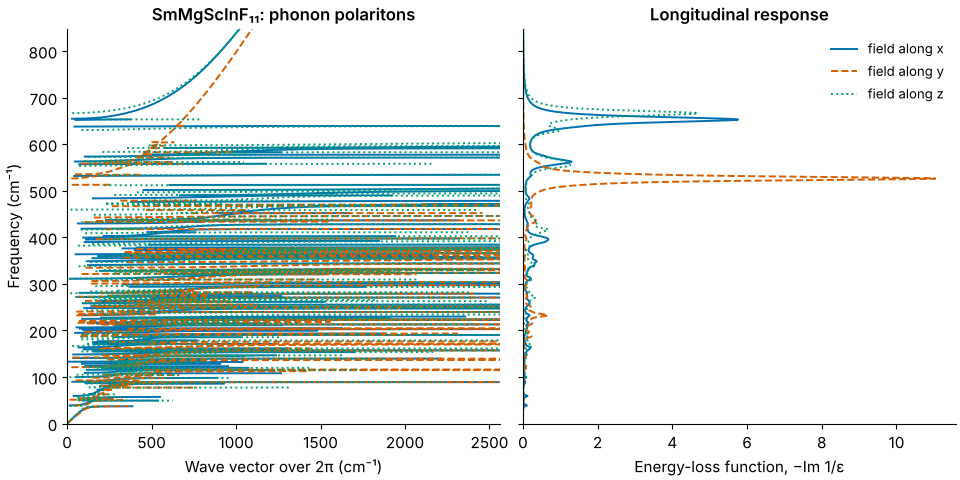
Left: the dispersion of light in ordering F2-67 (P1), without damping, for a field along each Cartesian axis. No wave travels where a curve is missing. Right: the energy-loss function with the assumed widths, which peaks at the longitudinal frequencies.

The widest ranges over which it is hyperbolic without a break, on a grid with steps of 0.14 cm⁻¹, are 597–678, 399–452 and 452–500 cm⁻¹.

## Isotope shifts of the vibrations: polymorph F2 of SmMgScInF11

### Ordering F2-67 (P1)

It stands for 94% of the polymorph at 300 K. Its modes are its own, so what follows isn't averaged with other orderings.

The modes are from r²SCAN+rVV10, in our DFT code. The log of the vibrations tells of the 4f electrons.

Changing an isotope changes the masses and leaves the force constants alone, so the shifts show which atoms each line belongs to. The dynamical matrix was built again from the force constants that were calculated for the vibrations at Γ, with each of the elements below in turn given another mass, and modes were paired by the overlap of their eigenvectors. A star marks a pair whose squared overlap is under 0.7, where the new mass mixes neighbouring modes and the shift means little. The masses are physical constants.

| Element | Usual mass (amu) | Substituted mass (amu) |
| --- | --- | --- |
| Mg | 24.305 | 25.983 |

| cm⁻¹ | Symmetry | Mg's share (%), and shift with ²⁶Mg (cm⁻¹) |
| --- | --- | --- |
| 37.4 | A | 0, -0.01 |
| 49.4 | A | 1, -0.01 |
| 50.9 | A | 2, -0.03 |
| 54.0 | A | 3, -0.06 |
| 57.4 | A | 3, -0.06 |
| 62.9 | A | 3, -0.06 |
| 72.4 | A | 1, -0.02 |
| 77.3 | A | 1, -0.02 |
| 81.0 | A | 1, -0.02 |
| 82.5 | A | 2, -0.05 |
| 85.7 | A | 2, -0.05 |
| 87.8 | A | 2, -0.06 |
| 89.1 | A | 1, -0.03 |
| 92.4 | A | 1, -0.05 |
| 98.2 | A | 1, -0.02 |
| 103.4 | A | 1, -0.03 |
| 104.4 | A | 1, -0.05 |
| 108.2 | A | 1, -0.05 |
| 112.5 | A | 3, -0.11 |
| 114.9 | A | 1, -0.06 |
| 116.2 | A | 2, -0.10 |
| 119.8 | A | 1, -0.06 |
| 120.6 | A | 0, -0.02 |
| 123.1 | A | 1, -0.04 |
| 128.2 | A | 1, -0.05 |
| 129.2 | A | 2, -0.09 |
| 132.4 | A | 2, -0.09 |
| 133.3 | A | 1, -0.05 |
| 136.6 | A | 1, -0.05 |
| 139.5 | A | 1, -0.05 |
| 144.7 | A | 2, -0.11 |
| 145.6 | A | 1, -0.07 |
| 146.7 | A | 0, -0.02 |
| 152.4 | A | 2, -0.09 |
| 153.5 | A | 2, -0.12 |
| 155.9 | A | 2, -0.11 |
| 157.3 | A | 5, -0.25 |
| 161.5 | A | 1, -0.03 |
| 170.1 | A | 3, -0.19 |
| 171.5 | A | 2, -0.14 |
| 174.8 | A | 1, -0.08 |
| 176.6 | A | 1, -0.07 |
| 178.8 | A | 2, -0.12 |
| 185.6 | A | 3, -0.19 |
| 190.4 | A | 1, -0.06 |
| 190.7 | A | 3, -0.21 |
| 193.4 | A | 1, -0.10 |
| 199.5 | A | 3, -0.27 |
| 202.9 | A | 3, -0.41 |
| 205.0 | A | 26, -1.68 |
| 207.4 | A | 3, -0.15 |
| 211.3 | A | 6, -0.58 |
| 213.1 | A | 3, -0.35 |
| 215.4 | A | 23, -1.41 |
| 218.2 | A | 2, -0.18 |
| 222.5 | A | 5, -0.38 |
| 224.0 | A | 3, -0.29* |
| 224.0 | A | 3, -0.18* |
| 226.7 | A | 5, -0.34 |
| 229.8 | A | 2, -0.14 |
| 234.5 | A | 4, -0.33 |
| 239.8 | A | 5, -0.40 |
| 247.3 | A | 2, -0.26 |
| 248.5 | A | 7, -0.54 |
| 251.1 | A | 4, -0.36 |
| 255.6 | A | 5, -0.50 |
| 261.5 | A | 2, -0.16 |
| 263.1 | A | 6, -0.62 |
| 266.0 | A | 3, -0.26 |
| 268.1 | A | 2, -0.14 |
| 270.7 | A | 1, -0.11 |
| 273.9 | A | 2, -0.27 |
| 279.1 | A | 12, -1.27 |
| 282.2 | A | 16, -1.37 |
| 285.3 | A | 4, -0.39 |
| 293.5 | A | 8, -0.77 |
| 297.5 | A | 11, -1.06 |
| 302.2 | A | 7, -0.80 |
| 304.1 | A | 8, -0.84 |
| 309.4 | A | 8, -0.91 |
| 320.8 | A | 6, -0.80 |
| 323.8 | A | 21, -2.91* |
| 326.3 | A | 31, -3.29 |
| 329.4 | A | 4, -0.56 |
| 332.0 | A | 12, -1.32 |
| 332.8 | A | 4, -0.41 |
| 344.2 | A | 14, -1.73 |
| 354.2 | A | 7, -0.93 |
| 356.6 | A | 9, -1.96* |
| 357.5 | A | 8, -0.91* |
| 362.0 | A | 22, -3.04* |
| 365.8 | A | 42, -4.41* |
| 371.3 | A | 24, -2.98 |
| 374.0 | A | 19, -1.74* |
| 375.5 | A | 22, -4.25* |
| 376.9 | A | 23, -2.00 |
| 379.0 | A | 43, -4.88* |
| 384.3 | A | 20, -2.36 |
| 392.3 | A | 34, -4.63 |
| 397.4 | A | 13, -1.59 |
| 398.1 | A | 25, -3.36 |
| 402.4 | A | 31, -3.62 |
| 410.9 | A | 14, -1.51 |
| 417.9 | A | 5, -0.62 |
| 428.3 | A | 6, -0.91 |
| 433.6 | A | 7, -0.89 |
| 436.5 | A | 8, -0.89 |
| 438.2 | A | 2, -0.21 |
| 446.1 | A | 7, -0.92 |
| 452.0 | A | 5, -0.75 |
| 458.7 | A | 11, -1.61 |
| 467.3 | A | 3, -0.48 |
| 470.2 | A | 3, -0.40 |
| 472.6 | A | 1, -0.17 |
| 478.9 | A | 4, -0.74 |
| 480.4 | A | 3, -0.36 |
| 490.0 | A | 5, -0.89 |
| 494.9 | A | 6, -0.85 |
| 500.4 | A | 12, -1.76 |
| 507.5 | A | 1, -0.17 |
| 513.0 | A | 3, -0.37 |
| 534.6 | A | 7, -1.15 |
| 558.0 | A | 2, -0.42 |
| 561.8 | A | 4, -0.79 |
| 571.3 | A | 1, -0.21 |
| 577.4 | A | 6, -1.02 |
| 582.7 | A | 1, -0.30 |
| 591.4 | A | 4, -0.79 |
| 596.5 | A | 12, -2.12 |
| 604.0 | A | 5, -0.99 |
| 639.1 | A | 9, -1.81 |
| 653.3 | A | 10, -2.03 |

For a small change of mass, or a mode that the element dominates, and unless the mode mixes with a near one of its own symmetry, a shift is close to ω[√(1 − s(1 − m/m′)) − 1], where m and m′ are the two masses and s is the element's share of the kinetic energy. That is exact for a diatomic molecule, and for any mode to first order in the change of mass. For the mode at 392 cm⁻¹ (A) with ²⁶Mg that is 392.3 × [√(1 − 0.340 × 0.0646) − 1] = -4.34 cm⁻¹, against -4.63 from the whole matrix. The shifts are harmonic, and leave out the change of volume and the disorder of a mixture of isotopes.

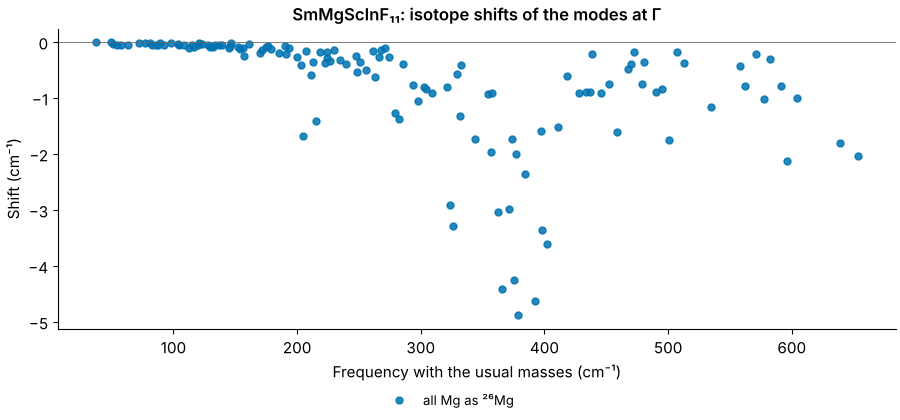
How far each real mode at Γ of ordering F2-67 (P1) moves when all atoms of one element are given another isotope's mass.

## The vibrations under pressure: polymorph F2 of SmMgScInF11

### Ordering F2-67 (P1)

It stands for 94% of the polymorph at 300 K. Its modes are its own, so what follows isn't averaged with other orderings.

The modes are from r²SCAN+rVV10, in our DFT code. The log of the vibrations tells of the 4f electrons.

Pressure shortens bonds and usually raises their frequencies, and a mode that falls instead may point to a coming distortion. The elastic constants and the atoms' shifts under strain, from strained cells, gave the cell and the atoms for a small pressure of each sign. Each of those cells then had its force constants calculated as the relaxed one had, by displacements of 0.015 Å in r²SCAN+rVV10, in our DFT code.

### The squeezed cell

Its vectors, as rows in Å, are:

```
 5.4008   0.0109   0.0026
 0.1107   6.7326   0.0136
 1.5374   0.1379  16.4701
```

It returned this stress in GPa, positive in tension:

```
-0.6475  -0.0048   0.0151
-0.0048  -0.6993  -0.0043
 0.0151  -0.0043  -0.6611
```

So its pressure is +0.6659 GPa from the relaxed cell's 0.0034, at a volume -1.20% from it. The largest force left on an atom is 24.9 meV/Å. Its displaced cells returned these forces in eV/Å, with the shifts in Å:

```
at rest
Sm1 0.01048 -0.00985 0.00516
Sm2 0.00278 0.00006 0.00535
Sm3 0.00293 0.00717 0.01282
Sc1 0.00337 0.00630 -0.00290
Sc2 0.00143 0.00028 -0.02484
Sc3 0.00155 0.00023 -0.00986
F1 -0.00482 0.00442 -0.00181
F2 -0.00012 0.00300 -0.00043
F3 -0.00140 -0.00226 -0.00488
F4 0.00053 0.00084 0.00143
F5 -0.00524 0.00497 -0.00229
F6 0.00097 0.00325 -0.00223
F7 0.00154 -0.00035 0.00203
F8 -0.00037 -0.00325 -0.00828
F9 0.00186 -0.00215 0.00763
F10 0.00418 0.00324 0.00173
F11 -0.00659 -0.01070 0.00446
F12 -0.00591 0.00036 -0.00216
F13 -0.00176 -0.00097 0.00039
F14 0.00157 -0.00402 -0.00031
F15 -0.00175 0.00230 0.00017
F16 -0.00345 0.00039 -0.00492
F17 -0.00010 -0.00166 0.00039
F18 -0.00089 0.00689 0.00228
F19 0.00169 -0.00027 -0.00084
F20 -0.00146 -0.00071 0.00249
F21 0.00235 0.00125 -0.00049
F22 0.00444 0.00109 -0.00145
F23 0.00400 -0.00109 0.00869
F24 -0.00281 -0.00180 -0.00464
F25 -0.00131 0.00016 -0.00004
F26 -0.01375 0.00135 -0.01342
F27 0.00112 -0.00406 0.00110
F28 0.00021 0.00204 -0.00053
F29 0.00183 0.00310 0.00196
F30 -0.00271 -0.00143 -0.00228
F31 -0.00165 0.00068 0.00093
F32 -0.00069 -0.00045 0.00076
F33 0.00604 -0.00581 -0.00078
Mg1 -0.00133 0.00006 0.00137
Mg2 0.00154 -0.00031 0.00197
Mg3 0.00062 0.00088 0.00087
In1 0.00556 -0.00447 -0.00326
In2 0.00143 -0.00118 0.00756
In3 -0.00590 0.00248 0.02111

Sm1 moved by 0.01500 0.00003 0.00001
Sm1 -0.20325 -0.01344 -0.06967
Sm2 0.03400 -0.00008 0.01022
Sm3 0.00938 0.00437 0.00466
Sc1 -0.01436 0.00718 -0.00276
Sc2 0.00168 0.00029 -0.02374
Sc3 0.00224 -0.00004 -0.01049
F1 0.02804 0.01876 0.03831
F2 0.05540 -0.00147 0.06179
F3 -0.00526 0.00077 -0.00574
F4 -0.00225 0.00128 0.00443
F5 0.01384 0.02662 0.00070
F6 0.01628 -0.00044 -0.01001
F7 -0.00251 0.00004 0.00513
F8 0.00315 -0.00497 -0.00760
F9 -0.00367 -0.00164 0.00502
F10 0.01285 0.00353 0.00362
F11 0.00931 -0.02157 -0.00641
F12 -0.00615 0.00039 -0.00261
F13 -0.00421 -0.00029 -0.00109
F14 0.00162 -0.00403 -0.00052
F15 -0.00171 0.00232 -0.00005
F16 -0.00323 0.00035 -0.00507
F17 -0.00048 -0.00239 -0.00068
F18 -0.00120 0.00698 0.00216
F19 0.00160 -0.00027 -0.00109
F20 -0.00163 -0.00069 0.00234
F21 0.00244 0.00128 -0.00078
F22 0.00455 0.00105 -0.00174
F23 0.00775 -0.00114 0.01139
F24 -0.00309 -0.00182 -0.00533
F25 -0.00243 -0.00212 -0.00270
F26 0.00149 -0.01571 -0.01370
F27 0.00143 -0.00425 0.00089
F28 0.00054 0.00222 -0.00073
F29 0.00193 0.00310 0.00177
F30 0.00057 -0.00168 -0.00065
F31 -0.00186 0.00069 0.00087
F32 -0.00187 0.00160 -0.00210
F33 0.01919 -0.00344 -0.00784
Mg1 -0.00151 -0.00008 0.00238
Mg2 0.03196 0.00066 -0.00406
Mg3 0.00056 0.00087 0.00127
In1 0.00586 -0.00429 -0.00252
In2 0.00144 -0.00118 0.00818
In3 -0.00841 0.00266 0.02452

Sm1 moved by -0.01500 -0.00003 -0.00001
Sm1 0.22404 -0.00511 0.07851
Sm2 -0.02863 0.00026 0.00019
Sm3 -0.00386 0.00985 0.02107
Sc1 0.02156 0.00538 -0.00320
Sc2 0.00118 0.00028 -0.02592
Sc3 0.00082 0.00050 -0.00925
F1 -0.03969 -0.01064 -0.04506
F2 -0.05241 0.00726 -0.05842
F3 0.00250 -0.00533 -0.00400
F4 0.00333 0.00040 -0.00160
F5 -0.02462 -0.01636 -0.00524
F6 -0.01534 0.00775 0.00655
F7 0.00555 -0.00075 -0.00104
F8 -0.00391 -0.00151 -0.00898
F9 0.00735 -0.00264 0.01023
F10 -0.00418 0.00317 -0.00054
F11 -0.02142 -0.00070 0.01400
F12 -0.00566 0.00034 -0.00172
F13 0.00070 -0.00166 0.00186
F14 0.00152 -0.00401 -0.00011
F15 -0.00179 0.00229 0.00039
F16 -0.00367 0.00043 -0.00478
F17 0.00029 -0.00092 0.00146
F18 -0.00059 0.00679 0.00240
F19 0.00177 -0.00027 -0.00061
F20 -0.00130 -0.00072 0.00262
F21 0.00226 0.00123 -0.00020
F22 0.00434 0.00113 -0.00117
F23 0.00024 -0.00105 0.00598
F24 -0.00253 -0.00179 -0.00397
F25 -0.00018 0.00241 0.00259
F26 -0.02933 0.01847 -0.01313
F27 0.00083 -0.00387 0.00131
F28 -0.00013 0.00186 -0.00033
F29 0.00172 0.00311 0.00215
F30 -0.00599 -0.00117 -0.00387
F31 -0.00144 0.00066 0.00098
F32 0.00049 -0.00249 0.00359
F33 -0.00791 -0.00887 0.00725
Mg1 -0.00114 0.00021 0.00037
Mg2 -0.02875 -0.00126 0.00843
Mg3 0.00069 0.00089 0.00047
In1 0.00528 -0.00466 -0.00398
In2 0.00142 -0.00118 0.00696
In3 -0.00341 0.00230 0.01774

Sm1 moved by 0.00025 0.01500 0.00003
Sm1 0.00198 -0.27059 -0.02554
Sm2 0.00800 -0.01761 0.01307
Sm3 0.00327 0.07644 0.01155
Sc1 0.00593 0.09020 -0.00411
Sc2 0.00149 0.00019 -0.02391
Sc3 0.00154 0.00387 -0.00947
F1 0.01279 0.01701 0.01612
F2 -0.00941 0.01266 -0.00947
F3 -0.00176 -0.00449 -0.00218
F4 0.00105 -0.00240 0.00050
F5 0.01922 0.06245 0.01281
F6 -0.00751 0.01611 0.00144
F7 0.00113 -0.00490 0.00213
F8 -0.00037 -0.00865 -0.01013
F9 0.00186 -0.01688 0.00798
F10 -0.00139 0.01197 0.00591
F11 -0.01395 0.00327 0.00812
F12 -0.00609 0.00043 -0.00250
F13 -0.00306 0.00042 0.00024
F14 0.00163 -0.00406 -0.00055
F15 -0.00170 0.00232 -0.00004
F16 -0.00320 0.00017 -0.00529
F17 -0.00031 -0.00137 -0.00015
F18 -0.00028 0.00794 0.00206
F19 0.00160 -0.00031 -0.00109
F20 -0.00163 -0.00084 0.00207
F21 0.00241 0.00121 -0.00069
F22 0.00453 0.00116 -0.00170
F23 0.00383 0.00253 0.00786
F24 -0.00299 -0.00169 -0.00502
F25 -0.00061 0.00038 -0.00191
F26 -0.02947 0.04291 -0.02109
F27 0.00131 -0.00436 0.00068
F28 0.00017 0.00191 -0.00054
F29 0.00204 0.00317 0.00150
F30 -0.00254 -0.00729 -0.00227
F31 -0.00178 0.00035 0.00069
F32 -0.00138 0.00016 0.00183
F33 0.01103 0.00642 -0.00259
Mg1 -0.00153 -0.00035 0.00193
Mg2 0.00220 -0.01929 0.00314
Mg3 0.00060 0.00111 0.00136
In1 0.00573 -0.00114 -0.00332
In2 0.00149 -0.00107 0.00832
In3 -0.00585 0.00053 0.02225

Sm1 moved by -0.00025 -0.01500 -0.00003
Sm1 0.01657 0.24967 0.03384
Sm2 -0.00230 0.01765 -0.00206
Sm3 0.00298 -0.06203 0.01321
Sc1 0.00024 -0.07753 -0.00091
Sc2 0.00138 0.00037 -0.02575
Sc3 0.00160 -0.00340 -0.01011
F1 -0.02235 -0.00750 -0.01971
F2 0.00853 -0.00631 0.00795
F3 -0.00106 0.00009 -0.00751
F4 -0.00001 0.00399 0.00239
F5 -0.02767 -0.04558 -0.01619
F6 0.00882 -0.00871 -0.00520
F7 0.00198 0.00417 0.00185
F8 -0.00028 0.00212 -0.00627
F9 0.00201 0.01257 0.00731
F10 0.01005 -0.00485 -0.00293
F11 0.00134 -0.02531 0.00019
F12 -0.00573 0.00030 -0.00183
F13 -0.00051 -0.00236 0.00048
F14 0.00151 -0.00398 -0.00008
F15 -0.00179 0.00228 0.00038
F16 -0.00370 0.00062 -0.00454
F17 0.00013 -0.00199 0.00091
F18 -0.00150 0.00587 0.00249
F19 0.00177 -0.00023 -0.00060
F20 -0.00130 -0.00057 0.00290
F21 0.00228 0.00130 -0.00029
F22 0.00436 0.00102 -0.00122
F23 0.00416 -0.00470 0.00955
F24 -0.00263 -0.00191 -0.00427
F25 -0.00201 -0.00002 0.00184
F26 0.00325 -0.04683 -0.00479
F27 0.00094 -0.00375 0.00150
F28 0.00024 0.00215 -0.00053
F29 0.00162 0.00303 0.00243
F30 -0.00294 0.00443 -0.00245
F31 -0.00154 0.00100 0.00114
F32 0.00000 -0.00111 -0.00030
F33 0.00044 -0.01907 0.00181
Mg1 -0.00112 0.00048 0.00084
Mg2 0.00083 0.01865 0.00065
Mg3 0.00065 0.00064 0.00040
In1 0.00536 -0.00781 -0.00327
In2 0.00138 -0.00129 0.00682
In3 -0.00596 0.00442 0.01995

Sm1 moved by 0.00139 0.00013 0.01493
Sm1 -0.08327 -0.03941 -0.29490
Sm2 0.00849 -0.00208 0.04855
Sm3 -0.00260 0.00762 -0.03875
Sc1 0.00348 0.00761 -0.04437
Sc2 0.00258 0.00035 0.00355
Sc3 0.00234 -0.00019 0.00695
F1 0.05235 0.02324 0.06730
F2 0.07359 -0.00199 0.07967
F3 -0.00149 0.00675 -0.00584
F4 0.00047 -0.00459 -0.00115
F5 -0.00605 0.01957 0.02911
F6 -0.01553 0.00273 0.02431
F7 0.00130 0.00011 0.00208
F8 0.00135 -0.00577 -0.00839
F9 0.01562 -0.00379 0.03589
F10 0.00638 0.00927 0.02414
F11 -0.02607 -0.00611 0.03558
F12 -0.01096 0.00045 -0.01181
F13 -0.00758 -0.00032 -0.01230
F14 0.00332 -0.00460 -0.00719
F15 -0.00003 0.00278 -0.00681
F16 -0.00007 0.00065 -0.01384
F17 0.00207 -0.00473 -0.00808
F18 0.00084 0.00947 -0.00515
F19 -0.00124 -0.00027 -0.00876
F20 -0.00553 -0.00064 -0.00705
F21 0.00460 0.00044 -0.00805
F22 0.00662 0.00166 -0.00908
F23 0.00185 -0.00147 -0.00515
F24 -0.00835 -0.00190 -0.01621
F25 -0.00015 -0.00371 -0.00833
F26 -0.01958 -0.01208 0.01767
F27 0.00303 -0.00493 -0.00576
F28 0.00217 0.00302 -0.00732
F29 0.00769 0.00310 -0.01061
F30 -0.00255 -0.00129 -0.00155
F31 -0.00538 0.00072 -0.00668
F32 0.00057 0.00303 -0.00774
F33 -0.00833 -0.00208 0.02617
Mg1 -0.00092 0.00045 0.01973
Mg2 0.00336 0.00111 0.02494
Mg3 0.00006 0.00104 0.01709
In1 0.00460 -0.00450 0.01517
In2 0.00194 -0.00126 0.03114
In3 -0.00497 0.00252 0.05185

Sm1 moved by -0.00139 -0.00013 -0.01493
Sm1 0.10368 0.02114 0.30742
Sm2 -0.00301 0.00218 -0.03801
Sm3 0.00840 0.00672 0.06510
Sc1 0.00338 0.00498 0.03811
Sc2 0.00028 0.00021 -0.05326
Sc3 0.00077 0.00064 -0.02686
F1 -0.06669 -0.01565 -0.07503
F2 -0.06857 0.00767 -0.07649
F3 -0.00125 -0.01137 -0.00397
F4 0.00062 0.00631 0.00393
F5 -0.00452 -0.00970 -0.03409
F6 0.01658 0.00450 -0.02814
F7 0.00166 -0.00082 0.00216
F8 -0.00214 -0.00070 -0.00824
F9 -0.01196 -0.00048 -0.02072
F10 0.00268 -0.00192 -0.02244
F11 0.01421 -0.01611 -0.02774
F12 -0.00084 0.00028 0.00750
F13 0.00405 -0.00163 0.01312
F14 -0.00019 -0.00344 0.00658
F15 -0.00347 0.00184 0.00716
F16 -0.00683 0.00013 0.00401
F17 -0.00226 0.00145 0.00889
F18 -0.00262 0.00428 0.00971
F19 0.00462 -0.00027 0.00708
F20 0.00262 -0.00077 0.01202
F21 0.00009 0.00207 0.00709
F22 0.00226 0.00053 0.00619
F23 0.00621 -0.00072 0.02239
F24 0.00274 -0.00171 0.00694
F25 -0.00250 0.00397 0.00825
F26 -0.00800 0.01502 -0.04484
F27 -0.00079 -0.00322 0.00798
F28 -0.00177 0.00109 0.00628
F29 -0.00405 0.00310 0.01453
F30 -0.00279 -0.00156 -0.00286
F31 0.00210 0.00063 0.00858
F32 -0.00197 -0.00389 0.00926
F33 0.01944 -0.01035 -0.02688
Mg1 -0.00175 -0.00033 -0.01703
Mg2 -0.00026 -0.00171 -0.02106
Mg3 0.00119 0.00072 -0.01539
In1 0.00651 -0.00444 -0.02164
In2 0.00093 -0.00110 -0.01605
In3 -0.00677 0.00243 -0.00956

Sm2 moved by 0.01500 0.00003 0.00001
Sm1 0.04183 -0.00528 0.00810
Sm2 -0.19646 -0.00147 -0.06474
Sm3 -0.00331 0.00712 0.00826
Sc1 0.00559 0.00562 -0.00268
Sc2 -0.00187 0.00064 -0.02227
Sc3 0.00146 0.00020 -0.00946
F1 0.02039 -0.00803 0.03133
F2 -0.00193 0.00335 -0.00199
F3 0.01276 0.00703 -0.00308
F4 0.01462 0.00242 -0.00041
F5 -0.00706 0.00492 0.00182
F6 0.00017 0.00272 -0.00289
F7 0.00161 -0.00033 0.00193
F8 -0.00893 0.00000 -0.01201
F9 0.00369 -0.00221 0.00706
F10 0.01029 0.00466 0.00657
F11 0.00724 -0.00119 -0.01027
F12 -0.00352 0.00015 0.00086
F13 0.06570 -0.01602 0.06722
F14 0.00205 -0.00373 -0.00034
F15 -0.00133 0.00204 0.00011
F16 -0.00923 0.00195 -0.00309
F17 0.01442 -0.00621 -0.00977
F18 0.00707 0.00912 -0.00436
F19 0.00119 -0.00021 -0.00103
F20 0.00260 -0.00102 0.00565
F21 0.00178 0.00332 -0.00413
F22 0.00361 -0.00160 -0.00454
F23 0.00384 -0.00112 0.00836
F24 -0.00291 -0.00184 -0.00510
F25 -0.00124 0.00008 -0.00024
F26 -0.01666 0.00124 -0.01148
F27 0.00116 -0.00405 0.00094
F28 0.00024 0.00204 -0.00068
F29 0.00207 0.00310 0.00167
F30 -0.00286 -0.00137 -0.00229
F31 -0.00173 0.00068 0.00077
F32 -0.00061 -0.00039 0.00052
F33 0.00528 -0.00534 -0.00171
Mg1 0.02866 0.00334 -0.00063
Mg2 0.00136 -0.00019 0.00288
Mg3 0.00064 0.00086 0.00103
In1 0.00401 -0.00578 -0.00524
In2 0.00015 -0.00171 0.00751
In3 -0.00582 0.00250 0.02185

Sm2 moved by -0.01500 -0.00003 -0.00001
Sm1 -0.02078 -0.01447 0.00245
Sm2 0.20444 0.00119 0.07788
Sm3 0.00947 0.00734 0.01728
Sc1 0.00114 0.00697 -0.00315
Sc2 0.00475 -0.00008 -0.02744
Sc3 0.00163 0.00027 -0.01029
F1 -0.02830 0.01629 -0.03218
F2 0.00169 0.00265 0.00113
F3 -0.01574 -0.01154 -0.00674
F4 -0.01349 -0.00061 0.00325
F5 -0.00342 0.00500 -0.00641
F6 0.00177 0.00378 -0.00158
F7 0.00146 -0.00038 0.00215
F8 0.00822 -0.00642 -0.00455
F9 0.00005 -0.00208 0.00823
F10 -0.00312 0.00244 -0.00241
F11 -0.02083 -0.02074 0.02022
F12 -0.00828 0.00058 -0.00518
F13 -0.07329 0.01506 -0.07127
F14 0.00109 -0.00431 -0.00028
F15 -0.00217 0.00258 0.00024
F16 0.00233 -0.00118 -0.00674
F17 -0.01343 0.00208 0.00934
F18 -0.00834 0.00513 0.00820
F19 0.00219 -0.00033 -0.00065
F20 -0.00553 -0.00040 -0.00071
F21 0.00291 -0.00083 0.00318
F22 0.00526 0.00380 0.00167
F23 0.00416 -0.00107 0.00903
F24 -0.00270 -0.00177 -0.00418
F25 -0.00138 0.00023 0.00016
F26 -0.01086 0.00147 -0.01532
F27 0.00109 -0.00407 0.00126
F28 0.00017 0.00204 -0.00037
F29 0.00158 0.00311 0.00227
F30 -0.00256 -0.00149 -0.00227
F31 -0.00157 0.00067 0.00110
F32 -0.00077 -0.00051 0.00100
F33 0.00680 -0.00629 0.00015
Mg1 -0.03147 -0.00320 0.00298
Mg2 0.00173 -0.00042 0.00105
Mg3 0.00061 0.00090 0.00069
In1 0.00674 -0.00319 -0.00116
In2 0.00275 -0.00065 0.00761
In3 -0.00599 0.00245 0.02036

Sm2 moved by 0.00025 0.01500 0.00003
Sm1 0.01083 -0.02743 0.00320
Sm2 -0.00231 -0.21612 0.02624
Sm3 -0.00094 0.07365 0.01245
Sc1 0.00381 0.00874 -0.00214
Sc2 0.00144 -0.00200 -0.02598
Sc3 0.00155 0.00035 -0.01042
F1 -0.01293 0.01338 -0.01185
F2 0.00032 0.00362 0.00076
F3 0.01713 0.03972 0.01329
F4 0.01455 0.01914 0.00808
F5 -0.00478 0.00324 -0.00465
F6 0.00036 0.00436 -0.00212
F7 0.00145 -0.00042 0.00216
F8 -0.00126 -0.01680 -0.00658
F9 0.00169 -0.00658 0.00569
F10 0.00370 0.01184 -0.00683
F11 -0.00048 0.00594 -0.00706
F12 -0.00579 0.00343 -0.00191
F13 -0.01211 0.00732 -0.00904
F14 0.00141 -0.00436 0.00002
F15 -0.00167 0.00232 0.00002
F16 -0.00436 -0.00551 -0.00475
F17 -0.00594 0.01648 0.00483
F18 0.00214 0.01923 -0.00087
F19 0.00179 -0.00066 -0.00070
F20 -0.00173 -0.00660 0.00009
F21 0.00155 0.00120 0.00162
F22 0.00495 0.00216 -0.00268
F23 0.00407 -0.00102 0.00894
F24 -0.00266 -0.00163 -0.00431
F25 -0.00134 0.00024 0.00016
F26 -0.01474 -0.00189 -0.01232
F27 0.00106 -0.00408 0.00130
F28 0.00016 0.00203 -0.00037
F29 0.00168 0.00314 0.00229
F30 -0.00268 -0.00161 -0.00222
F31 -0.00154 0.00063 0.00114
F32 -0.00075 -0.00050 0.00102
F33 0.00644 -0.00597 -0.00031
Mg1 -0.00232 -0.01853 -0.00055
Mg2 0.00135 -0.00074 0.00131
Mg3 0.00062 0.00115 0.00050
In1 0.00003 0.07357 -0.00567
In2 0.00213 0.00318 0.00785
In3 -0.00587 0.00238 0.02036

Sm2 moved by -0.00025 -0.01500 -0.00003
Sm1 0.01005 0.00765 0.00689
Sm2 0.00649 0.21524 -0.01667
Sm3 0.00644 -0.05924 0.01395
Sc1 0.00297 0.00387 -0.00356
Sc2 0.00143 0.00257 -0.02363
Sc3 0.00154 0.00011 -0.00929
F1 0.00288 -0.00411 0.00774
F2 -0.00053 0.00239 -0.00160
F3 -0.01844 -0.03830 -0.02140
F4 -0.01449 -0.02251 -0.00577
F5 -0.00567 0.00677 0.00002
F6 0.00158 0.00218 -0.00235
F7 0.00163 -0.00029 0.00189
F8 0.00046 0.01029 -0.01001
F9 0.00197 0.00226 0.00944
F10 0.00429 -0.00474 0.01067
F11 -0.01323 -0.02794 0.01690
F12 -0.00603 -0.00270 -0.00245
F13 0.00930 -0.00952 0.01042
F14 0.00174 -0.00366 -0.00063
F15 -0.00183 0.00227 0.00033
F16 -0.00253 0.00629 -0.00500
F17 0.00646 -0.02058 -0.00472
F18 -0.00340 -0.00469 0.00478
F19 0.00158 0.00012 -0.00098
F20 -0.00117 0.00519 0.00500
F21 0.00315 0.00136 -0.00263
F22 0.00394 -0.00004 -0.00026
F23 0.00393 -0.00116 0.00843
F24 -0.00296 -0.00198 -0.00499
F25 -0.00128 0.00008 -0.00024
F26 -0.01275 0.00452 -0.01454
F27 0.00119 -0.00403 0.00090
F28 0.00025 0.00204 -0.00069
F29 0.00198 0.00307 0.00162
F30 -0.00276 -0.00124 -0.00237
F31 -0.00176 0.00072 0.00071
F32 -0.00063 -0.00041 0.00050
F33 0.00564 -0.00569 -0.00124
Mg1 -0.00023 0.01863 0.00350
Mg2 0.00173 0.00013 0.00263
Mg3 0.00062 0.00060 0.00123
In1 0.01171 -0.08252 -0.00158
In2 0.00069 -0.00554 0.00717
In3 -0.00593 0.00257 0.02188

Sm2 moved by 0.00139 0.00013 0.01493
Sm1 0.01839 -0.00217 0.04823
Sm2 -0.08605 0.02191 -0.30792
Sm3 -0.00272 0.00261 -0.01973
Sc1 0.00155 0.00533 0.01869
Sc2 0.00442 0.00047 0.00822
Sc3 0.00258 0.00018 0.01703
F1 0.04706 -0.01265 0.06630
F2 -0.00554 0.00305 -0.01325
F3 -0.00236 0.01126 0.02942
F4 -0.00370 -0.00051 0.03085
F5 -0.00500 -0.00044 -0.00471
F6 0.00258 -0.00024 -0.01037
F7 0.00777 -0.00040 -0.00927
F8 0.00965 -0.00278 0.01701
F9 0.00123 -0.00030 0.00567
F10 -0.00116 -0.00129 0.02273
F11 -0.02471 -0.02299 0.05096
F12 -0.01053 0.00023 -0.01496
F13 0.07547 -0.01548 0.07785
F14 0.00331 -0.00304 -0.00692
F15 -0.00004 0.00130 -0.00653
F16 -0.00369 0.00202 -0.00224
F17 -0.01664 -0.00407 0.02964
F18 -0.00974 0.01468 0.02878
F19 -0.00102 -0.00030 -0.00785
F20 -0.00287 -0.00029 0.00075
F21 0.00428 0.00391 -0.00942
F22 0.00598 -0.00229 -0.01046
F23 0.00083 -0.00111 -0.00017
F24 -0.00864 -0.00193 -0.01661
F25 0.00045 0.00003 -0.00713
F26 -0.01189 0.00770 -0.01821
F27 0.00336 -0.00311 -0.00626
F28 0.00245 0.00109 -0.00775
F29 0.00759 0.00311 -0.01028
F30 -0.00877 -0.00144 -0.01369
F31 -0.00643 0.00078 -0.00825
F32 0.00109 -0.00044 -0.00634
F33 0.00744 -0.00298 -0.00895
Mg1 0.00148 0.00188 0.02514
Mg2 0.00217 0.00016 0.01983
Mg3 0.00015 0.00105 0.01729
In1 0.00506 -0.00338 -0.05708
In2 0.00220 -0.00152 0.02318
In3 -0.00702 0.00241 0.04679

Sm2 moved by -0.00139 -0.00013 -0.01493
Sm1 0.00265 -0.01746 -0.03777
Sm2 0.09304 -0.02076 0.31681
Sm3 0.00857 0.01163 0.04482
Sc1 0.00522 0.00726 -0.02455
Sc2 -0.00161 0.00010 -0.05797
Sc3 0.00051 0.00029 -0.03675
F1 -0.05237 0.02029 -0.06572
F2 0.00532 0.00295 0.01235
F3 -0.00050 -0.01567 -0.03932
F4 0.00478 0.00242 -0.02790
F5 -0.00550 0.01033 0.00020
F6 -0.00066 0.00671 0.00589
F7 -0.00470 -0.00031 0.01335
F8 -0.01030 -0.00369 -0.03345
F9 0.00254 -0.00396 0.00968
F10 0.00902 0.00806 -0.01880
F11 0.00979 0.00005 -0.03964
F12 -0.00132 0.00050 0.01071
F13 -0.08441 0.01455 -0.08065
F14 -0.00017 -0.00502 0.00628
F15 -0.00345 0.00333 0.00686
F16 -0.00314 -0.00125 -0.00773
F17 0.01748 0.00002 -0.02961
F18 0.00883 -0.00013 -0.02521
F19 0.00438 -0.00023 0.00614
F20 -0.00012 -0.00112 0.00409
F21 0.00044 -0.00145 0.00844
F22 0.00293 0.00452 0.00756
F23 0.00717 -0.00107 0.01753
F24 0.00303 -0.00168 0.00733
F25 -0.00307 0.00028 0.00704
F26 -0.01563 -0.00494 -0.00855
F27 -0.00111 -0.00501 0.00846
F28 -0.00203 0.00300 0.00669
F29 -0.00394 0.00309 0.01421
F30 0.00334 -0.00141 0.00913
F31 0.00313 0.00057 0.01010
F32 -0.00247 -0.00046 0.00785
F33 0.00463 -0.00862 0.00737
Mg1 -0.00414 -0.00175 -0.02234
Mg2 0.00093 -0.00077 -0.01586
Mg3 0.00110 0.00071 -0.01554
In1 0.00595 -0.00556 0.05093
In2 0.00066 -0.00084 -0.00793
In3 -0.00478 0.00254 -0.00455

Sm3 moved by 0.01500 0.00003 0.00001
Sm1 0.01729 -0.00968 -0.00103
Sm2 -0.00379 -0.00345 0.00034
Sm3 -0.21179 0.01592 0.00345
Sc1 0.04472 0.00796 0.00733
Sc2 0.00121 0.00027 -0.02420
Sc3 0.00056 0.00027 -0.00840
F1 -0.01162 0.00577 -0.00316
F2 0.00261 0.00298 0.00105
F3 0.02591 -0.02223 -0.01842
F4 0.00526 0.00365 -0.00455
F5 0.00167 0.01187 -0.01189
F6 -0.00262 0.00621 -0.00358
F7 0.00210 -0.00038 -0.00077
F8 0.03997 -0.01885 0.01992
F9 0.04506 -0.00034 0.03231
F10 0.02305 0.02247 0.00589
F11 0.00253 -0.01564 0.00175
F12 -0.00600 0.00051 -0.00225
F13 0.00042 -0.00163 0.00064
F14 0.00167 -0.00402 -0.00048
F15 -0.00166 0.00229 0.00001
F16 -0.00131 0.00004 -0.00995
F17 -0.00343 0.00105 -0.00096
F18 -0.00398 0.00772 0.00552
F19 0.00141 -0.00027 -0.00133
F20 -0.00104 -0.00077 0.00406
F21 0.00243 0.00085 -0.00075
F22 0.00467 0.00142 -0.00173
F23 0.00374 -0.00104 0.00847
F24 -0.00294 -0.00180 -0.00494
F25 -0.00112 0.00048 -0.00008
F26 -0.00796 -0.00734 -0.02415
F27 0.00123 -0.00394 0.00086
F28 0.00031 0.00191 -0.00076
F29 0.00197 0.00310 0.00168
F30 -0.00517 -0.00152 -0.00376
F31 -0.00188 0.00068 0.00047
F32 -0.00054 -0.00076 0.00074
F33 0.00199 -0.00807 -0.00078
Mg1 -0.00102 -0.00073 0.00174
Mg2 0.00054 -0.00060 0.00241
Mg3 0.00073 0.00090 0.00142
In1 0.04076 0.00357 -0.00280
In2 0.00000 -0.00129 0.00923
In3 -0.00595 0.00245 0.02144

Sm3 moved by -0.01500 -0.00003 -0.00001
Sm1 0.00407 -0.01006 0.01131
Sm2 0.00897 0.00343 0.01048
Sm3 0.21543 -0.00066 0.02296
Sc1 -0.03744 0.00465 -0.01253
Sc2 0.00165 0.00029 -0.02550
Sc3 0.00252 0.00019 -0.01133
F1 0.00198 0.00298 -0.00046
F2 -0.00282 0.00303 -0.00189
F3 -0.02704 0.01627 0.00714
F4 -0.00414 -0.00191 0.00712
F5 -0.01234 -0.00221 0.00783
F6 0.00450 0.00035 -0.00092
F7 0.00099 -0.00033 0.00480
F8 -0.04505 0.01348 -0.03988
F9 -0.03656 -0.00385 -0.01400
F10 -0.01443 -0.01636 -0.00245
F11 -0.01557 -0.00610 0.00715
F12 -0.00581 0.00022 -0.00207
F13 -0.00396 -0.00031 0.00012
F14 0.00147 -0.00402 -0.00014
F15 -0.00184 0.00232 0.00034
F16 -0.00562 0.00075 0.00014
F17 0.00328 -0.00438 0.00174
F18 0.00220 0.00609 -0.00096
F19 0.00196 -0.00027 -0.00035
F20 -0.00187 -0.00065 0.00091
F21 0.00227 0.00167 -0.00022
F22 0.00422 0.00075 -0.00118
F23 0.00426 -0.00114 0.00891
F24 -0.00267 -0.00180 -0.00434
F25 -0.00150 -0.00016 0.00000
F26 -0.01993 0.01042 -0.00184
F27 0.00102 -0.00418 0.00135
F28 0.00010 0.00217 -0.00029
F29 0.00168 0.00310 0.00226
F30 -0.00028 -0.00133 -0.00081
F31 -0.00142 0.00067 0.00139
F32 -0.00084 -0.00015 0.00078
F33 0.01002 -0.00360 -0.00079
Mg1 -0.00163 0.00086 0.00099
Mg2 0.00252 -0.00001 0.00153
Mg3 0.00052 0.00086 0.00031
In1 -0.02985 -0.01248 -0.00426
In2 0.00287 -0.00107 0.00588
In3 -0.00586 0.00250 0.02077

Sm3 moved by 0.00025 0.01500 0.00003
Sm1 0.00748 0.05945 0.00553
Sm2 0.00263 0.06646 -0.00028
Sm3 0.00910 -0.25547 0.00280
Sc1 0.00335 -0.01762 -0.00199
Sc2 0.00146 0.00060 -0.02445
Sc3 0.00146 -0.00063 -0.00965
F1 -0.00764 -0.00932 -0.00055
F2 0.00004 -0.00225 -0.00133
F3 -0.01482 0.01966 -0.00316
F4 -0.00185 0.01855 -0.00618
F5 -0.00665 0.02372 -0.01153
F6 0.00059 0.00095 -0.00028
F7 0.00177 0.00030 0.00177
F8 -0.01436 0.01036 -0.01626
F9 0.00810 0.00809 0.01218
F10 0.02467 0.04626 0.01676
F11 -0.00216 0.04141 0.00803
F12 -0.00601 -0.00003 -0.00239
F13 -0.00088 -0.00548 -0.00163
F14 0.00160 -0.00390 -0.00033
F15 -0.00175 0.00223 0.00020
F16 -0.00348 0.00188 -0.00463
F17 -0.00061 -0.00567 0.00152
F18 -0.00080 0.00382 -0.00109
F19 0.00166 -0.00021 -0.00087
F20 -0.00139 0.00043 0.00375
F21 0.00250 0.00140 -0.00089
F22 0.00444 0.00076 -0.00143
F23 0.00401 -0.00162 0.00871
F24 -0.00285 -0.00185 -0.00474
F25 -0.00139 0.00003 0.00021
F26 -0.01619 0.02343 -0.00008
F27 0.00112 -0.00399 0.00109
F28 0.00025 0.00206 -0.00060
F29 0.00186 0.00309 0.00188
F30 -0.00282 0.00039 -0.00232
F31 -0.00168 0.00074 0.00087
F32 -0.00058 -0.00056 0.00041
F33 0.00667 -0.00802 -0.00287
Mg1 -0.00099 0.00256 0.00232
Mg2 0.00167 0.00283 0.00206
Mg3 0.00063 0.00080 0.00093
In1 0.00679 -0.02666 -0.00007
In2 0.00105 -0.00186 0.00729
In3 -0.00594 0.00286 0.02127

Sm3 moved by -0.00025 -0.01500 -0.00003
Sm1 0.01305 -0.07911 0.00567
Sm2 0.00334 -0.06634 0.01014
Sm3 -0.00139 0.26979 0.02396
Sc1 0.00326 0.03023 -0.00424
Sc2 0.00140 -0.00004 -0.02527
Sc3 0.00163 0.00109 -0.01014
F1 -0.00205 0.01815 -0.00307
F2 -0.00031 0.00825 0.00033
F3 0.01290 -0.02497 -0.00740
F4 0.00315 -0.01635 0.00835
F5 -0.00428 -0.01449 0.00791
F6 0.00136 0.00541 -0.00423
F7 0.00128 -0.00101 0.00237
F8 0.01390 -0.01728 -0.00017
F9 -0.00467 -0.01262 0.00302
F10 -0.01835 -0.04622 -0.01483
F11 -0.01073 -0.05558 0.00096
F12 -0.00579 0.00076 -0.00192
F13 -0.00259 0.00355 0.00253
F14 0.00153 -0.00415 -0.00029
F15 -0.00175 0.00238 0.00015
F16 -0.00340 -0.00111 -0.00526
F17 0.00042 0.00247 -0.00072
F18 -0.00100 0.00986 0.00566
F19 0.00172 -0.00032 -0.00082
F20 -0.00153 -0.00185 0.00120
F21 0.00220 0.00109 -0.00007
F22 0.00444 0.00143 -0.00147
F23 0.00399 -0.00056 0.00866
F24 -0.00275 -0.00176 -0.00453
F25 -0.00124 0.00027 -0.00030
F26 -0.01190 -0.02000 -0.02580
F27 0.00113 -0.00414 0.00112
F28 0.00016 0.00202 -0.00045
F29 0.00179 0.00312 0.00205
F30 -0.00256 -0.00324 -0.00218
F31 -0.00161 0.00061 0.00100
F32 -0.00080 -0.00033 0.00110
F33 0.00539 -0.00348 0.00129
Mg1 -0.00170 -0.00244 0.00035
Mg2 0.00146 -0.00343 0.00193
Mg3 0.00062 0.00095 0.00079
In1 0.00436 0.01778 -0.00620
In2 0.00182 -0.00050 0.00785
In3 -0.00587 0.00209 0.02096

Sm3 moved by 0.00139 0.00013 0.01493
Sm1 0.00295 -0.00983 -0.04687
Sm2 -0.00229 -0.00027 -0.02677
Sm3 -0.02565 -0.00458 -0.27529
Sc1 -0.00720 0.00657 0.03703
Sc2 0.00236 0.00015 0.00125
Sc3 0.00297 0.00042 0.02037
F1 0.00706 0.00356 0.02697
F2 0.00212 0.00287 -0.00048
F3 -0.02020 0.00228 0.02341
F4 -0.00363 -0.00596 0.03625
F5 -0.01459 -0.00314 0.03887
F6 0.00189 0.01155 -0.00494
F7 0.00808 -0.00056 -0.01280
F8 0.05030 -0.01402 0.03703
F9 0.04933 -0.00009 0.04523
F10 0.00571 0.01868 0.03603
F11 -0.01475 -0.01744 0.03522
F12 -0.01040 0.00059 -0.01057
F13 -0.00039 -0.00114 -0.00059
F14 0.00328 -0.00477 -0.00739
F15 -0.00005 0.00287 -0.00700
F16 -0.00081 0.00009 -0.01761
F17 0.00173 0.00581 -0.00444
F18 -0.00100 0.00191 -0.00152
F19 -0.00135 -0.00030 -0.00917
F20 -0.00552 -0.00113 -0.00928
F21 0.00437 -0.00068 -0.00705
F22 0.00637 0.00297 -0.00836
F23 0.00134 -0.00095 0.00145
F24 -0.00806 -0.00184 -0.01551
F25 0.00028 0.00139 -0.00625
F26 -0.03142 0.01701 0.03479
F27 0.00338 -0.00283 -0.00639
F28 0.00245 0.00074 -0.00788
F29 0.00717 0.00311 -0.00911
F30 -0.00955 -0.00166 -0.01695
F31 -0.00672 0.00076 -0.00871
F32 0.00089 -0.00168 -0.00525
F33 0.00690 -0.01389 -0.00364
Mg1 -0.00223 -0.00034 0.01443
Mg2 0.00114 -0.00058 0.01384
Mg3 0.00047 0.00116 0.01805
In1 -0.00159 0.00185 0.03122
In2 0.00206 -0.00092 0.03418
In3 -0.00721 0.00227 0.04420

Sm3 moved by -0.00139 -0.00013 -0.01493
Sm1 0.01805 -0.00982 0.05659
Sm2 0.00785 0.00050 0.03796
Sm3 0.03285 0.01769 0.29955
Sc1 0.01384 0.00601 -0.04283
Sc2 0.00051 0.00042 -0.05090
Sc3 0.00011 0.00005 -0.04003
F1 -0.01667 0.00527 -0.03055
F2 -0.00229 0.00312 -0.00030
F3 0.01841 -0.00755 -0.03386
F4 0.00583 0.00915 -0.03619
F5 0.00276 0.01157 -0.04102
F6 -0.00001 -0.00498 0.00053
F7 -0.00503 -0.00015 0.01682
F8 -0.05409 0.00823 -0.05504
F9 -0.04299 -0.00413 -0.02902
F10 0.00267 -0.01226 -0.03221
F11 0.00156 -0.00443 -0.02613
F12 -0.00142 0.00013 0.00623
F13 -0.00319 -0.00079 0.00129
F14 -0.00014 -0.00326 0.00676
F15 -0.00345 0.00173 0.00734
F16 -0.00604 0.00070 0.00781
F17 -0.00189 -0.00918 0.00516
F18 -0.00075 0.01190 0.00598
F19 0.00472 -0.00024 0.00748
F20 0.00258 -0.00029 0.01425
F21 0.00033 0.00320 0.00607
F22 0.00252 -0.00080 0.00545
F23 0.00667 -0.00123 0.01593
F24 0.00244 -0.00177 0.00622
F25 -0.00290 -0.00107 0.00616
F26 0.00220 -0.01261 -0.05916
F27 -0.00113 -0.00528 0.00859
F28 -0.00204 0.00334 0.00682
F29 -0.00352 0.00309 0.01303
F30 0.00414 -0.00119 0.01236
F31 0.00341 0.00059 0.01056
F32 -0.00227 0.00076 0.00676
F33 0.00513 0.00220 0.00214
Mg1 -0.00044 0.00048 -0.01164
Mg2 0.00196 -0.00003 -0.00993
Mg3 0.00078 0.00060 -0.01630
In1 0.01276 -0.01090 -0.03768
In2 0.00082 -0.00144 -0.01908
In3 -0.00460 0.00268 -0.00197

Sc1 moved by 0.01500 0.00003 0.00001
Sm1 -0.00770 -0.00653 0.00692
Sm2 0.00501 0.00045 0.00332
Sm3 0.04406 0.00652 -0.00172
Sc1 -0.26074 -0.00881 -0.01540
Sc2 0.00123 0.00028 -0.02646
Sc3 0.05677 0.00066 -0.02090
F1 -0.00216 0.00474 -0.00091
F2 -0.00741 0.00313 -0.00493
F3 -0.00386 -0.00265 -0.00657
F4 -0.00059 0.00062 0.00287
F5 0.01388 0.00203 -0.00202
F6 0.02365 0.01225 -0.00747
F7 0.05390 -0.00159 -0.02515
F8 0.00044 -0.00278 -0.00883
F9 0.02794 -0.00397 0.04718
F10 0.00283 0.00452 0.00679
F11 -0.01095 -0.01252 0.00841
F12 -0.00561 0.00035 -0.00163
F13 -0.00149 -0.00095 0.00122
F14 0.00154 -0.00405 0.00016
F15 -0.00177 0.00236 0.00065
F16 -0.00359 0.00037 -0.00447
F17 -0.00035 -0.00143 0.00086
F18 -0.00096 0.00652 0.00259
F19 0.00171 -0.00027 -0.00058
F20 -0.00126 -0.00069 0.00300
F21 0.00221 0.00130 -0.00005
F22 0.00431 0.00106 -0.00101
F23 0.00633 -0.00097 0.00975
F24 -0.00255 -0.00178 -0.00369
F25 -0.00623 -0.00258 0.00221
F26 0.02177 0.01891 -0.02707
F27 -0.00090 -0.00386 0.00007
F28 -0.00185 0.00160 -0.00186
F29 0.00173 0.00308 0.00246
F30 0.02208 -0.00201 0.03879
F31 -0.00207 0.00075 0.00308
F32 -0.00473 0.00280 0.00327
F33 0.02754 -0.01487 -0.00646
Mg1 -0.00143 0.00005 0.00034
Mg2 0.00579 0.00081 -0.00129
Mg3 -0.00044 0.00084 0.00075
In1 0.00550 -0.00474 -0.00325
In2 0.00152 -0.00118 0.00621
In3 -0.00309 0.00222 0.02083

Sc1 moved by -0.01500 -0.00003 -0.00001
Sm1 0.02824 -0.01316 0.00355
Sm2 0.00056 -0.00034 0.00741
Sm3 -0.03813 0.00782 0.02703
Sc1 0.26834 0.02076 0.00781
Sc2 0.00164 0.00028 -0.02320
Sc3 -0.05393 -0.00018 0.00168
F1 -0.00749 0.00410 -0.00273
F2 0.00716 0.00286 0.00410
F3 0.00104 -0.00187 -0.00320
F4 0.00165 0.00104 -0.00002
F5 -0.02243 0.00667 -0.00380
F6 -0.02163 -0.00617 0.00299
F7 -0.05596 0.00100 0.03387
F8 -0.00117 -0.00373 -0.00774
F9 -0.02549 -0.00024 -0.03481
F10 0.00554 0.00198 -0.00332
F11 -0.00222 -0.00889 0.00050
F12 -0.00620 0.00038 -0.00270
F13 -0.00204 -0.00100 -0.00045
F14 0.00160 -0.00398 -0.00079
F15 -0.00173 0.00225 -0.00031
F16 -0.00331 0.00041 -0.00538
F17 0.00015 -0.00189 -0.00009
F18 -0.00082 0.00726 0.00196
F19 0.00166 -0.00027 -0.00111
F20 -0.00167 -0.00073 0.00196
F21 0.00248 0.00121 -0.00093
F22 0.00457 0.00112 -0.00190
F23 0.00173 -0.00121 0.00772
F24 -0.00307 -0.00183 -0.00562
F25 0.00363 0.00296 -0.00235
F26 -0.04693 -0.01433 -0.00175
F27 0.00315 -0.00426 0.00213
F28 0.00227 0.00247 0.00079
F29 0.00193 0.00312 0.00147
F30 -0.02613 -0.00084 -0.04018
F31 -0.00123 0.00060 -0.00126
F32 0.00336 -0.00377 -0.00180
F33 -0.01532 0.00348 0.00491
Mg1 -0.00123 0.00007 0.00242
Mg2 -0.00243 -0.00145 0.00502
Mg3 0.00170 0.00091 0.00100
In1 0.00563 -0.00420 -0.00323
In2 0.00135 -0.00117 0.00894
In3 -0.00879 0.00273 0.02141

Sc1 moved by 0.00025 0.01500 0.00003
Sm1 0.01118 0.07403 0.00527
Sm2 0.00212 0.00252 0.00437
Sm3 0.00537 -0.01679 0.01309
Sc1 -0.01549 -0.20955 0.00464
Sc2 0.00145 0.00043 -0.02516
Sc3 0.00221 -0.00780 -0.01030
F1 -0.00465 0.00027 -0.00026
F2 0.00023 -0.01095 0.00005
F3 -0.00228 -0.00131 -0.00518
F4 0.00076 0.00145 0.00089
F5 -0.01144 0.02422 -0.00719
F6 0.01411 0.02774 -0.00461
F7 -0.00126 0.01482 0.00439
F8 -0.00024 -0.00220 -0.00750
F9 0.00076 0.01050 0.00567
F10 0.00504 0.00088 -0.00135
F11 -0.00691 -0.01390 0.00724
F12 -0.00585 0.00034 -0.00206
F13 -0.00155 -0.00115 0.00050
F14 0.00152 -0.00399 -0.00019
F15 -0.00174 0.00231 0.00019
F16 -0.00353 0.00042 -0.00476
F17 -0.00004 -0.00169 0.00050
F18 -0.00096 0.00673 0.00235
F19 0.00171 -0.00017 -0.00078
F20 -0.00142 -0.00069 0.00258
F21 0.00232 0.00126 -0.00040
F22 0.00442 0.00106 -0.00138
F23 0.00418 -0.00985 0.00931
F24 -0.00276 -0.00208 -0.00455
F25 -0.00324 -0.00074 0.00300
F26 0.00874 0.03485 -0.02199
F27 0.00086 -0.00357 0.00176
F28 0.00032 0.00248 -0.00109
F29 0.00173 0.00289 0.00219
F30 -0.00169 0.00809 -0.00121
F31 -0.00153 0.00170 0.00112
F32 0.00147 -0.00122 -0.00220
F33 -0.00452 0.02502 0.00477
Mg1 -0.00131 0.00012 0.00118
Mg2 0.00079 0.04229 0.00181
Mg3 0.00061 0.00016 0.00076
In1 0.00527 -0.00496 -0.00341
In2 0.00144 -0.00126 0.00731
In3 -0.00614 0.00728 0.02065

Sc1 moved by -0.00025 -0.01500 -0.00003
Sm1 0.01031 -0.09378 0.00427
Sm2 0.00340 -0.00239 0.00621
Sm3 0.00058 0.03114 0.01276
Sc1 0.02196 0.22200 -0.00813
Sc2 0.00141 0.00013 -0.02454
Sc3 0.00084 0.00824 -0.00999
F1 -0.00492 0.00859 -0.00319
F2 -0.00040 0.01695 -0.00091
F3 -0.00053 -0.00325 -0.00460
F4 0.00031 0.00024 0.00197
F5 0.00207 -0.01543 0.00179
F6 -0.01392 -0.02759 0.00006
F7 0.00453 -0.01560 -0.00034
F8 -0.00050 -0.00429 -0.00909
F9 0.00356 -0.01490 0.01063
F10 0.00329 0.00554 0.00485
F11 -0.00629 -0.00740 0.00172
F12 -0.00596 0.00039 -0.00226
F13 -0.00196 -0.00080 0.00031
F14 0.00161 -0.00406 -0.00042
F15 -0.00176 0.00231 0.00017
F16 -0.00337 0.00036 -0.00507
F17 -0.00016 -0.00161 0.00029
F18 -0.00083 0.00704 0.00222
F19 0.00167 -0.00036 -0.00089
F20 -0.00150 -0.00073 0.00241
F21 0.00238 0.00124 -0.00056
F22 0.00446 0.00112 -0.00151
F23 0.00370 0.00767 0.00781
F24 -0.00285 -0.00152 -0.00473
F25 0.00067 0.00089 -0.00316
F26 -0.03456 -0.03092 -0.00616
F27 0.00137 -0.00464 0.00048
F28 0.00007 0.00170 0.00007
F29 0.00194 0.00331 0.00171
F30 -0.00436 -0.01096 -0.00426
F31 -0.00171 -0.00036 0.00084
F32 -0.00280 0.00046 0.00364
F33 0.01536 -0.03007 -0.00598
Mg1 -0.00135 0.00001 0.00153
Mg2 0.00192 -0.04288 0.00272
Mg3 0.00063 0.00159 0.00091
In1 0.00586 -0.00398 -0.00311
In2 0.00142 -0.00110 0.00778
In3 -0.00557 -0.00232 0.02176

Sc1 moved by 0.00139 0.00013 0.01493
Sm1 0.00902 -0.01037 -0.03566
Sm2 0.00319 0.00076 0.02679
Sm3 0.01656 0.00779 0.05049
Sc1 -0.03257 0.01021 -0.38306
Sc2 0.00260 0.00026 0.00184
Sc3 0.02153 0.00108 0.03754
F1 -0.00416 0.00756 -0.00186
F2 0.00863 0.00242 0.02169
F3 0.00007 -0.00638 -0.01572
F4 0.00251 0.00252 -0.00697
F5 -0.01301 0.00307 0.02412
F6 -0.00349 0.00626 0.03038
F7 -0.05181 0.00081 0.05713
F8 -0.00625 -0.00221 -0.02283
F9 0.04380 -0.00565 0.09964
F10 0.00439 -0.00309 -0.00074
F11 -0.00726 -0.00355 0.00264
F12 -0.01079 0.00044 -0.01149
F13 -0.00546 -0.00065 -0.00848
F14 0.00343 -0.00399 -0.00793
F15 0.00007 0.00207 -0.00750
F16 0.00069 0.00041 -0.01579
F17 0.00192 -0.00090 -0.00711
F18 0.00099 0.00635 -0.00548
F19 -0.00153 -0.00032 -0.00964
F20 -0.00581 -0.00071 -0.00811
F21 0.00459 0.00032 -0.00783
F22 0.00657 0.00185 -0.00892
F23 0.00614 0.00008 0.01381
F24 -0.00803 -0.00183 -0.01491
F25 -0.00204 0.01009 0.00082
F26 -0.03445 -0.00641 0.02192
F27 0.00272 0.00139 -0.00810
F28 0.00167 -0.00379 -0.00975
F29 0.00677 0.00313 -0.00770
F30 0.04962 -0.00226 0.09121
F31 -0.00834 0.00089 -0.01247
F32 -0.00104 -0.00971 0.00154
F33 0.00029 -0.00689 0.03197
Mg1 -0.00182 0.00040 0.01832
Mg2 -0.00049 0.00040 -0.02757
Mg3 0.00097 0.00127 0.02120
In1 0.00493 -0.00406 0.02555
In2 0.00208 -0.00117 0.03338
In3 -0.00740 0.00208 0.03359

Sc1 moved by -0.00139 -0.00013 -0.01493
Sm1 0.01186 -0.00933 0.04651
Sm2 0.00234 -0.00067 -0.01600
Sm3 -0.01084 0.00654 -0.02485
Sc1 0.03994 0.00183 0.37708
Sc2 0.00026 0.00030 -0.05151
Sc3 -0.01820 -0.00061 -0.05721
F1 -0.00554 0.00125 -0.00187
F2 -0.00890 0.00357 -0.02251
F3 -0.00284 0.00189 0.00598
F4 -0.00144 -0.00087 0.00981
F5 0.00315 0.00650 -0.02909
F6 0.00558 0.00059 -0.03486
F7 0.05200 -0.00147 -0.05183
F8 0.00549 -0.00430 0.00633
F9 -0.04587 0.00161 -0.09213
F10 0.00399 0.00963 0.00411
F11 -0.00586 -0.01789 0.00618
F12 -0.00102 0.00029 0.00716
F13 0.00193 -0.00130 0.00924
F14 -0.00028 -0.00404 0.00729
F15 -0.00357 0.00253 0.00783
F16 -0.00759 0.00037 0.00595
F17 -0.00211 -0.00242 0.00788
F18 -0.00277 0.00744 0.01003
F19 0.00489 -0.00022 0.00794
F20 0.00289 -0.00071 0.01307
F21 0.00011 0.00219 0.00685
F22 0.00232 0.00033 0.00601
F23 0.00191 -0.00224 0.00368
F24 0.00241 -0.00177 0.00563
F25 -0.00061 -0.00973 -0.00085
F26 0.00803 0.00979 -0.04921
F27 -0.00050 -0.00948 0.01028
F28 -0.00130 0.00783 0.00867
F29 -0.00312 0.00308 0.01163
F30 -0.04906 -0.00062 -0.08846
F31 0.00510 0.00045 0.01433
F32 -0.00036 0.00875 0.00003
F33 0.01190 -0.00511 -0.03358
Mg1 -0.00084 -0.00027 -0.01556
Mg2 0.00366 -0.00100 0.03115
Mg3 0.00028 0.00048 -0.01942
In1 0.00618 -0.00489 -0.03208
In2 0.00079 -0.00119 -0.01824
In3 -0.00439 0.00287 0.00856

Sc2 moved by 0.01500 0.00003 0.00001
Sm1 0.01073 -0.00980 0.00631
Sm2 -0.00054 0.00010 0.00871
Sm3 0.00271 0.00720 0.01379
Sc1 0.00316 0.00632 -0.00169
Sc2 -0.29629 0.00600 -0.07801
Sc3 0.00191 0.00029 -0.00903
F1 -0.00505 0.00440 -0.00235
F2 -0.00051 0.00302 -0.00114
F3 -0.00093 -0.00252 -0.00578
F4 0.00131 0.00096 0.00104
F5 -0.00515 0.00496 -0.00263
F6 0.00119 0.00310 -0.00240
F7 0.00205 -0.00040 0.00139
F8 -0.00080 -0.00303 -0.00836
F9 0.00163 -0.00216 0.00715
F10 0.00437 0.00319 0.00152
F11 -0.00637 -0.01061 0.00398
F12 0.08545 -0.00612 0.06951
F13 0.00040 -0.00120 0.00454
F14 0.02271 0.00133 -0.00546
F15 0.01775 -0.00336 -0.00494
F16 -0.00728 0.00069 0.00142
F17 -0.00209 0.00144 -0.00393
F18 -0.00264 0.00276 -0.00247
F19 -0.00427 0.00030 -0.00356
F20 0.00194 -0.00043 0.00213
F21 0.02353 -0.00113 -0.00847
F22 0.01898 -0.00070 -0.00629
F23 0.00427 -0.00112 0.01234
F24 0.04143 0.00047 0.02725
F25 -0.00044 0.00228 -0.00291
F26 -0.01362 0.00138 -0.01379
F27 -0.00435 -0.00328 0.00158
F28 -0.00488 0.00215 0.00029
F29 0.03191 0.00355 -0.03533
F30 -0.00312 -0.00142 -0.00273
F31 0.00065 0.00045 0.00278
F32 0.00018 -0.00284 -0.00243
F33 0.00626 -0.00564 -0.00098
Mg1 0.04055 0.00182 -0.00107
Mg2 -0.00032 -0.00039 0.00300
Mg3 0.00618 0.00143 -0.00425
In1 0.00907 -0.00450 -0.00294
In2 -0.01908 -0.00065 0.01314
In3 0.03744 0.00173 0.03104

Sc2 moved by -0.01500 -0.00003 -0.00001
Sm1 0.01023 -0.00990 0.00402
Sm2 0.00608 0.00001 0.00200
Sm3 0.00314 0.00714 0.01186
Sc1 0.00358 0.00628 -0.00410
Sc2 0.29714 -0.00542 0.02719
Sc3 0.00124 0.00017 -0.01067
F1 -0.00459 0.00445 -0.00127
F2 0.00028 0.00298 0.00028
F3 -0.00187 -0.00201 -0.00399
F4 -0.00025 0.00072 0.00182
F5 -0.00533 0.00498 -0.00196
F6 0.00075 0.00341 -0.00207
F7 0.00103 -0.00031 0.00267
F8 0.00007 -0.00348 -0.00820
F9 0.00210 -0.00213 0.00811
F10 0.00400 0.00330 0.00194
F11 -0.00682 -0.01079 0.00494
F12 -0.09057 0.00640 -0.06742
F13 -0.00395 -0.00074 -0.00377
F14 -0.01963 -0.00916 0.00486
F15 -0.02137 0.00791 0.00532
F16 0.00036 0.00009 -0.01124
F17 0.00190 -0.00473 0.00469
F18 0.00086 0.01098 0.00699
F19 0.00762 -0.00082 0.00185
F20 -0.00481 -0.00098 0.00293
F21 -0.02015 0.00472 0.00873
F22 -0.01103 0.00219 0.00439
F23 0.00373 -0.00106 0.00501
F24 -0.05100 -0.00427 -0.04080
F25 -0.00218 -0.00198 0.00283
F26 -0.01387 0.00133 -0.01305
F27 0.00662 -0.00484 0.00065
F28 0.00532 0.00192 -0.00133
F29 -0.02663 0.00267 0.03605
F30 -0.00231 -0.00144 -0.00184
F31 -0.00401 0.00090 -0.00101
F32 -0.00157 0.00194 0.00395
F33 0.00582 -0.00599 -0.00059
Mg1 -0.04307 -0.00168 0.00431
Mg2 0.00342 -0.00022 0.00094
Mg3 -0.00519 0.00035 0.00611
In1 0.00204 -0.00444 -0.00359
In2 0.02236 -0.00169 0.00173
In3 -0.04949 0.00322 0.01070

Sc2 moved by 0.00025 0.01500 0.00003
Sm1 0.01049 -0.00994 0.00533
Sm2 0.00309 -0.00223 0.00563
Sm3 0.00291 0.00749 0.01277
Sc1 0.00336 0.00645 -0.00284
Sc2 0.00306 -0.19924 -0.03113
Sc3 0.00131 0.00504 -0.01023
F1 -0.00490 0.00452 -0.00190
F2 -0.00015 0.00311 -0.00052
F3 -0.00125 -0.00250 -0.00523
F4 0.00050 0.00058 0.00191
F5 -0.00524 0.00495 -0.00231
F6 0.00096 0.00327 -0.00222
F7 0.00155 -0.00047 0.00205
F8 -0.00035 -0.00350 -0.00827
F9 0.00185 -0.00217 0.00760
F10 0.00415 0.00325 0.00162
F11 -0.00655 -0.01060 0.00441
F12 -0.01165 0.01248 -0.00649
F13 -0.00208 0.00295 -0.00096
F14 0.01221 0.01245 -0.00622
F15 -0.00902 0.02120 0.00963
F16 -0.00313 -0.00483 -0.00565
F17 -0.00094 -0.00130 0.00229
F18 -0.00032 0.00696 0.00040
F19 0.00154 -0.01352 -0.00054
F20 -0.00109 -0.00909 0.00312
F21 -0.00707 0.02905 0.00593
F22 0.00832 0.02392 -0.00493
F23 0.00402 -0.00058 0.00875
F24 0.00239 0.00642 -0.00001
F25 -0.00129 0.00064 0.00050
F26 -0.01373 0.00135 -0.01345
F27 -0.00029 -0.00435 0.00404
F28 0.00167 0.00152 -0.00321
F29 0.00182 0.01839 0.00131
F30 -0.00268 -0.00179 -0.00224
F31 -0.00143 -0.00626 0.00150
F32 -0.00072 -0.00034 -0.00012
F33 0.00608 -0.00581 -0.00087
Mg1 -0.00153 -0.02222 0.00272
Mg2 0.00149 -0.00098 0.00215
Mg3 0.00005 0.03812 0.00009
In1 0.00511 -0.00025 -0.00323
In2 0.00211 0.09254 0.00704
In3 -0.00461 -0.00466 0.02181

Sc2 moved by -0.00025 -0.01500 -0.00003
Sm1 0.01047 -0.00976 0.00504
Sm2 0.00246 0.00235 0.00504
Sm3 0.00294 0.00685 0.01291
Sc1 0.00338 0.00615 -0.00295
Sc2 0.00082 0.19984 -0.01972
Sc3 0.00165 -0.00458 -0.00966
F1 -0.00474 0.00432 -0.00172
F2 -0.00008 0.00290 -0.00036
F3 -0.00155 -0.00201 -0.00455
F4 0.00057 0.00107 0.00091
F5 -0.00523 0.00500 -0.00229
F6 0.00098 0.00325 -0.00226
F7 0.00153 -0.00024 0.00203
F8 -0.00039 -0.00301 -0.00830
F9 0.00186 -0.00212 0.00765
F10 0.00422 0.00324 0.00184
F11 -0.00663 -0.01080 0.00451
F12 -0.00131 -0.01154 0.00129
F13 -0.00145 -0.00489 0.00176
F14 -0.00775 -0.01506 0.00494
F15 0.00644 -0.02260 -0.01039
F16 -0.00374 0.00562 -0.00425
F17 0.00074 -0.00207 -0.00148
F18 -0.00146 0.00690 0.00419
F19 0.00183 0.01298 -0.00115
F20 -0.00192 0.00767 0.00163
F21 0.01045 -0.02513 -0.00574
F22 -0.00044 -0.02295 0.00313
F23 0.00396 -0.00160 0.00853
F24 -0.00710 -0.00988 -0.00848
F25 -0.00132 -0.00026 -0.00061
F26 -0.01376 0.00136 -0.01339
F27 0.00252 -0.00360 -0.00177
F28 -0.00128 0.00240 0.00222
F29 0.00173 -0.01219 0.00281
F30 -0.00273 -0.00106 -0.00231
F31 -0.00177 0.00761 0.00058
F32 -0.00066 -0.00063 0.00162
F33 0.00600 -0.00583 -0.00070
Mg1 -0.00124 0.02233 -0.00017
Mg2 0.00162 0.00037 0.00185
Mg3 0.00156 -0.03639 0.00109
In1 0.00606 -0.00870 -0.00312
In2 0.00011 -0.09491 0.00896
In3 -0.00733 0.00963 0.02081

Sc2 moved by 0.00139 0.00013 0.01493
Sm1 0.01157 -0.00901 0.03353
Sm2 0.00505 -0.00124 0.03854
Sm3 0.00353 0.00752 0.03889
Sc1 0.00172 0.00597 0.02402
Sc2 -0.08003 -0.00462 -0.37757
Sc3 0.00050 0.00028 0.00618
F1 -0.01085 0.00448 -0.01410
F2 -0.00442 0.00305 -0.01070
F3 0.00096 -0.00400 -0.01250
F4 0.00250 0.00236 -0.00554
F5 -0.00258 0.00486 -0.01015
F6 0.00289 0.00313 -0.00965
F7 0.00756 -0.00042 -0.00861
F8 -0.00461 -0.00289 -0.01680
F9 -0.00377 -0.00215 -0.00317
F10 0.00634 0.00241 -0.00654
F11 -0.00340 -0.01026 -0.00452
F12 0.08128 -0.00510 0.08076
F13 -0.00544 -0.00134 -0.01317
F14 -0.00568 -0.00745 0.03138
F15 -0.00933 0.00651 0.03290
F16 -0.00220 0.00029 -0.00728
F17 0.00176 0.00228 -0.00915
F18 0.00028 0.00198 -0.00712
F19 0.00972 -0.00080 0.01905
F20 -0.00003 0.00055 0.00728
F21 -0.01308 -0.00037 0.03156
F22 -0.00663 0.00689 0.02958
F23 0.00092 -0.00100 -0.00254
F24 0.06006 0.00082 0.06029
F25 -0.00014 0.00385 -0.00778
F26 -0.01059 0.00167 -0.02154
F27 0.00210 0.00716 0.00097
F28 0.00123 -0.00871 -0.00108
F29 -0.04182 0.00225 0.08564
F30 -0.00826 -0.00141 -0.01289
F31 -0.00165 0.00132 0.00328
F32 0.00041 -0.00445 -0.00714
F33 0.00801 -0.00590 -0.00824
Mg1 0.00106 0.00275 0.02367
Mg2 0.00227 0.00007 0.02050
Mg3 -0.00117 0.00165 -0.02529
In1 0.00440 -0.00414 0.01241
In2 0.00748 -0.00125 -0.04057
In3 -0.00792 0.00242 0.06317

Sc2 moved by -0.00139 -0.00013 -0.01493
Sm1 0.00938 -0.01070 -0.02327
Sm2 0.00054 0.00135 -0.02781
Sm3 0.00231 0.00682 -0.01332
Sc1 0.00503 0.00663 -0.02987
Sc2 0.07930 0.00576 0.33180
Sc3 0.00259 0.00018 -0.02583
F1 0.00121 0.00437 0.01050
F2 0.00419 0.00296 0.00986
F3 -0.00378 -0.00053 0.00276
F4 -0.00145 -0.00067 0.00842
F5 -0.00790 0.00507 0.00558
F6 -0.00096 0.00337 0.00520
F7 -0.00449 -0.00028 0.01269
F8 0.00390 -0.00361 0.00029
F9 0.00751 -0.00214 0.01845
F10 0.00202 0.00407 0.01002
F11 -0.00979 -0.01113 0.01346
F12 -0.08700 0.00548 -0.08181
F13 0.00197 -0.00062 0.01389
F14 0.00882 -0.00079 -0.03199
F15 0.00584 -0.00171 -0.03253
F16 -0.00476 0.00049 -0.00241
F17 -0.00198 -0.00554 0.00994
F18 -0.00210 0.01173 0.01169
F19 -0.00640 0.00028 -0.02084
F20 -0.00280 -0.00195 -0.00215
F21 0.01676 0.00376 -0.03184
F22 0.01448 -0.00563 -0.03149
F23 0.00705 -0.00118 0.01993
F24 -0.07071 -0.00463 -0.07297
F25 -0.00245 -0.00357 0.00771
F26 -0.01691 0.00104 -0.00528
F27 0.00016 -0.01534 0.00117
F28 -0.00081 0.01284 -0.00003
F29 0.04999 0.00402 -0.08691
F30 0.00283 -0.00144 0.00832
F31 -0.00170 0.00002 -0.00154
F32 -0.00176 0.00358 0.00868
F33 0.00406 -0.00572 0.00670
Mg1 -0.00370 -0.00260 -0.02105
Mg2 0.00082 -0.00068 -0.01662
Mg3 0.00232 0.00010 0.02742
In1 0.00676 -0.00480 -0.01909
In2 -0.00453 -0.00116 0.05532
In3 -0.00387 0.00253 -0.02115

Sc3 moved by 0.01500 0.00003 0.00001
Sm1 0.01121 -0.00988 0.00590
Sm2 0.00270 0.00006 0.00641
Sm3 0.00195 0.00710 0.01437
Sc1 0.05853 0.00602 0.01167
Sc2 0.00175 0.00012 -0.02592
Sc3 -0.29310 0.00108 -0.04580
F1 -0.00501 0.00448 -0.00204
F2 0.00185 0.00289 0.00111
F3 -0.00122 -0.00237 -0.00526
F4 0.00068 0.00087 0.00097
F5 -0.00508 0.00405 -0.00500
F6 -0.00301 0.00415 -0.00065
F7 0.02399 -0.00026 -0.03230
F8 -0.00066 -0.00324 -0.00879
F9 -0.00126 -0.00205 0.00592
F10 0.00429 0.00299 0.00127
F11 -0.00637 -0.01042 0.00414
F12 -0.00617 0.00038 -0.00218
F13 -0.00193 -0.00096 0.00000
F14 0.00002 -0.00074 -0.00494
F15 -0.00318 -0.00154 -0.00440
F16 -0.00324 0.00039 -0.00525
F17 -0.00002 -0.00171 0.00008
F18 -0.00083 0.00697 0.00196
F19 0.00488 -0.00027 0.00267
F20 -0.00198 -0.00075 0.00150
F21 0.00296 0.00157 -0.00073
F22 0.00497 0.00076 -0.00176
F23 -0.00076 -0.00094 0.00666
F24 0.00208 -0.00213 -0.00217
F25 0.01899 -0.00429 -0.00482
F26 -0.01387 0.00202 -0.01594
F27 0.01927 -0.00165 -0.00850
F28 0.02023 -0.00039 -0.00935
F29 -0.00505 0.00366 0.00671
F30 0.03361 0.00001 0.01746
F31 0.08764 -0.00386 0.06836
F32 0.02106 0.00387 -0.00411
F33 0.00146 -0.00625 0.00045
Mg1 -0.00140 0.00006 0.00181
Mg2 0.00589 0.00034 -0.00305
Mg3 0.04196 0.00189 -0.00386
In1 0.00567 -0.00445 -0.00196
In2 -0.00201 -0.00100 0.01232
In3 -0.02147 0.00341 0.02703

Sc3 moved by -0.01500 -0.00003 -0.00001
Sm1 0.00979 -0.00982 0.00444
Sm2 0.00286 0.00005 0.00429
Sm3 0.00391 0.00725 0.01128
Sc1 -0.05216 0.00656 -0.01794
Sc2 0.00107 0.00045 -0.02378
Sc3 0.29464 -0.00037 0.02413
F1 -0.00464 0.00436 -0.00158
F2 -0.00212 0.00311 -0.00207
F3 -0.00159 -0.00215 -0.00451
F4 0.00038 0.00080 0.00188
F5 -0.00540 0.00589 0.00043
F6 0.00498 0.00237 -0.00380
F7 -0.01950 -0.00047 0.03340
F8 -0.00007 -0.00327 -0.00777
F9 0.00498 -0.00225 0.00933
F10 0.00407 0.00350 0.00220
F11 -0.00681 -0.01098 0.00478
F12 -0.00564 0.00035 -0.00214
F13 -0.00160 -0.00099 0.00078
F14 0.00313 -0.00728 0.00429
F15 -0.00032 0.00613 0.00472
F16 -0.00366 0.00039 -0.00459
F17 -0.00017 -0.00161 0.00069
F18 -0.00095 0.00681 0.00259
F19 -0.00153 -0.00027 -0.00437
F20 -0.00095 -0.00067 0.00346
F21 0.00174 0.00095 -0.00025
F22 0.00392 0.00142 -0.00115
F23 0.00873 -0.00123 0.01070
F24 -0.00767 -0.00148 -0.00704
F25 -0.02171 0.00451 0.00476
F26 -0.01362 0.00068 -0.01087
F27 -0.01811 -0.00740 0.01193
F28 -0.02112 0.00554 0.00955
F29 0.00868 0.00254 -0.00278
F30 -0.04317 -0.00302 -0.02592
F31 -0.08409 0.00486 -0.06020
F32 -0.02250 -0.00458 0.00564
F33 0.01065 -0.00540 -0.00198
Mg1 -0.00126 0.00007 0.00093
Mg2 -0.00305 -0.00093 0.00716
Mg3 -0.04058 -0.00013 0.00609
In1 0.00546 -0.00450 -0.00454
In2 0.00486 -0.00136 0.00283
In3 0.01013 0.00154 0.01499

Sc3 moved by 0.00025 0.01500 0.00003
Sm1 0.01018 -0.00622 0.00472
Sm2 0.00274 0.00018 0.00538
Sm3 0.00296 0.00631 0.01313
Sc1 0.00462 -0.00173 -0.00143
Sc2 0.00153 0.00509 -0.02473
Sc3 -0.00150 -0.19478 -0.01140
F1 -0.00476 0.00430 -0.00167
F2 0.00014 -0.00367 0.00073
F3 -0.00142 -0.00225 -0.00493
F4 0.00055 0.00087 0.00136
F5 -0.00522 0.00503 -0.00353
F6 0.00222 0.00290 -0.00473
F7 0.00088 0.01417 0.00253
F8 -0.00040 -0.00322 -0.00832
F9 0.00172 -0.00150 0.00742
F10 0.00420 0.00309 0.00161
F11 -0.00655 -0.01075 0.00454
F12 -0.00597 -0.00009 -0.00223
F13 -0.00176 -0.00103 0.00038
F14 0.00068 -0.00354 0.00147
F15 -0.00093 0.00280 -0.00174
F16 -0.00344 0.00046 -0.00498
F17 -0.00007 -0.00166 0.00034
F18 -0.00090 0.00688 0.00228
F19 0.00159 0.00343 -0.00124
F20 -0.00148 -0.00050 0.00242
F21 0.00223 0.00100 -0.00020
F22 0.00461 0.00080 -0.00179
F23 0.00405 -0.01357 0.00884
F24 -0.00301 -0.00969 -0.00517
F25 -0.00906 0.01060 0.00621
F26 -0.01376 0.00192 -0.01266
F27 0.00916 0.02318 -0.00603
F28 -0.00918 0.03024 0.00592
F29 0.00176 -0.00304 0.00199
F30 0.00150 0.00861 0.00088
F31 -0.00598 0.01385 -0.00233
F32 0.01062 0.01563 -0.00437
F33 0.00469 -0.00575 0.00197
Mg1 -0.00133 0.00041 0.00138
Mg2 0.00159 0.03511 0.00112
Mg3 0.00093 -0.02195 0.00124
In1 0.00555 -0.00455 -0.00312
In2 0.00152 -0.00374 0.00775
In3 -0.00550 0.09636 0.02101

Sc3 moved by -0.00025 -0.01500 -0.00003
Sm1 0.01071 -0.01349 0.00546
Sm2 0.00281 -0.00006 0.00534
Sm3 0.00291 0.00803 0.01258
Sc1 0.00197 0.01433 -0.00387
Sc2 0.00141 -0.00452 -0.02477
Sc3 0.00608 0.19486 -0.00961
F1 -0.00487 0.00455 -0.00193
F2 -0.00030 0.00968 -0.00137
F3 -0.00139 -0.00228 -0.00484
F4 0.00051 0.00080 0.00149
F5 -0.00523 0.00483 -0.00109
F6 -0.00032 0.00346 0.00032
F7 0.00213 -0.01487 0.00169
F8 -0.00034 -0.00329 -0.00825
F9 0.00196 -0.00279 0.00774
F10 0.00416 0.00338 0.00185
F11 -0.00663 -0.01063 0.00439
F12 -0.00587 0.00082 -0.00213
F13 -0.00177 -0.00092 0.00039
F14 0.00245 -0.00455 -0.00206
F15 -0.00257 0.00188 0.00212
F16 -0.00346 0.00032 -0.00487
F17 -0.00012 -0.00165 0.00043
F18 -0.00088 0.00689 0.00227
F19 0.00178 -0.00396 -0.00042
F20 -0.00145 -0.00091 0.00255
F21 0.00247 0.00148 -0.00079
F22 0.00428 0.00140 -0.00113
F23 0.00397 0.01138 0.00858
F24 -0.00266 0.00608 -0.00430
F25 0.00730 -0.01570 -0.00723
F26 -0.01370 0.00086 -0.01422
F27 -0.00818 -0.03266 0.00950
F28 0.00830 -0.02478 -0.00584
F29 0.00191 0.00924 0.00185
F30 -0.00611 -0.01133 -0.00480
F31 0.00155 -0.01233 0.00335
F32 -0.01075 -0.01110 0.00519
F33 0.00735 -0.00571 -0.00347
Mg1 -0.00133 -0.00028 0.00139
Mg2 0.00181 -0.03573 0.00225
Mg3 0.00022 0.02370 0.00031
In1 0.00557 -0.00440 -0.00336
In2 0.00135 0.00138 0.00734
In3 -0.00705 -0.09140 0.02198

Sc3 moved by 0.00139 0.00013 0.01493
Sm1 0.00992 -0.00953 0.02220
Sm2 0.00317 -0.00057 0.03228
Sm3 0.00427 0.00731 0.04297
Sc1 -0.00269 0.00613 0.04680
Sc2 0.00228 -0.00002 -0.00912
Sc3 -0.06238 -0.00061 -0.35412
F1 -0.00953 0.00478 -0.01182
F2 -0.00091 0.00387 0.00205
F3 0.00116 -0.00347 -0.01297
F4 0.00286 0.00098 -0.00688
F5 -0.00242 0.00090 -0.01219
F6 0.00234 -0.00684 -0.00376
F7 -0.03642 -0.00044 0.08718
F8 -0.00512 -0.00310 -0.01841
F9 -0.00532 -0.00221 -0.00714
F10 0.00610 0.00202 -0.00598
F11 -0.00360 -0.00957 -0.00389
F12 -0.00956 0.00037 -0.00964
F13 -0.00609 -0.00057 -0.00923
F14 0.00284 -0.00049 -0.00927
F15 -0.00066 -0.00188 -0.00868
F16 0.00049 0.00051 -0.01553
F17 0.00210 -0.00202 -0.00705
F18 0.00104 0.00744 -0.00519
F19 -0.00063 -0.00066 -0.01320
F20 -0.00571 -0.00075 -0.00816
F21 0.00429 0.00229 -0.00718
F22 0.00625 0.00009 -0.00827
F23 0.01142 -0.00178 0.02763
F24 -0.00375 -0.00165 -0.00336
F25 -0.00883 0.00385 0.03226
F26 -0.01024 0.00559 -0.02391
F27 -0.01377 -0.00170 0.03705
F28 -0.01490 -0.00040 0.03328
F29 0.00291 0.00354 0.00290
F30 0.04840 0.00028 0.04940
F31 0.08325 -0.00325 0.08120
F32 -0.00794 -0.00402 0.03205
F33 0.00744 0.00509 -0.00188
Mg1 -0.00189 0.00031 0.01757
Mg2 -0.00039 0.00004 -0.02136
Mg3 0.00104 0.00246 0.02308
In1 0.00422 -0.00407 0.02250
In2 0.00387 -0.00105 0.03777
In3 0.00111 0.00278 -0.03197

Sc3 moved by -0.00139 -0.00013 -0.01493
Sm1 0.01104 -0.01017 -0.01184
Sm2 0.00239 0.00068 -0.02164
Sm3 0.00157 0.00703 -0.01744
Sc1 0.00954 0.00645 -0.05282
Sc2 0.00059 0.00059 -0.04078
Sc3 0.06139 0.00170 0.33822
F1 -0.00011 0.00405 0.00821
F2 0.00064 0.00212 -0.00304
F3 -0.00397 -0.00104 0.00323
F4 -0.00181 0.00069 0.00976
F5 -0.00804 0.00908 0.00764
F6 -0.00041 0.01344 -0.00075
F7 0.04403 -0.00028 -0.08870
F8 0.00440 -0.00341 0.00189
F9 0.00904 -0.00208 0.02243
F10 0.00227 0.00448 0.00947
F11 -0.00959 -0.01183 0.01283
F12 -0.00222 0.00036 0.00536
F13 0.00258 -0.00138 0.01003
F14 0.00027 -0.00751 0.00866
F15 -0.00287 0.00644 0.00904
F16 -0.00740 0.00027 0.00571
F17 -0.00229 -0.00129 0.00784
F18 -0.00283 0.00633 0.00977
F19 0.00406 0.00012 0.01143
F20 0.00280 -0.00066 0.01315
F21 0.00039 0.00024 0.00623
F22 0.00262 0.00206 0.00539
F23 -0.00348 -0.00039 -0.01040
F24 -0.00177 -0.00196 -0.00574
F25 0.00625 -0.00338 -0.03236
F26 -0.01723 -0.00291 -0.00289
F27 0.01487 -0.00744 -0.03391
F28 0.01427 0.00537 -0.03361
F29 0.00063 0.00266 0.00119
F30 -0.05816 -0.00328 -0.05658
F31 -0.08068 0.00433 -0.07631
F32 0.00656 0.00294 -0.03053
F33 0.00464 -0.01681 0.00027
Mg1 -0.00078 -0.00018 -0.01488
Mg2 0.00340 -0.00066 0.02572
Mg3 0.00018 -0.00069 -0.02149
In1 0.00690 -0.00488 -0.02906
In2 -0.00095 -0.00131 -0.02261
In3 -0.01275 0.00213 0.07390

F1 moved by 0.01500 0.00003 0.00001
Sm1 0.04527 0.00750 0.06339
Sm2 0.02635 -0.00805 0.05159
Sm3 -0.00389 0.00446 0.02542
Sc1 0.00607 0.00637 -0.00242
Sc2 0.00120 0.00022 -0.03088
Sc3 0.00136 0.00029 -0.01458
F1 -0.13579 -0.00808 -0.11358
F2 0.01438 0.00105 0.01042
F3 -0.00054 -0.00894 -0.00628
F4 0.00204 0.00489 0.00042
F5 -0.00372 0.01073 -0.00457
F6 -0.00079 0.00561 -0.00136
F7 0.00078 -0.00039 0.00339
F8 -0.00221 -0.00484 -0.01233
F9 -0.00045 -0.00176 0.00385
F10 0.01872 0.00940 -0.00549
F11 0.03070 -0.00434 -0.00416
F12 -0.00488 0.00039 -0.00012
F13 0.01330 -0.00265 0.01025
F14 0.00119 -0.00402 0.00109
F15 -0.00211 0.00232 0.00159
F16 -0.00371 0.00019 -0.00426
F17 -0.00204 0.00070 0.00142
F18 -0.00232 0.00458 0.00356
F19 0.00227 -0.00027 0.00071
F20 -0.00081 -0.00077 0.00401
F21 0.00185 0.00107 0.00135
F22 0.00401 0.00137 0.00029
F23 0.00455 -0.00106 0.01059
F24 -0.00166 -0.00178 -0.00226
F25 -0.00164 0.00057 0.00162
F26 -0.01158 -0.00307 -0.01510
F27 0.00067 -0.00411 0.00257
F28 -0.00025 0.00208 0.00092
F29 0.00067 0.00310 0.00441
F30 -0.00212 -0.00143 -0.00091
F31 -0.00075 0.00065 0.00269
F32 -0.00103 -0.00083 0.00252
F33 0.00451 -0.00819 0.00036
Mg1 -0.00245 -0.00042 -0.00274
Mg2 0.00020 -0.00059 -0.00166
Mg3 0.00072 0.00085 -0.00250
In1 0.00830 -0.00414 -0.00215
In2 0.00128 -0.00110 0.00338
In3 -0.00563 0.00246 0.01556

F1 moved by -0.01500 -0.00003 -0.00001
Sm1 -0.02243 -0.02638 -0.04968
Sm2 -0.02230 0.00874 -0.04384
Sm3 0.00970 0.00993 0.00026
Sc1 0.00073 0.00620 -0.00332
Sc2 0.00166 0.00035 -0.01880
Sc3 0.00173 0.00017 -0.00514
F1 0.12628 0.01572 0.10948
F2 -0.01443 0.00492 -0.01123
F3 -0.00219 0.00441 -0.00343
F4 -0.00096 -0.00326 0.00243
F5 -0.00675 -0.00073 -0.00004
F6 0.00269 0.00092 -0.00313
F7 0.00231 -0.00032 0.00067
F8 0.00142 -0.00164 -0.00421
F9 0.00418 -0.00251 0.01136
F10 -0.01020 -0.00268 0.00890
F11 -0.04459 -0.01749 0.01313
F12 -0.00693 0.00034 -0.00420
F13 -0.01699 0.00071 -0.00949
F14 0.00194 -0.00402 -0.00170
F15 -0.00139 0.00229 -0.00124
F16 -0.00320 0.00059 -0.00557
F17 0.00188 -0.00404 -0.00061
F18 0.00056 0.00923 0.00100
F19 0.00111 -0.00026 -0.00239
F20 -0.00211 -0.00064 0.00096
F21 0.00285 0.00144 -0.00232
F22 0.00488 0.00080 -0.00320
F23 0.00345 -0.00112 0.00679
F24 -0.00395 -0.00183 -0.00702
F25 -0.00098 -0.00025 -0.00170
F26 -0.01593 0.00573 -0.01172
F27 0.00158 -0.00400 -0.00037
F28 0.00067 0.00199 -0.00197
F29 0.00298 0.00310 -0.00048
F30 -0.00332 -0.00142 -0.00367
F31 -0.00256 0.00070 -0.00083
F32 -0.00035 -0.00008 -0.00100
F33 0.00754 -0.00346 -0.00196
Mg1 -0.00020 0.00056 0.00547
Mg2 0.00288 -0.00001 0.00561
Mg3 0.00053 0.00091 0.00422
In1 0.00281 -0.00483 -0.00444
In2 0.00158 -0.00126 0.01173
In3 -0.00618 0.00249 0.02666

F1 moved by 0.00025 0.01500 0.00003
Sm1 0.02563 0.00214 0.02411
Sm2 -0.00877 0.00867 -0.00899
Sm3 0.00425 -0.00662 0.01219
Sc1 0.00373 0.00214 0.00023
Sc2 0.00140 0.00038 -0.02491
Sc3 0.00160 0.00011 -0.00960
F1 -0.01913 -0.02080 -0.00417
F2 0.00447 0.00340 0.00387
F3 -0.00447 0.00690 -0.01034
F4 0.00128 0.00234 0.00330
F5 -0.00508 0.00569 -0.00172
F6 0.00142 0.00447 -0.00076
F7 0.00178 -0.00014 0.00161
F8 -0.00247 0.00360 -0.00490
F9 0.00214 0.00234 0.00565
F10 0.01129 0.00728 0.00091
F11 0.00006 -0.01337 0.00359
F12 -0.00585 0.00022 -0.00211
F13 -0.00413 0.00057 -0.00155
F14 0.00157 -0.00397 -0.00027
F15 -0.00176 0.00227 0.00023
F16 -0.00368 0.00071 -0.00431
F17 0.00041 -0.00271 0.00197
F18 -0.00088 0.00697 0.00145
F19 0.00171 -0.00025 -0.00077
F20 -0.00140 -0.00047 0.00268
F21 0.00237 0.00139 -0.00062
F22 0.00438 0.00093 -0.00141
F23 0.00400 -0.00125 0.00883
F24 -0.00277 -0.00181 -0.00457
F25 -0.00136 0.00037 0.00022
F26 -0.01504 0.00170 -0.01572
F27 0.00110 -0.00399 0.00113
F28 0.00019 0.00198 -0.00051
F29 0.00179 0.00310 0.00205
F30 -0.00300 -0.00121 -0.00278
F31 -0.00166 0.00069 0.00092
F32 -0.00065 -0.00068 0.00090
F33 0.00567 -0.00679 -0.00252
Mg1 -0.00088 0.00102 0.00159
Mg2 0.00082 0.00061 0.00141
Mg3 0.00063 0.00086 0.00078
In1 0.00368 -0.00993 -0.00503
In2 0.00146 -0.00134 0.00718
In3 -0.00585 0.00254 0.02075

F1 moved by -0.00025 -0.01500 -0.00003
Sm1 -0.00496 -0.02245 -0.01409
Sm2 0.01463 -0.00897 0.02011
Sm3 0.00164 0.02097 0.01341
Sc1 0.00298 0.01047 -0.00613
Sc2 0.00146 0.00019 -0.02478
Sc3 0.00148 0.00035 -0.01013
F1 0.00931 0.03048 0.00060
F2 -0.00481 0.00265 -0.00483
F3 0.00155 -0.01125 0.00042
F4 -0.00025 -0.00064 -0.00049
F5 -0.00539 0.00421 -0.00285
F6 0.00053 0.00200 -0.00369
F7 0.00129 -0.00057 0.00248
F8 0.00182 -0.01024 -0.01176
F9 0.00158 -0.00670 0.00969
F10 -0.00279 -0.00081 0.00253
F11 -0.01325 -0.00787 0.00535
F12 -0.00596 0.00050 -0.00221
F13 0.00075 -0.00251 0.00245
F14 0.00157 -0.00407 -0.00035
F15 -0.00174 0.00234 0.00012
F16 -0.00321 0.00007 -0.00555
F17 -0.00060 -0.00056 -0.00119
F18 -0.00091 0.00678 0.00310
F19 0.00166 -0.00028 -0.00092
F20 -0.00152 -0.00094 0.00228
F21 0.00232 0.00111 -0.00034
F22 0.00450 0.00126 -0.00149
F23 0.00400 -0.00093 0.00855
F24 -0.00284 -0.00179 -0.00471
F25 -0.00126 -0.00006 -0.00031
F26 -0.01243 0.00103 -0.01106
F27 0.00114 -0.00414 0.00107
F28 0.00022 0.00210 -0.00055
F29 0.00186 0.00310 0.00188
F30 -0.00241 -0.00165 -0.00178
F31 -0.00164 0.00066 0.00094
F32 -0.00073 -0.00022 0.00060
F33 0.00640 -0.00480 0.00096
Mg1 -0.00180 -0.00089 0.00112
Mg2 0.00229 -0.00122 0.00255
Mg3 0.00062 0.00090 0.00095
In1 0.00745 0.00099 -0.00137
In2 0.00140 -0.00101 0.00796
In3 -0.00595 0.00241 0.02148

F1 moved by 0.00139 0.00013 0.01493
Sm1 0.05748 0.00956 0.07974
Sm2 0.03453 -0.01053 0.07074
Sm3 0.00093 0.00798 0.04288
Sc1 0.00455 0.00771 -0.00283
Sc2 0.00088 0.00022 -0.03764
Sc3 0.00130 0.00039 -0.02028
F1 -0.12833 0.00166 -0.15197
F2 0.01466 0.00077 0.01661
F3 0.00169 -0.01167 -0.01058
F4 0.00349 0.00666 -0.00215
F5 -0.00279 0.01310 -0.00751
F6 0.00051 0.00825 0.00142
F7 -0.00041 -0.00049 0.00538
F8 -0.00574 -0.00018 -0.01466
F9 -0.00278 -0.00328 0.00055
F10 0.00877 0.00193 -0.01310
F11 0.00375 -0.01081 -0.01486
F12 -0.00359 0.00027 0.00231
F13 0.01571 -0.00348 0.01720
F14 0.00077 -0.00399 0.00269
F15 -0.00252 0.00232 0.00322
F16 -0.00444 0.00022 -0.00275
F17 -0.00098 0.00328 0.00595
F18 -0.00166 0.00288 0.00459
F19 0.00296 -0.00026 0.00253
F20 0.00011 -0.00070 0.00575
F21 0.00131 0.00102 0.00326
F22 0.00340 0.00147 0.00221
F23 0.00542 -0.00096 0.01288
F24 -0.00036 -0.00176 0.00045
F25 -0.00208 0.00084 0.00336
F26 -0.01012 -0.00525 -0.01780
F27 0.00016 -0.00422 0.00426
F28 -0.00078 0.00217 0.00259
F29 -0.00066 0.00310 0.00720
F30 -0.00100 -0.00153 0.00089
F31 0.00031 0.00063 0.00476
F32 -0.00151 -0.00107 0.00436
F33 0.00606 -0.01102 0.00503
Mg1 -0.00269 0.00005 -0.00818
Mg2 0.00011 -0.00119 -0.00721
Mg3 0.00080 0.00080 -0.00640
In1 0.00692 -0.00620 -0.00263
In2 0.00125 -0.00111 -0.00171
In3 -0.00540 0.00243 0.00942

F1 moved by -0.00139 -0.00013 -0.01493
Sm1 -0.03194 -0.02787 -0.06536
Sm2 -0.03304 0.01171 -0.06416
Sm3 0.00489 0.00627 -0.01719
Sc1 0.00224 0.00488 -0.00279
Sc2 0.00199 0.00034 -0.01203
Sc3 0.00179 0.00007 0.00058
F1 0.11825 0.00483 0.14826
F2 -0.01467 0.00517 -0.01721
F3 -0.00447 0.00718 0.00099
F4 -0.00244 -0.00507 0.00507
F5 -0.00767 -0.00304 0.00286
F6 0.00141 -0.00168 -0.00589
F7 0.00350 -0.00022 -0.00134
F8 0.00502 -0.00627 -0.00178
F9 0.00646 -0.00098 0.01460
F10 -0.00058 0.00447 0.01661
F11 -0.01674 -0.01053 0.02381
F12 -0.00822 0.00045 -0.00664
F13 -0.01956 0.00157 -0.01674
F14 0.00236 -0.00404 -0.00331
F15 -0.00098 0.00228 -0.00288
F16 -0.00247 0.00057 -0.00706
F17 0.00080 -0.00668 -0.00525
F18 -0.00012 0.01097 -0.00002
F19 0.00042 -0.00027 -0.00422
F20 -0.00302 -0.00072 -0.00076
F21 0.00339 0.00150 -0.00425
F22 0.00548 0.00069 -0.00513
F23 0.00258 -0.00122 0.00450
F24 -0.00525 -0.00185 -0.00974
F25 -0.00054 -0.00052 -0.00344
F26 -0.01735 0.00790 -0.00911
F27 0.00209 -0.00390 -0.00206
F28 0.00119 0.00190 -0.00365
F29 0.00431 0.00310 -0.00328
F30 -0.00444 -0.00132 -0.00549
F31 -0.00362 0.00072 -0.00290
F32 0.00013 0.00015 -0.00284
F33 0.00601 -0.00070 -0.00652
Mg1 0.00005 0.00008 0.01094
Mg2 0.00296 0.00057 0.01115
Mg3 0.00045 0.00095 0.00814
In1 0.00419 -0.00274 -0.00409
In2 0.00161 -0.00125 0.01682
In3 -0.00640 0.00252 0.03281

F2 moved by 0.01500 0.00003 0.00001
Sm1 0.06289 -0.01966 0.06950
Sm2 0.00099 0.00052 0.00009
Sm3 0.00564 0.00728 0.01474
Sc1 -0.00394 0.00670 0.00654
Sc2 0.00104 0.00026 -0.02910
Sc3 0.00353 0.00040 -0.01082
F1 0.00943 0.00876 0.01145
F2 -0.17667 0.00339 -0.13033
F3 -0.00171 -0.00300 -0.00450
F4 0.00041 0.00131 0.00224
F5 -0.00427 -0.00274 -0.00259
F6 0.02033 0.01049 -0.00825
F7 0.00291 -0.00059 0.00058
F8 -0.00029 -0.00301 -0.00777
F9 0.00072 -0.00202 0.00425
F10 0.00194 0.00106 0.00361
F11 -0.00873 -0.00904 0.00505
F12 -0.00514 0.00035 -0.00072
F13 -0.00062 -0.00106 0.00232
F14 0.00132 -0.00394 0.00073
F15 -0.00199 0.00224 0.00123
F16 -0.00398 0.00036 -0.00353
F17 -0.00044 -0.00133 0.00164
F18 -0.00117 0.00659 0.00338
F19 0.00212 -0.00027 0.00034
F20 -0.00084 -0.00071 0.00395
F21 0.00202 0.00139 0.00065
F22 0.00412 0.00099 -0.00030
F23 0.00901 -0.00120 0.00640
F24 -0.00192 -0.00177 -0.00260
F25 -0.00317 0.00359 0.00535
F26 -0.01063 0.00913 -0.01378
F27 0.00036 -0.00381 0.00217
F28 -0.00062 0.00179 0.00046
F29 0.00111 0.00311 0.00341
F30 -0.00362 -0.00145 -0.00421
F31 -0.00099 0.00063 0.00205
F32 -0.00281 -0.00378 0.00701
F33 0.03097 -0.01384 -0.00624
Mg1 -0.00137 0.00001 -0.00134
Mg2 0.06861 0.00538 0.05253
Mg3 0.00064 0.00086 -0.00149
In1 0.00577 -0.00459 -0.00629
In2 0.00135 -0.00117 0.00397
In3 -0.00227 0.00237 0.01822

F2 moved by -0.01500 -0.00003 -0.00001
Sm1 -0.04493 0.00031 -0.06342
Sm2 0.00461 -0.00041 0.01068
Sm3 0.00020 0.00705 0.01082
Sc1 0.01065 0.00592 -0.01244
Sc2 0.00183 0.00030 -0.02052
Sc3 -0.00044 0.00005 -0.00889
F1 -0.01935 0.00000 -0.01526
F2 0.17350 0.00190 0.12905
F3 -0.00110 -0.00151 -0.00527
F4 0.00065 0.00036 0.00060
F5 -0.00608 0.01271 -0.00195
F6 -0.01816 -0.00367 0.00381
F7 0.00011 -0.00011 0.00354
F8 -0.00044 -0.00350 -0.00879
F9 0.00300 -0.00227 0.01104
F10 0.00648 0.00548 -0.00017
F11 -0.00441 -0.01239 0.00390
F12 -0.00668 0.00038 -0.00363
F13 -0.00292 -0.00089 -0.00157
F14 0.00182 -0.00410 -0.00136
F15 -0.00151 0.00237 -0.00090
F16 -0.00292 0.00042 -0.00633
F17 0.00026 -0.00199 -0.00088
F18 -0.00061 0.00719 0.00116
F19 0.00125 -0.00027 -0.00205
F20 -0.00209 -0.00071 0.00100
F21 0.00268 0.00112 -0.00164
F22 0.00477 0.00119 -0.00262
F23 -0.00098 -0.00097 0.01107
F24 -0.00370 -0.00184 -0.00672
F25 0.00051 -0.00335 -0.00554
F26 -0.01678 -0.00650 -0.01303
F27 0.00190 -0.00432 0.00002
F28 0.00105 0.00229 -0.00153
F29 0.00255 0.00309 0.00049
F30 -0.00176 -0.00140 -0.00032
F31 -0.00232 0.00072 -0.00020
F32 0.00138 0.00293 -0.00560
F33 -0.01850 0.00181 0.00471
Mg1 -0.00129 0.00011 0.00412
Mg2 -0.06011 -0.00546 -0.04378
Mg3 0.00060 0.00089 0.00325
In1 0.00536 -0.00436 -0.00018
In2 0.00152 -0.00119 0.01121
In3 -0.00960 0.00258 0.02412

F2 moved by 0.00025 0.01500 0.00003
Sm1 0.00746 -0.00057 0.00223
Sm2 0.00308 0.00068 0.00523
Sm3 0.00295 0.00192 0.01282
Sc1 0.00343 -0.00765 -0.00317
Sc2 0.00144 0.00039 -0.02490
Sc3 0.00148 -0.00644 -0.00897
F1 -0.00644 0.00493 -0.00351
F2 -0.00242 -0.03153 -0.00122
F3 -0.00154 -0.00204 -0.00492
F4 0.00052 0.00100 0.00138
F5 -0.01215 0.01691 -0.01087
F6 0.00907 0.00679 -0.00365
F7 0.00134 0.00206 0.00174
F8 -0.00032 -0.00310 -0.00813
F9 0.00193 -0.00024 0.00778
F10 0.00395 0.00284 0.00122
F11 -0.00640 -0.01110 0.00619
F12 -0.00590 0.00035 -0.00215
F13 -0.00181 -0.00100 0.00033
F14 0.00155 -0.00399 -0.00028
F15 -0.00174 0.00230 0.00014
F16 -0.00346 0.00040 -0.00490
F17 -0.00009 -0.00169 0.00039
F18 -0.00092 0.00687 0.00230
F19 0.00169 -0.00021 -0.00085
F20 -0.00146 -0.00070 0.00250
F21 0.00234 0.00126 -0.00048
F22 0.00444 0.00107 -0.00145
F23 0.00397 -0.00301 0.00914
F24 -0.00280 -0.00206 -0.00463
F25 -0.00050 0.00276 0.00847
F26 -0.00716 0.01173 -0.00598
F27 0.00075 -0.00349 0.00150
F28 0.00056 0.00238 -0.00092
F29 0.00180 0.00298 0.00204
F30 -0.00270 0.00091 -0.00241
F31 -0.00167 0.00131 0.00087
F32 -0.00163 0.00048 -0.00748
F33 -0.00161 -0.00375 0.00023
Mg1 -0.00132 0.00008 0.00136
Mg2 0.00854 0.00918 0.00721
Mg3 0.00065 0.00051 0.00091
In1 0.00553 -0.00457 -0.00330
In2 0.00143 -0.00123 0.00755
In3 -0.00587 0.00627 0.02064

F2 moved by -0.00025 -0.01500 -0.00003
Sm1 0.01420 -0.01933 0.00879
Sm2 0.00245 -0.00056 0.00542
Sm3 0.00288 0.01242 0.01292
Sc1 0.00336 0.02024 -0.00263
Sc2 0.00142 0.00018 -0.02480
Sc3 0.00160 0.00690 -0.01083
F1 -0.00308 0.00396 0.00005
F2 0.00223 0.03774 0.00035
F3 -0.00127 -0.00250 -0.00485
F4 0.00055 0.00069 0.00147
F5 0.00147 -0.00670 0.00602
F6 -0.00699 -0.00032 -0.00086
F7 0.00175 -0.00278 0.00235
F8 -0.00042 -0.00341 -0.00844
F9 0.00178 -0.00405 0.00746
F10 0.00440 0.00361 0.00226
F11 -0.00679 -0.01026 0.00275
F12 -0.00591 0.00037 -0.00217
F13 -0.00170 -0.00095 0.00046
F14 0.00158 -0.00405 -0.00034
F15 -0.00176 0.00231 0.00021
F16 -0.00344 0.00038 -0.00494
F17 -0.00011 -0.00162 0.00039
F18 -0.00087 0.00691 0.00226
F19 0.00169 -0.00032 -0.00083
F20 -0.00146 -0.00072 0.00248
F21 0.00235 0.00125 -0.00049
F22 0.00444 0.00111 -0.00145
F23 0.00402 0.00082 0.00821
F24 -0.00281 -0.00155 -0.00464
F25 -0.00210 -0.00246 -0.00844
F26 -0.02053 -0.00922 -0.02107
F27 0.00149 -0.00464 0.00071
F28 -0.00015 0.00171 -0.00013
F29 0.00186 0.00323 0.00188
F30 -0.00274 -0.00376 -0.00214
F31 -0.00163 0.00004 0.00099
F32 0.00027 -0.00133 0.00906
F33 0.01377 -0.00779 -0.00182
Mg1 -0.00134 0.00005 0.00136
Mg2 -0.00615 -0.01000 -0.00375
Mg3 0.00060 0.00124 0.00081
In1 0.00560 -0.00438 -0.00322
In2 0.00143 -0.00113 0.00756
In3 -0.00593 -0.00131 0.02161

F2 moved by 0.00139 0.00013 0.01493
Sm1 0.07275 -0.02028 0.08197
Sm2 0.00108 0.00132 -0.00778
Sm3 0.00464 0.00629 0.01271
Sc1 -0.00180 0.00671 0.02046
Sc2 0.00069 0.00023 -0.03545
Sc3 0.00332 0.00122 -0.00749
F1 0.00717 0.00891 0.01514
F2 -0.14487 0.00408 -0.15022
F3 -0.00208 -0.00336 -0.00317
F4 -0.00010 0.00179 0.00387
F5 -0.00111 -0.00553 -0.00568
F6 0.00692 0.00217 -0.01415
F7 0.00680 -0.00073 -0.00556
F8 0.00038 -0.00281 -0.00629
F9 -0.00046 -0.00187 0.00241
F10 0.00273 0.00069 0.00461
F11 -0.00744 -0.00694 0.00982
F12 -0.00403 0.00033 0.00137
F13 0.00044 -0.00119 0.00459
F14 0.00096 -0.00371 0.00214
F15 -0.00234 0.00201 0.00268
F16 -0.00477 0.00034 -0.00145
F17 -0.00095 -0.00114 0.00332
F18 -0.00163 0.00637 0.00503
F19 0.00272 -0.00028 0.00199
F20 0.00006 -0.00071 0.00611
F21 0.00154 0.00166 0.00226
F22 0.00366 0.00078 0.00133
F23 0.00136 -0.00056 0.01087
F24 -0.00064 -0.00171 0.00021
F25 0.00048 0.01113 0.01280
F26 -0.00845 0.01098 -0.01673
F27 -0.00010 -0.00284 0.00329
F28 -0.00119 0.00068 0.00163
F29 -0.00017 0.00313 0.00630
F30 -0.00707 -0.00154 -0.00939
F31 -0.00053 0.00057 0.00284
F32 0.00165 -0.01139 0.01711
F33 0.01286 -0.00565 -0.01306
Mg1 -0.00136 -0.00006 -0.00510
Mg2 0.05149 0.00410 0.05579
Mg3 0.00089 0.00089 -0.00453
In1 0.00617 -0.00470 -0.01128
In2 0.00122 -0.00115 -0.00114
In3 -0.00090 0.00178 0.00584

F2 moved by -0.00139 -0.00013 -0.01493
Sm1 -0.05686 0.00104 -0.07546
Sm2 0.00451 -0.00123 0.01854
Sm3 0.00120 0.00806 0.01278
Sc1 0.00856 0.00586 -0.02633
Sc2 0.00217 0.00033 -0.01421
Sc3 -0.00020 -0.00074 -0.01210
F1 -0.01699 -0.00016 -0.01905
F2 0.14574 0.00127 0.15043
F3 -0.00074 -0.00114 -0.00658
F4 0.00116 -0.00013 -0.00102
F5 -0.00938 0.01558 0.00122
F6 -0.00515 0.00427 0.00977
F7 -0.00371 0.00003 0.00957
F8 -0.00110 -0.00370 -0.01025
F9 0.00421 -0.00242 0.01292
F10 0.00565 0.00584 -0.00114
F11 -0.00573 -0.01453 -0.00097
F12 -0.00778 0.00040 -0.00570
F13 -0.00398 -0.00075 -0.00383
F14 0.00218 -0.00433 -0.00277
F15 -0.00116 0.00259 -0.00235
F16 -0.00213 0.00044 -0.00840
F17 0.00076 -0.00218 -0.00255
F18 -0.00015 0.00742 -0.00048
F19 0.00065 -0.00026 -0.00368
F20 -0.00298 -0.00070 -0.00115
F21 0.00316 0.00085 -0.00324
F22 0.00523 0.00140 -0.00424
F23 0.00658 -0.00161 0.00648
F24 -0.00498 -0.00190 -0.00950
F25 -0.00301 -0.01056 -0.01261
F26 -0.01908 -0.00838 -0.00998
F27 0.00234 -0.00528 -0.00110
F28 0.00159 0.00340 -0.00269
F29 0.00384 0.00308 -0.00239
F30 0.00162 -0.00131 0.00478
F31 -0.00278 0.00078 -0.00099
F32 -0.00290 0.01019 -0.01518
F33 -0.00096 -0.00589 0.01156
Mg1 -0.00130 0.00019 0.00786
Mg2 -0.04419 -0.00436 -0.04971
Mg3 0.00036 0.00087 0.00628
In1 0.00495 -0.00424 0.00478
In2 0.00164 -0.00121 0.01629
In3 -0.01084 0.00316 0.03639

F3 moved by 0.01500 0.00003 0.00001
Sm1 0.00663 -0.01013 0.00541
Sm2 0.01712 0.01760 0.00303
Sm3 0.02861 -0.00633 -0.00814
Sc1 0.00095 0.00547 -0.00123
Sc2 0.00190 0.00042 -0.02254
Sc3 0.00173 0.00021 -0.00733
F1 -0.00405 0.00142 0.00119
F2 -0.00042 0.00287 -0.00107
F3 -0.09803 -0.01109 0.03866
F4 -0.00332 -0.00712 0.00767
F5 -0.00404 0.00560 -0.00398
F6 0.00132 0.00328 -0.00255
F7 0.00212 -0.00034 0.00101
F8 0.02468 0.01209 -0.00026
F9 -0.00046 -0.00061 0.01027
F10 0.03239 0.01661 -0.00989
F11 -0.00710 -0.01229 0.00600
F12 -0.00662 -0.00008 -0.00344
F13 0.00032 -0.00036 0.00266
F14 0.00169 -0.00408 -0.00097
F15 -0.00165 0.00237 -0.00047
F16 -0.00157 0.00074 -0.00631
F17 -0.00169 -0.00109 0.00165
F18 -0.00132 -0.00432 -0.01575
F19 0.00146 -0.00024 -0.00157
F20 -0.00261 -0.00006 0.00116
F21 0.00270 0.00096 -0.00092
F22 0.00458 0.00137 -0.00168
F23 0.00375 -0.00110 0.00796
F24 -0.00330 -0.00182 -0.00564
F25 -0.00117 0.00018 -0.00064
F26 -0.01020 -0.00189 -0.01951
F27 0.00133 -0.00398 0.00042
F28 0.00041 0.00196 -0.00119
F29 0.00231 0.00310 0.00092
F30 -0.00321 -0.00138 -0.00342
F31 -0.00209 0.00069 0.00008
F32 -0.00054 -0.00048 0.00015
F33 0.00681 -0.00589 -0.00143
Mg1 -0.00388 0.00200 0.00237
Mg2 0.00161 -0.00019 0.00332
Mg3 0.00060 0.00088 0.00243
In1 0.01673 -0.00601 -0.00939
In2 0.00157 -0.00137 0.00960
In3 -0.00602 0.00248 0.02333

F3 moved by -0.01500 -0.00003 -0.00001
Sm1 0.01437 -0.00955 0.00489
Sm2 -0.01135 -0.01765 0.00776
Sm3 -0.02432 0.02210 0.03530
Sc1 0.00585 0.00714 -0.00460
Sc2 0.00096 0.00015 -0.02718
Sc3 0.00136 0.00025 -0.01243
F1 -0.00568 0.00744 -0.00486
F2 0.00020 0.00313 0.00021
F3 0.09685 0.00488 -0.04998
F4 0.00454 0.00879 -0.00483
F5 -0.00644 0.00434 -0.00059
F6 0.00061 0.00323 -0.00191
F7 0.00095 -0.00036 0.00307
F8 -0.02495 -0.01803 -0.01628
F9 0.00418 -0.00372 0.00492
F10 -0.02487 -0.01068 0.01384
F11 -0.00603 -0.00906 0.00286
F12 -0.00518 0.00081 -0.00087
F13 -0.00382 -0.00161 -0.00187
F14 0.00145 -0.00396 0.00036
F15 -0.00185 0.00224 0.00082
F16 -0.00533 0.00004 -0.00355
F17 0.00148 -0.00221 -0.00088
F18 -0.00070 0.01807 0.02025
F19 0.00191 -0.00030 -0.00011
F20 -0.00030 -0.00136 0.00384
F21 0.00199 0.00155 -0.00004
F22 0.00431 0.00081 -0.00122
F23 0.00426 -0.00108 0.00943
F24 -0.00231 -0.00179 -0.00363
F25 -0.00145 0.00014 0.00057
F26 -0.01738 0.00467 -0.00720
F27 0.00092 -0.00414 0.00179
F28 0.00000 0.00212 0.00015
F29 0.00133 0.00310 0.00302
F30 -0.00221 -0.00147 -0.00114
F31 -0.00120 0.00066 0.00179
F32 -0.00084 -0.00042 0.00138
F33 0.00525 -0.00574 -0.00012
Mg1 0.00123 -0.00188 0.00035
Mg2 0.00148 -0.00042 0.00061
Mg3 0.00065 0.00088 -0.00073
In1 -0.00540 -0.00260 0.00246
In2 0.00128 -0.00099 0.00551
In3 -0.00579 0.00247 0.01886

F3 moved by 0.00025 0.01500 0.00003
Sm1 0.01345 -0.01225 0.01396
Sm2 0.01151 0.03651 0.01696
Sm3 -0.01650 0.02992 0.01948
Sc1 0.00295 0.00727 -0.00699
Sc2 0.00118 0.00004 -0.02652
Sc3 0.00144 0.00025 -0.01104
F1 -0.01139 0.01348 -0.01055
F2 -0.00086 0.00325 -0.00148
F3 -0.00954 -0.15717 -0.02401
F4 -0.01274 0.05421 -0.00982
F5 -0.00589 0.00179 -0.00146
F6 0.00092 0.00201 -0.00261
F7 0.00113 -0.00037 0.00287
F8 0.01651 0.00585 -0.00701
F9 0.00522 -0.00095 0.01639
F10 0.01935 0.00035 -0.00668
F11 -0.00429 -0.00364 0.00163
F12 -0.00542 0.00072 -0.00114
F13 0.00339 -0.00106 0.00576
F14 0.00149 -0.00436 -0.00020
F15 -0.00181 0.00260 0.00024
F16 -0.00291 -0.00037 -0.00663
F17 -0.00170 0.00461 0.00176
F18 -0.00751 0.00169 0.01858
F19 0.00175 -0.00030 -0.00079
F20 -0.00214 -0.00105 0.00027
F21 0.00203 0.00057 0.00035
F22 0.00427 0.00196 -0.00091
F23 0.00406 -0.00108 0.00882
F24 -0.00258 -0.00177 -0.00419
F25 -0.00135 -0.00001 0.00007
F26 -0.01581 0.00591 -0.00841
F27 0.00106 -0.00419 0.00133
F28 0.00014 0.00217 -0.00031
F29 0.00164 0.00310 0.00239
F30 -0.00217 -0.00147 -0.00130
F31 -0.00147 0.00066 0.00124
F32 -0.00073 -0.00028 0.00087
F33 0.00589 -0.00441 -0.00094
Mg1 -0.00181 -0.00166 -0.00167
Mg2 0.00172 -0.00039 0.00207
Mg3 0.00064 0.00091 0.00048
In1 0.01082 0.01523 -0.00982
In2 0.00193 -0.00074 0.00854
In3 -0.00586 0.00247 0.02046

F3 moved by -0.00025 -0.01500 -0.00003
Sm1 0.00748 -0.00753 -0.00371
Sm2 -0.00740 -0.04178 -0.00783
Sm3 0.02126 -0.01485 0.00699
Sc1 0.00382 0.00533 0.00125
Sc2 0.00168 0.00051 -0.02314
Sc3 0.00165 0.00021 -0.00867
F1 0.00197 -0.00481 0.00721
F2 0.00064 0.00276 0.00063
F3 0.00884 0.15536 0.01679
F4 0.01323 -0.05178 0.01219
F5 -0.00458 0.00815 -0.00313
F6 0.00101 0.00451 -0.00186
F7 0.00196 -0.00034 0.00119
F8 -0.01691 -0.01233 -0.00952
F9 -0.00151 -0.00341 -0.00113
F10 -0.01111 0.00636 0.01015
F11 -0.00897 -0.01783 0.00742
F12 -0.00639 0.00002 -0.00318
F13 -0.00708 -0.00078 -0.00513
F14 0.00165 -0.00368 -0.00042
F15 -0.00169 0.00200 0.00011
F16 -0.00402 0.00113 -0.00319
F17 0.00160 -0.00798 -0.00107
F18 0.00570 0.01246 -0.01397
F19 0.00162 -0.00024 -0.00090
F20 -0.00078 -0.00039 0.00472
F21 0.00267 0.00195 -0.00134
F22 0.00462 0.00021 -0.00201
F23 0.00394 -0.00110 0.00856
F24 -0.00304 -0.00183 -0.00510
F25 -0.00127 0.00033 -0.00015
F26 -0.01168 -0.00323 -0.01843
F27 0.00119 -0.00393 0.00087
F28 0.00027 0.00191 -0.00075
F29 0.00202 0.00310 0.00153
F30 -0.00326 -0.00138 -0.00328
F31 -0.00183 0.00069 0.00061
F32 -0.00065 -0.00062 0.00064
F33 0.00618 -0.00723 -0.00062
Mg1 -0.00080 0.00172 0.00445
Mg2 0.00136 -0.00022 0.00187
Mg3 0.00061 0.00085 0.00125
In1 0.00103 -0.02315 0.00174
In2 0.00093 -0.00161 0.00657
In3 -0.00595 0.00249 0.02178

F3 moved by 0.00139 0.00013 0.01493
Sm1 0.00926 -0.00722 0.00444
Sm2 0.00596 0.01902 0.03939
Sm3 -0.00783 0.00855 0.04088
Sc1 0.00144 0.00598 -0.01350
Sc2 0.00059 -0.00001 -0.03219
Sc3 0.00119 0.00021 -0.01771
F1 -0.00621 -0.00112 -0.00726
F2 0.00023 0.00295 0.00116
F3 0.03313 -0.02577 -0.10405
F4 0.00870 -0.01242 -0.00696
F5 -0.00573 0.00415 -0.00107
F6 0.00092 0.00237 -0.00037
F7 -0.00045 -0.00031 0.00577
F8 -0.00796 -0.00276 -0.02474
F9 0.00539 0.00549 0.02160
F10 -0.00540 -0.00293 -0.00421
F11 -0.00406 -0.00791 -0.00172
F12 -0.00422 0.00110 0.00089
F13 -0.00310 0.00074 -0.00216
F14 0.00115 -0.00385 0.00172
F15 -0.00213 0.00213 0.00217
F16 -0.00455 -0.00059 -0.00402
F17 0.00023 -0.00094 -0.00172
F18 -0.01656 0.02912 0.03446
F19 0.00236 -0.00032 0.00129
F20 0.00069 -0.00205 0.00666
F21 0.00152 0.00168 0.00128
F22 0.00406 0.00075 -0.00011
F23 0.00485 -0.00112 0.01095
F24 -0.00131 -0.00177 -0.00159
F25 -0.00179 0.00000 0.00177
F26 -0.01469 0.00395 -0.00949
F27 0.00050 -0.00434 0.00316
F28 -0.00041 0.00233 0.00149
F29 0.00032 0.00310 0.00512
F30 -0.00055 -0.00136 0.00160
F31 -0.00027 0.00065 0.00355
F32 -0.00116 -0.00029 0.00253
F33 0.00573 -0.00490 0.00084
Mg1 0.00189 -0.00375 -0.00199
Mg2 0.00174 -0.00021 -0.00220
Mg3 0.00073 0.00085 -0.00391
In1 0.00111 -0.01103 0.03257
In2 0.00028 -0.00068 0.00124
In3 -0.00558 0.00251 0.01445

F3 moved by -0.00139 -0.00013 -0.01493
Sm1 0.01168 -0.01247 0.00599
Sm2 -0.00038 -0.01918 -0.02849
Sm3 0.01303 0.00631 -0.01479
Sc1 0.00525 0.00660 0.00764
Sc2 0.00228 0.00058 -0.01751
Sc3 0.00190 0.00026 -0.00203
F1 -0.00344 0.00993 0.00355
F2 -0.00047 0.00306 -0.00204
F3 -0.03708 0.01987 0.09660
F4 -0.00768 0.01419 0.00998
F5 -0.00475 0.00577 -0.00354
F6 0.00102 0.00412 -0.00409
F7 0.00352 -0.00040 -0.00169
F8 0.00704 -0.00388 0.00815
F9 -0.00158 -0.00949 -0.00592
F10 0.01384 0.00945 0.00742
F11 -0.00910 -0.01344 0.01060
F12 -0.00760 -0.00038 -0.00522
F13 -0.00039 -0.00271 0.00300
F14 0.00199 -0.00419 -0.00234
F15 -0.00138 0.00248 -0.00182
F16 -0.00235 0.00138 -0.00580
F17 -0.00045 -0.00239 0.00255
F18 0.01542 -0.01616 -0.03107
F19 0.00101 -0.00022 -0.00297
F20 -0.00364 0.00065 -0.00172
F21 0.00318 0.00083 -0.00224
F22 0.00482 0.00143 -0.00278
F23 0.00316 -0.00106 0.00643
F24 -0.00430 -0.00184 -0.00769
F25 -0.00083 0.00031 -0.00185
F26 -0.01277 -0.00124 -0.01736
F27 0.00175 -0.00378 -0.00096
F28 0.00083 0.00175 -0.00254
F29 0.00333 0.00310 -0.00119
F30 -0.00486 -0.00150 -0.00615
F31 -0.00303 0.00070 -0.00169
F32 -0.00022 -0.00062 -0.00102
F33 0.00636 -0.00671 -0.00241
Mg1 -0.00459 0.00392 0.00471
Mg2 0.00136 -0.00040 0.00614
Mg3 0.00052 0.00091 0.00563
In1 0.01125 0.00371 -0.04110
In2 0.00260 -0.00169 0.01387
In3 -0.00622 0.00244 0.02777

F4 moved by 0.01500 0.00003 0.00001
Sm1 0.00769 -0.00928 0.00534
Sm2 0.01674 0.01437 -0.00037
Sm3 0.00759 0.00460 0.00773
Sc1 0.00225 0.00654 -0.00081
Sc2 0.00221 0.00023 -0.02293
Sc3 0.00169 0.00024 -0.00753
F1 -0.00332 0.00517 0.00103
F2 -0.00024 0.00299 -0.00105
F3 -0.00542 -0.01515 0.00379
F4 -0.12047 0.02466 0.06246
F5 -0.00286 0.00714 -0.00523
F6 0.00142 0.00329 -0.00276
F7 0.00208 -0.00037 0.00103
F8 0.02883 -0.00151 -0.00215
F9 0.00070 -0.00207 0.00768
F10 0.00361 0.00450 0.00333
F11 -0.00678 -0.01965 -0.00732
F12 -0.00676 0.00065 -0.00350
F13 -0.00061 -0.00353 0.00209
F14 0.00162 -0.00427 -0.00108
F15 -0.00170 0.00252 -0.00060
F16 0.00013 0.00126 -0.00232
F17 0.02033 0.01915 -0.01569
F18 -0.00076 0.00626 0.00262
F19 0.00169 -0.00030 -0.00130
F20 -0.00636 -0.00135 -0.00435
F21 0.00242 0.00121 -0.00051
F22 0.00477 0.00119 -0.00157
F23 0.00376 -0.00108 0.00801
F24 -0.00327 -0.00180 -0.00553
F25 -0.00118 0.00018 -0.00061
F26 -0.01263 0.00077 -0.01450
F27 0.00132 -0.00398 0.00049
F28 0.00040 0.00196 -0.00113
F29 0.00227 0.00310 0.00101
F30 -0.00323 -0.00146 -0.00335
F31 -0.00207 0.00068 0.00013
F32 -0.00056 -0.00048 0.00021
F33 0.00627 -0.00591 -0.00122
Mg1 -0.00493 -0.00185 0.00322
Mg2 0.00159 -0.00032 0.00324
Mg3 0.00050 0.00091 0.00238
In1 0.06378 -0.04042 -0.03938
In2 0.00351 -0.00124 0.00785
In3 -0.00602 0.00246 0.02314

F4 moved by -0.01500 -0.00003 -0.00001
Sm1 0.01326 -0.01042 0.00500
Sm2 -0.01132 -0.01429 0.01098
Sm3 -0.00182 0.00967 0.01803
Sc1 0.00449 0.00606 -0.00499
Sc2 0.00065 0.00034 -0.02674
Sc3 0.00140 0.00022 -0.01218
F1 -0.00634 0.00369 -0.00465
F2 0.00000 0.00301 0.00018
F3 0.00242 0.01052 -0.01355
F4 0.11755 -0.02013 -0.05667
F5 -0.00763 0.00281 0.00062
F6 0.00052 0.00321 -0.00171
F7 0.00100 -0.00034 0.00303
F8 -0.02977 -0.00520 -0.01405
F9 0.00304 -0.00221 0.00758
F10 0.00477 0.00197 0.00014
F11 -0.00622 -0.00175 0.01624
F12 -0.00505 0.00008 -0.00084
F13 -0.00285 0.00161 -0.00129
F14 0.00152 -0.00377 0.00046
F15 -0.00180 0.00208 0.00094
F16 -0.00708 -0.00053 -0.00759
F17 -0.02003 -0.02182 0.01592
F18 -0.00104 0.00752 0.00196
F19 0.00168 -0.00024 -0.00039
F20 0.00337 -0.00005 0.00931
F21 0.00227 0.00130 -0.00047
F22 0.00412 0.00099 -0.00134
F23 0.00424 -0.00110 0.00936
F24 -0.00235 -0.00181 -0.00376
F25 -0.00144 0.00013 0.00052
F26 -0.01486 0.00194 -0.01234
F27 0.00093 -0.00414 0.00171
F28 0.00001 0.00212 0.00007
F29 0.00138 0.00310 0.00291
F30 -0.00220 -0.00139 -0.00123
F31 -0.00123 0.00067 0.00172
F32 -0.00083 -0.00043 0.00130
F33 0.00581 -0.00571 -0.00034
Mg1 0.00225 0.00195 -0.00047
Mg2 0.00150 -0.00029 0.00071
Mg3 0.00075 0.00085 -0.00064
In1 -0.04861 0.02839 0.03012
In2 -0.00067 -0.00112 0.00729
In3 -0.00578 0.00249 0.01910

F4 moved by 0.00025 0.01500 0.00003
Sm1 0.01087 -0.01304 -0.00038
Sm2 0.00486 0.02337 0.00378
Sm3 0.00562 0.02433 0.00528
Sc1 0.00315 0.00691 -0.00116
Sc2 0.00156 0.00004 -0.02331
Sc3 0.00158 0.00027 -0.00970
F1 -0.00067 0.00582 0.00380
F2 0.00037 0.00315 0.00049
F3 -0.00921 0.05030 -0.01748
F4 0.01991 -0.13674 -0.00073
F5 -0.00311 0.00836 -0.00535
F6 0.00092 0.00426 -0.00196
F7 0.00164 -0.00038 0.00181
F8 -0.00035 -0.00662 -0.01166
F9 0.00011 -0.00286 0.00577
F10 0.00352 0.00885 0.00336
F11 -0.01554 -0.00555 0.02583
F12 -0.00637 0.00067 -0.00325
F13 -0.00657 0.00450 -0.00471
F14 0.00162 -0.00341 0.00001
F15 -0.00166 0.00169 0.00043
F16 -0.00209 0.00007 -0.00291
F17 0.01591 -0.00215 -0.01092
F18 -0.00032 0.01411 0.00178
F19 0.00161 -0.00032 -0.00062
F20 0.00056 -0.00121 0.01062
F21 0.00254 0.00239 -0.00117
F22 0.00489 -0.00008 -0.00261
F23 0.00401 -0.00107 0.00875
F24 -0.00292 -0.00180 -0.00487
F25 -0.00131 0.00027 0.00000
F26 -0.01312 -0.00153 -0.01431
F27 0.00112 -0.00397 0.00112
F28 0.00020 0.00194 -0.00051
F29 0.00188 0.00311 0.00180
F30 -0.00287 -0.00149 -0.00260
F31 -0.00165 0.00067 0.00096
F32 -0.00070 -0.00056 0.00082
F33 0.00610 -0.00654 -0.00050
Mg1 0.00013 -0.00230 0.00547
Mg2 0.00141 -0.00042 0.00164
Mg3 0.00065 0.00089 0.00056
In1 -0.02196 0.02427 0.01011
In2 -0.00040 -0.00067 0.00537
In3 -0.00589 0.00246 0.02115

F4 moved by -0.00025 -0.01500 -0.00003
Sm1 0.01006 -0.00667 0.01060
Sm2 0.00144 -0.01872 0.00740
Sm3 -0.00001 -0.01039 0.02125
Sc1 0.00360 0.00569 -0.00463
Sc2 0.00130 0.00054 -0.02637
Sc3 0.00151 0.00020 -0.01004
F1 -0.00886 0.00296 -0.00727
F2 -0.00059 0.00286 -0.00134
F3 0.00702 -0.05554 0.00839
F4 -0.02169 0.13552 0.00243
F5 -0.00733 0.00163 0.00071
F6 0.00102 0.00226 -0.00249
F7 0.00144 -0.00033 0.00226
F8 -0.00040 0.00023 -0.00496
F9 0.00359 -0.00142 0.00947
F10 0.00479 -0.00229 0.00018
F11 0.00224 -0.01591 -0.01654
F12 -0.00545 0.00005 -0.00108
F13 0.00286 -0.00637 0.00531
F14 0.00152 -0.00462 -0.00063
F15 -0.00184 0.00291 -0.00008
F16 -0.00483 0.00074 -0.00690
F17 -0.01592 -0.00144 0.01158
F18 -0.00140 -0.00028 0.00268
F19 0.00177 -0.00022 -0.00105
F20 -0.00347 -0.00014 -0.00558
F21 0.00216 0.00014 0.00018
F22 0.00400 0.00224 -0.00030
F23 0.00399 -0.00111 0.00864
F24 -0.00270 -0.00181 -0.00441
F25 -0.00131 0.00004 -0.00008
F26 -0.01438 0.00423 -0.01251
F27 0.00113 -0.00415 0.00109
F28 0.00021 0.00213 -0.00054
F29 0.00177 0.00309 0.00213
F30 -0.00256 -0.00137 -0.00197
F31 -0.00165 0.00068 0.00091
F32 -0.00069 -0.00035 0.00070
F33 0.00597 -0.00510 -0.00105
Mg1 -0.00275 0.00248 -0.00267
Mg2 0.00168 -0.00019 0.00229
Mg3 0.00060 0.00086 0.00115
In1 0.03484 -0.03385 -0.01760
In2 0.00323 -0.00171 0.00969
In3 -0.00591 0.00250 0.02106

F4 moved by 0.00139 0.00013 0.01493
Sm1 0.01326 -0.01080 0.00236
Sm2 0.00221 0.00839 0.03430
Sm3 -0.00300 -0.00081 0.05036
Sc1 0.00472 0.00577 -0.01123
Sc2 0.00112 0.00079 -0.03162
Sc3 0.00111 0.00019 -0.01794
F1 -0.00567 0.00643 -0.00507
F2 0.00069 0.00294 0.00189
F3 0.00442 -0.01409 -0.01327
F4 0.04938 0.00020 -0.10095
F5 -0.00912 0.00066 0.00436
F6 -0.00001 0.00312 -0.00029
F7 -0.00038 -0.00031 0.00559
F8 -0.00673 -0.00461 -0.02014
F9 0.00459 -0.00278 0.01056
F10 0.00446 0.00054 -0.00249
F11 -0.01717 0.00857 0.02384
F12 -0.00501 -0.00014 -0.00051
F13 -0.00435 -0.00401 -0.00426
F14 0.00120 -0.00326 0.00203
F15 -0.00219 0.00171 0.00258
F16 -0.00018 0.00236 -0.00433
F17 -0.01507 -0.01572 0.00223
F18 0.00030 0.00882 -0.00164
F19 0.00231 -0.00019 0.00146
F20 -0.00008 0.00329 0.01614
F21 0.00216 0.00208 0.00047
F22 0.00427 -0.00008 0.00021
F23 0.00486 -0.00112 0.01106
F24 -0.00133 -0.00184 -0.00160
F25 -0.00179 0.00009 0.00190
F26 -0.01528 0.00239 -0.01099
F27 0.00047 -0.00428 0.00326
F28 -0.00045 0.00228 0.00160
F29 0.00028 0.00310 0.00515
F30 -0.00078 -0.00134 0.00144
F31 -0.00021 0.00066 0.00368
F32 -0.00117 -0.00037 0.00266
F33 0.00551 -0.00556 0.00097
Mg1 -0.00070 0.00259 0.00054
Mg2 0.00151 -0.00030 -0.00252
Mg3 0.00080 0.00075 -0.00435
In1 -0.01122 0.00383 0.02921
In2 -0.00211 -0.00246 -0.00077
In3 -0.00557 0.00253 0.01415

F4 moved by -0.00139 -0.00013 -0.01493
Sm1 0.00775 -0.00889 0.00804
Sm2 0.00327 -0.00832 -0.02360
Sm3 0.00773 0.01382 -0.02218
Sc1 0.00205 0.00681 0.00539
Sc2 0.00174 -0.00023 -0.01811
Sc3 0.00198 0.00027 -0.00182
F1 -0.00401 0.00244 0.00137
F2 -0.00093 0.00306 -0.00275
F3 -0.00723 0.00951 0.00326
F4 -0.04756 0.00290 0.10117
F5 -0.00144 0.00917 -0.00880
F6 0.00194 0.00338 -0.00417
F7 0.00345 -0.00040 -0.00150
F8 0.00593 -0.00186 0.00340
F9 -0.00083 -0.00152 0.00471
F10 0.00393 0.00589 0.00587
F11 0.00362 -0.02935 -0.01431
F12 -0.00679 0.00087 -0.00378
F13 0.00084 0.00207 0.00509
F14 0.00193 -0.00479 -0.00264
F15 -0.00132 0.00291 -0.00223
F16 -0.00681 -0.00161 -0.00551
F17 0.01503 0.01248 -0.00129
F18 -0.00209 0.00493 0.00623
F19 0.00108 -0.00035 -0.00314
F20 -0.00277 -0.00484 -0.01145
F21 0.00253 0.00042 -0.00142
F22 0.00460 0.00227 -0.00310
F23 0.00315 -0.00107 0.00633
F24 -0.00428 -0.00177 -0.00767
F25 -0.00083 0.00023 -0.00197
F26 -0.01222 0.00035 -0.01583
F27 0.00177 -0.00384 -0.00104
F28 0.00086 0.00180 -0.00264
F29 0.00337 0.00310 -0.00120
F30 -0.00463 -0.00151 -0.00599
F31 -0.00308 0.00069 -0.00181
F32 -0.00021 -0.00053 -0.00114
F33 0.00657 -0.00606 -0.00253
Mg1 -0.00195 -0.00245 0.00213
Mg2 0.00158 -0.00031 0.00644
Mg3 0.00045 0.00101 0.00606
In1 0.02305 -0.01319 -0.03575
In2 0.00501 0.00011 0.01588
In3 -0.00624 0.00242 0.02804

F5 moved by 0.01500 0.00003 0.00001
Sm1 0.02985 0.01323 0.00247
Sm2 0.00097 0.00052 0.00573
Sm3 0.01003 0.00603 0.00333
Sc1 0.02067 0.00001 -0.01201
Sc2 0.00152 0.00027 -0.02220
Sc3 0.00172 0.00023 -0.00709
F1 -0.00327 0.00455 0.00054
F2 0.00072 -0.00382 0.00365
F3 -0.00020 -0.00295 -0.00549
F4 0.00293 0.00293 -0.00268
F5 -0.07925 -0.01886 0.03197
F6 0.03057 0.01976 -0.01914
F7 0.00808 0.00069 -0.00181
F8 -0.00245 -0.00311 -0.00888
F9 0.01999 -0.00364 0.01484
F10 -0.00147 -0.00010 -0.00414
F11 -0.00778 -0.00845 0.00697
F12 -0.00637 0.00038 -0.00305
F13 -0.00185 -0.00102 -0.00034
F14 0.00174 -0.00407 -0.00102
F15 -0.00158 0.00233 -0.00054
F16 -0.00314 0.00038 -0.00589
F17 0.00030 -0.00137 -0.00026
F18 -0.00078 0.00675 0.00166
F19 0.00140 -0.00027 -0.00165
F20 -0.00187 -0.00075 0.00138
F21 0.00256 0.00114 -0.00118
F22 0.00464 0.00119 -0.00217
F23 0.00317 -0.00079 0.00756
F24 -0.00332 -0.00180 -0.00568
F25 -0.00084 0.00056 -0.00038
F26 -0.02555 0.00400 -0.01131
F27 0.00132 -0.00387 0.00034
F28 0.00040 0.00182 -0.00128
F29 0.00237 0.00310 0.00083
F30 -0.00605 -0.00163 -0.00523
F31 -0.00220 0.00067 -0.00009
F32 -0.00046 -0.00085 0.00064
F33 0.00591 -0.00936 0.00061
Mg1 -0.00134 0.00007 0.00293
Mg2 -0.00230 -0.00200 0.00329
Mg3 0.00061 0.00091 0.00261
In1 0.00473 -0.00407 -0.00090
In2 0.00153 -0.00116 0.01003
In3 -0.00564 0.00241 0.02302

F5 moved by -0.01500 -0.00003 -0.00001
Sm1 -0.00861 -0.03322 0.00789
Sm2 0.00460 -0.00042 0.00493
Sm3 -0.00401 0.00853 0.02201
Sc1 -0.01566 0.01402 0.00749
Sc2 0.00134 0.00029 -0.02751
Sc3 0.00141 0.00023 -0.01268
F1 -0.00631 0.00429 -0.00410
F2 -0.00108 0.00980 -0.00455
F3 -0.00261 -0.00159 -0.00429
F4 -0.00185 -0.00124 0.00553
F5 0.07115 0.02817 -0.03833
F6 -0.02953 -0.01387 0.01537
F7 -0.00507 -0.00141 0.00595
F8 0.00169 -0.00340 -0.00769
F9 -0.01634 -0.00046 0.00029
F10 0.00968 0.00666 0.00781
F11 -0.00542 -0.01290 0.00197
F12 -0.00544 0.00035 -0.00127
F13 -0.00167 -0.00092 0.00114
F14 0.00139 -0.00397 0.00040
F15 -0.00192 0.00228 0.00089
F16 -0.00376 0.00040 -0.00395
F17 -0.00050 -0.00193 0.00104
F18 -0.00101 0.00703 0.00290
F19 0.00198 -0.00026 -0.00003
F20 -0.00105 -0.00067 0.00360
F21 0.00214 0.00137 0.00021
F22 0.00424 0.00099 -0.00073
F23 0.00485 -0.00140 0.00982
F24 -0.00229 -0.00180 -0.00360
F25 -0.00180 -0.00025 0.00031
F26 -0.00191 -0.00176 -0.01553
F27 0.00093 -0.00425 0.00187
F28 0.00001 0.00226 0.00022
F29 0.00127 0.00310 0.00311
F30 0.00067 -0.00126 0.00064
F31 -0.00110 0.00068 0.00196
F32 -0.00093 -0.00005 0.00087
F33 0.00621 -0.00217 -0.00223
Mg1 -0.00132 0.00006 -0.00020
Mg2 0.00542 0.00143 0.00064
Mg3 0.00064 0.00084 -0.00089
In1 0.00640 -0.00488 -0.00561
In2 0.00134 -0.00120 0.00508
In3 -0.00617 0.00255 0.01920

F5 moved by 0.00025 0.01500 0.00003
Sm1 0.03119 0.04097 0.01685
Sm2 0.00275 -0.00173 0.00001
Sm3 0.01030 0.02649 0.00391
Sc1 0.00071 0.02664 -0.00425
Sc2 0.00143 0.00026 -0.02491
Sc3 0.00064 0.00037 -0.01383
F1 0.00083 0.00508 0.00567
F2 -0.00769 0.01472 -0.01017
F3 -0.00075 -0.00545 -0.00572
F4 0.00272 0.00419 -0.00312
F5 -0.02814 -0.19646 -0.00253
F6 0.01618 -0.00031 -0.01184
F7 -0.00346 -0.00145 0.00763
F8 -0.00256 -0.00298 -0.01059
F9 -0.00079 -0.00166 0.00560
F10 0.00059 0.00171 0.01867
F11 -0.00832 -0.00457 0.00680
F12 -0.00588 0.00038 -0.00208
F13 -0.00119 -0.00076 0.00159
F14 0.00155 -0.00412 -0.00024
F15 -0.00177 0.00241 0.00024
F16 -0.00339 0.00028 -0.00516
F17 -0.00006 -0.00062 0.00062
F18 -0.00093 0.00629 0.00243
F19 0.00172 -0.00027 -0.00077
F20 -0.00148 -0.00079 0.00230
F21 0.00232 0.00113 -0.00036
F22 0.00442 0.00123 -0.00136
F23 0.00369 -0.00089 0.00735
F24 -0.00281 -0.00180 -0.00471
F25 -0.00112 -0.00131 -0.00106
F26 -0.02121 0.09199 -0.01860
F27 0.00108 -0.00473 0.00132
F28 0.00016 0.00274 -0.00025
F29 0.00188 0.00310 0.00177
F30 -0.00100 -0.00092 0.00414
F31 -0.00122 0.00063 0.00156
F32 -0.00063 0.00098 -0.00014
F33 0.00677 0.00256 -0.00348
Mg1 -0.00155 -0.00007 0.00089
Mg2 0.00370 -0.00188 0.00675
Mg3 0.00055 0.00088 0.00049
In1 0.00506 -0.00348 -0.00176
In2 0.00148 -0.00113 0.00758
In3 -0.00576 0.00235 0.02279

F5 moved by -0.00025 -0.01500 -0.00003
Sm1 -0.01226 -0.06711 -0.00773
Sm2 0.00286 0.00178 0.01079
Sm3 -0.00390 -0.01143 0.02043
Sc1 0.00481 -0.01284 -0.00071
Sc2 0.00144 0.00031 -0.02476
Sc3 0.00248 0.00012 -0.00584
F1 -0.01065 0.00381 -0.00952
F2 0.00777 -0.00893 0.00967
F3 -0.00206 0.00095 -0.00402
F4 -0.00166 -0.00254 0.00599
F5 0.02045 0.20811 -0.00056
F6 -0.01428 0.00713 0.00739
F7 0.00648 0.00071 -0.00354
F8 0.00186 -0.00356 -0.00593
F9 0.00453 -0.00274 0.00966
F10 0.00776 0.00500 -0.01527
F11 -0.00478 -0.01693 0.00201
F12 -0.00594 0.00034 -0.00225
F13 -0.00235 -0.00118 -0.00083
F14 0.00159 -0.00391 -0.00039
F15 -0.00173 0.00220 0.00010
F16 -0.00351 0.00050 -0.00469
F17 -0.00014 -0.00270 0.00015
F18 -0.00085 0.00750 0.00212
F19 0.00165 -0.00027 -0.00092
F20 -0.00145 -0.00063 0.00267
F21 0.00238 0.00138 -0.00061
F22 0.00447 0.00094 -0.00155
F23 0.00431 -0.00128 0.01003
F24 -0.00281 -0.00181 -0.00458
F25 -0.00150 0.00165 0.00098
F26 -0.00645 -0.08626 -0.00826
F27 0.00117 -0.00338 0.00088
F28 0.00025 0.00133 -0.00081
F29 0.00178 0.00310 0.00216
F30 -0.00444 -0.00200 -0.00876
F31 -0.00209 0.00072 0.00029
F32 -0.00076 -0.00190 0.00168
F33 0.00524 -0.01435 0.00205
Mg1 -0.00111 0.00020 0.00187
Mg2 -0.00065 0.00118 -0.00286
Mg3 0.00070 0.00088 0.00125
In1 0.00606 -0.00546 -0.00477
In2 0.00139 -0.00123 0.00756
In3 -0.00605 0.00259 0.01943

F5 moved by 0.00139 0.00013 0.01493
Sm1 0.01540 0.00706 0.03631
Sm2 0.00668 -0.00229 0.00249
Sm3 -0.00556 -0.00163 0.05174
Sc1 0.00572 0.00142 0.02292
Sc2 0.00111 0.00030 -0.03242
Sc3 -0.00118 -0.00092 -0.01929
F1 -0.00685 0.00505 -0.00644
F2 -0.00039 -0.00597 -0.00354
F3 -0.00297 -0.00150 -0.00355
F4 -0.00212 -0.00190 0.00783
F5 0.02207 -0.00070 -0.09326
F6 -0.01463 -0.00602 -0.00334
F7 -0.00042 -0.00011 0.00531
F8 0.00185 -0.00431 -0.00613
F9 -0.00289 -0.00350 -0.00530
F10 -0.00160 0.01866 0.02794
F11 -0.00525 -0.01317 0.00026
F12 -0.00456 0.00033 0.00040
F13 -0.00121 -0.00076 0.00293
F14 0.00107 -0.00391 0.00168
F15 -0.00223 0.00224 0.00218
F16 -0.00441 0.00037 -0.00213
F17 -0.00100 -0.00184 0.00242
F18 -0.00123 0.00703 0.00414
F19 0.00253 -0.00026 0.00146
F20 -0.00031 -0.00066 0.00541
F21 0.00174 0.00154 0.00153
F22 0.00387 0.00085 0.00061
F23 0.00433 -0.00164 0.01004
F24 -0.00131 -0.00181 -0.00158
F25 -0.00155 -0.00069 0.00165
F26 -0.01242 0.00494 -0.02916
F27 0.00052 -0.00456 0.00334
F28 -0.00033 0.00272 0.00168
F29 0.00032 0.00309 0.00504
F30 -0.00263 0.00384 0.00700
F31 -0.00012 0.00071 0.00374
F32 -0.00083 0.00010 0.00178
F33 0.00808 -0.00206 -0.00495
Mg1 -0.00135 -0.00002 -0.00326
Mg2 0.00117 0.00223 0.00107
Mg3 0.00070 0.00077 -0.00408
In1 0.00649 -0.00481 -0.01007
In2 0.00123 -0.00120 0.00065
In3 -0.00552 0.00300 0.01495

F5 moved by -0.00139 -0.00013 -0.01493
Sm1 0.00565 -0.02675 -0.02579
Sm2 -0.00119 0.00242 0.00813
Sm3 0.01269 0.01751 -0.02826
Sc1 0.00059 0.01148 -0.02836
Sc2 0.00175 0.00027 -0.01724
Sc3 0.00421 0.00138 -0.00044
F1 -0.00271 0.00379 0.00296
F2 0.00016 0.01189 0.00257
F3 0.00017 -0.00304 -0.00620
F4 0.00322 0.00362 -0.00508
F5 -0.03366 0.00963 0.09126
F6 0.01650 0.01249 -0.00136
F7 0.00354 -0.00059 -0.00126
F8 -0.00260 -0.00218 -0.01043
F9 0.00668 -0.00083 0.02063
F10 0.01018 -0.01277 -0.02549
F11 -0.00798 -0.00816 0.00876
F12 -0.00726 0.00040 -0.00473
F13 -0.00230 -0.00119 -0.00215
F14 0.00206 -0.00413 -0.00231
F15 -0.00127 0.00237 -0.00184
F16 -0.00248 0.00041 -0.00772
F17 0.00081 -0.00147 -0.00164
F18 -0.00056 0.00674 0.00042
F19 0.00084 -0.00028 -0.00315
F20 -0.00261 -0.00075 -0.00045
F21 0.00296 0.00096 -0.00251
F22 0.00502 0.00133 -0.00353
F23 0.00366 -0.00054 0.00731
F24 -0.00431 -0.00180 -0.00771
F25 -0.00107 0.00099 -0.00175
F26 -0.01507 -0.00267 0.00233
F27 0.00174 -0.00357 -0.00114
F28 0.00075 0.00137 -0.00274
F29 0.00333 0.00311 -0.00113
F30 -0.00284 -0.00652 -0.01131
F31 -0.00319 0.00064 -0.00188
F32 -0.00054 -0.00100 -0.00029
F33 0.00402 -0.00952 0.00335
Mg1 -0.00131 0.00015 0.00601
Mg2 0.00193 -0.00285 0.00296
Mg3 0.00055 0.00099 0.00582
In1 0.00463 -0.00413 0.00358
In2 0.00163 -0.00116 0.01450
In3 -0.00629 0.00196 0.02731

F6 moved by 0.01500 0.00003 0.00001
Sm1 0.02672 -0.01867 -0.01287
Sm2 0.00197 -0.00054 0.00706
Sm3 -0.00065 0.00682 0.01414
Sc1 0.02597 0.02015 -0.00971
Sc2 0.00165 0.00026 -0.02292
Sc3 -0.00245 0.00155 -0.00813
F1 -0.00657 0.00490 -0.00209
F2 0.01897 0.01056 0.00378
F3 -0.00105 -0.00231 -0.00496
F4 0.00099 0.00078 0.00040
F5 0.02527 0.02004 -0.02124
F6 -0.09212 -0.01717 0.04029
F7 0.00197 -0.01023 -0.00267
F8 -0.00080 -0.00326 -0.00873
F9 0.00063 -0.00631 0.01100
F10 0.00489 0.00342 0.00044
F11 -0.00268 -0.01287 0.00100
F12 -0.00625 0.00037 -0.00281
F13 -0.00206 -0.00094 -0.00031
F14 0.00168 -0.00405 -0.00080
F15 -0.00165 0.00232 -0.00031
F16 -0.00321 0.00039 -0.00559
F17 0.00009 -0.00168 -0.00013
F18 -0.00075 0.00699 0.00179
F19 0.00150 -0.00028 -0.00138
F20 -0.00175 -0.00072 0.00178
F21 0.00250 0.00118 -0.00100
F22 0.00458 0.00115 -0.00197
F23 0.00321 -0.00316 0.01314
F24 -0.00323 -0.00175 -0.00563
F25 0.00155 -0.00018 -0.00386
F26 -0.01389 0.00069 -0.01174
F27 0.00177 -0.00429 0.00050
F28 0.00060 0.00199 -0.00080
F29 0.00210 0.00314 0.00142
F30 0.00011 0.00061 0.00137
F31 -0.00193 0.00055 0.00031
F32 -0.00003 0.00003 -0.00018
F33 0.00099 -0.00024 0.00127
Mg1 -0.00133 0.00008 0.00255
Mg2 0.01318 0.00341 -0.00432
Mg3 0.00067 0.00098 0.00192
In1 0.00543 -0.00431 -0.00177
In2 0.00147 -0.00117 0.00924
In3 -0.00805 0.00178 0.02256

F6 moved by -0.01500 -0.00003 -0.00001
Sm1 -0.00492 -0.00194 0.02218
Sm2 0.00358 0.00065 0.00367
Sm3 0.00646 0.00749 0.01153
Sc1 -0.01931 -0.00721 0.00381
Sc2 0.00121 0.00030 -0.02674
Sc3 0.00554 -0.00110 -0.01158
F1 -0.00310 0.00395 -0.00153
F2 -0.01951 -0.00487 -0.00461
F3 -0.00175 -0.00220 -0.00480
F4 0.00009 0.00089 0.00244
F5 -0.03483 -0.00950 0.01593
F6 0.09290 0.02440 -0.04368
F7 0.00120 0.00959 0.00677
F8 0.00006 -0.00325 -0.00782
F9 0.00320 0.00195 0.00436
F10 0.00348 0.00308 0.00302
F11 -0.01045 -0.00856 0.00789
F12 -0.00557 0.00035 -0.00153
F13 -0.00147 -0.00100 0.00108
F14 0.00146 -0.00399 0.00017
F15 -0.00185 0.00229 0.00065
F16 -0.00369 0.00039 -0.00426
F17 -0.00028 -0.00163 0.00090
F18 -0.00103 0.00679 0.00277
F19 0.00188 -0.00025 -0.00031
F20 -0.00118 -0.00070 0.00318
F21 0.00220 0.00132 0.00002
F22 0.00430 0.00103 -0.00094
F23 0.00471 0.00101 0.00418
F24 -0.00239 -0.00186 -0.00366
F25 -0.00419 0.00050 0.00384
F26 -0.01367 0.00197 -0.01503
F27 0.00047 -0.00383 0.00170
F28 -0.00019 0.00209 -0.00026
F29 0.00156 0.00306 0.00249
F30 -0.00556 -0.00344 -0.00594
F31 -0.00137 0.00080 0.00154
F32 -0.00135 -0.00094 0.00170
F33 0.01108 -0.01125 -0.00280
Mg1 -0.00134 0.00005 0.00020
Mg2 -0.01031 -0.00456 0.00878
Mg3 0.00058 0.00078 -0.00017
In1 0.00570 -0.00463 -0.00473
In2 0.00139 -0.00119 0.00590
In3 -0.00372 0.00318 0.01969

F6 moved by 0.00025 0.01500 0.00003
Sm1 0.00703 0.00203 0.00388
Sm2 0.00223 0.00115 0.00190
Sm3 0.00581 0.00493 0.02092
Sc1 0.01377 0.03699 -0.00116
Sc2 0.00128 0.00029 -0.02492
Sc3 0.00237 0.00002 -0.02018
F1 -0.00251 0.00564 0.00297
F2 0.00725 0.00663 -0.00210
F3 -0.00137 -0.00352 -0.00575
F4 0.00057 0.00183 0.00127
F5 0.01208 0.00107 -0.01342
F6 -0.02159 -0.14624 0.01727
F7 -0.01114 0.01422 0.01772
F8 -0.00106 -0.00281 -0.00957
F9 -0.00594 0.00859 -0.00732
F10 0.00344 0.00026 0.00245
F11 -0.01049 -0.00502 0.00938
F12 -0.00585 0.00036 -0.00204
F13 -0.00132 -0.00105 0.00099
F14 0.00153 -0.00422 -0.00005
F15 -0.00179 0.00253 0.00043
F16 -0.00346 0.00037 -0.00489
F17 -0.00019 -0.00127 0.00064
F18 -0.00098 0.00651 0.00242
F19 0.00178 -0.00025 -0.00057
F20 -0.00139 -0.00071 0.00265
F21 0.00231 0.00115 -0.00034
F22 0.00441 0.00119 -0.00130
F23 -0.00125 0.00074 -0.00227
F24 -0.00275 -0.00182 -0.00460
F25 -0.00081 -0.00350 -0.00108
F26 -0.00887 0.00995 -0.01856
F27 0.00073 -0.00573 0.00174
F28 -0.00015 0.00384 0.00002
F29 0.00211 0.00307 0.00113
F30 0.00365 0.00081 0.00569
F31 -0.00057 0.00066 0.00264
F32 -0.00028 0.00314 -0.00012
F33 0.00095 0.04153 -0.00102
Mg1 -0.00139 0.00007 0.00092
Mg2 0.00804 0.01882 -0.00424
Mg3 0.00034 0.00078 -0.00020
In1 0.00575 -0.00453 -0.00271
In2 0.00140 -0.00119 0.00699
In3 -0.00365 0.00268 0.02441

F6 moved by -0.00025 -0.01500 -0.00003
Sm1 0.01477 -0.02265 0.00557
Sm2 0.00332 -0.00105 0.00878
Sm3 0.00007 0.00952 0.00479
Sc1 -0.00532 -0.01846 -0.00460
Sc2 0.00159 0.00027 -0.02474
Sc3 0.00070 0.00053 0.00029
F1 -0.00713 0.00324 -0.00656
F2 -0.00750 -0.00050 0.00129
F3 -0.00143 -0.00102 -0.00402
F4 0.00049 -0.00016 0.00158
F5 -0.02249 0.00858 0.00884
F6 0.02232 0.14949 -0.02273
F7 0.01379 -0.01463 -0.01315
F8 0.00032 -0.00370 -0.00701
F9 0.00943 -0.01275 0.02214
F10 0.00492 0.00622 0.00103
F11 -0.00268 -0.01637 -0.00047
F12 -0.00596 0.00037 -0.00229
F13 -0.00221 -0.00090 -0.00022
F14 0.00161 -0.00382 -0.00058
F15 -0.00171 0.00209 -0.00008
F16 -0.00344 0.00041 -0.00496
F17 0.00000 -0.00204 0.00014
F18 -0.00080 0.00727 0.00213
F19 0.00160 -0.00029 -0.00112
F20 -0.00154 -0.00071 0.00232
F21 0.00238 0.00136 -0.00064
F22 0.00448 0.00099 -0.00160
F23 0.00921 -0.00280 0.01959
F24 -0.00286 -0.00179 -0.00469
F25 -0.00174 0.00377 0.00091
F26 -0.01843 -0.00710 -0.00847
F27 0.00152 -0.00243 0.00046
F28 0.00056 0.00027 -0.00106
F29 0.00155 0.00313 0.00278
F30 -0.00890 -0.00371 -0.01001
F31 -0.00271 0.00068 -0.00075
F32 -0.00111 -0.00399 0.00165
F33 0.01112 -0.05396 -0.00048
Mg1 -0.00127 0.00006 0.00183
Mg2 -0.00609 -0.02104 0.00996
Mg3 0.00090 0.00098 0.00192
In1 0.00538 -0.00441 -0.00379
In2 0.00146 -0.00117 0.00814
In3 -0.00813 0.00223 0.01790

F6 moved by 0.00139 0.00013 0.01493
Sm1 0.00398 -0.00741 0.03025
Sm2 0.00206 0.00015 -0.00259
Sm3 0.00130 0.00911 0.01033
Sc1 0.00028 0.00535 0.02960
Sc2 0.00129 0.00032 -0.03208
Sc3 0.00275 -0.00219 -0.01137
F1 -0.00408 0.00589 0.00175
F2 -0.00421 0.00251 -0.01143
F3 -0.00169 -0.00265 -0.00300
F4 0.00005 0.00111 0.00332
F5 -0.01944 -0.00297 -0.00331
F6 0.03406 0.02051 -0.07935
F7 -0.00150 0.01031 0.00092
F8 0.00036 -0.00324 -0.00641
F9 0.00237 -0.01297 0.00827
F10 0.00356 0.00285 0.00323
F11 -0.00905 -0.00830 0.00832
F12 -0.00463 0.00034 0.00025
F13 -0.00055 -0.00108 0.00295
F14 0.00112 -0.00378 0.00141
F15 -0.00218 0.00210 0.00188
F16 -0.00438 0.00036 -0.00247
F17 -0.00066 -0.00148 0.00233
F18 -0.00140 0.00674 0.00421
F19 0.00241 -0.00024 0.00112
F20 -0.00041 -0.00071 0.00502
F21 0.00178 0.00155 0.00137
F22 0.00390 0.00085 0.00042
F23 0.01256 -0.01059 0.02387
F24 -0.00145 -0.00188 -0.00184
F25 -0.00466 0.00061 0.00308
F26 -0.01138 0.00413 -0.01804
F27 0.00072 -0.00312 0.00285
F28 0.00007 0.00127 0.00083
F29 0.00012 0.00306 0.00569
F30 -0.00284 0.00185 -0.00586
F31 -0.00118 0.00101 0.00240
F32 -0.00096 -0.00138 0.00053
F33 0.00753 -0.00676 -0.00875
Mg1 -0.00130 -0.00003 -0.00297
Mg2 -0.00407 -0.01012 0.03016
Mg3 0.00082 0.00065 -0.00302
In1 0.00602 -0.00445 -0.00934
In2 0.00130 -0.00119 0.00155
In3 -0.00838 0.00395 0.01390

F6 moved by -0.00139 -0.00013 -0.01493
Sm1 0.01763 -0.01284 -0.02042
Sm2 0.00352 -0.00004 0.01330
Sm3 0.00457 0.00523 0.01522
Sc1 0.00635 0.00697 -0.03543
Sc2 0.00157 0.00024 -0.01761
Sc3 0.00033 0.00264 -0.00826
F1 -0.00555 0.00291 -0.00540
F2 0.00409 0.00356 0.01061
F3 -0.00112 -0.00186 -0.00676
F4 0.00101 0.00056 -0.00046
F5 0.00901 0.01294 -0.00105
F6 -0.03200 -0.01200 0.07380
F7 0.00456 -0.01091 0.00303
F8 -0.00108 -0.00327 -0.01014
F9 0.00134 0.00891 0.00699
F10 0.00481 0.00366 0.00025
F11 -0.00414 -0.01312 0.00059
F12 -0.00718 0.00039 -0.00458
F13 -0.00297 -0.00086 -0.00218
F14 0.00202 -0.00426 -0.00203
F15 -0.00132 0.00250 -0.00154
F16 -0.00252 0.00042 -0.00738
F17 0.00047 -0.00183 -0.00155
F18 -0.00038 0.00704 0.00035
F19 0.00096 -0.00029 -0.00280
F20 -0.00252 -0.00070 -0.00004
F21 0.00292 0.00096 -0.00234
F22 0.00498 0.00133 -0.00333
F23 -0.00434 0.00810 -0.00607
F24 -0.00417 -0.00173 -0.00745
F25 0.00198 -0.00029 -0.00312
F26 -0.01617 -0.00148 -0.00872
F27 0.00154 -0.00498 -0.00065
F28 0.00035 0.00279 -0.00189
F29 0.00353 0.00314 -0.00175
F30 -0.00260 -0.00466 0.00123
F31 -0.00213 0.00035 -0.00056
F32 -0.00041 0.00045 0.00097
F33 0.00455 -0.00480 0.00718
Mg1 -0.00136 0.00016 0.00571
Mg2 0.00625 0.00821 -0.02521
Mg3 0.00043 0.00111 0.00476
In1 0.00511 -0.00450 0.00282
In2 0.00157 -0.00117 0.01357
In3 -0.00346 0.00102 0.02831

F7 moved by 0.01500 0.00003 0.00001
Sm1 0.00645 -0.01023 0.00533
Sm2 0.00285 -0.00005 0.01162
Sm3 0.00346 0.00739 0.01938
Sc1 0.06072 0.00256 -0.06244
Sc2 0.00194 0.00027 -0.01882
Sc3 0.02261 -0.00062 -0.05089
F1 -0.00558 0.00469 -0.00370
F2 0.00130 0.00276 0.00474
F3 -0.00082 -0.00268 -0.00693
F4 0.00108 0.00093 -0.00056
F5 0.00141 -0.00017 -0.00489
F6 0.00128 -0.00923 -0.00516
F7 -0.14231 -0.00102 0.11839
F8 -0.00156 -0.00318 -0.01086
F9 -0.00388 -0.00212 0.00114
F10 0.00456 0.00279 -0.00002
F11 -0.00574 -0.01007 0.00244
F12 -0.00704 0.00038 -0.00433
F13 -0.00278 -0.00088 -0.00191
F14 0.00203 -0.00394 -0.00211
F15 -0.00132 0.00217 -0.00163
F16 -0.00252 0.00041 -0.00740
F17 0.00043 -0.00167 -0.00142
F18 -0.00043 0.00694 0.00045
F19 0.00089 -0.00030 -0.00302
F20 -0.00248 -0.00071 0.00001
F21 0.00286 0.00110 -0.00223
F22 0.00493 0.00121 -0.00322
F23 0.00646 -0.00115 0.01339
F24 -0.00413 -0.00179 -0.00726
F25 -0.00136 0.01133 -0.00253
F26 -0.00589 0.00805 -0.01751
F27 0.00565 0.00105 -0.00168
F28 0.00470 -0.00298 -0.00285
F29 0.00292 0.00312 0.00039
F30 0.04865 -0.00073 0.01611
F31 -0.00877 0.00079 -0.00142
F32 -0.00214 -0.01046 -0.00136
F33 0.00831 0.00857 -0.00382
Mg1 -0.00141 0.00014 0.00543
Mg2 0.00789 -0.00068 -0.01082
Mg3 0.00022 0.00105 0.00517
In1 0.00527 -0.00438 0.00297
In2 0.00167 -0.00117 0.01369
In3 -0.01035 0.00248 0.02015

F7 moved by -0.01500 -0.00003 -0.00001
Sm1 0.01451 -0.00949 0.00493
Sm2 0.00270 0.00016 -0.00088
Sm3 0.00236 0.00695 0.00633
Sc1 -0.04917 0.00986 0.05203
Sc2 0.00093 0.00029 -0.03081
Sc3 -0.02088 0.00111 0.03380
F1 -0.00406 0.00416 0.00008
F2 -0.00149 0.00324 -0.00555
F3 -0.00199 -0.00184 -0.00285
F4 -0.00001 0.00074 0.00339
F5 -0.01176 0.00998 0.00023
F6 0.00049 0.01563 0.00074
F7 0.14185 0.00043 -0.11231
F8 0.00082 -0.00333 -0.00571
F9 0.00743 -0.00217 0.01407
F10 0.00380 0.00368 0.00348
F11 -0.00743 -0.01131 0.00647
F12 -0.00478 0.00035 -0.00001
F13 -0.00075 -0.00106 0.00268
F14 0.00111 -0.00410 0.00147
F15 -0.00218 0.00244 0.00196
F16 -0.00438 0.00037 -0.00246
F17 -0.00061 -0.00164 0.00219
F18 -0.00136 0.00683 0.00409
F19 0.00248 -0.00024 0.00133
F20 -0.00045 -0.00071 0.00495
F21 0.00184 0.00141 0.00124
F22 0.00396 0.00097 0.00030
F23 0.00154 -0.00103 0.00400
F24 -0.00149 -0.00181 -0.00205
F25 -0.00110 -0.01099 0.00238
F26 -0.02145 -0.00518 -0.00941
F27 -0.00343 -0.00921 0.00388
F28 -0.00431 0.00710 0.00180
F29 0.00074 0.00308 0.00352
F30 -0.05418 -0.00215 -0.02035
F31 0.00557 0.00056 0.00320
F32 0.00092 0.00949 0.00279
F33 0.00363 -0.02003 0.00228
Mg1 -0.00125 -0.00001 -0.00266
Mg2 -0.00475 0.00007 0.01467
Mg3 0.00106 0.00070 -0.00342
In1 0.00586 -0.00456 -0.00943
In2 0.00119 -0.00119 0.00148
In3 -0.00152 0.00248 0.02214

F7 moved by 0.00025 0.01500 0.00003
Sm1 0.01080 -0.01440 0.00567
Sm2 0.00280 -0.00001 0.00539
Sm3 0.00290 0.00783 0.01268
Sc1 0.00248 0.02150 -0.00230
Sc2 0.00139 0.00017 -0.02484
Sc3 0.00218 0.01474 -0.01100
F1 -0.00487 0.00464 -0.00198
F2 -0.00035 0.00543 -0.00075
F3 -0.00139 -0.00228 -0.00486
F4 0.00052 0.00081 0.00145
F5 -0.00410 0.00383 -0.00217
F6 -0.00882 0.01746 0.00898
F7 -0.00111 -0.05967 0.00174
F8 -0.00036 -0.00328 -0.00828
F9 0.00191 -0.00377 0.00761
F10 0.00423 0.00342 0.00162
F11 -0.00683 -0.01061 0.00461
F12 -0.00590 0.00037 -0.00216
F13 -0.00177 -0.00097 0.00038
F14 0.00158 -0.00403 -0.00033
F15 -0.00175 0.00227 0.00018
F16 -0.00345 0.00039 -0.00492
F17 -0.00010 -0.00166 0.00038
F18 -0.00089 0.00690 0.00228
F19 0.00169 -0.00031 -0.00085
F20 -0.00146 -0.00071 0.00249
F21 0.00235 0.00126 -0.00049
F22 0.00444 0.00109 -0.00145
F23 0.00393 0.00088 0.00864
F24 -0.00279 -0.00140 -0.00456
F25 0.00787 0.01653 -0.01317
F26 -0.01513 -0.00044 -0.01310
F27 0.00049 -0.00607 0.00126
F28 0.00081 0.00003 -0.00061
F29 0.00184 0.00319 0.00191
F30 -0.00227 -0.00657 -0.00235
F31 -0.00169 -0.00109 0.00073
F32 -0.00893 0.01597 0.01437
F33 0.01774 0.00928 -0.01199
Mg1 -0.00133 0.00006 0.00138
Mg2 0.00140 -0.01381 0.00185
Mg3 0.00064 0.00115 0.00087
In1 0.00557 -0.00446 -0.00327
In2 0.00143 -0.00114 0.00757
In3 -0.00572 -0.00253 0.02140

F7 moved by -0.00025 -0.01500 -0.00003
Sm1 0.01012 -0.00530 0.00473
Sm2 0.00276 0.00012 0.00532
Sm3 0.00294 0.00651 0.01294
Sc1 0.00345 -0.00886 -0.00293
Sc2 0.00146 0.00039 -0.02486
Sc3 0.00145 -0.01428 -0.00955
F1 -0.00478 0.00420 -0.00165
F2 0.00010 0.00058 -0.00014
F3 -0.00142 -0.00224 -0.00490
F4 0.00054 0.00085 0.00140
F5 -0.00641 0.00617 -0.00240
F6 0.01109 -0.01133 -0.01384
F7 0.00430 0.05892 0.00245
F8 -0.00037 -0.00323 -0.00827
F9 0.00184 -0.00052 0.00772
F10 0.00414 0.00308 0.00184
F11 -0.00635 -0.01081 0.00431
F12 -0.00591 0.00036 -0.00216
F13 -0.00175 -0.00098 0.00040
F14 0.00156 -0.00400 -0.00029
F15 -0.00175 0.00233 0.00016
F16 -0.00345 0.00039 -0.00492
F17 -0.00009 -0.00165 0.00039
F18 -0.00089 0.00688 0.00228
F19 0.00169 -0.00023 -0.00085
F20 -0.00146 -0.00070 0.00249
F21 0.00234 0.00125 -0.00048
F22 0.00444 0.00108 -0.00145
F23 0.00407 -0.00306 0.00875
F24 -0.00281 -0.00220 -0.00469
F25 -0.01078 -0.01665 0.01354
F26 -0.01240 0.00308 -0.01370
F27 0.00177 -0.00198 0.00093
F28 -0.00038 0.00398 -0.00045
F29 0.00181 0.00302 0.00202
F30 -0.00315 0.00372 -0.00224
F31 -0.00166 0.00245 0.00106
F32 0.00730 -0.01646 -0.01239
F33 -0.00528 -0.02052 0.01006
Mg1 -0.00133 0.00007 0.00136
Mg2 0.00168 0.01320 0.00209
Mg3 0.00062 0.00061 0.00088
In1 0.00555 -0.00449 -0.00324
In2 0.00144 -0.00122 0.00756
In3 -0.00602 0.00748 0.02075

F7 moved by 0.00139 0.00013 0.01493
Sm1 0.01319 -0.00984 0.00479
Sm2 0.00268 0.00021 -0.00541
Sm3 0.00023 0.00697 -0.00114
Sc1 -0.01962 0.00878 0.04831
Sc2 0.00085 0.00032 -0.03489
Sc3 -0.03130 0.00106 0.07985
F1 -0.00352 0.00399 0.00128
F2 -0.00145 0.00273 -0.00737
F3 -0.00238 -0.00145 -0.00125
F4 -0.00042 0.00063 0.00489
F5 -0.00849 0.01008 0.00107
F6 -0.00380 0.01762 -0.00309
F7 0.10410 -0.00279 -0.15259
F8 0.00170 -0.00341 -0.00372
F9 0.00276 -0.00198 0.02009
F10 0.00359 0.00419 0.00458
F11 -0.00768 -0.01179 0.00758
F12 -0.00398 0.00033 0.00153
F13 -0.00002 -0.00113 0.00435
F14 0.00085 -0.00446 0.00313
F15 -0.00245 0.00288 0.00359
F16 -0.00508 0.00036 -0.00062
F17 -0.00100 -0.00164 0.00351
F18 -0.00170 0.00681 0.00544
F19 0.00294 -0.00022 0.00283
F20 0.00032 -0.00070 0.00683
F21 0.00143 0.00146 0.00250
F22 0.00358 0.00094 0.00158
F23 0.00094 -0.00119 0.00151
F24 -0.00088 -0.00180 -0.00094
F25 -0.00506 -0.01449 -0.00132
F26 -0.01780 -0.00460 -0.00902
F27 -0.00371 -0.01158 0.00496
F28 -0.00463 0.00947 0.00280
F29 0.00024 0.00306 0.00452
F30 -0.01704 -0.00182 -0.02885
F31 0.00406 0.00045 0.01468
F32 -0.00388 0.01519 0.00087
F33 0.00099 -0.01932 -0.00342
Mg1 -0.00118 -0.00007 -0.00562
Mg2 -0.00233 -0.00023 0.02347
Mg3 -0.00079 0.00055 -0.00749
In1 0.00607 -0.00463 -0.01413
In2 0.00121 -0.00121 -0.00335
In3 -0.00155 0.00227 0.02367

F7 moved by -0.00139 -0.00013 -0.01493
Sm1 0.00778 -0.00987 0.00540
Sm2 0.00287 -0.00009 0.01604
Sm3 0.00566 0.00737 0.02674
Sc1 0.02894 0.00376 -0.05547
Sc2 0.00202 0.00024 -0.01482
Sc3 0.03022 -0.00057 -0.09423
F1 -0.00610 0.00486 -0.00485
F2 0.00124 0.00327 0.00653
F3 -0.00044 -0.00307 -0.00850
F4 0.00147 0.00105 -0.00203
F5 -0.00198 -0.00019 -0.00566
F6 0.00575 -0.01119 -0.00125
F7 -0.09933 0.00213 0.15262
F8 -0.00242 -0.00310 -0.01282
F9 0.00103 -0.00231 -0.00511
F10 0.00477 0.00229 -0.00109
F11 -0.00552 -0.00960 0.00138
F12 -0.00783 0.00040 -0.00584
F13 -0.00350 -0.00082 -0.00355
F14 0.00228 -0.00359 -0.00373
F15 -0.00106 0.00175 -0.00323
F16 -0.00183 0.00042 -0.00921
F17 0.00080 -0.00166 -0.00272
F18 -0.00009 0.00697 -0.00087
F19 0.00044 -0.00032 -0.00450
F20 -0.00324 -0.00071 -0.00183
F21 0.00326 0.00105 -0.00346
F22 0.00531 0.00124 -0.00447
F23 0.00702 -0.00099 0.01579
F24 -0.00474 -0.00181 -0.00836
F25 0.00244 0.01466 0.00108
F26 -0.00969 0.00737 -0.01783
F27 0.00587 0.00329 -0.00270
F28 0.00495 -0.00522 -0.00381
F29 0.00341 0.00314 -0.00060
F30 0.01150 -0.00104 0.02407
F31 -0.00721 0.00088 -0.01243
F32 0.00248 -0.01589 0.00053
F33 0.01107 0.00770 0.00202
Mg1 -0.00148 0.00020 0.00833
Mg2 0.00541 -0.00037 -0.01945
Mg3 0.00202 0.00120 0.00917
In1 0.00506 -0.00431 0.00757
In2 0.00165 -0.00115 0.01842
In3 -0.01026 0.00268 0.01872

F8 moved by 0.01500 0.00003 0.00001
Sm1 0.01403 -0.00996 0.00662
Sm2 -0.00581 -0.00073 0.01626
Sm3 0.04734 -0.00833 0.06316
Sc1 0.00417 0.00642 -0.00892
Sc2 0.00100 0.00032 -0.02911
Sc3 0.00125 0.00022 -0.01466
F1 -0.00662 0.00232 -0.00704
F2 -0.00005 0.00305 0.00031
F3 0.02324 0.01379 -0.01489
F4 0.02992 0.00050 -0.00781
F5 -0.00734 0.00276 0.00017
F6 0.00054 0.00256 -0.00145
F7 0.00034 -0.00033 0.00424
F8 -0.14420 -0.01066 -0.10983
F9 0.01784 -0.00022 0.01223
F10 0.00607 -0.00440 -0.00031
F11 -0.00207 -0.00363 0.00344
F12 -0.00492 0.00025 -0.00040
F13 -0.00267 -0.00111 -0.00123
F14 0.00131 -0.00387 0.00089
F15 -0.00201 0.00218 0.00138
F16 -0.00969 0.00066 -0.00189
F17 0.00165 -0.01123 0.00507
F18 0.00010 0.01051 0.00291
F19 0.00216 -0.00026 0.00053
F20 -0.00051 -0.00069 0.00387
F21 0.00201 0.00172 0.00038
F22 0.00405 0.00062 -0.00054
F23 0.00447 -0.00110 0.00999
F24 -0.00192 -0.00180 -0.00283
F25 -0.00158 0.00004 0.00103
F26 -0.01553 0.00343 -0.01057
F27 0.00075 -0.00423 0.00235
F28 -0.00017 0.00222 0.00070
F29 0.00093 0.00310 0.00384
F30 -0.00138 -0.00139 0.00016
F31 -0.00082 0.00066 0.00252
F32 -0.00096 -0.00033 0.00181
F33 0.00560 -0.00510 0.00007
Mg1 0.00087 0.00068 -0.00068
Mg2 0.00159 -0.00032 -0.00034
Mg3 0.00066 0.00083 -0.00202
In1 0.04078 0.00951 0.05029
In2 0.00127 -0.00116 0.00318
In3 -0.00570 0.00250 0.01715

F8 moved by -0.01500 -0.00003 -0.00001
Sm1 0.00698 -0.00973 0.00378
Sm2 0.01133 0.00081 -0.00542
Sm3 -0.03764 0.02152 -0.03404
Sc1 0.00256 0.00616 0.00304
Sc2 0.00187 0.00025 -0.02064
Sc3 0.00183 0.00024 -0.00514
F1 -0.00299 0.00650 0.00338
F2 -0.00019 0.00295 -0.00117
F3 -0.02639 -0.01890 0.00510
F4 -0.02869 0.00139 0.01039
F5 -0.00321 0.00712 -0.00472
F6 0.00140 0.00393 -0.00300
F7 0.00272 -0.00037 -0.00013
F8 0.14123 0.00639 0.09328
F9 -0.01376 -0.00403 0.00321
F10 0.00219 0.01081 0.00371
F11 -0.01108 -0.01760 0.00550
F12 -0.00688 0.00047 -0.00390
F13 -0.00089 -0.00082 0.00198
F14 0.00182 -0.00417 -0.00149
F15 -0.00150 0.00242 -0.00102
F16 0.00273 0.00013 -0.00779
F17 -0.00172 0.00794 -0.00431
F18 -0.00185 0.00327 0.00161
F19 0.00123 -0.00028 -0.00219
F20 -0.00240 -0.00073 0.00112
F21 0.00268 0.00081 -0.00133
F22 0.00482 0.00154 -0.00235
F23 0.00353 -0.00108 0.00741
F24 -0.00368 -0.00181 -0.00643
F25 -0.00105 0.00027 -0.00110
F26 -0.01203 -0.00067 -0.01623
F27 0.00149 -0.00389 -0.00013
F28 0.00057 0.00186 -0.00173
F29 0.00271 0.00310 0.00012
F30 -0.00403 -0.00146 -0.00469
F31 -0.00247 0.00069 -0.00063
F32 -0.00042 -0.00057 -0.00028
F33 0.00647 -0.00652 -0.00162
Mg1 -0.00353 -0.00054 0.00340
Mg2 0.00151 -0.00028 0.00425
Mg3 0.00059 0.00092 0.00370
In1 -0.03137 -0.01931 -0.06035
In2 0.00163 -0.00119 0.01184
In3 -0.00610 0.00245 0.02502

F8 moved by 0.00025 0.01500 0.00003
Sm1 0.00881 -0.01522 0.00279
Sm2 0.00587 -0.01355 0.00588
Sm3 -0.01265 0.02120 0.00382
Sc1 0.00387 0.00734 -0.00201
Sc2 0.00165 0.00003 -0.02458
Sc3 0.00156 0.00027 -0.00981
F1 -0.00651 0.01141 0.00130
F2 0.00014 0.00315 0.00001
F3 0.01386 0.00681 -0.00598
F4 0.00288 -0.00269 -0.00028
F5 -0.00512 0.00523 -0.00334
F6 0.00095 0.00370 -0.00220
F7 0.00159 -0.00038 0.00191
F8 -0.01109 -0.04684 -0.01651
F9 -0.00111 -0.00281 0.00515
F10 -0.00027 0.01245 -0.00267
F11 -0.00274 -0.00747 0.00759
F12 -0.00613 0.00080 -0.00262
F13 -0.00180 0.00091 0.00011
F14 0.00154 -0.00395 -0.00028
F15 -0.00175 0.00220 0.00015
F16 -0.00523 -0.00143 -0.00075
F17 -0.00482 0.00447 -0.00862
F18 -0.00013 0.01084 0.00393
F19 0.00180 -0.00032 -0.00066
F20 -0.00186 -0.00132 0.00219
F21 0.00229 0.00163 -0.00039
F22 0.00461 0.00077 -0.00174
F23 0.00401 -0.00106 0.00872
F24 -0.00284 -0.00179 -0.00468
F25 -0.00131 0.00021 -0.00002
F26 -0.01320 0.00027 -0.01268
F27 0.00112 -0.00403 0.00112
F28 0.00021 0.00200 -0.00052
F29 0.00183 0.00311 0.00193
F30 -0.00283 -0.00150 -0.00244
F31 -0.00166 0.00067 0.00093
F32 -0.00070 -0.00049 0.00080
F33 0.00610 -0.00602 -0.00059
Mg1 -0.00173 -0.00276 0.00261
Mg2 0.00148 -0.00044 0.00181
Mg3 0.00059 0.00091 0.00081
In1 0.02263 0.01193 0.02214
In2 0.00201 -0.00069 0.00659
In3 -0.00591 0.00246 0.02108

F8 moved by -0.00025 -0.01500 -0.00003
Sm1 0.01213 -0.00450 0.00742
Sm2 -0.00030 0.01366 0.00488
Sm3 0.01817 -0.00648 0.02159
Sc1 0.00289 0.00526 -0.00375
Sc2 0.00121 0.00053 -0.02509
Sc3 0.00153 0.00019 -0.00992
F1 -0.00320 -0.00242 -0.00481
F2 -0.00036 0.00285 -0.00087
F3 -0.01706 -0.01142 -0.00376
F4 -0.00181 0.00425 0.00312
F5 -0.00535 0.00474 -0.00126
F6 0.00099 0.00283 -0.00226
F7 0.00149 -0.00033 0.00215
F8 0.01087 0.03955 -0.00012
F9 0.00475 -0.00150 0.01002
F10 0.00879 -0.00615 0.00627
F11 -0.01035 -0.01392 0.00141
F12 -0.00568 -0.00006 -0.00171
F13 -0.00172 -0.00285 0.00065
F14 0.00160 -0.00409 -0.00034
F15 -0.00175 0.00240 0.00019
F16 -0.00170 0.00224 -0.00902
F17 0.00452 -0.00775 0.00919
F18 -0.00166 0.00295 0.00061
F19 0.00158 -0.00022 -0.00102
F20 -0.00107 -0.00010 0.00279
F21 0.00241 0.00089 -0.00059
F22 0.00427 0.00140 -0.00117
F23 0.00399 -0.00112 0.00866
F24 -0.00278 -0.00182 -0.00461
F25 -0.00131 0.00011 -0.00006
F26 -0.01429 0.00241 -0.01416
F27 0.00112 -0.00409 0.00109
F28 0.00021 0.00207 -0.00054
F29 0.00182 0.00310 0.00199
F30 -0.00260 -0.00135 -0.00213
F31 -0.00164 0.00068 0.00093
F32 -0.00068 -0.00041 0.00071
F33 0.00598 -0.00563 -0.00096
Mg1 -0.00093 0.00288 0.00016
Mg2 0.00161 -0.00017 0.00213
Mg3 0.00066 0.00085 0.00092
In1 -0.01132 -0.02029 -0.02842
In2 0.00086 -0.00166 0.00851
In3 -0.00590 0.00250 0.02115

F8 moved by 0.00139 0.00013 0.01493
Sm1 0.01150 -0.01185 0.00522
Sm2 -0.00172 0.00161 0.03189
Sm3 0.03783 -0.00303 0.06129
Sc1 0.00291 0.00716 -0.01802
Sc2 0.00131 0.00032 -0.03378
Sc3 0.00101 0.00022 -0.02041
F1 -0.00905 0.00777 -0.00840
F2 0.00040 0.00315 0.00156
F3 0.00913 0.00053 -0.02301
F4 0.00910 -0.00262 -0.01167
F5 -0.00602 0.00243 0.00015
F6 0.00048 0.00192 -0.00024
F7 -0.00114 -0.00032 0.00703
F8 -0.11321 -0.00938 -0.15961
F9 0.01010 -0.00186 0.02126
F10 0.00741 -0.00432 -0.00465
F11 -0.00108 -0.00336 -0.00011
F12 -0.00428 0.00012 0.00064
F13 -0.00498 -0.00089 -0.00400
F14 0.00089 -0.00359 0.00226
F15 -0.00241 0.00195 0.00275
F16 -0.01431 0.00279 0.01608
F17 0.00636 -0.01845 0.00566
F18 0.00221 0.01241 0.00071
F19 0.00315 -0.00028 0.00273
F20 -0.00100 -0.00068 0.00428
F21 0.00159 0.00322 0.00160
F22 0.00358 -0.00069 0.00062
F23 0.00508 -0.00110 0.01160
F24 -0.00092 -0.00179 -0.00070
F25 -0.00192 -0.00007 0.00232
F26 -0.01395 0.00378 -0.00863
F27 0.00031 -0.00440 0.00387
F28 -0.00061 0.00239 0.00220
F29 -0.00013 0.00310 0.00602
F30 0.00019 -0.00142 0.00302
F31 0.00018 0.00064 0.00443
F32 -0.00131 -0.00021 0.00310
F33 0.00545 -0.00444 0.00134
Mg1 0.00103 0.00132 -0.00111
Mg2 0.00174 -0.00041 -0.00330
Mg3 0.00056 0.00077 -0.00554
In1 0.05649 0.01595 0.09180
In2 0.00355 -0.00092 -0.00466
In3 -0.00549 0.00252 0.01240

F8 moved by -0.00139 -0.00013 -0.01493
Sm1 0.00949 -0.00788 0.00524
Sm2 0.00728 -0.00146 -0.02125
Sm3 -0.02928 0.01670 -0.03423
Sc1 0.00383 0.00545 0.01216
Sc2 0.00154 0.00025 -0.01592
Sc3 0.00207 0.00024 0.00067
F1 -0.00060 0.00105 0.00470
F2 -0.00064 0.00285 -0.00244
F3 -0.01170 -0.00495 0.01326
F4 -0.00825 0.00433 0.01464
F5 -0.00446 0.00746 -0.00473
F6 0.00146 0.00457 -0.00423
F7 0.00421 -0.00039 -0.00295
F8 0.11557 0.00536 0.14898
F9 -0.00634 -0.00241 -0.00580
F10 0.00092 0.01080 0.00800
F11 -0.01205 -0.01795 0.00897
F12 -0.00753 0.00061 -0.00495
F13 0.00147 -0.00106 0.00481
F14 0.00225 -0.00445 -0.00287
F15 -0.00110 0.00266 -0.00240
F16 0.00767 -0.00210 -0.02638
F17 -0.00666 0.01545 -0.00497
F18 -0.00403 0.00128 0.00385
F19 0.00022 -0.00025 -0.00442
F20 -0.00187 -0.00074 0.00078
F21 0.00310 -0.00073 -0.00256
F22 0.00531 0.00288 -0.00352
F23 0.00292 -0.00108 0.00578
F24 -0.00469 -0.00182 -0.00858
F25 -0.00070 0.00038 -0.00241
F26 -0.01352 -0.00102 -0.01812
F27 0.00194 -0.00373 -0.00167
F28 0.00102 0.00169 -0.00326
F29 0.00378 0.00310 -0.00209
F30 -0.00561 -0.00143 -0.00758
F31 -0.00348 0.00071 -0.00256
F32 -0.00007 -0.00069 -0.00159
F33 0.00663 -0.00717 -0.00291
Mg1 -0.00371 -0.00118 0.00380
Mg2 0.00135 -0.00020 0.00725
Mg3 0.00069 0.00098 0.00726
In1 -0.05141 -0.02712 -0.10540
In2 -0.00071 -0.00145 0.01980
In3 -0.00632 0.00243 0.02982

F9 moved by 0.01500 0.00003 0.00001
Sm1 0.00505 -0.00990 0.01947
Sm2 0.00456 -0.00013 0.00450
Sm3 0.04150 0.01269 0.05372
Sc1 0.03073 0.00436 0.04113
Sc2 0.00120 0.00029 -0.03047
Sc3 -0.00159 0.00018 -0.01676
F1 -0.00714 0.00474 -0.00620
F2 -0.00124 0.00310 -0.00266
F3 -0.00368 0.00113 -0.00112
F4 -0.00061 -0.00087 0.00425
F5 0.01297 0.00192 -0.00869
F6 -0.00037 -0.00434 -0.00161
F7 -0.00413 -0.00024 0.00338
F8 0.01525 -0.00641 -0.00159
F9 -0.12067 -0.00562 -0.09153
F10 0.00663 0.00900 -0.00046
F11 -0.00375 -0.01672 0.00205
F12 -0.00489 0.00034 -0.00025
F13 -0.00147 -0.00101 0.00161
F14 0.00120 -0.00393 0.00122
F15 -0.00212 0.00226 0.00171
F16 -0.00436 0.00042 -0.00254
F17 -0.00053 -0.00251 0.00186
F18 -0.00125 0.00743 0.00383
F19 0.00234 -0.00026 0.00093
F20 -0.00055 -0.00068 0.00478
F21 0.00189 0.00153 0.00099
F22 0.00401 0.00084 0.00006
F23 0.00457 -0.00113 0.00984
F24 -0.00169 -0.00180 -0.00240
F25 -0.00145 -0.00064 0.00064
F26 0.00978 0.00708 -0.01920
F27 0.00071 -0.00463 0.00284
F28 -0.00020 0.00265 0.00119
F29 0.00070 0.00310 0.00425
F30 0.00957 -0.00127 0.01088
F31 -0.00020 0.00063 0.00327
F32 -0.00088 0.00028 0.00143
F33 0.00571 0.00134 -0.00022
Mg1 -0.00113 0.00004 -0.00191
Mg2 0.00345 -0.00034 0.00147
Mg3 0.00066 0.00081 -0.00297
In1 0.00600 -0.00507 -0.00988
In2 0.00128 -0.00120 0.00218
In3 -0.00583 0.00253 0.01700

F9 moved by -0.01500 -0.00003 -0.00001
Sm1 0.01608 -0.00981 -0.00927
Sm2 0.00092 0.00023 0.00614
Sm3 -0.04008 0.00138 -0.03139
Sc1 -0.02269 0.00817 -0.04395
Sc2 0.00167 0.00027 -0.01917
Sc3 0.00464 0.00029 -0.00290
F1 -0.00251 0.00407 0.00266
F2 0.00105 0.00290 0.00182
F3 0.00097 -0.00567 -0.00855
F4 0.00173 0.00258 -0.00144
F5 -0.02339 0.00781 0.00428
F6 0.00219 0.01095 -0.00296
F7 0.00719 -0.00047 0.00058
F8 -0.01637 0.00000 -0.01522
F9 0.12754 0.00144 0.10719
F10 0.00172 -0.00265 0.00395
F11 -0.00942 -0.00457 0.00690
F12 -0.00693 0.00039 -0.00410
F13 -0.00205 -0.00093 -0.00083
F14 0.00195 -0.00411 -0.00185
F15 -0.00138 0.00235 -0.00138
F16 -0.00253 0.00036 -0.00733
F17 0.00034 -0.00078 -0.00109
F18 -0.00054 0.00635 0.00073
F19 0.00103 -0.00028 -0.00263
F20 -0.00238 -0.00074 0.00017
F21 0.00281 0.00097 -0.00197
F22 0.00488 0.00134 -0.00298
F23 0.00341 -0.00105 0.00751
F24 -0.00393 -0.00181 -0.00691
F25 -0.00116 0.00095 -0.00074
F26 -0.03705 -0.00408 -0.00741
F27 0.00154 -0.00349 -0.00065
F28 0.00061 0.00143 -0.00226
F29 0.00297 0.00310 -0.00035
F30 -0.01492 -0.00158 -0.01544
F31 -0.00311 0.00072 -0.00143
F32 -0.00050 -0.00119 0.00007
F33 0.00626 -0.01302 -0.00140
Mg1 -0.00153 0.00008 0.00467
Mg2 -0.00039 -0.00028 0.00252
Mg3 0.00059 0.00095 0.00474
In1 0.00516 -0.00384 0.00342
In2 0.00158 -0.00116 0.01299
In3 -0.00598 0.00242 0.02527

F9 moved by 0.00025 0.01500 0.00003
Sm1 0.01087 -0.02458 0.00384
Sm2 0.00276 -0.00437 0.00725
Sm3 0.00570 0.01767 0.01555
Sc1 0.00174 0.01903 -0.00603
Sc2 0.00141 0.00026 -0.02495
Sc3 0.00160 0.00088 -0.01006
F1 -0.00449 0.00897 -0.00315
F2 -0.00002 0.00491 -0.00022
F3 0.00010 -0.00098 0.00251
F4 0.00058 0.00007 0.00085
F5 -0.00652 0.00552 -0.00361
F6 -0.00314 0.01376 -0.01274
F7 0.00148 -0.00197 0.00223
F8 0.00186 -0.00402 -0.00799
F9 -0.00395 -0.03211 0.00567
F10 0.00452 0.00345 0.00234
F11 -0.00923 -0.00840 0.00216
F12 -0.00588 0.00040 -0.00212
F13 -0.00195 -0.00077 0.00020
F14 0.00156 -0.00402 -0.00028
F15 -0.00176 0.00230 0.00021
F16 -0.00351 0.00033 -0.00488
F17 -0.00009 -0.00169 0.00023
F18 -0.00107 0.00741 0.00270
F19 0.00170 -0.00028 -0.00080
F20 -0.00141 -0.00078 0.00257
F21 0.00233 0.00127 -0.00046
F22 0.00444 0.00108 -0.00145
F23 0.00392 -0.00029 0.00858
F24 -0.00278 -0.00178 -0.00459
F25 -0.00115 0.00021 -0.00029
F26 -0.00954 0.00141 -0.01173
F27 0.00113 -0.00411 0.00108
F28 0.00017 0.00203 -0.00044
F29 0.00181 0.00311 0.00200
F30 -0.00283 -0.00067 -0.00243
F31 -0.00163 0.00062 0.00098
F32 -0.00086 -0.00038 0.00106
F33 0.00979 0.00201 0.00743
Mg1 -0.00125 -0.00011 0.00136
Mg2 0.00135 -0.00451 0.00211
Mg3 0.00062 0.00093 0.00078
In1 0.00605 -0.00280 -0.00393
In2 0.00141 -0.00114 0.00743
In3 -0.00586 0.00214 0.02102

F9 moved by -0.00025 -0.01500 -0.00003
Sm1 0.01000 0.00489 0.00643
Sm2 0.00282 0.00449 0.00353
Sm3 0.00081 -0.00318 0.01044
Sc1 0.00447 -0.00636 -0.00066
Sc2 0.00145 0.00031 -0.02472
Sc3 0.00151 -0.00041 -0.00961
F1 -0.00513 -0.00007 -0.00052
F2 -0.00021 0.00110 -0.00063
F3 -0.00293 -0.00350 -0.01239
F4 0.00048 0.00158 0.00201
F5 -0.00397 0.00449 -0.00094
F6 0.00518 -0.00745 0.00861
F7 0.00163 0.00127 0.00177
F8 -0.00250 -0.00253 -0.00847
F9 0.00746 0.02762 0.00983
F10 0.00384 0.00307 0.00112
F11 -0.00402 -0.01298 0.00672
F12 -0.00593 0.00033 -0.00221
F13 -0.00158 -0.00118 0.00056
F14 0.00158 -0.00402 -0.00035
F15 -0.00174 0.00231 0.00013
F16 -0.00339 0.00045 -0.00496
F17 -0.00010 -0.00163 0.00054
F18 -0.00071 0.00637 0.00185
F19 0.00167 -0.00026 -0.00089
F20 -0.00152 -0.00064 0.00240
F21 0.00237 0.00124 -0.00052
F22 0.00444 0.00110 -0.00146
F23 0.00409 -0.00189 0.00882
F24 -0.00283 -0.00183 -0.00470
F25 -0.00147 0.00012 0.00021
F26 -0.01792 0.00122 -0.01505
F27 0.00112 -0.00400 0.00111
F28 0.00025 0.00203 -0.00063
F29 0.00185 0.00309 0.00192
F30 -0.00273 -0.00219 -0.00231
F31 -0.00169 0.00073 0.00086
F32 -0.00053 -0.00055 0.00046
F33 0.00238 -0.01353 -0.00876
Mg1 -0.00141 0.00024 0.00140
Mg2 0.00176 0.00390 0.00178
Mg3 0.00063 0.00083 0.00097
In1 0.00505 -0.00617 -0.00259
In2 0.00146 -0.00122 0.00771
In3 -0.00595 0.00281 0.02121

F9 moved by 0.00139 0.00013 0.01493
Sm1 0.00738 -0.00966 0.03510
Sm2 0.00236 -0.00184 0.00328
Sm3 0.02848 0.01184 0.05121
Sc1 0.04948 0.00277 0.09679
Sc2 0.00093 0.00029 -0.03616
Sc3 -0.00047 0.00013 -0.02520
F1 -0.00876 0.00254 -0.00886
F2 -0.00361 0.00325 -0.00562
F3 0.00100 0.00658 0.00880
F4 0.00047 -0.00117 0.00462
F5 0.00373 0.00258 -0.01661
F6 0.00415 -0.01222 -0.00186
F7 -0.00552 -0.00033 0.01550
F8 0.00563 -0.00606 0.00543
F9 -0.11027 -0.00254 -0.15871
F10 0.00623 0.00930 -0.00255
F11 -0.00263 -0.01679 -0.00122
F12 -0.00386 0.00034 0.00171
F13 -0.00094 -0.00103 0.00291
F14 0.00082 -0.00386 0.00277
F15 -0.00249 0.00222 0.00328
F16 -0.00538 0.00045 0.00002
F17 -0.00069 -0.00301 0.00323
F18 -0.00172 0.00815 0.00564
F19 0.00299 -0.00026 0.00272
F20 0.00040 -0.00072 0.00701
F21 0.00142 0.00182 0.00249
F22 0.00357 0.00059 0.00158
F23 0.00501 -0.00117 0.01075
F24 -0.00057 -0.00178 -0.00009
F25 -0.00185 -0.00168 0.00151
F26 -0.00202 0.00469 -0.02923
F27 0.00015 -0.00526 0.00453
F28 -0.00075 0.00330 0.00284
F29 -0.00042 0.00309 0.00652
F30 0.01275 -0.00118 0.01781
F31 0.00110 0.00060 0.00579
F32 -0.00125 0.00131 0.00229
F33 0.00961 0.00751 -0.00051
Mg1 -0.00087 -0.00009 -0.00527
Mg2 0.00432 -0.00034 0.00117
Mg3 0.00061 0.00074 -0.00681
In1 0.00572 -0.00449 -0.01833
In2 0.00117 -0.00118 -0.00324
In3 -0.00538 0.00257 0.01295

F9 moved by -0.00139 -0.00013 -0.01493
Sm1 0.01361 -0.01005 -0.02463
Sm2 0.00318 0.00197 0.00727
Sm3 -0.02512 0.00239 -0.02660
Sc1 -0.03711 0.00958 -0.09526
Sc2 0.00193 0.00028 -0.01358
Sc3 0.00349 0.00033 0.00534
F1 -0.00087 0.00627 0.00530
F2 0.00336 0.00275 0.00467
F3 -0.00387 -0.01138 -0.01890
F4 0.00058 0.00286 -0.00177
F5 -0.01413 0.00735 0.01187
F6 -0.00221 0.01847 -0.00271
F7 0.00843 -0.00038 -0.01116
F8 -0.00632 -0.00041 -0.02210
F9 0.11060 -0.00113 0.16779
F10 0.00212 -0.00284 0.00604
F11 -0.01054 -0.00460 0.01020
F12 -0.00795 0.00039 -0.00601
F13 -0.00257 -0.00091 -0.00210
F14 0.00231 -0.00418 -0.00337
F15 -0.00102 0.00239 -0.00292
F16 -0.00153 0.00033 -0.00984
F17 0.00050 -0.00030 -0.00243
F18 -0.00006 0.00562 -0.00107
F19 0.00040 -0.00028 -0.00439
F20 -0.00331 -0.00069 -0.00202
F21 0.00327 0.00069 -0.00345
F22 0.00531 0.00158 -0.00447
F23 0.00298 -0.00101 0.00661
F24 -0.00503 -0.00182 -0.00917
F25 -0.00076 0.00196 -0.00160
F26 -0.02540 -0.00196 0.00221
F27 0.00209 -0.00289 -0.00230
F28 0.00116 0.00080 -0.00388
F29 0.00406 0.00311 -0.00258
F30 -0.01785 -0.00167 -0.02191
F31 -0.00438 0.00075 -0.00389
F32 -0.00013 -0.00218 -0.00078
F33 0.00249 -0.01889 -0.00111
Mg1 -0.00180 0.00022 0.00797
Mg2 -0.00120 -0.00028 0.00287
Mg3 0.00064 0.00101 0.00849
In1 0.00539 -0.00446 0.01177
In2 0.00169 -0.00118 0.01831
In3 -0.00642 0.00238 0.02927

F10 moved by 0.01500 0.00003 0.00001
Sm1 0.01889 -0.01577 0.00637
Sm2 0.01002 -0.00069 -0.00079
Sm3 0.02155 0.02866 0.01245
Sc1 0.00200 0.00719 -0.00258
Sc2 0.00162 0.00024 -0.02268
Sc3 0.00166 0.00025 -0.00794
F1 0.00953 0.01109 0.00152
F2 -0.00238 0.00282 -0.00169
F3 0.02763 0.01283 -0.01761
F4 -0.00007 0.00022 0.00177
F5 -0.01074 0.00145 -0.00772
F6 0.00168 0.00250 -0.00292
F7 0.00192 -0.00031 0.00140
F8 0.00162 -0.00779 -0.00516
F9 0.00430 -0.00184 0.00948
F10 -0.06206 -0.01840 0.01679
F11 -0.01061 -0.01754 0.00819
F12 -0.00635 0.00043 -0.00299
F13 -0.00463 -0.00043 0.00009
F14 0.00169 -0.00405 -0.00085
F15 -0.00163 0.00233 -0.00039
F16 -0.00321 0.00024 -0.00511
F17 0.00362 -0.00459 -0.00245
F18 0.00057 0.00681 0.00127
F19 0.00149 -0.00028 -0.00143
F20 -0.00192 -0.00074 0.00151
F21 0.00251 0.00122 -0.00097
F22 0.00465 0.00113 -0.00204
F23 0.00374 -0.00110 0.00795
F24 -0.00323 -0.00181 -0.00552
F25 -0.00118 0.00010 -0.00061
F26 -0.01560 0.00325 -0.01096
F27 0.00129 -0.00402 0.00054
F28 0.00037 0.00200 -0.00108
F29 0.00226 0.00310 0.00105
F30 -0.00299 -0.00152 -0.00298
F31 -0.00200 0.00068 0.00024
F32 -0.00054 -0.00040 0.00020
F33 0.00758 -0.00403 -0.00193
Mg1 -0.00180 -0.00045 0.00241
Mg2 0.00148 -0.00019 0.00334
Mg3 0.00059 0.00090 0.00217
In1 0.00098 -0.00484 -0.00271
In2 0.00167 -0.00110 0.00925
In3 -0.00596 0.00247 0.02312

F10 moved by -0.01500 -0.00003 -0.00001
Sm1 0.00184 -0.00407 0.00409
Sm2 -0.00340 0.00008 0.01068
Sm3 -0.01593 -0.01389 0.01316
Sc1 0.00470 0.00541 -0.00320
Sc2 0.00125 0.00033 -0.02698
Sc3 0.00144 0.00022 -0.01175
F1 -0.01938 -0.00252 -0.00504
F2 0.00217 0.00319 0.00083
F3 -0.02962 -0.01674 0.00735
F4 0.00108 0.00144 0.00114
F5 0.00041 0.00840 0.00292
F6 0.00027 0.00402 -0.00154
F7 0.00116 -0.00039 0.00265
F8 -0.00224 0.00131 -0.01136
F9 -0.00062 -0.00243 0.00579
F10 0.06919 0.02501 -0.01210
F11 -0.00273 -0.00377 0.00074
F12 -0.00547 0.00030 -0.00135
F13 0.00107 -0.00147 0.00074
F14 0.00145 -0.00398 0.00022
F15 -0.00187 0.00228 0.00072
F16 -0.00368 0.00054 -0.00474
F17 -0.00375 0.00122 0.00318
F18 -0.00235 0.00696 0.00326
F19 0.00188 -0.00026 -0.00026
F20 -0.00101 -0.00067 0.00345
F21 0.00219 0.00129 0.00000
F22 0.00424 0.00105 -0.00087
F23 0.00426 -0.00108 0.00942
F24 -0.00239 -0.00180 -0.00378
F25 -0.00144 0.00022 0.00051
F26 -0.01187 -0.00058 -0.01588
F27 0.00096 -0.00409 0.00165
F28 0.00004 0.00208 0.00002
F29 0.00140 0.00310 0.00287
F30 -0.00244 -0.00134 -0.00161
F31 -0.00130 0.00067 0.00160
F32 -0.00084 -0.00051 0.00131
F33 0.00451 -0.00759 0.00035
Mg1 -0.00089 0.00057 0.00035
Mg2 0.00161 -0.00041 0.00062
Mg3 0.00066 0.00086 -0.00042
In1 0.01012 -0.00415 -0.00376
In2 0.00120 -0.00126 0.00590
In3 -0.00585 0.00249 0.01913

F10 moved by 0.00025 0.01500 0.00003
Sm1 0.01064 -0.00187 0.01118
Sm2 0.00432 0.00798 0.00019
Sm3 0.02364 0.05639 0.02705
Sc1 0.00462 0.00400 -0.00944
Sc2 0.00138 0.00029 -0.02567
Sc3 0.00129 0.00009 -0.01107
F1 0.00138 0.00851 -0.00365
F2 -0.00236 0.00266 -0.00284
F3 0.01272 -0.00539 -0.01256
F4 0.00181 0.00640 -0.00148
F5 -0.00872 0.00320 0.01378
F6 0.00115 0.00025 -0.00264
F7 0.00109 -0.00017 0.00303
F8 -0.00809 0.00618 -0.01531
F9 0.00781 -0.00210 0.01328
F10 -0.01970 -0.14614 -0.01344
F11 -0.01963 0.05441 -0.00627
F12 -0.00575 0.00031 -0.00178
F13 -0.00062 -0.00140 0.00618
F14 0.00153 -0.00416 -0.00024
F15 -0.00179 0.00245 0.00025
F16 -0.00313 0.00045 -0.00640
F17 -0.00251 0.00334 0.00290
F18 -0.00126 0.00369 0.00208
F19 0.00170 -0.00026 -0.00083
F20 -0.00151 -0.00064 0.00200
F21 0.00231 0.00079 -0.00008
F22 0.00434 0.00159 -0.00103
F23 0.00397 -0.00120 0.00853
F24 -0.00270 -0.00180 -0.00444
F25 -0.00131 -0.00018 -0.00007
F26 -0.01618 0.00699 -0.01011
F27 0.00108 -0.00421 0.00125
F28 0.00017 0.00222 -0.00039
F29 0.00174 0.00310 0.00213
F30 -0.00209 -0.00118 -0.00089
F31 -0.00149 0.00068 0.00118
F32 -0.00066 -0.00016 0.00061
F33 0.00794 -0.00158 -0.00265
Mg1 -0.00224 0.00042 -0.00047
Mg2 0.00179 0.00026 0.00288
Mg3 0.00063 0.00086 0.00062
In1 0.00716 -0.00641 0.00539
In2 0.00140 -0.00122 0.00819
In3 -0.00584 0.00255 0.02106

F10 moved by -0.00025 -0.01500 -0.00003
Sm1 0.01003 -0.01849 -0.00003
Sm2 0.00187 -0.00853 0.01003
Sm3 -0.01568 -0.03615 0.00017
Sc1 0.00209 0.00866 0.00354
Sc2 0.00148 0.00027 -0.02405
Sc3 0.00180 0.00037 -0.00868
F1 -0.01113 0.00040 0.00004
F2 0.00212 0.00336 0.00195
F3 -0.01547 0.00058 0.00279
F4 -0.00069 -0.00469 0.00423
F5 -0.00174 0.00649 -0.01836
F6 0.00078 0.00624 -0.00183
F7 0.00198 -0.00053 0.00106
F8 0.00710 -0.01252 -0.00146
F9 -0.00390 -0.00227 0.00212
F10 0.02523 0.14943 0.01465
F11 0.00701 -0.07722 0.01560
F12 -0.00606 0.00042 -0.00254
F13 -0.00291 -0.00047 -0.00535
F14 0.00161 -0.00388 -0.00038
F15 -0.00171 0.00216 0.00010
F16 -0.00377 0.00032 -0.00345
F17 0.00232 -0.00661 -0.00212
F18 -0.00052 0.01009 0.00249
F19 0.00168 -0.00028 -0.00085
F20 -0.00141 -0.00079 0.00297
F21 0.00239 0.00172 -0.00088
F22 0.00455 0.00060 -0.00186
F23 0.00404 -0.00098 0.00886
F24 -0.00291 -0.00180 -0.00484
F25 -0.00131 0.00049 -0.00001
F26 -0.01142 -0.00422 -0.01660
F27 0.00117 -0.00391 0.00095
F28 0.00024 0.00186 -0.00066
F29 0.00191 0.00310 0.00181
F30 -0.00332 -0.00168 -0.00366
F31 -0.00180 0.00067 0.00068
F32 -0.00073 -0.00075 0.00091
F33 0.00414 -0.01002 0.00108
Mg1 -0.00044 -0.00031 0.00317
Mg2 0.00131 -0.00088 0.00106
Mg3 0.00062 0.00089 0.00110
In1 0.00397 -0.00242 -0.01184
In2 0.00147 -0.00114 0.00692
In3 -0.00596 0.00240 0.02115

F10 moved by 0.00139 0.00013 0.01493
Sm1 0.01300 -0.00646 0.02918
Sm2 0.00807 -0.00888 0.02497
Sm3 0.00892 0.02523 0.04641
Sc1 0.00833 0.00318 -0.00575
Sc2 0.00124 0.00019 -0.03292
Sc3 0.00110 0.00013 -0.01738
F1 -0.01056 0.00446 -0.01572
F2 0.00154 0.00243 0.00214
F3 -0.01047 -0.00912 -0.01062
F4 0.00207 0.00237 -0.00288
F5 -0.01190 0.02189 0.02498
F6 -0.00025 0.00389 -0.00070
F7 -0.00018 -0.00044 0.00498
F8 -0.00222 -0.00802 -0.01410
F9 -0.00010 -0.00146 0.00370
F10 0.01264 -0.01380 -0.07106
F11 -0.00305 -0.01569 -0.00678
F12 -0.00457 0.00040 0.00048
F13 -0.00310 0.00406 0.01026
F14 0.00105 -0.00400 0.00161
F15 -0.00226 0.00231 0.00211
F16 -0.00382 -0.00016 -0.00307
F17 -0.00170 0.00170 0.00306
F18 -0.00040 0.00576 0.00336
F19 0.00254 -0.00027 0.00137
F20 -0.00067 -0.00090 0.00431
F21 0.00172 0.00118 0.00193
F22 0.00384 0.00135 0.00095
F23 0.00484 -0.00111 0.01110
F24 -0.00127 -0.00178 -0.00145
F25 -0.00177 0.00016 0.00192
F26 -0.01207 -0.00008 -0.01650
F27 0.00051 -0.00428 0.00317
F28 -0.00041 0.00227 0.00150
F29 0.00026 0.00310 0.00523
F30 -0.00133 -0.00106 0.00088
F31 -0.00032 0.00065 0.00349
F32 -0.00118 -0.00047 0.00267
F33 0.00298 -0.00901 0.00228
Mg1 -0.00308 -0.00064 -0.00453
Mg2 0.00146 -0.00035 -0.00263
Mg3 0.00071 0.00082 -0.00383
In1 0.00393 -0.00110 -0.00348
In2 0.00157 -0.00099 0.00131
In3 -0.00562 0.00254 0.01408

F10 moved by -0.00139 -0.00013 -0.01493
Sm1 0.00732 -0.01413 -0.01724
Sm2 -0.00216 0.00871 -0.01472
Sm3 -0.00309 -0.01061 -0.02095
Sc1 -0.00152 0.00939 0.00004
Sc2 0.00162 0.00038 -0.01677
Sc3 0.00199 0.00033 -0.00235
F1 0.00097 0.00445 0.01207
F2 -0.00176 0.00357 -0.00300
F3 0.00756 0.00454 0.00111
F4 -0.00102 -0.00074 0.00578
F5 0.00119 -0.01133 -0.02856
F6 0.00219 0.00263 -0.00377
F7 0.00325 -0.00027 -0.00091
F8 0.00153 0.00149 -0.00235
F9 0.00374 -0.00282 0.01146
F10 -0.00370 0.02076 0.07274
F11 -0.01018 -0.00556 0.01559
F12 -0.00724 0.00033 -0.00479
F13 -0.00039 -0.00617 -0.00978
F14 0.00209 -0.00403 -0.00223
F15 -0.00124 0.00229 -0.00176
F16 -0.00309 0.00094 -0.00675
F17 0.00150 -0.00504 -0.00228
F18 -0.00141 0.00804 0.00122
F19 0.00083 -0.00026 -0.00305
F20 -0.00225 -0.00051 0.00069
F21 0.00298 0.00134 -0.00291
F22 0.00504 0.00082 -0.00386
F23 0.00316 -0.00107 0.00628
F24 -0.00434 -0.00183 -0.00783
F25 -0.00085 0.00015 -0.00200
F26 -0.01537 0.00275 -0.01042
F27 0.00174 -0.00384 -0.00096
F28 0.00082 0.00180 -0.00256
F29 0.00339 0.00310 -0.00130
F30 -0.00410 -0.00179 -0.00545
F31 -0.00298 0.00070 -0.00162
F32 -0.00021 -0.00044 -0.00115
F33 0.00903 -0.00269 -0.00379
Mg1 0.00046 0.00077 0.00728
Mg2 0.00164 -0.00027 0.00657
Mg3 0.00054 0.00093 0.00555
In1 0.00722 -0.00785 -0.00317
In2 0.00129 -0.00138 0.01379
In3 -0.00618 0.00242 0.02814

F11 moved by 0.01500 0.00003 0.00001
Sm1 0.02539 -0.01728 -0.01579
Sm2 0.01696 0.00650 -0.01374
Sm3 0.01195 0.01160 0.00377
Sc1 -0.00100 0.00604 -0.00317
Sc2 0.00165 0.00031 -0.02167
Sc3 0.00177 0.00026 -0.00689
F1 0.03318 0.01066 0.00489
F2 -0.00225 0.00322 -0.00107
F3 -0.00196 0.00011 -0.00231
F4 0.00016 -0.00801 -0.00885
F5 -0.00639 0.00326 -0.00084
F6 0.00483 -0.00067 -0.00501
F7 0.00238 -0.00061 0.00087
F8 0.00414 0.00043 -0.00323
F9 0.00467 -0.00482 0.01134
F10 0.00037 -0.00988 0.00580
F11 -0.08677 -0.01290 0.06910
F12 -0.00649 0.00032 -0.00331
F13 -0.00463 -0.00093 -0.00103
F14 0.00176 -0.00405 -0.00110
F15 -0.00157 0.00232 -0.00062
F16 -0.00336 0.00052 -0.00512
F17 0.00140 -0.00299 -0.00038
F18 0.00219 0.01027 -0.00025
F19 0.00139 -0.00027 -0.00169
F20 -0.00196 -0.00069 0.00118
F21 0.00262 0.00125 -0.00132
F22 0.00465 0.00107 -0.00227
F23 0.00361 -0.00103 0.00767
F24 -0.00342 -0.00181 -0.00591
F25 -0.00109 0.00016 -0.00081
F26 -0.00768 0.01507 -0.03174
F27 0.00137 -0.00398 0.00027
F28 0.00044 0.00195 -0.00133
F29 0.00245 0.00310 0.00065
F30 -0.00319 -0.00135 -0.00351
F31 -0.00218 0.00068 -0.00009
F32 -0.00051 -0.00047 0.00004
F33 0.00750 -0.00489 -0.00130
Mg1 -0.00162 0.00048 0.00334
Mg2 0.00113 -0.00076 0.00363
Mg3 0.00058 0.00090 0.00275
In1 0.00179 -0.00435 -0.00485
In2 0.00171 -0.00120 0.00997
In3 -0.00597 0.00244 0.02391

F11 moved by -0.01500 -0.00003 -0.00001
Sm1 -0.00534 -0.00162 0.02735
Sm2 -0.01112 -0.00591 0.02361
Sm3 -0.00612 0.00310 0.02190
Sc1 0.00773 0.00654 -0.00260
Sc2 0.00121 0.00026 -0.02803
Sc3 0.00132 0.00020 -0.01285
F1 -0.04211 -0.00138 -0.00855
F2 0.00207 0.00276 0.00022
F3 -0.00088 -0.00460 -0.00744
F4 0.00072 0.00969 0.01172
F5 -0.00404 0.00674 -0.00381
F6 -0.00295 0.00724 0.00057
F7 0.00069 -0.00010 0.00320
F8 -0.00488 -0.00703 -0.01337
F9 -0.00098 0.00049 0.00391
F10 0.00822 0.01637 -0.00228
F11 0.07335 -0.01036 -0.06085
F12 -0.00531 0.00040 -0.00101
F13 0.00107 -0.00102 0.00180
F14 0.00138 -0.00399 0.00048
F15 -0.00193 0.00229 0.00097
F16 -0.00355 0.00026 -0.00471
F17 -0.00159 -0.00033 0.00116
F18 -0.00396 0.00351 0.00482
F19 0.00198 -0.00027 0.00001
F20 -0.00096 -0.00073 0.00381
F21 0.00207 0.00127 0.00035
F22 0.00423 0.00110 -0.00063
F23 0.00439 -0.00115 0.00972
F24 -0.00219 -0.00180 -0.00337
F25 -0.00154 0.00015 0.00073
F26 -0.01967 -0.01253 0.00516
F27 0.00088 -0.00414 0.00193
F28 -0.00003 0.00213 0.00028
F29 0.00120 0.00310 0.00329
F30 -0.00224 -0.00150 -0.00106
F31 -0.00112 0.00067 0.00195
F32 -0.00088 -0.00044 0.00148
F33 0.00458 -0.00676 -0.00025
Mg1 -0.00104 -0.00035 -0.00061
Mg2 0.00197 0.00016 0.00030
Mg3 0.00067 0.00085 -0.00103
In1 0.00936 -0.00460 -0.00169
In2 0.00115 -0.00116 0.00514
In3 -0.00584 0.00251 0.01830

F11 moved by 0.00025 0.01500 0.00003
Sm1 -0.00012 0.00476 0.01121
Sm2 0.01304 0.01722 -0.00807
Sm3 -0.00184 0.05245 0.00632
Sc1 0.00149 0.00304 0.00443
Sc2 0.00152 0.00038 -0.02438
Sc3 0.00182 0.00016 -0.00873
F1 0.00234 0.00156 -0.00247
F2 0.00152 0.00254 0.00320
F3 -0.00299 0.00484 -0.00205
F4 -0.00843 0.00607 0.02096
F5 -0.00309 0.01105 -0.00498
F6 -0.00113 0.00887 0.00029
F7 0.00217 -0.00027 0.00088
F8 0.00659 -0.00006 -0.00163
F9 -0.00408 0.00021 0.00219
F10 -0.00328 0.06960 -0.00350
F11 -0.00817 -0.17802 0.02427
F12 -0.00604 0.00026 -0.00248
F13 -0.00426 -0.00099 -0.00236
F14 0.00159 -0.00386 -0.00031
F15 -0.00174 0.00216 0.00019
F16 -0.00354 0.00078 -0.00393
F17 0.00070 -0.00589 -0.00010
F18 0.00146 0.01163 0.00008
F19 0.00168 -0.00026 -0.00081
F20 -0.00134 -0.00037 0.00355
F21 0.00244 0.00159 -0.00080
F22 0.00451 0.00068 -0.00162
F23 0.00407 -0.00114 0.00902
F24 -0.00285 -0.00182 -0.00471
F25 -0.00136 0.00057 0.00021
F26 0.00095 0.00749 -0.03649
F27 0.00114 -0.00387 0.00102
F28 0.00022 0.00185 -0.00061
F29 0.00184 0.00310 0.00194
F30 -0.00342 -0.00122 -0.00381
F31 -0.00178 0.00069 0.00074
F32 -0.00070 -0.00086 0.00096
F33 0.00590 -0.00982 -0.00014
Mg1 -0.00106 0.00072 0.00273
Mg2 0.00108 0.00010 0.00053
Mg3 0.00064 0.00087 0.00096
In1 0.00723 -0.00794 -0.00934
In2 0.00124 -0.00137 0.00687
In3 -0.00595 0.00251 0.02079

F11 moved by -0.00025 -0.01500 -0.00003
Sm1 0.02033 -0.02388 0.00004
Sm2 -0.00684 -0.01655 0.01756
Sm3 0.00760 -0.04486 0.01947
Sc1 0.00525 0.00951 -0.01034
Sc2 0.00134 0.00018 -0.02531
Sc3 0.00126 0.00030 -0.01101
F1 -0.01202 0.00708 -0.00114
F2 -0.00176 0.00344 -0.00412
F3 0.00028 -0.00946 -0.00785
F4 0.00957 -0.00430 -0.01844
F5 -0.00749 -0.00120 0.00054
F6 0.00309 -0.00243 -0.00479
F7 0.00090 -0.00044 0.00321
F8 -0.00751 -0.00638 -0.01508
F9 0.00799 -0.00449 0.01323
F10 0.01087 -0.06180 0.00639
F11 -0.00393 0.16120 -0.01465
F12 -0.00577 0.00047 -0.00184
F13 0.00076 -0.00098 0.00318
F14 0.00155 -0.00418 -0.00031
F15 -0.00176 0.00245 0.00016
F16 -0.00336 0.00000 -0.00594
F17 -0.00088 0.00259 0.00088
F18 -0.00328 0.00210 0.00451
F19 0.00169 -0.00028 -0.00088
F20 -0.00158 -0.00105 0.00142
F21 0.00225 0.00091 -0.00017
F22 0.00438 0.00151 -0.00128
F23 0.00393 -0.00104 0.00835
F24 -0.00276 -0.00179 -0.00457
F25 -0.00126 -0.00026 -0.00030
F26 -0.02864 -0.00465 0.01001
F27 0.00111 -0.00425 0.00118
F28 0.00019 0.00223 -0.00045
F29 0.00181 0.00310 0.00199
F30 -0.00199 -0.00162 -0.00074
F31 -0.00152 0.00066 0.00112
F32 -0.00068 -0.00004 0.00055
F33 0.00616 -0.00179 -0.00143
Mg1 -0.00161 -0.00060 -0.00001
Mg2 0.00202 -0.00071 0.00344
Mg3 0.00061 0.00089 0.00078
In1 0.00391 -0.00104 0.00292
In2 0.00163 -0.00099 0.00826
In3 -0.00586 0.00245 0.02145

F11 moved by 0.00139 0.00013 0.01493
Sm1 0.00107 -0.00600 0.03628
Sm2 -0.01022 -0.01028 0.04924
Sm3 0.00102 0.01153 0.04279
Sc1 0.00690 0.00894 -0.00497
Sc2 0.00098 0.00026 -0.03348
Sc3 0.00126 0.00033 -0.01790
F1 -0.00991 0.00420 -0.01970
F2 0.00025 0.00473 0.00491
F3 0.00008 -0.00485 -0.01085
F4 -0.01116 0.02099 0.02033
F5 -0.00282 0.00723 -0.00671
F6 -0.00214 0.00792 0.00169
F7 -0.00038 -0.00020 0.00520
F8 -0.00089 0.00021 -0.01216
F9 -0.00037 -0.00459 0.00242
F10 0.00755 -0.00839 -0.00928
F11 0.05060 0.00576 -0.11032
F12 -0.00436 0.00038 0.00081
F13 0.00014 -0.00216 0.00350
F14 0.00104 -0.00389 0.00187
F15 -0.00227 0.00221 0.00237
F16 -0.00421 0.00031 -0.00299
F17 -0.00156 -0.00050 0.00210
F18 -0.00480 0.00182 0.00694
F19 0.00256 -0.00027 0.00159
F20 -0.00007 -0.00066 0.00601
F21 0.00164 0.00144 0.00181
F22 0.00382 0.00096 0.00084
F23 0.00491 -0.00107 0.01141
F24 -0.00112 -0.00178 -0.00114
F25 -0.00184 0.00036 0.00221
F26 -0.03394 -0.02233 0.00838
F27 0.00044 -0.00426 0.00337
F28 -0.00049 0.00224 0.00170
F29 0.00011 0.00310 0.00557
F30 -0.00123 -0.00165 0.00071
F31 -0.00020 0.00065 0.00373
F32 -0.00121 -0.00058 0.00302
F33 0.00550 -0.00705 0.00088
Mg1 -0.00119 -0.00032 -0.00411
Mg2 0.00085 -0.00052 -0.00371
Mg3 0.00073 0.00082 -0.00436
In1 0.00951 -0.00631 -0.00361
In2 0.00097 -0.00119 0.00041
In3 -0.00554 0.00247 0.01321

F11 moved by -0.00139 -0.00013 -0.01493
Sm1 0.01874 -0.01288 -0.02495
Sm2 0.01739 0.01185 -0.04070
Sm3 0.00483 0.00295 -0.01721
Sc1 -0.00013 0.00366 -0.00072
Sc2 0.00188 0.00031 -0.01619
Sc3 0.00184 0.00013 -0.00180
F1 0.00018 0.00452 0.01612
F2 -0.00050 0.00131 -0.00568
F3 -0.00294 0.00039 0.00120
F4 0.01261 -0.01996 -0.01807
F5 -0.00762 0.00274 0.00205
F6 0.00405 -0.00135 -0.00612
F7 0.00346 -0.00051 -0.00114
F8 0.00022 -0.00674 -0.00427
F9 0.00402 0.00030 0.01275
F10 0.00092 0.01482 0.01294
F11 -0.06397 -0.02836 0.12025
F12 -0.00745 0.00034 -0.00514
F13 -0.00369 0.00024 -0.00276
F14 0.00210 -0.00415 -0.00249
F15 -0.00123 0.00240 -0.00203
F16 -0.00269 0.00047 -0.00683
F17 0.00138 -0.00284 -0.00132
F18 0.00308 0.01206 -0.00246
F19 0.00081 -0.00027 -0.00328
F20 -0.00286 -0.00075 -0.00104
F21 0.00305 0.00107 -0.00279
F22 0.00506 0.00122 -0.00375
F23 0.00309 -0.00111 0.00596
F24 -0.00450 -0.00183 -0.00815
F25 -0.00078 -0.00004 -0.00229
F26 0.00582 0.02439 -0.03468
F27 0.00181 -0.00386 -0.00117
F28 0.00090 0.00184 -0.00276
F29 0.00355 0.00310 -0.00165
F30 -0.00421 -0.00120 -0.00530
F31 -0.00311 0.00070 -0.00188
F32 -0.00017 -0.00033 -0.00151
F33 0.00659 -0.00460 -0.00246
Mg1 -0.00147 0.00046 0.00686
Mg2 0.00223 -0.00009 0.00766
Mg3 0.00052 0.00094 0.00610
In1 0.00156 -0.00265 -0.00303
In2 0.00190 -0.00117 0.01472
In3 -0.00627 0.00248 0.02903

F12 moved by 0.01500 0.00003 0.00001
Sm1 0.01024 -0.01002 0.00014
Sm2 0.00513 0.00015 0.00055
Sm3 0.00284 0.00707 0.00835
Sc1 0.00366 0.00636 -0.00780
Sc2 0.08634 -0.00623 0.04840
Sc3 0.00128 0.00019 -0.01350
F1 -0.00380 0.00445 0.00041
F2 0.00065 0.00299 0.00137
F3 -0.00212 -0.00177 -0.00313
F4 -0.00032 0.00039 0.00239
F5 -0.00570 0.00501 -0.00091
F6 0.00063 0.00331 -0.00093
F7 0.00042 -0.00034 0.00406
F8 0.00061 -0.00350 -0.00675
F9 0.00287 -0.00214 0.00958
F10 0.00375 0.00340 0.00311
F11 -0.00718 -0.01083 0.00606
F12 -0.19027 -0.00077 -0.13598
F13 0.00147 -0.00077 0.00104
F14 0.00167 -0.01219 -0.00042
F15 -0.00070 0.01112 0.00084
F16 -0.00199 0.00039 -0.00680
F17 -0.00183 -0.00576 0.00788
F18 -0.00313 0.01179 0.00868
F19 0.00159 -0.00055 -0.00320
F20 -0.00382 -0.00070 -0.00074
F21 0.02277 0.00201 -0.00741
F22 0.02851 0.00105 -0.00808
F23 0.00461 -0.00110 0.01046
F24 0.01541 -0.00075 0.00950
F25 -0.00165 -0.00033 0.00133
F26 -0.01431 0.00128 -0.01196
F27 0.00093 -0.00552 0.00139
F28 0.00004 0.00346 -0.00016
F29 -0.00484 0.00307 0.00764
F30 -0.00163 -0.00142 -0.00026
F31 -0.00098 0.00068 0.00196
F32 -0.00104 0.00008 0.00218
F33 0.00569 -0.00584 0.00053
Mg1 0.04323 0.00469 0.04066
Mg2 0.00150 -0.00036 -0.00113
Mg3 0.00329 0.00076 0.00198
In1 0.00617 -0.00429 -0.00418
In2 -0.00344 -0.00111 0.01763
In3 -0.00650 0.00259 0.01522

F12 moved by -0.01500 -0.00003 -0.00001
Sm1 0.01072 -0.00968 0.01026
Sm2 0.00037 -0.00004 0.01027
Sm3 0.00301 0.00727 0.01736
Sc1 0.00307 0.00624 0.00208
Sc2 -0.08967 0.00728 -0.10439
Sc3 0.00181 0.00027 -0.00617
F1 -0.00585 0.00439 -0.00405
F2 -0.00089 0.00301 -0.00226
F3 -0.00068 -0.00276 -0.00666
F4 0.00139 0.00129 0.00044
F5 -0.00477 0.00493 -0.00370
F6 0.00132 0.00319 -0.00355
F7 0.00268 -0.00037 -0.00002
F8 -0.00135 -0.00301 -0.00983
F9 0.00084 -0.00215 0.00566
F10 0.00462 0.00309 0.00034
F11 -0.00600 -0.01057 0.00284
F12 0.18026 0.00062 0.13413
F13 -0.00494 -0.00117 -0.00021
F14 0.00159 0.00420 -0.00015
F15 -0.00269 -0.00660 -0.00047
F16 -0.00495 0.00039 -0.00299
F17 0.00157 0.00251 -0.00720
F18 0.00128 0.00188 -0.00426
F19 0.00177 0.00002 0.00152
F20 0.00095 -0.00070 0.00576
F21 -0.01796 0.00077 0.00650
F22 -0.01952 0.00082 0.00526
F23 0.00339 -0.00108 0.00690
F24 -0.02140 -0.00289 -0.01910
F25 -0.00097 0.00065 -0.00144
F26 -0.01318 0.00143 -0.01489
F27 0.00131 -0.00258 0.00081
F28 0.00037 0.00060 -0.00090
F29 0.00865 0.00313 -0.00370
F30 -0.00381 -0.00144 -0.00434
F31 -0.00232 0.00067 -0.00010
F32 -0.00033 -0.00100 -0.00069
F33 0.00639 -0.00579 -0.00211
Mg1 -0.04158 -0.00406 -0.03395
Mg2 0.00159 -0.00025 0.00512
Mg3 -0.00204 0.00099 -0.00030
In1 0.00499 -0.00464 -0.00231
In2 0.00621 -0.00124 -0.00261
In3 -0.00524 0.00236 0.02712

F12 moved by 0.00025 0.01500 0.00003
Sm1 0.01050 -0.00979 0.00513
Sm2 0.00261 0.00313 0.00510
Sm3 0.00307 0.00677 0.01294
Sc1 0.00337 0.00628 -0.00293
Sc2 -0.00274 0.01219 -0.02783
Sc3 0.00156 -0.00023 -0.00993
F1 -0.00477 0.00428 -0.00185
F2 -0.00011 0.00299 -0.00043
F3 -0.00187 -0.00189 -0.00406
F4 0.00080 0.00114 0.00092
F5 -0.00523 0.00499 -0.00230
F6 0.00097 0.00325 -0.00223
F7 0.00153 -0.00035 0.00205
F8 -0.00045 -0.00283 -0.00848
F9 0.00186 -0.00211 0.00765
F10 0.00423 0.00319 0.00180
F11 -0.00665 -0.01081 0.00453
F12 -0.01007 -0.03127 -0.00547
F13 -0.00161 -0.00226 0.00080
F14 -0.00385 0.00513 -0.00681
F15 0.00364 0.00956 0.00616
F16 -0.00329 0.00195 -0.00513
F17 -0.00101 -0.00075 -0.00734
F18 0.00016 0.01103 0.01267
F19 0.00146 0.00223 -0.00065
F20 -0.00109 0.00338 0.00186
F21 0.00568 0.00226 -0.00150
F22 0.00306 0.00140 -0.00086
F23 0.00400 -0.00114 0.00869
F24 -0.00338 -0.00144 -0.00526
F25 -0.00128 0.00015 -0.00011
F26 -0.01376 0.00136 -0.01340
F27 0.00129 -0.00385 0.00077
F28 0.00003 0.00212 -0.00012
F29 0.00177 0.00116 0.00179
F30 -0.00271 -0.00139 -0.00227
F31 -0.00168 0.00134 0.00088
F32 -0.00072 -0.00049 0.00082
F33 0.00603 -0.00582 -0.00077
Mg1 0.00533 0.01029 0.00662
Mg2 0.00155 -0.00025 0.00196
Mg3 0.00042 -0.00355 0.00072
In1 0.00560 -0.01084 -0.00249
In2 0.00161 -0.01393 0.00719
In3 -0.00586 0.00341 0.02118

F12 moved by -0.00025 -0.01500 -0.00003
Sm1 0.01046 -0.00992 0.00517
Sm2 0.00296 -0.00301 0.00560
Sm3 0.00278 0.00757 0.01268
Sc1 0.00338 0.00632 -0.00289
Sc2 0.00664 -0.01181 -0.02100
Sc3 0.00154 0.00069 -0.00980
F1 -0.00487 0.00456 -0.00176
F2 -0.00011 0.00301 -0.00043
F3 -0.00094 -0.00263 -0.00570
F4 0.00026 0.00054 0.00195
F5 -0.00525 0.00495 -0.00229
F6 0.00097 0.00325 -0.00223
F7 0.00154 -0.00036 0.00203
F8 -0.00027 -0.00368 -0.00806
F9 0.00187 -0.00218 0.00762
F10 0.00413 0.00330 0.00168
F11 -0.00654 -0.01059 0.00441
F12 -0.00218 0.03229 0.00071
F13 -0.00193 0.00031 -0.00004
F14 0.00684 -0.01302 0.00600
F15 -0.00728 -0.00504 -0.00598
F16 -0.00361 -0.00117 -0.00471
F17 0.00083 -0.00252 0.00818
F18 -0.00192 0.00275 -0.00793
F19 0.00192 -0.00278 -0.00106
F20 -0.00185 -0.00484 0.00314
F21 -0.00092 0.00019 0.00049
F22 0.00584 0.00086 -0.00207
F23 0.00400 -0.00104 0.00870
F24 -0.00208 -0.00216 -0.00387
F25 -0.00134 0.00016 0.00003
F26 -0.01374 0.00135 -0.01343
F27 0.00096 -0.00429 0.00143
F28 0.00038 0.00198 -0.00094
F29 0.00186 0.00504 0.00222
F30 -0.00272 -0.00147 -0.00229
F31 -0.00163 0.00001 0.00096
F32 -0.00067 -0.00040 0.00070
F33 0.00604 -0.00581 -0.00078
Mg1 -0.00856 -0.01036 -0.00430
Mg2 0.00154 -0.00036 0.00197
Mg3 0.00082 0.00531 0.00107
In1 0.00551 0.00189 -0.00408
In2 0.00130 0.01157 0.00795
In3 -0.00595 0.00154 0.02098

F12 moved by 0.00139 0.00013 0.01493
Sm1 0.01002 -0.01018 -0.00491
Sm2 0.00603 0.00033 -0.00823
Sm3 0.00283 0.00694 0.00402
Sc1 0.00393 0.00641 -0.01273
Sc2 0.07477 -0.00522 0.05566
Sc3 0.00150 0.00019 -0.01771
F1 -0.00270 0.00443 0.00269
F2 0.00140 0.00298 0.00314
F3 -0.00276 -0.00118 -0.00154
F4 -0.00087 -0.00027 0.00327
F5 -0.00617 0.00507 0.00048
F6 0.00030 0.00339 0.00036
F7 -0.00072 -0.00033 0.00611
F8 0.00147 -0.00376 -0.00550
F9 0.00387 -0.00214 0.01150
F10 0.00333 0.00364 0.00457
F11 -0.00779 -0.01102 0.00770
F12 -0.15639 -0.00094 -0.15892
F13 -0.00072 -0.00048 0.00189
F14 0.00479 -0.01437 -0.00212
F15 0.00247 0.01287 -0.00079
F16 -0.00045 0.00047 -0.01005
F17 0.00233 -0.01171 0.01600
F18 0.00109 0.02066 0.01762
F19 0.00042 -0.00018 -0.00471
F20 -0.00559 -0.00123 -0.00435
F21 0.01005 -0.00072 -0.01168
F22 0.01217 0.00200 -0.01300
F23 0.00515 -0.00111 0.01230
F24 0.00954 -0.00101 0.00902
F25 -0.00193 -0.00050 0.00251
F26 -0.01487 0.00119 -0.01051
F27 0.00041 -0.00622 0.00246
F28 -0.00047 0.00416 0.00090
F29 -0.00009 0.00264 0.01650
F30 -0.00052 -0.00141 0.00186
F31 -0.00045 0.00063 0.00279
F32 -0.00133 0.00027 0.00334
F33 0.00535 -0.00589 0.00183
Mg1 0.03641 0.00394 0.04735
Mg2 0.00136 -0.00042 -0.00415
Mg3 0.00255 0.00065 0.00138
In1 0.00532 -0.00446 -0.00306
In2 -0.00062 -0.00070 0.02772
In3 -0.00438 0.00260 0.00902

F12 moved by -0.00139 -0.00013 -0.01493
Sm1 0.01094 -0.00953 0.01524
Sm2 -0.00043 -0.00023 0.01892
Sm3 0.00302 0.00740 0.02164
Sc1 0.00281 0.00618 0.00694
Sc2 -0.07772 0.00614 -0.10839
Sc3 0.00159 0.00028 -0.00203
F1 -0.00695 0.00441 -0.00630
F2 -0.00163 0.00302 -0.00401
F3 -0.00006 -0.00334 -0.00821
F4 0.00193 0.00194 -0.00043
F5 -0.00430 0.00487 -0.00508
F6 0.00164 0.00311 -0.00483
F7 0.00379 -0.00038 -0.00204
F8 -0.00220 -0.00275 -0.01105
F9 -0.00015 -0.00216 0.00376
F10 0.00504 0.00284 -0.00110
F11 -0.00539 -0.01038 0.00123
F12 0.14676 0.00086 0.15517
F13 -0.00281 -0.00145 -0.00113
F14 -0.00166 0.00643 0.00157
F15 -0.00601 -0.00840 0.00117
F16 -0.00642 0.00031 0.00016
F17 -0.00239 0.00814 -0.01483
F18 -0.00278 -0.00653 -0.01271
F19 0.00295 -0.00035 0.00306
F20 0.00265 -0.00017 0.00926
F21 -0.00544 0.00320 0.01077
F22 -0.00332 0.00023 0.01014
F23 0.00285 -0.00107 0.00506
F24 -0.01531 -0.00261 -0.01850
F25 -0.00069 0.00082 -0.00260
F26 -0.01262 0.00152 -0.01632
F27 0.00184 -0.00187 -0.00024
F28 0.00088 -0.00011 -0.00195
F29 0.00373 0.00358 -0.01297
F30 -0.00490 -0.00145 -0.00643
F31 -0.00284 0.00072 -0.00091
F32 -0.00006 -0.00119 -0.00184
F33 0.00673 -0.00574 -0.00340
Mg1 -0.03534 -0.00344 -0.04243
Mg2 0.00174 -0.00019 0.00811
Mg3 -0.00132 0.00111 0.00027
In1 0.00582 -0.00448 -0.00334
In2 0.00349 -0.00166 -0.01263
In3 -0.00745 0.00236 0.03323

F13 moved by 0.01500 0.00003 0.00001
Sm1 0.00800 -0.01109 -0.00049
Sm2 0.07420 -0.01239 0.08170
Sm3 0.00513 0.00800 0.01403
Sc1 0.00365 0.00651 -0.00667
Sc2 0.00365 -0.00006 -0.02883
Sc3 0.00138 0.00025 -0.01424
F1 0.01049 0.00167 0.01467
F2 0.00104 0.00292 0.00170
F3 0.00066 0.00299 -0.00647
F4 0.00162 -0.00390 -0.00128
F5 -0.00533 0.00556 -0.00174
F6 0.00068 0.00370 -0.00098
F7 0.00051 -0.00035 0.00390
F8 -0.00124 -0.00327 -0.01144
F9 0.00216 -0.00234 0.00843
F10 0.00132 0.00444 0.00059
F11 -0.00948 -0.01319 0.00669
F12 -0.00272 0.00047 -0.00144
F13 -0.17411 0.00477 -0.13461
F14 0.00084 -0.00437 0.00070
F15 -0.00234 0.00264 0.00123
F16 -0.00291 -0.00083 -0.00609
F17 0.01956 0.00599 -0.00584
F18 0.02566 0.00210 -0.00268
F19 0.00238 -0.00034 0.00033
F20 -0.00175 -0.00080 0.00133
F21 -0.00094 -0.00123 0.00538
F22 0.00176 0.00393 0.00267
F23 0.00451 -0.00108 0.01011
F24 -0.00188 -0.00174 -0.00258
F25 -0.00160 0.00016 0.00111
F26 -0.01408 0.00056 -0.01243
F27 0.00078 -0.00423 0.00230
F28 -0.00014 0.00220 0.00064
F29 0.00085 0.00310 0.00388
F30 -0.00171 -0.00143 -0.00039
F31 -0.00089 0.00066 0.00239
F32 -0.00098 -0.00044 0.00191
F33 0.00579 -0.00618 0.00053
Mg1 0.04649 0.00822 0.04436
Mg2 0.00146 -0.00039 -0.00086
Mg3 0.00063 0.00087 -0.00166
In1 -0.00056 -0.00371 0.00656
In2 0.00331 -0.00081 0.00667
In3 -0.00580 0.00248 0.01693

F13 moved by -0.01500 -0.00003 -0.00001
Sm1 0.01290 -0.00865 0.01073
Sm2 -0.06476 0.01159 -0.06613
Sm3 0.00076 0.00639 0.01165
Sc1 0.00310 0.00609 0.00081
Sc2 -0.00071 0.00062 -0.02097
Sc3 0.00171 0.00022 -0.00555
F1 -0.01981 0.00712 -0.01798
F2 -0.00125 0.00308 -0.00253
F3 -0.00347 -0.00742 -0.00328
F4 -0.00063 0.00554 0.00409
F5 -0.00515 0.00439 -0.00285
F6 0.00126 0.00281 -0.00346
F7 0.00255 -0.00036 0.00020
F8 0.00053 -0.00324 -0.00513
F9 0.00157 -0.00196 0.00685
F10 0.00702 0.00204 0.00276
F11 -0.00377 -0.00825 0.00227
F12 -0.00913 0.00026 -0.00293
F13 0.17088 -0.00496 0.13458
F14 0.00228 -0.00368 -0.00131
F15 -0.00117 0.00197 -0.00087
F16 -0.00392 0.00160 -0.00379
F17 -0.01999 -0.00963 0.00656
F18 -0.02779 0.01204 0.00715
F19 0.00101 -0.00020 -0.00200
F20 -0.00122 -0.00061 0.00359
F21 0.00568 0.00367 -0.00621
F22 0.00716 -0.00165 -0.00544
F23 0.00350 -0.00110 0.00729
F24 -0.00372 -0.00187 -0.00668
F25 -0.00103 0.00015 -0.00117
F26 -0.01342 0.00214 -0.01439
F27 0.00147 -0.00390 -0.00008
F28 0.00055 0.00188 -0.00168
F29 0.00278 0.00310 0.00008
F30 -0.00370 -0.00143 -0.00415
F31 -0.00240 0.00069 -0.00051
F32 -0.00041 -0.00047 -0.00038
F33 0.00629 -0.00546 -0.00207
Mg1 -0.05299 -0.00889 -0.04587
Mg2 0.00163 -0.00022 0.00476
Mg3 0.00062 0.00088 0.00335
In1 0.01164 -0.00527 -0.01298
In2 -0.00042 -0.00154 0.00843
In3 -0.00600 0.00248 0.02523

F13 moved by 0.00025 0.01500 0.00003
Sm1 0.01113 -0.00849 0.00565
Sm2 -0.01182 0.00873 -0.00728
Sm3 0.00231 0.00267 0.01272
Sc1 0.00340 0.00613 -0.00265
Sc2 0.00123 0.00419 -0.02532
Sc3 0.00156 0.00017 -0.00954
F1 -0.00630 0.00596 -0.00398
F2 -0.00018 0.00298 -0.00061
F3 -0.00074 -0.00233 -0.00322
F4 -0.00199 0.00620 -0.00144
F5 -0.00529 0.00518 -0.00206
F6 0.00099 0.00318 -0.00232
F7 0.00161 -0.00035 0.00191
F8 -0.00053 -0.00137 -0.00824
F9 0.00183 -0.00194 0.00760
F10 0.00465 0.00277 0.00684
F11 -0.00659 -0.01073 0.00329
F12 -0.00565 -0.00092 -0.00166
F13 0.00028 -0.02661 0.00333
F14 0.00200 -0.00391 -0.00083
F15 -0.00222 0.00269 0.00060
F16 -0.00493 0.00629 -0.00650
F17 0.00806 0.00241 -0.00019
F18 -0.00580 0.00726 0.00323
F19 0.00164 0.00041 -0.00105
F20 -0.00125 0.00141 0.00258
F21 0.00215 0.00122 -0.00968
F22 0.00454 0.00469 0.00776
F23 0.00397 -0.00110 0.00860
F24 -0.00281 -0.00215 -0.00470
F25 -0.00129 0.00014 -0.00012
F26 -0.01369 0.00153 -0.01357
F27 0.00116 -0.00406 0.00097
F28 0.00021 0.00207 -0.00059
F29 0.00185 0.00305 0.00192
F30 -0.00278 -0.00141 -0.00241
F31 -0.00171 0.00074 0.00081
F32 -0.00067 -0.00045 0.00068
F33 0.00600 -0.00582 -0.00088
Mg1 0.01057 0.01204 0.01166
Mg2 0.00155 -0.00027 0.00217
Mg3 0.00067 0.00049 0.00114
In1 0.00785 -0.01712 -0.00580
In2 0.00092 -0.00812 0.00983
In3 -0.00591 0.00257 0.02135

F13 moved by -0.00025 -0.01500 -0.00003
Sm1 0.00985 -0.01120 0.00471
Sm2 0.01668 -0.00824 0.01737
Sm3 0.00354 0.01166 0.01283
Sc1 0.00334 0.00647 -0.00314
Sc2 0.00162 -0.00364 -0.02439
Sc3 0.00153 0.00029 -0.01017
F1 -0.00347 0.00291 0.00020
F2 -0.00006 0.00303 -0.00027
F3 -0.00206 -0.00222 -0.00651
F4 0.00313 -0.00459 0.00438
F5 -0.00519 0.00475 -0.00253
F6 0.00095 0.00332 -0.00215
F7 0.00147 -0.00036 0.00216
F8 -0.00020 -0.00513 -0.00829
F9 0.00190 -0.00234 0.00768
F10 0.00371 0.00367 -0.00334
F11 -0.00658 -0.01064 0.00563
F12 -0.00615 0.00165 -0.00265
F13 -0.00333 0.02408 -0.00211
F14 0.00113 -0.00414 0.00021
F15 -0.00128 0.00192 -0.00026
F16 -0.00202 -0.00540 -0.00340
F17 -0.00842 -0.00569 0.00100
F18 0.00399 0.00642 0.00133
F19 0.00173 -0.00095 -0.00064
F20 -0.00167 -0.00282 0.00238
F21 0.00253 0.00121 0.00867
F22 0.00434 -0.00250 -0.01081
F23 0.00403 -0.00108 0.00877
F24 -0.00281 -0.00146 -0.00459
F25 -0.00133 0.00017 0.00003
F26 -0.01380 0.00119 -0.01326
F27 0.00109 -0.00406 0.00123
F28 0.00020 0.00201 -0.00047
F29 0.00181 0.00315 0.00200
F30 -0.00265 -0.00144 -0.00217
F31 -0.00160 0.00061 0.00104
F32 -0.00071 -0.00046 0.00083
F33 0.00608 -0.00581 -0.00069
Mg1 -0.01278 -0.01157 -0.00854
Mg2 0.00154 -0.00034 0.00178
Mg3 0.00058 0.00127 0.00060
In1 0.00330 0.00816 -0.00074
In2 0.00194 0.00577 0.00538
In3 -0.00590 0.00238 0.02089

F13 moved by 0.00139 0.00013 0.01493
Sm1 0.00878 -0.01002 -0.00795
Sm2 0.08066 -0.01245 0.08665
Sm3 0.00339 0.00513 0.01204
Sc1 0.00424 0.00641 -0.01218
Sc2 0.00575 -0.00110 -0.03912
Sc3 0.00115 0.00026 -0.01986
F1 0.00646 0.00199 0.01589
F2 0.00193 0.00289 0.00380
F3 0.00104 0.00365 -0.00788
F4 0.00230 -0.00458 -0.00368
F5 -0.00599 0.00624 0.00036
F6 0.00024 0.00391 0.00051
F7 -0.00084 -0.00034 0.00637
F8 -0.00205 -0.00347 -0.01285
F9 0.00310 -0.00237 0.01009
F10 0.00357 0.00915 0.01179
F11 -0.00827 -0.01369 0.00795
F12 -0.00498 0.00077 -0.00062
F13 -0.15211 0.00526 -0.16430
F14 0.00000 -0.00527 0.00182
F15 -0.00300 0.00343 0.00230
F16 -0.00018 -0.00109 -0.01124
F17 0.00757 -0.00178 -0.01178
F18 0.00691 0.00628 -0.00940
F19 0.00324 -0.00049 0.00138
F20 -0.00430 -0.00088 -0.00262
F21 0.00269 -0.00888 0.01916
F22 0.00444 0.01209 0.01080
F23 0.00516 -0.00109 0.01190
F24 -0.00064 -0.00160 0.00021
F25 -0.00196 0.00010 0.00255
F26 -0.01468 0.00027 -0.01102
F27 0.00033 -0.00452 0.00379
F28 -0.00058 0.00249 0.00208
F29 -0.00046 0.00310 0.00652
F30 -0.00037 -0.00139 0.00216
F31 0.00008 0.00062 0.00424
F32 -0.00135 -0.00036 0.00334
F33 0.00530 -0.00643 0.00207
Mg1 0.04139 0.00760 0.05621
Mg2 0.00141 -0.00045 -0.00431
Mg3 0.00074 0.00093 -0.00463
In1 0.00156 -0.00330 0.01702
In2 0.00399 0.00051 0.00892
In3 -0.00565 0.00247 0.01153

F13 moved by -0.00139 -0.00013 -0.01493
Sm1 0.01215 -0.00968 0.01823
Sm2 -0.06985 0.01159 -0.07267
Sm3 0.00247 0.00920 0.01371
Sc1 0.00251 0.00618 0.00638
Sc2 -0.00295 0.00169 -0.01058
Sc3 0.00194 0.00020 0.00012
F1 -0.01598 0.00683 -0.01924
F2 -0.00215 0.00311 -0.00465
F3 -0.00383 -0.00809 -0.00194
F4 -0.00125 0.00622 0.00644
F5 -0.00449 0.00371 -0.00495
F6 0.00170 0.00261 -0.00497
F7 0.00392 -0.00037 -0.00229
F8 0.00130 -0.00304 -0.00376
F9 0.00062 -0.00192 0.00516
F10 0.00477 -0.00252 -0.00809
F11 -0.00493 -0.00775 0.00099
F12 -0.00683 -0.00004 -0.00367
F13 0.14773 -0.00566 0.16525
F14 0.00315 -0.00276 -0.00244
F15 -0.00050 0.00117 -0.00194
F16 -0.00671 0.00184 0.00147
F17 -0.00760 -0.00146 0.01250
F18 -0.00862 0.00742 0.01393
F19 0.00013 -0.00005 -0.00306
F20 0.00140 -0.00054 0.00764
F21 0.00192 0.01171 -0.02074
F22 0.00441 -0.01018 -0.01395
F23 0.00285 -0.00109 0.00548
F24 -0.00497 -0.00201 -0.00949
F25 -0.00067 0.00021 -0.00263
F26 -0.01281 0.00243 -0.01582
F27 0.00192 -0.00360 -0.00159
F28 0.00100 0.00159 -0.00313
F29 0.00411 0.00310 -0.00258
F30 -0.00505 -0.00146 -0.00672
F31 -0.00338 0.00073 -0.00237
F32 -0.00004 -0.00055 -0.00182
F33 0.00677 -0.00521 -0.00363
Mg1 -0.04854 -0.00824 -0.05647
Mg2 0.00168 -0.00016 0.00824
Mg3 0.00051 0.00082 0.00634
In1 0.00954 -0.00560 -0.02344
In2 -0.00116 -0.00288 0.00606
In3 -0.00615 0.00248 0.03068

F14 moved by 0.01500 0.00003 0.00001
Sm1 0.01052 -0.00980 0.00691
Sm2 0.00326 -0.00012 0.00705
Sm3 0.00302 0.00720 0.01453
Sc1 0.00335 0.00625 -0.00104
Sc2 0.02264 0.00989 -0.03414
Sc3 -0.00003 -0.00064 -0.00842
F1 -0.00519 0.00443 -0.00257
F2 -0.00036 0.00299 -0.00102
F3 -0.00128 -0.00234 -0.00531
F4 0.00058 0.00089 0.00105
F5 -0.00506 0.00495 -0.00281
F6 0.00108 0.00321 -0.00269
F7 0.00200 -0.00035 0.00128
F8 -0.00062 -0.00328 -0.00893
F9 0.00149 -0.00214 0.00692
F10 0.00430 0.00320 0.00120
F11 -0.00641 -0.01068 0.00392
F12 -0.00592 -0.00498 0.00110
F13 -0.00248 -0.00052 -0.00112
F14 -0.09017 -0.02040 0.05575
F15 -0.00807 0.00417 0.00348
F16 -0.00253 -0.00020 -0.00618
F17 0.00022 -0.00180 0.00031
F18 -0.00041 0.00702 0.00209
F19 0.02236 0.00310 0.00511
F20 -0.00532 0.00024 0.00284
F21 0.02740 0.02055 -0.02459
F22 0.00431 0.00231 -0.00077
F23 0.00374 -0.00120 0.00804
F24 0.00028 0.00058 -0.00118
F25 -0.00090 -0.00019 -0.00048
F26 -0.01354 0.00139 -0.01394
F27 0.00493 -0.00438 -0.00297
F28 0.00107 0.00288 -0.00098
F29 -0.00022 -0.00566 -0.00098
F30 -0.00317 -0.00134 -0.00322
F31 -0.00380 -0.00023 0.00333
F32 -0.00055 -0.00026 0.00063
F33 0.00615 -0.00578 -0.00123
Mg1 -0.00524 -0.00206 0.00268
Mg2 0.00166 -0.00020 0.00290
Mg3 0.01484 0.00955 -0.01133
In1 0.00467 -0.00439 -0.00223
In2 0.02634 -0.01607 -0.01427
In3 -0.00890 0.00422 0.02129

F14 moved by -0.01500 -0.00003 -0.00001
Sm1 0.01043 -0.00991 0.00341
Sm2 0.00230 0.00024 0.00364
Sm3 0.00283 0.00714 0.01111
Sc1 0.00340 0.00634 -0.00476
Sc2 -0.01970 -0.00942 -0.01548
Sc3 0.00307 0.00109 -0.01130
F1 -0.00445 0.00441 -0.00104
F2 0.00013 0.00301 0.00015
F3 -0.00153 -0.00218 -0.00445
F4 0.00049 0.00078 0.00180
F5 -0.00541 0.00499 -0.00178
F6 0.00086 0.00330 -0.00177
F7 0.00108 -0.00035 0.00279
F8 -0.00011 -0.00323 -0.00762
F9 0.00224 -0.00215 0.00834
F10 0.00406 0.00328 0.00227
F11 -0.00678 -0.01072 0.00501
F12 -0.00598 0.00569 -0.00543
F13 -0.00104 -0.00143 0.00192
F14 0.09422 0.01080 -0.05772
F15 0.00458 0.00027 -0.00315
F16 -0.00437 0.00100 -0.00365
F17 -0.00041 -0.00152 0.00046
F18 -0.00138 0.00676 0.00247
F19 -0.01884 -0.00339 -0.00679
F20 0.00237 -0.00169 0.00208
F21 -0.02331 -0.01866 0.02446
F22 0.00462 -0.00012 -0.00216
F23 0.00425 -0.00098 0.00934
F24 -0.00588 -0.00424 -0.00809
F25 -0.00172 0.00050 0.00040
F26 -0.01395 0.00132 -0.01289
F27 -0.00262 -0.00375 0.00506
F28 -0.00065 0.00122 -0.00009
F29 0.00374 0.01187 0.00494
F30 -0.00226 -0.00151 -0.00135
F31 0.00056 0.00154 -0.00139
F32 -0.00083 -0.00065 0.00089
F33 0.00593 -0.00585 -0.00033
Mg1 0.00261 0.00222 0.00004
Mg2 0.00143 -0.00041 0.00105
Mg3 -0.01314 -0.00692 0.01224
In1 0.00647 -0.00456 -0.00427
In2 -0.02440 0.01507 0.03070
In3 -0.00289 0.00077 0.02094

F14 moved by 0.00025 0.01500 0.00003
Sm1 0.01047 -0.00989 0.00459
Sm2 0.00308 -0.00031 0.00632
Sm3 0.00293 0.00730 0.01207
Sc1 0.00334 0.00633 -0.00287
Sc2 0.00643 0.01162 -0.02859
Sc3 0.00475 0.00069 -0.00668
F1 -0.00483 0.00447 -0.00179
F2 -0.00004 0.00303 -0.00013
F3 -0.00146 -0.00260 -0.00471
F4 0.00028 0.00145 0.00221
F5 -0.00528 0.00486 -0.00218
F6 0.00094 0.00306 -0.00200
F7 0.00162 -0.00037 0.00160
F8 -0.00022 -0.00319 -0.00787
F9 0.00194 -0.00215 0.00777
F10 0.00415 0.00310 0.00175
F11 -0.00662 -0.01054 0.00459
F12 -0.01396 0.00944 -0.01170
F13 -0.00211 -0.00083 -0.00086
F14 -0.01464 -0.15878 0.01426
F15 -0.00441 0.05717 0.00007
F16 -0.00400 -0.00024 -0.00365
F17 0.00016 0.00005 -0.00040
F18 -0.00062 0.00491 0.00127
F19 0.00270 0.00166 -0.00165
F20 0.00399 0.00158 0.01411
F21 0.01776 -0.00449 -0.01413
F22 0.00639 0.00855 -0.00393
F23 0.00434 -0.00109 0.01015
F24 0.00272 0.00145 0.00087
F25 -0.00146 -0.00103 0.00043
F26 -0.01379 0.00145 -0.01330
F27 0.00124 -0.00770 0.00057
F28 0.00065 0.00563 -0.00164
F29 -0.00773 0.02014 0.01836
F30 -0.00310 -0.00150 -0.00274
F31 -0.00602 0.00210 -0.00975
F32 -0.00086 0.00091 0.00113
F33 0.00601 -0.00559 -0.00057
Mg1 0.00045 -0.00106 0.00626
Mg2 0.00123 -0.00042 0.00104
Mg3 0.01380 0.02833 -0.01109
In1 0.00412 -0.00394 -0.00721
In2 -0.01107 0.02471 0.01662
In3 -0.00325 0.00174 0.01337

F14 moved by -0.00025 -0.01500 -0.00003
Sm1 0.01048 -0.00981 0.00573
Sm2 0.00248 0.00041 0.00435
Sm3 0.00292 0.00704 0.01356
Sc1 0.00341 0.00627 -0.00295
Sc2 -0.00472 -0.01602 -0.02050
Sc3 -0.00171 -0.00018 -0.01313
F1 -0.00481 0.00437 -0.00182
F2 -0.00019 0.00298 -0.00074
F3 -0.00135 -0.00192 -0.00505
F4 0.00079 0.00022 0.00064
F5 -0.00519 0.00507 -0.00241
F6 0.00100 0.00345 -0.00247
F7 0.00145 -0.00034 0.00249
F8 -0.00051 -0.00332 -0.00868
F9 0.00178 -0.00215 0.00749
F10 0.00422 0.00339 0.00172
F11 -0.00656 -0.01086 0.00434
F12 0.00247 -0.00883 0.00771
F13 -0.00141 -0.00110 0.00165
F14 0.01879 0.15214 -0.01501
F15 0.00092 -0.05144 0.00015
F16 -0.00288 0.00100 -0.00622
F17 -0.00036 -0.00338 0.00120
F18 -0.00116 0.00889 0.00329
F19 0.00064 -0.00231 -0.00008
F20 -0.00690 -0.00307 -0.00913
F21 -0.01308 0.00744 0.01317
F22 0.00236 -0.00648 0.00118
F23 0.00365 -0.00109 0.00720
F24 -0.00852 -0.00505 -0.01035
F25 -0.00116 0.00138 -0.00051
F26 -0.01371 0.00126 -0.01353
F27 0.00095 -0.00037 0.00172
F28 -0.00023 -0.00162 0.00057
F29 0.01174 -0.01435 -0.01506
F30 -0.00232 -0.00135 -0.00181
F31 0.00278 -0.00086 0.01167
F32 -0.00052 -0.00184 0.00037
F33 0.00606 -0.00604 -0.00100
Mg1 -0.00317 0.00110 -0.00358
Mg2 0.00187 -0.00019 0.00291
Mg3 -0.01108 -0.02494 0.01104
In1 0.00702 -0.00499 0.00074
In2 0.01237 -0.02564 0.00014
In3 -0.00860 0.00313 0.02900

F14 moved by 0.00139 0.00013 0.01493
Sm1 0.01028 -0.01007 -0.00154
Sm2 0.00280 0.00037 -0.00107
Sm3 0.00277 0.00717 0.00592
Sc1 0.00385 0.00642 -0.01037
Sc2 -0.00168 -0.00411 0.00642
Sc3 -0.00313 0.00200 -0.01824
F1 -0.00347 0.00443 0.00099
F2 0.00090 0.00301 0.00187
F3 -0.00206 -0.00215 -0.00283
F4 -0.00023 0.00117 0.00380
F5 -0.00593 0.00505 -0.00028
F6 0.00049 0.00351 -0.00051
F7 -0.00020 -0.00035 0.00555
F8 0.00079 -0.00325 -0.00588
F9 0.00335 -0.00214 0.01049
F10 0.00366 0.00331 0.00365
F11 -0.00736 -0.01068 0.00666
F12 -0.00609 -0.00648 -0.00374
F13 -0.00084 -0.00147 0.00227
F14 0.04962 0.00605 -0.09922
F15 0.00079 0.00048 -0.00928
F16 -0.00423 0.00098 -0.00371
F17 -0.00023 -0.00085 0.00170
F18 -0.00120 0.00599 0.00397
F19 -0.00215 0.00000 -0.00909
F20 0.00408 0.00597 0.01502
F21 -0.02035 -0.01455 0.00823
F22 0.00561 0.00118 -0.00420
F23 0.00443 -0.00086 0.01014
F24 -0.00421 0.00059 -0.00969
F25 -0.00142 0.00117 0.00147
F26 -0.01456 0.00121 -0.01133
F27 -0.00205 -0.00356 0.00366
F28 -0.00040 0.00110 -0.00090
F29 -0.00072 0.01704 0.00268
F30 -0.00065 -0.00152 0.00124
F31 0.00572 -0.00840 0.01713
F32 -0.00062 -0.00139 0.00177
F33 0.00556 -0.00604 0.00092
Mg1 -0.00107 0.00262 -0.00022
Mg2 0.00160 -0.00056 -0.00170
Mg3 -0.00749 -0.00956 0.02723
In1 0.00410 -0.00477 -0.01121
In2 -0.01368 0.01179 0.04161
In3 -0.00435 0.00014 0.02061

F14 moved by -0.00139 -0.00013 -0.01493
Sm1 0.01067 -0.00964 0.01187
Sm2 0.00276 -0.00026 0.01179
Sm3 0.00308 0.00717 0.01973
Sc1 0.00289 0.00618 0.00459
Sc2 0.00458 0.00493 -0.05621
Sc3 0.00629 -0.00155 -0.00145
F1 -0.00617 0.00441 -0.00461
F2 -0.00113 0.00299 -0.00274
F3 -0.00075 -0.00237 -0.00693
F4 0.00129 0.00050 -0.00095
F5 -0.00455 0.00489 -0.00431
F6 0.00145 0.00299 -0.00395
F7 0.00328 -0.00035 -0.00149
F8 -0.00152 -0.00326 -0.01067
F9 0.00037 -0.00215 0.00477
F10 0.00471 0.00318 -0.00018
F11 -0.00582 -0.01071 0.00226
F12 -0.00572 0.00710 -0.00063
F13 -0.00269 -0.00048 -0.00151
F14 -0.04600 -0.01621 0.09893
F15 -0.00428 0.00397 0.00964
F16 -0.00267 -0.00020 -0.00615
F17 0.00005 -0.00244 -0.00093
F18 -0.00058 0.00777 0.00058
F19 0.00548 -0.00057 0.00740
F20 -0.00689 -0.00716 -0.00973
F21 0.02458 0.01680 -0.00922
F22 0.00330 0.00101 0.00124
F23 0.00357 -0.00132 0.00724
F24 -0.00138 -0.00422 0.00047
F25 -0.00121 -0.00087 -0.00155
F26 -0.01293 0.00150 -0.01551
F27 0.00436 -0.00457 -0.00148
F28 0.00081 0.00299 -0.00014
F29 0.00444 -0.01109 0.00128
F30 -0.00478 -0.00133 -0.00583
F31 -0.00920 0.01007 -0.01576
F32 -0.00077 0.00051 -0.00025
F33 0.00652 -0.00558 -0.00249
Mg1 -0.00160 -0.00249 0.00301
Mg2 0.00149 -0.00005 0.00564
Mg3 0.00963 0.01238 -0.02617
In1 0.00700 -0.00417 0.00467
In2 0.01548 -0.01311 -0.02581
In3 -0.00745 0.00483 0.02155

F15 moved by 0.01500 0.00003 0.00001
Sm1 0.01052 -0.00981 0.00688
Sm2 0.00320 0.00012 0.00702
Sm3 0.00302 0.00717 0.01451
Sc1 0.00335 0.00631 -0.00107
Sc2 0.02106 -0.00778 -0.03420
Sc3 0.00007 0.00108 -0.00863
F1 -0.00518 0.00442 -0.00254
F2 -0.00036 0.00302 -0.00101
F3 -0.00130 -0.00232 -0.00527
F4 0.00058 0.00093 0.00098
F5 -0.00507 0.00495 -0.00280
F6 0.00107 0.00322 -0.00267
F7 0.00197 -0.00036 0.00130
F8 -0.00062 -0.00325 -0.00891
F9 0.00149 -0.00215 0.00693
F10 0.00431 0.00320 0.00122
F11 -0.00641 -0.01069 0.00392
F12 -0.00494 0.00584 0.00198
F13 -0.00234 -0.00142 -0.00080
F14 -0.00475 -0.00641 0.00283
F15 -0.08957 0.02134 0.05457
F16 -0.00274 0.00089 -0.00590
F17 0.00044 -0.00182 0.00004
F18 -0.00061 0.00711 0.00235
F19 0.02618 -0.00265 0.00573
F20 -0.00512 -0.00174 0.00300
F21 0.00195 0.00052 0.00055
F22 0.02009 -0.01522 -0.02381
F23 0.00376 -0.00096 0.00801
F24 0.00155 -0.00682 -0.00021
F25 -0.00121 -0.00005 -0.00016
F26 -0.01355 0.00139 -0.01394
F27 0.00216 -0.00497 0.00075
F28 0.00408 0.00224 -0.00428
F29 0.00145 0.01288 -0.00147
F30 -0.00314 -0.00155 -0.00319
F31 -0.00390 0.00163 0.00301
F32 -0.00029 -0.00009 0.00045
F33 0.00615 -0.00578 -0.00124
Mg1 -0.00511 0.00223 0.00203
Mg2 0.00170 -0.00037 0.00289
Mg3 0.01779 -0.01231 -0.01430
In1 0.00481 -0.00466 -0.00215
In2 0.02314 0.01177 -0.01329
In3 -0.00966 0.00093 0.02092

F15 moved by -0.01500 -0.00003 -0.00001
Sm1 0.01043 -0.00989 0.00344
Sm2 0.00236 -0.00001 0.00368
Sm3 0.00284 0.00717 0.01113
Sc1 0.00339 0.00629 -0.00472
Sc2 -0.01809 0.00816 -0.01549
Sc3 0.00296 -0.00060 -0.01108
F1 -0.00446 0.00442 -0.00107
F2 0.00012 0.00299 0.00013
F3 -0.00151 -0.00220 -0.00450
F4 0.00048 0.00075 0.00187
F5 -0.00541 0.00499 -0.00179
F6 0.00087 0.00329 -0.00180
F7 0.00111 -0.00034 0.00277
F8 -0.00011 -0.00326 -0.00764
F9 0.00223 -0.00215 0.00833
F10 0.00406 0.00328 0.00225
F11 -0.00677 -0.01071 0.00500
F12 -0.00694 -0.00506 -0.00630
F13 -0.00118 -0.00052 0.00159
F14 0.00788 -0.00150 -0.00346
F15 0.08622 -0.01478 -0.05500
F16 -0.00416 -0.00012 -0.00392
F17 -0.00063 -0.00150 0.00074
F18 -0.00118 0.00667 0.00221
F19 -0.02268 0.00184 -0.00737
F20 0.00216 0.00034 0.00192
F21 0.00280 0.00196 -0.00155
F22 -0.01142 0.01781 0.02153
F23 0.00424 -0.00122 0.00937
F24 -0.00716 0.00332 -0.00910
F25 -0.00141 0.00037 0.00008
F26 -0.01395 0.00132 -0.01290
F27 0.00009 -0.00317 0.00144
F28 -0.00361 0.00185 0.00313
F29 0.00208 -0.00662 0.00540
F30 -0.00228 -0.00131 -0.00138
F31 0.00065 -0.00024 -0.00107
F32 -0.00108 -0.00082 0.00106
F33 0.00593 -0.00585 -0.00032
Mg1 0.00247 -0.00213 0.00071
Mg2 0.00139 -0.00024 0.00106
Mg3 -0.01593 0.01291 0.01506
In1 0.00634 -0.00428 -0.00434
In2 -0.02098 -0.01523 0.02958
In3 -0.00213 0.00400 0.02131

F15 moved by 0.00025 0.01500 0.00003
Sm1 0.01049 -0.00983 0.00564
Sm2 0.00251 0.00009 0.00435
Sm3 0.00291 0.00709 0.01341
Sc1 0.00342 0.00630 -0.00313
Sc2 -0.00436 0.02491 -0.01994
Sc3 -0.00235 0.00074 -0.01373
F1 -0.00480 0.00439 -0.00179
F2 -0.00018 0.00300 -0.00072
F3 -0.00134 -0.00196 -0.00507
F4 0.00075 0.00022 0.00081
F5 -0.00521 0.00508 -0.00237
F6 0.00099 0.00348 -0.00244
F7 0.00141 -0.00038 0.00262
F8 -0.00049 -0.00335 -0.00862
F9 0.00181 -0.00215 0.00755
F10 0.00420 0.00339 0.00174
F11 -0.00657 -0.01084 0.00437
F12 0.00311 0.00763 0.00786
F13 -0.00143 -0.00061 0.00148
F14 0.00337 0.04965 -0.00266
F15 0.01549 -0.16296 -0.01694
F16 -0.00296 0.00023 -0.00626
F17 -0.00048 -0.00316 0.00140
F18 -0.00109 0.00894 0.00308
F19 0.00268 0.00081 -0.00009
F20 -0.00673 0.00001 -0.00829
F21 -0.00036 0.00960 0.00268
F22 -0.00789 -0.00508 0.01242
F23 0.00364 -0.00102 0.00719
F24 -0.01126 0.00331 -0.01206
F25 -0.00104 0.00165 -0.00044
F26 -0.01372 0.00125 -0.01349
F27 0.00072 0.00003 0.00219
F28 -0.00008 -0.00176 0.00012
F29 0.01281 0.02012 -0.01357
F30 -0.00224 -0.00139 -0.00170
F31 0.00320 0.00408 0.01322
F32 -0.00055 -0.00195 0.00018
F33 0.00606 -0.00606 -0.00099
Mg1 -0.00292 -0.00159 -0.00314
Mg2 0.00186 -0.00034 0.00293
Mg3 -0.01360 0.02832 0.01156
In1 0.00689 -0.00424 0.00042
In2 0.01134 0.02237 0.00043
In3 -0.00801 0.00200 0.02984

F15 moved by -0.00025 -0.01500 -0.00003
Sm1 0.01047 -0.00987 0.00467
Sm2 0.00304 0.00003 0.00631
Sm3 0.00294 0.00724 0.01223
Sc1 0.00332 0.00629 -0.00269
Sc2 0.00641 -0.01882 -0.02875
Sc3 0.00539 -0.00034 -0.00608
F1 -0.00483 0.00446 -0.00181
F2 -0.00005 0.00300 -0.00014
F3 -0.00147 -0.00256 -0.00469
F4 0.00031 0.00145 0.00204
F5 -0.00527 0.00486 -0.00222
F6 0.00095 0.00304 -0.00202
F7 0.00167 -0.00033 0.00147
F8 -0.00024 -0.00316 -0.00793
F9 0.00191 -0.00214 0.00772
F10 0.00416 0.00311 0.00174
F11 -0.00661 -0.01056 0.00456
F12 -0.01460 -0.00685 -0.01187
F13 -0.00209 -0.00135 -0.00068
F14 -0.00012 -0.05881 0.00204
F15 -0.01866 0.16563 0.01663
F16 -0.00393 0.00057 -0.00361
F17 0.00029 -0.00018 -0.00061
F18 -0.00070 0.00487 0.00151
F19 0.00062 -0.00120 -0.00165
F20 0.00381 -0.00135 0.01322
F21 0.00488 -0.00695 -0.00349
F22 0.01677 0.00685 -0.01533
F23 0.00436 -0.00117 0.01016
F24 0.00538 -0.00689 0.00254
F25 -0.00157 -0.00132 0.00034
F26 -0.01377 0.00145 -0.01334
F27 0.00154 -0.00807 0.00000
F28 0.00043 0.00579 -0.00109
F29 -0.00874 -0.01350 0.01690
F30 -0.00317 -0.00145 -0.00285
F31 -0.00646 -0.00264 -0.01138
F32 -0.00083 0.00101 0.00134
F33 0.00601 -0.00557 -0.00057
Mg1 0.00020 0.00179 0.00581
Mg2 0.00123 -0.00026 0.00102
Mg3 0.01655 -0.02830 -0.01155
In1 0.00425 -0.00472 -0.00689
In2 -0.00991 -0.02612 0.01646
In3 -0.00384 0.00305 0.01255

F15 moved by 0.00139 0.00013 0.01493
Sm1 0.01027 -0.01004 -0.00163
Sm2 0.00276 -0.00008 -0.00119
Sm3 0.00277 0.00721 0.00583
Sc1 0.00385 0.00631 -0.01043
Sc2 -0.00196 0.00961 0.00736
Sc3 -0.00312 -0.00151 -0.01819
F1 -0.00345 0.00445 0.00104
F2 0.00092 0.00294 0.00193
F3 -0.00204 -0.00219 -0.00286
F4 -0.00023 0.00111 0.00385
F5 -0.00594 0.00505 -0.00027
F6 0.00050 0.00351 -0.00052
F7 -0.00021 -0.00032 0.00554
F8 0.00080 -0.00330 -0.00588
F9 0.00337 -0.00214 0.01052
F10 0.00364 0.00332 0.00367
F11 -0.00737 -0.01067 0.00669
F12 -0.00509 0.00702 -0.00280
F13 -0.00078 -0.00060 0.00230
F14 0.00431 -0.00380 -0.00981
F15 0.04528 -0.01374 -0.10568
F16 -0.00398 -0.00027 -0.00395
F17 -0.00060 -0.00099 0.00214
F18 -0.00103 0.00584 0.00363
F19 -0.00243 -0.00043 -0.00986
F20 0.00447 -0.00615 0.01587
F21 0.00336 0.00156 -0.00302
F22 -0.01728 0.01822 0.01399
F23 0.00439 -0.00130 0.01005
F24 -0.00307 -0.00611 -0.00967
F25 -0.00118 0.00099 0.00105
F26 -0.01457 0.00122 -0.01130
F27 0.00065 -0.00306 0.00057
F28 -0.00325 0.00156 0.00202
F29 -0.00034 -0.00914 0.00035
F30 -0.00070 -0.00120 0.00121
F31 0.00509 0.01064 0.01569
F32 -0.00078 -0.00150 0.00230
F33 0.00554 -0.00605 0.00098
Mg1 -0.00046 -0.00271 -0.00011
Mg2 0.00163 -0.00011 -0.00181
Mg3 -0.00841 0.01181 0.02623
In1 0.00408 -0.00414 -0.01099
In2 -0.01443 -0.01577 0.04435
In3 -0.00499 0.00494 0.02083

F15 moved by -0.00139 -0.00013 -0.01493
Sm1 0.01069 -0.00967 0.01197
Sm2 0.00280 0.00019 0.01190
Sm3 0.00308 0.00713 0.01982
Sc1 0.00289 0.00628 0.00465
Sc2 0.00479 -0.00920 -0.05720
Sc3 0.00628 0.00199 -0.00151
F1 -0.00619 0.00440 -0.00466
F2 -0.00116 0.00306 -0.00280
F3 -0.00077 -0.00233 -0.00690
F4 0.00129 0.00057 -0.00100
F5 -0.00454 0.00489 -0.00433
F6 0.00144 0.00300 -0.00394
F7 0.00329 -0.00039 -0.00148
F8 -0.00153 -0.00321 -0.01068
F9 0.00036 -0.00216 0.00474
F10 0.00473 0.00316 -0.00021
F11 -0.00582 -0.01072 0.00224
F12 -0.00670 -0.00618 -0.00154
F13 -0.00275 -0.00134 -0.00154
F14 -0.00116 -0.00408 0.00917
F15 -0.04794 0.02032 0.10553
F16 -0.00291 0.00104 -0.00592
F17 0.00041 -0.00231 -0.00137
F18 -0.00075 0.00791 0.00092
F19 0.00576 -0.00007 0.00816
F20 -0.00726 0.00454 -0.01053
F21 0.00138 0.00095 0.00200
F22 0.02554 -0.01564 -0.01660
F23 0.00361 -0.00088 0.00734
F24 -0.00252 0.00252 0.00047
F25 -0.00145 -0.00070 -0.00113
F26 -0.01292 0.00149 -0.01553
F27 0.00159 -0.00508 0.00165
F28 0.00372 0.00252 -0.00311
F29 0.00404 0.01551 0.00366
F30 -0.00474 -0.00165 -0.00579
F31 -0.00854 -0.00964 -0.01425
F32 -0.00061 0.00061 -0.00079
F33 0.00654 -0.00558 -0.00255
Mg1 -0.00221 0.00283 0.00289
Mg2 0.00146 -0.00050 0.00575
Mg3 0.01049 -0.01098 -0.02498
In1 0.00702 -0.00481 0.00447
In2 0.01609 0.01220 -0.02831
In3 -0.00681 -0.00001 0.02132

F16 moved by 0.01500 0.00003 0.00001
Sm1 0.01070 -0.00962 0.00852
Sm2 -0.00297 -0.00077 0.00561
Sm3 0.00509 0.00709 0.01523
Sc1 0.00323 0.00621 0.00125
Sc2 -0.00235 0.00063 -0.02322
Sc3 0.00175 0.00023 -0.00595
F1 -0.00507 0.00419 -0.00276
F2 -0.00064 0.00300 -0.00170
F3 0.00047 -0.00174 -0.00616
F4 0.00416 0.00215 0.00444
F5 -0.00493 0.00503 -0.00329
F6 0.00121 0.00324 -0.00318
F7 0.00246 -0.00037 0.00033
F8 -0.00650 -0.00489 -0.01867
F9 0.00095 -0.00218 0.00579
F10 0.00441 0.00356 0.00135
F11 -0.00650 -0.01079 0.00370
F12 -0.00443 0.00050 0.00068
F13 -0.00128 -0.00243 0.00361
F14 0.00249 -0.00460 -0.00119
F15 -0.00104 0.00278 -0.00045
F16 -0.15781 0.00178 0.10659
F17 0.00301 -0.01258 -0.00027
F18 0.00709 0.02116 0.00160
F19 -0.00201 -0.00012 -0.00348
F20 0.04432 0.00095 0.01589
F21 -0.00054 -0.00651 -0.00287
F22 0.00300 0.00856 -0.00305
F23 0.00359 -0.00109 0.00757
F24 -0.00330 -0.00183 -0.00599
F25 -0.00108 0.00016 -0.00097
F26 -0.01338 0.00131 -0.01463
F27 0.00143 -0.00404 0.00002
F28 0.00051 0.00202 -0.00159
F29 0.00255 0.00307 0.00071
F30 -0.00366 -0.00144 -0.00405
F31 -0.00234 0.00069 -0.00043
F32 -0.00045 -0.00046 -0.00016
F33 0.00629 -0.00583 -0.00174
Mg1 0.00506 -0.00076 -0.00748
Mg2 0.00154 -0.00027 0.00417
Mg3 0.00065 0.00089 0.00322
In1 0.09295 -0.00919 -0.06902
In2 0.01736 -0.00017 -0.03228
In3 -0.00596 0.00246 0.02428

F16 moved by -0.01500 -0.00003 -0.00001
Sm1 0.01026 -0.01009 0.00177
Sm2 0.00858 0.00089 0.00506
Sm3 0.00079 0.00725 0.01039
Sc1 0.00351 0.00638 -0.00708
Sc2 0.00528 -0.00007 -0.02650
Sc3 0.00134 0.00023 -0.01382
F1 -0.00457 0.00465 -0.00084
F2 0.00042 0.00300 0.00084
F3 -0.00329 -0.00278 -0.00358
F4 -0.00306 -0.00046 -0.00152
F5 -0.00555 0.00491 -0.00129
F6 0.00073 0.00327 -0.00127
F7 0.00060 -0.00034 0.00376
F8 0.00590 -0.00160 0.00218
F9 0.00278 -0.00211 0.00949
F10 0.00395 0.00293 0.00213
F11 -0.00669 -0.01061 0.00524
F12 -0.00739 0.00023 -0.00504
F13 -0.00228 0.00049 -0.00287
F14 0.00064 -0.00345 0.00053
F15 -0.00247 0.00184 0.00077
F16 0.15788 -0.00170 -0.12045
F17 -0.00316 0.00949 0.00105
F18 -0.00896 -0.00776 0.00298
F19 0.00546 -0.00042 0.00187
F20 -0.04689 -0.00226 -0.01138
F21 0.00514 0.00911 0.00198
F22 0.00579 -0.00643 0.00020
F23 0.00442 -0.00109 0.00982
F24 -0.00231 -0.00178 -0.00328
F25 -0.00155 0.00016 0.00089
F26 -0.01412 0.00140 -0.01219
F27 0.00082 -0.00407 0.00219
F28 -0.00010 0.00206 0.00055
F29 0.00109 0.00313 0.00322
F30 -0.00176 -0.00141 -0.00050
F31 -0.00096 0.00066 0.00229
F32 -0.00093 -0.00044 0.00168
F33 0.00578 -0.00580 0.00019
Mg1 -0.00781 0.00088 0.01029
Mg2 0.00155 -0.00034 -0.00024
Mg3 0.00057 0.00086 -0.00151
In1 -0.08939 0.00084 0.06821
In2 -0.01421 -0.00210 0.04586
In3 -0.00584 0.00249 0.01792

F16 moved by 0.00025 0.01500 0.00003
Sm1 0.01044 -0.01007 0.00546
Sm2 0.00425 -0.00588 0.00687
Sm3 0.00260 0.00866 0.01255
Sc1 0.00335 0.00633 -0.00284
Sc2 0.00167 -0.00494 -0.02488
Sc3 0.00155 0.00030 -0.00970
F1 -0.00502 0.00474 -0.00197
F2 -0.00015 0.00301 -0.00049
F3 -0.00102 -0.00300 -0.00591
F4 0.00150 0.00049 0.00339
F5 -0.00524 0.00486 -0.00233
F6 0.00098 0.00323 -0.00227
F7 0.00157 -0.00036 0.00198
F8 -0.00021 -0.00513 -0.00599
F9 0.00189 -0.00221 0.00766
F10 0.00404 0.00332 0.00120
F11 -0.00647 -0.01032 0.00437
F12 -0.00589 0.00192 -0.00207
F13 -0.00296 0.00482 -0.00095
F14 0.00098 -0.00462 0.00033
F15 -0.00123 0.00211 -0.00054
F16 -0.00419 -0.03724 -0.00547
F17 -0.00751 0.00866 0.00510
F18 0.00891 0.01604 -0.00210
F19 0.00126 -0.00166 -0.00159
F20 -0.00056 -0.00521 0.00237
F21 -0.00195 0.01405 0.01174
F22 0.00877 0.01379 -0.01087
F23 0.00399 -0.00108 0.00866
F24 -0.00279 -0.00132 -0.00453
F25 -0.00130 0.00015 -0.00006
F26 -0.01372 0.00138 -0.01343
F27 0.00111 -0.00414 0.00108
F28 0.00025 0.00206 -0.00064
F29 0.00184 0.00314 0.00197
F30 -0.00274 -0.00143 -0.00234
F31 -0.00167 0.00058 0.00088
F32 -0.00068 -0.00043 0.00072
F33 0.00606 -0.00578 -0.00082
Mg1 -0.00189 -0.01324 0.00059
Mg2 0.00155 -0.00032 0.00205
Mg3 0.00075 0.00150 0.00106
In1 -0.00010 0.00401 -0.00074
In2 0.00395 0.00686 0.00137
In3 -0.00593 0.00234 0.02113

F16 moved by -0.00025 -0.01500 -0.00003
Sm1 0.01051 -0.00963 0.00485
Sm2 0.00129 0.00600 0.00375
Sm3 0.00327 0.00567 0.01310
Sc1 0.00339 0.00627 -0.00297
Sc2 0.00115 0.00551 -0.02475
Sc3 0.00154 0.00016 -0.01003
F1 -0.00461 0.00410 -0.00163
F2 -0.00008 0.00299 -0.00037
F3 -0.00178 -0.00150 -0.00385
F4 -0.00042 0.00115 -0.00053
F5 -0.00524 0.00508 -0.00226
F6 0.00096 0.00328 -0.00219
F7 0.00151 -0.00035 0.00209
F8 -0.00055 -0.00140 -0.01063
F9 0.00184 -0.00208 0.00760
F10 0.00433 0.00318 0.00228
F11 -0.00672 -0.01109 0.00457
F12 -0.00592 -0.00120 -0.00227
F13 -0.00052 -0.00687 0.00178
F14 0.00216 -0.00339 -0.00095
F15 -0.00227 0.00246 0.00089
F16 -0.00308 0.03844 -0.00441
F17 0.00710 -0.01181 -0.00420
F18 -0.01097 -0.00239 0.00677
F19 0.00215 0.00112 -0.00004
F20 -0.00237 0.00377 0.00263
F21 0.00675 -0.01178 -0.01308
F22 0.00024 -0.01137 0.00768
F23 0.00401 -0.00110 0.00872
F24 -0.00283 -0.00229 -0.00477
F25 -0.00132 0.00017 -0.00002
F26 -0.01377 0.00132 -0.01340
F27 0.00114 -0.00398 0.00113
F28 0.00016 0.00201 -0.00041
F29 0.00182 0.00306 0.00194
F30 -0.00269 -0.00142 -0.00223
F31 -0.00163 0.00077 0.00099
F32 -0.00070 -0.00047 0.00079
F33 0.00602 -0.00585 -0.00074
Mg1 -0.00073 0.01338 0.00218
Mg2 0.00154 -0.00030 0.00189
Mg3 0.00048 0.00025 0.00065
In1 0.01218 -0.01312 -0.00627
In2 -0.00146 -0.00937 0.01461
In3 -0.00587 0.00261 0.02110

F16 moved by 0.00139 0.00013 0.01493
Sm1 0.01036 -0.01018 -0.00342
Sm2 0.00406 0.00002 0.00803
Sm3 -0.00193 0.00760 0.00080
Sc1 0.00381 0.00646 -0.01342
Sc2 0.00736 -0.00051 -0.02773
Sc3 0.00124 0.00020 -0.02007
F1 -0.00420 0.00501 0.00018
F2 0.00122 0.00299 0.00279
F3 -0.00260 -0.00392 -0.00399
F4 0.00353 0.00291 0.00205
F5 -0.00618 0.00475 0.00050
F6 0.00033 0.00329 0.00019
F7 -0.00083 -0.00032 0.00639
F8 0.00194 0.00067 0.01193
F9 0.00416 -0.00216 0.01216
F10 0.00403 0.00180 0.00355
F11 -0.00678 -0.00970 0.00631
F12 -0.00765 0.00022 -0.00680
F13 -0.00288 -0.00257 -0.00557
F14 0.00039 -0.00278 0.00095
F15 -0.00267 0.00104 0.00121
F16 0.09371 -0.00211 -0.16616
F17 -0.00214 0.00635 -0.00493
F18 -0.00458 -0.00102 -0.00428
F19 0.00918 -0.00073 0.01065
F20 -0.01703 -0.00128 -0.01668
F21 0.00038 0.01863 0.00415
F22 0.00265 -0.01240 -0.00114
F23 0.00507 -0.00110 0.01153
F24 -0.00173 -0.00178 -0.00178
F25 -0.00193 0.00020 0.00231
F26 -0.01479 0.00153 -0.01033
F27 0.00040 -0.00380 0.00413
F28 -0.00052 0.00182 0.00253
F29 0.00029 0.00310 0.00487
F30 -0.00030 -0.00138 0.00225
F31 -0.00002 0.00065 0.00425
F32 -0.00133 -0.00048 0.00309
F33 0.00536 -0.00581 0.00167
Mg1 -0.00601 0.00022 0.01942
Mg2 0.00155 -0.00039 -0.00361
Mg3 -0.00153 0.00067 -0.00584
In1 -0.03414 -0.00265 0.04465
In2 -0.03361 -0.00558 0.10992
In3 -0.00566 0.00255 0.01328

F16 moved by -0.00139 -0.00013 -0.01493
Sm1 0.01060 -0.00952 0.01377
Sm2 0.00147 0.00009 0.00280
Sm3 0.00771 0.00675 0.02484
Sc1 0.00293 0.00613 0.00764
Sc2 -0.00454 0.00109 -0.02200
Sc3 0.00185 0.00026 0.00037
F1 -0.00546 0.00384 -0.00382
F2 -0.00146 0.00301 -0.00366
F3 -0.00021 -0.00062 -0.00580
F4 -0.00239 -0.00121 0.00080
F5 -0.00430 0.00519 -0.00510
F6 0.00161 0.00321 -0.00466
F7 0.00392 -0.00038 -0.00233
F8 -0.00275 -0.00705 -0.02802
F9 -0.00044 -0.00213 0.00310
F10 0.00435 0.00467 -0.00010
F11 -0.00639 -0.01169 0.00259
F12 -0.00414 0.00051 0.00252
F13 -0.00067 0.00063 0.00632
F14 0.00275 -0.00526 -0.00156
F15 -0.00084 0.00357 -0.00084
F16 -0.10319 0.00223 0.16338
F17 0.00200 -0.00970 0.00562
F18 0.00287 0.01487 0.00873
F19 -0.00600 0.00021 -0.01260
F20 0.01425 -0.00014 0.02195
F21 0.00433 -0.01648 -0.00516
F22 0.00623 0.01478 -0.00169
F23 0.00293 -0.00108 0.00584
F24 -0.00387 -0.00183 -0.00750
F25 -0.00068 0.00011 -0.00240
F26 -0.01270 0.00119 -0.01650
F27 0.00185 -0.00433 -0.00194
F28 0.00093 0.00227 -0.00360
F29 0.00336 0.00310 -0.00093
F30 -0.00513 -0.00147 -0.00683
F31 -0.00329 0.00070 -0.00240
F32 -0.00005 -0.00043 -0.00158
F33 0.00672 -0.00581 -0.00324
Mg1 0.00337 -0.00011 -0.01679
Mg2 0.00154 -0.00022 0.00757
Mg3 0.00281 0.00108 0.00759
In1 0.04326 -0.00616 -0.05060
In2 0.04102 0.00374 -0.10272
In3 -0.00615 0.00241 0.02896

F17 moved by 0.01500 0.00003 0.00001
Sm1 0.01009 -0.01007 0.00735
Sm2 0.01625 -0.00588 -0.01250
Sm3 -0.00041 0.00670 0.01496
Sc1 0.00312 0.00636 -0.00087
Sc2 -0.00059 -0.00053 -0.02277
Sc3 0.00162 0.00025 -0.00768
F1 -0.00676 0.00495 -0.00251
F2 -0.00046 0.00302 -0.00125
F3 -0.00296 -0.00384 -0.00439
F4 0.02048 0.01617 -0.01546
F5 -0.00484 0.00501 -0.00324
F6 0.00116 0.00316 -0.00282
F7 0.00206 -0.00036 0.00109
F8 0.00125 -0.00796 -0.00193
F9 0.00143 -0.00213 0.00707
F10 0.00784 0.00080 -0.00017
F11 -0.00511 -0.00995 0.00285
F12 -0.00758 -0.00055 0.00040
F13 0.01814 0.00711 0.00609
F14 0.00188 -0.00376 -0.00048
F15 -0.00121 0.00191 -0.00037
F16 -0.00040 -0.00699 -0.00721
F17 -0.08156 -0.02604 0.04179
F18 -0.00557 0.00560 0.00432
F19 0.00114 -0.00045 -0.00169
F20 0.00145 0.00320 0.00746
F21 0.00314 0.00178 -0.00148
F22 0.00869 0.00091 -0.00604
F23 0.00375 -0.00109 0.00801
F24 -0.00324 -0.00174 -0.00567
F25 -0.00117 0.00017 -0.00060
F26 -0.01336 0.00145 -0.01405
F27 0.00128 -0.00399 0.00051
F28 0.00037 0.00196 -0.00113
F29 0.00233 0.00311 0.00106
F30 -0.00322 -0.00144 -0.00326
F31 -0.00201 0.00067 0.00023
F32 -0.00055 -0.00047 0.00021
F33 0.00621 -0.00574 -0.00135
Mg1 0.01350 0.00854 -0.01076
Mg2 0.00157 -0.00029 0.00329
Mg3 0.00075 0.00100 0.00204
In1 0.01992 0.00673 -0.01153
In2 -0.00250 0.00028 0.00933
In3 -0.00593 0.00244 0.02314

F17 moved by -0.01500 -0.00003 -0.00001
Sm1 0.01087 -0.00963 0.00294
Sm2 -0.01162 0.00683 0.02425
Sm3 0.00630 0.00764 0.01067
Sc1 0.00362 0.00624 -0.00495
Sc2 0.00340 0.00109 -0.02693
Sc3 0.00147 0.00021 -0.01207
F1 -0.00284 0.00387 -0.00109
F2 0.00024 0.00299 0.00039
F3 0.00020 -0.00063 -0.00540
F4 -0.01991 -0.01506 0.01887
F5 -0.00565 0.00493 -0.00134
F6 0.00078 0.00335 -0.00164
F7 0.00102 -0.00035 0.00299
F8 -0.00210 0.00146 -0.01471
F9 0.00230 -0.00216 0.00819
F10 0.00047 0.00573 0.00367
F11 -0.00809 -0.01147 0.00610
F12 -0.00417 0.00125 -0.00465
F13 -0.02139 -0.00872 -0.00532
F14 0.00126 -0.00427 -0.00014
F15 -0.00228 0.00269 0.00072
F16 -0.00656 0.00767 -0.00263
F17 0.08207 0.02140 -0.04185
F18 0.00383 0.00802 0.00021
F19 0.00223 -0.00009 0.00001
F20 -0.00430 -0.00464 -0.00247
F21 0.00156 0.00074 0.00050
F22 0.00024 0.00126 0.00305
F23 0.00425 -0.00110 0.00937
F24 -0.00237 -0.00187 -0.00360
F25 -0.00145 0.00014 0.00052
F26 -0.01414 0.00125 -0.01278
F27 0.00096 -0.00413 0.00170
F28 0.00004 0.00212 0.00007
F29 0.00132 0.00309 0.00288
F30 -0.00220 -0.00141 -0.00130
F31 -0.00129 0.00068 0.00164
F32 -0.00084 -0.00043 0.00131
F33 0.00587 -0.00589 -0.00021
Mg1 -0.01591 -0.00768 0.01280
Mg2 0.00152 -0.00032 0.00064
Mg3 0.00050 0.00075 -0.00032
In1 -0.00865 -0.01543 0.00505
In2 0.00534 -0.00262 0.00578
In3 -0.00588 0.00251 0.01907

F17 moved by 0.00025 0.01500 0.00003
Sm1 0.00975 -0.00953 0.00215
Sm2 -0.00153 0.01883 0.00365
Sm3 0.00557 0.00303 0.02013
Sc1 0.00360 0.00625 -0.00215
Sc2 0.00445 0.00062 -0.02123
Sc3 0.00150 0.00023 -0.01021
F1 -0.00248 0.00330 0.00296
F2 0.00021 0.00296 0.00005
F3 -0.00090 0.00398 -0.00422
F4 0.02115 0.00053 -0.01483
F5 -0.00495 0.00601 -0.00252
F6 0.00094 0.00363 -0.00206
F7 0.00153 -0.00036 0.00204
F8 -0.00980 0.00295 -0.02416
F9 0.00100 -0.00216 0.00636
F10 0.00132 0.00821 0.00531
F11 -0.00789 -0.01491 0.00578
F12 -0.01002 0.00126 -0.01164
F13 0.00638 0.00305 -0.00048
F14 0.00143 -0.00231 0.00048
F15 -0.00190 0.00083 0.00085
F16 -0.01427 0.01059 0.00390
F17 -0.02456 -0.16767 0.03595
F18 -0.00410 0.05204 0.00222
F19 0.00193 -0.00021 0.00022
F20 0.00761 0.00669 0.01346
F21 0.00344 0.00472 -0.00146
F22 0.00491 -0.00277 -0.00196
F23 0.00403 -0.00109 0.00875
F24 -0.00319 -0.00187 -0.00520
F25 -0.00132 0.00026 0.00003
F26 -0.01372 0.00057 -0.01374
F27 0.00109 -0.00385 0.00127
F28 0.00017 0.00184 -0.00035
F29 0.00190 0.00311 0.00147
F30 -0.00273 -0.00142 -0.00230
F31 -0.00155 0.00069 0.00116
F32 -0.00071 -0.00056 0.00083
F33 0.00600 -0.00620 -0.00059
Mg1 0.00975 0.02670 -0.01173
Mg2 0.00149 -0.00032 0.00170
Mg3 0.00052 0.00080 -0.00010
In1 0.00983 0.04068 -0.01015
In2 0.00008 -0.00163 -0.00089
In3 -0.00593 0.00249 0.02126

F17 moved by -0.00025 -0.01500 -0.00003
Sm1 0.01122 -0.01018 0.00819
Sm2 0.00640 -0.01818 0.00777
Sm3 0.00025 0.01130 0.00546
Sc1 0.00314 0.00635 -0.00367
Sc2 -0.00163 -0.00001 -0.02853
Sc3 0.00160 0.00024 -0.00952
F1 -0.00716 0.00552 -0.00662
F2 -0.00044 0.00304 -0.00092
F3 -0.00195 -0.00854 -0.00548
F4 -0.02042 0.00139 0.01786
F5 -0.00553 0.00393 -0.00206
F6 0.00099 0.00287 -0.00240
F7 0.00155 -0.00035 0.00204
F8 0.00930 -0.00946 0.00797
F9 0.00274 -0.00213 0.00893
F10 0.00705 -0.00175 -0.00186
F11 -0.00530 -0.00649 0.00316
F12 -0.00174 -0.00062 0.00739
F13 -0.00984 -0.00506 0.00122
F14 0.00171 -0.00575 -0.00112
F15 -0.00160 0.00381 -0.00051
F16 0.00775 -0.00998 -0.01401
F17 0.02479 0.16878 -0.03509
F18 0.00216 -0.03686 0.00227
F19 0.00144 -0.00032 -0.00192
F20 -0.01080 -0.00816 -0.00884
F21 0.00126 -0.00227 0.00048
F22 0.00391 0.00499 -0.00087
F23 0.00398 -0.00109 0.00864
F24 -0.00241 -0.00174 -0.00407
F25 -0.00130 0.00005 -0.00011
F26 -0.01378 0.00215 -0.01308
F27 0.00116 -0.00427 0.00093
F28 0.00025 0.00224 -0.00071
F29 0.00175 0.00309 0.00247
F30 -0.00269 -0.00143 -0.00226
F31 -0.00175 0.00066 0.00070
F32 -0.00068 -0.00035 0.00069
F33 0.00607 -0.00543 -0.00097
Mg1 -0.01109 -0.02508 0.01259
Mg2 0.00160 -0.00029 0.00224
Mg3 0.00073 0.00096 0.00184
In1 0.00037 -0.05723 0.00473
In2 0.00283 -0.00081 0.01613
In3 -0.00587 0.00246 0.02096

F17 moved by 0.00139 0.00013 0.01493
Sm1 0.00936 -0.01037 -0.00305
Sm2 -0.00588 0.00477 0.03439
Sm3 0.00129 0.00823 0.00843
Sc1 0.00382 0.00642 -0.01023
Sc2 -0.00299 0.00216 -0.03376
Sc3 0.00125 0.00021 -0.01708
F1 -0.00398 0.00603 0.00372
F2 0.00111 0.00298 0.00231
F3 -0.00028 -0.00095 -0.00711
F4 -0.01320 -0.00872 0.00293
F5 -0.00585 0.00522 -0.00030
F6 0.00047 0.00350 -0.00030
F7 -0.00021 -0.00034 0.00523
F8 0.00444 -0.01271 -0.00282
F9 0.00328 -0.00233 0.01026
F10 0.00168 0.00561 0.00451
F11 -0.00723 -0.01115 0.00610
F12 0.00134 -0.00746 0.01256
F13 -0.00609 -0.00070 -0.01068
F14 0.00152 -0.00477 0.00102
F15 -0.00205 0.00325 0.00191
F16 -0.00395 0.00446 -0.01025
F17 0.03371 0.02860 -0.08300
F18 0.00066 0.00344 -0.00662
F19 0.00195 0.00016 0.00046
F20 0.00166 0.00550 0.00161
F21 0.00195 -0.00006 -0.00102
F22 0.00032 0.00151 0.00175
F23 0.00483 -0.00110 0.01100
F24 -0.00098 -0.00191 -0.00122
F25 -0.00177 0.00008 0.00179
F26 -0.01446 0.00102 -0.01143
F27 0.00054 -0.00442 0.00299
F28 -0.00040 0.00242 0.00136
F29 0.00029 0.00307 0.00552
F30 -0.00097 -0.00140 0.00100
F31 -0.00039 0.00068 0.00332
F32 -0.00116 -0.00036 0.00259
F33 0.00554 -0.00602 0.00119
Mg1 -0.00946 -0.01083 0.03088
Mg2 0.00149 -0.00039 -0.00246
Mg3 0.00081 0.00060 -0.00322
In1 0.00237 -0.01239 0.02390
In2 0.00114 -0.00411 0.00763
In3 -0.00553 0.00255 0.01421

F17 moved by -0.00139 -0.00013 -0.01493
Sm1 0.01157 -0.00934 0.01335
Sm2 0.01066 -0.00405 -0.02311
Sm3 0.00455 0.00609 0.01728
Sc1 0.00292 0.00618 0.00445
Sc2 0.00592 -0.00161 -0.01589
Sc3 0.00184 0.00026 -0.00265
F1 -0.00567 0.00285 -0.00722
F2 -0.00134 0.00303 -0.00318
F3 -0.00251 -0.00354 -0.00268
F4 0.01414 0.01029 -0.00025
F5 -0.00462 0.00472 -0.00430
F6 0.00147 0.00301 -0.00417
F7 0.00329 -0.00037 -0.00116
F8 -0.00508 0.00597 -0.01365
F9 0.00044 -0.00196 0.00499
F10 0.00667 0.00090 -0.00101
F11 -0.00595 -0.01026 0.00281
F12 -0.01331 0.00845 -0.01731
F13 0.00244 -0.00131 0.01140
F14 0.00161 -0.00325 -0.00163
F15 -0.00146 0.00134 -0.00155
F16 -0.00302 -0.00365 0.00053
F17 -0.03390 -0.03393 0.08465
F18 -0.00242 0.01018 0.01119
F19 0.00143 -0.00071 -0.00214
F20 -0.00459 -0.00701 0.00343
F21 0.00274 0.00260 0.00006
F22 0.00864 0.00065 -0.00469
F23 0.00317 -0.00108 0.00637
F24 -0.00464 -0.00170 -0.00807
F25 -0.00085 0.00023 -0.00188
F26 -0.01303 0.00168 -0.01541
F27 0.00171 -0.00369 -0.00079
F28 0.00081 0.00166 -0.00242
F29 0.00336 0.00313 -0.00160
F30 -0.00446 -0.00145 -0.00558
F31 -0.00291 0.00067 -0.00146
F32 -0.00022 -0.00055 -0.00108
F33 0.00654 -0.00561 -0.00275
Mg1 0.00784 0.01235 -0.02915
Mg2 0.00160 -0.00022 0.00641
Mg3 0.00043 0.00115 0.00494
In1 0.00878 0.00373 -0.03053
In2 0.00172 0.00178 0.00739
In3 -0.00628 0.00241 0.02803

F18 moved by 0.01500 0.00003 0.00001
Sm1 0.01017 -0.00924 0.00691
Sm2 0.01027 0.00251 -0.00443
Sm3 -0.00016 0.00732 0.01298
Sc1 0.00330 0.00623 -0.00101
Sc2 -0.00035 0.00088 -0.02350
Sc3 0.00160 0.00022 -0.00793
F1 -0.00625 0.00446 -0.00244
F2 -0.00039 0.00298 -0.00115
F3 -0.00160 -0.00881 -0.02079
F4 0.00068 0.00135 0.00260
F5 -0.00512 0.00493 -0.00264
F6 0.00111 0.00316 -0.00275
F7 0.00200 -0.00036 0.00119
F8 0.00059 -0.00251 -0.00525
F9 0.00151 -0.00231 0.00683
F10 0.00564 0.00286 0.00212
F11 -0.00354 -0.00838 0.00022
F12 -0.00807 0.00148 0.00005
F13 0.02512 -0.00650 0.00577
F14 0.00205 -0.00376 -0.00067
F15 -0.00146 0.00211 0.00001
F16 0.00461 0.01034 -0.00954
F17 -0.00480 -0.00454 0.00237
F18 -0.06845 0.02216 0.03985
F19 0.00114 -0.00008 -0.00174
F20 0.00018 -0.00696 0.00776
F21 0.00588 0.00101 -0.00352
F22 0.00540 0.00080 -0.00232
F23 0.00378 -0.00109 0.00810
F24 -0.00316 -0.00188 -0.00552
F25 -0.00118 0.00017 -0.00053
F26 -0.01332 0.00160 -0.01419
F27 0.00127 -0.00400 0.00055
F28 0.00034 0.00199 -0.00105
F29 0.00224 0.00309 0.00120
F30 -0.00317 -0.00143 -0.00315
F31 -0.00196 0.00069 0.00031
F32 -0.00057 -0.00047 0.00027
F33 0.00616 -0.00579 -0.00127
Mg1 0.01802 -0.01282 -0.01269
Mg2 0.00156 -0.00028 0.00313
Mg3 0.00081 0.00081 0.00192
In1 0.01735 -0.00244 -0.00859
In2 -0.00328 -0.00199 0.00965
In3 -0.00592 0.00249 0.02288

F18 moved by -0.01500 -0.00003 -0.00001
Sm1 0.01079 -0.01047 0.00339
Sm2 -0.00514 -0.00287 0.01564
Sm3 0.00601 0.00703 0.01268
Sc1 0.00344 0.00637 -0.00479
Sc2 0.00317 -0.00031 -0.02619
Sc3 0.00149 0.00024 -0.01181
F1 -0.00335 0.00438 -0.00114
F2 0.00017 0.00302 0.00029
F3 -0.00095 0.00433 0.01102
F4 0.00041 0.00026 0.00023
F5 -0.00535 0.00501 -0.00195
F6 0.00083 0.00335 -0.00171
F7 0.00107 -0.00035 0.00288
F8 -0.00136 -0.00401 -0.01135
F9 0.00221 -0.00198 0.00843
F10 0.00273 0.00365 0.00137
F11 -0.00969 -0.01305 0.00876
F12 -0.00368 -0.00070 -0.00429
F13 -0.02833 0.00419 -0.00492
F14 0.00109 -0.00427 0.00005
F15 -0.00203 0.00250 0.00034
F16 -0.01147 -0.00933 -0.00035
F17 0.00459 0.00138 -0.00163
F18 0.06576 -0.00619 -0.03477
F19 0.00223 -0.00046 0.00005
F20 -0.00297 0.00556 -0.00274
F21 -0.00116 0.00150 0.00249
F22 0.00349 0.00136 -0.00061
F23 0.00422 -0.00109 0.00929
F24 -0.00245 -0.00172 -0.00376
F25 -0.00144 0.00015 0.00045
F26 -0.01417 0.00110 -0.01264
F27 0.00098 -0.00412 0.00165
F28 0.00007 0.00209 0.00000
F29 0.00141 0.00311 0.00273
F30 -0.00225 -0.00143 -0.00141
F31 -0.00134 0.00066 0.00155
F32 -0.00082 -0.00043 0.00124
F33 0.00592 -0.00584 -0.00028
Mg1 -0.02000 0.01174 0.01444
Mg2 0.00153 -0.00033 0.00081
Mg3 0.00044 0.00094 -0.00020
In1 -0.00631 -0.00706 0.00195
In2 0.00611 -0.00039 0.00548
In3 -0.00588 0.00246 0.01934

F18 moved by 0.00025 0.01500 0.00003
Sm1 0.01057 -0.00882 0.00777
Sm2 0.00458 0.01167 0.01279
Sm3 0.00369 0.00418 0.00773
Sc1 0.00300 0.00615 -0.00340
Sc2 -0.00273 0.00037 -0.02938
Sc3 0.00163 0.00023 -0.00930
F1 -0.00717 0.00457 -0.00566
F2 -0.00042 0.00299 -0.00094
F3 -0.01265 -0.00774 0.01878
F4 -0.00014 0.00808 0.00343
F5 -0.00538 0.00437 -0.00213
F6 0.00107 0.00287 -0.00239
F7 0.00160 -0.00035 0.00195
F8 0.00331 0.00065 -0.00293
F9 0.00240 -0.00164 0.00885
F10 0.00413 0.00004 0.00062
F11 -0.00318 -0.00595 -0.00108
F12 -0.00098 0.00446 0.01102
F13 -0.00635 -0.00048 0.00031
F14 0.00171 -0.00602 -0.00120
F15 -0.00153 0.00435 -0.00091
F16 0.01133 0.00958 -0.01454
F17 -0.00141 0.04206 -0.00316
F18 0.01195 -0.17770 -0.03717
F19 0.00142 -0.00018 -0.00212
F20 -0.01330 0.01223 -0.01388
F21 0.00161 -0.00257 0.00022
F22 0.00317 0.00548 -0.00050
F23 0.00397 -0.00110 0.00861
F24 -0.00234 -0.00173 -0.00399
F25 -0.00129 0.00004 -0.00014
F26 -0.01358 0.00232 -0.01336
F27 0.00117 -0.00431 0.00086
F28 0.00026 0.00228 -0.00077
F29 0.00175 0.00307 0.00257
F30 -0.00274 -0.00142 -0.00236
F31 -0.00180 0.00066 0.00060
F32 -0.00067 -0.00034 0.00066
F33 0.00607 -0.00549 -0.00099
Mg1 -0.01152 0.02220 0.00835
Mg2 0.00160 -0.00026 0.00230
Mg3 0.00072 0.00092 0.00217
In1 0.00801 0.06882 0.01412
In2 0.00432 -0.00101 0.01765
In3 -0.00586 0.00248 0.02099

F18 moved by -0.00025 -0.01500 -0.00003
Sm1 0.01039 -0.01090 0.00256
Sm2 0.00043 -0.01223 -0.00130
Sm3 0.00212 0.01023 0.01787
Sc1 0.00375 0.00645 -0.00241
Sc2 0.00557 0.00015 -0.02037
Sc3 0.00146 0.00024 -0.01043
F1 -0.00248 0.00429 0.00204
F2 0.00019 0.00302 0.00007
F3 0.00983 0.00290 -0.02847
F4 0.00114 -0.00633 -0.00049
F5 -0.00510 0.00557 -0.00245
F6 0.00087 0.00363 -0.00207
F7 0.00148 -0.00036 0.00213
F8 -0.00394 -0.00713 -0.01346
F9 0.00133 -0.00265 0.00642
F10 0.00422 0.00645 0.00283
F11 -0.01001 -0.01546 0.01004
F12 -0.01081 -0.00367 -0.01542
F13 0.00274 -0.00131 0.00041
F14 0.00143 -0.00205 0.00058
F15 -0.00197 0.00028 0.00124
F16 -0.01781 -0.00872 0.00445
F17 0.00134 -0.04680 0.00408
F18 -0.01511 0.18551 0.04039
F19 0.00195 -0.00036 0.00043
F20 0.01003 -0.01341 0.01835
F21 0.00303 0.00505 -0.00113
F22 0.00572 -0.00325 -0.00241
F23 0.00404 -0.00108 0.00877
F24 -0.00326 -0.00187 -0.00529
F25 -0.00133 0.00027 0.00006
F26 -0.01391 0.00038 -0.01347
F27 0.00108 -0.00381 0.00134
F28 0.00015 0.00180 -0.00028
F29 0.00190 0.00313 0.00136
F30 -0.00268 -0.00144 -0.00220
F31 -0.00150 0.00069 0.00126
F32 -0.00072 -0.00057 0.00086
F33 0.00600 -0.00613 -0.00057
Mg1 0.01034 -0.02346 -0.00707
Mg2 0.00149 -0.00035 0.00164
Mg3 0.00053 0.00084 -0.00044
In1 0.00348 -0.06874 -0.01825
In2 -0.00141 -0.00126 -0.00242
In3 -0.00594 0.00248 0.02123

F18 moved by 0.00139 0.00013 0.01493
Sm1 0.01033 -0.00998 -0.00207
Sm2 -0.00313 -0.00271 0.03247
Sm3 0.00590 0.00373 0.00879
Sc1 0.00368 0.00637 -0.01051
Sc2 -0.00343 -0.00145 -0.03369
Sc3 0.00124 0.00026 -0.01713
F1 -0.00370 0.00357 0.00030
F2 0.00096 0.00299 0.00215
F3 -0.01985 0.01385 0.02872
F4 0.00088 0.00048 -0.00244
F5 -0.00585 0.00512 -0.00041
F6 0.00049 0.00339 -0.00031
F7 -0.00023 -0.00033 0.00528
F8 0.00039 -0.00151 -0.00962
F9 0.00337 -0.00176 0.01078
F10 0.00332 0.00299 0.00292
F11 -0.00880 -0.01262 0.00899
F12 0.00028 0.01045 0.01243
F13 -0.00426 -0.00038 -0.01036
F14 0.00143 -0.00501 0.00138
F15 -0.00166 0.00307 0.00150
F16 -0.00331 -0.00304 -0.01176
F17 0.00151 -0.00152 -0.00856
F18 0.03071 -0.03180 -0.09613
F19 0.00181 -0.00061 0.00034
F20 0.00133 -0.01002 0.00117
F21 -0.00102 0.00086 0.00150
F22 0.00434 0.00234 -0.00222
F23 0.00483 -0.00110 0.01099
F24 -0.00105 -0.00161 -0.00133
F25 -0.00177 0.00008 0.00179
F26 -0.01477 0.00125 -0.01094
F27 0.00051 -0.00444 0.00304
F28 -0.00038 0.00240 0.00133
F29 0.00033 0.00310 0.00546
F30 -0.00093 -0.00140 0.00106
F31 -0.00037 0.00061 0.00335
F32 -0.00115 -0.00035 0.00257
F33 0.00553 -0.00589 0.00113
Mg1 -0.00849 0.00769 0.02467
Mg2 0.00150 -0.00037 -0.00242
Mg3 0.00084 0.00111 -0.00333
In1 0.00378 0.01813 0.02670
In2 0.00039 0.00163 0.00821
In3 -0.00552 0.00245 0.01424

F18 moved by -0.00139 -0.00013 -0.01493
Sm1 0.01062 -0.00972 0.01239
Sm2 0.00792 0.00212 -0.02097
Sm3 -0.00001 0.01057 0.01689
Sc1 0.00306 0.00623 0.00471
Sc2 0.00636 0.00203 -0.01597
Sc3 0.00185 0.00020 -0.00260
F1 -0.00594 0.00526 -0.00391
F2 -0.00119 0.00301 -0.00302
F3 0.01636 -0.01772 -0.03732
F4 0.00021 0.00116 0.00524
F5 -0.00463 0.00482 -0.00418
F6 0.00145 0.00312 -0.00416
F7 0.00331 -0.00038 -0.00121
F8 -0.00114 -0.00500 -0.00698
F9 0.00035 -0.00253 0.00449
F10 0.00504 0.00350 0.00054
F11 -0.00438 -0.00879 -0.00004
F12 -0.01222 -0.01006 -0.01716
F13 0.00064 -0.00149 0.01108
F14 0.00171 -0.00301 -0.00199
F15 -0.00185 0.00152 -0.00114
F16 -0.00369 0.00377 0.00205
F17 -0.00169 -0.00161 0.00931
F18 -0.03162 0.04650 0.09987
F19 0.00157 0.00008 -0.00201
F20 -0.00426 0.00873 0.00391
F21 0.00577 0.00167 -0.00249
F22 0.00455 -0.00019 -0.00066
F23 0.00317 -0.00109 0.00639
F24 -0.00457 -0.00200 -0.00796
F25 -0.00085 0.00023 -0.00188
F26 -0.01272 0.00146 -0.01588
F27 0.00174 -0.00368 -0.00083
F28 0.00079 0.00167 -0.00238
F29 0.00333 0.00310 -0.00154
F30 -0.00449 -0.00145 -0.00563
F31 -0.00293 0.00074 -0.00149
F32 -0.00023 -0.00056 -0.00106
F33 0.00655 -0.00574 -0.00269
Mg1 0.00662 -0.00843 -0.02241
Mg2 0.00159 -0.00024 0.00636
Mg3 0.00041 0.00064 0.00505
In1 0.00731 -0.02694 -0.03350
In2 0.00247 -0.00402 0.00679
In3 -0.00629 0.00250 0.02800

F19 moved by 0.01500 0.00003 0.00001
Sm1 0.01039 -0.00993 0.00222
Sm2 0.00228 0.00018 0.00267
Sm3 0.00265 0.00715 0.00979
Sc1 0.00340 0.00632 -0.00614
Sc2 -0.00448 0.00018 -0.01619
Sc3 0.00478 0.00009 -0.01254
F1 -0.00423 0.00443 -0.00058
F2 0.00032 0.00299 0.00057
F3 -0.00163 -0.00219 -0.00418
F4 0.00053 0.00076 0.00205
F5 -0.00554 0.00500 -0.00142
F6 0.00078 0.00334 -0.00149
F7 0.00074 -0.00034 0.00336
F8 0.00010 -0.00315 -0.00685
F9 0.00251 -0.00215 0.00888
F10 0.00399 0.00326 0.00261
F11 -0.00689 -0.01070 0.00537
F12 -0.00598 0.00014 -0.00341
F13 -0.00108 -0.00103 0.00190
F14 0.02213 -0.00349 -0.00611
F15 0.02263 0.00314 -0.00628
F16 -0.00722 -0.00001 0.00308
F17 -0.00064 -0.00140 0.00070
F18 -0.00144 0.00663 0.00245
F19 -0.18237 0.00199 -0.12763
F20 0.00123 -0.00071 -0.00072
F21 0.00302 -0.00936 0.00104
F22 0.00609 0.01141 0.00088
F23 0.00450 -0.00113 0.00941
F24 -0.00453 -0.00176 -0.00746
F25 -0.00192 0.00053 0.00066
F26 -0.01410 0.00130 -0.01250
F27 -0.00095 -0.00026 0.00671
F28 -0.00189 -0.00152 0.00596
F29 0.00395 0.00308 -0.00077
F30 -0.00194 -0.00137 -0.00061
F31 0.00085 0.00067 0.00020
F32 -0.00138 -0.00083 0.00136
F33 0.00584 -0.00590 -0.00002
Mg1 0.00221 -0.00008 0.00034
Mg2 0.00152 -0.00032 0.00044
Mg3 0.03268 0.00348 0.02956
In1 0.00845 -0.00466 -0.00418
In2 0.10554 -0.00647 0.09530
In3 -0.00490 0.00268 0.02155

F19 moved by -0.01500 -0.00003 -0.00001
Sm1 0.01056 -0.00977 0.00809
Sm2 0.00328 -0.00006 0.00801
Sm3 0.00320 0.00719 0.01584
Sc1 0.00334 0.00627 0.00033
Sc2 0.00741 0.00036 -0.03351
Sc3 -0.00163 0.00037 -0.00722
F1 -0.00540 0.00441 -0.00302
F2 -0.00055 0.00301 -0.00144
F3 -0.00118 -0.00233 -0.00558
F4 0.00053 0.00092 0.00081
F5 -0.00494 0.00493 -0.00317
F6 0.00116 0.00316 -0.00298
F7 0.00233 -0.00036 0.00071
F8 -0.00083 -0.00336 -0.00970
F9 0.00121 -0.00215 0.00639
F10 0.00438 0.00323 0.00086
F11 -0.00630 -0.01070 0.00356
F12 -0.00580 0.00058 -0.00089
F13 -0.00245 -0.00091 -0.00111
F14 -0.01910 -0.00490 0.00542
F15 -0.02624 0.00185 0.00653
F16 0.00027 0.00079 -0.01288
F17 0.00045 -0.00191 0.00008
F18 -0.00035 0.00715 0.00211
F19 0.18214 -0.00187 0.12233
F20 -0.00420 -0.00071 0.00573
F21 0.00155 0.01179 -0.00199
F22 0.00270 -0.00911 -0.00374
F23 0.00351 -0.00105 0.00797
F24 -0.00112 -0.00184 -0.00185
F25 -0.00070 -0.00022 -0.00074
F26 -0.01340 0.00141 -0.01433
F27 0.00326 -0.00780 -0.00441
F28 0.00237 0.00555 -0.00694
F29 -0.00026 0.00313 0.00465
F30 -0.00349 -0.00148 -0.00395
F31 -0.00421 0.00068 0.00159
F32 -0.00001 -0.00008 0.00015
F33 0.00623 -0.00573 -0.00154
Mg1 -0.00487 0.00020 0.00240
Mg2 0.00157 -0.00029 0.00350
Mg3 -0.03492 -0.00201 -0.03113
In1 0.00265 -0.00428 -0.00232
In2 -0.09522 0.00368 -0.07328
In3 -0.00692 0.00227 0.02068

F19 moved by 0.00025 0.01500 0.00003
Sm1 0.01048 -0.00989 0.00510
Sm2 0.00283 -0.00033 0.00525
Sm3 0.00292 0.00722 0.01272
Sc1 0.00337 0.00639 -0.00302
Sc2 0.00189 -0.01297 -0.02513
Sc3 0.00159 0.00392 -0.01037
F1 -0.00481 0.00444 -0.00177
F2 -0.00011 0.00306 -0.00043
F3 -0.00138 -0.00229 -0.00492
F4 0.00050 0.00078 0.00152
F5 -0.00525 0.00497 -0.00226
F6 0.00095 0.00327 -0.00219
F7 0.00149 -0.00039 0.00212
F8 -0.00034 -0.00330 -0.00826
F9 0.00188 -0.00216 0.00767
F10 0.00417 0.00326 0.00175
F11 -0.00660 -0.01069 0.00448
F12 -0.00621 0.00288 -0.00209
F13 -0.00182 -0.00029 0.00021
F14 0.00513 -0.00205 -0.00045
F15 -0.00359 0.00332 0.00007
F16 -0.00336 -0.00101 -0.00527
F17 -0.00029 -0.00159 0.00085
F18 -0.00071 0.00697 0.00192
F19 0.00067 -0.03136 -0.00098
F20 -0.00140 -0.00210 0.00259
F21 -0.00310 0.01227 -0.00644
F22 0.00943 0.00978 0.00395
F23 0.00403 -0.00063 0.00869
F24 -0.00256 0.00147 -0.00500
F25 -0.00173 0.00049 0.00041
F26 -0.01376 0.00134 -0.01339
F27 0.00178 -0.00171 0.00986
F28 -0.00049 0.00266 -0.00831
F29 0.00182 0.00489 0.00182
F30 -0.00266 -0.00179 -0.00219
F31 -0.00157 -0.00062 0.00119
F32 -0.00035 -0.00033 0.00033
F33 0.00605 -0.00582 -0.00080
Mg1 -0.00152 -0.00468 0.00147
Mg2 0.00155 -0.00065 0.00198
Mg3 0.00460 0.01123 0.00425
In1 0.00543 -0.00351 -0.00332
In2 -0.00311 0.00890 0.00452
In3 -0.00584 -0.00333 0.02185

F19 moved by -0.00025 -0.01500 -0.00003
Sm1 0.01048 -0.00981 0.00523
Sm2 0.00272 0.00044 0.00544
Sm3 0.00293 0.00712 0.01292
Sc1 0.00337 0.00620 -0.00278
Sc2 0.00093 0.01354 -0.02453
Sc3 0.00149 -0.00347 -0.00939
F1 -0.00483 0.00440 -0.00184
F2 -0.00012 0.00295 -0.00044
F3 -0.00143 -0.00223 -0.00485
F4 0.00056 0.00089 0.00133
F5 -0.00523 0.00497 -0.00233
F6 0.00099 0.00324 -0.00227
F7 0.00158 -0.00031 0.00195
F8 -0.00039 -0.00321 -0.00830
F9 0.00184 -0.00214 0.00759
F10 0.00420 0.00323 0.00172
F11 -0.00659 -0.01071 0.00444
F12 -0.00561 -0.00214 -0.00223
F13 -0.00170 -0.00165 0.00059
F14 -0.00205 -0.00593 -0.00016
F15 0.00007 0.00122 0.00028
F16 -0.00353 0.00179 -0.00463
F17 0.00010 -0.00173 -0.00007
F18 -0.00107 0.00682 0.00264
F19 0.00319 0.03065 -0.00038
F20 -0.00151 0.00068 0.00237
F21 0.00796 -0.00992 0.00564
F22 -0.00041 -0.00753 -0.00672
F23 0.00397 -0.00155 0.00868
F24 -0.00304 -0.00506 -0.00431
F25 -0.00089 -0.00017 -0.00050
F26 -0.01374 0.00137 -0.01344
F27 0.00046 -0.00638 -0.00776
F28 0.00089 0.00137 0.00721
F29 0.00184 0.00131 0.00209
F30 -0.00277 -0.00106 -0.00238
F31 -0.00173 0.00197 0.00069
F32 -0.00104 -0.00058 0.00119
F33 0.00603 -0.00581 -0.00077
Mg1 -0.00114 0.00481 0.00123
Mg2 0.00154 0.00004 0.00197
Mg3 -0.00295 -0.00935 -0.00221
In1 0.00568 -0.00544 -0.00317
In2 0.00492 -0.01111 0.00983
In3 -0.00595 0.00829 0.02044

F19 moved by 0.00139 0.00013 0.01493
Sm1 0.01023 -0.01008 -0.00300
Sm2 0.00255 0.00022 -0.00186
Sm3 0.00242 0.00717 0.00426
Sc1 0.00364 0.00637 -0.01201
Sc2 -0.00183 0.00047 -0.00384
Sc3 0.00532 -0.00018 -0.02274
F1 -0.00323 0.00447 0.00154
F2 0.00111 0.00297 0.00238
F3 -0.00216 -0.00219 -0.00262
F4 0.00008 0.00105 0.00382
F5 -0.00608 0.00506 0.00017
F6 0.00042 0.00354 -0.00016
F7 -0.00070 -0.00033 0.00602
F8 0.00103 -0.00309 -0.00469
F9 0.00369 -0.00214 0.01113
F10 0.00358 0.00326 0.00408
F11 -0.00747 -0.01065 0.00706
F12 -0.00826 0.00061 -0.00595
F13 -0.00054 -0.00120 0.00263
F14 0.00948 -0.00477 -0.00964
F15 0.00705 0.00304 -0.01005
F16 -0.00648 -0.00042 0.00782
F17 -0.00100 -0.00055 0.00179
F18 -0.00183 0.00561 0.00355
F19 -0.14089 0.00192 -0.14025
F20 -0.00392 -0.00078 0.00289
F21 0.00666 -0.01135 -0.00186
F22 0.00942 0.01328 -0.00164
F23 0.00514 -0.00114 0.01044
F24 -0.00688 -0.00212 -0.01123
F25 -0.00241 0.00122 0.00176
F26 -0.01473 0.00120 -0.01085
F27 0.00257 0.00629 0.01438
F28 0.00190 -0.00740 0.01454
F29 0.00601 0.00301 -0.00461
F30 -0.00047 -0.00131 0.00224
F31 -0.00175 0.00087 0.00226
F32 -0.00189 -0.00157 0.00243
F33 0.00547 -0.00607 0.00133
Mg1 0.00138 -0.00008 0.00043
Mg2 0.00162 -0.00034 -0.00233
Mg3 0.02814 0.00325 0.03964
In1 0.00946 -0.00472 -0.01197
In2 0.08964 -0.00535 0.09019
In3 -0.00547 0.00297 0.02256

F19 moved by -0.00139 -0.00013 -0.01493
Sm1 0.01072 -0.00962 0.01334
Sm2 0.00301 -0.00011 0.01258
Sm3 0.00343 0.00717 0.02139
Sc1 0.00310 0.00622 0.00622
Sc2 0.00467 0.00009 -0.04584
Sc3 -0.00230 0.00065 0.00304
F1 -0.00641 0.00437 -0.00516
F2 -0.00135 0.00303 -0.00325
F3 -0.00065 -0.00233 -0.00714
F4 0.00099 0.00063 -0.00097
F5 -0.00440 0.00488 -0.00476
F6 0.00152 0.00297 -0.00431
F7 0.00378 -0.00038 -0.00196
F8 -0.00176 -0.00341 -0.01186
F9 0.00003 -0.00215 0.00413
F10 0.00478 0.00323 -0.00061
F11 -0.00571 -0.01075 0.00186
F12 -0.00355 0.00012 0.00161
F13 -0.00299 -0.00075 -0.00187
F14 -0.00627 -0.00321 0.00901
F15 -0.01050 0.00152 0.01039
F16 -0.00045 0.00118 -0.01741
F17 0.00081 -0.00275 -0.00102
F18 0.00004 0.00816 0.00099
F19 0.14161 -0.00193 0.13821
F20 0.00090 -0.00065 0.00202
F21 -0.00194 0.01372 0.00083
F22 -0.00048 -0.01092 -0.00128
F23 0.00285 -0.00103 0.00694
F24 0.00130 -0.00149 0.00201
F25 -0.00020 -0.00091 -0.00185
F26 -0.01276 0.00151 -0.01599
F27 -0.00041 -0.01471 -0.01251
F28 -0.00159 0.01176 -0.01603
F29 -0.00239 0.00319 0.00860
F30 -0.00496 -0.00154 -0.00682
F31 -0.00154 0.00047 -0.00038
F32 0.00052 0.00067 -0.00091
F33 0.00661 -0.00555 -0.00289
Mg1 -0.00403 0.00021 0.00237
Mg2 0.00147 -0.00027 0.00628
Mg3 -0.03008 -0.00173 -0.03991
In1 0.00172 -0.00423 0.00547
In2 -0.08079 0.00269 -0.07211
In3 -0.00635 0.00197 0.01958

F20 moved by 0.01500 0.00003 0.00001
Sm1 0.01031 -0.01001 0.00109
Sm2 0.00685 -0.00029 0.00359
Sm3 0.00333 0.00724 0.00872
Sc1 0.00358 0.00634 -0.00729
Sc2 0.00477 0.00062 -0.02376
Sc3 0.00103 0.00023 -0.01408
F1 -0.00417 0.00447 -0.00030
F2 0.00050 0.00299 0.00103
F3 -0.00256 -0.00292 -0.00260
F4 -0.00433 0.00291 0.00317
F5 -0.00565 0.00496 -0.00110
F6 0.00069 0.00333 -0.00115
F7 0.00053 -0.00034 0.00391
F8 0.00058 -0.00367 -0.00791
F9 0.00277 -0.00211 0.00940
F10 0.00373 0.00320 0.00257
F11 -0.00709 -0.01058 0.00590
F12 -0.00830 0.00080 -0.00607
F13 -0.00202 -0.00075 -0.00244
F14 -0.00223 0.00147 0.00553
F15 -0.00533 -0.00291 0.00643
F16 0.04203 0.00053 -0.02466
F17 0.00274 0.00758 0.00323
F18 0.00063 -0.00483 0.00502
F19 0.00443 -0.00026 -0.00353
F20 -0.14410 -0.00026 -0.10280
F21 0.00598 0.00587 -0.00171
F22 0.00985 -0.00754 -0.00225
F23 0.00444 -0.00109 0.00995
F24 -0.00217 -0.00187 -0.00348
F25 -0.00153 0.00018 0.00097
F26 -0.01424 0.00132 -0.01214
F27 0.00067 -0.00425 0.00207
F28 -0.00027 0.00223 0.00042
F29 0.00075 0.00314 0.00349
F30 -0.00168 -0.00141 -0.00036
F31 -0.00063 0.00068 0.00273
F32 -0.00091 -0.00047 0.00177
F33 0.00575 -0.00586 0.00030
Mg1 -0.00737 0.00046 0.01080
Mg2 0.00153 -0.00034 -0.00050
Mg3 0.00308 0.00087 -0.00107
In1 0.02615 -0.00629 0.04254
In2 0.07355 0.00414 0.06686
In3 -0.00563 0.00249 0.01767

F20 moved by -0.01500 -0.00003 -0.00001
Sm1 0.01064 -0.00970 0.00925
Sm2 -0.00128 0.00043 0.00710
Sm3 0.00250 0.00709 0.01695
Sc1 0.00316 0.00625 0.00151
Sc2 -0.00199 -0.00005 -0.02591
Sc3 0.00206 0.00023 -0.00562
F1 -0.00547 0.00437 -0.00332
F2 -0.00074 0.00301 -0.00191
F3 -0.00026 -0.00159 -0.00717
F4 0.00542 -0.00128 -0.00043
F5 -0.00482 0.00498 -0.00350
F6 0.00125 0.00318 -0.00332
F7 0.00256 -0.00037 0.00015
F8 -0.00132 -0.00284 -0.00862
F9 0.00094 -0.00218 0.00585
F10 0.00464 0.00329 0.00090
F11 -0.00609 -0.01083 0.00301
F12 -0.00352 -0.00007 0.00177
F13 -0.00149 -0.00120 0.00324
F14 0.00548 -0.00954 -0.00615
F15 0.00193 0.00755 -0.00610
F16 -0.04921 0.00015 0.01529
F17 -0.00299 -0.01077 -0.00239
F18 -0.00254 0.01854 -0.00046
F19 -0.00100 -0.00028 0.00182
F20 0.14697 -0.00056 0.11030
F21 -0.00130 -0.00350 0.00072
F22 -0.00100 0.00993 -0.00068
F23 0.00356 -0.00109 0.00742
F24 -0.00345 -0.00173 -0.00582
F25 -0.00109 0.00014 -0.00106
F26 -0.01325 0.00139 -0.01470
F27 0.00158 -0.00387 0.00012
F28 0.00068 0.00185 -0.00148
F29 0.00291 0.00306 0.00043
F30 -0.00375 -0.00144 -0.00422
F31 -0.00267 0.00067 -0.00088
F32 -0.00047 -0.00044 -0.00026
F33 0.00633 -0.00576 -0.00187
Mg1 0.00476 -0.00034 -0.00812
Mg2 0.00156 -0.00027 0.00446
Mg3 -0.00181 0.00088 0.00279
In1 -0.01411 -0.00277 -0.04664
In2 -0.07712 -0.00699 -0.05702
In3 -0.00618 0.00247 0.02458

F20 moved by 0.00025 0.01500 0.00003
Sm1 0.01049 -0.00999 0.00514
Sm2 0.00256 -0.00584 0.00578
Sm3 0.00287 0.00831 0.01232
Sc1 0.00339 0.00632 -0.00299
Sc2 0.00179 -0.00810 -0.02348
Sc3 0.00149 0.00043 -0.00999
F1 -0.00487 0.00466 -0.00176
F2 -0.00011 0.00301 -0.00041
F3 -0.00078 -0.00261 -0.00625
F4 -0.00021 0.00033 0.00562
F5 -0.00529 0.00489 -0.00222
F6 0.00096 0.00326 -0.00222
F7 0.00152 -0.00036 0.00208
F8 -0.00033 -0.00387 -0.00824
F9 0.00191 -0.00221 0.00765
F10 0.00414 0.00332 0.00156
F11 -0.00658 -0.01036 0.00453
F12 -0.00596 0.00450 -0.00283
F13 -0.00187 0.00115 0.00017
F14 0.00245 -0.00160 0.00626
F15 -0.00286 0.00288 -0.00499
F16 -0.00104 -0.00411 -0.00599
F17 0.00392 0.00590 0.00637
F18 -0.00704 0.01948 -0.00648
F19 0.00172 -0.00166 -0.00093
F20 -0.00415 -0.03033 0.00351
F21 0.00373 0.00477 0.00068
F22 0.00101 0.00517 -0.00377
F23 0.00401 -0.00106 0.00870
F24 -0.00291 -0.00127 -0.00481
F25 -0.00132 0.00019 0.00000
F26 -0.01376 0.00135 -0.01340
F27 0.00100 -0.00407 0.00128
F28 0.00028 0.00197 -0.00064
F29 0.00183 0.00373 0.00190
F30 -0.00269 -0.00144 -0.00224
F31 -0.00158 0.00029 0.00106
F32 -0.00069 -0.00046 0.00074
F33 0.00604 -0.00581 -0.00076
Mg1 -0.00095 -0.00752 0.00063
Mg2 0.00154 -0.00033 0.00194
Mg3 0.00080 0.00319 0.00061
In1 0.00226 0.00424 -0.00772
In2 0.00913 0.00751 0.01243
In3 -0.00586 0.00215 0.02115

F20 moved by -0.00025 -0.01500 -0.00003
Sm1 0.01046 -0.00972 0.00518
Sm2 0.00301 0.00597 0.00485
Sm3 0.00298 0.00602 0.01335
Sc1 0.00335 0.00628 -0.00280
Sc2 0.00111 0.00866 -0.02613
Sc3 0.00160 0.00003 -0.00973
F1 -0.00477 0.00418 -0.00185
F2 -0.00013 0.00300 -0.00046
F3 -0.00203 -0.00190 -0.00352
F4 0.00129 0.00129 -0.00279
F5 -0.00519 0.00505 -0.00237
F6 0.00099 0.00325 -0.00225
F7 0.00156 -0.00035 0.00199
F8 -0.00041 -0.00264 -0.00833
F9 0.00181 -0.00208 0.00761
F10 0.00423 0.00317 0.00191
F11 -0.00660 -0.01104 0.00439
F12 -0.00585 -0.00373 -0.00153
F13 -0.00165 -0.00309 0.00063
F14 0.00066 -0.00642 -0.00696
F15 -0.00066 0.00169 0.00530
F16 -0.00582 0.00492 -0.00388
F17 -0.00400 -0.00914 -0.00543
F18 0.00546 -0.00594 0.01132
F19 0.00164 0.00112 -0.00074
F20 0.00064 0.02869 0.00160
F21 0.00094 -0.00224 -0.00167
F22 0.00779 -0.00298 0.00082
F23 0.00399 -0.00112 0.00867
F24 -0.00271 -0.00233 -0.00449
F25 -0.00130 0.00012 -0.00008
F26 -0.01373 0.00135 -0.01344
F27 0.00125 -0.00405 0.00092
F28 0.00013 0.00210 -0.00042
F29 0.00183 0.00247 0.00202
F30 -0.00274 -0.00141 -0.00234
F31 -0.00173 0.00106 0.00079
F32 -0.00070 -0.00045 0.00077
F33 0.00604 -0.00582 -0.00080
Mg1 -0.00173 0.00764 0.00209
Mg2 0.00155 -0.00028 0.00201
Mg3 0.00045 -0.00144 0.00111
In1 0.00840 -0.01303 0.00042
In2 -0.00544 -0.00966 0.00317
In3 -0.00594 0.00280 0.02109

F20 moved by 0.00139 0.00013 0.01493
Sm1 0.01033 -0.01026 -0.00474
Sm2 0.00634 -0.00253 0.00329
Sm3 0.00455 0.00846 0.00049
Sc1 0.00391 0.00640 -0.01396
Sc2 0.00134 0.00098 -0.02006
Sc3 0.00053 0.00020 -0.02083
F1 -0.00325 0.00460 0.00145
F2 0.00141 0.00298 0.00320
F3 -0.00285 -0.00456 -0.00032
F4 -0.00686 0.00929 0.01616
F5 -0.00638 0.00479 0.00085
F6 0.00025 0.00343 0.00046
F7 -0.00102 -0.00032 0.00677
F8 0.00107 -0.00364 -0.00666
F9 0.00424 -0.00210 0.01211
F10 0.00318 0.00276 0.00371
F11 -0.00796 -0.00960 0.00824
F12 -0.00935 -0.00014 -0.00901
F13 -0.00292 -0.00080 -0.00493
F14 0.00155 0.00791 0.01238
F15 -0.00156 -0.00878 0.01377
F16 0.01456 0.00006 -0.02749
F17 0.00516 0.01039 -0.00080
F18 0.00449 -0.01035 0.00067
F19 -0.00124 -0.00012 -0.00033
F20 -0.12166 0.00242 -0.17378
F21 0.00642 0.00564 -0.00542
F22 0.00958 -0.00613 -0.00703
F23 0.00511 -0.00110 0.01179
F24 -0.00152 -0.00201 -0.00263
F25 -0.00190 0.00028 0.00248
F26 -0.01505 0.00133 -0.01018
F27 0.00007 -0.00408 0.00392
F28 -0.00088 0.00210 0.00226
F29 -0.00009 0.00315 0.00501
F30 -0.00010 -0.00138 0.00260
F31 0.00073 0.00069 0.00535
F32 -0.00128 -0.00057 0.00326
F33 0.00531 -0.00593 0.00192
Mg1 -0.00618 0.00083 0.02041
Mg2 0.00152 -0.00039 -0.00417
Mg3 0.00359 0.00060 -0.00833
In1 0.05130 -0.00930 0.09873
In2 0.05068 0.00224 0.06648
In3 -0.00518 0.00255 0.01290

F20 moved by -0.00139 -0.00013 -0.01493
Sm1 0.01063 -0.00945 0.01506
Sm2 -0.00076 0.00261 0.00750
Sm3 0.00133 0.00589 0.02511
Sc1 0.00283 0.00620 0.00814
Sc2 0.00152 -0.00042 -0.02978
Sc3 0.00257 0.00026 0.00109
F1 -0.00639 0.00424 -0.00507
F2 -0.00164 0.00302 -0.00406
F3 0.00002 -0.00002 -0.00938
F4 0.00771 -0.00739 -0.01297
F5 -0.00410 0.00514 -0.00544
F6 0.00169 0.00308 -0.00492
F7 0.00409 -0.00039 -0.00270
F8 -0.00185 -0.00290 -0.00997
F9 -0.00051 -0.00219 0.00317
F10 0.00518 0.00372 -0.00025
F11 -0.00523 -0.01178 0.00070
F12 -0.00244 0.00086 0.00473
F13 -0.00062 -0.00113 0.00566
F14 0.00156 -0.01624 -0.01330
F15 -0.00198 0.01367 -0.01379
F16 -0.02112 0.00072 0.01739
F17 -0.00528 -0.01349 0.00151
F18 -0.00622 0.02387 0.00376
F19 0.00468 -0.00042 -0.00130
F20 0.11746 -0.00317 0.17334
F21 -0.00176 -0.00316 0.00449
F22 -0.00070 0.00834 0.00420
F23 0.00289 -0.00108 0.00560
F24 -0.00409 -0.00159 -0.00663
F25 -0.00072 0.00003 -0.00256
F26 -0.01245 0.00138 -0.01665
F27 0.00218 -0.00404 -0.00171
F28 0.00130 0.00198 -0.00331
F29 0.00374 0.00305 -0.00107
F30 -0.00533 -0.00148 -0.00716
F31 -0.00403 0.00065 -0.00350
F32 -0.00010 -0.00034 -0.00174
F33 0.00677 -0.00570 -0.00347
Mg1 0.00351 -0.00070 -0.01761
Mg2 0.00157 -0.00022 0.00810
Mg3 -0.00239 0.00116 0.01006
In1 -0.03480 -0.00011 -0.09711
In2 -0.05209 -0.00487 -0.05345
In3 -0.00663 0.00241 0.02930

F21 moved by 0.01500 0.00003 0.00001
Sm1 0.01056 -0.00979 0.00742
Sm2 0.00224 -0.00073 0.00734
Sm3 0.00301 0.00731 0.01484
Sc1 0.00323 0.00627 -0.00063
Sc2 0.02386 -0.00935 -0.04237
Sc3 0.00215 0.00010 -0.00795
F1 -0.00532 0.00446 -0.00281
F2 -0.00045 0.00300 -0.00122
F3 -0.00105 -0.00259 -0.00574
F4 0.00060 0.00103 0.00123
F5 -0.00503 0.00494 -0.00292
F6 0.00112 0.00322 -0.00282
F7 0.00205 -0.00036 0.00106
F8 -0.00070 -0.00331 -0.00901
F9 0.00140 -0.00215 0.00674
F10 0.00434 0.00320 0.00108
F11 -0.00631 -0.01061 0.00373
F12 0.01438 0.00320 0.00368
F13 -0.00510 -0.00109 0.00101
F14 0.02723 0.01128 -0.02582
F15 -0.00218 -0.00034 0.00124
F16 -0.00624 -0.00392 -0.00662
F17 0.00070 -0.00058 -0.00008
F18 0.00261 0.00613 -0.00141
F19 0.00248 -0.00579 0.00345
F20 0.00217 0.00063 0.00625
F21 -0.08510 -0.01964 0.05133
F22 -0.00226 0.00322 0.00108
F23 0.00374 -0.00112 0.00780
F24 -0.00594 -0.00084 -0.00368
F25 -0.00125 0.00013 -0.00053
F26 -0.01349 0.00139 -0.01408
F27 0.00183 -0.00362 0.00083
F28 0.00059 0.00164 -0.00054
F29 0.00622 0.00357 -0.00295
F30 -0.00325 -0.00142 -0.00326
F31 -0.00263 0.00109 -0.00045
F32 -0.00064 -0.00043 0.00033
F33 0.00619 -0.00579 -0.00137
Mg1 0.01119 0.00485 -0.00796
Mg2 0.00164 -0.00026 0.00331
Mg3 -0.00356 -0.00130 0.00166
In1 0.00316 -0.00225 -0.00270
In2 0.01931 0.01396 -0.00112
In3 -0.00749 0.00265 0.02263

F21 moved by -0.01500 -0.00003 -0.00001
Sm1 0.01039 -0.00991 0.00292
Sm2 0.00336 0.00085 0.00337
Sm3 0.00285 0.00703 0.01081
Sc1 0.00351 0.00633 -0.00515
Sc2 -0.01985 0.00870 -0.00849
Sc3 0.00094 0.00036 -0.01176
F1 -0.00433 0.00438 -0.00081
F2 0.00022 0.00300 0.00035
F3 -0.00177 -0.00193 -0.00401
F4 0.00046 0.00065 0.00162
F5 -0.00545 0.00500 -0.00167
F6 0.00082 0.00329 -0.00165
F7 0.00103 -0.00035 0.00300
F8 -0.00003 -0.00320 -0.00756
F9 0.00232 -0.00214 0.00851
F10 0.00402 0.00329 0.00238
F11 -0.00687 -0.01079 0.00519
F12 -0.02634 -0.00272 -0.00801
F13 0.00153 -0.00080 -0.00036
F14 -0.02350 -0.01880 0.02436
F15 -0.00134 0.00486 -0.00087
F16 -0.00055 0.00462 -0.00334
F17 -0.00089 -0.00275 0.00088
F18 -0.00444 0.00767 0.00606
F19 0.00103 0.00527 -0.00509
F20 -0.00512 -0.00203 -0.00127
F21 0.08887 0.02358 -0.05101
F22 0.01111 -0.00082 -0.00395
F23 0.00426 -0.00107 0.00957
F24 0.00031 -0.00273 -0.00556
F25 -0.00137 0.00018 0.00044
F26 -0.01400 0.00132 -0.01276
F27 0.00043 -0.00449 0.00137
F28 -0.00017 0.00243 -0.00051
F29 -0.00252 0.00263 0.00682
F30 -0.00218 -0.00143 -0.00132
F31 -0.00068 0.00027 0.00230
F32 -0.00074 -0.00047 0.00118
F33 0.00589 -0.00584 -0.00020
Mg1 -0.01443 -0.00562 0.01157
Mg2 0.00145 -0.00035 0.00065
Mg3 0.00477 0.00303 0.00007
In1 0.00792 -0.00673 -0.00381
In2 -0.01657 -0.01606 0.01616
In3 -0.00434 0.00231 0.01962

F21 moved by 0.00025 0.01500 0.00003
Sm1 0.01051 -0.00989 0.00438
Sm2 0.00486 -0.00009 0.00790
Sm3 0.00251 0.00734 0.01092
Sc1 0.00342 0.00631 -0.00381
Sc2 -0.00061 0.02668 -0.02764
Sc3 0.00186 -0.00001 -0.00883
F1 -0.00502 0.00456 -0.00205
F2 0.00001 0.00300 -0.00005
F3 -0.00169 -0.00296 -0.00443
F4 0.00049 0.00197 0.00226
F5 -0.00535 0.00484 -0.00200
F6 0.00090 0.00315 -0.00194
F7 0.00139 -0.00035 0.00224
F8 0.00008 -0.00289 -0.00633
F9 0.00214 -0.00213 0.00816
F10 0.00415 0.00278 0.00165
F11 -0.00660 -0.01035 0.00463
F12 -0.00495 0.00148 -0.00409
F13 -0.00428 -0.00087 -0.00973
F14 0.02161 -0.01024 -0.01826
F15 -0.00248 0.01059 0.00047
F16 -0.01146 0.01346 0.01361
F17 0.00043 0.00188 -0.00103
F18 -0.00106 0.00305 0.00184
F19 -0.00909 0.01101 -0.01265
F20 0.00336 0.00274 0.00656
F21 -0.02108 -0.16077 0.01916
F22 0.00118 0.05223 -0.00302
F23 0.00422 -0.00112 0.00953
F24 0.00046 -0.00031 0.00511
F25 -0.00139 -0.00053 0.00037
F26 -0.01386 0.00146 -0.01308
F27 0.00139 -0.00605 -0.00009
F28 0.00027 0.00402 -0.00152
F29 -0.00315 0.00100 0.00951
F30 -0.00264 -0.00143 -0.00213
F31 -0.00213 0.00106 -0.00030
F32 -0.00077 0.00027 0.00130
F33 0.00596 -0.00570 -0.00049
Mg1 0.00789 0.02259 -0.00565
Mg2 0.00146 -0.00030 0.00109
Mg3 0.00291 -0.00168 0.00648
In1 0.00966 -0.00530 -0.01010
In2 0.01067 0.03267 0.00560
In3 -0.00618 0.00282 0.01646

F21 moved by -0.00025 -0.01500 -0.00003
Sm1 0.01045 -0.00981 0.00597
Sm2 0.00074 0.00016 0.00287
Sm3 0.00333 0.00701 0.01471
Sc1 0.00333 0.00628 -0.00197
Sc2 0.00466 -0.02734 -0.02317
Sc3 0.00122 0.00048 -0.01087
F1 -0.00463 0.00428 -0.00158
F2 -0.00025 0.00300 -0.00082
F3 -0.00112 -0.00158 -0.00534
F4 0.00058 -0.00028 0.00060
F5 -0.00513 0.00509 -0.00259
F6 0.00104 0.00336 -0.00253
F7 0.00169 -0.00036 0.00182
F8 -0.00081 -0.00361 -0.01019
F9 0.00159 -0.00216 0.00710
F10 0.00421 0.00370 0.00181
F11 -0.00658 -0.01104 0.00428
F12 -0.00682 -0.00066 -0.00017
F13 0.00070 -0.00096 0.01039
F14 -0.01836 0.00183 0.01755
F15 -0.00099 -0.00591 -0.00016
F16 0.00433 -0.01247 -0.02286
F17 -0.00062 -0.00513 0.00181
F18 -0.00069 0.01068 0.00266
F19 0.01208 -0.01137 0.01059
F20 -0.00610 -0.00415 -0.00145
F21 0.02420 0.16076 -0.02014
F22 0.00783 -0.05179 0.00022
F23 0.00378 -0.00106 0.00784
F24 -0.00607 -0.00324 -0.01440
F25 -0.00123 0.00084 -0.00045
F26 -0.01363 0.00125 -0.01375
F27 0.00086 -0.00208 0.00228
F28 0.00014 0.00006 0.00044
F29 0.00685 0.00523 -0.00566
F30 -0.00279 -0.00143 -0.00244
F31 -0.00118 0.00028 0.00215
F32 -0.00061 -0.00118 0.00021
F33 0.00611 -0.00593 -0.00108
Mg1 -0.01182 -0.02359 0.00988
Mg2 0.00163 -0.00031 0.00286
Mg3 -0.00162 0.00350 -0.00471
In1 0.00152 -0.00358 0.00350
In2 -0.00617 -0.02888 0.00903
In3 -0.00565 0.00212 0.02575

F21 moved by 0.00139 0.00013 0.01493
Sm1 0.01020 -0.01002 -0.00218
Sm2 -0.00092 0.00218 -0.00307
Sm3 0.00267 0.00679 0.00646
Sc1 0.00380 0.00638 -0.01008
Sc2 -0.00478 0.00522 0.00577
Sc3 0.00137 0.00053 -0.01637
F1 -0.00304 0.00425 0.00169
F2 0.00100 0.00298 0.00214
F3 -0.00182 -0.00145 -0.00316
F4 0.00052 0.00019 0.00236
F5 -0.00591 0.00510 -0.00026
F6 0.00047 0.00341 -0.00038
F7 -0.00015 -0.00033 0.00509
F8 0.00045 -0.00318 -0.00633
F9 0.00330 -0.00215 0.01039
F10 0.00371 0.00364 0.00414
F11 -0.00740 -0.01100 0.00678
F12 -0.01089 -0.00019 -0.01219
F13 0.00375 -0.01042 0.02017
F14 -0.02009 -0.01578 0.00834
F15 -0.00077 0.00517 -0.00235
F16 -0.00624 0.01262 -0.00013
F17 -0.00100 -0.00248 -0.00012
F18 -0.00358 0.00751 0.00420
F19 0.00320 -0.00668 -0.00194
F20 -0.00232 0.00064 -0.00202
F21 0.04496 0.01776 -0.09656
F22 0.00637 -0.00179 -0.01102
F23 0.00480 -0.00106 0.01090
F24 -0.00101 0.00420 0.00587
F25 -0.00179 -0.00011 0.00187
F26 -0.01456 0.00120 -0.01133
F27 0.00063 -0.00496 0.00283
F28 -0.00005 0.00278 0.00073
F29 -0.00021 0.00299 0.00523
F30 -0.00105 -0.00143 0.00084
F31 -0.00066 0.00031 0.00272
F32 -0.00116 -0.00009 0.00267
F33 0.00553 -0.00593 0.00109
Mg1 -0.00944 -0.00915 0.02841
Mg2 0.00154 -0.00040 -0.00235
Mg3 0.00094 0.00306 -0.00064
In1 0.00838 -0.00695 -0.00429
In2 -0.00170 -0.00536 0.03271
In3 -0.00704 0.00201 0.01338

F21 moved by -0.00139 -0.00013 -0.01493
Sm1 0.01075 -0.00968 0.01249
Sm2 0.00642 -0.00205 0.01374
Sm3 0.00318 0.00754 0.01918
Sc1 0.00295 0.00621 0.00427
Sc2 0.00837 -0.00530 -0.05595
Sc3 0.00172 -0.00007 -0.00337
F1 -0.00659 0.00459 -0.00529
F2 -0.00123 0.00302 -0.00301
F3 -0.00099 -0.00307 -0.00660
F4 0.00055 0.00147 0.00048
F5 -0.00456 0.00484 -0.00432
F6 0.00146 0.00310 -0.00408
F7 0.00322 -0.00037 -0.00102
F8 -0.00119 -0.00333 -0.01023
F9 0.00043 -0.00214 0.00488
F10 0.00465 0.00286 -0.00066
F11 -0.00578 -0.01041 0.00215
F12 -0.00085 0.00096 0.00791
F13 -0.00715 0.00815 -0.01876
F14 0.02366 0.00796 -0.00893
F15 -0.00275 -0.00061 0.00271
F16 -0.00069 -0.01157 -0.00968
F17 0.00081 -0.00084 0.00088
F18 0.00176 0.00628 0.00037
F19 0.00019 0.00623 0.00033
F20 -0.00066 -0.00206 0.00693
F21 -0.04041 -0.01347 0.09480
F22 0.00249 0.00418 0.00810
F23 0.00320 -0.00112 0.00649
F24 -0.00464 -0.00803 -0.01548
F25 -0.00083 0.00042 -0.00196
F26 -0.01294 0.00151 -0.01550
F27 0.00162 -0.00315 -0.00061
F28 0.00045 0.00128 -0.00177
F29 0.00384 0.00321 -0.00128
F30 -0.00437 -0.00142 -0.00541
F31 -0.00263 0.00104 -0.00085
F32 -0.00023 -0.00083 -0.00116
F33 0.00655 -0.00570 -0.00264
Mg1 0.00584 0.00824 -0.02495
Mg2 0.00155 -0.00021 0.00629
Mg3 0.00030 -0.00129 0.00232
In1 0.00275 -0.00201 -0.00215
In2 0.00450 0.00270 -0.01751
In3 -0.00472 0.00294 0.02887

F22 moved by 0.01500 0.00003 0.00001
Sm1 0.01058 -0.00977 0.00734
Sm2 0.00196 0.00057 0.00694
Sm3 0.00315 0.00716 0.01474
Sc1 0.00324 0.00627 -0.00075
Sc2 0.01682 0.00489 -0.03730
Sc3 0.00207 0.00038 -0.00809
F1 -0.00526 0.00437 -0.00281
F2 -0.00044 0.00301 -0.00119
F3 -0.00127 -0.00244 -0.00527
F4 0.00085 0.00127 0.00122
F5 -0.00504 0.00494 -0.00289
F6 0.00111 0.00322 -0.00279
F7 0.00202 -0.00036 0.00112
F8 -0.00075 -0.00308 -0.00912
F9 0.00142 -0.00214 0.00679
F10 0.00438 0.00314 0.00111
F11 -0.00638 -0.01064 0.00382
F12 0.01805 -0.00129 0.00336
F13 -0.00447 -0.00084 0.00064
F14 0.00140 -0.00195 0.00085
F15 0.01409 -0.01042 -0.02295
F16 -0.00478 0.00472 -0.00670
F17 0.00410 -0.00123 -0.00413
F18 0.00006 0.00562 0.00211
F19 0.00345 0.00462 0.00397
F20 0.00395 -0.00423 0.00716
F21 -0.00433 -0.00196 0.00212
F22 -0.07591 0.02758 0.04549
F23 0.00375 -0.00106 0.00784
F24 -0.00535 -0.00251 -0.00389
F25 -0.00127 0.00016 -0.00046
F26 -0.01351 0.00140 -0.01404
F27 0.00147 -0.00362 0.00116
F28 0.00084 0.00154 -0.00080
F29 0.00598 0.00259 -0.00260
F30 -0.00321 -0.00145 -0.00320
F31 -0.00249 0.00027 -0.00025
F32 -0.00063 -0.00044 0.00028
F33 0.00619 -0.00579 -0.00135
Mg1 0.01418 -0.00862 -0.01014
Mg2 0.00163 -0.00030 0.00326
Mg3 -0.00321 0.00286 0.00125
In1 0.00217 -0.00660 -0.00342
In2 0.01670 -0.01213 -0.00114
In3 -0.00732 0.00229 0.02270

F22 moved by -0.01500 -0.00003 -0.00001
Sm1 0.01037 -0.00993 0.00299
Sm2 0.00363 -0.00047 0.00375
Sm3 0.00270 0.00718 0.01091
Sc1 0.00350 0.00632 -0.00504
Sc2 -0.01317 -0.00351 -0.01329
Sc3 0.00103 0.00008 -0.01163
F1 -0.00439 0.00447 -0.00081
F2 0.00021 0.00299 0.00032
F3 -0.00154 -0.00208 -0.00449
F4 0.00020 0.00040 0.00163
F5 -0.00544 0.00500 -0.00170
F6 0.00083 0.00329 -0.00168
F7 0.00106 -0.00035 0.00295
F8 0.00002 -0.00343 -0.00744
F9 0.00229 -0.00215 0.00846
F10 0.00398 0.00335 0.00235
F11 -0.00680 -0.01076 0.00510
F12 -0.02997 0.00231 -0.00774
F13 0.00092 -0.00115 0.00006
F14 0.00172 -0.00602 -0.00146
F15 -0.01741 0.01468 0.02270
F16 -0.00201 -0.00390 -0.00324
F17 -0.00434 -0.00209 0.00502
F18 -0.00184 0.00818 0.00247
F19 0.00003 -0.00519 -0.00562
F20 -0.00688 0.00273 -0.00218
F21 0.00902 0.00427 -0.00305
F22 0.08474 -0.02719 -0.04778
F23 0.00425 -0.00112 0.00953
F24 -0.00029 -0.00112 -0.00537
F25 -0.00136 0.00015 0.00037
F26 -0.01398 0.00131 -0.01279
F27 0.00078 -0.00449 0.00104
F28 -0.00042 0.00253 -0.00025
F29 -0.00229 0.00361 0.00648
F30 -0.00222 -0.00141 -0.00137
F31 -0.00081 0.00108 0.00210
F32 -0.00075 -0.00046 0.00123
F33 0.00589 -0.00584 -0.00022
Mg1 -0.01760 0.00992 0.01382
Mg2 0.00146 -0.00031 0.00069
Mg3 0.00443 -0.00110 0.00046
In1 0.00892 -0.00231 -0.00308
In2 -0.01397 0.00986 0.01624
In3 -0.00451 0.00267 0.01954

F22 moved by 0.00025 0.01500 0.00003
Sm1 0.01044 -0.00978 0.00576
Sm2 0.00007 0.00123 0.00221
Sm3 0.00327 0.00682 0.01471
Sc1 0.00334 0.00627 -0.00210
Sc2 0.00062 0.02432 -0.01929
Sc3 0.00122 -0.00006 -0.01079
F1 -0.00454 0.00425 -0.00145
F2 -0.00022 0.00299 -0.00075
F3 -0.00112 -0.00140 -0.00526
F4 0.00064 -0.00030 0.00025
F5 -0.00513 0.00511 -0.00255
F6 0.00103 0.00335 -0.00249
F7 0.00166 -0.00035 0.00186
F8 -0.00083 -0.00355 -0.01002
F9 0.00160 -0.00215 0.00715
F10 0.00423 0.00373 0.00198
F11 -0.00660 -0.01111 0.00433
F12 -0.00537 0.00054 -0.00119
F13 0.00097 0.00254 0.01133
F14 0.00278 0.00347 -0.00040
F15 -0.01801 -0.00343 0.01838
F16 0.00389 0.01281 -0.01914
F17 -0.00017 -0.00550 0.00077
F18 -0.00117 0.01121 0.00354
F19 0.01179 0.00825 0.01019
F20 -0.00998 0.00346 -0.00384
F21 0.00416 0.05406 -0.00417
F22 0.03069 -0.16325 -0.02658
F23 0.00379 -0.00110 0.00791
F24 -0.00578 -0.00186 -0.01206
F25 -0.00123 0.00073 -0.00046
F26 -0.01364 0.00125 -0.01371
F27 0.00113 -0.00213 0.00189
F28 -0.00009 0.00034 0.00058
F29 0.00688 0.00122 -0.00550
F30 -0.00277 -0.00139 -0.00241
F31 -0.00121 0.00120 0.00201
F32 -0.00063 -0.00110 0.00040
F33 0.00610 -0.00593 -0.00103
Mg1 -0.01400 0.02534 0.00952
Mg2 0.00164 -0.00025 0.00272
Mg3 -0.00114 -0.00217 -0.00398
In1 0.00247 -0.00518 0.00456
In2 -0.00474 0.03462 0.01195
In3 -0.00597 0.00291 0.02520

F22 moved by -0.00025 -0.01500 -0.00003
Sm1 0.01051 -0.00992 0.00458
Sm2 0.00551 -0.00109 0.00855
Sm3 0.00258 0.00752 0.01093
Sc1 0.00340 0.00633 -0.00368
Sc2 0.00314 -0.02270 -0.03148
Sc3 0.00186 0.00052 -0.00891
F1 -0.00510 0.00460 -0.00217
F2 -0.00002 0.00302 -0.00013
F3 -0.00169 -0.00313 -0.00450
F4 0.00043 0.00200 0.00260
F5 -0.00534 0.00482 -0.00204
F6 0.00091 0.00315 -0.00198
F7 0.00142 -0.00036 0.00220
F8 0.00010 -0.00294 -0.00651
F9 0.00212 -0.00214 0.00811
F10 0.00414 0.00275 0.00148
F11 -0.00658 -0.01028 0.00459
F12 -0.00636 0.00007 -0.00307
F13 -0.00452 -0.00455 -0.01052
F14 0.00039 -0.01158 -0.00025
F15 0.01458 0.00838 -0.01812
F16 -0.01102 -0.01227 0.00981
F17 0.00004 0.00224 -0.00007
F18 -0.00062 0.00251 0.00102
F19 -0.00876 -0.00886 -0.01221
F20 0.00732 -0.00488 0.00900
F21 0.00053 -0.04981 0.00302
F22 -0.02236 0.16831 0.02445
F23 0.00421 -0.00108 0.00947
F24 0.00017 -0.00180 0.00282
F25 -0.00139 -0.00042 0.00037
F26 -0.01385 0.00147 -0.01312
F27 0.00112 -0.00600 0.00029
F28 0.00051 0.00375 -0.00164
F29 -0.00317 0.00497 0.00936
F30 -0.00266 -0.00147 -0.00216
F31 -0.00209 0.00015 -0.00016
F32 -0.00075 0.00020 0.00112
F33 0.00598 -0.00570 -0.00054
Mg1 0.00979 -0.02379 -0.00533
Mg2 0.00145 -0.00036 0.00123
Mg3 0.00244 0.00389 0.00575
In1 0.00871 -0.00385 -0.01117
In2 0.00878 -0.04373 0.00199
In3 -0.00586 0.00206 0.01700

F22 moved by 0.00139 0.00013 0.01493
Sm1 0.01020 -0.01007 -0.00224
Sm2 -0.00043 -0.00103 -0.00325
Sm3 0.00268 0.00721 0.00613
Sc1 0.00380 0.00637 -0.01020
Sc2 -0.00208 -0.00274 0.00477
Sc3 0.00129 -0.00007 -0.01651
F1 -0.00312 0.00442 0.00162
F2 0.00101 0.00298 0.00217
F3 -0.00162 -0.00172 -0.00357
F4 0.00046 -0.00029 0.00307
F5 -0.00594 0.00507 -0.00022
F6 0.00047 0.00340 -0.00036
F7 -0.00017 -0.00033 0.00514
F8 0.00049 -0.00355 -0.00639
F9 0.00333 -0.00217 0.01043
F10 0.00362 0.00366 0.00413
F11 -0.00739 -0.01086 0.00678
F12 -0.01028 0.00091 -0.01257
F13 0.00205 0.00838 0.01258
F14 0.00225 -0.00629 -0.00295
F15 -0.02273 0.01508 0.01535
F16 -0.00512 -0.00838 -0.00473
F17 -0.00427 -0.00213 0.00363
F18 -0.00166 0.00778 0.00155
F19 0.00422 0.00549 -0.00072
F20 -0.00183 -0.00326 -0.00270
F21 0.00425 -0.00036 -0.01003
F22 0.04341 -0.02437 -0.09025
F23 0.00481 -0.00114 0.01094
F24 -0.00099 -0.00586 0.00395
F25 -0.00177 -0.00012 0.00184
F26 -0.01457 0.00120 -0.01130
F27 0.00079 -0.00473 0.00246
F28 -0.00044 0.00281 0.00124
F29 -0.00072 0.00324 0.00579
F30 -0.00102 -0.00138 0.00090
F31 -0.00050 0.00106 0.00292
F32 -0.00117 -0.00019 0.00267
F33 0.00552 -0.00593 0.00111
Mg1 -0.00851 0.00820 0.02555
Mg2 0.00152 -0.00035 -0.00239
Mg3 0.00135 -0.00170 -0.00098
In1 0.00754 -0.00164 -0.00369
In2 -0.00216 0.01041 0.03467
In3 -0.00660 0.00302 0.01368

F22 moved by -0.00139 -0.00013 -0.01493
Sm1 0.01075 -0.00964 0.01256
Sm2 0.00594 0.00113 0.01392
Sm3 0.00317 0.00713 0.01951
Sc1 0.00294 0.00622 0.00439
Sc2 0.00579 0.00407 -0.05522
Sc3 0.00180 0.00053 -0.00323
F1 -0.00651 0.00442 -0.00522
F2 -0.00124 0.00303 -0.00304
F3 -0.00119 -0.00279 -0.00620
F4 0.00061 0.00195 -0.00022
F5 -0.00454 0.00487 -0.00437
F6 0.00147 0.00310 -0.00410
F7 0.00324 -0.00038 -0.00107
F8 -0.00123 -0.00296 -0.01018
F9 0.00039 -0.00212 0.00483
F10 0.00474 0.00284 -0.00066
F11 -0.00580 -0.01054 0.00215
F12 -0.00147 -0.00024 0.00830
F13 -0.00552 -0.01003 -0.01149
F14 0.00087 -0.00170 0.00236
F15 0.01983 -0.01081 -0.01528
F16 -0.00179 0.00903 -0.00518
F17 0.00401 -0.00120 -0.00281
F18 -0.00012 0.00602 0.00299
F19 -0.00084 -0.00611 -0.00091
F20 -0.00115 0.00184 0.00758
F21 0.00042 0.00265 0.00910
F22 -0.03516 0.02517 0.08768
F23 0.00319 -0.00104 0.00644
F24 -0.00466 0.00239 -0.01349
F25 -0.00086 0.00044 -0.00192
F26 -0.01292 0.00150 -0.01553
F27 0.00145 -0.00337 -0.00024
F28 0.00085 0.00126 -0.00228
F29 0.00436 0.00297 -0.00186
F30 -0.00440 -0.00147 -0.00546
F31 -0.00279 0.00029 -0.00105
F32 -0.00021 -0.00072 -0.00116
F33 0.00655 -0.00570 -0.00267
Mg1 0.00513 -0.00728 -0.02241
Mg2 0.00157 -0.00026 0.00634
Mg3 -0.00011 0.00345 0.00267
In1 0.00358 -0.00728 -0.00273
In2 0.00504 -0.01260 -0.01936
In3 -0.00517 0.00193 0.02856

F23 moved by 0.01500 0.00003 0.00001
Sm1 0.01425 -0.01007 0.00260
Sm2 0.00262 0.00014 0.00218
Sm3 0.00266 0.00719 0.01017
Sc1 0.00566 0.00648 -0.00099
Sc2 0.00168 0.00031 -0.02794
Sc3 -0.00317 0.00030 -0.00194
F1 -0.00427 0.00441 -0.00043
F2 0.00486 0.00289 -0.00359
F3 -0.00166 -0.00220 -0.00401
F4 0.00029 0.00085 0.00231
F5 -0.00608 0.00467 -0.00188
F6 0.00027 -0.00199 0.00636
F7 0.00402 -0.00045 -0.00127
F8 0.00010 -0.00326 -0.00723
F9 0.00244 -0.00224 0.00860
F10 0.00392 0.00321 0.00260
F11 -0.00698 -0.01062 0.00542
F12 -0.00530 0.00035 -0.00107
F13 -0.00126 -0.00102 0.00150
F14 0.00131 -0.00368 0.00014
F15 -0.00199 0.00195 0.00059
F16 -0.00387 0.00038 -0.00380
F17 -0.00034 -0.00163 0.00124
F18 -0.00111 0.00686 0.00313
F19 0.00218 -0.00025 0.00026
F20 -0.00102 -0.00071 0.00356
F21 0.00209 0.00148 0.00034
F22 0.00419 0.00088 -0.00061
F23 -0.17661 -0.00076 -0.13064
F24 -0.00211 -0.00182 -0.00464
F25 0.02320 0.00201 -0.00658
F26 -0.01465 0.00172 -0.01284
F27 0.00256 0.00316 0.00267
F28 0.00085 -0.00538 0.00080
F29 -0.00604 0.00318 0.00666
F30 -0.00495 -0.00125 -0.00556
F31 -0.00187 0.00057 -0.00021
F32 0.01896 -0.00193 -0.00511
F33 0.00533 0.00013 0.00685
Mg1 -0.00132 0.00002 -0.00058
Mg2 0.04997 0.00346 0.03483
Mg3 0.00304 0.00080 -0.00027
In1 0.00573 -0.00451 -0.00601
In2 0.00114 -0.00118 0.00517
In3 0.08127 -0.00244 0.11923

F23 moved by -0.01500 -0.00003 -0.00001
Sm1 0.00674 -0.00963 0.00769
Sm2 0.00293 -0.00003 0.00852
Sm3 0.00319 0.00715 0.01548
Sc1 0.00106 0.00612 -0.00482
Sc2 0.00114 0.00025 -0.02172
Sc3 0.00633 0.00015 -0.01782
F1 -0.00537 0.00443 -0.00319
F2 -0.00513 0.00310 0.00258
F3 -0.00115 -0.00232 -0.00575
F4 0.00077 0.00083 0.00055
F5 -0.00440 0.00527 -0.00271
F6 0.00176 0.00848 -0.01082
F7 -0.00091 -0.00025 0.00530
F8 -0.00084 -0.00325 -0.00932
F9 0.00128 -0.00205 0.00666
F10 0.00444 0.00328 0.00086
F11 -0.00620 -0.01077 0.00351
F12 -0.00652 0.00038 -0.00326
F13 -0.00227 -0.00093 -0.00072
F14 0.00182 -0.00437 -0.00076
F15 -0.00151 0.00267 -0.00024
F16 -0.00303 0.00040 -0.00604
F17 0.00015 -0.00168 -0.00047
F18 -0.00067 0.00692 0.00143
F19 0.00120 -0.00029 -0.00194
F20 -0.00190 -0.00070 0.00140
F21 0.00261 0.00103 -0.00132
F22 0.00470 0.00130 -0.00230
F23 0.18557 -0.00073 0.14551
F24 -0.00354 -0.00179 -0.00468
F25 -0.02588 -0.00135 0.00651
F26 -0.01285 0.00099 -0.01400
F27 -0.00038 -0.01121 -0.00042
F28 -0.00052 0.00942 -0.00183
F29 0.00969 0.00303 -0.00286
F30 -0.00051 -0.00160 0.00098
F31 -0.00140 0.00078 0.00209
F32 -0.02038 0.00073 0.00662
F33 0.00683 -0.01173 -0.00838
Mg1 -0.00134 0.00011 0.00332
Mg2 -0.05228 -0.00450 -0.03461
Mg3 -0.00179 0.00095 0.00199
In1 0.00540 -0.00444 -0.00049
In2 0.00172 -0.00118 0.00996
In3 -0.08852 0.00707 -0.07050

F23 moved by 0.00025 0.01500 0.00003
Sm1 0.01049 -0.00624 0.00468
Sm2 0.00275 0.00013 0.00526
Sm3 0.00297 0.00664 0.01291
Sc1 0.00356 -0.00246 -0.00159
Sc2 0.00140 0.00079 -0.02481
Sc3 0.00161 -0.01224 -0.01031
F1 -0.00478 0.00426 -0.00164
F2 -0.00015 0.00109 0.00009
F3 -0.00143 -0.00225 -0.00490
F4 0.00054 0.00086 0.00142
F5 -0.00495 0.00515 -0.00287
F6 -0.00114 0.00494 -0.01130
F7 0.00153 0.00162 0.00185
F8 -0.00037 -0.00323 -0.00826
F9 0.00183 -0.00135 0.00756
F10 0.00417 0.00313 0.00173
F11 -0.00654 -0.01075 0.00450
F12 -0.00591 0.00032 -0.00216
F13 -0.00175 -0.00098 0.00041
F14 0.00145 -0.00402 -0.00005
F15 -0.00163 0.00237 -0.00004
F16 -0.00346 0.00040 -0.00491
F17 -0.00010 -0.00165 0.00040
F18 -0.00090 0.00688 0.00229
F19 0.00166 0.00020 -0.00087
F20 -0.00146 -0.00068 0.00250
F21 0.00232 0.00123 -0.00044
F22 0.00447 0.00107 -0.00148
F23 0.00102 -0.02426 0.00855
F24 -0.00280 -0.00257 -0.00467
F25 -0.00294 0.00101 0.00101
F26 -0.01411 0.00188 -0.01299
F27 0.00370 0.00152 0.00505
F28 -0.00237 0.00859 -0.00478
F29 0.00187 0.00062 0.00175
F30 -0.00230 0.00320 -0.00261
F31 -0.00177 0.00277 0.00109
F32 0.00181 0.00133 -0.00029
F33 0.00831 -0.00164 0.00944
Mg1 -0.00133 0.00011 0.00134
Mg2 0.00706 0.00978 0.00523
Mg3 0.00049 -0.00250 0.00081
In1 0.00556 -0.00450 -0.00328
In2 0.00144 -0.00147 0.00750
In3 -0.00985 0.01092 0.01688

F23 moved by -0.00025 -0.01500 -0.00003
Sm1 0.01046 -0.01347 0.00562
Sm2 0.00281 -0.00002 0.00544
Sm3 0.00288 0.00770 0.01274
Sc1 0.00321 0.01506 -0.00412
Sc2 0.00144 -0.00023 -0.02484
Sc3 0.00143 0.01271 -0.00944
F1 -0.00486 0.00458 -0.00197
F2 -0.00008 0.00492 -0.00093
F3 -0.00138 -0.00227 -0.00487
F4 0.00053 0.00081 0.00143
F5 -0.00553 0.00478 -0.00173
F6 0.00304 0.00151 0.00676
F7 0.00155 -0.00233 0.00221
F8 -0.00037 -0.00328 -0.00829
F9 0.00188 -0.00294 0.00769
F10 0.00420 0.00335 0.00173
F11 -0.00665 -0.01065 0.00443
F12 -0.00591 0.00041 -0.00217
F13 -0.00178 -0.00096 0.00036
F14 0.00168 -0.00403 -0.00056
F15 -0.00188 0.00225 0.00039
F16 -0.00344 0.00038 -0.00494
F17 -0.00010 -0.00166 0.00038
F18 -0.00089 0.00690 0.00226
F19 0.00172 -0.00073 -0.00080
F20 -0.00147 -0.00073 0.00247
F21 0.00238 0.00128 -0.00054
F22 0.00442 0.00111 -0.00142
F23 0.00747 0.02183 0.00970
F24 -0.00281 -0.00104 -0.00461
F25 0.00031 -0.00077 -0.00107
F26 -0.01338 0.00084 -0.01385
F27 -0.00139 -0.00963 -0.00277
F28 0.00286 -0.00454 0.00382
F29 0.00183 0.00559 0.00206
F30 -0.00310 -0.00602 -0.00199
F31 -0.00154 -0.00141 0.00078
F32 -0.00323 -0.00218 0.00183
F33 0.00372 -0.00997 -0.01115
Mg1 -0.00133 0.00002 0.00140
Mg2 -0.00346 -0.01024 -0.00101
Mg3 0.00076 0.00426 0.00089
In1 0.00557 -0.00445 -0.00323
In2 0.00142 -0.00089 0.00762
In3 -0.00297 -0.00583 0.02429

F23 moved by 0.00139 0.00013 0.01493
Sm1 0.01350 -0.01070 -0.00907
Sm2 0.00243 0.00034 -0.00377
Sm3 0.00268 0.00721 0.00535
Sc1 0.00457 0.00696 0.00218
Sc2 0.00514 0.00036 -0.03672
Sc3 -0.00093 0.00026 0.01010
F1 -0.00288 0.00452 0.00234
F2 -0.00195 0.00347 0.00170
F3 -0.00216 -0.00212 -0.00248
F4 -0.00017 0.00090 0.00394
F5 -0.00644 0.00363 -0.00078
F6 0.00526 -0.00803 0.01291
F7 0.00643 -0.00046 -0.00582
F8 0.00096 -0.00325 -0.00539
F9 0.00308 -0.00229 0.00968
F10 0.00343 0.00308 0.00429
F11 -0.00765 -0.01035 0.00737
F12 -0.00408 0.00032 0.00139
F13 -0.00031 -0.00109 0.00357
F14 0.00090 -0.00251 0.00123
F15 -0.00245 0.00079 0.00164
F16 -0.00461 0.00037 -0.00187
F17 -0.00080 -0.00159 0.00284
F18 -0.00151 0.00681 0.00472
F19 0.00244 -0.00027 0.00094
F20 -0.00016 -0.00072 0.00556
F21 0.00144 0.00213 0.00187
F22 0.00358 0.00030 0.00096
F23 -0.15268 0.00107 -0.17210
F24 -0.00254 -0.00186 -0.00444
F25 0.00712 0.00294 -0.01020
F26 -0.01497 0.00264 -0.01186
F27 0.00481 0.00532 0.00121
F28 0.00323 -0.00787 -0.00073
F29 -0.00762 0.00289 0.02534
F30 -0.00745 -0.00176 -0.00989
F31 -0.00383 0.00086 -0.00234
F32 0.00663 -0.00323 -0.00828
F33 0.00997 0.00706 0.01239
Mg1 -0.00142 -0.00008 -0.00420
Mg2 0.03294 0.00220 0.03719
Mg3 0.00269 0.00076 -0.00045
In1 0.00600 -0.00458 -0.01098
In2 0.00144 -0.00119 0.00106
In3 0.09593 -0.00324 0.13961

F23 moved by -0.00139 -0.00013 -0.01493
Sm1 0.00740 -0.00900 0.01944
Sm2 0.00312 -0.00023 0.01446
Sm3 0.00317 0.00713 0.02029
Sc1 0.00213 0.00563 -0.00812
Sc2 -0.00222 0.00020 -0.01299
Sc3 0.00399 0.00021 -0.02977
F1 -0.00676 0.00432 -0.00595
F2 0.00178 0.00253 -0.00255
F3 -0.00065 -0.00240 -0.00729
F4 0.00123 0.00077 -0.00108
F5 -0.00403 0.00632 -0.00380
F6 -0.00352 0.01489 -0.01782
F7 -0.00338 -0.00025 0.00995
F8 -0.00169 -0.00326 -0.01117
F9 0.00065 -0.00200 0.00558
F10 0.00494 0.00341 -0.00082
F11 -0.00553 -0.01105 0.00156
F12 -0.00773 0.00041 -0.00571
F13 -0.00321 -0.00085 -0.00279
F14 0.00224 -0.00552 -0.00186
F15 -0.00105 0.00380 -0.00130
F16 -0.00229 0.00041 -0.00798
F17 0.00061 -0.00172 -0.00207
F18 -0.00028 0.00697 -0.00016
F19 0.00093 -0.00027 -0.00264
F20 -0.00276 -0.00070 -0.00059
F21 0.00326 0.00039 -0.00284
F22 0.00530 0.00187 -0.00387
F23 0.15574 -0.00260 0.18466
F24 -0.00313 -0.00174 -0.00496
F25 -0.00961 -0.00266 0.01004
F26 -0.01252 0.00006 -0.01496
F27 -0.00252 -0.01328 0.00100
F28 -0.00280 0.01180 -0.00034
F29 0.01108 0.00330 -0.02082
F30 0.00205 -0.00110 0.00538
F31 0.00052 0.00049 0.00417
F32 -0.00789 0.00236 0.00974
F33 0.00193 -0.01905 -0.01429
Mg1 -0.00124 0.00020 0.00694
Mg2 -0.03249 -0.00298 -0.03427
Mg3 -0.00143 0.00099 0.00223
In1 0.00513 -0.00436 0.00447
In2 0.00143 -0.00117 0.01408
In3 -0.09986 0.00774 -0.09118

F24 moved by 0.01500 0.00003 0.00001
Sm1 0.01020 -0.01002 -0.00042
Sm2 0.00268 0.00023 -0.00055
Sm3 0.00279 0.00713 0.00752
Sc1 0.00364 0.00635 -0.00820
Sc2 0.04943 0.00428 0.03881
Sc3 0.00640 -0.00004 -0.01131
F1 -0.00367 0.00443 0.00056
F2 0.00078 0.00299 0.00168
F3 -0.00191 -0.00202 -0.00332
F4 0.00007 0.00073 0.00296
F5 -0.00576 0.00497 -0.00073
F6 0.00055 0.00331 -0.00082
F7 0.00021 -0.00032 0.00411
F8 0.00052 -0.00330 -0.00645
F9 0.00299 -0.00214 0.00978
F10 0.00375 0.00335 0.00333
F11 -0.00721 -0.01074 0.00623
F12 0.01271 -0.00062 0.00873
F13 -0.00084 -0.00099 0.00249
F14 0.00465 0.00163 -0.00207
F15 0.00262 -0.00617 -0.00046
F16 -0.00395 0.00042 -0.00380
F17 -0.00053 -0.00205 0.00228
F18 -0.00126 0.00736 0.00409
F19 -0.00002 0.00002 -0.00482
F20 -0.00082 -0.00082 0.00373
F21 -0.00083 0.00458 0.00158
F22 0.00188 -0.00187 0.00063
F23 0.00473 -0.00110 0.00892
F24 -0.15995 -0.00066 -0.13800
F25 -0.00451 -0.00263 0.00293
F26 -0.01437 0.00131 -0.01179
F27 0.00437 -0.01412 0.00217
F28 0.00393 0.01086 0.00052
F29 0.05594 0.00294 -0.01850
F30 -0.00170 -0.00142 -0.00011
F31 -0.00325 0.00076 -0.00257
F32 -0.00426 0.00259 0.00370
F33 0.00561 -0.00584 0.00065
Mg1 -0.00266 -0.00031 -0.00212
Mg2 0.00222 -0.00033 -0.00113
Mg3 -0.00540 0.00126 0.01161
In1 0.00571 -0.00451 -0.00746
In2 0.00473 -0.00105 0.00851
In3 0.02980 0.00157 0.08711

F24 moved by -0.01500 -0.00003 -0.00001
Sm1 0.01075 -0.00969 0.01068
Sm2 0.00288 -0.00011 0.01116
Sm3 0.00306 0.00721 0.01805
Sc1 0.00311 0.00625 0.00234
Sc2 -0.04295 -0.00348 -0.08393
Sc3 -0.00335 0.00050 -0.00842
F1 -0.00596 0.00441 -0.00414
F2 -0.00100 0.00301 -0.00252
F3 -0.00091 -0.00249 -0.00642
F4 0.00099 0.00094 -0.00009
F5 -0.00473 0.00496 -0.00384
F6 0.00138 0.00320 -0.00363
F7 0.00285 -0.00038 -0.00002
F8 -0.00124 -0.00321 -0.01008
F9 0.00075 -0.00215 0.00550
F10 0.00461 0.00314 0.00016
F11 -0.00598 -0.01066 0.00272
F12 -0.02411 0.00133 -0.01283
F13 -0.00267 -0.00095 -0.00169
F14 -0.00150 -0.00954 0.00143
F15 -0.00611 0.01060 0.00080
F16 -0.00295 0.00036 -0.00604
F17 0.00034 -0.00128 -0.00148
F18 -0.00053 0.00643 0.00049
F19 0.00339 -0.00055 0.00309
F20 -0.00210 -0.00060 0.00126
F21 0.00543 -0.00206 -0.00263
F22 0.00693 0.00402 -0.00358
F23 0.00330 -0.00108 0.00846
F24 0.15191 -0.00321 0.12824
F25 0.00190 0.00290 -0.00296
F26 -0.01314 0.00140 -0.01502
F27 -0.00206 0.00611 -0.00001
F28 -0.00348 -0.00690 -0.00164
F29 -0.05202 0.00330 0.02212
F30 -0.00372 -0.00144 -0.00444
F31 -0.00008 0.00059 0.00440
F32 0.00289 -0.00346 -0.00212
F33 0.00646 -0.00579 -0.00220
Mg1 -0.00006 0.00043 0.00481
Mg2 0.00090 -0.00027 0.00502
Mg3 0.00662 0.00050 -0.00977
In1 0.00541 -0.00444 0.00090
In2 -0.00180 -0.00132 0.00666
In3 -0.04341 0.00347 -0.04879

F24 moved by 0.00025 0.01500 0.00003
Sm1 0.01045 -0.00975 0.00496
Sm2 0.00274 0.00023 0.00511
Sm3 0.00292 0.00712 0.01268
Sc1 0.00340 0.00602 -0.00303
Sc2 0.00424 0.00839 -0.02157
Sc3 0.00132 -0.00766 -0.00959
F1 -0.00477 0.00441 -0.00171
F2 -0.00006 0.00274 -0.00030
F3 -0.00143 -0.00223 -0.00481
F4 0.00053 0.00084 0.00142
F5 -0.00525 0.00497 -0.00227
F6 0.00102 0.00324 -0.00229
F7 0.00152 0.00005 0.00207
F8 -0.00034 -0.00324 -0.00823
F9 0.00189 -0.00212 0.00769
F10 0.00417 0.00325 0.00179
F11 -0.00661 -0.01071 0.00452
F12 -0.00457 0.00070 -0.00131
F13 -0.00168 -0.00132 0.00063
F14 0.00406 -0.00071 0.00184
F15 -0.00668 0.00732 -0.00371
F16 -0.00349 0.00088 -0.00487
F17 -0.00004 -0.00173 0.00031
F18 -0.00098 0.00696 0.00251
F19 0.00169 0.00299 -0.00125
F20 -0.00152 -0.00018 0.00231
F21 0.00324 0.00275 0.00565
F22 0.00372 0.00104 -0.00547
F23 0.00399 -0.00185 0.00864
F24 -0.00423 -0.02476 -0.00743
F25 -0.00092 0.00043 -0.00281
F26 -0.01377 0.00137 -0.01335
F27 -0.00355 0.00477 -0.00423
F28 0.00402 0.00912 0.00368
F29 0.00345 -0.00234 0.00132
F30 -0.00272 -0.00083 -0.00230
F31 -0.00166 0.00310 0.00084
F32 -0.00116 0.00028 0.00435
F33 0.00595 -0.00582 -0.00062
Mg1 -0.00135 0.00204 0.00101
Mg2 0.00161 0.00123 0.00179
Mg3 0.00085 -0.00605 0.00058
In1 0.00563 -0.00478 -0.00329
In2 0.00134 -0.00887 0.00854
In3 -0.00696 0.00871 0.02017

F24 moved by -0.00025 -0.01500 -0.00003
Sm1 0.01050 -0.00996 0.00537
Sm2 0.00282 -0.00012 0.00560
Sm3 0.00293 0.00722 0.01297
Sc1 0.00334 0.00658 -0.00275
Sc2 -0.00211 -0.00796 -0.02874
Sc3 0.00177 0.00812 -0.01005
F1 -0.00487 0.00443 -0.00190
F2 -0.00017 0.00326 -0.00057
F3 -0.00138 -0.00229 -0.00495
F4 0.00054 0.00084 0.00143
F5 -0.00523 0.00496 -0.00232
F6 0.00092 0.00327 -0.00218
F7 0.00156 -0.00076 0.00199
F8 -0.00039 -0.00327 -0.00833
F9 0.00183 -0.00217 0.00757
F10 0.00419 0.00324 0.00167
F11 -0.00657 -0.01069 0.00440
F12 -0.00738 0.00005 -0.00312
F13 -0.00185 -0.00062 0.00014
F14 -0.00086 -0.00733 -0.00241
F15 0.00331 -0.00276 0.00414
F16 -0.00342 -0.00010 -0.00497
F17 -0.00015 -0.00158 0.00046
F18 -0.00080 0.00681 0.00204
F19 0.00169 -0.00355 -0.00040
F20 -0.00140 -0.00124 0.00268
F21 0.00147 -0.00028 -0.00655
F22 0.00518 0.00119 0.00259
F23 0.00400 -0.00033 0.00874
F24 -0.00121 0.02134 -0.00216
F25 -0.00171 -0.00016 0.00272
F26 -0.01372 0.00134 -0.01349
F27 0.00565 -0.01277 0.00628
F28 -0.00372 -0.00510 -0.00485
F29 0.00018 0.00852 0.00261
F30 -0.00271 -0.00202 -0.00229
F31 -0.00165 -0.00175 0.00100
F32 -0.00024 -0.00114 -0.00285
F33 0.00613 -0.00580 -0.00094
Mg1 -0.00128 -0.00190 0.00176
Mg2 0.00148 -0.00185 0.00215
Mg3 0.00041 0.00780 0.00114
In1 0.00550 -0.00416 -0.00322
In2 0.00151 0.00651 0.00650
In3 -0.00408 -0.00381 0.02311

F24 moved by 0.00139 0.00013 0.01493
Sm1 0.00978 -0.01021 -0.00688
Sm2 0.00231 0.00044 -0.00715
Sm3 0.00262 0.00709 0.00148
Sc1 0.00436 0.00639 -0.01377
Sc2 0.04186 0.00436 0.04594
Sc3 0.00442 -0.00033 -0.00910
F1 -0.00234 0.00444 0.00329
F2 0.00202 0.00296 0.00443
F3 -0.00245 -0.00177 -0.00159
F4 -0.00039 0.00061 0.00469
F5 -0.00633 0.00492 0.00102
F6 -0.00005 0.00331 0.00080
F7 -0.00118 -0.00025 0.00619
F8 0.00151 -0.00333 -0.00433
F9 0.00421 -0.00214 0.01216
F10 0.00327 0.00346 0.00516
F11 -0.00792 -0.01076 0.00826
F12 0.01021 -0.00069 0.01144
F13 0.00037 -0.00108 0.00525
F14 0.00531 0.00210 -0.00595
F15 0.00305 -0.00578 -0.00541
F16 -0.00485 0.00054 -0.00183
F17 -0.00117 -0.00225 0.00410
F18 -0.00181 0.00759 0.00585
F19 -0.00127 -0.00049 -0.00760
F20 -0.00024 -0.00090 0.00448
F21 0.00298 0.01139 0.01041
F22 0.00495 -0.00673 0.00754
F23 0.00414 -0.00113 0.00903
F24 -0.14868 -0.00219 -0.19773
F25 -0.00497 -0.00767 0.00866
F26 -0.01505 0.00131 -0.00999
F27 0.00657 -0.01638 -0.00248
F28 0.00586 0.01285 -0.00361
F29 0.02471 0.00283 -0.02769
F30 -0.00067 -0.00146 0.00128
F31 -0.00463 0.00070 -0.00542
F32 -0.00456 0.00844 0.01060
F33 0.00499 -0.00580 0.00231
Mg1 -0.00142 -0.00048 -0.00853
Mg2 0.00385 -0.00029 -0.00650
Mg3 -0.00398 0.00126 0.02078
In1 0.00633 -0.00459 -0.01233
In2 0.00170 -0.00110 0.01094
In3 0.05258 0.00079 0.13179

F24 moved by -0.00139 -0.00013 -0.01493
Sm1 0.01117 -0.00950 0.01717
Sm2 0.00324 -0.00033 0.01779
Sm3 0.00323 0.00725 0.02412
Sc1 0.00238 0.00620 0.00792
Sc2 -0.03442 -0.00356 -0.09238
Sc3 -0.00133 0.00080 -0.01078
F1 -0.00729 0.00440 -0.00689
F2 -0.00225 0.00304 -0.00529
F3 -0.00036 -0.00275 -0.00816
F4 0.00145 0.00106 -0.00183
F5 -0.00416 0.00502 -0.00560
F6 0.00199 0.00319 -0.00525
F7 0.00425 -0.00046 -0.00210
F8 -0.00224 -0.00318 -0.01221
F9 -0.00048 -0.00215 0.00311
F10 0.00509 0.00303 -0.00168
F11 -0.00527 -0.01064 0.00068
F12 -0.02169 0.00139 -0.01546
F13 -0.00388 -0.00087 -0.00445
F14 -0.00216 -0.01008 0.00523
F15 -0.00656 0.01035 0.00562
F16 -0.00205 0.00025 -0.00801
F17 0.00097 -0.00108 -0.00330
F18 0.00002 0.00620 -0.00128
F19 0.00462 -0.00003 0.00585
F20 -0.00269 -0.00052 0.00047
F21 0.00171 -0.00861 -0.01110
F22 0.00394 0.00871 -0.01021
F23 0.00396 -0.00106 0.00847
F24 0.14529 -0.00189 0.19320
F25 0.00245 0.00815 -0.00890
F26 -0.01245 0.00139 -0.01683
F27 -0.00435 0.00839 0.00480
F28 -0.00549 -0.00892 0.00264
F29 -0.02124 0.00337 0.03166
F30 -0.00475 -0.00139 -0.00581
F31 0.00134 0.00065 0.00731
F32 0.00328 -0.00954 -0.00927
F33 0.00709 -0.00583 -0.00386
Mg1 -0.00125 0.00060 0.01125
Mg2 -0.00079 -0.00032 0.01042
Mg3 0.00521 0.00050 -0.01902
In1 0.00480 -0.00436 0.00581
In2 0.00118 -0.00127 0.00437
In3 -0.07153 0.00439 -0.09823

F25 moved by 0.01500 0.00003 0.00001
Sm1 0.00933 -0.00914 0.00643
Sm2 0.00285 0.00002 0.00710
Sm3 0.00312 0.00709 0.01440
Sc1 -0.00155 0.00441 -0.00312
Sc2 0.00231 0.00028 -0.02376
Sc3 0.02195 -0.00826 -0.01922
F1 -0.00514 0.00438 -0.00254
F2 -0.00193 0.00385 0.00154
F3 -0.00126 -0.00230 -0.00537
F4 0.00067 0.00083 0.00093
F5 -0.00476 0.00515 -0.00258
F6 0.00385 0.00368 -0.00587
F7 0.00134 0.00902 -0.00182
F8 -0.00063 -0.00325 -0.00886
F9 0.00171 -0.00198 0.00709
F10 0.00431 0.00324 0.00126
F11 -0.00637 -0.01075 0.00391
F12 -0.00624 0.00040 -0.00276
F13 -0.00205 -0.00095 -0.00023
F14 0.00198 -0.00418 -0.00045
F15 -0.00166 0.00257 0.00030
F16 -0.00322 0.00039 -0.00557
F17 0.00004 -0.00167 -0.00008
F18 -0.00077 0.00691 0.00180
F19 0.00108 -0.00067 -0.00189
F20 -0.00168 -0.00071 0.00192
F21 0.00241 0.00118 -0.00097
F22 0.00449 0.00117 -0.00191
F23 0.02858 -0.00326 0.01478
F24 -0.00601 -0.00135 -0.00809
F25 -0.08965 0.01061 0.05447
F26 -0.01347 0.00132 -0.01363
F27 0.01841 -0.02292 -0.02288
F28 -0.00025 0.00153 0.00057
F29 0.00349 0.00328 0.00181
F30 0.00155 -0.00564 0.00178
F31 -0.00057 0.00631 0.00505
F32 -0.00785 -0.00196 0.00380
F33 0.00687 -0.00627 -0.00111
Mg1 -0.00135 0.00007 0.00247
Mg2 0.01343 -0.00674 -0.00827
Mg3 -0.00320 0.00301 0.00169
In1 0.00546 -0.00445 -0.00171
In2 0.00191 -0.00110 0.00877
In3 0.01851 0.01683 0.00083

F25 moved by -0.01500 -0.00003 -0.00001
Sm1 0.01159 -0.01056 0.00389
Sm2 0.00271 0.00009 0.00359
Sm3 0.00273 0.00725 0.01123
Sc1 0.00831 0.00816 -0.00268
Sc2 0.00057 0.00028 -0.02593
Sc3 -0.01877 0.00864 -0.00046
F1 -0.00449 0.00446 -0.00107
F2 0.00174 0.00218 -0.00235
F3 -0.00155 -0.00222 -0.00439
F4 0.00040 0.00084 0.00192
F5 -0.00572 0.00479 -0.00200
F6 -0.00189 0.00285 0.00133
F7 0.00160 -0.00970 0.00591
F8 -0.00010 -0.00326 -0.00769
F9 0.00201 -0.00231 0.00817
F10 0.00405 0.00325 0.00221
F11 -0.00682 -0.01065 0.00502
F12 -0.00557 0.00032 -0.00156
F13 -0.00148 -0.00100 0.00101
F14 0.00116 -0.00386 -0.00017
F15 -0.00185 0.00204 0.00004
F16 -0.00369 0.00039 -0.00427
F17 -0.00024 -0.00164 0.00086
F18 -0.00102 0.00687 0.00275
F19 0.00230 0.00014 0.00021
F20 -0.00124 -0.00070 0.00306
F21 0.00229 0.00133 0.00000
F22 0.00440 0.00101 -0.00099
F23 -0.02050 0.00081 0.00252
F24 0.00041 -0.00225 -0.00121
F25 0.08818 -0.00852 -0.05594
F26 -0.01402 0.00139 -0.01320
F27 -0.01643 0.01530 0.02579
F28 0.00072 0.00253 -0.00166
F29 0.00016 0.00291 0.00215
F30 -0.00697 0.00288 -0.00636
F31 -0.00280 -0.00491 -0.00319
F32 0.00648 0.00121 -0.00230
F33 0.00520 -0.00538 -0.00047
Mg1 -0.00131 0.00006 0.00027
Mg2 -0.01000 0.00543 0.01155
Mg3 0.00447 -0.00127 0.00004
In1 0.00567 -0.00449 -0.00480
In2 0.00096 -0.00126 0.00636
In3 -0.03165 -0.01340 0.04283

F25 moved by 0.00025 0.01500 0.00003
Sm1 0.00817 -0.00962 0.00148
Sm2 0.00271 0.00014 0.00524
Sm3 0.00325 0.00704 0.01404
Sc1 0.00049 0.00553 0.00741
Sc2 0.00357 0.00068 -0.02129
Sc3 -0.00293 0.01579 -0.00558
F1 -0.00441 0.00463 -0.00116
F2 0.00334 0.00561 0.01018
F3 -0.00138 -0.00243 -0.00504
F4 0.00056 0.00095 0.00135
F5 -0.00482 0.00347 -0.00317
F6 0.00065 -0.00040 -0.00173
F7 0.01287 0.01642 -0.01416
F8 -0.00048 -0.00320 -0.00849
F9 0.00106 -0.00208 0.00586
F10 0.00412 0.00290 0.00175
F11 -0.00659 -0.01028 0.00466
F12 -0.00640 0.00037 -0.00279
F13 -0.00176 -0.00099 0.00033
F14 0.00123 -0.00523 0.00077
F15 -0.00197 0.00381 0.00105
F16 -0.00345 0.00038 -0.00488
F17 -0.00008 -0.00155 0.00031
F18 -0.00088 0.00677 0.00220
F19 0.00206 0.00005 0.00018
F20 -0.00144 -0.00068 0.00261
F21 0.00232 0.00056 -0.00075
F22 0.00445 0.00167 -0.00175
F23 0.00603 -0.00019 0.01139
F24 -0.00561 -0.00142 -0.01238
F25 0.00768 -0.15186 -0.02062
F26 -0.01320 0.00292 -0.01417
F27 -0.01320 -0.00936 0.01539
F28 -0.00221 0.00999 0.00185
F29 0.00241 0.00257 -0.00002
F30 -0.01076 0.00300 -0.00902
F31 0.00680 0.00811 0.01018
F32 0.00128 0.05637 -0.00173
F33 0.00554 -0.00170 0.00027
Mg1 -0.00128 0.00013 0.00174
Mg2 -0.00751 0.02259 0.01085
Mg3 -0.00106 -0.00072 -0.00332
In1 0.00556 -0.00448 -0.00312
In2 0.00139 -0.00139 0.00629
In3 0.00387 0.02514 0.01780

F25 moved by -0.00025 -0.01500 -0.00003
Sm1 0.01275 -0.01013 0.00877
Sm2 0.00285 -0.00003 0.00544
Sm3 0.00261 0.00730 0.01160
Sc1 0.00619 0.00716 -0.01302
Sc2 -0.00069 -0.00013 -0.02835
Sc3 0.00531 -0.01037 -0.01330
F1 -0.00522 0.00422 -0.00244
F2 -0.00354 0.00048 -0.01102
F3 -0.00143 -0.00209 -0.00472
F4 0.00051 0.00072 0.00151
F5 -0.00565 0.00644 -0.00142
F6 0.00123 0.00685 -0.00266
F7 -0.00939 -0.01671 0.01760
F8 -0.00025 -0.00331 -0.00806
F9 0.00265 -0.00222 0.00937
F10 0.00424 0.00358 0.00173
F11 -0.00660 -0.01111 0.00427
F12 -0.00542 0.00036 -0.00154
F13 -0.00176 -0.00096 0.00045
F14 0.00191 -0.00283 -0.00137
F15 -0.00154 0.00083 -0.00067
F16 -0.00345 0.00040 -0.00496
F17 -0.00011 -0.00176 0.00047
F18 -0.00091 0.00700 0.00236
F19 0.00132 -0.00059 -0.00185
F20 -0.00148 -0.00074 0.00237
F21 0.00237 0.00194 -0.00023
F22 0.00444 0.00052 -0.00116
F23 0.00190 -0.00185 0.00594
F24 0.00000 -0.00214 0.00307
F25 -0.00942 0.15069 0.02018
F26 -0.01429 -0.00019 -0.01268
F27 0.01541 0.00080 -0.01318
F28 0.00246 -0.00578 -0.00275
F29 0.00125 0.00366 0.00391
F30 0.00508 -0.00585 0.00424
F31 -0.00979 -0.00671 -0.00801
F32 -0.00259 -0.05856 0.00323
F33 0.00654 -0.00986 -0.00185
Mg1 -0.00138 0.00000 0.00099
Mg2 0.01187 -0.02468 -0.00858
Mg3 0.00225 0.00254 0.00498
In1 0.00557 -0.00446 -0.00340
In2 0.00148 -0.00096 0.00880
In3 -0.01726 -0.02150 0.02591

F25 moved by 0.00139 0.00013 0.01493
Sm1 0.00775 -0.01158 -0.00277
Sm2 0.00258 0.00027 -0.00155
Sm3 0.00290 0.00743 0.00678
Sc1 0.00515 0.00913 -0.00229
Sc2 -0.00135 0.00090 -0.03219
Sc3 -0.00140 0.00618 0.02194
F1 -0.00320 0.00465 0.00137
F2 0.00509 0.01128 0.01181
F3 -0.00200 -0.00215 -0.00306
F4 -0.00001 0.00088 0.00337
F5 -0.00554 0.00397 -0.00058
F6 -0.00256 0.00233 0.00088
F7 -0.00078 -0.01251 0.00072
F8 0.00067 -0.00326 -0.00607
F9 0.00254 -0.00239 0.00907
F10 0.00364 0.00321 0.00370
F11 -0.00734 -0.01044 0.00673
F12 -0.00456 0.00027 0.00020
F13 -0.00066 -0.00107 0.00282
F14 0.00117 -0.00357 0.00123
F15 -0.00186 0.00195 0.00129
F16 -0.00436 0.00038 -0.00254
F17 -0.00064 -0.00158 0.00223
F18 -0.00137 0.00680 0.00411
F19 0.00233 0.00014 0.00080
F20 -0.00047 -0.00069 0.00485
F21 0.00187 0.00165 0.00142
F22 0.00403 0.00069 0.00042
F23 -0.00022 -0.00009 -0.00023
F24 -0.00019 -0.00461 0.00358
F25 0.04582 -0.02046 -0.09353
F26 -0.01388 0.00206 -0.01231
F27 -0.02211 0.01417 0.01650
F28 0.00114 0.00261 -0.00301
F29 0.00168 0.00227 0.00230
F30 -0.00356 -0.00499 -0.00757
F31 -0.00081 0.00738 0.00034
F32 0.00188 0.00036 -0.00901
F33 0.00515 -0.00495 -0.00100
Mg1 -0.00127 0.00000 -0.00286
Mg2 -0.00444 0.00900 0.02747
Mg3 0.00151 -0.00195 -0.00121
In1 0.00591 -0.00457 -0.00917
In2 0.00120 -0.00146 0.00209
In3 -0.01944 -0.00764 0.05293

F25 moved by -0.00139 -0.00013 -0.01493
Sm1 0.01324 -0.00811 0.01312
Sm2 0.00297 -0.00016 0.01226
Sm3 0.00294 0.00691 0.01887
Sc1 0.00159 0.00344 -0.00362
Sc2 0.00417 -0.00033 -0.01749
Sc3 0.00447 -0.00584 -0.04178
F1 -0.00645 0.00419 -0.00499
F2 -0.00543 -0.00554 -0.01299
F3 -0.00081 -0.00237 -0.00670
F4 0.00108 0.00079 -0.00052
F5 -0.00494 0.00599 -0.00400
F6 0.00457 0.00419 -0.00540
F7 0.00390 0.01198 0.00342
F8 -0.00140 -0.00325 -0.01049
F9 0.00120 -0.00189 0.00621
F10 0.00473 0.00328 -0.00024
F11 -0.00584 -0.01096 0.00219
F12 -0.00725 0.00046 -0.00453
F13 -0.00287 -0.00087 -0.00204
F14 0.00197 -0.00446 -0.00186
F15 -0.00163 0.00265 -0.00096
F16 -0.00255 0.00040 -0.00731
F17 0.00045 -0.00173 -0.00146
F18 -0.00042 0.00698 0.00044
F19 0.00104 -0.00067 -0.00249
F20 -0.00246 -0.00073 0.00011
F21 0.00283 0.00086 -0.00239
F22 0.00485 0.00148 -0.00333
F23 0.00821 -0.00205 0.01764
F24 -0.00541 0.00093 -0.01272
F25 -0.04791 0.02225 0.09392
F26 -0.01363 0.00064 -0.01451
F27 0.02372 -0.02189 -0.01407
F28 -0.00069 0.00146 0.00190
F29 0.00200 0.00392 0.00160
F30 -0.00183 0.00215 0.00309
F31 -0.00247 -0.00591 0.00149
F32 -0.00326 -0.00108 0.01052
F33 0.00693 -0.00670 -0.00055
Mg1 -0.00140 0.00012 0.00561
Mg2 0.00842 -0.01077 -0.02436
Mg3 -0.00027 0.00370 0.00298
In1 0.00522 -0.00438 0.00267
In2 0.00166 -0.00090 0.01305
In3 0.00675 0.01184 -0.01030

F26 moved by 0.01500 0.00003 0.00001
Sm1 0.02604 -0.02633 -0.00191
Sm2 -0.00013 -0.00090 0.00749
Sm3 0.00900 0.00485 -0.00480
Sc1 0.03670 0.02649 -0.02661
Sc2 0.00155 0.00029 -0.02169
Sc3 0.00144 0.00020 -0.00636
F1 -0.00263 0.00308 0.00164
F2 0.00291 0.00968 0.00457
F3 0.00217 -0.00437 -0.00615
F4 0.00165 0.00145 -0.00022
F5 -0.01708 -0.00185 0.00017
F6 0.00086 0.00798 0.00012
F7 0.00930 -0.00183 -0.00273
F8 -0.00212 -0.00267 -0.00832
F9 0.02515 0.00152 0.01706
F10 0.00231 0.00088 0.00361
F11 -0.00067 0.00414 -0.01636
F12 -0.00647 0.00037 -0.00324
F13 -0.00209 -0.00091 -0.00052
F14 0.00177 -0.00406 -0.00115
F15 -0.00155 0.00233 -0.00067
F16 -0.00308 0.00041 -0.00600
F17 0.00030 -0.00163 -0.00036
F18 -0.00047 0.00705 0.00121
F19 0.00134 -0.00027 -0.00180
F20 -0.00196 -0.00071 0.00123
F21 0.00260 0.00114 -0.00132
F22 0.00468 0.00119 -0.00230
F23 0.00311 -0.00143 0.00755
F24 -0.00342 -0.00182 -0.00588
F25 -0.00104 0.00070 -0.00020
F26 -0.11677 0.00382 0.06119
F27 0.00138 -0.00379 0.00021
F28 0.00046 0.00179 -0.00142
F29 0.00246 0.00310 0.00064
F30 -0.00669 -0.00156 -0.00538
F31 -0.00231 0.00071 -0.00030
F32 -0.00010 -0.00098 0.00028
F33 0.03411 -0.02762 -0.02373
Mg1 -0.00138 0.00014 0.00328
Mg2 -0.00242 0.00175 0.00313
Mg3 0.00062 0.00090 0.00293
In1 0.00465 -0.00455 -0.00065
In2 0.00154 -0.00118 0.01043
In3 -0.00573 0.00252 0.02331

F26 moved by -0.01500 -0.00003 -0.00001
Sm1 -0.00479 0.00666 0.01234
Sm2 0.00567 0.00102 0.00316
Sm3 -0.00295 0.00915 0.02991
Sc1 -0.03199 -0.01592 0.02284
Sc2 0.00131 0.00028 -0.02801
Sc3 0.00168 0.00027 -0.01341
F1 -0.00697 0.00577 -0.00521
F2 -0.00325 -0.00362 -0.00545
F3 -0.00500 -0.00014 -0.00359
F4 -0.00058 0.00023 0.00307
F5 0.00652 0.01217 -0.00481
F6 0.00110 -0.00160 -0.00465
F7 -0.00629 0.00114 0.00687
F8 0.00137 -0.00382 -0.00822
F9 -0.02167 -0.00606 -0.00198
F10 0.00602 0.00556 -0.00009
F11 -0.01266 -0.02535 0.02501
F12 -0.00534 0.00036 -0.00108
F13 -0.00143 -0.00103 0.00131
F14 0.00136 -0.00398 0.00053
F15 -0.00195 0.00228 0.00102
F16 -0.00382 0.00037 -0.00383
F17 -0.00049 -0.00168 0.00114
F18 -0.00132 0.00673 0.00335
F19 0.00204 -0.00027 0.00012
F20 -0.00096 -0.00071 0.00375
F21 0.00209 0.00137 0.00036
F22 0.00420 0.00099 -0.00060
F23 0.00490 -0.00074 0.00983
F24 -0.00219 -0.00179 -0.00339
F25 -0.00159 -0.00039 0.00011
F26 0.09209 0.00019 -0.09002
F27 0.00087 -0.00434 0.00199
F28 -0.00005 0.00229 0.00037
F29 0.00119 0.00310 0.00329
F30 0.00132 -0.00126 0.00082
F31 -0.00098 0.00064 0.00217
F32 -0.00129 0.00008 0.00123
F33 -0.02279 0.01672 0.02302
Mg1 -0.00129 -0.00001 -0.00055
Mg2 0.00554 -0.00238 0.00082
Mg3 0.00063 0.00086 -0.00121
In1 0.00647 -0.00439 -0.00588
In2 0.00133 -0.00118 0.00467
In3 -0.00608 0.00244 0.01891

F26 moved by 0.00025 0.01500 0.00003
Sm1 -0.00713 0.03807 -0.00777
Sm2 0.00263 -0.00317 0.01180
Sm3 -0.00560 0.02867 0.02748
Sc1 0.01958 0.03864 -0.01250
Sc2 0.00146 0.00027 -0.02449
Sc3 0.00222 0.00073 -0.00559
F1 -0.00926 0.00478 -0.00805
F2 0.00788 0.01353 0.00872
F3 -0.00467 0.00236 -0.00200
F4 -0.00003 -0.00204 0.00250
F5 -0.00260 0.09241 0.00061
F6 0.00027 0.01193 0.00067
F7 0.00824 -0.00222 -0.00463
F8 0.00168 -0.00435 -0.00600
F9 0.00781 -0.00202 0.01057
F10 0.00611 0.00884 0.00005
F11 0.00738 -0.00467 -0.02083
F12 -0.00599 0.00037 -0.00234
F13 -0.00256 -0.00079 -0.00064
F14 0.00161 -0.00393 -0.00047
F15 -0.00172 0.00221 0.00003
F16 -0.00349 0.00042 -0.00475
F17 0.00001 -0.00246 0.00005
F18 -0.00064 0.00787 0.00213
F19 0.00163 -0.00028 -0.00100
F20 -0.00150 -0.00071 0.00246
F21 0.00239 0.00136 -0.00066
F22 0.00449 0.00098 -0.00162
F23 0.00435 -0.00059 0.00994
F24 -0.00286 -0.00178 -0.00469
F25 -0.00135 0.00173 0.00067
F26 -0.01202 -0.21329 -0.00267
F27 0.00124 -0.00340 0.00074
F28 0.00027 0.00130 -0.00080
F29 0.00184 0.00311 0.00203
F30 -0.00496 -0.00150 -0.00862
F31 -0.00216 0.00065 0.00018
F32 -0.00094 -0.00183 0.00180
F33 -0.01397 -0.00624 0.01420
Mg1 -0.00118 0.00005 0.00196
Mg2 -0.00013 -0.00286 -0.00252
Mg3 0.00070 0.00094 0.00142
In1 0.00561 -0.00413 -0.00491
In2 0.00144 -0.00118 0.00783
In3 -0.00608 0.00217 0.01973

F26 moved by -0.00025 -0.01500 -0.00003
Sm1 0.02676 -0.05170 0.01713
Sm2 0.00294 0.00329 -0.00102
Sm3 0.01211 -0.01496 -0.00316
Sc1 -0.01459 -0.02729 0.00806
Sc2 0.00141 0.00029 -0.02519
Sc3 0.00090 -0.00029 -0.01407
F1 -0.00053 0.00400 0.00425
F2 -0.00780 -0.00737 -0.00925
F3 0.00182 -0.00682 -0.00772
F4 0.00109 0.00370 0.00035
F5 -0.00761 -0.08549 -0.00506
F6 0.00159 -0.00526 -0.00500
F7 -0.00524 0.00153 0.00873
F8 -0.00238 -0.00215 -0.01047
F9 -0.00409 -0.00215 0.00469
F10 0.00235 -0.00225 0.00329
F11 -0.02034 -0.01684 0.02934
F12 -0.00583 0.00036 -0.00199
F13 -0.00098 -0.00116 0.00140
F14 0.00153 -0.00411 -0.00016
F15 -0.00178 0.00240 0.00032
F16 -0.00341 0.00036 -0.00508
F17 -0.00020 -0.00087 0.00073
F18 -0.00115 0.00593 0.00243
F19 0.00174 -0.00026 -0.00069
F20 -0.00142 -0.00071 0.00252
F21 0.00231 0.00115 -0.00032
F22 0.00440 0.00120 -0.00129
F23 0.00365 -0.00160 0.00746
F24 -0.00275 -0.00182 -0.00459
F25 -0.00128 -0.00140 -0.00074
F26 -0.01343 0.21454 -0.02337
F27 0.00101 -0.00471 0.00146
F28 0.00014 0.00277 -0.00026
F29 0.00182 0.00309 0.00189
F30 -0.00048 -0.00130 0.00399
F31 -0.00115 0.00070 0.00167
F32 -0.00044 0.00090 -0.00028
F33 0.02587 -0.00568 -0.01564
Mg1 -0.00148 0.00007 0.00078
Mg2 0.00317 0.00230 0.00640
Mg3 0.00055 0.00082 0.00032
In1 0.00550 -0.00482 -0.00163
In2 0.00143 -0.00118 0.00730
In3 -0.00573 0.00279 0.02248

F26 moved by 0.00139 0.00013 0.01493
Sm1 0.01154 -0.01924 0.03581
Sm2 0.00441 0.00104 0.00056
Sm3 -0.00702 0.01925 0.05808
Sc1 -0.00631 0.00050 0.03170
Sc2 0.00108 0.00027 -0.03263
Sc3 -0.00101 0.00107 -0.01978
F1 -0.00630 0.00203 -0.00566
F2 -0.00015 0.01127 -0.00333
F3 -0.00717 0.00260 -0.00056
F4 -0.00044 0.00000 0.00381
F5 -0.00422 0.00009 -0.01795
F6 0.00262 -0.00130 -0.00679
F7 -0.00170 -0.00016 0.00631
F8 0.00228 -0.00253 -0.00383
F9 -0.00175 0.00001 -0.00660
F10 0.00644 0.00624 -0.00137
F11 -0.02395 -0.03185 0.02551
F12 -0.00450 0.00035 0.00050
F13 -0.00082 -0.00114 0.00261
F14 0.00106 -0.00391 0.00174
F15 -0.00225 0.00224 0.00225
F16 -0.00463 0.00039 -0.00183
F17 -0.00069 -0.00198 0.00237
F18 -0.00162 0.00697 0.00471
F19 0.00256 -0.00027 0.00155
F20 -0.00024 -0.00071 0.00548
F21 0.00171 0.00159 0.00158
F22 0.00385 0.00081 0.00064
F23 0.00449 -0.00071 0.01007
F24 -0.00126 -0.00177 -0.00149
F25 -0.00150 -0.00053 0.00107
F26 0.05130 0.00971 -0.11992
F27 0.00054 -0.00475 0.00342
F28 -0.00042 0.00264 0.00175
F29 0.00028 0.00311 0.00512
F30 -0.00200 -0.00597 0.00734
F31 -0.00005 0.00059 0.00386
F32 -0.00107 0.00043 0.00236
F33 -0.01611 0.00918 0.00409
Mg1 -0.00114 -0.00006 -0.00334
Mg2 0.00186 -0.00286 0.00086
Mg3 0.00069 0.00083 -0.00426
In1 0.00587 -0.00447 -0.01113
In2 0.00125 -0.00117 0.00039
In3 -0.00552 0.00217 0.01494

F26 moved by -0.00139 -0.00013 -0.01493
Sm1 0.00952 -0.00058 -0.02536
Sm2 0.00113 -0.00090 0.01008
Sm3 0.01435 -0.00652 -0.03476
Sc1 0.01220 0.01151 -0.03715
Sc2 0.00179 0.00029 -0.01703
Sc3 0.00404 -0.00061 0.00006
F1 -0.00328 0.00684 0.00215
F2 -0.00007 -0.00519 0.00239
F3 0.00449 -0.00724 -0.00930
F4 0.00151 0.00170 -0.00096
F5 -0.00631 0.01024 0.01334
F6 -0.00065 0.00774 0.00228
F7 0.00482 -0.00056 -0.00225
F8 -0.00306 -0.00399 -0.01280
F9 0.00555 -0.00425 0.02196
F10 0.00187 0.00019 0.00491
F11 0.01138 0.01111 -0.01711
F12 -0.00731 0.00038 -0.00483
F13 -0.00270 -0.00081 -0.00182
F14 0.00208 -0.00413 -0.00237
F15 -0.00125 0.00238 -0.00192
F16 -0.00226 0.00039 -0.00803
F17 0.00050 -0.00133 -0.00159
F18 -0.00016 0.00680 -0.00017
F19 0.00081 -0.00027 -0.00324
F20 -0.00269 -0.00070 -0.00052
F21 0.00298 0.00092 -0.00256
F22 0.00504 0.00137 -0.00355
F23 0.00350 -0.00148 0.00728
F24 -0.00435 -0.00184 -0.00780
F25 -0.00112 0.00083 -0.00117
F26 -0.07994 -0.00568 0.09544
F27 0.00171 -0.00338 -0.00122
F28 0.00083 0.00144 -0.00281
F29 0.00338 0.00309 -0.00121
F30 -0.00346 0.00297 -0.01164
F31 -0.00325 0.00076 -0.00201
F32 -0.00031 -0.00133 -0.00087
F33 0.02788 -0.02066 -0.00583
Mg1 -0.00153 0.00019 0.00609
Mg2 0.00123 0.00226 0.00316
Mg3 0.00056 0.00093 0.00601
In1 0.00525 -0.00449 0.00466
In2 0.00161 -0.00119 0.01476
In3 -0.00629 0.00278 0.02733

F27 moved by 0.01500 0.00003 0.00001
Sm1 0.01078 -0.00968 0.00705
Sm2 0.00281 -0.00001 0.00760
Sm3 0.00303 0.00716 0.01508
Sc1 0.00133 0.00607 -0.00107
Sc2 -0.00404 -0.00102 -0.02331
Sc3 0.02068 0.00920 -0.02658
F1 -0.00527 0.00441 -0.00273
F2 -0.00089 0.00265 -0.00159
F3 -0.00120 -0.00233 -0.00553
F4 0.00073 0.00083 0.00075
F5 -0.00504 0.00492 -0.00293
F6 0.00162 0.00285 -0.00270
F7 0.00612 -0.00107 -0.00324
F8 -0.00074 -0.00325 -0.00907
F9 0.00145 -0.00213 0.00669
F10 0.00435 0.00320 0.00110
F11 -0.00635 -0.01068 0.00375
F12 -0.00610 0.00053 -0.00287
F13 -0.00211 -0.00093 -0.00038
F14 0.00532 -0.00395 -0.00384
F15 -0.00072 0.00190 -0.00038
F16 -0.00315 0.00037 -0.00568
F17 0.00006 -0.00169 -0.00022
F18 -0.00075 0.00694 0.00165
F19 -0.00043 0.00041 0.00083
F20 -0.00192 -0.00082 0.00147
F21 0.00305 0.00150 -0.00105
F22 0.00478 0.00109 -0.00182
F23 0.00552 0.00143 0.01226
F24 0.00036 -0.00647 0.00054
F25 0.01622 -0.01461 -0.02486
F26 -0.01349 0.00147 -0.01403
F27 -0.08753 0.01626 0.05762
F28 -0.00667 -0.00027 0.00227
F29 0.00682 0.01306 -0.00314
F30 -0.00570 -0.00253 -0.00096
F31 0.02265 -0.00163 0.00692
F32 -0.00098 0.00212 0.00194
F33 0.00645 -0.00537 -0.00090
Mg1 -0.00123 -0.00002 0.00263
Mg2 -0.00184 0.00168 0.00310
Mg3 0.01807 -0.01123 -0.01458
In1 0.00552 -0.00442 -0.00117
In2 0.00001 -0.00039 0.00906
In3 0.00843 -0.00552 0.01229

F27 moved by -0.01500 -0.00003 -0.00001
Sm1 0.01018 -0.01003 0.00328
Sm2 0.00274 0.00013 0.00311
Sm3 0.00282 0.00718 0.01057
Sc1 0.00538 0.00652 -0.00471
Sc2 0.00693 0.00161 -0.02635
Sc3 -0.01668 -0.00769 0.00577
F1 -0.00437 0.00443 -0.00088
F2 0.00065 0.00336 0.00071
F3 -0.00161 -0.00219 -0.00424
F4 0.00034 0.00085 0.00210
F5 -0.00544 0.00501 -0.00167
F6 0.00032 0.00365 -0.00177
F7 -0.00298 0.00035 0.00724
F8 0.00000 -0.00326 -0.00749
F9 0.00227 -0.00216 0.00856
F10 0.00402 0.00329 0.00237
F11 -0.00683 -0.01071 0.00518
F12 -0.00571 0.00020 -0.00146
F13 -0.00142 -0.00102 0.00115
F14 -0.00223 -0.00411 0.00330
F15 -0.00279 0.00273 0.00075
F16 -0.00375 0.00041 -0.00417
F17 -0.00025 -0.00162 0.00099
F18 -0.00104 0.00684 0.00291
F19 0.00376 -0.00099 -0.00259
F20 -0.00100 -0.00059 0.00350
F21 0.00164 0.00100 0.00008
F22 0.00410 0.00109 -0.00109
F23 0.00257 -0.00362 0.00517
F24 -0.00605 0.00283 -0.00985
F25 -0.01860 0.01449 0.02409
F26 -0.01400 0.00125 -0.01281
F27 0.08950 -0.02629 -0.05477
F28 0.00706 0.00415 -0.00327
F29 -0.00312 -0.00701 0.00709
F30 0.00026 -0.00036 -0.00357
F31 -0.02609 0.00327 -0.00509
F32 -0.00041 -0.00293 -0.00041
F33 0.00563 -0.00625 -0.00066
Mg1 -0.00143 0.00015 0.00012
Mg2 0.00490 -0.00228 0.00084
Mg3 -0.01742 0.01415 0.01732
In1 0.00560 -0.00453 -0.00533
In2 0.00290 -0.00198 0.00606
In3 -0.02035 0.01070 0.02995

F27 moved by 0.00025 0.01500 0.00003
Sm1 0.01029 -0.01015 0.00435
Sm2 0.00279 0.00003 0.00633
Sm3 0.00305 0.00724 0.01406
Sc1 0.00352 0.00682 0.00253
Sc2 0.00211 -0.00018 -0.01367
Sc3 0.00521 0.02881 -0.00829
F1 -0.00488 0.00450 -0.00197
F2 0.00012 0.00357 0.00075
F3 -0.00132 -0.00239 -0.00518
F4 0.00061 0.00093 0.00119
F5 -0.00504 0.00429 -0.00281
F6 0.00075 0.00161 -0.00128
F7 0.00677 -0.00249 -0.00601
F8 -0.00054 -0.00322 -0.00861
F9 0.00129 -0.00219 0.00649
F10 0.00422 0.00309 0.00150
F11 -0.00651 -0.01051 0.00424
F12 -0.00736 0.00062 -0.00421
F13 -0.00193 -0.00097 -0.00007
F14 0.00135 -0.00766 0.00017
F15 -0.00264 0.00633 0.00123
F16 -0.00343 0.00031 -0.00467
F17 -0.00002 -0.00145 0.00001
F18 -0.00083 0.00664 0.00189
F19 0.00540 0.00197 0.00938
F20 -0.00166 -0.00072 0.00247
F21 0.00280 -0.00071 -0.00143
F22 0.00488 0.00301 -0.00219
F23 0.01108 0.00439 0.01725
F24 -0.01272 0.00700 -0.01594
F25 -0.02011 -0.00468 0.01946
F26 -0.01347 0.00201 -0.01414
F27 0.02138 -0.17945 -0.02505
F28 0.00124 0.05685 -0.00433
F29 0.01580 0.01606 -0.01066
F30 -0.00646 -0.00122 -0.01144
F31 -0.00133 0.00075 0.00232
F32 0.00016 0.00740 0.00049
F33 0.00611 -0.00393 -0.00018
Mg1 -0.00103 0.00005 0.00276
Mg2 0.00001 -0.00357 -0.00214
Mg3 -0.01483 0.03021 0.01437
In1 0.00562 -0.00445 -0.00280
In2 -0.00111 -0.00057 0.00499
In3 -0.00930 0.03602 0.02881

F27 moved by -0.00025 -0.01500 -0.00003
Sm1 0.01066 -0.00955 0.00600
Sm2 0.00277 0.00008 0.00437
Sm3 0.00281 0.00710 0.01159
Sc1 0.00319 0.00579 -0.00836
Sc2 0.00073 0.00067 -0.03618
Sc3 -0.00099 -0.02718 -0.01267
F1 -0.00476 0.00434 -0.00165
F2 -0.00036 0.00244 -0.00163
F3 -0.00149 -0.00213 -0.00458
F4 0.00045 0.00075 0.00166
F5 -0.00543 0.00565 -0.00178
F6 0.00119 0.00491 -0.00320
F7 -0.00364 0.00176 0.01000
F8 -0.00019 -0.00329 -0.00795
F9 0.00244 -0.00211 0.00877
F10 0.00415 0.00340 0.00196
F11 -0.00668 -0.01089 0.00468
F12 -0.00442 0.00012 -0.00009
F13 -0.00159 -0.00097 0.00085
F14 0.00185 -0.00034 -0.00086
F15 -0.00086 -0.00178 -0.00088
F16 -0.00346 0.00047 -0.00518
F17 -0.00017 -0.00187 0.00077
F18 -0.00095 0.00714 0.00267
F19 -0.00206 -0.00259 -0.01107
F20 -0.00126 -0.00070 0.00249
F21 0.00189 0.00326 0.00045
F22 0.00400 -0.00086 -0.00071
F23 -0.00331 -0.00659 -0.00012
F24 0.00743 -0.01074 0.00704
F25 0.01762 0.00535 -0.01965
F26 -0.01402 0.00070 -0.01269
F27 -0.01925 0.17399 0.02816
F28 -0.00083 -0.05092 0.00314
F29 -0.01263 -0.01012 0.01499
F30 0.00104 -0.00170 0.00691
F31 -0.00188 0.00049 -0.00039
F32 -0.00151 -0.00838 0.00099
F33 0.00597 -0.00771 -0.00140
Mg1 -0.00163 0.00007 -0.00003
Mg2 0.00312 0.00292 0.00611
Mg3 0.01448 -0.02704 -0.01093
In1 0.00550 -0.00450 -0.00369
In2 0.00400 -0.00175 0.01020
In3 -0.00188 -0.03771 0.01190

F27 moved by 0.00139 0.00013 0.01493
Sm1 0.01030 -0.01023 -0.00153
Sm2 0.00262 0.00027 -0.00179
Sm3 0.00270 0.00717 0.00557
Sc1 0.00218 0.00695 -0.01177
Sc2 0.00139 0.00306 -0.02472
Sc3 -0.00639 -0.00598 0.02479
F1 -0.00340 0.00442 0.00114
F2 0.00089 0.00335 0.00157
F3 -0.00207 -0.00203 -0.00282
F4 -0.00006 0.00086 0.00357
F5 -0.00598 0.00519 -0.00005
F6 0.00043 0.00384 -0.00046
F7 -0.00078 -0.00023 0.00558
F8 0.00083 -0.00327 -0.00569
F9 0.00355 -0.00220 0.01079
F10 0.00364 0.00339 0.00379
F11 -0.00740 -0.01077 0.00674
F12 -0.00566 0.00005 -0.00093
F13 -0.00061 -0.00113 0.00290
F14 -0.00211 -0.00456 0.00233
F15 -0.00200 0.00341 -0.00040
F16 -0.00450 0.00038 -0.00185
F17 -0.00067 -0.00148 0.00227
F18 -0.00142 0.00665 0.00421
F19 0.00709 0.00861 0.01244
F20 -0.00054 -0.00056 0.00512
F21 0.00216 0.00007 0.00121
F22 0.00454 0.00191 -0.00016
F23 0.00573 0.00303 0.00902
F24 -0.00150 -0.00743 -0.00800
F25 -0.02381 0.01319 0.01516
F26 -0.01461 0.00102 -0.01108
F27 0.04880 -0.03159 -0.09689
F28 0.00228 0.00286 -0.01066
F29 0.00021 -0.00304 -0.00247
F30 -0.00005 -0.00714 0.00908
F31 -0.00648 0.00136 -0.00981
F32 0.00013 -0.00260 -0.00185
F33 0.00576 -0.00631 0.00062
Mg1 -0.00108 0.00029 -0.00273
Mg2 0.00196 -0.00283 -0.00017
Mg3 -0.00997 0.01363 0.02864
In1 0.00605 -0.00463 -0.01005
In2 -0.00201 -0.00277 0.00046
In3 -0.01012 0.01582 0.04886

F27 moved by -0.00139 -0.00013 -0.01493
Sm1 0.01066 -0.00948 0.01183
Sm2 0.00293 -0.00016 0.01247
Sm3 0.00315 0.00717 0.02006
Sc1 0.00460 0.00565 0.00600
Sc2 0.00148 -0.00246 -0.02485
Sc3 0.01043 0.00726 -0.04523
F1 -0.00624 0.00442 -0.00474
F2 -0.00111 0.00266 -0.00242
F3 -0.00075 -0.00249 -0.00694
F4 0.00112 0.00081 -0.00071
F5 -0.00449 0.00475 -0.00454
F6 0.00151 0.00266 -0.00399
F7 0.00383 -0.00047 -0.00149
F8 -0.00156 -0.00324 -0.01086
F9 0.00017 -0.00209 0.00447
F10 0.00472 0.00309 -0.00032
F11 -0.00579 -0.01063 0.00219
F12 -0.00617 0.00068 -0.00342
F13 -0.00291 -0.00082 -0.00212
F14 0.00519 -0.00349 -0.00292
F15 -0.00149 0.00122 0.00072
F16 -0.00240 0.00040 -0.00799
F17 0.00048 -0.00183 -0.00149
F18 -0.00036 0.00712 0.00035
F19 -0.00360 -0.00886 -0.01376
F20 -0.00239 -0.00085 -0.00014
F21 0.00255 0.00242 -0.00218
F22 0.00436 0.00029 -0.00275
F23 0.00228 -0.00527 0.00837
F24 -0.00414 0.00377 -0.00139
F25 0.02180 -0.01321 -0.01547
F26 -0.01289 0.00169 -0.01576
F27 -0.04719 0.02171 0.09919
F28 -0.00189 0.00097 0.00963
F29 0.00351 0.00925 0.00625
F30 -0.00543 0.00449 -0.01400
F31 0.00325 -0.00007 0.01171
F32 -0.00153 0.00174 0.00339
F33 0.00631 -0.00531 -0.00217
Mg1 -0.00158 -0.00016 0.00547
Mg2 0.00113 0.00222 0.00408
Mg3 0.01023 -0.01077 -0.02627
In1 0.00508 -0.00432 0.00353
In2 0.00483 0.00040 0.01464
In3 -0.00166 -0.01085 -0.00643

F28 moved by 0.01500 0.00003 0.00001
Sm1 0.01081 -0.00990 0.00711
Sm2 0.00282 0.00000 0.00760
Sm3 0.00303 0.00721 0.01507
Sc1 0.00129 0.00646 -0.00122
Sc2 -0.00367 0.00183 -0.02336
Sc3 0.02278 -0.00935 -0.02693
F1 -0.00528 0.00442 -0.00275
F2 -0.00095 0.00338 -0.00176
F3 -0.00120 -0.00233 -0.00552
F4 0.00073 0.00082 0.00075
F5 -0.00504 0.00492 -0.00286
F6 0.00137 0.00289 -0.00241
F7 0.00606 0.00018 -0.00321
F8 -0.00073 -0.00325 -0.00907
F9 0.00146 -0.00218 0.00671
F10 0.00435 0.00321 0.00110
F11 -0.00635 -0.01069 0.00374
F12 -0.00607 0.00019 -0.00282
F13 -0.00211 -0.00096 -0.00037
F14 0.00243 -0.00360 -0.00099
F15 0.00207 0.00199 -0.00364
F16 -0.00315 0.00043 -0.00568
F17 0.00007 -0.00170 -0.00023
F18 -0.00075 0.00695 0.00167
F19 -0.00048 -0.00091 0.00106
F20 -0.00194 -0.00062 0.00144
F21 0.00273 0.00132 -0.00077
F22 0.00507 0.00078 -0.00216
F23 0.00473 -0.00371 0.01169
F24 0.00088 0.00203 0.00069
F25 -0.00180 -0.00220 0.00095
F26 -0.01349 0.00141 -0.01407
F27 -0.00576 -0.00271 0.00384
F28 -0.08966 -0.01896 0.05430
F29 0.00500 -0.00619 -0.00262
F30 -0.00590 -0.00025 -0.00096
F31 0.01926 0.00386 0.00696
F32 0.02328 0.01478 -0.02427
F33 0.00674 -0.00545 -0.00125
Mg1 -0.00127 0.00020 0.00259
Mg2 -0.00192 -0.00238 0.00340
Mg3 0.01496 0.00892 -0.01165
In1 0.00553 -0.00447 -0.00116
In2 0.00004 -0.00199 0.00934
In3 0.01008 0.01559 0.01173

F28 moved by -0.01500 -0.00003 -0.00001
Sm1 0.01014 -0.00981 0.00322
Sm2 0.00274 0.00011 0.00311
Sm3 0.00282 0.00714 0.01059
Sc1 0.00541 0.00614 -0.00455
Sc2 0.00654 -0.00128 -0.02629
Sc3 -0.01859 0.00862 0.00606
F1 -0.00436 0.00443 -0.00087
F2 0.00071 0.00263 0.00088
F3 -0.00161 -0.00219 -0.00425
F4 0.00034 0.00085 0.00210
F5 -0.00543 0.00502 -0.00174
F6 0.00058 0.00360 -0.00206
F7 -0.00292 -0.00088 0.00722
F8 0.00000 -0.00326 -0.00749
F9 0.00226 -0.00212 0.00855
F10 0.00402 0.00328 0.00236
F11 -0.00683 -0.01071 0.00518
F12 -0.00575 0.00054 -0.00151
F13 -0.00142 -0.00098 0.00115
F14 0.00071 -0.00446 0.00039
F15 -0.00562 0.00263 0.00407
F16 -0.00375 0.00035 -0.00417
F17 -0.00026 -0.00161 0.00101
F18 -0.00103 0.00683 0.00288
F19 0.00380 0.00041 -0.00283
F20 -0.00099 -0.00080 0.00354
F21 0.00196 0.00119 -0.00021
F22 0.00381 0.00140 -0.00075
F23 0.00338 0.00153 0.00576
F24 -0.00655 -0.00560 -0.00999
F25 -0.00084 0.00243 -0.00102
F26 -0.01400 0.00130 -0.01277
F27 0.00798 -0.00520 -0.00160
F28 0.08923 0.02459 -0.05433
F29 -0.00125 0.01249 0.00655
F30 0.00045 -0.00255 -0.00356
F31 -0.02272 -0.00277 -0.00511
F32 -0.02413 -0.01517 0.02497
F33 0.00535 -0.00617 -0.00032
Mg1 -0.00139 -0.00008 0.00016
Mg2 0.00497 0.00174 0.00055
Mg3 -0.01415 -0.00808 0.01424
In1 0.00560 -0.00448 -0.00533
In2 0.00287 -0.00036 0.00578
In3 -0.02206 -0.01067 0.03045

F28 moved by 0.00025 0.01500 0.00003
Sm1 0.01066 -0.00997 0.00615
Sm2 0.00278 0.00006 0.00442
Sm3 0.00280 0.00720 0.01155
Sc1 0.00288 0.00670 -0.00870
Sc2 0.00146 -0.00008 -0.03573
Sc3 -0.00056 0.02707 -0.01346
F1 -0.00478 0.00436 -0.00169
F2 -0.00038 0.00334 -0.00180
F3 -0.00149 -0.00213 -0.00459
F4 0.00045 0.00074 0.00167
F5 -0.00545 0.00567 -0.00160
F6 0.00092 0.00504 -0.00301
F7 -0.00341 -0.00225 0.00978
F8 -0.00019 -0.00329 -0.00795
F9 0.00247 -0.00216 0.00882
F10 0.00415 0.00342 0.00197
F11 -0.00668 -0.01089 0.00466
F12 -0.00446 0.00040 -0.00014
F13 -0.00160 -0.00095 0.00082
F14 0.00241 -0.00038 -0.00138
F15 -0.00146 -0.00150 -0.00039
F16 -0.00347 0.00042 -0.00516
F17 -0.00017 -0.00186 0.00077
F18 -0.00094 0.00713 0.00264
F19 -0.00189 0.00047 -0.01012
F20 -0.00128 -0.00077 0.00251
F21 0.00195 0.00325 0.00029
F22 0.00396 -0.00063 -0.00062
F23 -0.00352 0.00560 -0.00064
F24 0.00626 0.00524 0.00566
F25 -0.00182 0.00805 0.00051
F26 -0.01399 0.00062 -0.01279
F27 -0.00125 0.04894 0.00185
F28 -0.02309 -0.17329 0.02481
F29 -0.01185 0.01695 0.01598
F30 0.00113 0.00025 0.00827
F31 -0.00029 0.00178 -0.00069
F32 0.01963 -0.00668 -0.01706
F33 0.00624 -0.00772 -0.00179
Mg1 -0.00163 -0.00011 0.00006
Mg2 0.00353 -0.00292 0.00653
Mg3 0.01166 0.02652 -0.00976
In1 0.00551 -0.00446 -0.00372
In2 0.00367 -0.00077 0.00995
In3 0.00117 0.04358 0.01311

F28 moved by -0.00025 -0.01500 -0.00003
Sm1 0.01029 -0.00973 0.00420
Sm2 0.00278 0.00006 0.00629
Sm3 0.00305 0.00714 0.01410
Sc1 0.00382 0.00588 0.00288
Sc2 0.00139 0.00072 -0.01412
Sc3 0.00483 -0.02780 -0.00737
F1 -0.00486 0.00449 -0.00193
F2 0.00015 0.00265 0.00093
F3 -0.00132 -0.00239 -0.00518
F4 0.00061 0.00093 0.00118
F5 -0.00502 0.00427 -0.00299
F6 0.00102 0.00148 -0.00147
F7 0.00653 0.00156 -0.00579
F8 -0.00055 -0.00322 -0.00861
F9 0.00126 -0.00213 0.00644
F10 0.00422 0.00307 0.00150
F11 -0.00651 -0.01051 0.00426
F12 -0.00732 0.00032 -0.00415
F13 -0.00192 -0.00100 -0.00004
F14 0.00073 -0.00761 0.00076
F15 -0.00198 0.00606 0.00066
F16 -0.00343 0.00036 -0.00470
F17 -0.00002 -0.00146 0.00000
F18 -0.00084 0.00665 0.00192
F19 0.00521 -0.00092 0.00835
F20 -0.00165 -0.00064 0.00245
F21 0.00273 -0.00071 -0.00125
F22 0.00492 0.00277 -0.00228
F23 0.01127 -0.00771 0.01774
F24 -0.01159 -0.00879 -0.01460
F25 -0.00077 -0.00767 -0.00063
F26 -0.01350 0.00208 -0.01404
F27 0.00361 -0.05892 0.00038
F28 0.02254 0.17457 -0.02548
F29 0.01504 -0.01047 -0.01163
F30 -0.00655 -0.00304 -0.01284
F31 -0.00296 -0.00034 0.00262
F32 -0.02088 0.00540 0.01848
F33 0.00584 -0.00392 0.00022
Mg1 -0.00104 0.00024 0.00267
Mg2 -0.00040 0.00235 -0.00257
Mg3 -0.01180 -0.02611 0.01322
In1 0.00562 -0.00449 -0.00278
In2 -0.00076 -0.00162 0.00525
In3 -0.01178 -0.03189 0.02794

F28 moved by 0.00139 0.00013 0.01493
Sm1 0.01031 -0.00984 -0.00144
Sm2 0.00263 0.00023 -0.00167
Sm3 0.00271 0.00712 0.00568
Sc1 0.00189 0.00578 -0.01186
Sc2 0.00177 -0.00231 -0.02532
Sc3 -0.00559 0.00523 0.02260
F1 -0.00342 0.00441 0.00110
F2 0.00080 0.00263 0.00151
F3 -0.00205 -0.00204 -0.00286
F4 -0.00005 0.00086 0.00354
F5 -0.00597 0.00526 -0.00006
F6 0.00073 0.00377 -0.00087
F7 -0.00042 -0.00037 0.00515
F8 0.00081 -0.00327 -0.00573
F9 0.00355 -0.00209 0.01075
F10 0.00365 0.00338 0.00376
F11 -0.00738 -0.01077 0.00671
F12 -0.00555 0.00075 -0.00083
F13 -0.00064 -0.00105 0.00282
F14 0.00122 -0.00506 -0.00073
F15 -0.00512 0.00291 0.00273
F16 -0.00449 0.00029 -0.00182
F17 -0.00068 -0.00147 0.00228
F18 -0.00140 0.00665 0.00413
F19 0.00797 -0.00832 0.01424
F20 -0.00056 -0.00083 0.00509
F21 0.00237 0.00029 0.00075
F22 0.00422 0.00216 0.00026
F23 0.00533 -0.00554 0.00862
F24 -0.00133 0.00287 -0.00737
F25 -0.00026 0.00226 -0.00252
F26 -0.01462 0.00110 -0.01111
F27 0.00322 -0.00713 -0.00901
F28 0.04565 0.02395 -0.09350
F29 -0.00040 0.01019 -0.00117
F30 -0.00018 0.00554 0.00954
F31 -0.00690 0.00016 -0.00937
F32 -0.02265 -0.01168 0.01045
F33 0.00559 -0.00645 0.00096
Mg1 -0.00110 -0.00022 -0.00257
Mg2 0.00160 0.00189 -0.00002
Mg3 -0.00883 -0.01093 0.02931
In1 0.00605 -0.00454 -0.00995
In2 -0.00210 0.00043 0.00061
In3 -0.01037 -0.00617 0.04719

F28 moved by -0.00139 -0.00013 -0.01493
Sm1 0.01064 -0.00986 0.01174
Sm2 0.00292 -0.00011 0.01235
Sm3 0.00314 0.00722 0.01995
Sc1 0.00491 0.00681 0.00609
Sc2 0.00109 0.00284 -0.02426
Sc3 0.00947 -0.00543 -0.04284
F1 -0.00621 0.00443 -0.00470
F2 -0.00103 0.00338 -0.00236
F3 -0.00076 -0.00248 -0.00690
F4 0.00111 0.00082 -0.00069
F5 -0.00451 0.00468 -0.00453
F6 0.00120 0.00273 -0.00358
F7 0.00346 -0.00034 -0.00105
F8 -0.00154 -0.00324 -0.01082
F9 0.00018 -0.00220 0.00451
F10 0.00472 0.00311 -0.00029
F11 -0.00581 -0.01062 0.00223
F12 -0.00628 -0.00002 -0.00351
F13 -0.00288 -0.00089 -0.00204
F14 0.00192 -0.00301 0.00008
F15 0.00156 0.00171 -0.00236
F16 -0.00241 0.00049 -0.00801
F17 0.00049 -0.00184 -0.00150
F18 -0.00038 0.00712 0.00043
F19 -0.00445 0.00751 -0.01548
F20 -0.00236 -0.00059 -0.00011
F21 0.00234 0.00219 -0.00173
F22 0.00467 0.00004 -0.00317
F23 0.00269 0.00343 0.00879
F24 -0.00430 -0.00642 -0.00200
F25 -0.00238 -0.00199 0.00245
F26 -0.01288 0.00162 -0.01572
F27 -0.00101 -0.00075 0.01121
F28 -0.04551 -0.01783 0.09191
F29 0.00410 -0.00396 0.00496
F30 -0.00529 -0.00864 -0.01447
F31 0.00367 0.00124 0.01126
F32 0.02173 0.01100 -0.00893
F33 0.00648 -0.00517 -0.00251
Mg1 -0.00156 0.00034 0.00531
Mg2 0.00149 -0.00250 0.00392
Mg3 0.00906 0.01150 -0.02676
In1 0.00508 -0.00440 0.00343
In2 0.00492 -0.00278 0.01450
In3 -0.00146 0.01088 -0.00479

F29 moved by 0.01500 0.00003 0.00001
Sm1 0.01058 -0.00966 0.01103
Sm2 0.00302 -0.00011 0.01110
Sm3 0.00307 0.00719 0.01816
Sc1 0.00327 0.00618 0.00207
Sc2 0.02998 -0.00003 -0.07217
Sc3 -0.00533 0.00025 -0.00807
F1 -0.00597 0.00441 -0.00419
F2 -0.00083 0.00299 -0.00238
F3 -0.00091 -0.00246 -0.00643
F4 0.00098 0.00089 -0.00016
F5 -0.00469 0.00501 -0.00386
F6 0.00124 0.00353 -0.00397
F7 0.00263 -0.00035 0.00034
F8 -0.00125 -0.00323 -0.01015
F9 0.00073 -0.00214 0.00550
F10 0.00461 0.00316 0.00013
F11 -0.00597 -0.01069 0.00268
F12 -0.01259 0.00043 -0.00347
F13 -0.00272 -0.00093 -0.00180
F14 -0.00033 -0.01368 -0.00265
F15 -0.00200 0.01310 -0.00214
F16 -0.00272 0.00039 -0.00653
F17 0.00041 -0.00159 -0.00120
F18 -0.00048 0.00681 0.00074
F19 0.00379 -0.00032 0.00318
F20 -0.00254 -0.00068 0.00066
F21 0.00671 -0.00379 -0.00288
F22 0.00854 0.00601 -0.00442
F23 -0.00391 -0.00093 0.00006
F24 0.05106 -0.00112 0.01352
F25 0.00036 0.00071 -0.00037
F26 -0.01311 0.00136 -0.01502
F27 0.00606 0.01022 -0.00118
F28 0.00329 -0.01151 -0.00297
F29 -0.14160 0.00230 0.12012
F30 -0.00349 -0.00141 -0.00425
F31 0.00025 0.00050 0.00473
F32 0.00107 -0.00101 0.00057
F33 0.00631 -0.00616 -0.00245
Mg1 -0.00195 0.00028 0.00474
Mg2 0.00309 -0.00008 0.00450
Mg3 0.00741 0.00048 -0.01030
In1 0.00531 -0.00442 0.00133
In2 -0.00166 -0.00122 0.00760
In3 0.05030 0.00133 -0.03973

F29 moved by -0.01500 -0.00003 -0.00001
Sm1 0.01038 -0.01005 -0.00072
Sm2 0.00253 0.00023 -0.00042
Sm3 0.00278 0.00715 0.00746
Sc1 0.00347 0.00641 -0.00788
Sc2 -0.02856 0.00058 0.02535
Sc3 0.00839 0.00021 -0.01165
F1 -0.00366 0.00443 0.00058
F2 0.00060 0.00302 0.00151
F3 -0.00190 -0.00206 -0.00333
F4 0.00009 0.00078 0.00302
F5 -0.00579 0.00493 -0.00073
F6 0.00070 0.00297 -0.00049
F7 0.00045 -0.00036 0.00373
F8 0.00052 -0.00328 -0.00639
F9 0.00299 -0.00215 0.00977
F10 0.00375 0.00333 0.00335
F11 -0.00722 -0.01071 0.00625
F12 0.00089 0.00030 -0.00090
F13 -0.00080 -0.00101 0.00260
F14 0.00363 0.00561 0.00194
F15 -0.00136 -0.00852 0.00243
F16 -0.00418 0.00039 -0.00331
F17 -0.00060 -0.00173 0.00198
F18 -0.00131 0.00697 0.00382
F19 -0.00042 -0.00022 -0.00487
F20 -0.00039 -0.00074 0.00430
F21 -0.00205 0.00635 0.00192
F22 0.00030 -0.00390 0.00154
F23 0.01181 -0.00125 0.01735
F24 -0.05686 -0.00253 -0.02251
F25 -0.00297 -0.00039 0.00027
F26 -0.01439 0.00135 -0.01180
F27 -0.00386 -0.01810 0.00334
F28 -0.00297 0.01541 0.00189
F29 0.14235 0.00407 -0.11450
F30 -0.00194 -0.00144 -0.00032
F31 -0.00353 0.00085 -0.00286
F32 -0.00245 0.00010 0.00092
F33 0.00577 -0.00546 0.00090
Mg1 -0.00069 -0.00016 -0.00202
Mg2 -0.00003 -0.00053 -0.00057
Mg3 -0.00612 0.00128 0.01204
In1 0.00582 -0.00452 -0.00785
In2 0.00448 -0.00113 0.00758
In3 -0.05765 0.00351 0.07727

F29 moved by 0.00025 0.01500 0.00003
Sm1 0.01047 -0.00978 0.00523
Sm2 0.00278 0.00009 0.00544
Sm3 0.00293 0.00716 0.01290
Sc1 0.00335 0.00608 -0.00279
Sc2 0.00249 0.01558 -0.02686
Sc3 0.00200 -0.00592 -0.00935
F1 -0.00483 0.00442 -0.00184
F2 -0.00012 0.00288 -0.00043
F3 -0.00140 -0.00226 -0.00490
F4 0.00054 0.00085 0.00140
F5 -0.00523 0.00497 -0.00233
F6 0.00102 0.00322 -0.00230
F7 0.00158 -0.00027 0.00195
F8 -0.00038 -0.00325 -0.00830
F9 0.00184 -0.00213 0.00759
F10 0.00419 0.00324 0.00171
F11 -0.00658 -0.01070 0.00444
F12 -0.00605 -0.00157 -0.00265
F13 -0.00178 -0.00102 0.00036
F14 -0.00741 0.01342 0.01470
F15 0.00780 0.01893 -0.01307
F16 -0.00347 0.00043 -0.00494
F17 -0.00008 -0.00164 0.00034
F18 -0.00090 0.00685 0.00226
F19 0.00169 0.00152 -0.00088
F20 -0.00143 -0.00008 0.00252
F21 0.00289 -0.00098 -0.00066
F22 0.00400 -0.00067 -0.00131
F23 0.00397 -0.00358 0.00844
F24 -0.00211 -0.00721 -0.00461
F25 -0.00110 -0.00040 -0.00089
F26 -0.01374 0.00137 -0.01343
F27 0.01137 0.00923 -0.00627
F28 -0.00898 0.01554 0.00717
F29 -0.00097 -0.04841 0.00203
F30 -0.00277 -0.00084 -0.00234
F31 -0.00195 0.00337 0.00066
F32 -0.00090 -0.00080 0.00163
F33 0.00600 -0.00585 -0.00075
Mg1 -0.00129 0.00041 0.00145
Mg2 0.00157 0.00064 0.00193
Mg3 0.00043 -0.01328 0.00070
In1 0.00555 -0.00454 -0.00322
In2 0.00183 -0.00644 0.00779
In3 -0.00684 0.01143 0.02147

F29 moved by -0.00025 -0.01500 -0.00003
Sm1 0.01048 -0.00992 0.00510
Sm2 0.00278 0.00002 0.00528
Sm3 0.00292 0.00719 0.01275
Sc1 0.00339 0.00651 -0.00297
Sc2 0.00085 -0.01499 -0.02352
Sc3 0.00106 0.00638 -0.01029
F1 -0.00481 0.00442 -0.00178
F2 -0.00012 0.00313 -0.00044
F3 -0.00141 -0.00226 -0.00487
F4 0.00053 0.00083 0.00145
F5 -0.00525 0.00496 -0.00226
F6 0.00093 0.00328 -0.00217
F7 0.00151 -0.00044 0.00209
F8 -0.00035 -0.00326 -0.00825
F9 0.00188 -0.00216 0.00766
F10 0.00418 0.00325 0.00175
F11 -0.00660 -0.01070 0.00448
F12 -0.00580 0.00231 -0.00176
F13 -0.00175 -0.00092 0.00041
F14 0.01028 -0.02104 -0.01483
F15 -0.01162 -0.01473 0.01386
F16 -0.00343 0.00035 -0.00490
F17 -0.00011 -0.00167 0.00043
F18 -0.00089 0.00691 0.00229
F19 0.00169 -0.00206 -0.00079
F20 -0.00148 -0.00133 0.00248
F21 0.00182 0.00340 -0.00033
F22 0.00490 0.00293 -0.00162
F23 0.00405 0.00139 0.00902
F24 -0.00347 0.00362 -0.00468
F25 -0.00152 0.00068 0.00080
F26 -0.01375 0.00134 -0.01341
F27 -0.00880 -0.01706 0.00825
F28 0.00969 -0.01177 -0.00847
F29 0.00479 0.05455 0.00164
F30 -0.00268 -0.00201 -0.00226
F31 -0.00137 -0.00201 0.00119
F32 -0.00048 -0.00007 -0.00012
F33 0.00608 -0.00577 -0.00081
Mg1 -0.00136 -0.00028 0.00132
Mg2 0.00151 -0.00125 0.00201
Mg3 0.00081 0.01503 0.00098
In1 0.00557 -0.00440 -0.00329
In2 0.00109 0.00408 0.00726
In3 -0.00573 -0.00645 0.02132

F29 moved by 0.00139 0.00013 0.01493
Sm1 0.01030 -0.01027 -0.00687
Sm2 0.00251 0.00040 -0.00637
Sm3 0.00265 0.00711 0.00225
Sc1 0.00386 0.00654 -0.01219
Sc2 -0.03350 0.00000 0.06268
Sc3 0.00565 0.00018 -0.00935
F1 -0.00249 0.00445 0.00300
F2 0.00128 0.00305 0.00360
F3 -0.00241 -0.00184 -0.00177
F4 -0.00038 0.00069 0.00455
F5 -0.00633 0.00479 0.00076
F6 0.00046 0.00247 0.00138
F7 0.00007 -0.00039 0.00460
F8 0.00141 -0.00332 -0.00456
F9 0.00405 -0.00215 0.01178
F10 0.00331 0.00341 0.00494
F11 -0.00785 -0.01071 0.00804
F12 -0.00082 0.00001 0.01214
F13 0.00004 -0.00105 0.00457
F14 -0.00168 0.01202 0.00038
F15 -0.00509 -0.01173 -0.00145
F16 -0.00464 0.00042 -0.00205
F17 -0.00096 -0.00214 0.00390
F18 -0.00162 0.00750 0.00572
F19 -0.00083 -0.00033 -0.00686
F20 -0.00004 -0.00079 0.00521
F21 -0.00216 0.00847 0.00297
F22 0.00027 -0.00588 0.00262
F23 0.00800 -0.00137 0.03024
F24 -0.01802 -0.00204 -0.03087
F25 -0.00133 -0.00175 0.00032
F26 -0.01501 0.00144 -0.01027
F27 -0.00342 -0.01533 -0.00287
F28 -0.00418 0.01472 -0.00338
F29 0.10609 0.00124 -0.15450
F30 -0.00169 -0.00153 0.00028
F31 -0.00363 0.00033 -0.00492
F32 -0.00068 0.00145 0.00104
F33 0.00550 -0.00485 0.00273
Mg1 -0.00288 -0.00042 -0.00664
Mg2 -0.00278 -0.00076 -0.00587
Mg3 -0.00386 0.00099 0.02108
In1 0.00605 -0.00459 -0.01214
In2 0.00441 -0.00147 0.00810
In3 -0.03762 0.00302 0.07405

F29 moved by -0.00139 -0.00013 -0.01493
Sm1 0.01065 -0.00944 0.01714
Sm2 0.00305 -0.00029 0.01700
Sm3 0.00319 0.00723 0.02334
Sc1 0.00289 0.00606 0.00631
Sc2 0.03225 0.00050 -0.10742
Sc3 -0.00253 0.00028 -0.01052
F1 -0.00714 0.00439 -0.00658
F2 -0.00149 0.00296 -0.00445
F3 -0.00041 -0.00268 -0.00798
F4 0.00144 0.00098 -0.00168
F5 -0.00416 0.00515 -0.00533
F6 0.00147 0.00405 -0.00584
F7 0.00298 -0.00032 -0.00048
F8 -0.00213 -0.00319 -0.01197
F9 -0.00031 -0.00214 0.00351
F10 0.00505 0.00308 -0.00146
F11 -0.00534 -0.01069 0.00091
F12 -0.01085 0.00070 -0.01604
F13 -0.00356 -0.00090 -0.00377
F14 0.00480 -0.01983 -0.00111
F15 0.00159 0.01620 0.00163
F16 -0.00227 0.00036 -0.00779
F17 0.00076 -0.00118 -0.00310
F18 -0.00017 0.00630 -0.00114
F19 0.00417 -0.00020 0.00509
F20 -0.00289 -0.00063 -0.00026
F21 0.00677 -0.00580 -0.00389
F22 0.00854 0.00790 -0.00546
F23 0.00000 -0.00080 -0.01343
F24 0.01235 -0.00157 0.02135
F25 -0.00131 0.00207 -0.00037
F26 -0.01249 0.00127 -0.01654
F27 0.00562 0.00719 0.00521
F28 0.00457 -0.01066 0.00245
F29 -0.10127 0.00502 0.15562
F30 -0.00371 -0.00132 -0.00480
F31 0.00034 0.00101 0.00679
F32 -0.00073 -0.00236 0.00051
F33 0.00657 -0.00680 -0.00428
Mg1 0.00019 0.00054 0.00933
Mg2 0.00592 0.00015 0.00978
Mg3 0.00509 0.00077 -0.01924
In1 0.00508 -0.00436 0.00561
In2 -0.00156 -0.00089 0.00716
In3 0.02898 0.00188 -0.03382

F30 moved by 0.01500 0.00003 0.00001
Sm1 0.01374 -0.00972 0.00495
Sm2 0.00263 0.00011 -0.00075
Sm3 0.00051 0.00709 0.00614
Sc1 0.02670 0.00715 0.04279
Sc2 0.00103 0.00033 -0.03039
Sc3 0.04183 0.00343 0.04215
F1 -0.00421 0.00411 -0.00012
F2 -0.00106 0.00305 -0.00472
F3 -0.00191 -0.00171 -0.00267
F4 0.00002 0.00069 0.00342
F5 -0.00859 0.00676 -0.00181
F6 0.00381 0.00946 -0.00268
F7 0.05308 -0.00072 -0.01727
F8 0.00096 -0.00340 -0.00548
F9 0.01403 -0.00242 0.02181
F10 0.00390 0.00386 0.00316
F11 -0.00707 -0.01141 0.00602
F12 -0.00481 0.00035 -0.00006
F13 -0.00076 -0.00106 0.00266
F14 0.00112 -0.00441 0.00182
F15 -0.00218 0.00278 0.00225
F16 -0.00440 0.00037 -0.00240
F17 -0.00061 -0.00167 0.00220
F18 -0.00136 0.00686 0.00412
F19 0.00246 -0.00023 0.00135
F20 -0.00042 -0.00070 0.00503
F21 0.00181 0.00133 0.00124
F22 0.00394 0.00104 0.00030
F23 0.00179 -0.00063 0.00410
F24 -0.00180 -0.00183 -0.00268
F25 0.00296 -0.00791 -0.00126
F26 -0.01773 -0.00083 -0.01224
F27 -0.00190 -0.00779 0.00407
F28 -0.00303 0.00594 0.00228
F29 0.00106 0.00307 0.00304
F30 -0.14486 -0.00127 -0.11250
F31 0.01805 -0.00020 0.01238
F32 0.00268 0.00580 -0.00120
F33 0.00894 -0.01317 -0.00076
Mg1 -0.00123 -0.00001 -0.00266
Mg2 -0.00393 0.00017 0.01339
Mg3 -0.00055 0.00059 -0.00363
In1 0.00585 -0.00457 -0.00967
In2 0.00132 -0.00121 0.00114
In3 -0.00179 0.00253 0.02317

F30 moved by -0.01500 -0.00003 -0.00001
Sm1 0.00717 -0.00998 0.00532
Sm2 0.00293 0.00000 0.01140
Sm3 0.00539 0.00725 0.01945
Sc1 -0.02149 0.00542 -0.05178
Sc2 0.00183 0.00024 -0.01932
Sc3 -0.03490 -0.00277 -0.05773
F1 -0.00542 0.00473 -0.00348
F2 0.00080 0.00295 0.00385
F3 -0.00091 -0.00281 -0.00708
F4 0.00104 0.00099 -0.00055
F5 -0.00186 0.00319 -0.00266
F6 -0.00185 -0.00302 -0.00181
F7 -0.04979 0.00003 0.02101
F8 -0.00169 -0.00311 -0.01107
F9 -0.01046 -0.00187 -0.00666
F10 0.00446 0.00263 0.00033
F11 -0.00612 -0.00999 0.00292
F12 -0.00700 0.00038 -0.00426
F13 -0.00276 -0.00088 -0.00186
F14 0.00202 -0.00364 -0.00242
F15 -0.00132 0.00184 -0.00189
F16 -0.00250 0.00041 -0.00742
F17 0.00041 -0.00164 -0.00141
F18 -0.00043 0.00691 0.00045
F19 0.00092 -0.00031 -0.00302
F20 -0.00249 -0.00071 -0.00004
F21 0.00288 0.00118 -0.00220
F22 0.00494 0.00114 -0.00320
F23 0.00623 -0.00154 0.01324
F24 -0.00382 -0.00178 -0.00660
F25 -0.00558 0.00806 0.00117
F26 -0.00972 0.00354 -0.01449
F27 0.00405 -0.00036 -0.00194
F28 0.00334 -0.00185 -0.00342
F29 0.00260 0.00313 0.00087
F30 0.13668 -0.00175 0.10715
F31 -0.02091 0.00153 -0.01029
F32 -0.00406 -0.00657 0.00270
F33 0.00318 0.00161 -0.00082
Mg1 -0.00143 0.00014 0.00538
Mg2 0.00699 -0.00078 -0.00939
Mg3 0.00174 0.00117 0.00534
In1 0.00528 -0.00438 0.00313
In2 0.00155 -0.00115 0.01394
In3 -0.00993 0.00241 0.01914

F30 moved by 0.00025 0.01500 0.00003
Sm1 0.01029 -0.01570 0.00541
Sm2 0.00284 -0.00013 0.00521
Sm3 0.00277 0.00898 0.01243
Sc1 0.00359 0.01585 -0.00233
Sc2 0.00143 -0.00009 -0.02495
Sc3 0.00333 0.01017 -0.00767
F1 -0.00481 0.00463 -0.00188
F2 -0.00017 0.00534 -0.00067
F3 -0.00137 -0.00229 -0.00477
F4 0.00049 0.00077 0.00156
F5 -0.00549 0.00556 0.00292
F6 0.00302 0.00560 0.00077
F7 0.00313 -0.00552 0.00125
F8 -0.00030 -0.00333 -0.00821
F9 0.00231 -0.00140 0.00821
F10 0.00409 0.00351 0.00213
F11 -0.00652 -0.01052 0.00426
F12 -0.00587 0.00041 -0.00210
F13 -0.00174 -0.00096 0.00047
F14 0.00164 -0.00410 -0.00038
F15 -0.00188 0.00234 0.00045
F16 -0.00348 0.00038 -0.00483
F17 -0.00012 -0.00165 0.00045
F18 -0.00090 0.00690 0.00234
F19 0.00176 -0.00064 -0.00068
F20 -0.00142 -0.00073 0.00259
F21 0.00234 0.00126 -0.00045
F22 0.00441 0.00113 -0.00137
F23 0.00412 0.00351 0.00823
F24 -0.00277 -0.00121 -0.00464
F25 -0.00544 0.00449 -0.00326
F26 -0.01397 0.00120 -0.01786
F27 0.00000 -0.00385 -0.00453
F28 0.00131 0.00372 0.00659
F29 0.00182 0.00368 0.00188
F30 -0.00494 -0.02310 -0.00543
F31 -0.00037 0.00096 0.00177
F32 0.00188 0.00296 0.00278
F33 0.00308 -0.00243 -0.00509
Mg1 -0.00133 0.00003 0.00123
Mg2 0.00159 -0.00670 0.00175
Mg3 0.00055 0.00319 0.00049
In1 0.00559 -0.00444 -0.00350
In2 0.00141 -0.00098 0.00729
In3 -0.00588 -0.00681 0.02211

F30 moved by -0.00025 -0.01500 -0.00003
Sm1 0.01066 -0.00400 0.00500
Sm2 0.00272 0.00024 0.00549
Sm3 0.00305 0.00535 0.01319
Sc1 0.00384 -0.00325 -0.00254
Sc2 0.00143 0.00065 -0.02476
Sc3 -0.00099 -0.00983 -0.01264
F1 -0.00483 0.00421 -0.00174
F2 -0.00007 0.00067 -0.00023
F3 -0.00144 -0.00222 -0.00499
F4 0.00058 0.00090 0.00129
F5 -0.00499 0.00442 -0.00756
F6 -0.00113 0.00092 -0.00532
F7 -0.00007 0.00481 0.00283
F8 -0.00042 -0.00318 -0.00833
F9 0.00153 -0.00290 0.00722
F10 0.00428 0.00298 0.00133
F11 -0.00666 -0.01089 0.00466
F12 -0.00594 0.00032 -0.00222
F13 -0.00178 -0.00099 0.00031
F14 0.00149 -0.00393 -0.00025
F15 -0.00162 0.00226 -0.00011
F16 -0.00342 0.00040 -0.00501
F17 -0.00007 -0.00166 0.00033
F18 -0.00088 0.00688 0.00222
F19 0.00162 0.00010 -0.00100
F20 -0.00150 -0.00069 0.00239
F21 0.00236 0.00125 -0.00052
F22 0.00447 0.00105 -0.00153
F23 0.00387 -0.00572 0.00918
F24 -0.00283 -0.00240 -0.00463
F25 0.00294 -0.00422 0.00325
F26 -0.01353 0.00147 -0.00900
F27 0.00226 -0.00422 0.00679
F28 -0.00088 0.00032 -0.00754
F29 0.00183 0.00252 0.00206
F30 -0.00044 0.02039 0.00042
F31 -0.00308 0.00041 -0.00003
F32 -0.00319 -0.00386 -0.00122
F33 0.00893 -0.00917 0.00342
Mg1 -0.00133 0.00010 0.00150
Mg2 0.00152 0.00609 0.00222
Mg3 0.00072 -0.00143 0.00126
In1 0.00553 -0.00451 -0.00302
In2 0.00145 -0.00138 0.00784
In3 -0.00595 0.01177 0.02000

F30 moved by 0.00139 0.00013 0.01493
Sm1 0.01236 -0.00983 0.00556
Sm2 0.00276 0.00016 -0.00662
Sm3 0.00126 0.00716 -0.00229
Sc1 0.04210 0.00715 0.08420
Sc2 0.00096 0.00035 -0.03589
Sc3 0.02871 0.00305 0.04703
F1 -0.00338 0.00387 0.00142
F2 -0.00213 0.00293 -0.00769
F3 -0.00259 -0.00122 -0.00071
F4 -0.00057 0.00052 0.00542
F5 -0.00845 0.01151 0.00708
F6 0.00486 0.01155 -0.00614
F7 0.02435 -0.00073 -0.02779
F8 0.00217 -0.00347 -0.00296
F9 0.01596 -0.00247 0.02737
F10 0.00347 0.00468 0.00509
F11 -0.00785 -0.01227 0.00774
F12 -0.00378 0.00033 0.00198
F13 0.00019 -0.00114 0.00486
F14 0.00060 -0.00451 0.00351
F15 -0.00270 0.00293 0.00394
F16 -0.00530 0.00036 0.00001
F17 -0.00112 -0.00167 0.00393
F18 -0.00180 0.00681 0.00587
F19 0.00342 -0.00020 0.00373
F20 0.00055 -0.00070 0.00742
F21 0.00133 0.00142 0.00288
F22 0.00348 0.00097 0.00197
F23 0.00055 -0.00124 0.00091
F24 -0.00056 -0.00185 -0.00113
F25 0.00311 -0.00721 -0.00589
F26 -0.01716 -0.00501 -0.00361
F27 0.00216 -0.01371 0.01298
F28 0.00119 0.01302 0.01174
F29 -0.00020 0.00309 0.00477
F30 -0.12425 -0.00247 -0.17607
F31 0.01304 -0.00015 0.01407
F32 0.00310 0.00589 -0.00498
F33 0.01010 -0.01517 -0.00481
Mg1 -0.00115 -0.00008 -0.00655
Mg2 -0.00199 0.00006 0.02211
Mg3 0.00087 0.00047 -0.01027
In1 0.00613 -0.00467 -0.01567
In2 0.00098 -0.00122 -0.00478
In3 -0.00477 0.00268 0.02626

F30 moved by -0.00139 -0.00013 -0.01493
Sm1 0.00855 -0.00988 0.00457
Sm2 0.00280 -0.00005 0.01734
Sm3 0.00464 0.00718 0.02799
Sc1 -0.04100 0.00544 -0.09688
Sc2 0.00191 0.00022 -0.01373
Sc3 -0.02154 -0.00243 -0.06418
F1 -0.00624 0.00498 -0.00501
F2 0.00191 0.00306 0.00692
F3 -0.00022 -0.00331 -0.00907
F4 0.00164 0.00116 -0.00258
F5 -0.00194 -0.00174 -0.01183
F6 -0.00295 -0.00517 0.00179
F7 -0.02154 0.00002 0.03208
F8 -0.00291 -0.00303 -0.01363
F9 -0.01251 -0.00181 -0.01255
F10 0.00490 0.00179 -0.00162
F11 -0.00533 -0.00911 0.00119
F12 -0.00804 0.00040 -0.00633
F13 -0.00372 -0.00080 -0.00409
F14 0.00254 -0.00353 -0.00414
F15 -0.00080 0.00168 -0.00360
F16 -0.00159 0.00042 -0.00987
F17 0.00093 -0.00164 -0.00317
F18 0.00002 0.00696 -0.00132
F19 -0.00004 -0.00033 -0.00543
F20 -0.00348 -0.00072 -0.00246
F21 0.00337 0.00108 -0.00387
F22 0.00540 0.00121 -0.00489
F23 0.00746 -0.00092 0.01642
F24 -0.00506 -0.00176 -0.00819
F25 -0.00575 0.00752 0.00570
F26 -0.01025 0.00789 -0.02341
F27 0.00011 0.00534 -0.01048
F28 -0.00077 -0.00866 -0.01250
F29 0.00386 0.00311 -0.00088
F30 0.12051 -0.00059 0.17544
F31 -0.01610 0.00148 -0.01200
F32 -0.00449 -0.00676 0.00641
F33 0.00195 0.00365 0.00339
Mg1 -0.00151 0.00021 0.00932
Mg2 0.00508 -0.00067 -0.01827
Mg3 0.00037 0.00128 0.01204
In1 0.00499 -0.00428 0.00921
In2 0.00189 -0.00114 0.01994
In3 -0.00701 0.00226 0.01621

F31 moved by 0.01500 0.00003 0.00001
Sm1 0.01027 -0.00996 0.00145
Sm2 0.00270 0.00017 0.00058
Sm3 0.00270 0.00715 0.00779
Sc1 0.00299 0.00641 -0.00955
Sc2 0.00376 0.00040 -0.02503
Sc3 0.08423 -0.00488 0.06143
F1 -0.00392 0.00439 0.00007
F2 0.00055 0.00297 0.00063
F3 -0.00185 -0.00208 -0.00347
F4 0.00011 0.00084 0.00290
F5 -0.00579 0.00541 -0.00072
F6 0.00068 0.00432 -0.00174
F7 -0.00555 -0.00027 0.00837
F8 0.00046 -0.00328 -0.00653
F9 0.00331 -0.00214 0.01023
F10 0.00384 0.00340 0.00309
F11 -0.00712 -0.01082 0.00596
F12 -0.00524 0.00032 -0.00103
F13 -0.00101 -0.00104 0.00205
F14 -0.00065 -0.00837 0.00735
F15 -0.00407 0.00713 0.00715
F16 -0.00414 0.00037 -0.00323
F17 -0.00046 -0.00156 0.00168
F18 -0.00120 0.00675 0.00359
F19 0.00425 -0.00023 -0.00116
F20 -0.00045 -0.00066 0.00477
F21 0.00138 0.00080 0.00059
F22 0.00360 0.00154 -0.00023
F23 0.00376 -0.00119 0.00653
F24 -0.00437 -0.00177 -0.00747
F25 -0.00014 0.00841 0.00064
F26 -0.01441 0.00086 -0.01175
F27 0.02557 -0.00432 -0.00603
F28 0.02128 0.00319 -0.00778
F29 0.00369 0.00279 -0.00018
F30 0.01656 -0.00043 0.01038
F31 -0.17190 0.00172 -0.11714
F32 -0.00031 -0.00868 0.00099
F33 0.00575 -0.00696 -0.00035
Mg1 -0.00130 0.00003 -0.00126
Mg2 0.00398 -0.00039 0.00227
Mg3 0.03073 0.00296 0.02801
In1 0.00565 -0.00454 -0.00783
In2 0.00468 -0.00133 0.00279
In3 -0.01259 0.00259 0.03119

F31 moved by -0.01500 -0.00003 -0.00001
Sm1 0.01069 -0.00974 0.00892
Sm2 0.00285 -0.00006 0.01018
Sm3 0.00316 0.00719 0.01793
Sc1 0.00382 0.00619 0.00388
Sc2 -0.00090 0.00017 -0.02464
Sc3 -0.08748 0.00573 -0.08739
F1 -0.00573 0.00445 -0.00371
F2 -0.00079 0.00304 -0.00151
F3 -0.00095 -0.00245 -0.00631
F4 0.00096 0.00083 -0.00007
F5 -0.00468 0.00452 -0.00390
F6 0.00125 0.00217 -0.00274
F7 0.00880 -0.00044 -0.00430
F8 -0.00120 -0.00323 -0.01005
F9 0.00039 -0.00215 0.00499
F10 0.00454 0.00308 0.00036
F11 -0.00606 -0.01058 0.00294
F12 -0.00658 0.00041 -0.00331
F13 -0.00252 -0.00090 -0.00129
F14 0.00371 0.00040 -0.00808
F15 0.00050 -0.00261 -0.00693
F16 -0.00275 0.00041 -0.00664
F17 0.00027 -0.00176 -0.00092
F18 -0.00058 0.00703 0.00095
F19 -0.00081 -0.00030 -0.00048
F20 -0.00249 -0.00076 0.00017
F21 0.00333 0.00172 -0.00158
F22 0.00529 0.00063 -0.00269
F23 0.00423 -0.00099 0.01086
F24 -0.00119 -0.00184 -0.00176
F25 -0.00237 -0.00817 -0.00070
F26 -0.01308 0.00186 -0.01511
F27 -0.02317 -0.00410 0.00830
F28 -0.02072 0.00118 0.00678
F29 -0.00010 0.00341 0.00416
F30 -0.02239 -0.00245 -0.01525
F31 0.17111 -0.00092 0.12218
F32 -0.00095 0.00783 0.00057
F33 0.00633 -0.00465 -0.00122
Mg1 -0.00137 0.00009 0.00404
Mg2 -0.00089 -0.00022 0.00164
Mg3 -0.02583 -0.00095 -0.02310
In1 0.00548 -0.00440 0.00139
In2 -0.00187 -0.00102 0.01248
In3 0.00075 0.00238 0.01094

F31 moved by 0.00025 0.01500 0.00003
Sm1 0.01049 -0.01018 0.00513
Sm2 0.00278 0.00001 0.00534
Sm3 0.00292 0.00723 0.01279
Sc1 0.00344 0.00733 -0.00287
Sc2 0.00126 -0.00665 -0.02415
Sc3 -0.00079 0.01324 -0.01159
F1 -0.00482 0.00444 -0.00181
F2 -0.00015 0.00364 -0.00053
F3 -0.00140 -0.00227 -0.00488
F4 0.00053 0.00083 0.00145
F5 -0.00526 0.00494 -0.00222
F6 0.00084 0.00328 -0.00188
F7 0.00152 -0.00212 0.00199
F8 -0.00036 -0.00326 -0.00827
F9 0.00185 -0.00220 0.00762
F10 0.00418 0.00325 0.00174
F11 -0.00660 -0.01069 0.00447
F12 -0.00589 0.00103 -0.00219
F13 -0.00176 -0.00091 0.00037
F14 0.00066 -0.00258 -0.00931
F15 -0.00085 0.00573 0.01046
F16 -0.00345 0.00030 -0.00491
F17 -0.00011 -0.00164 0.00042
F18 -0.00088 0.00688 0.00224
F19 0.00172 -0.00156 -0.00064
F20 -0.00144 -0.00109 0.00256
F21 0.00274 0.00163 -0.00087
F22 0.00402 0.00163 -0.00101
F23 0.00389 0.00100 0.00882
F24 -0.00276 0.00062 -0.00470
F25 0.00424 0.00757 0.00597
F26 -0.01373 0.00132 -0.01347
F27 -0.00090 -0.00385 0.00189
F28 0.00392 0.00303 -0.00155
F29 0.00170 0.00578 0.00157
F30 -0.00316 -0.00111 -0.00271
F31 -0.00360 -0.03271 -0.00008
F32 -0.00643 0.00840 -0.00579
F33 0.00617 -0.00572 -0.00111
Mg1 -0.00131 -0.00032 0.00142
Mg2 0.00141 -0.00438 0.00193
Mg3 0.00384 0.01186 0.00350
In1 0.00556 -0.00439 -0.00329
In2 0.00145 0.00258 0.00723
In3 -0.00545 -0.00989 0.02089

F31 moved by -0.00025 -0.01500 -0.00003
Sm1 0.01047 -0.00953 0.00519
Sm2 0.00277 0.00010 0.00533
Sm3 0.00292 0.00711 0.01282
Sc1 0.00330 0.00527 -0.00301
Sc2 0.00160 0.00721 -0.02561
Sc3 0.00488 -0.01290 -0.00733
F1 -0.00482 0.00440 -0.00180
F2 -0.00009 0.00236 -0.00036
F3 -0.00141 -0.00225 -0.00488
F4 0.00053 0.00084 0.00141
F5 -0.00523 0.00501 -0.00236
F6 0.00110 0.00325 -0.00259
F7 0.00153 0.00142 0.00215
F8 -0.00037 -0.00325 -0.00828
F9 0.00188 -0.00210 0.00766
F10 0.00418 0.00324 0.00173
F11 -0.00659 -0.01071 0.00447
F12 -0.00591 -0.00030 -0.00213
F13 -0.00176 -0.00104 0.00041
F14 0.00250 -0.00542 0.00878
F15 -0.00262 -0.00112 -0.00996
F16 -0.00345 0.00048 -0.00493
F17 -0.00008 -0.00167 0.00036
F18 -0.00090 0.00690 0.00232
F19 0.00164 0.00102 -0.00106
F20 -0.00148 -0.00033 0.00242
F21 0.00196 0.00088 -0.00010
F22 0.00486 0.00055 -0.00189
F23 0.00411 -0.00318 0.00854
F24 -0.00286 -0.00423 -0.00457
F25 -0.00700 -0.00735 -0.00623
F26 -0.01377 0.00138 -0.01335
F27 0.00318 -0.00419 0.00028
F28 -0.00343 0.00099 0.00045
F29 0.00198 0.00041 0.00237
F30 -0.00211 -0.00173 -0.00171
F31 -0.00026 0.03419 0.00143
F32 0.00490 -0.00917 0.00712
F33 0.00591 -0.00592 -0.00046
Mg1 -0.00136 0.00045 0.00130
Mg2 0.00167 0.00377 0.00206
Mg3 -0.00304 -0.01020 -0.00209
In1 0.00557 -0.00455 -0.00324
In2 0.00143 -0.00493 0.00790
In3 -0.00634 0.01484 0.02136

F31 moved by 0.00139 0.00013 0.01493
Sm1 0.01041 -0.01007 -0.00282
Sm2 0.00261 0.00030 -0.00426
Sm3 0.00246 0.00713 0.00276
Sc1 0.00548 0.00645 -0.01711
Sc2 0.00354 0.00066 -0.02256
Sc3 0.07064 -0.00405 0.06841
F1 -0.00299 0.00438 0.00204
F2 0.00107 0.00292 0.00149
F3 -0.00230 -0.00192 -0.00205
F4 -0.00030 0.00087 0.00439
F5 -0.00631 0.00565 0.00075
F6 0.00032 0.00504 -0.00066
F7 -0.00144 -0.00051 0.01621
F8 0.00128 -0.00329 -0.00476
F9 0.00433 -0.00213 0.01249
F10 0.00347 0.00351 0.00448
F11 -0.00766 -0.01089 0.00750
F12 -0.00482 0.00031 -0.00031
F13 -0.00025 -0.00112 0.00372
F14 0.00378 -0.01533 0.01688
F15 0.00010 0.01515 0.01578
F16 -0.00487 0.00035 -0.00131
F17 -0.00083 -0.00141 0.00296
F18 -0.00154 0.00655 0.00488
F19 0.00122 -0.00002 0.00050
F20 0.00043 -0.00061 0.00696
F21 0.00089 0.00001 0.00153
F22 0.00318 0.00223 0.00075
F23 0.00283 -0.00090 0.00536
F24 -0.00643 -0.00179 -0.01097
F25 0.00291 0.00992 -0.00094
F26 -0.01504 0.00059 -0.01021
F27 0.00933 -0.00277 -0.01086
F28 0.00816 0.00040 -0.01205
F29 0.00579 0.00278 -0.00448
F30 0.01028 -0.00065 0.01078
F31 -0.13528 0.00176 -0.14289
F32 0.00285 -0.01047 -0.00068
F33 0.00535 -0.00770 0.00075
Mg1 -0.00113 0.00004 -0.00381
Mg2 0.00321 -0.00043 0.00162
Mg3 0.02478 0.00267 0.03802
In1 0.00583 -0.00462 -0.01254
In2 0.00534 -0.00166 -0.00657
In3 -0.01070 0.00268 0.04085

F31 moved by -0.00139 -0.00013 -0.01493
Sm1 0.01055 -0.00963 0.01312
Sm2 0.00295 -0.00019 0.01495
Sm3 0.00340 0.00721 0.02289
Sc1 0.00122 0.00615 0.01134
Sc2 -0.00065 -0.00009 -0.02699
Sc3 -0.07312 0.00478 -0.09099
F1 -0.00665 0.00447 -0.00565
F2 -0.00129 0.00308 -0.00233
F3 -0.00051 -0.00260 -0.00771
F4 0.00137 0.00080 -0.00153
F5 -0.00417 0.00428 -0.00534
F6 0.00162 0.00145 -0.00380
F7 0.00451 -0.00019 -0.01250
F8 -0.00201 -0.00322 -0.01179
F9 -0.00061 -0.00216 0.00276
F10 0.00489 0.00298 -0.00101
F11 -0.00553 -0.01051 0.00142
F12 -0.00700 0.00042 -0.00402
F13 -0.00328 -0.00082 -0.00294
F14 -0.00052 0.00695 -0.01703
F15 -0.00350 -0.01018 -0.01505
F16 -0.00203 0.00043 -0.00854
F17 0.00064 -0.00190 -0.00218
F18 -0.00025 0.00723 -0.00032
F19 0.00214 -0.00052 -0.00220
F20 -0.00335 -0.00081 -0.00198
F21 0.00380 0.00249 -0.00251
F22 0.00569 -0.00005 -0.00365
F23 0.00517 -0.00127 0.01206
F24 0.00080 -0.00182 0.00164
F25 -0.00556 -0.00972 0.00090
F26 -0.01245 0.00213 -0.01663
F27 -0.00713 -0.00531 0.01311
F28 -0.00783 0.00365 0.01105
F29 -0.00212 0.00342 0.00834
F30 -0.01588 -0.00222 -0.01554
F31 0.13464 -0.00088 0.14532
F32 -0.00425 0.00967 0.00225
F33 0.00672 -0.00391 -0.00230
Mg1 -0.00154 0.00009 0.00655
Mg2 -0.00013 -0.00018 0.00225
Mg3 -0.02053 -0.00073 -0.03444
In1 0.00530 -0.00432 0.00604
In2 -0.00242 -0.00071 0.02167
In3 -0.00109 0.00227 0.00134

F32 moved by 0.01500 0.00003 0.00001
Sm1 0.00928 -0.01053 0.00656
Sm2 0.00286 -0.00001 0.00712
Sm3 0.00307 0.00727 0.01438
Sc1 -0.00066 0.00851 -0.00291
Sc2 0.00232 0.00023 -0.02385
Sc3 0.02336 0.01054 -0.01921
F1 -0.00516 0.00447 -0.00260
F2 -0.00219 0.00206 0.00208
F3 -0.00125 -0.00230 -0.00536
F4 0.00067 0.00083 0.00093
F5 -0.00500 0.00503 -0.00246
F6 0.00163 0.00368 -0.00258
F7 -0.00006 -0.00839 -0.00089
F8 -0.00063 -0.00326 -0.00887
F9 0.00168 -0.00231 0.00709
F10 0.00433 0.00328 0.00124
F11 -0.00641 -0.01071 0.00392
F12 -0.00626 0.00035 -0.00276
F13 -0.00205 -0.00095 -0.00024
F14 0.00171 -0.00419 -0.00025
F15 -0.00136 0.00243 0.00005
F16 -0.00321 0.00040 -0.00558
F17 0.00005 -0.00167 -0.00009
F18 -0.00077 0.00691 0.00181
F19 0.00101 0.00009 -0.00199
F20 -0.00168 -0.00070 0.00192
F21 0.00240 0.00117 -0.00096
F22 0.00450 0.00115 -0.00194
F23 0.02369 0.00122 0.01408
F24 -0.00636 -0.00220 -0.00823
F25 -0.00848 0.00223 0.00318
F26 -0.01315 0.00109 -0.01385
F27 0.00087 -0.00320 0.00193
F28 0.02363 0.02163 -0.02480
F29 0.00359 0.00287 0.00185
F30 0.00067 0.00103 0.00120
F31 -0.00139 -0.00500 0.00449
F32 -0.08826 -0.00912 0.05169
F33 0.00905 -0.00637 -0.00496
Mg1 -0.00135 0.00010 0.00247
Mg2 0.01142 0.00184 -0.00461
Mg3 -0.00325 -0.00129 0.00215
In1 0.00546 -0.00445 -0.00170
In2 0.00194 -0.00126 0.00880
In3 0.01977 -0.01249 0.00177

F32 moved by -0.01500 -0.00003 -0.00001
Sm1 0.01164 -0.00919 0.00377
Sm2 0.00270 0.00012 0.00357
Sm3 0.00278 0.00707 0.01125
Sc1 0.00742 0.00411 -0.00290
Sc2 0.00058 0.00033 -0.02584
Sc3 -0.02019 -0.01016 -0.00043
F1 -0.00448 0.00438 -0.00101
F2 0.00201 0.00391 -0.00287
F3 -0.00156 -0.00222 -0.00440
F4 0.00040 0.00084 0.00192
F5 -0.00547 0.00491 -0.00213
F6 0.00031 0.00285 -0.00190
F7 0.00300 0.00770 0.00501
F8 -0.00010 -0.00325 -0.00768
F9 0.00205 -0.00199 0.00818
F10 0.00404 0.00321 0.00224
F11 -0.00677 -0.01069 0.00501
F12 -0.00555 0.00038 -0.00156
F13 -0.00147 -0.00100 0.00102
F14 0.00142 -0.00385 -0.00037
F15 -0.00215 0.00218 0.00030
F16 -0.00369 0.00038 -0.00426
F17 -0.00024 -0.00164 0.00087
F18 -0.00102 0.00687 0.00275
F19 0.00237 -0.00063 0.00031
F20 -0.00124 -0.00072 0.00306
F21 0.00230 0.00133 -0.00002
F22 0.00438 0.00103 -0.00097
F23 -0.01563 -0.00317 0.00322
F24 0.00076 -0.00142 -0.00108
F25 0.00587 -0.00209 -0.00328
F26 -0.01434 0.00162 -0.01298
F27 0.00143 -0.00491 0.00023
F28 -0.02376 -0.01817 0.02458
F29 0.00007 0.00335 0.00211
F30 -0.00608 -0.00393 -0.00576
F31 -0.00201 0.00632 -0.00264
F32 0.08841 0.00673 -0.05183
F33 0.00305 -0.00528 0.00331
Mg1 -0.00131 0.00002 0.00026
Mg2 -0.00803 -0.00191 0.00800
Mg3 0.00452 0.00308 -0.00042
In1 0.00567 -0.00450 -0.00481
In2 0.00093 -0.00109 0.00632
In3 -0.03300 0.01907 0.04186

F32 moved by 0.00025 0.01500 0.00003
Sm1 0.01248 -0.00925 0.00841
Sm2 0.00284 0.00001 0.00536
Sm3 0.00262 0.00706 0.01164
Sc1 0.00657 0.00540 -0.01237
Sc2 -0.00094 0.00048 -0.02863
Sc3 0.00559 0.01120 -0.01365
F1 -0.00520 0.00420 -0.00238
F2 -0.00347 0.00390 -0.01084
F3 -0.00144 -0.00209 -0.00472
F4 0.00051 0.00073 0.00151
F5 -0.00563 0.00640 -0.00173
F6 0.00146 0.00679 -0.00324
F7 -0.00833 0.01570 0.01809
F8 -0.00025 -0.00330 -0.00805
F9 0.00259 -0.00207 0.00929
F10 0.00424 0.00354 0.00171
F11 -0.00660 -0.01111 0.00434
F12 -0.00537 0.00031 -0.00149
F13 -0.00175 -0.00097 0.00048
F14 0.00176 -0.00266 -0.00128
F15 -0.00138 0.00084 -0.00090
F16 -0.00346 0.00041 -0.00495
F17 -0.00012 -0.00176 0.00048
F18 -0.00091 0.00701 0.00238
F19 0.00131 -0.00013 -0.00195
F20 -0.00148 -0.00072 0.00237
F21 0.00237 0.00197 -0.00012
F22 0.00445 0.00044 -0.00119
F23 0.00296 0.00066 0.00604
F24 0.00016 -0.00119 0.00405
F25 -0.00311 0.05832 0.00033
F26 -0.01426 0.00001 -0.01248
F27 0.00355 0.00374 -0.00129
F28 0.01552 -0.00371 -0.01364
F29 0.00131 0.00273 0.00391
F30 0.00341 0.00192 0.00341
F31 -0.00975 0.00946 -0.00827
F32 -0.00897 -0.14566 0.01926
F33 0.00624 -0.00956 -0.00120
Mg1 -0.00138 0.00005 0.00094
Mg2 0.00888 0.02076 -0.00535
Mg3 0.00248 -0.00030 0.00536
In1 0.00557 -0.00448 -0.00341
In2 0.00148 -0.00128 0.00890
In3 -0.01655 0.02619 0.02486

F32 moved by -0.00025 -0.01500 -0.00003
Sm1 0.00844 -0.01042 0.00183
Sm2 0.00272 0.00010 0.00532
Sm3 0.00323 0.00727 0.01401
Sc1 0.00011 0.00709 0.00677
Sc2 0.00382 0.00010 -0.02101
Sc3 -0.00355 -0.01572 -0.00545
F1 -0.00443 0.00464 -0.00121
F2 0.00328 0.00199 0.01006
F3 -0.00137 -0.00243 -0.00504
F4 0.00056 0.00094 0.00135
F5 -0.00484 0.00351 -0.00288
F6 0.00049 -0.00034 -0.00124
F7 0.01176 -0.01679 -0.01463
F8 -0.00048 -0.00321 -0.00850
F9 0.00112 -0.00221 0.00594
F10 0.00413 0.00295 0.00176
F11 -0.00658 -0.01028 0.00459
F12 -0.00644 0.00042 -0.00284
F13 -0.00177 -0.00098 0.00031
F14 0.00137 -0.00540 0.00068
F15 -0.00212 0.00380 0.00126
F16 -0.00345 0.00037 -0.00489
F17 -0.00008 -0.00155 0.00030
F18 -0.00087 0.00677 0.00218
F19 0.00207 -0.00040 0.00027
F20 -0.00145 -0.00070 0.00261
F21 0.00233 0.00053 -0.00085
F22 0.00443 0.00174 -0.00172
F23 0.00501 -0.00296 0.01129
F24 -0.00577 -0.00248 -0.01335
F25 0.00051 -0.05672 -0.00054
F26 -0.01323 0.00273 -0.01436
F27 -0.00146 -0.01199 0.00366
F28 -0.01514 0.00823 0.01259
F29 0.00236 0.00345 -0.00002
F30 -0.00905 -0.00476 -0.00817
F31 0.00678 -0.00821 0.01045
F32 0.00903 0.14635 -0.01789
F33 0.00578 -0.00200 -0.00027
Mg1 -0.00128 0.00008 0.00180
Mg2 -0.00474 -0.02003 0.00774
Mg3 -0.00129 0.00196 -0.00370
In1 0.00556 -0.00447 -0.00310
In2 0.00139 -0.00109 0.00620
In3 0.00312 -0.01987 0.01873

F32 moved by 0.00139 0.00013 0.01493
Sm1 0.00757 -0.00879 -0.00291
Sm2 0.00255 0.00033 -0.00156
Sm3 0.00292 0.00685 0.00696
Sc1 0.00556 0.00356 -0.00248
Sc2 -0.00170 -0.00052 -0.03239
Sc3 -0.00124 -0.00331 0.02097
F1 -0.00311 0.00454 0.00154
F2 0.00587 -0.00531 0.01511
F3 -0.00200 -0.00214 -0.00309
F4 0.00000 0.00090 0.00333
F5 -0.00534 0.00409 -0.00125
F6 0.00010 0.00246 -0.00239
F7 -0.00076 0.01227 0.00217
F8 0.00065 -0.00323 -0.00609
F9 0.00253 -0.00187 0.00907
F10 0.00364 0.00310 0.00365
F11 -0.00729 -0.01049 0.00674
F12 -0.00451 0.00039 0.00024
F13 -0.00065 -0.00107 0.00281
F14 0.00145 -0.00364 0.00070
F15 -0.00202 0.00172 0.00173
F16 -0.00434 0.00037 -0.00256
F17 -0.00064 -0.00158 0.00223
F18 -0.00136 0.00680 0.00410
F19 0.00222 -0.00068 0.00065
F20 -0.00047 -0.00074 0.00483
F21 0.00193 0.00180 0.00142
F22 0.00398 0.00073 0.00047
F23 -0.00002 -0.00183 0.00073
F24 -0.00022 0.00174 0.00483
F25 0.00106 -0.00176 -0.00975
F26 -0.01417 0.00235 -0.01180
F27 0.00231 -0.00417 -0.00159
F28 -0.02219 -0.01361 0.00920
F29 0.00182 0.00395 0.00222
F30 -0.00427 0.00086 -0.00741
F31 -0.00146 -0.00626 -0.00027
F32 0.04271 0.01466 -0.08829
F33 0.00271 -0.00491 0.00232
Mg1 -0.00127 -0.00007 -0.00285
Mg2 -0.00263 -0.00697 0.02607
Mg3 0.00103 0.00353 -0.00100
In1 0.00590 -0.00456 -0.00911
In2 0.00125 -0.00082 0.00218
In3 -0.01809 0.01134 0.05054

F32 moved by -0.00139 -0.00013 -0.01493
Sm1 0.01342 -0.01092 0.01327
Sm2 0.00300 -0.00021 0.01227
Sm3 0.00293 0.00749 0.01869
Sc1 0.00119 0.00906 -0.00341
Sc2 0.00452 0.00108 -0.01730
Sc3 0.00437 0.00402 -0.04079
F1 -0.00654 0.00430 -0.00517
F2 -0.00625 0.01159 -0.01643
F3 -0.00080 -0.00238 -0.00667
F4 0.00107 0.00077 -0.00048
F5 -0.00515 0.00587 -0.00333
F6 0.00184 0.00406 -0.00206
F7 0.00388 -0.01320 0.00194
F8 -0.00138 -0.00328 -0.01047
F9 0.00120 -0.00242 0.00621
F10 0.00472 0.00339 -0.00018
F11 -0.00589 -0.01091 0.00219
F12 -0.00730 0.00034 -0.00457
F13 -0.00288 -0.00088 -0.00203
F14 0.00169 -0.00439 -0.00133
F15 -0.00148 0.00288 -0.00139
F16 -0.00255 0.00041 -0.00728
F17 0.00044 -0.00173 -0.00145
F18 -0.00042 0.00698 0.00046
F19 0.00115 0.00014 -0.00235
F20 -0.00245 -0.00067 0.00013
F21 0.00277 0.00071 -0.00239
F22 0.00491 0.00144 -0.00337
F23 0.00801 -0.00038 0.01668
F24 -0.00539 -0.00524 -0.01392
F25 -0.00367 0.00190 0.00969
F26 -0.01332 0.00034 -0.01503
F27 -0.00002 -0.00394 0.00374
F28 0.02213 0.01743 -0.01024
F29 0.00185 0.00226 0.00167
F30 -0.00112 -0.00373 0.00291
F31 -0.00183 0.00750 0.00208
F32 -0.04381 -0.01716 0.09080
F33 0.00944 -0.00673 -0.00393
Mg1 -0.00139 0.00019 0.00560
Mg2 0.00656 0.00745 -0.02303
Mg3 0.00021 -0.00177 0.00278
In1 0.00523 -0.00438 0.00261
In2 0.00162 -0.00154 0.01296
In3 0.00554 -0.00575 -0.00802

F33 moved by 0.01500 0.00003 0.00001
Sm1 0.02438 -0.00438 -0.01050
Sm2 0.00201 0.00047 0.00684
Sm3 -0.00112 0.00788 0.01406
Sc1 0.02475 -0.00392 -0.01067
Sc2 0.00165 0.00031 -0.02287
Sc3 -0.00305 -0.00102 -0.00798
F1 -0.00635 0.00407 -0.00165
F2 0.02439 -0.00491 0.00427
F3 -0.00062 -0.00241 -0.00527
F4 0.00077 0.00090 0.00087
F5 -0.00542 0.00578 -0.00021
F6 -0.00405 -0.00171 -0.00021
F7 0.00392 0.01108 -0.00334
F8 -0.00080 -0.00319 -0.00883
F9 0.00164 0.00159 0.01127
F10 0.00573 0.00515 -0.00149
F11 -0.00513 -0.01086 0.00378
F12 -0.00626 0.00037 -0.00282
F13 -0.00202 -0.00101 -0.00033
F14 0.00168 -0.00404 -0.00080
F15 -0.00164 0.00233 -0.00035
F16 -0.00319 0.00041 -0.00563
F17 0.00008 -0.00169 -0.00013
F18 -0.00077 0.00692 0.00175
F19 0.00149 -0.00026 -0.00140
F20 -0.00175 -0.00070 0.00178
F21 0.00250 0.00118 -0.00101
F22 0.00459 0.00115 -0.00199
F23 0.00322 0.00121 0.01278
F24 -0.00323 -0.00188 -0.00566
F25 -0.00048 -0.00034 -0.00101
F26 0.01509 -0.01935 -0.03840
F27 0.00153 -0.00400 0.00078
F28 0.00090 0.00222 -0.00105
F29 0.00210 0.00306 0.00140
F30 0.00014 -0.00442 0.00154
F31 -0.00195 0.00081 0.00026
F32 0.00229 -0.00028 -0.00287
F33 -0.09272 0.02687 0.05147
Mg1 -0.00132 0.00010 0.00258
Mg2 0.01745 -0.01178 -0.01099
Mg3 0.00070 0.00080 0.00195
In1 0.00551 -0.00452 -0.00161
In2 0.00146 -0.00120 0.00930
In3 -0.00807 0.00322 0.02240

F33 moved by -0.01500 -0.00003 -0.00001
Sm1 -0.00272 -0.01463 0.01997
Sm2 0.00354 -0.00035 0.00388
Sm3 0.00692 0.00648 0.01157
Sc1 -0.01813 0.01648 0.00479
Sc2 0.00121 0.00025 -0.02679
Sc3 0.00615 0.00149 -0.01172
F1 -0.00331 0.00476 -0.00197
F2 -0.02507 0.01130 -0.00513
F3 -0.00218 -0.00211 -0.00450
F4 0.00030 0.00077 0.00198
F5 -0.00510 0.00421 -0.00433
F6 0.00600 0.00812 -0.00422
F7 -0.00078 -0.01193 0.00747
F8 0.00007 -0.00332 -0.00773
F9 0.00218 -0.00585 0.00407
F10 0.00267 0.00137 0.00491
F11 -0.00805 -0.01054 0.00514
F12 -0.00556 0.00036 -0.00151
F13 -0.00151 -0.00094 0.00110
F14 0.00146 -0.00399 0.00017
F15 -0.00186 0.00228 0.00068
F16 -0.00371 0.00037 -0.00422
F17 -0.00026 -0.00162 0.00090
F18 -0.00101 0.00685 0.00280
F19 0.00188 -0.00028 -0.00029
F20 -0.00117 -0.00071 0.00319
F21 0.00220 0.00133 0.00003
F22 0.00430 0.00103 -0.00092
F23 0.00470 -0.00341 0.00455
F24 -0.00238 -0.00172 -0.00363
F25 -0.00214 0.00067 0.00093
F26 -0.04180 0.02133 0.01070
F27 0.00072 -0.00412 0.00141
F28 -0.00049 0.00185 -0.00002
F29 0.00156 0.00315 0.00251
F30 -0.00560 0.00153 -0.00612
F31 -0.00136 0.00053 0.00159
F32 -0.00370 -0.00064 0.00444
F33 0.10415 -0.03947 -0.05214
Mg1 -0.00134 0.00002 0.00017
Mg2 -0.01461 0.01200 0.01566
Mg3 0.00055 0.00095 -0.00021
In1 0.00562 -0.00443 -0.00489
In2 0.00140 -0.00116 0.00585
In3 -0.00371 0.00173 0.01985

F33 moved by 0.00025 0.01500 0.00003
Sm1 0.01373 0.00338 0.00832
Sm2 0.00323 -0.00009 0.00813
Sm3 0.00066 0.00492 0.00503
Sc1 -0.00491 0.03078 -0.00343
Sc2 0.00161 0.00029 -0.02492
Sc3 0.00103 0.00013 0.00111
F1 -0.00720 0.00345 -0.00671
F2 -0.00751 0.00493 0.00048
F3 -0.00147 -0.00086 -0.00399
F4 0.00044 0.00012 0.00168
F5 -0.00877 0.01341 0.00166
F6 0.00626 0.05123 -0.00413
F7 0.01560 0.01434 -0.01283
F8 0.00033 -0.00346 -0.00699
F9 0.00891 0.00553 0.02003
F10 0.00597 0.00745 -0.00169
F11 -0.00562 -0.01472 0.00317
F12 -0.00594 0.00036 -0.00224
F13 -0.00212 -0.00097 -0.00019
F14 0.00160 -0.00380 -0.00055
F15 -0.00172 0.00206 -0.00007
F16 -0.00345 0.00042 -0.00493
F17 -0.00002 -0.00204 0.00018
F18 -0.00086 0.00721 0.00219
F19 0.00161 -0.00027 -0.00110
F20 -0.00151 -0.00070 0.00237
F21 0.00237 0.00137 -0.00061
F22 0.00447 0.00097 -0.00157
F23 0.00991 0.00296 0.02132
F24 -0.00284 -0.00182 -0.00464
F25 -0.00176 0.00420 0.00084
F26 -0.03541 0.00127 0.00321
F27 0.00157 -0.00219 0.00054
F28 0.00058 0.00015 -0.00120
F29 0.00148 0.00307 0.00297
F30 -0.00996 0.00204 -0.01088
F31 -0.00280 0.00080 -0.00086
F32 -0.00115 -0.00421 0.00165
F33 0.03789 -0.15832 -0.03378
Mg1 -0.00126 0.00008 0.00175
Mg2 -0.01211 0.02847 0.01719
Mg3 0.00093 0.00086 0.00194
In1 0.00545 -0.00453 -0.00381
In2 0.00146 -0.00118 0.00806
In3 -0.00866 0.00289 0.01730

F33 moved by -0.00025 -0.01500 -0.00003
Sm1 0.00795 -0.02216 0.00111
Sm2 0.00231 0.00021 0.00254
Sm3 0.00524 0.00934 0.02070
Sc1 0.01292 -0.02429 -0.00279
Sc2 0.00126 0.00028 -0.02474
Sc3 0.00204 0.00023 -0.02101
F1 -0.00243 0.00536 0.00317
F2 0.00735 0.00090 -0.00128
F3 -0.00134 -0.00367 -0.00579
F4 0.00063 0.00156 0.00116
F5 -0.00154 -0.00361 -0.00641
F6 -0.00440 -0.04393 -0.00039
F7 -0.01303 -0.01538 0.01741
F8 -0.00107 -0.00304 -0.00959
F9 -0.00540 -0.00987 -0.00513
F10 0.00239 -0.00099 0.00515
F11 -0.00755 -0.00667 0.00576
F12 -0.00588 0.00037 -0.00209
F13 -0.00140 -0.00097 0.00098
F14 0.00154 -0.00425 -0.00007
F15 -0.00179 0.00255 0.00041
F16 -0.00344 0.00036 -0.00492
F17 -0.00018 -0.00127 0.00060
F18 -0.00092 0.00657 0.00236
F19 0.00177 -0.00026 -0.00059
F20 -0.00141 -0.00071 0.00260
F21 0.00232 0.00114 -0.00037
F22 0.00442 0.00121 -0.00134
F23 -0.00193 -0.00524 -0.00391
F24 -0.00278 -0.00179 -0.00465
F25 -0.00088 -0.00395 -0.00091
F26 0.00809 0.00177 -0.03011
F27 0.00068 -0.00596 0.00167
F28 -0.00017 0.00397 0.00014
F29 0.00218 0.00313 0.00094
F30 0.00474 -0.00487 0.00658
F31 -0.00048 0.00055 0.00274
F32 -0.00016 0.00334 -0.00023
F33 -0.02611 0.14970 0.03128
Mg1 -0.00140 0.00005 0.00099
Mg2 0.01360 -0.02710 -0.01116
Mg3 0.00032 0.00088 -0.00022
In1 0.00568 -0.00442 -0.00268
In2 0.00141 -0.00118 0.00707
In3 -0.00312 0.00212 0.02501

F33 moved by 0.00139 0.00013 0.01493
Sm1 0.00459 -0.01112 0.03069
Sm2 0.00180 0.00058 -0.00256
Sm3 0.00255 0.00515 0.00996
Sc1 -0.00043 0.01107 0.02967
Sc2 0.00126 0.00022 -0.03212
Sc3 0.00232 0.00282 -0.01076
F1 -0.00383 0.00264 0.00380
F2 -0.00326 0.00336 -0.01178
F3 -0.00199 -0.00241 -0.00322
F4 0.00011 0.00111 0.00317
F5 -0.00389 0.00238 -0.00630
F6 0.00258 0.00286 -0.01020
F7 -0.00114 -0.01011 -0.00101
F8 0.00045 -0.00308 -0.00627
F9 0.00246 0.00622 0.00824
F10 0.00320 0.00161 0.00457
F11 -0.00698 -0.01011 0.00611
F12 -0.00463 0.00035 0.00027
F13 -0.00050 -0.00109 0.00305
F14 0.00113 -0.00380 0.00139
F15 -0.00220 0.00210 0.00193
F16 -0.00439 0.00036 -0.00244
F17 -0.00065 -0.00147 0.00236
F18 -0.00137 0.00669 0.00418
F19 0.00242 -0.00030 0.00114
F20 -0.00041 -0.00071 0.00502
F21 0.00178 0.00155 0.00138
F22 0.00389 0.00086 0.00045
F23 0.01163 0.00943 0.02189
F24 -0.00143 -0.00168 -0.00178
F25 -0.00156 0.00121 -0.00034
F26 -0.03444 0.01462 -0.00847
F27 0.00105 -0.00343 0.00247
F28 -0.00019 0.00103 0.00121
F29 0.00018 0.00315 0.00559
F30 -0.00247 -0.00593 -0.00610
F31 -0.00126 0.00035 0.00233
F32 -0.00457 -0.00087 0.00397
F33 0.04881 -0.03810 -0.08551
Mg1 -0.00131 -0.00003 -0.00302
Mg2 -0.00905 0.01613 0.03403
Mg3 0.00082 0.00107 -0.00311
In1 0.00588 -0.00460 -0.00928
In2 0.00130 -0.00115 0.00151
In3 -0.00828 0.00106 0.01389

F33 moved by -0.00139 -0.00013 -0.01493
Sm1 0.01707 -0.00804 -0.02102
Sm2 0.00378 -0.00048 0.01328
Sm3 0.00331 0.00919 0.01561
Sc1 0.00711 0.00178 -0.03540
Sc2 0.00160 0.00034 -0.01757
Sc3 0.00077 -0.00233 -0.00887
F1 -0.00581 0.00625 -0.00753
F2 0.00317 0.00257 0.01096
F3 -0.00083 -0.00210 -0.00653
F4 0.00095 0.00056 -0.00031
F5 -0.00664 0.00763 0.00178
F6 -0.00063 0.00357 0.00576
F7 0.00422 0.00935 0.00493
F8 -0.00117 -0.00343 -0.01028
F9 0.00125 -0.01070 0.00701
F10 0.00516 0.00488 -0.00109
F11 -0.00622 -0.01130 0.00283
F12 -0.00718 0.00038 -0.00459
F13 -0.00303 -0.00085 -0.00227
F14 0.00201 -0.00424 -0.00201
F15 -0.00130 0.00251 -0.00159
F16 -0.00251 0.00042 -0.00740
F17 0.00045 -0.00185 -0.00158
F18 -0.00041 0.00709 0.00038
F19 0.00095 -0.00024 -0.00283
F20 -0.00252 -0.00070 -0.00004
F21 0.00292 0.00096 -0.00235
F22 0.00499 0.00132 -0.00335
F23 -0.00344 -0.01128 -0.00418
F24 -0.00418 -0.00193 -0.00750
F25 -0.00106 -0.00088 0.00023
F26 0.00724 -0.01205 -0.01820
F27 0.00120 -0.00468 -0.00027
F28 0.00060 0.00303 -0.00227
F29 0.00347 0.00305 -0.00165
F30 -0.00296 0.00302 0.00147
F31 -0.00205 0.00099 -0.00049
F32 0.00311 -0.00004 -0.00240
F33 -0.03680 0.02436 0.08326
Mg1 -0.00135 0.00015 0.00576
Mg2 0.01111 -0.01532 -0.02922
Mg3 0.00043 0.00069 0.00484
In1 0.00524 -0.00434 0.00275
In2 0.00157 -0.00121 0.01361
In3 -0.00356 0.00388 0.02832

Mg1 moved by 0.01500 0.00003 0.00001
Sm1 0.01029 -0.01006 0.00560
Sm2 0.03289 -0.00153 0.00554
Sm3 0.00323 0.00753 0.01190
Sc1 0.00327 0.00632 -0.00338
Sc2 0.04320 -0.00059 -0.02653
Sc3 0.00147 0.00024 -0.01041
F1 -0.00595 0.00491 -0.00308
F2 -0.00015 0.00301 -0.00046
F3 -0.00396 -0.00274 -0.00139
F4 -0.00308 0.00233 0.00238
F5 -0.00525 0.00475 -0.00231
F6 0.00098 0.00319 -0.00220
F7 0.00146 -0.00035 0.00219
F8 0.00184 -0.00370 -0.00610
F9 0.00206 -0.00207 0.00808
F10 0.00373 0.00235 0.00000
F11 -0.00688 -0.01042 0.00462
F12 0.03442 0.00633 0.02797
F13 0.04985 0.01024 0.04294
F14 -0.00235 -0.00215 0.00031
F15 -0.00552 0.00080 0.00141
F16 0.00299 -0.00032 -0.01022
F17 0.01448 0.00828 -0.00944
F18 0.01776 -0.00376 -0.00650
F19 0.00522 -0.00053 0.00154
F20 -0.00752 -0.00022 -0.00182
F21 0.01543 0.01134 -0.00985
F22 0.02072 -0.01153 -0.01012
F23 0.00401 -0.00109 0.00860
F24 -0.00411 -0.00181 -0.00462
F25 -0.00133 0.00020 0.00002
F26 -0.01379 0.00151 -0.01322
F27 0.00122 -0.00376 0.00134
F28 0.00027 0.00174 -0.00030
F29 0.00120 0.00315 0.00049
F30 -0.00261 -0.00142 -0.00212
F31 -0.00162 0.00070 0.00113
F32 -0.00071 -0.00050 0.00082
F33 0.00605 -0.00574 -0.00077
Mg1 -0.22037 -0.00972 -0.02450
Mg2 0.00161 -0.00030 0.00193
Mg3 0.00005 0.00079 0.00050
In1 0.00313 -0.00613 -0.00655
In2 0.00918 -0.00174 0.00502
In3 -0.00677 0.00247 0.02154

Mg1 moved by -0.01500 -0.00003 -0.00001
Sm1 0.01066 -0.00965 0.00472
Sm2 -0.02725 0.00163 0.00545
Sm3 0.00262 0.00681 0.01374
Sc1 0.00347 0.00627 -0.00243
Sc2 -0.04043 0.00115 -0.02354
Sc3 0.00162 0.00023 -0.00932
F1 -0.00369 0.00393 -0.00052
F2 -0.00008 0.00299 -0.00041
F3 0.00114 -0.00178 -0.00836
F4 0.00412 -0.00065 0.00047
F5 -0.00523 0.00519 -0.00228
F6 0.00096 0.00331 -0.00226
F7 0.00162 -0.00036 0.00188
F8 -0.00256 -0.00281 -0.01045
F9 0.00166 -0.00222 0.00719
F10 0.00464 0.00413 0.00346
F11 -0.00630 -0.01098 0.00430
F12 -0.05039 -0.00610 -0.03617
F13 -0.04963 -0.01139 -0.03801
F14 0.00552 -0.00590 -0.00093
F15 0.00204 0.00381 -0.00107
F16 -0.00987 0.00109 0.00038
F17 -0.01492 -0.01220 0.01086
F18 -0.02025 0.01858 0.01198
F19 -0.00186 0.00000 -0.00323
F20 0.00459 -0.00119 0.00678
F21 -0.01016 -0.00806 0.00806
F22 -0.01106 0.01264 0.00630
F23 0.00399 -0.00109 0.00878
F24 -0.00151 -0.00180 -0.00468
F25 -0.00129 0.00011 -0.00011
F26 -0.01370 0.00120 -0.01361
F27 0.00103 -0.00436 0.00086
F28 0.00014 0.00234 -0.00076
F29 0.00245 0.00305 0.00346
F30 -0.00281 -0.00143 -0.00245
F31 -0.00168 0.00065 0.00073
F32 -0.00067 -0.00041 0.00069
F33 0.00603 -0.00589 -0.00079
Mg1 0.21772 0.00941 0.02724
Mg2 0.00148 -0.00031 0.00202
Mg3 0.00121 0.00097 0.00123
In1 0.00806 -0.00281 0.00006
In2 -0.00638 -0.00061 0.01008
In3 -0.00502 0.00248 0.02069

Mg1 moved by 0.00025 0.01500 0.00003
Sm1 0.01033 -0.01026 0.00561
Sm2 0.00655 -0.01859 0.00699
Sm3 0.00214 0.00968 0.01249
Sc1 0.00336 0.00635 -0.00254
Sc2 0.00394 -0.02203 -0.02202
Sc3 0.00154 0.00057 -0.00960
F1 -0.00533 0.00539 -0.00181
F2 -0.00017 0.00302 -0.00057
F3 0.00050 -0.00397 -0.00884
F4 -0.00144 -0.00151 0.00416
F5 -0.00523 0.00483 -0.00239
F6 0.00099 0.00325 -0.00234
F7 0.00162 -0.00036 0.00188
F8 0.00028 -0.00610 -0.00705
F9 0.00183 -0.00232 0.00747
F10 0.00366 0.00361 0.00104
F11 -0.00618 -0.01005 0.00403
F12 -0.00054 0.01081 0.00185
F13 0.00742 0.01072 0.00800
F14 -0.00062 -0.00500 0.00247
F15 0.00038 0.00053 -0.00278
F16 -0.00417 -0.01295 -0.00463
F17 0.00759 0.02356 -0.01147
F18 -0.01362 0.03040 0.01191
F19 0.00161 -0.00501 -0.00087
F20 -0.00109 -0.00829 0.00324
F21 0.00830 0.02495 -0.01063
F22 -0.00396 0.02493 0.00626
F23 0.00395 -0.00105 0.00854
F24 -0.00322 0.00017 -0.00520
F25 -0.00130 0.00022 -0.00011
F26 -0.01367 0.00135 -0.01356
F27 0.00104 -0.00406 0.00134
F28 0.00035 0.00185 -0.00082
F29 0.00204 0.00344 0.00140
F30 -0.00279 -0.00146 -0.00244
F31 -0.00169 0.00029 0.00090
F32 -0.00065 -0.00047 0.00062
F33 0.00608 -0.00580 -0.00089
Mg1 -0.01423 -0.12353 -0.00954
Mg2 0.00155 -0.00034 0.00222
Mg3 0.00051 0.00354 0.00069
In1 0.00585 0.03440 -0.00123
In2 0.00247 0.03344 0.00656
In3 -0.00596 0.00183 0.02165

Mg1 moved by -0.00025 -0.01500 -0.00003
Sm1 0.01062 -0.00944 0.00470
Sm2 -0.00104 0.01874 0.00355
Sm3 0.00373 0.00465 0.01319
Sc1 0.00338 0.00624 -0.00326
Sc2 -0.00101 0.02261 -0.02748
Sc3 0.00155 -0.00011 -0.01013
F1 -0.00429 0.00345 -0.00178
F2 -0.00006 0.00299 -0.00030
F3 -0.00331 -0.00052 -0.00091
F4 0.00247 0.00315 -0.00132
F5 -0.00524 0.00511 -0.00220
F6 0.00095 0.00325 -0.00212
F7 0.00145 -0.00035 0.00219
F8 -0.00101 -0.00042 -0.00955
F9 0.00189 -0.00198 0.00778
F10 0.00470 0.00289 0.00244
F11 -0.00701 -0.01137 0.00491
F12 -0.01077 -0.00991 -0.00578
F13 -0.01142 -0.01297 -0.00763
F14 0.00378 -0.00298 -0.00309
F15 -0.00387 0.00403 0.00312
F16 -0.00276 0.01368 -0.00524
F17 -0.00899 -0.02830 0.01397
F18 0.01047 -0.01530 -0.00600
F19 0.00175 0.00448 -0.00076
F20 -0.00177 0.00688 0.00173
F21 -0.00247 -0.02138 0.00837
F22 0.01422 -0.02410 -0.01045
F23 0.00405 -0.00113 0.00884
F24 -0.00242 -0.00378 -0.00412
F25 -0.00132 0.00009 0.00003
F26 -0.01382 0.00136 -0.01328
F27 0.00121 -0.00405 0.00087
F28 0.00006 0.00222 -0.00023
F29 0.00162 0.00276 0.00249
F30 -0.00263 -0.00139 -0.00213
F31 -0.00162 0.00106 0.00096
F32 -0.00073 -0.00044 0.00090
F33 0.00600 -0.00583 -0.00068
Mg1 0.01166 0.12421 0.01177
Mg2 0.00154 -0.00027 0.00172
Mg3 0.00072 -0.00179 0.00100
In1 0.00501 -0.04334 -0.00490
In2 0.00060 -0.03580 0.00822
In3 -0.00585 0.00312 0.02060

Mg1 moved by 0.00139 0.00013 0.01493
Sm1 0.01145 -0.00939 0.02349
Sm2 0.00376 -0.00228 0.02928
Sm3 0.00332 0.00818 0.02571
Sc1 0.00232 0.00611 0.01409
Sc2 0.00269 0.00145 -0.00231
Sc3 0.00197 0.00019 0.00628
F1 -0.00900 0.00479 -0.01111
F2 -0.00283 0.00306 -0.00666
F3 -0.00062 -0.00538 -0.00798
F4 0.00199 0.00499 0.00056
F5 -0.00368 0.00444 -0.00707
F6 0.00215 0.00279 -0.00668
F7 0.00556 -0.00040 -0.00530
F8 -0.00218 -0.00206 -0.01032
F9 -0.00139 -0.00209 0.00136
F10 0.00516 0.00134 -0.00442
F11 -0.00465 -0.00932 -0.00120
F12 0.03334 0.00559 0.04120
F13 0.04996 0.00972 0.05772
F14 0.00251 0.00102 -0.00203
F15 -0.00141 -0.00231 -0.00129
F16 -0.01170 -0.00047 0.01354
F17 -0.01088 -0.01311 0.03106
F18 -0.01312 0.01427 0.02646
F19 0.00098 -0.00019 -0.00152
F20 0.00740 -0.00164 0.02022
F21 -0.00569 -0.00481 0.02588
F22 -0.00577 0.00734 0.02269
F23 0.00207 -0.00108 0.00329
F24 -0.00640 -0.00208 -0.01420
F25 -0.00022 0.00052 -0.00438
F26 -0.01184 0.00194 -0.01829
F27 0.00238 -0.00266 -0.00310
F28 0.00143 0.00070 -0.00456
F29 0.00515 0.00313 -0.00648
F30 -0.00671 -0.00148 -0.00983
F31 -0.00428 0.00079 -0.00399
F32 0.00041 -0.00090 -0.00356
F33 0.00724 -0.00544 -0.00529
Mg1 -0.04766 -0.01164 -0.22223
Mg2 0.00168 -0.00012 0.01223
Mg3 0.00052 0.00070 0.00780
In1 0.00463 -0.00463 -0.02101
In2 -0.00384 -0.00208 -0.01658
In3 -0.00618 0.00249 0.03852

Mg1 moved by -0.00139 -0.00013 -0.01493
Sm1 0.00951 -0.01032 -0.01316
Sm2 0.00173 0.00239 -0.01860
Sm3 0.00254 0.00617 -0.00010
Sc1 0.00442 0.00648 -0.01990
Sc2 0.00027 -0.00090 -0.04727
Sc3 0.00112 0.00027 -0.02600
F1 -0.00062 0.00405 0.00750
F2 0.00260 0.00294 0.00580
F3 -0.00220 0.00085 -0.00173
F4 -0.00097 -0.00330 0.00234
F5 -0.00680 0.00549 0.00249
F6 -0.00021 0.00372 0.00221
F7 -0.00249 -0.00031 0.00937
F8 0.00147 -0.00444 -0.00619
F9 0.00512 -0.00220 0.01391
F10 0.00319 0.00513 0.00788
F11 -0.00854 -0.01207 0.01013
F12 -0.04880 -0.00523 -0.04758
F13 -0.04916 -0.01093 -0.05407
F14 0.00067 -0.00907 0.00137
F15 -0.00206 0.00693 0.00158
F16 0.00482 0.00125 -0.02336
F17 0.00971 0.00851 -0.02926
F18 0.01061 0.00029 -0.02144
F19 0.00237 -0.00034 -0.00021
F20 -0.01032 0.00023 -0.01526
F21 0.01129 0.00826 -0.02760
F22 0.01534 -0.00588 -0.02598
F23 0.00594 -0.00110 0.01409
F24 0.00073 -0.00152 0.00493
F25 -0.00241 -0.00021 0.00429
F26 -0.01565 0.00078 -0.00854
F27 -0.00013 -0.00547 0.00530
F28 -0.00101 0.00338 0.00350
F29 -0.00147 0.00307 0.01040
F30 0.00128 -0.00137 0.00526
F31 0.00098 0.00056 0.00584
F32 -0.00179 -0.00001 0.00508
F33 0.00483 -0.00619 0.00372
Mg1 0.04442 0.01166 0.22373
Mg2 0.00142 -0.00049 -0.00829
Mg3 0.00072 0.00106 -0.00604
In1 0.00649 -0.00433 0.01436
In2 0.00670 -0.00026 0.03183
In3 -0.00563 0.00247 0.00367

Mg2 moved by 0.01500 0.00003 0.00001
Sm1 0.04078 -0.00970 0.00399
Sm2 0.00260 -0.00013 0.00600
Sm3 0.00194 0.00730 0.01250
Sc1 0.00742 0.00576 -0.00540
Sc2 -0.00045 0.00025 -0.02393
Sc3 0.00606 0.00012 -0.01218
F1 -0.00617 0.00371 -0.00312
F2 0.06155 0.00896 0.03924
F3 -0.00134 -0.00208 -0.00470
F4 0.00058 0.00070 0.00138
F5 -0.00909 0.00720 -0.00232
F6 0.01280 0.01038 -0.00879
F7 0.00785 -0.00061 -0.00243
F8 -0.00033 -0.00332 -0.00809
F9 0.00378 -0.00240 0.01022
F10 0.00412 0.00348 0.00165
F11 -0.00702 -0.01116 0.00381
F12 -0.00596 0.00037 -0.00235
F13 -0.00185 -0.00096 0.00026
F14 0.00168 -0.00434 -0.00027
F15 -0.00160 0.00262 0.00024
F16 -0.00345 0.00039 -0.00492
F17 -0.00007 -0.00171 0.00032
F18 -0.00087 0.00695 0.00223
F19 0.00166 -0.00026 -0.00077
F20 -0.00148 -0.00071 0.00245
F21 0.00244 0.00117 -0.00050
F22 0.00453 0.00118 -0.00149
F23 0.05787 0.00351 0.03863
F24 -0.00215 -0.00175 -0.00238
F25 0.01026 -0.00932 -0.00716
F26 -0.01770 -0.00024 -0.01272
F27 -0.00225 -0.00557 0.00184
F28 -0.00326 0.00406 -0.00016
F29 0.00340 0.00311 -0.00257
F30 -0.00816 -0.00131 -0.00531
F31 0.00079 0.00049 0.00238
F32 0.00889 0.00598 -0.00456
F33 0.02219 -0.01920 -0.01257
Mg1 -0.00126 0.00007 0.00150
Mg2 -0.22380 -0.00011 -0.02173
Mg3 0.00023 0.00082 0.00077
In1 0.00553 -0.00445 -0.00334
In2 0.00135 -0.00117 0.00743
In3 0.02794 0.00192 0.01689

Mg2 moved by -0.01500 -0.00003 -0.00001
Sm1 -0.01992 -0.01000 0.00599
Sm2 0.00296 0.00025 0.00470
Sm3 0.00392 0.00704 0.01313
Sc1 -0.00080 0.00685 -0.00045
Sc2 0.00330 0.00032 -0.02575
Sc3 -0.00288 0.00034 -0.00753
F1 -0.00348 0.00513 -0.00051
F2 -0.06717 -0.00351 -0.04485
F3 -0.00147 -0.00244 -0.00506
F4 0.00048 0.00097 0.00147
F5 -0.00135 0.00273 -0.00225
F6 -0.01068 -0.00345 0.00388
F7 -0.00478 -0.00009 0.00650
F8 -0.00040 -0.00319 -0.00847
F9 -0.00006 -0.00189 0.00503
F10 0.00424 0.00300 0.00183
F11 -0.00617 -0.01024 0.00512
F12 -0.00586 0.00036 -0.00197
F13 -0.00168 -0.00098 0.00052
F14 0.00145 -0.00370 -0.00035
F15 -0.00190 0.00199 0.00010
F16 -0.00345 0.00039 -0.00492
F17 -0.00012 -0.00161 0.00045
F18 -0.00091 0.00683 0.00232
F19 0.00171 -0.00028 -0.00092
F20 -0.00145 -0.00071 0.00252
F21 0.00226 0.00134 -0.00047
F22 0.00436 0.00100 -0.00142
F23 -0.04438 -0.00527 -0.01758
F24 -0.00347 -0.00186 -0.00690
F25 -0.01318 0.01030 0.00771
F26 -0.00976 0.00295 -0.01411
F27 0.00448 -0.00254 0.00037
F28 0.00364 0.00002 -0.00089
F29 0.00026 0.00309 0.00647
F30 0.00274 -0.00155 0.00075
F31 -0.00408 0.00086 -0.00052
F32 -0.01054 -0.00740 0.00659
F33 -0.00987 0.00685 0.01035
Mg1 -0.00140 0.00006 0.00124
Mg2 0.22692 -0.00025 0.02666
Mg3 0.00102 0.00093 0.00097
In1 0.00559 -0.00450 -0.00317
In2 0.00152 -0.00119 0.00770
In3 -0.03963 0.00304 0.02574

Mg2 moved by 0.00025 0.01500 0.00003
Sm1 0.01198 -0.02884 0.00677
Sm2 0.00289 -0.00039 0.00586
Sm3 0.00260 0.01031 0.01254
Sc1 0.00461 0.04886 -0.00295
Sc2 0.00132 -0.00039 -0.02441
Sc3 0.00206 0.03563 -0.00975
F1 -0.00515 0.00533 -0.00272
F2 0.00678 0.01270 0.00426
F3 -0.00128 -0.00234 -0.00480
F4 0.00052 0.00071 0.00143
F5 -0.00701 0.00354 0.00044
F6 0.00562 0.02394 -0.01280
F7 0.00127 -0.01386 0.00221
F8 -0.00039 -0.00339 -0.00838
F9 0.00187 -0.00636 0.00770
F10 0.00429 0.00383 0.00166
F11 -0.00705 -0.01030 0.00426
F12 -0.00596 0.00042 -0.00228
F13 -0.00186 -0.00094 0.00024
F14 0.00167 -0.00414 -0.00059
F15 -0.00181 0.00227 0.00036
F16 -0.00341 0.00038 -0.00502
F17 -0.00008 -0.00167 0.00029
F18 -0.00087 0.00694 0.00220
F19 0.00167 -0.00061 -0.00088
F20 -0.00150 -0.00074 0.00239
F21 0.00240 0.00126 -0.00060
F22 0.00445 0.00115 -0.00151
F23 0.00858 0.00886 0.01120
F24 -0.00283 -0.00026 -0.00461
F25 -0.00784 0.02439 0.01093
F26 -0.01173 -0.00132 -0.01614
F27 0.00306 -0.00734 -0.00158
F28 -0.00191 -0.00056 0.00189
F29 0.00207 0.00405 0.00141
F30 -0.00231 -0.00782 -0.00192
F31 -0.00169 -0.00341 0.00084
F32 0.00083 0.01945 -0.00621
F33 -0.00497 0.02108 0.01483
Mg1 -0.00132 0.00002 0.00158
Mg2 -0.00217 -0.12011 -0.01613
Mg3 0.00053 0.00325 0.00084
In1 0.00559 -0.00437 -0.00307
In2 0.00143 -0.00088 0.00777
In3 -0.00494 -0.01832 0.02245

Mg2 moved by -0.00025 -0.01500 -0.00003
Sm1 0.00901 0.00913 0.00374
Sm2 0.00267 0.00050 0.00484
Sm3 0.00323 0.00403 0.01305
Sc1 0.00241 -0.03624 -0.00325
Sc2 0.00155 0.00095 -0.02529
Sc3 0.00081 -0.03518 -0.00958
F1 -0.00451 0.00351 -0.00092
F2 -0.00630 -0.00651 -0.00464
F3 -0.00153 -0.00218 -0.00496
F4 0.00054 0.00096 0.00143
F5 -0.00346 0.00645 -0.00500
F6 -0.00265 -0.01604 0.00679
F7 0.00181 0.01315 0.00184
F8 -0.00034 -0.00312 -0.00816
F9 0.00186 0.00207 0.00761
F10 0.00407 0.00267 0.00180
F11 -0.00613 -0.01111 0.00466
F12 -0.00585 0.00031 -0.00204
F13 -0.00167 -0.00101 0.00054
F14 0.00146 -0.00389 -0.00004
F15 -0.00169 0.00233 -0.00002
F16 -0.00349 0.00040 -0.00482
F17 -0.00011 -0.00164 0.00048
F18 -0.00092 0.00684 0.00236
F19 0.00171 0.00007 -0.00081
F20 -0.00142 -0.00068 0.00258
F21 0.00230 0.00125 -0.00037
F22 0.00444 0.00103 -0.00140
F23 -0.00115 -0.01117 0.00586
F24 -0.00278 -0.00335 -0.00467
F25 0.00411 -0.02276 -0.00955
F26 -0.01575 0.00397 -0.01068
F27 -0.00081 -0.00073 0.00379
F28 0.00231 0.00458 -0.00295
F29 0.00157 0.00216 0.00256
F30 -0.00314 0.00497 -0.00266
F31 -0.00162 0.00476 0.00096
F32 -0.00314 -0.02151 0.00904
F33 0.01849 -0.03446 -0.01829
Mg1 -0.00134 0.00010 0.00116
Mg2 0.00464 0.11964 0.02057
Mg3 0.00074 -0.00150 0.00092
In1 0.00554 -0.00457 -0.00344
In2 0.00143 -0.00147 0.00736
In3 -0.00689 0.02328 0.01962

Mg2 moved by 0.00139 0.00013 0.01493
Sm1 0.00714 -0.00870 0.02866
Sm2 0.00366 -0.00067 0.02317
Sm3 0.00326 0.00724 0.02465
Sc1 0.00063 0.00626 -0.03212
Sc2 0.00227 0.00037 -0.00627
Sc3 -0.00311 0.00007 -0.03321
F1 -0.00858 0.00387 -0.01077
F2 0.05179 0.00807 0.05076
F3 -0.00004 -0.00216 -0.00916
F4 0.00180 0.00049 -0.00317
F5 -0.00428 0.00992 -0.00340
F6 -0.00403 -0.00237 0.02494
F7 -0.01058 -0.00045 0.02427
F8 -0.00264 -0.00338 -0.01332
F9 0.00150 -0.00202 0.00704
F10 0.00554 0.00416 -0.00301
F11 -0.00497 -0.01220 -0.00142
F12 -0.00902 0.00042 -0.00802
F13 -0.00456 -0.00072 -0.00564
F14 0.00251 -0.00500 -0.00405
F15 -0.00083 0.00328 -0.00369
F16 -0.00125 0.00044 -0.01072
F17 0.00123 -0.00194 -0.00417
F18 0.00027 0.00721 -0.00222
F19 0.00017 -0.00023 -0.00500
F20 -0.00393 -0.00069 -0.00342
F21 0.00369 0.00035 -0.00492
F22 0.00573 0.00183 -0.00595
F23 0.04457 0.00196 0.04424
F24 -0.00580 -0.00190 -0.01261
F25 -0.01061 0.00980 0.02653
F26 -0.01292 -0.00327 -0.01461
F27 0.00195 -0.00835 -0.00102
F28 0.00126 0.00672 -0.00259
F29 0.00448 0.00304 -0.00653
F30 0.00812 -0.00193 0.01658
F31 -0.00109 0.00055 0.00074
F32 -0.00646 -0.00667 0.02583
F33 -0.00541 0.00680 0.03060
Mg1 -0.00137 0.00029 0.01164
Mg2 -0.04255 -0.01862 -0.20913
Mg3 0.00024 0.00079 0.00787
In1 0.00470 -0.00426 0.01106
In2 0.00163 -0.00123 0.02132
In3 -0.01407 0.00282 0.04025

Mg2 moved by -0.00139 -0.00013 -0.01493
Sm1 0.01394 -0.01101 -0.01832
Sm2 0.00189 0.00079 -0.01249
Sm3 0.00258 0.00710 0.00102
Sc1 0.00611 0.00635 0.02646
Sc2 0.00059 0.00020 -0.04337
Sc3 0.00619 0.00038 0.01334
F1 -0.00109 0.00497 0.00716
F2 -0.05602 -0.00240 -0.05359
F3 -0.00276 -0.00237 -0.00060
F4 -0.00073 0.00119 0.00602
F5 -0.00616 0.00000 -0.00122
F6 0.00678 0.01005 -0.03042
F7 0.01365 -0.00026 -0.02020
F8 0.00191 -0.00313 -0.00323
F9 0.00219 -0.00227 0.00817
F10 0.00284 0.00232 0.00647
F11 -0.00820 -0.00919 0.01035
F12 -0.00279 0.00031 0.00369
F13 0.00104 -0.00123 0.00642
F14 0.00063 -0.00305 0.00343
F15 -0.00267 0.00134 0.00404
F16 -0.00565 0.00034 0.00087
F17 -0.00142 -0.00137 0.00495
F18 -0.00205 0.00657 0.00678
F19 0.00321 -0.00031 0.00332
F20 0.00101 -0.00072 0.00839
F21 0.00101 0.00216 0.00395
F22 0.00316 0.00035 0.00304
F23 -0.03401 -0.00397 -0.02598
F24 0.00020 -0.00171 0.00332
F25 0.00712 -0.00832 -0.02577
F26 -0.01454 0.00598 -0.01226
F27 0.00027 0.00023 0.00327
F28 -0.00089 -0.00264 0.00158
F29 -0.00087 0.00316 0.01044
F30 -0.01354 -0.00093 -0.02114
F31 -0.00217 0.00079 0.00116
F32 0.00426 0.00467 -0.02339
F33 0.01844 -0.01975 -0.03303
Mg1 -0.00129 -0.00016 -0.00890
Mg2 0.04705 0.01824 0.21431
Mg3 0.00102 0.00096 -0.00617
In1 0.00643 -0.00468 -0.01756
In2 0.00123 -0.00113 -0.00619
In3 0.00216 0.00214 0.00188

Mg3 moved by 0.01500 0.00003 0.00001
Sm1 0.01041 -0.00988 0.00461
Sm2 0.00279 0.00006 0.00487
Sm3 0.00303 0.00718 0.01266
Sc1 0.00231 0.00630 -0.00244
Sc2 0.00716 -0.00049 -0.02711
Sc3 0.04275 -0.00013 -0.01347
F1 -0.00473 0.00442 -0.00164
F2 -0.00010 0.00302 -0.00017
F3 -0.00143 -0.00225 -0.00477
F4 0.00041 0.00086 0.00161
F5 -0.00525 0.00489 -0.00222
F6 0.00102 0.00297 -0.00204
F7 0.00112 -0.00033 0.00067
F8 -0.00033 -0.00329 -0.00835
F9 0.00189 -0.00215 0.00761
F10 0.00415 0.00325 0.00182
F11 -0.00664 -0.01069 0.00457
F12 -0.00324 0.00011 -0.00046
F13 -0.00176 -0.00093 0.00051
F14 0.01533 0.00783 -0.00993
F15 0.01480 -0.01240 -0.01027
F16 -0.00341 0.00053 -0.00711
F17 0.00003 -0.00176 0.00057
F18 -0.00071 0.00698 0.00248
F19 0.03723 0.00307 0.02686
F20 0.00098 -0.00057 0.00526
F21 -0.00184 0.00358 0.00021
F22 0.00062 -0.00064 -0.00035
F23 0.00641 -0.00127 0.01053
F24 -0.00881 -0.00149 -0.00868
F25 -0.00512 -0.00144 0.00121
F26 -0.01375 0.00143 -0.01335
F27 0.01918 -0.01942 -0.01103
F28 0.01498 0.01398 -0.01138
F29 0.00858 0.00279 -0.00315
F30 -0.00386 -0.00149 -0.00194
F31 0.02488 0.00351 0.01951
F32 -0.00457 0.00149 0.00152
F33 0.00611 -0.00551 -0.00059
Mg1 -0.00192 -0.00003 0.00133
Mg2 0.00115 -0.00040 0.00162
Mg3 -0.19523 0.00232 0.01810
In1 0.00430 -0.00443 -0.00326
In2 0.03507 -0.00173 -0.00239
In3 -0.00400 0.00215 0.01798

Mg3 moved by -0.01500 -0.00003 -0.00001
Sm1 0.01055 -0.00983 0.00571
Sm2 0.00276 0.00006 0.00582
Sm3 0.00282 0.00716 0.01297
Sc1 0.00445 0.00629 -0.00336
Sc2 -0.00421 0.00105 -0.02254
Sc3 -0.03979 0.00059 -0.00666
F1 -0.00491 0.00442 -0.00197
F2 -0.00013 0.00298 -0.00069
F3 -0.00138 -0.00227 -0.00499
F4 0.00065 0.00081 0.00125
F5 -0.00523 0.00505 -0.00237
F6 0.00092 0.00353 -0.00243
F7 0.00195 -0.00038 0.00342
F8 -0.00040 -0.00322 -0.00820
F9 0.00183 -0.00214 0.00765
F10 0.00422 0.00324 0.00165
F11 -0.00655 -0.01071 0.00435
F12 -0.00857 0.00062 -0.00386
F13 -0.00177 -0.00101 0.00027
F14 -0.01263 -0.01672 0.01009
F15 -0.01892 0.01813 0.01154
F16 -0.00349 0.00025 -0.00273
F17 -0.00023 -0.00155 0.00021
F18 -0.00108 0.00679 0.00208
F19 -0.03037 -0.00332 -0.02532
F20 -0.00391 -0.00084 -0.00028
F21 0.00650 -0.00108 -0.00118
F22 0.00825 0.00283 -0.00255
F23 0.00158 -0.00091 0.00684
F24 0.00319 -0.00212 -0.00059
F25 0.00253 0.00175 -0.00130
F26 -0.01375 0.00128 -0.01348
F27 -0.01631 0.01028 0.01225
F28 -0.01411 -0.00913 0.00950
F29 -0.00494 0.00342 0.00708
F30 -0.00157 -0.00137 -0.00265
F31 -0.03169 -0.00242 -0.02074
F32 0.00322 -0.00241 -0.00001
F33 0.00596 -0.00612 -0.00097
Mg1 -0.00075 0.00015 0.00141
Mg2 0.00194 -0.00021 0.00232
Mg3 0.19653 -0.00061 -0.01642
In1 0.00682 -0.00452 -0.00326
In2 -0.03212 -0.00062 0.01789
In3 -0.00789 0.00281 0.02423

Mg3 moved by 0.00025 0.01500 0.00003
Sm1 0.01047 -0.00962 0.00534
Sm2 0.00276 0.00033 0.00555
Sm3 0.00295 0.00710 0.01313
Sc1 0.00332 0.00559 -0.00243
Sc2 0.00185 0.03751 -0.02431
Sc3 0.00329 -0.02262 -0.00811
F1 -0.00486 0.00440 -0.00189
F2 -0.00014 0.00264 -0.00042
F3 -0.00140 -0.00223 -0.00492
F4 0.00056 0.00085 0.00129
F5 -0.00520 0.00497 -0.00242
F6 0.00108 0.00314 -0.00247
F7 0.00172 -0.00008 0.00164
F8 -0.00042 -0.00323 -0.00839
F9 0.00179 -0.00210 0.00749
F10 0.00421 0.00323 0.00167
F11 -0.00656 -0.01071 0.00439
F12 -0.00597 -0.00407 -0.00235
F13 -0.00177 -0.00136 0.00043
F14 0.00929 0.02196 -0.01164
F15 -0.01495 0.03134 0.01322
F16 -0.00343 0.00102 -0.00517
F17 0.00003 -0.00174 0.00009
F18 -0.00095 0.00693 0.00251
F19 0.00481 0.00998 0.00164
F20 -0.00143 0.00161 0.00222
F21 0.00012 -0.00129 0.00192
F22 0.00637 -0.00197 -0.00418
F23 0.00397 -0.00447 0.00866
F24 -0.00250 -0.00873 -0.00427
F25 0.00079 -0.00156 -0.00305
F26 -0.01372 0.00142 -0.01348
F27 -0.01066 0.02386 0.01340
F28 0.00950 0.02904 -0.01369
F29 0.00157 -0.01105 0.00217
F30 -0.00305 0.00089 -0.00272
F31 0.00098 0.01177 0.00292
F32 -0.00292 -0.00149 0.00364
F33 0.00597 -0.00581 -0.00058
Mg1 -0.00143 0.00273 0.00121
Mg2 0.00147 0.00207 0.00186
Mg3 -0.00073 -0.12962 -0.00664
In1 0.00554 -0.00505 -0.00294
In2 0.00296 -0.02277 0.00863
In3 -0.00525 0.03720 0.02107

Mg3 moved by -0.00025 -0.01500 -0.00003
Sm1 0.01049 -0.01009 0.00498
Sm2 0.00280 -0.00022 0.00516
Sm3 0.00290 0.00724 0.01251
Sc1 0.00342 0.00701 -0.00334
Sc2 0.00075 -0.03695 -0.02498
Sc3 -0.00015 0.02308 -0.01143
F1 -0.00478 0.00444 -0.00172
F2 -0.00010 0.00337 -0.00044
F3 -0.00141 -0.00229 -0.00485
F4 0.00050 0.00082 0.00157
F5 -0.00528 0.00497 -0.00217
F6 0.00086 0.00335 -0.00199
F7 0.00137 -0.00062 0.00240
F8 -0.00032 -0.00328 -0.00816
F9 0.00193 -0.00219 0.00777
F10 0.00416 0.00326 0.00180
F11 -0.00662 -0.01069 0.00454
F12 -0.00585 0.00480 -0.00204
F13 -0.00175 -0.00059 0.00034
F14 -0.00751 -0.03145 0.01260
F15 0.00991 -0.02519 -0.01132
F16 -0.00348 -0.00024 -0.00465
F17 -0.00023 -0.00157 0.00068
F18 -0.00083 0.00684 0.00204
F19 -0.00186 -0.01062 -0.00368
F20 -0.00149 -0.00302 0.00277
F21 0.00457 0.00373 -0.00290
F22 0.00251 0.00422 0.00128
F23 0.00403 0.00229 0.00877
F24 -0.00313 0.00512 -0.00501
F25 -0.00339 0.00182 0.00296
F26 -0.01377 0.00129 -0.01335
F27 0.01434 -0.03332 -0.01275
F28 -0.00784 -0.02370 0.01108
F29 0.00213 0.01726 0.00173
F30 -0.00240 -0.00374 -0.00189
F31 -0.00390 -0.01033 -0.00075
F32 0.00157 0.00063 -0.00213
F33 0.00611 -0.00581 -0.00097
Mg1 -0.00121 -0.00260 0.00157
Mg2 0.00160 -0.00268 0.00205
Mg3 0.00216 0.13137 0.00835
In1 0.00559 -0.00389 -0.00358
In2 -0.00012 0.02042 0.00635
In3 -0.00631 -0.03225 0.02081

Mg3 moved by 0.00139 0.00013 0.01493
Sm1 0.01087 -0.00941 0.02131
Sm2 0.00294 -0.00034 0.02170
Sm3 0.00348 0.00720 0.02993
Sc1 0.00313 0.00618 0.01745
Sc2 -0.00318 0.00015 -0.05100
Sc3 0.00048 0.00051 0.01262
F1 -0.00815 0.00441 -0.00875
F2 -0.00247 0.00310 -0.00560
F3 0.00017 -0.00266 -0.00979
F4 0.00203 0.00053 -0.00390
F5 -0.00350 0.00457 -0.00740
F6 0.00202 0.00217 -0.00620
F7 0.00580 -0.00041 -0.00683
F8 -0.00321 -0.00325 -0.01441
F9 -0.00197 -0.00216 0.00034
F10 0.00547 0.00299 -0.00307
F11 -0.00471 -0.01063 -0.00093
F12 -0.00450 0.00011 -0.00153
F13 -0.00425 -0.00065 -0.00485
F14 -0.00922 -0.01406 0.02687
F15 -0.01534 0.01327 0.02636
F16 -0.00109 0.00058 -0.01206
F17 0.00109 -0.00265 -0.00378
F18 0.00018 0.00820 -0.00200
F19 0.03661 0.00287 0.03950
F20 -0.00313 -0.00087 -0.00630
F21 0.00270 0.00702 -0.00197
F22 0.00449 -0.00394 -0.00317
F23 0.00308 -0.00115 0.00761
F24 0.00728 -0.00232 0.01390
F25 -0.00080 -0.00414 -0.00211
F26 -0.01169 0.00189 -0.01874
F27 -0.01277 0.00707 0.02864
F28 -0.01077 -0.00740 0.02732
F29 -0.00869 0.00296 0.02269
F30 -0.00731 -0.00170 -0.01298
F31 0.02494 0.00324 0.03579
F32 0.00022 0.00420 -0.00122
F33 0.00712 -0.00472 -0.00485
Mg1 -0.00175 -0.00009 0.00830
Mg2 0.00140 -0.00034 0.00898
Mg3 -0.00047 -0.00739 -0.19962
In1 0.00539 -0.00421 0.01445
In2 -0.00452 -0.00090 0.02811
In3 -0.00737 0.00223 0.00117

Mg3 moved by -0.00139 -0.00013 -0.01493
Sm1 0.01009 -0.01029 -0.01098
Sm2 0.00262 0.00046 -0.01101
Sm3 0.00237 0.00714 -0.00429
Sc1 0.00360 0.00642 -0.02329
Sc2 0.00604 0.00041 0.00116
Sc3 0.00273 -0.00005 -0.03226
F1 -0.00149 0.00444 0.00514
F2 0.00224 0.00291 0.00472
F3 -0.00298 -0.00186 0.00002
F4 -0.00096 0.00114 0.00675
F5 -0.00698 0.00538 0.00281
F6 -0.00008 0.00435 0.00173
F7 -0.00270 -0.00030 0.01089
F8 0.00248 -0.00326 -0.00214
F9 0.00569 -0.00213 0.01493
F10 0.00290 0.00350 0.00654
F11 -0.00847 -0.01077 0.00986
F12 -0.00727 0.00062 -0.00275
F13 0.00073 -0.00129 0.00564
F14 0.01150 0.00497 -0.02683
F15 0.01103 -0.00773 -0.02557
F16 -0.00582 0.00020 0.00223
F17 -0.00129 -0.00067 0.00456
F18 -0.00197 0.00559 0.00656
F19 -0.03008 -0.00319 -0.03925
F20 0.00025 -0.00054 0.01122
F21 0.00195 -0.00450 0.00105
F22 0.00436 0.00612 0.00032
F23 0.00489 -0.00102 0.00973
F24 -0.01288 -0.00129 -0.02317
F25 -0.00178 0.00447 0.00198
F26 -0.01581 0.00082 -0.00809
F27 0.01597 -0.01622 -0.02707
F28 0.01216 0.01259 -0.02920
F29 0.01233 0.00324 -0.01876
F30 0.00183 -0.00115 0.00844
F31 -0.03116 -0.00208 -0.03565
F32 -0.00156 -0.00513 0.00269
F33 0.00496 -0.00691 0.00328
Mg1 -0.00090 0.00021 -0.00560
Mg2 0.00168 -0.00026 -0.00501
Mg3 0.00126 0.00914 0.20148
In1 0.00576 -0.00473 -0.02093
In2 0.00720 -0.00144 -0.01306
In3 -0.00443 0.00273 0.04120

In1 moved by 0.01500 0.00003 0.00001
Sm1 0.01076 -0.00967 0.00419
Sm2 0.00160 -0.00554 0.00504
Sm3 0.03824 0.00778 0.00252
Sc1 0.00330 0.00601 -0.00351
Sc2 0.00498 -0.00023 -0.02635
Sc3 0.00165 0.00022 -0.01121
F1 -0.00207 0.00248 -0.00067
F2 0.00009 0.00296 0.00015
F3 0.00956 0.00235 -0.01077
F4 0.05460 -0.02689 -0.01940
F5 -0.00607 0.00448 -0.00129
F6 0.00084 0.00343 -0.00177
F7 0.00125 -0.00034 0.00256
F8 0.03645 0.01350 0.04422
F9 0.00228 -0.00164 0.00775
F10 -0.00040 0.00493 0.00047
F11 -0.01038 -0.00900 0.00879
F12 -0.00533 0.00038 -0.00249
F13 -0.00786 0.00141 -0.00306
F14 0.00067 -0.00546 -0.00169
F15 -0.00252 0.00365 -0.00126
F16 0.09163 -0.00746 -0.05514
F17 0.01411 0.00273 -0.00416
F18 0.01097 0.00943 -0.00047
F19 0.00459 -0.00044 0.00278
F20 0.01834 -0.00412 0.04262
F21 -0.00004 0.00536 0.00254
F22 0.00106 -0.00198 0.00091
F23 0.00416 -0.00110 0.00911
F24 -0.00266 -0.00174 -0.00389
F25 -0.00142 0.00016 0.00031
F26 -0.01466 0.00142 -0.01302
F27 0.00109 -0.00400 0.00158
F28 0.00017 0.00199 -0.00004
F29 0.00158 0.00309 0.00247
F30 -0.00243 -0.00140 -0.00175
F31 -0.00157 0.00067 0.00118
F32 -0.00080 -0.00045 0.00110
F33 0.00599 -0.00593 -0.00046
Mg1 -0.00390 0.00061 0.00068
Mg2 0.00152 -0.00028 0.00111
Mg3 -0.00064 0.00087 0.00080
In1 -0.28611 0.00452 0.00526
In2 0.03339 0.00075 -0.00565
In3 -0.00599 0.00249 0.01987

In1 moved by -0.01500 -0.00003 -0.00001
Sm1 0.01017 -0.01005 0.00614
Sm2 0.00431 0.00578 0.00564
Sm3 -0.03241 0.00655 0.02348
Sc1 0.00343 0.00659 -0.00230
Sc2 -0.00206 0.00080 -0.02335
Sc3 0.00144 0.00024 -0.00852
F1 -0.00757 0.00636 -0.00293
F2 -0.00032 0.00304 -0.00102
F3 -0.01255 -0.00717 0.00152
F4 -0.05776 0.03160 0.02501
F5 -0.00440 0.00546 -0.00331
F6 0.00111 0.00307 -0.00270
F7 0.00183 -0.00037 0.00151
F8 -0.03569 -0.01917 -0.05723
F9 0.00145 -0.00264 0.00753
F10 0.00874 0.00158 0.00295
F11 -0.00280 -0.01241 0.00013
F12 -0.00651 0.00034 -0.00188
F13 0.00434 -0.00330 0.00383
F14 0.00246 -0.00259 0.00104
F15 -0.00099 0.00098 0.00158
F16 -0.09070 0.00761 0.03956
F17 -0.01448 -0.00644 0.00503
F18 -0.01269 0.00500 0.00519
F19 -0.00120 -0.00009 -0.00444
F20 -0.02193 0.00282 -0.04012
F21 0.00472 -0.00284 -0.00348
F22 0.00781 0.00415 -0.00377
F23 0.00384 -0.00108 0.00827
F24 -0.00295 -0.00186 -0.00539
F25 -0.00120 0.00016 -0.00040
F26 -0.01283 0.00128 -0.01381
F27 0.00116 -0.00412 0.00062
F28 0.00024 0.00209 -0.00102
F29 0.00208 0.00311 0.00146
F30 -0.00299 -0.00145 -0.00282
F31 -0.00174 0.00068 0.00067
F32 -0.00059 -0.00046 0.00041
F33 0.00609 -0.00570 -0.00111
Mg1 0.00104 -0.00047 0.00212
Mg2 0.00157 -0.00033 0.00283
Mg3 0.00188 0.00088 0.00093
In1 0.29282 -0.01698 -0.01065
In2 -0.03033 -0.00312 0.02044
In3 -0.00582 0.00247 0.02236

In1 moved by 0.00025 0.01500 0.00003
Sm1 0.01068 -0.00652 0.00515
Sm2 0.00109 0.07803 0.00611
Sm3 0.01154 -0.01515 0.01844
Sc1 0.00310 0.00580 -0.00242
Sc2 0.00142 0.00450 -0.02460
Sc3 0.00157 0.00016 -0.00942
F1 -0.00444 -0.00107 -0.00358
F2 -0.00024 0.00291 -0.00067
F3 -0.00328 0.01659 -0.01170
F4 -0.03379 0.03024 0.01307
F5 -0.00484 0.00593 -0.00268
F6 0.00113 0.00319 -0.00223
F7 0.00164 -0.00034 0.00185
F8 0.01465 0.01265 0.01281
F9 0.00125 -0.00044 0.00765
F10 0.00376 0.00125 0.00512
F11 -0.00651 -0.01409 0.00270
F12 -0.00567 -0.00600 -0.00205
F13 -0.00108 -0.01359 0.00156
F14 0.00165 -0.00355 -0.00068
F15 -0.00195 0.00260 0.00048
F16 -0.00755 0.00897 -0.00321
F17 0.01158 0.05113 -0.00974
F18 0.00124 0.07103 0.02303
F19 0.00154 0.00070 -0.00106
F20 -0.00263 0.00782 -0.00083
F21 0.00453 0.00036 -0.00310
F22 0.00222 0.00047 0.00165
F23 0.00396 -0.00111 0.00857
F24 -0.00284 -0.00211 -0.00475
F25 -0.00129 0.00015 -0.00015
F26 -0.01384 0.00171 -0.01340
F27 0.00118 -0.00404 0.00093
F28 0.00022 0.00205 -0.00061
F29 0.00188 0.00303 0.00184
F30 -0.00282 -0.00139 -0.00248
F31 -0.00173 0.00076 0.00077
F32 -0.00067 -0.00046 0.00066
F33 0.00600 -0.00587 -0.00092
Mg1 -0.00303 0.03898 0.00082
Mg2 0.00157 -0.00021 0.00220
Mg3 0.00065 0.00030 0.00118
In1 0.01336 -0.26881 -0.04608
In2 0.00073 -0.00915 0.00832
In3 -0.00592 0.00259 0.02147

In1 moved by -0.00025 -0.01500 -0.00003
Sm1 0.01031 -0.01319 0.00526
Sm2 0.00404 -0.07792 0.00518
Sm3 -0.00576 0.02955 0.00698
Sc1 0.00364 0.00679 -0.00341
Sc2 0.00138 -0.00394 -0.02521
Sc3 0.00152 0.00031 -0.01030
F1 -0.00525 0.00991 -0.00017
F2 -0.00001 0.00309 -0.00021
F3 -0.00015 -0.02201 0.00314
F4 0.03338 -0.02806 -0.00938
F5 -0.00564 0.00398 -0.00191
F6 0.00081 0.00331 -0.00224
F7 0.00144 -0.00037 0.00222
F8 -0.01546 -0.01966 -0.02948
F9 0.00250 -0.00385 0.00765
F10 0.00459 0.00515 -0.00172
F11 -0.00664 -0.00723 0.00620
F12 -0.00606 0.00673 -0.00213
F13 -0.00252 0.01166 -0.00078
F14 0.00150 -0.00455 0.00003
F15 -0.00155 0.00206 -0.00016
F16 -0.00021 -0.00808 -0.00619
F17 -0.01086 -0.04658 0.00940
F18 -0.00346 -0.06651 -0.02078
F19 0.00183 -0.00123 -0.00066
F20 0.00008 -0.00939 0.00646
F21 0.00013 0.00204 0.00217
F22 0.00662 0.00181 -0.00450
F23 0.00404 -0.00107 0.00880
F24 -0.00276 -0.00149 -0.00452
F25 -0.00133 0.00016 0.00006
F26 -0.01366 0.00103 -0.01342
F27 0.00107 -0.00409 0.00127
F28 0.00020 0.00203 -0.00046
F29 0.00177 0.00317 0.00210
F30 -0.00261 -0.00146 -0.00208
F31 -0.00157 0.00059 0.00108
F32 -0.00072 -0.00045 0.00086
F33 0.00608 -0.00575 -0.00065
Mg1 0.00054 -0.03885 0.00154
Mg2 0.00152 -0.00040 0.00175
Mg3 0.00060 0.00146 0.00058
In1 0.00034 0.26213 0.03978
In2 0.00219 0.00679 0.00707
In3 -0.00588 0.00236 0.02076

In1 moved by 0.00139 0.00013 0.01493
Sm1 0.01123 -0.00989 0.02338
Sm2 0.00067 -0.00176 -0.04872
Sm3 0.00694 0.01004 0.04626
Sc1 0.00336 0.00606 0.02588
Sc2 0.00207 0.00017 -0.00923
Sc3 0.00283 0.00027 0.01567
F1 -0.00339 0.00234 -0.00104
F2 -0.00314 0.00302 -0.00812
F3 -0.00692 -0.00824 0.03299
F4 -0.02955 0.01284 0.03502
F5 -0.00297 0.00641 -0.00926
F6 0.00243 0.00380 -0.00841
F7 0.00769 -0.00044 -0.00935
F8 0.06117 0.02356 0.09338
F9 -0.00471 -0.00261 -0.00682
F10 0.00423 0.01198 0.00139
F11 -0.00852 -0.01666 0.00480
F12 -0.00680 0.00111 -0.00201
F13 0.00742 -0.00358 0.01942
F14 0.00252 -0.00811 -0.00845
F15 -0.00073 0.00607 -0.00782
F16 -0.06222 0.00347 0.04451
F17 -0.00696 -0.00830 0.02803
F18 -0.00508 0.02373 0.03282
F19 0.00101 -0.00032 -0.00913
F20 0.04203 -0.00569 0.09600
F21 0.00271 -0.00515 -0.00132
F22 0.00393 0.00863 -0.00177
F23 0.00127 -0.00106 0.00126
F24 -0.00695 -0.00175 -0.01326
F25 0.00022 0.00028 -0.00607
F26 -0.01123 -0.00030 -0.02150
F27 0.00320 -0.00363 -0.00584
F28 0.00228 0.00154 -0.00736
F29 0.00638 0.00308 -0.00730
F30 -0.00905 -0.00154 -0.01408
F31 -0.00623 0.00074 -0.00791
F32 0.00085 -0.00062 -0.00521
F33 0.00767 -0.00641 -0.00691
Mg1 -0.00488 0.00234 -0.01596
Mg2 0.00145 -0.00015 0.01621
Mg3 0.00049 0.00116 0.01854
In1 -0.01346 -0.04817 -0.37227
In2 0.01372 -0.00064 0.03715
In3 -0.00698 0.00235 0.04239

In1 moved by -0.00139 -0.00013 -0.01493
Sm1 0.00974 -0.00983 -0.01312
Sm2 0.00495 0.00181 0.05894
Sm3 -0.00117 0.00435 -0.02060
Sc1 0.00341 0.00654 -0.03165
Sc2 0.00078 0.00039 -0.04040
Sc3 0.00027 0.00019 -0.03541
F1 -0.00619 0.00647 -0.00250
F2 0.00291 0.00298 0.00727
F3 0.00290 0.00206 -0.04061
F4 0.02980 -0.01079 -0.03222
F5 -0.00751 0.00353 0.00468
F6 -0.00050 0.00272 0.00394
F7 -0.00461 -0.00027 0.01341
F8 -0.05584 -0.02795 -0.10289
F9 0.00846 -0.00167 0.02202
F10 0.00407 -0.00543 0.00212
F11 -0.00470 -0.00476 0.00422
F12 -0.00504 -0.00040 -0.00239
F13 -0.01091 0.00163 -0.01865
F14 0.00064 0.00007 0.00782
F15 -0.00275 -0.00146 0.00815
F16 0.05749 -0.00280 -0.05468
F17 0.00671 0.00467 -0.02706
F18 0.00327 -0.01000 -0.02793
F19 0.00231 -0.00022 0.00747
F20 -0.05053 0.00476 -0.09924
F21 0.00198 0.00766 0.00030
F22 0.00496 -0.00646 -0.00119
F23 0.00673 -0.00112 0.01612
F24 0.00133 -0.00186 0.00397
F25 -0.00284 0.00004 0.00599
F26 -0.01628 0.00300 -0.00533
F27 -0.00095 -0.00449 0.00804
F28 -0.00187 0.00253 0.00631
F29 -0.00273 0.00312 0.01121
F30 0.00362 -0.00132 0.00951
F31 0.00293 0.00061 0.00977
F32 -0.00223 -0.00029 0.00673
F33 0.00441 -0.00523 0.00536
Mg1 0.00217 -0.00222 0.01897
Mg2 0.00164 -0.00047 -0.01227
Mg3 0.00074 0.00060 -0.01683
In1 0.02417 0.03842 0.36481
In2 -0.01092 -0.00172 -0.02200
In3 -0.00483 0.00260 -0.00016

In2 moved by 0.01500 0.00003 0.00001
Sm1 0.01049 -0.00980 0.00568
Sm2 0.00145 0.00081 0.00624
Sm3 0.00149 0.00680 0.01359
Sc1 0.00345 0.00631 -0.00225
Sc2 -0.01946 0.00180 -0.01687
Sc3 -0.00188 0.00036 -0.00711
F1 -0.00497 0.00445 -0.00198
F2 -0.00020 0.00300 -0.00064
F3 -0.00126 -0.00176 -0.00607
F4 0.00263 -0.00101 -0.00234
F5 -0.00514 0.00501 -0.00251
F6 0.00101 0.00322 -0.00238
F7 0.00178 -0.00036 0.00179
F8 -0.00055 -0.00268 -0.00611
F9 0.00171 -0.00217 0.00738
F10 0.00442 0.00321 0.00185
F11 -0.00631 -0.01090 0.00397
F12 -0.01070 0.00056 -0.00375
F13 0.00011 -0.00153 0.00283
F14 0.02744 -0.01674 -0.01788
F15 0.02071 0.01321 -0.01797
F16 0.01233 0.00288 -0.04296
F17 -0.00402 -0.00296 0.00045
F18 -0.00561 0.00984 0.00163
F19 0.09834 -0.00586 0.07202
F20 0.07719 0.00553 0.04976
F21 0.02038 0.00936 -0.00536
F22 0.01986 -0.00589 -0.00643
F23 0.00371 -0.00107 0.00872
F24 0.00045 -0.00196 -0.00470
F25 -0.00084 0.00011 -0.00032
F26 -0.01364 0.00136 -0.01361
F27 -0.00031 -0.00658 -0.00217
F28 -0.00121 0.00428 -0.00393
F29 -0.00123 0.00350 0.00523
F30 -0.00283 -0.00144 -0.00273
F31 0.00162 0.00063 0.00451
F32 -0.00019 -0.00042 0.00052
F33 0.00607 -0.00579 -0.00092
Mg1 0.00654 0.00094 -0.00469
Mg2 0.00146 -0.00031 0.00219
Mg3 0.03420 0.00184 -0.00837
In1 0.03753 -0.00576 0.00634
In2 -0.31197 -0.00629 -0.03187
In3 -0.00403 0.00225 0.02124

In2 moved by -0.01500 -0.00003 -0.00001
Sm1 0.01047 -0.00991 0.00464
Sm2 0.00406 -0.00069 0.00446
Sm3 0.00435 0.00754 0.01205
Sc1 0.00329 0.00629 -0.00356
Sc2 0.02199 -0.00123 -0.03273
Sc3 0.00499 0.00010 -0.01262
F1 -0.00467 0.00439 -0.00164
F2 -0.00003 0.00300 -0.00023
F3 -0.00155 -0.00276 -0.00370
F4 -0.00156 0.00267 0.00518
F5 -0.00534 0.00493 -0.00208
F6 0.00093 0.00329 -0.00209
F7 0.00130 -0.00035 0.00228
F8 -0.00018 -0.00382 -0.01041
F9 0.00202 -0.00212 0.00788
F10 0.00395 0.00328 0.00162
F11 -0.00687 -0.01050 0.00495
F12 -0.00106 0.00015 -0.00054
F13 -0.00362 -0.00042 -0.00200
F14 -0.02328 0.00735 0.01587
F15 -0.02342 -0.00748 0.01701
F16 -0.01924 -0.00220 0.03477
F17 0.00381 -0.00033 0.00029
F18 0.00379 0.00394 0.00287
F19 -0.10243 0.00575 -0.08065
F20 -0.07349 -0.00644 -0.03945
F21 -0.01553 -0.00698 0.00436
F22 -0.01079 0.00791 0.00347
F23 0.00429 -0.00111 0.00866
F24 -0.00608 -0.00165 -0.00462
F25 -0.00179 0.00021 0.00024
F26 -0.01385 0.00135 -0.01322
F27 0.00256 -0.00153 0.00440
F28 0.00162 -0.00021 0.00289
F29 0.00492 0.00270 -0.00134
F30 -0.00259 -0.00141 -0.00183
F31 -0.00492 0.00072 -0.00266
F32 -0.00120 -0.00049 0.00099
F33 0.00601 -0.00584 -0.00064
Mg1 -0.00901 -0.00084 0.00739
Mg2 0.00163 -0.00030 0.00176
Mg3 -0.03299 -0.00008 0.00967
In1 -0.02619 -0.00318 -0.01251
In2 0.31347 0.00362 0.04982
In3 -0.00777 0.00270 0.02100

In2 moved by 0.00025 0.01500 0.00003
Sm1 0.01048 -0.00974 0.00513
Sm2 0.00225 0.00443 0.00512
Sm3 0.00279 0.00649 0.01313
Sc1 0.00337 0.00622 -0.00284
Sc2 0.00165 0.09402 -0.02600
Sc3 0.00169 -0.00233 -0.00961
F1 -0.00475 0.00426 -0.00177
F2 -0.00011 0.00295 -0.00042
F3 -0.00160 -0.00183 -0.00439
F4 0.00050 0.00135 0.00008
F5 -0.00521 0.00502 -0.00233
F6 0.00098 0.00324 -0.00226
F7 0.00156 -0.00031 0.00198
F8 -0.00036 -0.00276 -0.00798
F9 0.00183 -0.00211 0.00761
F10 0.00427 0.00319 0.00191
F11 -0.00660 -0.01089 0.00443
F12 -0.00588 -0.01238 -0.00156
F13 -0.00138 -0.00793 0.00207
F14 -0.01302 0.02054 0.01255
F15 0.01265 0.02715 -0.01626
F16 -0.00217 0.00859 -0.01054
F17 0.00132 -0.00206 -0.00272
F18 -0.00177 0.00702 0.00515
F19 -0.00114 0.00966 -0.00275
F20 0.00513 0.00780 0.00613
F21 0.01677 0.02874 -0.00600
F22 -0.00703 0.04381 0.01137
F23 0.00399 -0.00138 0.00868
F24 -0.00257 -0.00949 -0.00442
F25 -0.00122 -0.00007 -0.00034
F26 -0.01374 0.00136 -0.01342
F27 0.00190 -0.00356 -0.00065
F28 -0.00063 0.00254 0.00107
F29 0.00172 -0.00215 0.00181
F30 -0.00276 -0.00123 -0.00235
F31 -0.00177 0.00443 0.00046
F32 -0.00077 -0.00054 0.00112
F33 0.00602 -0.00582 -0.00076
Mg1 -0.00196 0.03472 0.00025
Mg2 0.00155 -0.00001 0.00194
Mg3 0.00068 -0.02068 0.00134
In1 0.00803 -0.01250 -0.00276
In2 -0.00857 -0.22420 0.00778
In3 -0.00612 0.00645 0.02100

In2 moved by -0.00025 -0.01500 -0.00003
Sm1 0.01048 -0.00997 0.00518
Sm2 0.00337 -0.00434 0.00569
Sm3 0.00305 0.00786 0.01245
Sc1 0.00338 0.00637 -0.00298
Sc2 0.00164 -0.09346 -0.02434
Sc3 0.00141 0.00279 -0.01008
F1 -0.00490 0.00459 -0.00185
F2 -0.00012 0.00305 -0.00044
F3 -0.00122 -0.00272 -0.00536
F4 0.00055 0.00037 0.00281
F5 -0.00527 0.00492 -0.00225
F6 0.00095 0.00326 -0.00220
F7 0.00151 -0.00039 0.00209
F8 -0.00036 -0.00374 -0.00852
F9 0.00190 -0.00218 0.00766
F10 0.00409 0.00328 0.00155
F11 -0.00658 -0.01050 0.00450
F12 -0.00595 0.01311 -0.00275
F13 -0.00219 0.00598 -0.00146
F14 0.01748 -0.02991 -0.01454
F15 -0.01492 -0.02127 0.01516
F16 -0.00443 -0.00769 -0.00005
F17 -0.00147 -0.00113 0.00345
F18 -0.00001 0.00662 -0.00064
F19 0.00539 -0.01033 0.00173
F20 -0.00867 -0.00938 -0.00151
F21 -0.01374 -0.03260 0.00547
F22 0.01471 -0.03465 -0.01313
F23 0.00401 -0.00080 0.00872
F24 -0.00299 0.00589 -0.00471
F25 -0.00140 0.00037 0.00026
F26 -0.01376 0.00135 -0.01340
F27 0.00035 -0.00462 0.00282
F28 0.00104 0.00159 -0.00216
F29 0.00190 0.00836 0.00218
F30 -0.00267 -0.00163 -0.00222
F31 -0.00153 -0.00309 0.00138
F32 -0.00062 -0.00035 0.00041
F33 0.00605 -0.00581 -0.00080
Mg1 -0.00094 -0.03458 0.00283
Mg2 0.00154 -0.00060 0.00199
Mg3 0.00064 0.02245 0.00055
In1 0.00313 0.00355 -0.00405
In2 0.01089 0.22146 0.00943
In3 -0.00572 -0.00150 0.02111

In2 moved by 0.00139 0.00013 0.01493
Sm1 0.01107 -0.00916 0.02874
Sm2 0.00260 0.00048 0.02096
Sm3 0.00444 0.00677 0.03939
Sc1 0.00201 0.00604 0.02310
Sc2 0.00517 0.00024 -0.07237
Sc3 0.00589 0.00029 0.02010
F1 -0.00899 0.00412 -0.01069
F2 -0.00373 0.00307 -0.00883
F3 0.00064 -0.00125 -0.01150
F4 0.00099 -0.00148 -0.00728
F5 -0.00276 0.00496 -0.00947
F6 0.00264 0.00266 -0.00841
F7 0.00764 -0.00043 -0.00943
F8 -0.00468 -0.00406 -0.01988
F9 -0.00353 -0.00217 -0.00266
F10 0.00588 0.00386 -0.00466
F11 -0.00416 -0.01144 -0.00295
F12 0.00372 -0.00030 0.01695
F13 -0.00245 0.00116 0.00216
F14 -0.01801 0.00301 0.03360
F15 -0.02027 -0.00360 0.03630
F16 -0.04331 -0.00578 0.10551
F17 0.00133 -0.01029 0.00042
F18 0.00071 0.01713 0.00270
F19 0.09181 -0.00474 0.07817
F20 0.06936 0.00354 0.06179
F21 -0.00443 0.00082 0.02492
F22 -0.00288 0.00568 0.02590
F23 0.00159 -0.00110 0.00239
F24 -0.00162 -0.00089 -0.00152
F25 -0.00006 -0.00110 -0.00565
F26 -0.01087 0.00159 -0.02089
F27 0.00251 -0.00687 -0.00643
F28 0.00185 0.00456 -0.00797
F29 0.00159 0.00336 0.00266
F30 -0.00909 -0.00157 -0.01409
F31 -0.00618 0.00047 -0.01235
F32 0.00059 0.00087 -0.00478
F33 0.00776 -0.00533 -0.00701
Mg1 -0.00309 -0.00031 -0.02330
Mg2 0.00140 -0.00012 0.01576
Mg3 -0.00627 0.00205 0.02160
In1 -0.00446 -0.00389 0.02841
In2 -0.06624 -0.00303 -0.35388
In3 -0.00613 0.00221 0.03449

In2 moved by -0.00139 -0.00013 -0.01493
Sm1 0.00988 -0.01055 -0.01842
Sm2 0.00297 -0.00035 -0.01032
Sm3 0.00140 0.00757 -0.01372
Sc1 0.00474 0.00656 -0.02890
Sc2 -0.00240 0.00033 0.02311
Sc3 -0.00289 0.00017 -0.03991
F1 -0.00065 0.00472 0.00708
F2 0.00349 0.00293 0.00796
F3 -0.00346 -0.00326 0.00174
F4 0.00003 0.00313 0.01010
F5 -0.00771 0.00498 0.00488
F6 -0.00070 0.00385 0.00394
F7 -0.00457 -0.00028 0.01351
F8 0.00397 -0.00244 0.00336
F9 0.00725 -0.00212 0.01792
F10 0.00249 0.00263 0.00813
F11 -0.00903 -0.00997 0.01188
F12 -0.01553 0.00103 -0.02123
F13 -0.00105 -0.00308 -0.00130
F14 0.02237 -0.01218 -0.03495
F15 0.01810 0.00950 -0.03697
F16 0.03173 0.00599 -0.10720
F17 -0.00153 0.00696 0.00041
F18 -0.00252 -0.00334 0.00190
F19 -0.09449 0.00452 -0.08266
F20 -0.06792 -0.00469 -0.05491
F21 0.00922 0.00203 -0.02594
F22 0.01180 -0.00372 -0.02894
F23 0.00641 -0.00108 0.01496
F24 -0.00406 -0.00272 -0.00789
F25 -0.00256 0.00143 0.00556
F26 -0.01663 0.00112 -0.00594
F27 -0.00023 -0.00121 0.00862
F28 -0.00141 -0.00052 0.00689
F29 0.00214 0.00285 0.00112
F30 0.00367 -0.00128 0.00952
F31 0.00285 0.00088 0.01433
F32 -0.00197 -0.00180 0.00629
F33 0.00432 -0.00630 0.00545
Mg1 0.00049 0.00044 0.02576
Mg2 0.00170 -0.00049 -0.01181
Mg3 0.00771 -0.00029 -0.01976
In1 0.01560 -0.00507 -0.03491
In2 0.07270 0.00036 0.36338
In3 -0.00571 0.00274 0.00786

In3 moved by 0.01500 0.00003 0.00001
Sm1 0.00798 -0.00976 0.00631
Sm2 0.00287 0.00009 0.00423
Sm3 0.00288 0.00714 0.01152
Sc1 0.00623 0.00598 -0.00467
Sc2 0.04481 0.00093 -0.03079
Sc3 -0.01444 0.00144 -0.00141
F1 -0.00455 0.00446 -0.00133
F2 0.00356 0.00297 0.00422
F3 -0.00152 -0.00221 -0.00455
F4 0.00041 0.00085 0.00177
F5 -0.00497 0.00511 -0.00194
F6 -0.00121 0.00554 -0.00452
F7 -0.00287 -0.00015 0.00681
F8 -0.00017 -0.00326 -0.00788
F9 0.00194 -0.00211 0.00814
F10 0.00413 0.00330 0.00202
F11 -0.00665 -0.01075 0.00483
F12 -0.00652 0.00042 -0.00057
F13 -0.00166 -0.00098 0.00063
F14 -0.00143 -0.00131 0.00148
F15 -0.00551 0.00029 0.00143
F16 -0.00351 0.00036 -0.00467
F17 -0.00012 -0.00169 0.00076
F18 -0.00091 0.00693 0.00266
F19 0.00271 -0.00024 -0.00048
F20 -0.00119 -0.00068 0.00318
F21 0.00078 0.00102 -0.00150
F22 0.00304 0.00105 -0.00204
F23 0.08662 -0.00593 0.09588
F24 0.03455 -0.00399 0.05626
F25 0.02450 0.01114 -0.01641
F26 -0.01357 0.00117 -0.01305
F27 0.01558 -0.00808 -0.00446
F28 0.01639 0.00841 -0.00658
F29 0.05354 0.00181 -0.03409
F30 0.00135 -0.00148 -0.00155
F31 -0.00830 0.00120 -0.00326
F32 0.02645 -0.01144 -0.01421
F33 0.00386 -0.00854 -0.00293
Mg1 -0.00220 0.00002 0.00118
Mg2 0.03536 0.00010 -0.00954
Mg3 0.00266 0.00145 -0.00084
In1 0.00548 -0.00449 -0.00432
In2 0.00328 -0.00140 0.00720
In3 -0.30963 0.00532 -0.04292

In3 moved by -0.01500 -0.00003 -0.00001
Sm1 0.01298 -0.00994 0.00401
Sm2 0.00269 0.00002 0.00646
Sm3 0.00297 0.00720 0.01412
Sc1 0.00053 0.00661 -0.00113
Sc2 -0.04214 -0.00036 -0.01864
Sc3 0.01716 -0.00097 -0.01821
F1 -0.00509 0.00438 -0.00228
F2 -0.00377 0.00304 -0.00507
F3 -0.00129 -0.00231 -0.00521
F4 0.00065 0.00083 0.00108
F5 -0.00550 0.00483 -0.00265
F6 0.00314 0.00097 0.00005
F7 0.00596 -0.00056 -0.00276
F8 -0.00056 -0.00325 -0.00867
F9 0.00178 -0.00218 0.00712
F10 0.00424 0.00318 0.00145
F11 -0.00653 -0.01065 0.00410
F12 -0.00526 0.00031 -0.00375
F13 -0.00186 -0.00097 0.00016
F14 0.00458 -0.00674 -0.00214
F15 0.00202 0.00433 -0.00114
F16 -0.00339 0.00042 -0.00516
F17 -0.00007 -0.00163 0.00002
F18 -0.00088 0.00685 0.00190
F19 0.00069 -0.00029 -0.00117
F20 -0.00173 -0.00074 0.00178
F21 0.00392 0.00150 0.00053
F22 0.00585 0.00111 -0.00086
F23 -0.08317 0.00408 -0.08506
F24 -0.03866 0.00031 -0.06157
F25 -0.02567 -0.00933 0.01477
F26 -0.01392 0.00154 -0.01378
F27 -0.01318 -0.00040 0.00657
F28 -0.01577 -0.00414 0.00548
F29 -0.05439 0.00451 0.04285
F30 -0.00679 -0.00137 -0.00305
F31 0.00504 0.00013 0.00514
F32 -0.02629 0.00895 0.01424
F33 0.00821 -0.00309 0.00137
Mg1 -0.00046 0.00011 0.00155
Mg2 -0.03222 -0.00070 0.01305
Mg3 -0.00123 0.00030 0.00252
In1 0.00565 -0.00446 -0.00219
In2 -0.00046 -0.00096 0.00795
In3 0.30226 -0.00047 0.08623

In3 moved by 0.00025 0.01500 0.00003
Sm1 0.01063 -0.01180 0.00531
Sm2 0.00280 -0.00004 0.00530
Sm3 0.00290 0.00755 0.01263
Sc1 0.00312 0.01109 -0.00341
Sc2 0.00138 -0.00684 -0.02496
Sc3 0.00231 0.09411 -0.01065
F1 -0.00484 0.00449 -0.00187
F2 -0.00017 0.00679 -0.00112
F3 -0.00140 -0.00227 -0.00485
F4 0.00052 0.00081 0.00148
F5 -0.00530 0.00486 -0.00176
F6 0.00024 0.00356 -0.00077
F7 0.00146 -0.00535 0.00199
F8 -0.00034 -0.00328 -0.00824
F9 0.00192 -0.00248 0.00773
F10 0.00417 0.00332 0.00179
F11 -0.00662 -0.01067 0.00445
F12 -0.00579 0.00130 -0.00202
F13 -0.00177 -0.00088 0.00038
F14 0.00327 -0.00466 -0.00282
F15 -0.00333 0.00173 0.00280
F16 -0.00346 0.00026 -0.00487
F17 -0.00013 -0.00164 0.00046
F18 -0.00088 0.00689 0.00225
F19 0.00189 -0.00609 -0.00037
F20 -0.00145 -0.00103 0.00255
F21 0.00249 0.00163 -0.00099
F22 0.00423 0.00149 -0.00090
F23 0.00124 0.00721 0.00572
F24 -0.00329 0.00446 -0.00561
F25 0.01481 0.02401 -0.01220
F26 -0.01370 0.00103 -0.01372
F27 -0.00715 0.03630 0.01569
F28 0.01294 0.03619 -0.01012
F29 0.00180 0.01203 0.00183
F30 -0.00253 -0.01072 -0.00188
F31 -0.00160 -0.01168 0.00120
F32 -0.01545 0.02204 0.00992
F33 0.00675 -0.00552 -0.00233
Mg1 -0.00135 -0.00059 0.00140
Mg2 0.00161 -0.02108 0.00246
Mg3 0.00014 0.03563 0.00049
In1 0.00557 -0.00436 -0.00336
In2 0.00125 0.00280 0.00736
In3 -0.00888 -0.22060 0.02363

In3 moved by -0.00025 -0.01500 -0.00003
Sm1 0.01033 -0.00791 0.00505
Sm2 0.00275 0.00015 0.00537
Sm3 0.00295 0.00679 0.01298
Sc1 0.00356 0.00150 -0.00257
Sc2 0.00138 0.00740 -0.02508
Sc3 0.00130 -0.09366 -0.00965
F1 -0.00480 0.00435 -0.00174
F2 -0.00005 -0.00079 0.00022
F3 -0.00141 -0.00225 -0.00491
F4 0.00055 0.00085 0.00138
F5 -0.00518 0.00510 -0.00281
F6 0.00170 0.00300 -0.00373
F7 0.00158 0.00465 0.00215
F8 -0.00038 -0.00323 -0.00831
F9 0.00182 -0.00181 0.00756
F10 0.00419 0.00317 0.00169
F11 -0.00656 -0.01073 0.00448
F12 -0.00597 -0.00057 -0.00223
F13 -0.00175 -0.00106 0.00042
F14 -0.00009 -0.00328 0.00215
F15 -0.00014 0.00277 -0.00251
F16 -0.00344 0.00052 -0.00498
F17 -0.00007 -0.00167 0.00033
F18 -0.00091 0.00689 0.00232
F19 0.00142 0.00555 -0.00146
F20 -0.00147 -0.00039 0.00242
F21 0.00220 0.00095 0.00005
F22 0.00465 0.00062 -0.00198
F23 0.00760 -0.00953 0.01258
F24 -0.00285 -0.00802 -0.00445
F25 -0.01607 -0.02250 0.01096
F26 -0.01380 0.00166 -0.01309
F27 0.00882 -0.03756 -0.01199
F28 -0.01370 -0.03907 0.01021
F29 0.00248 -0.00585 0.00164
F30 -0.00283 0.00786 -0.00248
F31 -0.00168 0.01303 0.00067
F32 0.01543 -0.02419 -0.00948
F33 0.00533 -0.00617 0.00074
Mg1 -0.00132 0.00071 0.00130
Mg2 0.00156 0.02049 0.00162
Mg3 0.00088 -0.03386 0.00162
In1 0.00556 -0.00459 -0.00316
In2 0.00166 -0.00516 0.00787
In3 -0.00521 0.22582 0.01884

In3 moved by 0.00139 0.00013 0.01493
Sm1 0.01358 -0.00883 0.03560
Sm2 0.00352 -0.00076 0.03085
Sm3 0.00325 0.00727 0.03576
Sc1 0.00331 0.00573 0.00956
Sc2 0.01562 0.00053 0.01580
Sc3 0.00605 0.00064 -0.06239
F1 -0.01031 0.00418 -0.01293
F2 -0.00274 0.00263 -0.01493
F3 0.00081 -0.00294 -0.01171
F4 0.00254 0.00086 -0.00567
F5 -0.00331 0.00663 -0.00863
F6 0.00219 0.00668 -0.00981
F7 0.00018 -0.00004 0.00496
F8 -0.00426 -0.00321 -0.01658
F9 -0.00225 -0.00215 -0.00011
F10 0.00616 0.00319 -0.00545
F11 -0.00380 -0.01106 -0.00367
F12 -0.01185 0.00060 -0.01356
F13 -0.00588 -0.00066 -0.00878
F14 0.00149 -0.01157 -0.00057
F15 -0.00233 0.01074 0.00004
F16 -0.00029 0.00037 -0.01303
F17 0.00193 -0.00153 -0.00668
F18 0.00087 0.00675 -0.00473
F19 0.00223 0.00038 0.00067
F20 -0.00487 -0.00061 -0.00532
F21 0.00370 -0.00341 -0.00844
F22 0.00587 0.00517 -0.00912
F23 0.10229 -0.00672 0.12063
F24 0.07182 -0.00486 0.11378
F25 -0.01925 -0.00205 0.03177
F26 -0.01153 -0.00004 -0.01978
F27 -0.00643 0.00434 0.02902
F28 -0.00749 -0.00421 0.02568
F29 -0.05307 0.00399 0.05864
F30 -0.00038 -0.00050 0.00255
F31 0.00781 0.00019 0.01939
F32 -0.01789 0.00174 0.03047
F33 0.00713 -0.00989 -0.00830
Mg1 -0.00100 0.00054 0.01875
Mg2 0.00033 0.00101 0.02057
Mg3 -0.00228 0.00144 -0.01916
In1 0.00431 -0.00414 0.01803
In2 0.00172 -0.00125 0.02080
In3 -0.09750 0.00485 -0.37395

In3 moved by -0.00139 -0.00013 -0.01493
Sm1 0.00731 -0.01087 -0.02537
Sm2 0.00204 0.00087 -0.02016
Sm3 0.00261 0.00707 -0.01011
Sc1 0.00337 0.00686 -0.01520
Sc2 -0.01266 0.00004 -0.06550
Sc3 -0.00307 -0.00017 0.04305
F1 0.00068 0.00467 0.00933
F2 0.00244 0.00338 0.01421
F3 -0.00362 -0.00159 0.00195
F4 -0.00147 0.00081 0.00853
F5 -0.00716 0.00329 0.00404
F6 -0.00024 -0.00021 0.00532
F7 0.00299 -0.00066 -0.00106
F8 0.00353 -0.00330 0.00003
F9 0.00596 -0.00214 0.01535
F10 0.00220 0.00330 0.00892
F11 -0.00938 -0.01033 0.01260
F12 0.00011 0.00013 0.00925
F13 0.00236 -0.00129 0.00956
F14 0.00164 0.00351 -0.00001
F15 -0.00119 -0.00610 0.00035
F16 -0.00661 0.00041 0.00319
F17 -0.00212 -0.00178 0.00745
F18 -0.00265 0.00702 0.00929
F19 0.00117 -0.00091 -0.00229
F20 0.00195 -0.00081 0.01031
F21 0.00097 0.00590 0.00746
F22 0.00299 -0.00298 0.00622
F23 -0.10226 0.00499 -0.10934
F24 -0.07030 0.00103 -0.11458
F25 0.01766 0.00319 -0.03234
F26 -0.01595 0.00278 -0.00707
F27 0.00868 -0.01250 -0.02698
F28 0.00794 0.00853 -0.02688
F29 0.05341 0.00227 -0.05294
F30 -0.00513 -0.00236 -0.00726
F31 -0.01110 0.00116 -0.01747
F32 0.01740 -0.00337 -0.02928
F33 0.00497 -0.00170 0.00672
Mg1 -0.00166 -0.00041 -0.01598
Mg2 0.00289 -0.00161 -0.01651
Mg3 0.00357 0.00032 0.02061
In1 0.00682 -0.00481 -0.02455
In2 0.00116 -0.00111 -0.00573
In3 0.08779 -0.00052 0.41287
```

### The stretched cell

Its vectors, as rows in Å, are:

```
 5.4700  -0.0077  -0.0012
 0.0889   6.7723  -0.0059
 1.5449   0.0857  16.5570
```

It returned this stress in GPa, positive in tension:

```
 0.7952  -0.0053   0.0120
-0.0053   0.7452  -0.0042
 0.0120  -0.0042   0.7791
```

So its pressure is -0.7766 GPa from the relaxed cell's 0.0034, at a volume +1.20% from it. The largest force left on an atom is 23.7 meV/Å. Its displaced cells returned these forces in eV/Å, with the shifts in Å:

```
at rest
Sm1 0.00954 -0.01069 0.00432
Sm2 0.00323 -0.00001 0.00485
Sm3 0.00201 0.00692 0.01374
Sc1 0.00281 0.00641 -0.00381
Sc2 0.00354 0.00059 -0.02339
Sc3 0.00155 0.00035 -0.00945
F1 -0.00516 0.00390 -0.00135
F2 -0.00100 0.00310 0.00065
F3 -0.00103 -0.00230 -0.00469
F4 0.00025 0.00059 0.00121
F5 -0.00544 0.00446 -0.00240
F6 0.00051 0.00310 -0.00223
F7 0.00067 -0.00012 0.00075
F8 -0.00067 -0.00268 -0.00738
F9 0.00307 -0.00111 0.00590
F10 0.00380 0.00318 0.00141
F11 -0.00811 -0.01071 0.00296
F12 -0.00534 0.00020 -0.00303
F13 -0.00190 -0.00047 0.00042
F14 0.00201 -0.00363 0.00010
F15 -0.00157 0.00213 0.00005
F16 -0.00279 -0.00020 -0.00397
F17 -0.00003 -0.00165 0.00023
F18 -0.00141 0.00652 0.00169
F19 0.00157 -0.00011 -0.00082
F20 -0.00082 0.00001 0.00192
F21 0.00218 0.00103 -0.00045
F22 0.00464 0.00102 -0.00121
F23 0.00576 -0.00108 0.00664
F24 -0.00647 -0.00283 -0.00096
F25 -0.00096 0.00003 0.00031
F26 -0.00885 0.00226 -0.00868
F27 0.00130 -0.00353 0.00140
F28 0.00015 0.00180 -0.00041
F29 -0.00105 0.00342 -0.00281
F30 -0.00331 -0.00182 -0.00126
F31 -0.00157 0.00052 0.00084
F32 -0.00018 -0.00015 0.00122
F33 0.00578 -0.00597 -0.00202
Mg1 -0.00102 0.00019 0.00158
Mg2 0.00146 -0.00036 0.00181
Mg3 0.00061 0.00078 0.00086
In1 0.00542 -0.00428 -0.00325
In2 0.00103 -0.00124 0.00774
In3 -0.00423 0.00243 0.02098

Sm1 moved by 0.01500 -0.00002 0.00000
Sm1 -0.18970 -0.01180 -0.07425
Sm2 0.03475 0.00019 0.00876
Sm3 0.00650 0.00423 0.00666
Sc1 -0.01194 0.00631 -0.00341
Sc2 0.00379 0.00059 -0.02233
Sc3 0.00231 0.00011 -0.01008
F1 0.02231 0.01508 0.03471
F2 0.05830 -0.00324 0.06107
F3 -0.00483 0.00026 -0.00528
F4 -0.00252 0.00115 0.00438
F5 0.01217 0.02338 -0.00045
F6 0.01373 0.00103 -0.00848
F7 -0.00343 0.00031 0.00391
F8 0.00256 -0.00432 -0.00672
F9 -0.00305 0.00005 0.00303
F10 0.01251 0.00351 0.00301
F11 0.00556 -0.01814 -0.00230
F12 -0.00559 0.00022 -0.00347
F13 -0.00414 0.00009 -0.00108
F14 0.00205 -0.00363 -0.00009
F15 -0.00153 0.00213 -0.00015
F16 -0.00257 -0.00024 -0.00413
F17 -0.00051 -0.00241 -0.00087
F18 -0.00182 0.00670 0.00153
F19 0.00149 -0.00011 -0.00105
F20 -0.00098 0.00003 0.00182
F21 0.00227 0.00106 -0.00073
F22 0.00475 0.00099 -0.00149
F23 0.00886 -0.00116 0.00936
F24 -0.00678 -0.00284 -0.00168
F25 -0.00202 -0.00230 -0.00252
F26 0.00311 -0.01176 -0.01045
F27 0.00164 -0.00372 0.00119
F28 0.00052 0.00200 -0.00062
F29 -0.00092 0.00341 -0.00298
F30 0.00011 -0.00200 0.00036
F31 -0.00180 0.00054 0.00080
F32 -0.00122 0.00198 -0.00182
F33 0.01490 -0.00663 -0.00538
Mg1 -0.00121 0.00003 0.00258
Mg2 0.03173 0.00087 -0.00246
Mg3 0.00053 0.00077 0.00122
In1 0.00594 -0.00408 -0.00265
In2 0.00102 -0.00123 0.00831
In3 -0.00686 0.00260 0.02422

Sm1 moved by -0.01500 0.00002 0.00000
Sm1 0.20777 -0.00866 0.08123
Sm2 -0.02841 -0.00015 0.00069
Sm3 -0.00281 0.00949 0.02090
Sc1 0.01798 0.00649 -0.00439
Sc2 0.00329 0.00059 -0.02442
Sc3 0.00076 0.00058 -0.00882
F1 -0.03440 -0.00785 -0.04034
F2 -0.05672 0.00910 -0.05545
F3 0.00281 -0.00489 -0.00408
F4 0.00304 0.00004 -0.00197
F5 -0.02338 -0.01433 -0.00433
F6 -0.01366 0.00590 0.00500
F7 0.00472 -0.00054 -0.00237
F8 -0.00391 -0.00101 -0.00806
F9 0.00915 -0.00227 0.00876
F10 -0.00459 0.00306 -0.00059
F11 -0.02063 -0.00409 0.00703
F12 -0.00510 0.00017 -0.00260
F13 0.00035 -0.00104 0.00191
F14 0.00196 -0.00362 0.00028
F15 -0.00161 0.00212 0.00025
F16 -0.00301 -0.00015 -0.00382
F17 0.00046 -0.00090 0.00132
F18 -0.00101 0.00634 0.00185
F19 0.00165 -0.00011 -0.00060
F20 -0.00067 -0.00002 0.00201
F21 0.00210 0.00100 -0.00018
F22 0.00453 0.00106 -0.00094
F23 0.00264 -0.00100 0.00390
F24 -0.00618 -0.00281 -0.00026
F25 0.00011 0.00235 0.00310
F26 -0.02113 0.01661 -0.00691
F27 0.00096 -0.00334 0.00161
F28 -0.00022 0.00162 -0.00020
F29 -0.00118 0.00343 -0.00266
F30 -0.00671 -0.00164 -0.00284
F31 -0.00134 0.00050 0.00087
F32 0.00087 -0.00226 0.00423
F33 -0.00403 -0.00584 0.00213
Mg1 -0.00083 0.00035 0.00060
Mg2 -0.02867 -0.00157 0.00650
Mg3 0.00068 0.00078 0.00051
In1 0.00492 -0.00449 -0.00383
In2 0.00104 -0.00124 0.00719
In3 -0.00161 0.00226 0.01777

Sm1 moved by 0.00020 0.01500 -0.00001
Sm1 0.00410 -0.26454 -0.02233
Sm2 0.00844 -0.01708 0.01171
Sm3 0.00116 0.07480 0.01250
Sc1 0.00414 0.08833 -0.00594
Sc2 0.00357 0.00050 -0.02260
Sc3 0.00165 0.00397 -0.00871
F1 0.00919 0.01582 0.01460
F2 -0.01192 0.01365 -0.00905
F3 -0.00147 -0.00482 -0.00225
F4 0.00073 -0.00253 0.00017
F5 0.01705 0.05812 0.01100
F6 -0.00551 0.01542 0.00040
F7 0.00017 -0.00436 0.00069
F8 -0.00067 -0.00784 -0.00920
F9 0.00270 -0.01521 0.00643
F10 -0.00171 0.01227 0.00560
F11 -0.01269 0.00150 0.00239
F12 -0.00550 0.00026 -0.00333
F13 -0.00302 0.00078 0.00031
F14 0.00206 -0.00366 -0.00012
F15 -0.00153 0.00213 -0.00013
F16 -0.00256 -0.00039 -0.00433
F17 -0.00026 -0.00130 -0.00024
F18 -0.00081 0.00745 0.00155
F19 0.00149 -0.00015 -0.00105
F20 -0.00097 -0.00014 0.00155
F21 0.00224 0.00099 -0.00062
F22 0.00472 0.00108 -0.00142
F23 0.00564 0.00226 0.00610
F24 -0.00663 -0.00270 -0.00129
F25 -0.00031 0.00046 -0.00145
F26 -0.01923 0.04748 -0.01168
F27 0.00147 -0.00377 0.00098
F28 0.00011 0.00160 -0.00039
F29 -0.00087 0.00348 -0.00317
F30 -0.00308 -0.00786 -0.00160
F31 -0.00170 0.00019 0.00059
F32 -0.00082 0.00028 0.00246
F33 0.00723 0.00328 -0.00094
Mg1 -0.00122 -0.00022 0.00204
Mg2 0.00153 -0.01870 0.00245
Mg3 0.00059 0.00102 0.00131
In1 0.00564 -0.00118 -0.00317
In2 0.00106 -0.00113 0.00842
In3 -0.00420 0.00044 0.02177

Sm1 moved by -0.00020 -0.01500 0.00001
Sm1 0.01307 0.24250 0.02938
Sm2 -0.00182 0.01700 -0.00170
Sm3 0.00329 -0.06093 0.01412
Sc1 0.00091 -0.07545 -0.00089
Sc2 0.00350 0.00067 -0.02415
Sc3 0.00150 -0.00327 -0.01004
F1 -0.01937 -0.00744 -0.01718
F2 0.00928 -0.00708 0.00979
F3 -0.00061 0.00034 -0.00706
F4 -0.00024 0.00363 0.00229
F5 -0.02609 -0.04234 -0.01470
F6 0.00597 -0.00836 -0.00421
F7 0.00120 0.00411 0.00074
F8 -0.00059 0.00248 -0.00541
F9 0.00356 0.01297 0.00539
F10 0.00961 -0.00527 -0.00328
F11 -0.00305 -0.02355 0.00303
F12 -0.00519 0.00013 -0.00275
F13 -0.00082 -0.00171 0.00047
F14 0.00195 -0.00359 0.00030
F15 -0.00161 0.00211 0.00023
F16 -0.00302 0.00000 -0.00360
F17 0.00021 -0.00205 0.00068
F18 -0.00201 0.00562 0.00183
F19 0.00165 -0.00007 -0.00061
F20 -0.00068 0.00015 0.00228
F21 0.00213 0.00107 -0.00029
F22 0.00456 0.00096 -0.00101
F23 0.00588 -0.00441 0.00720
F24 -0.00632 -0.00295 -0.00064
F25 -0.00161 -0.00034 0.00208
F26 0.00234 -0.05008 -0.00513
F27 0.00113 -0.00327 0.00181
F28 0.00019 0.00199 -0.00044
F29 -0.00122 0.00336 -0.00245
F30 -0.00358 0.00421 -0.00109
F31 -0.00145 0.00084 0.00106
F32 0.00046 -0.00063 0.00000
F33 0.00385 -0.01616 -0.00247
Mg1 -0.00082 0.00059 0.00116
Mg2 0.00133 0.01797 0.00101
Mg3 0.00063 0.00053 0.00043
In1 0.00517 -0.00739 -0.00340
In2 0.00099 -0.00134 0.00708
In3 -0.00426 0.00442 0.02016

Sm1 moved by 0.00139 0.00008 0.01493
Sm1 -0.08654 -0.03665 -0.27739
Sm2 0.01015 -0.00131 0.04654
Sm3 -0.00303 0.00603 -0.03528
Sc1 0.00301 0.00811 -0.04587
Sc2 0.00420 0.00065 0.00440
Sc3 0.00231 0.00010 0.00730
F1 0.04819 0.02064 0.06888
F2 0.06927 -0.00299 0.07418
F3 -0.00080 0.00635 -0.00574
F4 0.00007 -0.00470 -0.00126
F5 -0.00724 0.01674 0.02763
F6 -0.01440 0.00147 0.02363
F7 0.00043 0.00030 0.00083
F8 0.00113 -0.00468 -0.00736
F9 0.01694 -0.00242 0.03327
F10 0.00587 0.00895 0.02374
F11 -0.02272 -0.00977 0.02896
F12 -0.01041 0.00026 -0.01265
F13 -0.00761 -0.00003 -0.01215
F14 0.00376 -0.00412 -0.00664
F15 0.00017 0.00253 -0.00674
F16 0.00074 -0.00007 -0.01274
F17 0.00198 -0.00471 -0.00811
F18 0.00015 0.00910 -0.00560
F19 -0.00137 -0.00011 -0.00857
F20 -0.00493 0.00005 -0.00747
F21 0.00440 0.00033 -0.00779
F22 0.00682 0.00151 -0.00857
F23 0.00348 -0.00128 -0.00608
F24 -0.01200 -0.00288 -0.01253
F25 0.00025 -0.00363 -0.00799
F26 -0.01675 -0.00797 0.02037
F27 0.00319 -0.00437 -0.00530
F28 0.00210 0.00267 -0.00706
F29 0.00485 0.00337 -0.01480
F30 -0.00305 -0.00145 -0.00059
F31 -0.00527 0.00054 -0.00666
F32 0.00117 0.00318 -0.00724
F33 -0.00429 0.00101 0.02115
Mg1 -0.00049 0.00047 0.01959
Mg2 0.00345 0.00080 0.02462
Mg3 0.00006 0.00090 0.01676
In1 0.00450 -0.00415 0.01481
In2 0.00140 -0.00125 0.03079
In3 -0.00314 0.00249 0.05073

Sm1 moved by -0.00139 -0.00008 -0.01493
Sm1 0.10547 0.01625 0.28868
Sm2 -0.00378 0.00128 -0.03700
Sm3 0.00700 0.00784 0.06344
Sc1 0.00272 0.00471 0.03781
Sc2 0.00286 0.00052 -0.05121
Sc3 0.00080 0.00059 -0.02637
F1 -0.06315 -0.01398 -0.07600
F2 -0.06628 0.00878 -0.06931
F3 -0.00121 -0.01105 -0.00369
F4 0.00047 0.00592 0.00361
F5 -0.00377 -0.00801 -0.03280
F6 0.01455 0.00546 -0.02741
F7 0.00079 -0.00053 0.00084
F8 -0.00253 -0.00063 -0.00748
F9 -0.01086 0.00022 -0.02155
F10 0.00246 -0.00172 -0.02269
F11 0.00754 -0.01226 -0.02389
F12 -0.00027 0.00013 0.00661
F13 0.00381 -0.00091 0.01303
F14 0.00024 -0.00313 0.00684
F15 -0.00332 0.00172 0.00685
F16 -0.00631 -0.00033 0.00481
F17 -0.00203 0.00144 0.00859
F18 -0.00296 0.00391 0.00899
F19 0.00452 -0.00010 0.00693
F20 0.00329 -0.00003 0.01131
F21 -0.00004 0.00172 0.00691
F22 0.00246 0.00054 0.00617
F23 0.00810 -0.00088 0.01925
F24 -0.00093 -0.00277 0.01062
F25 -0.00219 0.00366 0.00861
F26 -0.00103 0.01293 -0.03801
F27 -0.00061 -0.00271 0.00812
F28 -0.00181 0.00096 0.00626
F29 -0.00695 0.00347 0.00918
F30 -0.00348 -0.00219 -0.00179
F31 0.00216 0.00050 0.00837
F32 -0.00155 -0.00343 0.00968
F33 0.01502 -0.01365 -0.02437
Mg1 -0.00156 -0.00010 -0.01647
Mg2 -0.00052 -0.00151 -0.02107
Mg3 0.00115 0.00065 -0.01507
In1 0.00632 -0.00441 -0.02128
In2 0.00065 -0.00122 -0.01534
In3 -0.00525 0.00236 -0.00871

Sm2 moved by 0.01500 -0.00002 0.00000
Sm1 0.04119 -0.00597 0.00847
Sm2 -0.18887 -0.00143 -0.06729
Sm3 -0.00297 0.00589 0.00914
Sc1 0.00465 0.00580 -0.00372
Sc2 0.00022 0.00090 -0.02077
Sc3 0.00148 0.00032 -0.00902
F1 0.02312 -0.00785 0.03074
F2 -0.00309 0.00355 -0.00076
F3 0.01245 0.00491 -0.00388
F4 0.01446 0.00239 -0.00068
F5 -0.00744 0.00451 0.00167
F6 -0.00015 0.00249 -0.00286
F7 0.00074 -0.00011 0.00065
F8 -0.00897 0.00029 -0.01105
F9 0.00502 -0.00145 0.00566
F10 0.01025 0.00422 0.00605
F11 0.00404 -0.00344 -0.00834
F12 -0.00267 -0.00001 0.00000
F13 0.05924 -0.01131 0.06199
F14 0.00246 -0.00334 0.00003
F15 -0.00116 0.00186 -0.00002
F16 -0.00855 0.00088 -0.00156
F17 0.01263 -0.00409 -0.00727
F18 0.00628 0.00744 -0.00328
F19 0.00113 -0.00006 -0.00095
F20 0.00325 -0.00021 0.00485
F21 0.00160 0.00320 -0.00402
F22 0.00383 -0.00157 -0.00426
F23 0.00561 -0.00110 0.00631
F24 -0.00657 -0.00285 -0.00141
F25 -0.00088 -0.00003 0.00010
F26 -0.01203 0.00254 -0.00728
F27 0.00133 -0.00352 0.00124
F28 0.00019 0.00180 -0.00056
F29 -0.00080 0.00341 -0.00308
F30 -0.00344 -0.00175 -0.00127
F31 -0.00165 0.00053 0.00066
F32 -0.00010 -0.00009 0.00098
F33 0.00515 -0.00547 -0.00280
Mg1 0.02881 0.00277 -0.00035
Mg2 0.00127 -0.00027 0.00272
Mg3 0.00060 0.00075 0.00105
In1 0.00231 -0.00528 -0.00496
In2 0.00016 -0.00167 0.00744
In3 -0.00412 0.00245 0.02174

Sm2 moved by -0.01500 0.00002 0.00000
Sm1 -0.02198 -0.01546 0.00044
Sm2 0.19715 0.00118 0.07902
Sm3 0.00731 0.00809 0.01826
Sc1 0.00096 0.00703 -0.00392
Sc2 0.00687 0.00027 -0.02602
Sc3 0.00162 0.00038 -0.00990
F1 -0.03143 0.01505 -0.03057
F2 0.00107 0.00265 0.00206
F3 -0.01467 -0.00960 -0.00558
F4 -0.01387 -0.00106 0.00310
F5 -0.00345 0.00439 -0.00648
F6 0.00118 0.00371 -0.00159
F7 0.00059 -0.00013 0.00087
F8 0.00766 -0.00556 -0.00372
F9 0.00114 -0.00076 0.00617
F10 -0.00384 0.00278 -0.00248
F11 -0.02063 -0.01843 0.01511
F12 -0.00800 0.00040 -0.00605
F13 -0.06685 0.01108 -0.06573
F14 0.00155 -0.00392 0.00017
F15 -0.00198 0.00240 0.00012
F16 0.00297 -0.00128 -0.00637
F17 -0.01160 0.00005 0.00664
F18 -0.00853 0.00606 0.00594
F19 0.00202 -0.00015 -0.00069
F20 -0.00491 0.00022 -0.00105
F21 0.00276 -0.00116 0.00314
F22 0.00544 0.00364 0.00187
F23 0.00592 -0.00106 0.00697
F24 -0.00638 -0.00280 -0.00051
F25 -0.00103 0.00010 0.00051
F26 -0.00570 0.00198 -0.01004
F27 0.00126 -0.00354 0.00157
F28 0.00011 0.00181 -0.00025
F29 -0.00130 0.00343 -0.00253
F30 -0.00317 -0.00190 -0.00125
F31 -0.00148 0.00051 0.00102
F32 -0.00026 -0.00020 0.00146
F33 0.00641 -0.00646 -0.00124
Mg1 -0.03098 -0.00239 0.00315
Mg2 0.00166 -0.00044 0.00089
Mg3 0.00062 0.00080 0.00066
In1 0.00818 -0.00330 -0.00142
In2 0.00192 -0.00079 0.00804
In3 -0.00434 0.00241 0.02021

Sm2 moved by 0.00020 0.01500 -0.00001
Sm1 0.01006 -0.02771 0.00300
Sm2 -0.00143 -0.21117 0.02057
Sm3 -0.00185 0.07262 0.01331
Sc1 0.00333 0.00883 -0.00293
Sc2 0.00356 -0.00155 -0.02435
Sc3 0.00157 0.00046 -0.00981
F1 -0.01317 0.01312 -0.01013
F2 -0.00068 0.00383 0.00185
F3 0.01534 0.03771 0.01173
F4 0.01389 0.01913 0.00779
F5 -0.00495 0.00265 -0.00473
F6 0.00000 0.00415 -0.00212
F7 0.00062 -0.00017 0.00078
F8 -0.00199 -0.01584 -0.00582
F9 0.00290 -0.00538 0.00379
F10 0.00351 0.01216 -0.00671
F11 -0.00431 0.00525 -0.00692
F12 -0.00522 0.00332 -0.00277
F13 -0.00863 0.00790 -0.00608
F14 0.00186 -0.00394 0.00037
F15 -0.00150 0.00212 -0.00012
F16 -0.00357 -0.00578 -0.00388
F17 -0.00384 0.01489 0.00277
F18 0.00015 0.01777 0.00112
F19 0.00165 -0.00047 -0.00072
F20 -0.00109 -0.00587 -0.00020
F21 0.00144 0.00098 0.00149
F22 0.00515 0.00197 -0.00234
F23 0.00582 -0.00101 0.00684
F24 -0.00635 -0.00268 -0.00069
F25 -0.00098 0.00012 0.00047
F26 -0.00974 -0.00113 -0.00767
F27 0.00125 -0.00354 0.00155
F28 0.00012 0.00179 -0.00029
F29 -0.00117 0.00346 -0.00255
F30 -0.00332 -0.00201 -0.00130
F31 -0.00149 0.00047 0.00099
F32 -0.00023 -0.00020 0.00144
F33 0.00619 -0.00609 -0.00164
Mg1 -0.00212 -0.01785 -0.00006
Mg2 0.00124 -0.00077 0.00121
Mg3 0.00061 0.00103 0.00060
In1 -0.00002 0.07243 -0.00638
In2 0.00163 0.00266 0.00817
In3 -0.00421 0.00234 0.02038

Sm2 moved by -0.00020 -0.01500 0.00001
Sm1 0.00894 0.00627 0.00542
Sm2 0.00681 0.21013 -0.01200
Sm3 0.00551 -0.05870 0.01492
Sc1 0.00233 0.00401 -0.00460
Sc2 0.00352 0.00272 -0.02235
Sc3 0.00153 0.00023 -0.00907
F1 0.00242 -0.00493 0.00697
F2 -0.00130 0.00236 -0.00052
F3 -0.01608 -0.03636 -0.01962
F4 -0.01438 -0.02305 -0.00589
F5 -0.00591 0.00633 -0.00011
F6 0.00103 0.00209 -0.00233
F7 0.00072 -0.00006 0.00071
F8 0.00059 0.01049 -0.00897
F9 0.00318 0.00314 0.00788
F10 0.00373 -0.00518 0.00990
F11 -0.01239 -0.02727 0.01371
F12 -0.00547 -0.00293 -0.00333
F13 0.00553 -0.00901 0.00755
F14 0.00216 -0.00329 -0.00017
F15 -0.00164 0.00211 0.00022
F16 -0.00201 0.00539 -0.00398
F17 0.00443 -0.01897 -0.00294
F18 -0.00250 -0.00400 0.00171
F19 0.00149 0.00025 -0.00092
F20 -0.00053 0.00589 0.00416
F21 0.00293 0.00112 -0.00242
F22 0.00414 0.00002 -0.00012
F23 0.00570 -0.00115 0.00644
F24 -0.00661 -0.00297 -0.00125
F25 -0.00093 -0.00005 0.00014
F26 -0.00794 0.00557 -0.00971
F27 0.00135 -0.00351 0.00125
F28 0.00019 0.00181 -0.00052
F29 -0.00092 0.00338 -0.00308
F30 -0.00330 -0.00163 -0.00125
F31 -0.00164 0.00057 0.00069
F32 -0.00013 -0.00010 0.00099
F33 0.00536 -0.00588 -0.00239
Mg1 0.00019 0.01820 0.00343
Mg2 0.00168 0.00006 0.00241
Mg3 0.00061 0.00052 0.00111
In1 0.01148 -0.08101 -0.00087
In2 0.00038 -0.00513 0.00721
In3 -0.00424 0.00252 0.02159

Sm2 moved by 0.00139 0.00008 0.01493
Sm1 0.01654 -0.00364 0.04611
Sm2 -0.08678 0.01633 -0.29111
Sm3 -0.00347 0.00216 -0.02005
Sc1 0.00124 0.00571 0.01757
Sc2 0.00608 0.00075 0.00929
Sc3 0.00235 0.00032 0.01694
F1 0.04537 -0.01020 0.05980
F2 -0.00637 0.00324 -0.01183
F3 -0.00327 0.00908 0.02808
F4 -0.00424 -0.00051 0.03028
F5 -0.00518 -0.00086 -0.00491
F6 0.00220 -0.00025 -0.01025
F7 0.00698 -0.00018 -0.01036
F8 0.00949 -0.00252 0.01727
F9 0.00253 0.00016 0.00403
F10 -0.00212 -0.00119 0.02247
F11 -0.02237 -0.02117 0.04793
F12 -0.00985 0.00011 -0.01595
F13 0.07112 -0.01144 0.07640
F14 0.00375 -0.00261 -0.00637
F15 0.00014 0.00107 -0.00647
F16 -0.00272 0.00094 -0.00203
F17 -0.01412 -0.00535 0.02739
F18 -0.00909 0.01588 0.02548
F19 -0.00113 -0.00013 -0.00767
F20 -0.00199 0.00053 0.00055
F21 0.00402 0.00372 -0.00923
F22 0.00621 -0.00221 -0.00992
F23 0.00254 -0.00109 -0.00189
F24 -0.01230 -0.00289 -0.01292
F25 0.00084 -0.00005 -0.00673
F26 -0.00684 0.00905 -0.01320
F27 0.00351 -0.00262 -0.00576
F28 0.00236 0.00086 -0.00749
F29 0.00484 0.00338 -0.01472
F30 -0.00937 -0.00181 -0.01243
F31 -0.00630 0.00057 -0.00819
F32 0.00163 -0.00019 -0.00582
F33 0.00708 -0.00333 -0.00987
Mg1 0.00252 0.00161 0.02431
Mg2 0.00202 0.00006 0.01953
Mg3 0.00016 0.00091 0.01694
In1 0.00526 -0.00311 -0.05449
In2 0.00167 -0.00150 0.02315
In3 -0.00494 0.00245 0.04613

Sm2 moved by -0.00139 -0.00008 -0.01493
Sm1 0.00260 -0.01767 -0.03735
Sm2 0.09487 -0.01517 0.29937
Sm3 0.00750 0.01158 0.04700
Sc1 0.00440 0.00711 -0.02525
Sc2 0.00094 0.00043 -0.05615
Sc3 0.00075 0.00038 -0.03584
F1 -0.05153 0.01700 -0.05884
F2 0.00438 0.00295 0.01310
F3 0.00113 -0.01369 -0.03760
F4 0.00477 0.00197 -0.02775
F5 -0.00573 0.00974 0.00018
F6 -0.00119 0.00642 0.00579
F7 -0.00565 -0.00005 0.01188
F8 -0.01075 -0.00280 -0.03193
F9 0.00366 -0.00236 0.00785
F10 0.00919 0.00786 -0.01916
F11 0.00455 -0.00180 -0.03954
F12 -0.00088 0.00028 0.00997
F13 -0.08021 0.01130 -0.07922
F14 0.00026 -0.00467 0.00655
F15 -0.00328 0.00320 0.00656
F16 -0.00278 -0.00133 -0.00603
F17 0.01501 0.00136 -0.02765
F18 0.00707 -0.00218 -0.02298
F19 0.00427 -0.00009 0.00600
F20 0.00028 -0.00051 0.00316
F21 0.00037 -0.00171 0.00833
F22 0.00310 0.00430 0.00751
F23 0.00897 -0.00107 0.01515
F24 -0.00065 -0.00276 0.01100
F25 -0.00275 0.00011 0.00733
F26 -0.01089 -0.00448 -0.00409
F27 -0.00091 -0.00443 0.00857
F28 -0.00206 0.00275 0.00668
F29 -0.00694 0.00346 0.00911
F30 0.00276 -0.00183 0.00991
F31 0.00317 0.00047 0.00987
F32 -0.00199 -0.00010 0.00825
F33 0.00446 -0.00858 0.00582
Mg1 -0.00459 -0.00123 -0.02109
Mg2 0.00092 -0.00077 -0.01588
Mg3 0.00107 0.00065 -0.01521
In1 0.00547 -0.00546 0.04835
In2 0.00038 -0.00097 -0.00755
In3 -0.00351 0.00240 -0.00416

Sm3 moved by 0.01500 -0.00002 0.00000
Sm1 0.01438 -0.01191 -0.00115
Sm2 -0.00209 -0.00379 -0.00008
Sm3 -0.21064 0.02131 0.00683
Sc1 0.04597 0.00968 0.00476
Sc2 0.00330 0.00057 -0.02300
Sc3 0.00039 0.00038 -0.00822
F1 -0.01223 0.00567 -0.00326
F2 0.00190 0.00302 0.00201
F3 0.02508 -0.02140 -0.01800
F4 0.00581 0.00348 -0.00493
F5 0.00133 0.00944 -0.00937
F6 -0.00321 0.00582 -0.00330
F7 0.00086 -0.00011 -0.00194
F8 0.03888 -0.01635 0.02017
F9 0.04218 -0.00212 0.03081
F10 0.02109 0.01899 0.00371
F11 0.00196 -0.01284 0.00026
F12 -0.00540 0.00033 -0.00305
F13 0.00037 -0.00102 0.00086
F14 0.00208 -0.00361 0.00001
F15 -0.00150 0.00210 -0.00004
F16 -0.00089 -0.00053 -0.00889
F17 -0.00349 0.00097 -0.00089
F18 -0.00496 0.00715 0.00483
F19 0.00132 -0.00011 -0.00126
F20 -0.00025 -0.00003 0.00380
F21 0.00228 0.00065 -0.00063
F22 0.00485 0.00135 -0.00142
F23 0.00559 -0.00102 0.00652
F24 -0.00656 -0.00282 -0.00116
F25 -0.00077 0.00033 0.00031
F26 0.00042 -0.00967 -0.02239
F27 0.00138 -0.00343 0.00124
F28 0.00024 0.00170 -0.00057
F29 -0.00095 0.00342 -0.00299
F30 -0.00559 -0.00191 -0.00225
F31 -0.00174 0.00052 0.00046
F32 -0.00005 -0.00044 0.00125
F33 0.00138 -0.00767 -0.00130
Mg1 -0.00080 -0.00056 0.00184
Mg2 0.00069 -0.00069 0.00208
Mg3 0.00073 0.00079 0.00125
In1 0.04146 0.00325 -0.00312
In2 -0.00054 -0.00129 0.00913
In3 -0.00427 0.00241 0.02113

Sm3 moved by -0.01500 0.00002 0.00000
Sm1 0.00507 -0.00946 0.00975
Sm2 0.00820 0.00363 0.00990
Sm3 0.21325 -0.00680 0.02117
Sc1 -0.03990 0.00315 -0.01188
Sc2 0.00377 0.00060 -0.02378
Sc3 0.00270 0.00031 -0.01068
F1 0.00192 0.00204 0.00054
F2 -0.00388 0.00317 -0.00067
F3 -0.02552 0.01539 0.00711
F4 -0.00521 -0.00219 0.00701
F5 -0.01243 -0.00077 0.00507
F6 0.00417 0.00043 -0.00117
F7 0.00048 -0.00012 0.00342
F8 -0.04446 0.01199 -0.03834
F9 -0.03180 -0.00019 -0.01587
F10 -0.01323 -0.01279 -0.00087
F11 -0.01811 -0.00892 0.00562
F12 -0.00528 0.00006 -0.00300
F13 -0.00417 0.00009 -0.00005
F14 0.00193 -0.00365 0.00019
F15 -0.00165 0.00215 0.00014
F16 -0.00471 0.00014 0.00098
F17 0.00348 -0.00429 0.00134
F18 0.00215 0.00592 -0.00145
F19 0.00183 -0.00011 -0.00039
F20 -0.00138 0.00004 0.00004
F21 0.00209 0.00141 -0.00027
F22 0.00442 0.00069 -0.00100
F23 0.00593 -0.00114 0.00675
F24 -0.00639 -0.00283 -0.00076
F25 -0.00114 -0.00026 0.00031
F26 -0.01868 0.01479 0.00617
F27 0.00121 -0.00363 0.00157
F28 0.00007 0.00191 -0.00024
F29 -0.00115 0.00342 -0.00263
F30 -0.00104 -0.00173 -0.00027
F31 -0.00139 0.00052 0.00122
F32 -0.00030 0.00014 0.00119
F33 0.01011 -0.00430 -0.00275
Mg1 -0.00123 0.00094 0.00133
Mg2 0.00221 -0.00002 0.00154
Mg3 0.00048 0.00076 0.00045
In1 -0.03085 -0.01176 -0.00391
In2 0.00260 -0.00118 0.00634
In3 -0.00418 0.00245 0.02082

Sm3 moved by 0.00020 0.01500 -0.00001
Sm1 0.00686 0.05721 0.00369
Sm2 0.00236 0.06561 -0.00056
Sm3 0.01358 -0.23943 0.00038
Sc1 0.00225 -0.01671 -0.00295
Sc2 0.00356 0.00089 -0.02308
Sc3 0.00141 -0.00046 -0.00952
F1 -0.00807 -0.00951 0.00000
F2 -0.00072 -0.00219 -0.00058
F3 -0.01414 0.01936 -0.00269
F4 -0.00211 0.01854 -0.00625
F5 -0.00798 0.02111 -0.00853
F6 -0.00022 0.00063 -0.00042
F7 0.00093 0.00040 0.00068
F8 -0.01195 0.00974 -0.01393
F9 0.00655 0.00856 0.00919
F10 0.02219 0.04345 0.01483
F11 -0.00108 0.03241 0.00907
F12 -0.00544 -0.00021 -0.00324
F13 -0.00110 -0.00496 -0.00137
F14 0.00203 -0.00351 0.00011
F15 -0.00158 0.00206 0.00010
F16 -0.00283 0.00113 -0.00360
F17 -0.00068 -0.00569 0.00146
F18 -0.00120 0.00344 -0.00170
F19 0.00156 -0.00006 -0.00081
F20 -0.00072 0.00124 0.00313
F21 0.00232 0.00117 -0.00082
F22 0.00462 0.00071 -0.00116
F23 0.00574 -0.00155 0.00661
F24 -0.00651 -0.00287 -0.00103
F25 -0.00102 -0.00016 0.00053
F26 -0.01509 0.02469 0.00445
F27 0.00128 -0.00348 0.00143
F28 0.00018 0.00186 -0.00044
F29 -0.00103 0.00340 -0.00287
F30 -0.00334 -0.00003 -0.00097
F31 -0.00156 0.00058 0.00084
F32 -0.00007 -0.00019 0.00086
F33 0.00649 -0.00801 -0.00434
Mg1 -0.00068 0.00270 0.00248
Mg2 0.00169 0.00259 0.00211
Mg3 0.00061 0.00070 0.00085
In1 0.00643 -0.02609 -0.00042
In2 0.00070 -0.00187 0.00736
In3 -0.00425 0.00280 0.02112

Sm3 moved by -0.00020 -0.01500 0.00001
Sm1 0.01180 -0.07856 0.00579
Sm2 0.00451 -0.06563 0.00946
Sm3 -0.00817 0.25365 0.02800
Sc1 0.00323 0.02955 -0.00508
Sc2 0.00351 0.00028 -0.02372
Sc3 0.00169 0.00116 -0.00943
F1 -0.00228 0.01730 -0.00271
F2 -0.00133 0.00838 0.00175
F3 0.01290 -0.02470 -0.00745
F4 0.00288 -0.01681 0.00796
F5 -0.00330 -0.01287 0.00457
F6 0.00125 0.00544 -0.00407
F7 0.00038 -0.00064 0.00089
F8 0.01095 -0.01545 -0.00066
F9 -0.00076 -0.01092 0.00246
F10 -0.01639 -0.04351 -0.01336
F11 -0.01458 -0.04718 -0.00289
F12 -0.00524 0.00060 -0.00281
F13 -0.00265 0.00403 0.00233
F14 0.00198 -0.00375 0.00009
F15 -0.00157 0.00220 0.00000
F16 -0.00274 -0.00153 -0.00440
F17 0.00062 0.00250 -0.00098
F18 -0.00163 0.00950 0.00509
F19 0.00158 -0.00016 -0.00084
F20 -0.00093 -0.00124 0.00069
F21 0.00204 0.00087 -0.00006
F22 0.00465 0.00135 -0.00124
F23 0.00578 -0.00061 0.00666
F24 -0.00644 -0.00278 -0.00089
F25 -0.00089 0.00021 0.00007
F26 -0.00327 -0.01948 -0.02089
F27 0.00131 -0.00358 0.00139
F28 0.00012 0.00176 -0.00037
F29 -0.00108 0.00343 -0.00275
F30 -0.00324 -0.00361 -0.00149
F31 -0.00157 0.00046 0.00085
F32 -0.00029 -0.00009 0.00157
F33 0.00505 -0.00381 0.00028
Mg1 -0.00139 -0.00233 0.00062
Mg2 0.00127 -0.00329 0.00156
Mg3 0.00060 0.00085 0.00085
In1 0.00446 0.01758 -0.00584
In2 0.00136 -0.00060 0.00813
In3 -0.00421 0.00206 0.02084

Sm3 moved by 0.00139 0.00008 0.01493
Sm1 0.00287 -0.01118 -0.04516
Sm2 -0.00180 -0.00072 -0.02849
Sm3 -0.02428 -0.00753 -0.26853
Sc1 -0.00449 0.00737 0.03685
Sc2 0.00398 0.00049 0.00238
Sc3 0.00279 0.00052 0.02046
F1 0.00666 0.00314 0.02690
F2 0.00126 0.00291 0.00089
F3 -0.02019 0.00208 0.02339
F4 -0.00413 -0.00564 0.03540
F5 -0.01240 -0.00067 0.03389
F6 0.00164 0.01124 -0.00531
F7 0.00754 -0.00027 -0.01388
F8 0.04848 -0.01200 0.03719
F9 0.05078 -0.00093 0.04654
F10 0.00316 0.01578 0.03447
F11 -0.01593 -0.01496 0.03355
F12 -0.00989 0.00038 -0.01148
F13 -0.00050 -0.00039 -0.00048
F14 0.00375 -0.00431 -0.00691
F15 0.00017 0.00266 -0.00701
F16 0.00015 -0.00050 -0.01643
F17 0.00178 0.00592 -0.00449
F18 -0.00153 0.00132 -0.00204
F19 -0.00151 -0.00014 -0.00906
F20 -0.00500 -0.00046 -0.00987
F21 0.00420 -0.00081 -0.00688
F22 0.00662 0.00279 -0.00791
F23 0.00303 -0.00097 -0.00046
F24 -0.01176 -0.00284 -0.01189
F25 0.00067 0.00130 -0.00587
F26 -0.03199 0.01827 0.03726
F27 0.00354 -0.00234 -0.00595
F28 0.00238 0.00053 -0.00769
F29 0.00446 0.00338 -0.01361
F30 -0.01041 -0.00211 -0.01602
F31 -0.00665 0.00055 -0.00875
F32 0.00144 -0.00145 -0.00476
F33 0.00638 -0.01367 -0.00526
Mg1 -0.00186 -0.00023 0.01447
Mg2 0.00078 -0.00058 0.01361
Mg3 0.00048 0.00098 0.01784
In1 -0.00110 0.00172 0.03127
In2 0.00154 -0.00097 0.03402
In3 -0.00514 0.00234 0.04383

Sm3 moved by -0.00139 -0.00008 -0.01493
Sm1 0.01624 -0.01016 0.05325
Sm2 0.00826 0.00081 0.03868
Sm3 0.02926 0.02019 0.29498
Sc1 0.01004 0.00545 -0.04446
Sc2 0.00309 0.00069 -0.04912
Sc3 0.00030 0.00017 -0.03930
F1 -0.01695 0.00464 -0.02958
F2 -0.00321 0.00327 0.00049
F3 0.01911 -0.00740 -0.03343
F4 0.00580 0.00831 -0.03565
F5 0.00028 0.00824 -0.03645
F6 -0.00066 -0.00498 0.00091
F7 -0.00624 0.00003 0.01535
F8 -0.05292 0.00730 -0.05350
F9 -0.04168 -0.00133 -0.03341
F10 0.00451 -0.00934 -0.03134
F11 -0.00032 -0.00692 -0.02755
F12 -0.00081 0.00001 0.00540
F13 -0.00335 -0.00054 0.00124
F14 0.00027 -0.00294 0.00709
F15 -0.00331 0.00158 0.00710
F16 -0.00568 0.00010 0.00852
F17 -0.00180 -0.00927 0.00489
F18 -0.00125 0.01173 0.00534
F19 0.00465 -0.00008 0.00740
F20 0.00334 0.00048 0.01371
F21 0.00017 0.00287 0.00597
F22 0.00266 -0.00075 0.00549
F23 0.00849 -0.00119 0.01374
F24 -0.00120 -0.00281 0.00996
F25 -0.00258 -0.00122 0.00648
F26 0.01250 -0.01222 -0.05263
F27 -0.00095 -0.00471 0.00876
F28 -0.00207 0.00307 0.00687
F29 -0.00656 0.00346 0.00798
F30 0.00381 -0.00153 0.01348
F31 0.00351 0.00049 0.01042
F32 -0.00179 0.00114 0.00719
F33 0.00513 0.00168 0.00127
Mg1 -0.00019 0.00061 -0.01125
Mg2 0.00215 -0.00013 -0.01002
Mg3 0.00074 0.00057 -0.01611
In1 0.01200 -0.01038 -0.03773
In2 0.00052 -0.00151 -0.01856
In3 -0.00332 0.00252 -0.00186

Sc1 moved by 0.01500 -0.00002 0.00000
Sm1 -0.00562 -0.00901 0.00594
Sm2 0.00509 0.00046 0.00311
Sm3 0.04494 0.00590 0.00229
Sc1 -0.25874 -0.00833 -0.01457
Sc2 0.00336 0.00059 -0.02465
Sc3 0.05893 0.00004 -0.01703
F1 -0.00236 0.00372 -0.00006
F2 -0.00816 0.00347 -0.00324
F3 -0.00330 -0.00276 -0.00658
F4 -0.00078 0.00046 0.00243
F5 0.01275 0.00238 -0.00145
F6 0.02221 0.01029 -0.00755
F7 0.04840 -0.00106 -0.02766
F8 -0.00044 -0.00211 -0.00777
F9 0.03254 -0.00123 0.04374
F10 0.00193 0.00443 0.00647
F11 -0.01293 -0.01179 0.00603
F12 -0.00511 0.00019 -0.00262
F13 -0.00165 -0.00045 0.00114
F14 0.00201 -0.00368 0.00049
F15 -0.00157 0.00219 0.00044
F16 -0.00290 -0.00020 -0.00363
F17 -0.00022 -0.00143 0.00062
F18 -0.00142 0.00615 0.00189
F19 0.00155 -0.00010 -0.00069
F20 -0.00067 0.00003 0.00229
F21 0.00208 0.00106 -0.00012
F22 0.00453 0.00101 -0.00087
F23 0.00788 -0.00104 0.00769
F24 -0.00626 -0.00281 -0.00013
F25 -0.00602 -0.00238 0.00236
F26 0.02085 0.01791 -0.02373
F27 -0.00052 -0.00314 0.00019
F28 -0.00170 0.00128 -0.00187
F29 -0.00110 0.00340 -0.00246
F30 0.02434 -0.00101 0.03597
F31 -0.00265 0.00059 0.00303
F32 -0.00463 0.00260 0.00342
F33 0.02705 -0.01337 -0.00760
Mg1 -0.00113 0.00020 0.00077
Mg2 0.00538 0.00037 -0.00135
Mg3 -0.00055 0.00074 0.00091
In1 0.00519 -0.00463 -0.00298
In2 0.00114 -0.00124 0.00671
In3 -0.00176 0.00236 0.02070

Sc1 moved by -0.01500 0.00002 0.00000
Sm1 0.02430 -0.01242 0.00285
Sm2 0.00140 -0.00048 0.00663
Sm3 -0.04090 0.00797 0.02490
Sc1 0.26526 0.02085 0.00524
Sc2 0.00372 0.00058 -0.02209
Sc3 -0.05602 0.00067 -0.00139
F1 -0.00796 0.00408 -0.00268
F2 0.00614 0.00271 0.00458
F3 0.00123 -0.00184 -0.00282
F4 0.00129 0.00071 0.00000
F5 -0.02173 0.00533 -0.00456
F6 -0.02109 -0.00434 0.00309
F7 -0.05161 0.00089 0.03374
F8 -0.00089 -0.00324 -0.00701
F9 -0.02821 -0.00100 -0.03527
F10 0.00568 0.00196 -0.00366
F11 -0.00326 -0.00964 -0.00015
F12 -0.00558 0.00021 -0.00346
F13 -0.00215 -0.00049 -0.00031
F14 0.00201 -0.00358 -0.00030
F15 -0.00157 0.00207 -0.00035
F16 -0.00268 -0.00019 -0.00432
F17 0.00017 -0.00188 -0.00017
F18 -0.00140 0.00689 0.00148
F19 0.00159 -0.00011 -0.00097
F20 -0.00098 -0.00002 0.00154
F21 0.00229 0.00100 -0.00079
F22 0.00475 0.00104 -0.00155
F23 0.00369 -0.00111 0.00567
F24 -0.00669 -0.00284 -0.00181
F25 0.00412 0.00251 -0.00180
F26 -0.03688 -0.01188 0.00451
F27 0.00311 -0.00392 0.00261
F28 0.00201 0.00233 0.00105
F29 -0.00100 0.00344 -0.00316
F30 -0.02907 -0.00258 -0.03504
F31 -0.00048 0.00045 -0.00138
F32 0.00428 -0.00296 -0.00102
F33 -0.01537 0.00162 0.00357
Mg1 -0.00092 0.00018 0.00241
Mg2 -0.00218 -0.00111 0.00478
Mg3 0.00177 0.00081 0.00082
In1 0.00566 -0.00393 -0.00350
In2 0.00091 -0.00123 0.00880
In3 -0.00676 0.00250 0.02128

Sc1 moved by 0.00020 0.01500 -0.00001
Sm1 0.00962 0.07120 0.00527
Sm2 0.00263 0.00242 0.00409
Sm3 0.00585 -0.01627 0.01445
Sc1 -0.01579 -0.20007 0.00557
Sc2 0.00354 0.00073 -0.02360
Sc3 0.00269 -0.00744 -0.01007
F1 -0.00501 -0.00020 -0.00020
F2 -0.00063 -0.01046 0.00135
F3 -0.00197 -0.00131 -0.00496
F4 0.00050 0.00122 0.00070
F5 -0.01088 0.02306 -0.00735
F6 0.01116 0.02344 -0.00556
F7 -0.00195 0.01506 0.00282
F8 -0.00060 -0.00154 -0.00655
F9 0.00325 0.01199 0.00589
F10 0.00471 0.00075 -0.00165
F11 -0.00860 -0.01398 0.00568
F12 -0.00530 0.00018 -0.00295
F13 -0.00173 -0.00062 0.00048
F14 0.00197 -0.00360 0.00021
F15 -0.00156 0.00214 0.00005
F16 -0.00286 -0.00017 -0.00383
F17 0.00004 -0.00171 0.00031
F18 -0.00148 0.00639 0.00174
F19 0.00159 -0.00001 -0.00077
F20 -0.00079 0.00003 0.00198
F21 0.00216 0.00103 -0.00039
F22 0.00462 0.00100 -0.00116
F23 0.00581 -0.00933 0.00695
F24 -0.00644 -0.00313 -0.00089
F25 -0.00282 -0.00088 0.00336
F26 0.01018 0.03535 -0.02107
F27 0.00105 -0.00307 0.00208
F28 0.00023 0.00227 -0.00104
F29 -0.00111 0.00322 -0.00267
F30 -0.00218 0.00847 -0.00005
F31 -0.00150 0.00153 0.00100
F32 0.00183 -0.00082 -0.00169
F33 -0.00237 0.01999 0.00374
Mg1 -0.00100 0.00025 0.00146
Mg2 0.00071 0.04169 0.00162
Mg3 0.00058 0.00004 0.00077
In1 0.00510 -0.00475 -0.00339
In2 0.00104 -0.00131 0.00755
In3 -0.00430 0.00723 0.02073

Sc1 moved by -0.00020 -0.01500 0.00001
Sm1 0.00996 -0.09263 0.00260
Sm2 0.00380 -0.00243 0.00550
Sm3 -0.00172 0.03011 0.01325
Sc1 0.02084 0.21279 -0.01101
Sc2 0.00352 0.00044 -0.02318
Sc3 0.00040 0.00813 -0.00937
F1 -0.00523 0.00801 -0.00235
F2 -0.00131 0.01665 -0.00004
F3 -0.00010 -0.00332 -0.00445
F4 0.00001 -0.00002 0.00173
F5 0.00106 -0.01525 0.00178
F6 -0.01162 -0.02343 0.00120
F7 0.00346 -0.01536 -0.00136
F8 -0.00075 -0.00380 -0.00824
F9 0.00351 -0.01423 0.00683
F10 0.00286 0.00554 0.00450
F11 -0.00763 -0.00734 0.00026
F12 -0.00538 0.00022 -0.00310
F13 -0.00205 -0.00032 0.00038
F14 0.00204 -0.00366 0.00000
F15 -0.00159 0.00212 0.00007
F16 -0.00272 -0.00022 -0.00411
F17 -0.00010 -0.00159 0.00016
F18 -0.00135 0.00664 0.00165
F19 0.00156 -0.00021 -0.00086
F20 -0.00085 -0.00001 0.00187
F21 0.00220 0.00102 -0.00050
F22 0.00465 0.00105 -0.00125
F23 0.00560 0.00717 0.00608
F24 -0.00651 -0.00252 -0.00104
F25 0.00095 0.00079 -0.00282
F26 -0.02635 -0.02962 0.00223
F27 0.00152 -0.00408 0.00077
F28 0.00005 0.00143 0.00026
F29 -0.00098 0.00361 -0.00298
F30 -0.00507 -0.01214 -0.00329
F31 -0.00157 -0.00049 0.00078
F32 -0.00214 0.00067 0.00406
F33 0.01288 -0.02564 -0.00735
Mg1 -0.00105 0.00013 0.00169
Mg2 0.00183 -0.04238 0.00259
Mg3 0.00062 0.00151 0.00089
In1 0.00576 -0.00382 -0.00312
In2 0.00101 -0.00116 0.00790
In3 -0.00406 -0.00237 0.02141

Sc1 moved by 0.00139 0.00008 0.01493
Sm1 0.00858 -0.01264 -0.03715
Sm2 0.00350 0.00089 0.02613
Sm3 0.01425 0.00769 0.05257
Sc1 -0.03126 0.01167 -0.37196
Sc2 0.00421 0.00060 0.00309
Sc3 0.01780 0.00046 0.03887
F1 -0.00474 0.00646 -0.00157
F2 0.00810 0.00236 0.02235
F3 0.00075 -0.00622 -0.01535
F4 0.00243 0.00232 -0.00713
F5 -0.01289 0.00199 0.02400
F6 -0.00484 0.00481 0.03091
F7 -0.05177 0.00049 0.05851
F8 -0.00684 -0.00178 -0.02153
F9 0.04675 -0.00132 0.08896
F10 0.00391 -0.00300 -0.00103
F11 -0.00830 -0.00313 0.00059
F12 -0.01030 0.00024 -0.01243
F13 -0.00561 -0.00022 -0.00845
F14 0.00389 -0.00354 -0.00744
F15 0.00029 0.00188 -0.00751
F16 0.00148 -0.00023 -0.01475
F17 0.00198 -0.00094 -0.00716
F18 0.00053 0.00593 -0.00594
F19 -0.00169 -0.00014 -0.00953
F20 -0.00529 -0.00003 -0.00867
F21 0.00442 0.00018 -0.00766
F22 0.00681 0.00171 -0.00850
F23 0.00764 -0.00030 0.01101
F24 -0.01169 -0.00283 -0.01123
F25 -0.00147 0.00999 0.00106
F26 -0.02978 -0.00759 0.02988
F27 0.00303 0.00189 -0.00758
F28 0.00176 -0.00381 -0.00944
F29 0.00416 0.00337 -0.01245
F30 0.04888 -0.00078 0.08147
F31 -0.00831 0.00063 -0.01246
F32 -0.00057 -0.00971 0.00179
F33 0.00008 -0.00632 0.03105
Mg1 -0.00139 0.00046 0.01838
Mg2 -0.00034 0.00026 -0.02690
Mg3 0.00102 0.00103 0.02089
In1 0.00487 -0.00396 0.02517
In2 0.00153 -0.00118 0.03329
In3 -0.00554 0.00239 0.03384

Sc1 moved by -0.00139 -0.00008 -0.01493
Sm1 0.01041 -0.00871 0.04630
Sm2 0.00295 -0.00093 -0.01633
Sm3 -0.01035 0.00615 -0.02510
Sc1 0.03770 0.00041 0.36432
Sc2 0.00285 0.00058 -0.04985
Sc3 -0.01450 0.00024 -0.05768
F1 -0.00563 0.00130 -0.00125
F2 -0.01014 0.00383 -0.02100
F3 -0.00279 0.00165 0.00599
F4 -0.00191 -0.00115 0.00954
F5 0.00265 0.00656 -0.02921
F6 0.00599 0.00169 -0.03542
F7 0.04991 -0.00070 -0.05535
F8 0.00548 -0.00357 0.00682
F9 -0.04634 -0.00092 -0.08380
F10 0.00372 0.00940 0.00375
F11 -0.00786 -0.01834 0.00521
F12 -0.00038 0.00015 0.00637
F13 0.00180 -0.00072 0.00927
F14 0.00013 -0.00371 0.00762
F15 -0.00343 0.00236 0.00760
F16 -0.00706 -0.00016 0.00681
F17 -0.00203 -0.00237 0.00760
F18 -0.00335 0.00711 0.00931
F19 0.00483 -0.00008 0.00786
F20 0.00365 0.00004 0.01250
F21 -0.00005 0.00188 0.00676
F22 0.00247 0.00034 0.00607
F23 0.00393 -0.00185 0.00237
F24 -0.00126 -0.00282 0.00931
F25 -0.00047 -0.00987 -0.00040
F26 0.01352 0.01315 -0.04812
F27 -0.00047 -0.00891 0.01037
F28 -0.00149 0.00738 0.00861
F29 -0.00626 0.00347 0.00683
F30 -0.04975 -0.00276 -0.07777
F31 0.00524 0.00041 0.01414
F32 0.00019 0.00937 0.00069
F33 0.01157 -0.00594 -0.03516
Mg1 -0.00065 -0.00009 -0.01520
Mg2 0.00335 -0.00096 0.03017
Mg3 0.00021 0.00052 -0.01913
In1 0.00596 -0.00461 -0.03169
In2 0.00053 -0.00129 -0.01779
In3 -0.00290 0.00247 0.00805

Sc2 moved by 0.01500 -0.00002 0.00000
Sm1 0.00979 -0.01066 0.00497
Sm2 -0.00010 0.00006 0.00775
Sm3 0.00178 0.00696 0.01421
Sc1 0.00263 0.00643 -0.00311
Sc2 -0.28245 0.00647 -0.07170
Sc3 0.00287 0.00031 -0.00908
F1 -0.00527 0.00387 -0.00169
F2 -0.00130 0.00311 0.00010
F3 -0.00060 -0.00254 -0.00538
F4 0.00097 0.00072 0.00097
F5 -0.00541 0.00445 -0.00259
F6 0.00070 0.00294 -0.00223
F7 0.00106 -0.00014 0.00035
F8 -0.00102 -0.00248 -0.00727
F9 0.00294 -0.00112 0.00563
F10 0.00395 0.00314 0.00133
F11 -0.00796 -0.01063 0.00264
F12 0.07962 -0.00377 0.06684
F13 0.00068 -0.00066 0.00487
F14 0.02299 0.00035 -0.00529
F15 0.01848 -0.00236 -0.00523
F16 -0.00717 0.00004 0.00262
F17 -0.00207 0.00161 -0.00392
F18 -0.00332 0.00243 -0.00274
F19 -0.00485 0.00034 -0.00416
F20 0.00293 0.00012 0.00203
F21 0.02174 0.00075 -0.00681
F22 0.01970 -0.00161 -0.00535
F23 0.00684 -0.00116 0.01098
F24 0.02523 -0.00251 0.02724
F25 -0.00056 0.00215 -0.00254
F26 -0.00877 0.00228 -0.00889
F27 -0.00408 -0.00414 0.00250
F28 -0.00494 0.00309 0.00095
F29 0.03559 0.00322 -0.03805
F30 -0.00363 -0.00181 -0.00144
F31 0.00055 0.00043 0.00225
F32 0.00020 -0.00252 -0.00181
F33 0.00596 -0.00579 -0.00204
Mg1 0.04063 0.00119 -0.00178
Mg2 -0.00054 -0.00041 0.00270
Mg3 0.00488 0.00102 -0.00309
In1 0.00882 -0.00430 -0.00357
In2 -0.01849 -0.00107 0.01376
In3 0.04096 0.00221 0.02510

Sc2 moved by -0.01500 0.00002 0.00000
Sm1 0.00929 -0.01073 0.00368
Sm2 0.00656 -0.00008 0.00197
Sm3 0.00224 0.00690 0.01328
Sc1 0.00299 0.00640 -0.00450
Sc2 0.28633 -0.00535 0.02400
Sc3 0.00029 0.00038 -0.00979
F1 -0.00505 0.00392 -0.00103
F2 -0.00070 0.00308 0.00120
F3 -0.00147 -0.00206 -0.00400
F4 -0.00046 0.00047 0.00146
F5 -0.00548 0.00446 -0.00221
F6 0.00033 0.00326 -0.00222
F7 0.00028 -0.00009 0.00115
F8 -0.00031 -0.00287 -0.00749
F9 0.00320 -0.00110 0.00618
F10 0.00366 0.00323 0.00149
F11 -0.00826 -0.01079 0.00326
F12 -0.08434 0.00389 -0.06678
F13 -0.00450 -0.00028 -0.00405
F14 -0.01903 -0.00746 0.00550
F15 -0.02171 0.00655 0.00535
F16 0.00157 -0.00043 -0.01054
F17 0.00202 -0.00489 0.00436
F18 0.00050 0.01058 0.00610
F19 0.00796 -0.00055 0.00250
F20 -0.00453 -0.00010 0.00190
F21 -0.01875 0.00238 0.00713
F22 -0.01155 0.00286 0.00402
F23 0.00467 -0.00100 0.00227
F24 -0.04103 -0.00318 -0.03292
F25 -0.00135 -0.00209 0.00315
F26 -0.00892 0.00224 -0.00846
F27 0.00669 -0.00291 0.00034
F28 0.00525 0.00051 -0.00175
F29 -0.03517 0.00360 0.02870
F30 -0.00299 -0.00183 -0.00108
F31 -0.00374 0.00061 -0.00066
F32 -0.00055 0.00222 0.00425
F33 0.00559 -0.00615 -0.00200
Mg1 -0.04255 -0.00081 0.00543
Mg2 0.00347 -0.00030 0.00093
Mg3 -0.00391 0.00054 0.00494
In1 0.00201 -0.00426 -0.00296
In2 0.02095 -0.00138 0.00149
In3 -0.04950 0.00264 0.01642

Sc2 moved by 0.00020 0.01500 -0.00001
Sm1 0.00954 -0.01078 0.00439
Sm2 0.00350 -0.00214 0.00499
Sm3 0.00199 0.00723 0.01365
Sc1 0.00281 0.00656 -0.00381
Sc2 0.00617 -0.18693 -0.02640
Sc3 0.00141 0.00480 -0.00971
F1 -0.00521 0.00399 -0.00139
F2 -0.00102 0.00319 0.00061
F3 -0.00090 -0.00252 -0.00500
F4 0.00022 0.00033 0.00165
F5 -0.00545 0.00444 -0.00239
F6 0.00049 0.00312 -0.00219
F7 0.00066 -0.00022 0.00079
F8 -0.00065 -0.00291 -0.00734
F9 0.00307 -0.00114 0.00590
F10 0.00377 0.00321 0.00133
F11 -0.00809 -0.01063 0.00293
F12 -0.00863 0.01293 -0.00577
F13 -0.00212 0.00344 -0.00060
F14 0.01078 0.00867 -0.00580
F15 -0.00822 0.01413 0.00751
F16 -0.00259 -0.00546 -0.00440
F17 -0.00079 -0.00138 0.00205
F18 -0.00083 0.00666 -0.00001
F19 0.00145 -0.01284 -0.00066
F20 -0.00074 -0.00830 0.00217
F21 -0.00585 0.02794 0.00478
F22 0.00849 0.02397 -0.00402
F23 0.00576 -0.00050 0.00663
F24 -0.00428 0.00576 0.00139
F25 -0.00096 0.00043 0.00084
F26 -0.00884 0.00225 -0.00869
F27 -0.00012 -0.00382 0.00407
F28 0.00161 0.00137 -0.00290
F29 -0.00086 0.01873 -0.00326
F30 -0.00328 -0.00215 -0.00123
F31 -0.00143 -0.00626 0.00122
F32 -0.00022 0.00006 0.00055
F33 0.00580 -0.00597 -0.00209
Mg1 -0.00133 -0.02159 0.00245
Mg2 0.00145 -0.00098 0.00190
Mg3 0.00043 0.03691 0.00030
In1 0.00518 -0.00022 -0.00318
In2 0.00155 0.09074 0.00748
In3 -0.00378 -0.00412 0.02128

Sc2 moved by -0.00020 -0.01500 0.00001
Sm1 0.00954 -0.01060 0.00429
Sm2 0.00297 0.00213 0.00469
Sm3 0.00203 0.00662 0.01388
Sc1 0.00281 0.00627 -0.00380
Sc2 0.00226 0.18816 -0.02144
Sc3 0.00157 -0.00410 -0.00934
F1 -0.00511 0.00380 -0.00133
F2 -0.00099 0.00300 0.00068
F3 -0.00117 -0.00207 -0.00439
F4 0.00029 0.00083 0.00075
F5 -0.00543 0.00448 -0.00242
F6 0.00053 0.00309 -0.00227
F7 0.00067 -0.00002 0.00074
F8 -0.00069 -0.00244 -0.00744
F9 0.00306 -0.00108 0.00590
F10 0.00384 0.00317 0.00148
F11 -0.00813 -0.01080 0.00297
F12 -0.00313 -0.01242 -0.00116
F13 -0.00168 -0.00438 0.00147
F14 -0.00568 -0.01078 0.00525
F15 0.00592 -0.01538 -0.00838
F16 -0.00296 0.00507 -0.00360
F17 0.00073 -0.00199 -0.00157
F18 -0.00200 0.00645 0.00342
F19 0.00168 0.01263 -0.00098
F20 -0.00099 0.00831 0.00146
F21 0.00896 -0.02454 -0.00459
F22 -0.00027 -0.02314 0.00266
F23 0.00573 -0.00166 0.00655
F24 -0.00786 -0.01136 -0.00248
F25 -0.00095 -0.00030 -0.00025
F26 -0.00885 0.00227 -0.00867
F27 0.00269 -0.00307 -0.00120
F28 -0.00134 0.00208 0.00214
F29 -0.00137 -0.01189 -0.00224
F30 -0.00332 -0.00149 -0.00128
F31 -0.00160 0.00731 0.00067
F32 -0.00013 -0.00043 0.00187
F33 0.00575 -0.00598 -0.00197
Mg1 -0.00083 0.02195 0.00053
Mg2 0.00150 0.00027 0.00177
Mg3 0.00114 -0.03538 0.00088
In1 0.00571 -0.00835 -0.00316
In2 -0.00017 -0.09321 0.00883
In3 -0.00478 0.00899 0.02109

Sc2 moved by 0.00139 0.00008 0.01493
Sm1 0.01061 -0.00991 0.03207
Sm2 0.00557 -0.00102 0.03762
Sm3 0.00238 0.00727 0.03946
Sc1 0.00153 0.00624 0.02283
Sc2 -0.07218 -0.00180 -0.36730
Sc3 0.00039 0.00041 0.00637
F1 -0.01116 0.00396 -0.01343
F2 -0.00536 0.00320 -0.00933
F3 0.00138 -0.00403 -0.01213
F4 0.00230 0.00214 -0.00561
F5 -0.00280 0.00421 -0.01014
F6 0.00249 0.00300 -0.00955
F7 0.00681 -0.00020 -0.00973
F8 -0.00497 -0.00232 -0.01570
F9 -0.00273 -0.00111 -0.00472
F10 0.00607 0.00236 -0.00678
F11 -0.00505 -0.01023 -0.00580
F12 0.07710 -0.00333 0.08127
F13 -0.00533 -0.00079 -0.01315
F14 -0.00513 -0.00656 0.03182
F15 -0.00883 0.00558 0.03233
F16 -0.00178 -0.00027 -0.00549
F17 0.00162 0.00250 -0.00926
F18 -0.00023 0.00150 -0.00762
F19 0.00950 -0.00036 0.01839
F20 0.00077 0.00066 0.00677
F21 -0.01180 -0.00167 0.03089
F22 -0.00647 0.00660 0.02937
F23 0.00287 -0.00099 -0.00385
F24 0.04936 -0.00215 0.06740
F25 0.00038 0.00385 -0.00766
F26 -0.00550 0.00257 -0.01681
F27 0.00180 0.00702 0.00097
F28 0.00070 -0.00849 -0.00099
F29 -0.04671 0.00346 0.06937
F30 -0.00895 -0.00186 -0.01169
F31 -0.00152 0.00089 0.00297
F32 0.00108 -0.00429 -0.00686
F33 0.00768 -0.00612 -0.00937
Mg1 0.00307 0.00212 0.02296
Mg2 0.00189 -0.00002 0.02022
Mg3 -0.00120 0.00115 -0.02393
In1 0.00445 -0.00404 0.01173
In2 0.00713 -0.00163 -0.04084
In3 -0.00119 0.00251 0.06291

Sc2 moved by -0.00139 -0.00008 -0.01493
Sm1 0.00847 -0.01147 -0.02347
Sm2 0.00094 0.00099 -0.02788
Sm3 0.00164 0.00658 -0.01204
Sc1 0.00410 0.00658 -0.03049
Sc2 0.07605 0.00335 0.32379
Sc3 0.00272 0.00028 -0.02520
F1 0.00085 0.00384 0.01073
F2 0.00337 0.00299 0.01065
F3 -0.00346 -0.00058 0.00277
F4 -0.00180 -0.00094 0.00806
F5 -0.00808 0.00470 0.00535
F6 -0.00147 0.00320 0.00512
F7 -0.00548 -0.00004 0.01124
F8 0.00365 -0.00303 0.00098
F9 0.00888 -0.00111 0.01654
F10 0.00153 0.00399 0.00960
F11 -0.01117 -0.01119 0.01173
F12 -0.08156 0.00347 -0.08359
F13 0.00160 -0.00017 0.01392
F14 0.00916 -0.00084 -0.03162
F15 0.00571 -0.00117 -0.03222
F16 -0.00386 -0.00013 -0.00231
F17 -0.00170 -0.00575 0.00973
F18 -0.00263 0.01148 0.01101
F19 -0.00641 0.00015 -0.02014
F20 -0.00232 -0.00064 -0.00277
F21 0.01524 0.00452 -0.03116
F22 0.01479 -0.00536 -0.03097
F23 0.00862 -0.00117 0.01714
F24 -0.06752 -0.00357 -0.07376
F25 -0.00227 -0.00381 0.00828
F26 -0.01220 0.00196 -0.00052
F27 0.00081 -0.01412 0.00178
F28 -0.00038 0.01214 0.00012
F29 0.04868 0.00337 -0.07869
F30 0.00234 -0.00178 0.00917
F31 -0.00166 0.00014 -0.00140
F32 -0.00142 0.00403 0.00931
F33 0.00386 -0.00581 0.00535
Mg1 -0.00510 -0.00173 -0.01991
Mg2 0.00103 -0.00069 -0.01665
Mg3 0.00232 0.00040 0.02602
In1 0.00644 -0.00453 -0.01839
In2 -0.00498 -0.00088 0.05596
In3 -0.00733 0.00235 -0.02115

Sc3 moved by 0.01500 -0.00002 0.00000
Sm1 0.01033 -0.01063 0.00501
Sm2 0.00316 0.00001 0.00566
Sm3 0.00086 0.00680 0.01510
Sc1 0.06016 0.00682 0.00682
Sc2 0.00481 0.00048 -0.02469
Sc3 -0.28450 0.00185 -0.04385
F1 -0.00533 0.00395 -0.00154
F2 0.00081 0.00307 0.00197
F3 -0.00087 -0.00237 -0.00497
F4 0.00039 0.00062 0.00084
F5 -0.00561 0.00350 -0.00523
F6 -0.00364 0.00427 -0.00059
F7 0.02591 -0.00037 -0.03126
F8 -0.00091 -0.00266 -0.00780
F9 0.00016 -0.00109 0.00500
F10 0.00393 0.00294 0.00100
F11 -0.00792 -0.01050 0.00276
F12 -0.00559 0.00020 -0.00294
F13 -0.00202 -0.00046 0.00012
F14 0.00043 -0.00023 -0.00448
F15 -0.00309 -0.00159 -0.00446
F16 -0.00261 -0.00020 -0.00418
F17 0.00003 -0.00170 0.00000
F18 -0.00137 0.00659 0.00146
F19 0.00494 -0.00011 0.00288
F20 -0.00128 -0.00002 0.00102
F21 0.00275 0.00136 -0.00065
F22 0.00515 0.00068 -0.00145
F23 0.00039 -0.00093 0.00417
F24 -0.00166 -0.00303 0.00095
F25 0.01943 -0.00326 -0.00447
F26 -0.00938 0.00266 -0.01067
F27 0.01929 -0.00243 -0.00669
F28 0.01880 0.00108 -0.00773
F29 -0.00774 0.00374 0.00271
F30 0.02746 -0.00216 0.01769
F31 0.08286 -0.00216 0.06428
F32 0.02121 0.00273 -0.00371
F33 0.00098 -0.00669 -0.00079
Mg1 -0.00111 0.00018 0.00187
Mg2 0.00541 0.00003 -0.00246
Mg3 0.04192 0.00120 -0.00395
In1 0.00557 -0.00426 -0.00222
In2 -0.00260 -0.00111 0.01237
In3 -0.01991 0.00320 0.02715

Sc3 moved by -0.01500 0.00002 0.00000
Sm1 0.00878 -0.01075 0.00365
Sm2 0.00331 -0.00003 0.00405
Sm3 0.00317 0.00705 0.01239
Sc1 -0.05480 0.00599 -0.01487
Sc2 0.00223 0.00069 -0.02210
Sc3 0.28548 -0.00105 0.02345
F1 -0.00498 0.00384 -0.00117
F2 -0.00285 0.00312 -0.00075
F3 -0.00120 -0.00223 -0.00442
F4 0.00012 0.00056 0.00158
F5 -0.00527 0.00542 0.00044
F6 0.00468 0.00195 -0.00384
F7 -0.02279 0.00010 0.02955
F8 -0.00042 -0.00269 -0.00697
F9 0.00597 -0.00113 0.00679
F10 0.00368 0.00343 0.00182
F11 -0.00830 -0.01093 0.00315
F12 -0.00509 0.00019 -0.00312
F13 -0.00177 -0.00048 0.00072
F14 0.00359 -0.00701 0.00465
F15 -0.00004 0.00582 0.00454
F16 -0.00297 -0.00019 -0.00377
F17 -0.00008 -0.00160 0.00045
F18 -0.00145 0.00644 0.00192
F19 -0.00181 -0.00011 -0.00454
F20 -0.00036 0.00003 0.00281
F21 0.00162 0.00070 -0.00025
F22 0.00413 0.00136 -0.00097
F23 0.01110 -0.00122 0.00908
F24 -0.01126 -0.00262 -0.00279
F25 -0.02142 0.00324 0.00511
F26 -0.00831 0.00187 -0.00667
F27 -0.01789 -0.00558 0.01073
F28 -0.01978 0.00355 0.00813
F29 0.00562 0.00310 -0.00832
F30 -0.03770 -0.00150 -0.02398
F31 -0.07947 0.00300 -0.05658
F32 -0.02162 -0.00288 0.00617
F33 0.01060 -0.00528 -0.00322
Mg1 -0.00093 0.00019 0.00130
Mg2 -0.00272 -0.00072 0.00624
Mg3 -0.04058 0.00035 0.00615
In1 0.00527 -0.00431 -0.00427
In2 0.00463 -0.00136 0.00314
In3 0.01191 0.00166 0.01460

Sc3 moved by 0.00020 0.01500 -0.00001
Sm1 0.00928 -0.00707 0.00400
Sm2 0.00320 0.00011 0.00482
Sm3 0.00204 0.00611 0.01395
Sc1 0.00318 -0.00136 -0.00329
Sc2 0.00356 0.00503 -0.02328
Sc3 -0.00013 -0.18343 -0.00924
F1 -0.00511 0.00378 -0.00122
F2 -0.00076 -0.00337 0.00174
F3 -0.00105 -0.00228 -0.00472
F4 0.00027 0.00063 0.00117
F5 -0.00546 0.00463 -0.00353
F6 0.00180 0.00280 -0.00474
F7 0.00042 0.01463 0.00093
F8 -0.00068 -0.00264 -0.00739
F9 0.00302 -0.00045 0.00582
F10 0.00382 0.00304 0.00131
F11 -0.00807 -0.01078 0.00305
F12 -0.00537 -0.00022 -0.00306
F13 -0.00189 -0.00053 0.00043
F14 0.00117 -0.00318 0.00187
F15 -0.00079 0.00263 -0.00173
F16 -0.00279 -0.00012 -0.00399
F17 -0.00001 -0.00166 0.00020
F18 -0.00142 0.00651 0.00171
F19 0.00153 0.00359 -0.00105
F20 -0.00083 0.00020 0.00190
F21 0.00207 0.00077 -0.00013
F22 0.00478 0.00076 -0.00154
F23 0.00571 -0.01336 0.00679
F24 -0.00660 -0.01093 -0.00125
F25 -0.00745 0.00586 0.00589
F26 -0.00895 0.00275 -0.00790
F27 0.00845 0.02288 -0.00436
F28 -0.00764 0.02909 0.00509
F29 -0.00108 -0.00239 -0.00285
F30 -0.00166 0.00831 0.00003
F31 -0.00376 0.01427 -0.00088
F32 0.00922 0.01171 -0.00415
F33 0.00446 -0.00604 0.00067
Mg1 -0.00102 0.00052 0.00157
Mg2 0.00156 0.03447 0.00104
Mg3 0.00069 -0.02160 0.00098
In1 0.00541 -0.00436 -0.00321
In2 0.00108 -0.00376 0.00781
In3 -0.00420 0.09444 0.02077

Sc3 moved by -0.00020 -0.01500 0.00001
Sm1 0.00972 -0.01432 0.00451
Sm2 0.00326 -0.00013 0.00490
Sm3 0.00200 0.00774 0.01361
Sc1 0.00231 0.01419 -0.00384
Sc2 0.00358 -0.00386 -0.02331
Sc3 0.00492 0.18388 -0.01084
F1 -0.00520 0.00402 -0.00147
F2 -0.00117 0.00956 -0.00023
F3 -0.00101 -0.00232 -0.00468
F4 0.00024 0.00056 0.00124
F5 -0.00540 0.00420 -0.00131
F6 -0.00081 0.00326 0.00034
F7 0.00085 -0.01486 0.00070
F8 -0.00066 -0.00271 -0.00739
F9 0.00307 -0.00177 0.00589
F10 0.00379 0.00331 0.00150
F11 -0.00815 -0.01063 0.00286
F12 -0.00533 0.00062 -0.00303
F13 -0.00191 -0.00041 0.00040
F14 0.00284 -0.00413 -0.00163
F15 -0.00235 0.00169 0.00187
F16 -0.00279 -0.00027 -0.00395
F17 -0.00004 -0.00165 0.00025
F18 -0.00140 0.00652 0.00166
F19 0.00161 -0.00381 -0.00057
F20 -0.00082 -0.00019 0.00194
F21 0.00230 0.00126 -0.00078
F22 0.00450 0.00131 -0.00090
F23 0.00583 0.01120 0.00651
F24 -0.00642 0.00527 -0.00087
F25 0.00629 -0.01087 -0.00619
F26 -0.00871 0.00185 -0.00950
F27 -0.00710 -0.03125 0.00836
F28 0.00672 -0.02415 -0.00481
F29 -0.00100 0.00923 -0.00285
F30 -0.00418 -0.01192 -0.00187
F31 -0.00042 -0.01315 0.00177
F32 -0.00851 -0.00684 0.00583
F33 0.00705 -0.00575 -0.00465
Mg1 -0.00103 -0.00015 0.00163
Mg2 0.00168 -0.03519 0.00203
Mg3 0.00042 0.02315 0.00056
In1 0.00543 -0.00421 -0.00327
In2 0.00098 0.00129 0.00764
In3 -0.00498 -0.08956 0.02196

Sc3 moved by 0.00139 0.00008 0.01493
Sm1 0.00899 -0.00998 0.02130
Sm2 0.00367 -0.00036 0.03125
Sm3 0.00313 0.00687 0.04359
Sc1 0.00040 0.00621 0.04608
Sc2 0.00402 0.00042 -0.00785
Sc3 -0.06026 0.00064 -0.34303
F1 -0.00990 0.00420 -0.01121
F2 -0.00177 0.00394 0.00262
F3 0.00158 -0.00343 -0.01268
F4 0.00265 0.00073 -0.00695
F5 -0.00275 0.00030 -0.01238
F6 0.00159 -0.00676 -0.00347
F7 -0.03786 0.00013 0.07763
F8 -0.00553 -0.00250 -0.01739
F9 -0.00450 -0.00127 -0.00885
F10 0.00585 0.00197 -0.00624
F11 -0.00522 -0.00958 -0.00509
F12 -0.00900 0.00020 -0.01045
F13 -0.00618 -0.00018 -0.00911
F14 0.00324 0.00003 -0.00879
F15 -0.00047 -0.00194 -0.00873
F16 0.00129 -0.00017 -0.01451
F17 0.00211 -0.00203 -0.00707
F18 0.00053 0.00702 -0.00561
F19 -0.00068 -0.00037 -0.01299
F20 -0.00519 -0.00005 -0.00864
F21 0.00409 0.00208 -0.00699
F22 0.00646 -0.00004 -0.00784
F23 0.01333 -0.00144 0.02524
F24 -0.00684 -0.00259 0.00125
F25 -0.00812 0.00324 0.03258
F26 -0.00510 0.00623 -0.01895
F27 -0.01263 -0.00043 0.03554
F28 -0.01345 -0.00152 0.03230
F29 0.00017 0.00360 -0.00261
F30 0.04525 -0.00195 0.05269
F31 0.07751 -0.00178 0.07803
F32 -0.00732 -0.00345 0.03275
F33 0.00681 0.00471 -0.00289
Mg1 -0.00150 0.00039 0.01755
Mg2 -0.00035 -0.00033 -0.02121
Mg3 0.00174 0.00180 0.02219
In1 0.00420 -0.00387 0.02216
In2 0.00334 -0.00113 0.03771
In3 0.00262 0.00242 -0.03090

Sc3 moved by -0.00139 -0.00008 -0.01493
Sm1 0.01009 -0.01140 -0.01261
Sm2 0.00280 0.00034 -0.02160
Sm3 0.00089 0.00698 -0.01620
Sc1 0.00527 0.00661 -0.05394
Sc2 0.00307 0.00075 -0.03912
Sc3 0.05978 0.00041 0.32763
F1 -0.00041 0.00359 0.00851
F2 -0.00027 0.00224 -0.00144
F3 -0.00365 -0.00116 0.00332
F4 -0.00215 0.00044 0.00940
F5 -0.00811 0.00865 0.00762
F6 -0.00057 0.01304 -0.00103
F7 0.04351 -0.00041 -0.08081
F8 0.00421 -0.00285 0.00266
F9 0.01063 -0.00095 0.02069
F10 0.00176 0.00440 0.00907
F11 -0.01101 -0.01186 0.01102
F12 -0.00166 0.00020 0.00444
F13 0.00239 -0.00076 0.00997
F14 0.00074 -0.00724 0.00900
F15 -0.00271 0.00615 0.00884
F16 -0.00688 -0.00023 0.00658
F17 -0.00217 -0.00127 0.00754
F18 -0.00336 0.00602 0.00901
F19 0.00387 0.00015 0.01126
F20 0.00356 0.00007 0.01250
F21 0.00026 0.00000 0.00612
F22 0.00281 0.00206 0.00545
F23 -0.00187 -0.00072 -0.01210
F24 -0.00602 -0.00306 -0.00300
F25 0.00625 -0.00308 -0.03199
F26 -0.01257 -0.00173 0.00163
F27 0.01416 -0.00754 -0.03190
F28 0.01276 0.00598 -0.03240
F29 -0.00237 0.00324 -0.00285
F30 -0.05638 -0.00171 -0.05828
F31 -0.07494 0.00265 -0.07330
F32 0.00698 0.00302 -0.03031
F33 0.00474 -0.01674 -0.00120
Mg1 -0.00055 -0.00002 -0.01443
Mg2 0.00319 -0.00038 0.02523
Mg3 -0.00055 -0.00024 -0.02062
In1 0.00665 -0.00470 -0.02871
In2 -0.00123 -0.00135 -0.02219
In3 -0.01093 0.00241 0.07255

F1 moved by 0.01500 -0.00002 0.00000
Sm1 0.03871 0.00357 0.05902
Sm2 0.02961 -0.00785 0.04945
Sm3 -0.00508 0.00417 0.02628
Sc1 0.00563 0.00648 -0.00360
Sc2 0.00342 0.00053 -0.02940
Sc3 0.00137 0.00039 -0.01419
F1 -0.13187 -0.00673 -0.10745
F2 0.01314 0.00100 0.01007
F3 0.00030 -0.00883 -0.00627
F4 0.00184 0.00475 0.00012
F5 -0.00406 0.00981 -0.00446
F6 -0.00133 0.00546 -0.00122
F7 -0.00017 -0.00014 0.00216
F8 -0.00267 -0.00395 -0.01127
F9 0.00090 -0.00090 0.00233
F10 0.02011 0.01041 -0.00600
F11 0.02554 -0.00441 -0.00585
F12 -0.00432 0.00022 -0.00098
F13 0.01347 -0.00172 0.01125
F14 0.00162 -0.00365 0.00148
F15 -0.00194 0.00216 0.00144
F16 -0.00310 -0.00033 -0.00329
F17 -0.00192 0.00065 0.00125
F18 -0.00281 0.00425 0.00288
F19 0.00217 -0.00011 0.00070
F20 -0.00018 -0.00005 0.00341
F21 0.00170 0.00080 0.00138
F22 0.00420 0.00133 0.00053
F23 0.00636 -0.00107 0.00848
F24 -0.00532 -0.00281 0.00144
F25 -0.00130 0.00039 0.00195
F26 -0.00647 -0.00259 -0.01006
F27 0.00085 -0.00359 0.00285
F28 -0.00030 0.00186 0.00103
F29 -0.00224 0.00343 -0.00043
F30 -0.00266 -0.00184 0.00020
F31 -0.00066 0.00051 0.00259
F32 -0.00055 -0.00048 0.00294
F33 0.00437 -0.00826 -0.00085
Mg1 -0.00234 -0.00020 -0.00241
Mg2 0.00027 -0.00061 -0.00195
Mg3 0.00070 0.00075 -0.00247
In1 0.00819 -0.00405 -0.00223
In2 0.00089 -0.00117 0.00362
In3 -0.00405 0.00241 0.01553

F1 moved by -0.01500 0.00002 0.00000
Sm1 -0.01801 -0.02431 -0.04724
Sm2 -0.02495 0.00842 -0.04285
Sm3 0.00907 0.00971 0.00122
Sc1 0.00004 0.00632 -0.00396
Sc2 0.00365 0.00064 -0.01737
Sc3 0.00172 0.00030 -0.00470
F1 0.12222 0.01341 0.10468
F2 -0.01499 0.00516 -0.00876
F3 -0.00229 0.00424 -0.00307
F4 -0.00131 -0.00362 0.00231
F5 -0.00683 -0.00084 -0.00036
F6 0.00231 0.00076 -0.00325
F7 0.00151 -0.00010 -0.00066
F8 0.00130 -0.00137 -0.00347
F9 0.00525 -0.00131 0.00945
F10 -0.01229 -0.00378 0.00876
F11 -0.04240 -0.01740 0.01186
F12 -0.00636 0.00017 -0.00508
F13 -0.01747 0.00079 -0.01048
F14 0.00239 -0.00361 -0.00128
F15 -0.00120 0.00209 -0.00134
F16 -0.00249 -0.00006 -0.00464
F17 0.00190 -0.00397 -0.00076
F18 0.00002 0.00881 0.00051
F19 0.00098 -0.00011 -0.00235
F20 -0.00146 0.00006 0.00044
F21 0.00267 0.00126 -0.00228
F22 0.00508 0.00071 -0.00295
F23 0.00516 -0.00110 0.00479
F24 -0.00763 -0.00284 -0.00337
F25 -0.00061 -0.00032 -0.00134
F26 -0.01124 0.00706 -0.00728
F27 0.00175 -0.00347 -0.00004
F28 0.00061 0.00174 -0.00184
F29 0.00014 0.00341 -0.00520
F30 -0.00396 -0.00180 -0.00273
F31 -0.00248 0.00053 -0.00092
F32 0.00019 0.00018 -0.00051
F33 0.00716 -0.00370 -0.00321
Mg1 0.00031 0.00058 0.00558
Mg2 0.00265 -0.00010 0.00558
Mg3 0.00052 0.00080 0.00419
In1 0.00264 -0.00454 -0.00435
In2 0.00116 -0.00130 0.01186
In3 -0.00441 0.00245 0.02643

F1 moved by 0.00020 0.01500 -0.00001
Sm1 0.02120 0.00070 0.02100
Sm2 -0.00769 0.00886 -0.00701
Sm3 0.00373 -0.00654 0.01301
Sc1 0.00265 0.00231 -0.00123
Sc2 0.00351 0.00068 -0.02340
Sc3 0.00160 0.00022 -0.00920
F1 -0.01692 -0.01938 -0.00282
F2 0.00320 0.00347 0.00420
F3 -0.00408 0.00578 -0.00954
F4 0.00108 0.00203 0.00299
F5 -0.00517 0.00528 -0.00165
F6 0.00093 0.00400 -0.00093
F7 0.00090 0.00007 0.00039
F8 -0.00229 0.00338 -0.00463
F9 0.00316 0.00234 0.00474
F10 0.01182 0.00710 0.00066
F11 -0.00179 -0.01310 0.00200
F12 -0.00530 0.00004 -0.00299
F13 -0.00422 0.00088 -0.00161
F14 0.00201 -0.00358 0.00012
F15 -0.00158 0.00210 0.00009
F16 -0.00299 0.00011 -0.00344
F17 0.00047 -0.00260 0.00202
F18 -0.00139 0.00666 0.00072
F19 0.00159 -0.00009 -0.00077
F20 -0.00078 0.00026 0.00207
F21 0.00221 0.00115 -0.00060
F22 0.00458 0.00087 -0.00118
F23 0.00577 -0.00122 0.00674
F24 -0.00645 -0.00284 -0.00091
F25 -0.00100 0.00021 0.00053
F26 -0.01081 0.00359 -0.01182
F27 0.00128 -0.00346 0.00142
F28 0.00014 0.00175 -0.00040
F29 -0.00107 0.00342 -0.00276
F30 -0.00355 -0.00160 -0.00168
F31 -0.00158 0.00053 0.00082
F32 -0.00015 -0.00034 0.00133
F33 0.00553 -0.00681 -0.00344
Mg1 -0.00056 0.00121 0.00181
Mg2 0.00086 0.00049 0.00130
Mg3 0.00061 0.00076 0.00081
In1 0.00364 -0.00977 -0.00487
In2 0.00107 -0.00140 0.00743
In3 -0.00419 0.00250 0.02072

F1 moved by -0.00020 -0.01500 0.00001
Sm1 -0.00244 -0.02263 -0.01275
Sm2 0.01450 -0.00926 0.01713
Sm3 0.00032 0.02040 0.01444
Sc1 0.00295 0.01052 -0.00649
Sc2 0.00356 0.00049 -0.02338
Sc3 0.00149 0.00047 -0.00970
F1 0.00642 0.02791 0.00021
F2 -0.00532 0.00277 -0.00299
F3 0.00190 -0.01025 0.00003
F4 -0.00060 -0.00083 -0.00060
F5 -0.00571 0.00359 -0.00313
F6 0.00011 0.00217 -0.00351
F7 0.00043 -0.00030 0.00113
F8 0.00102 -0.00884 -0.01021
F9 0.00297 -0.00459 0.00712
F10 -0.00406 -0.00075 0.00212
F11 -0.01444 -0.00819 0.00393
F12 -0.00539 0.00035 -0.00307
F13 0.00057 -0.00182 0.00257
F14 0.00200 -0.00367 0.00008
F15 -0.00156 0.00216 0.00001
F16 -0.00259 -0.00051 -0.00452
F17 -0.00053 -0.00067 -0.00157
F18 -0.00143 0.00635 0.00265
F19 0.00155 -0.00013 -0.00089
F20 -0.00087 -0.00025 0.00176
F21 0.00215 0.00090 -0.00029
F22 0.00470 0.00118 -0.00124
F23 0.00575 -0.00094 0.00653
F24 -0.00650 -0.00281 -0.00101
F25 -0.00091 -0.00014 0.00008
F26 -0.00684 0.00094 -0.00547
F27 0.00131 -0.00360 0.00138
F28 0.00016 0.00186 -0.00041
F29 -0.00103 0.00342 -0.00286
F30 -0.00306 -0.00204 -0.00083
F31 -0.00155 0.00051 0.00086
F32 -0.00021 0.00004 0.00110
F33 0.00602 -0.00510 -0.00059
Mg1 -0.00151 -0.00084 0.00134
Mg2 0.00209 -0.00119 0.00234
Mg3 0.00061 0.00080 0.00091
In1 0.00721 0.00121 -0.00153
In2 0.00099 -0.00107 0.00807
In3 -0.00427 0.00236 0.02125

F1 moved by 0.00139 0.00008 0.01493
Sm1 0.05189 0.00672 0.08041
Sm2 0.03427 -0.00915 0.06380
Sm3 -0.00053 0.00795 0.04335
Sc1 0.00440 0.00745 -0.00398
Sc2 0.00319 0.00054 -0.03599
Sc3 0.00135 0.00047 -0.01972
F1 -0.12298 0.00158 -0.14534
F2 0.01491 0.00043 0.01694
F3 0.00223 -0.01110 -0.01032
F4 0.00327 0.00634 -0.00253
F5 -0.00306 0.01218 -0.00737
F6 -0.00019 0.00795 0.00140
F7 -0.00131 -0.00021 0.00405
F8 -0.00572 -0.00015 -0.01378
F9 -0.00142 -0.00162 -0.00095
F10 0.00888 0.00205 -0.01377
F11 0.00095 -0.01097 -0.01561
F12 -0.00302 0.00010 0.00146
F13 0.01416 -0.00226 0.01703
F14 0.00121 -0.00363 0.00304
F15 -0.00235 0.00217 0.00302
F16 -0.00390 -0.00024 -0.00174
F17 -0.00065 0.00335 0.00603
F18 -0.00197 0.00239 0.00414
F19 0.00285 -0.00010 0.00249
F20 0.00074 0.00001 0.00510
F21 0.00116 0.00075 0.00319
F22 0.00360 0.00141 0.00236
F23 0.00722 -0.00099 0.01066
F24 -0.00403 -0.00280 0.00413
F25 -0.00175 0.00068 0.00369
F26 -0.00481 -0.00509 -0.01280
F27 0.00034 -0.00367 0.00449
F28 -0.00082 0.00194 0.00266
F29 -0.00359 0.00344 0.00225
F30 -0.00159 -0.00195 0.00191
F31 0.00038 0.00049 0.00461
F32 -0.00102 -0.00072 0.00478
F33 0.00563 -0.01079 0.00282
Mg1 -0.00239 0.00034 -0.00779
Mg2 0.00004 -0.00108 -0.00739
Mg3 0.00077 0.00072 -0.00628
In1 0.00663 -0.00609 -0.00264
In2 0.00090 -0.00122 -0.00136
In3 -0.00390 0.00236 0.00955

F1 moved by -0.00139 -0.00008 -0.01493
Sm1 -0.02834 -0.02681 -0.06738
Sm2 -0.03174 0.01002 -0.05768
Sm3 0.00454 0.00582 -0.01580
Sc1 0.00126 0.00537 -0.00346
Sc2 0.00388 0.00063 -0.01078
Sc3 0.00175 0.00023 0.00084
F1 0.11210 0.00418 0.14178
F2 -0.01664 0.00569 -0.01536
F3 -0.00428 0.00652 0.00108
F4 -0.00278 -0.00524 0.00502
F5 -0.00781 -0.00314 0.00249
F6 0.00119 -0.00168 -0.00585
F7 0.00266 -0.00003 -0.00257
F8 0.00440 -0.00515 -0.00088
F9 0.00753 -0.00058 0.01265
F10 -0.00146 0.00422 0.01662
F11 -0.01695 -0.01040 0.02151
F12 -0.00766 0.00029 -0.00752
F13 -0.01823 0.00133 -0.01649
F14 0.00280 -0.00362 -0.00285
F15 -0.00079 0.00208 -0.00292
F16 -0.00169 -0.00015 -0.00617
F17 0.00060 -0.00674 -0.00566
F18 -0.00085 0.01071 -0.00075
F19 0.00030 -0.00012 -0.00413
F20 -0.00238 0.00000 -0.00124
F21 0.00320 0.00131 -0.00410
F22 0.00568 0.00062 -0.00479
F23 0.00430 -0.00116 0.00262
F24 -0.00892 -0.00285 -0.00606
F25 -0.00016 -0.00060 -0.00307
F26 -0.01285 0.00954 -0.00464
F27 0.00225 -0.00338 -0.00168
F28 0.00112 0.00166 -0.00347
F29 0.00149 0.00340 -0.00788
F30 -0.00504 -0.00170 -0.00446
F31 -0.00352 0.00055 -0.00294
F32 0.00066 0.00041 -0.00233
F33 0.00592 -0.00123 -0.00682
Mg1 0.00037 0.00003 0.01097
Mg2 0.00286 0.00036 0.01100
Mg3 0.00045 0.00083 0.00799
In1 0.00419 -0.00247 -0.00407
In2 0.00115 -0.00126 0.01682
In3 -0.00455 0.00250 0.03240

F2 moved by 0.01500 -0.00002 0.00000
Sm1 0.06534 -0.02177 0.06493
Sm2 0.00118 0.00033 -0.00031
Sm3 0.00489 0.00719 0.01568
Sc1 -0.00435 0.00689 0.00596
Sc2 0.00324 0.00057 -0.02771
Sc3 0.00338 0.00053 -0.01036
F1 0.00877 0.00794 0.01303
F2 -0.16553 0.00682 -0.12039
F3 -0.00134 -0.00305 -0.00431
F4 0.00016 0.00107 0.00198
F5 -0.00430 -0.00285 -0.00332
F6 0.01946 0.00988 -0.00790
F7 0.00205 -0.00034 -0.00067
F8 -0.00062 -0.00246 -0.00686
F9 0.00189 -0.00104 0.00252
F10 0.00147 0.00103 0.00329
F11 -0.01038 -0.00920 0.00312
F12 -0.00455 0.00018 -0.00155
F13 -0.00075 -0.00053 0.00241
F14 0.00175 -0.00355 0.00114
F15 -0.00182 0.00206 0.00110
F16 -0.00335 -0.00021 -0.00257
F17 -0.00036 -0.00131 0.00150
F18 -0.00167 0.00621 0.00279
F19 0.00202 -0.00011 0.00036
F20 -0.00018 0.00001 0.00340
F21 0.00185 0.00115 0.00069
F22 0.00431 0.00093 -0.00007
F23 0.00961 -0.00108 0.00599
F24 -0.00555 -0.00280 0.00113
F25 -0.00303 0.00322 0.00522
F26 -0.00565 0.00912 -0.00975
F27 0.00057 -0.00323 0.00246
F28 -0.00063 0.00149 0.00061
F29 -0.00187 0.00343 -0.00126
F30 -0.00423 -0.00188 -0.00321
F31 -0.00095 0.00048 0.00192
F32 -0.00252 -0.00323 0.00697
F33 0.03021 -0.01383 -0.00677
Mg1 -0.00108 0.00016 -0.00115
Mg2 0.05656 0.00433 0.04568
Mg3 0.00065 0.00077 -0.00149
In1 0.00560 -0.00442 -0.00630
In2 0.00096 -0.00123 0.00414
In3 -0.00122 0.00232 0.01790

F2 moved by -0.01500 0.00002 0.00000
Sm1 -0.04965 0.00088 -0.06057
Sm2 0.00534 -0.00034 0.01010
Sm3 -0.00088 0.00664 0.01173
Sc1 0.00995 0.00596 -0.01368
Sc2 0.00384 0.00060 -0.01900
Sc3 -0.00029 0.00016 -0.00852
F1 -0.01937 -0.00023 -0.01599
F2 0.16194 -0.00140 0.12187
F3 -0.00073 -0.00153 -0.00509
F4 0.00034 0.00010 0.00044
F5 -0.00647 0.01182 -0.00144
F6 -0.01821 -0.00339 0.00349
F7 -0.00078 0.00011 0.00223
F8 -0.00070 -0.00290 -0.00791
F9 0.00424 -0.00118 0.00931
F10 0.00619 0.00539 -0.00051
F11 -0.00580 -0.01225 0.00284
F12 -0.00615 0.00021 -0.00454
F13 -0.00307 -0.00041 -0.00161
F14 0.00226 -0.00371 -0.00096
F15 -0.00132 0.00219 -0.00102
F16 -0.00222 -0.00019 -0.00540
F17 0.00031 -0.00200 -0.00107
F18 -0.00115 0.00683 0.00057
F19 0.00112 -0.00011 -0.00203
F20 -0.00147 0.00001 0.00042
F21 0.00253 0.00090 -0.00160
F22 0.00498 0.00111 -0.00237
F23 0.00195 -0.00108 0.00734
F24 -0.00742 -0.00285 -0.00309
F25 0.00108 -0.00322 -0.00471
F26 -0.01198 -0.00468 -0.00759
F27 0.00203 -0.00383 0.00034
F28 0.00095 0.00212 -0.00144
F29 -0.00022 0.00341 -0.00439
F30 -0.00234 -0.00176 0.00073
F31 -0.00220 0.00056 -0.00026
F32 0.00212 0.00299 -0.00465
F33 -0.01828 0.00151 0.00279
Mg1 -0.00096 0.00022 0.00436
Mg2 -0.04913 -0.00459 -0.03777
Mg3 0.00057 0.00078 0.00325
In1 0.00525 -0.00415 -0.00015
In2 0.00109 -0.00124 0.01140
In3 -0.00729 0.00254 0.02418

F2 moved by 0.00020 0.01500 -0.00001
Sm1 0.00444 -0.00052 0.00001
Sm2 0.00365 0.00073 0.00487
Sm3 0.00196 0.00164 0.01367
Sc1 0.00310 -0.00714 -0.00440
Sc2 0.00355 0.00068 -0.02334
Sc3 0.00154 -0.00612 -0.00861
F1 -0.00700 0.00434 -0.00355
F2 0.00097 -0.02824 0.00261
F3 -0.00114 -0.00206 -0.00476
F4 0.00023 0.00076 0.00121
F5 -0.01167 0.01441 -0.00928
F6 0.00796 0.00633 -0.00320
F7 0.00044 0.00220 0.00057
F8 -0.00062 -0.00251 -0.00723
F9 0.00315 0.00093 0.00607
F10 0.00365 0.00287 0.00077
F11 -0.00786 -0.01120 0.00524
F12 -0.00535 0.00019 -0.00305
F13 -0.00197 -0.00050 0.00031
F14 0.00200 -0.00361 0.00011
F15 -0.00156 0.00213 -0.00001
F16 -0.00279 -0.00019 -0.00398
F17 -0.00002 -0.00170 0.00020
F18 -0.00144 0.00650 0.00168
F19 0.00156 -0.00005 -0.00085
F20 -0.00083 0.00001 0.00190
F21 0.00219 0.00103 -0.00047
F22 0.00465 0.00101 -0.00123
F23 0.00583 -0.00265 0.00694
F24 -0.00648 -0.00311 -0.00099
F25 -0.00047 0.00237 0.00840
F26 -0.00393 0.00938 -0.00316
F27 0.00093 -0.00297 0.00178
F28 0.00052 0.00217 -0.00083
F29 -0.00105 0.00331 -0.00279
F30 -0.00319 0.00059 -0.00137
F31 -0.00161 0.00112 0.00076
F32 -0.00080 0.00076 -0.00688
F33 -0.00162 -0.00409 -0.00127
Mg1 -0.00101 0.00020 0.00164
Mg2 0.00727 0.01015 0.00632
Mg3 0.00063 0.00042 0.00094
In1 0.00539 -0.00439 -0.00323
In2 0.00103 -0.00128 0.00780
In3 -0.00422 0.00610 0.02068

F2 moved by -0.00020 -0.01500 0.00001
Sm1 0.01533 -0.02112 0.00926
Sm2 0.00279 -0.00074 0.00479
Sm3 0.00205 0.01221 0.01391
Sc1 0.00255 0.01997 -0.00322
Sc2 0.00352 0.00049 -0.02345
Sc3 0.00156 0.00681 -0.01036
F1 -0.00320 0.00350 0.00099
F2 -0.00307 0.03462 -0.00142
F3 -0.00093 -0.00255 -0.00463
F4 0.00029 0.00043 0.00122
F5 0.00061 -0.00529 0.00427
F6 -0.00682 -0.00018 -0.00128
F7 0.00090 -0.00244 0.00096
F8 -0.00072 -0.00284 -0.00755
F9 0.00298 -0.00315 0.00571
F10 0.00395 0.00347 0.00205
F11 -0.00836 -0.01019 0.00068
F12 -0.00533 0.00021 -0.00300
F13 -0.00181 -0.00044 0.00054
F14 0.00201 -0.00365 0.00009
F15 -0.00159 0.00213 0.00011
F16 -0.00279 -0.00021 -0.00396
F17 -0.00004 -0.00160 0.00026
F18 -0.00139 0.00653 0.00170
F19 0.00158 -0.00016 -0.00079
F20 -0.00081 0.00000 0.00194
F21 0.00218 0.00103 -0.00043
F22 0.00463 0.00104 -0.00118
F23 0.00568 0.00049 0.00631
F24 -0.00646 -0.00254 -0.00093
F25 -0.00143 -0.00232 -0.00768
F26 -0.01390 -0.00495 -0.01434
F27 0.00166 -0.00409 0.00104
F28 -0.00022 0.00145 0.00002
F29 -0.00105 0.00353 -0.00283
F30 -0.00343 -0.00424 -0.00114
F31 -0.00152 -0.00008 0.00093
F32 0.00046 -0.00101 0.00938
F33 0.01325 -0.00776 -0.00279
Mg1 -0.00104 0.00017 0.00151
Mg2 -0.00494 -0.01103 -0.00314
Mg3 0.00059 0.00113 0.00076
In1 0.00546 -0.00418 -0.00328
In2 0.00102 -0.00119 0.00767
In3 -0.00422 -0.00124 0.02130

F2 moved by 0.00139 0.00008 0.01493
Sm1 0.07044 -0.02151 0.07486
Sm2 0.00165 0.00121 -0.00795
Sm3 0.00361 0.00575 0.01394
Sc1 -0.00173 0.00713 0.01910
Sc2 0.00296 0.00055 -0.03372
Sc3 0.00309 0.00130 -0.00757
F1 0.00546 0.00771 0.01511
F2 -0.13635 0.00644 -0.14069
F3 -0.00171 -0.00337 -0.00307
F4 -0.00040 0.00160 0.00362
F5 -0.00174 -0.00477 -0.00646
F6 0.00688 0.00246 -0.01389
F7 0.00577 -0.00047 -0.00638
F8 0.00004 -0.00230 -0.00549
F9 0.00051 -0.00093 0.00057
F10 0.00244 0.00063 0.00423
F11 -0.00873 -0.00659 0.00935
F12 -0.00347 0.00017 0.00047
F13 0.00023 -0.00063 0.00455
F14 0.00140 -0.00334 0.00248
F15 -0.00217 0.00187 0.00248
F16 -0.00414 -0.00021 -0.00058
F17 -0.00084 -0.00114 0.00309
F18 -0.00213 0.00599 0.00437
F19 0.00261 -0.00012 0.00194
F20 0.00071 0.00002 0.00548
F21 0.00139 0.00139 0.00221
F22 0.00386 0.00075 0.00146
F23 0.00476 -0.00073 0.00816
F24 -0.00427 -0.00274 0.00393
F25 0.00024 0.01046 0.01271
F26 -0.00413 0.01030 -0.01241
F27 0.00005 -0.00237 0.00356
F28 -0.00127 0.00052 0.00176
F29 -0.00312 0.00345 0.00130
F30 -0.00765 -0.00210 -0.00803
F31 -0.00044 0.00040 0.00272
F32 0.00141 -0.01068 0.01731
F33 0.01291 -0.00642 -0.01371
Mg1 -0.00109 0.00010 -0.00472
Mg2 0.04467 0.00349 0.05355
Mg3 0.00088 0.00079 -0.00441
In1 0.00600 -0.00456 -0.01106
In2 0.00087 -0.00123 -0.00072
In3 0.00054 0.00175 0.00657

F2 moved by -0.00139 -0.00008 -0.01493
Sm1 -0.05619 0.00066 -0.06952
Sm2 0.00484 -0.00124 0.01770
Sm3 0.00041 0.00811 0.01341
Sc1 0.00737 0.00567 -0.02678
Sc2 0.00411 0.00062 -0.01303
Sc3 0.00004 -0.00060 -0.01120
F1 -0.01590 0.00001 -0.01807
F2 0.13526 -0.00095 0.14242
F3 -0.00036 -0.00121 -0.00631
F4 0.00091 -0.00044 -0.00120
F5 -0.00914 0.01377 0.00178
F6 -0.00601 0.00367 0.00951
F7 -0.00441 0.00024 0.00783
F8 -0.00137 -0.00305 -0.00926
F9 0.00565 -0.00129 0.01130
F10 0.00518 0.00577 -0.00141
F11 -0.00748 -0.01492 -0.00355
F12 -0.00722 0.00022 -0.00654
F13 -0.00403 -0.00031 -0.00373
F14 0.00261 -0.00391 -0.00230
F15 -0.00097 0.00239 -0.00238
F16 -0.00144 -0.00019 -0.00737
F17 0.00078 -0.00217 -0.00264
F18 -0.00069 0.00705 -0.00099
F19 0.00053 -0.00010 -0.00359
F20 -0.00236 0.00000 -0.00165
F21 0.00298 0.00067 -0.00311
F22 0.00542 0.00130 -0.00388
F23 0.00675 -0.00143 0.00507
F24 -0.00868 -0.00291 -0.00586
F25 -0.00208 -0.01015 -0.01185
F26 -0.01358 -0.00586 -0.00485
F27 0.00254 -0.00468 -0.00076
F28 0.00156 0.00308 -0.00258
F29 0.00102 0.00338 -0.00694
F30 0.00101 -0.00154 0.00545
F31 -0.00270 0.00063 -0.00105
F32 -0.00167 0.01010 -0.01447
F33 -0.00151 -0.00544 0.00971
Mg1 -0.00095 0.00027 0.00790
Mg2 -0.03766 -0.00385 -0.04755
Mg3 0.00033 0.00076 0.00615
In1 0.00484 -0.00401 0.00456
In2 0.00119 -0.00124 0.01622
In3 -0.00893 0.00310 0.03539

F3 moved by 0.01500 -0.00002 0.00000
Sm1 0.00574 -0.01106 0.00487
Sm2 0.01690 0.01541 0.00133
Sm3 0.02656 -0.00628 -0.00753
Sc1 0.00057 0.00552 -0.00183
Sc2 0.00397 0.00072 -0.02101
Sc3 0.00171 0.00033 -0.00685
F1 -0.00390 0.00088 0.00180
F2 -0.00130 0.00300 0.00000
F3 -0.09884 -0.00735 0.04540
F4 -0.00400 -0.00814 0.00742
F5 -0.00427 0.00498 -0.00405
F6 0.00088 0.00313 -0.00260
F7 0.00131 -0.00011 -0.00031
F8 0.02505 0.01166 0.00043
F9 0.00078 0.00011 0.00790
F10 0.03100 0.01786 -0.01180
F11 -0.00883 -0.01225 0.00443
F12 -0.00617 -0.00028 -0.00439
F13 0.00012 0.00029 0.00267
F14 0.00214 -0.00368 -0.00058
F15 -0.00145 0.00219 -0.00060
F16 -0.00102 0.00020 -0.00537
F17 -0.00156 -0.00121 0.00148
F18 0.00052 -0.00624 -0.01845
F19 0.00132 -0.00008 -0.00158
F20 -0.00213 0.00060 0.00053
F21 0.00258 0.00074 -0.00091
F22 0.00480 0.00129 -0.00146
F23 0.00548 -0.00110 0.00589
F24 -0.00699 -0.00284 -0.00201
F25 -0.00081 0.00006 -0.00032
F26 -0.00446 -0.00123 -0.01477
F27 0.00151 -0.00344 0.00071
F28 0.00036 0.00172 -0.00109
F29 -0.00053 0.00341 -0.00387
F30 -0.00386 -0.00179 -0.00245
F31 -0.00203 0.00053 -0.00003
F32 -0.00002 -0.00019 0.00058
F33 0.00657 -0.00610 -0.00284
Mg1 -0.00370 0.00227 0.00272
Mg2 0.00149 -0.00023 0.00323
Mg3 0.00059 0.00077 0.00246
In1 0.01713 -0.00513 -0.01023
In2 0.00109 -0.00140 0.00982
In3 -0.00431 0.00244 0.02326

F3 moved by -0.01500 0.00002 0.00000
Sm1 0.01338 -0.01031 0.00376
Sm2 -0.01023 -0.01550 0.00848
Sm3 -0.02404 0.02154 0.03656
Sc1 0.00510 0.00733 -0.00583
Sc2 0.00310 0.00045 -0.02580
Sc3 0.00139 0.00037 -0.01208
F1 -0.00650 0.00691 -0.00456
F2 -0.00070 0.00320 0.00130
F3 0.09829 0.00108 -0.05628
F4 0.00468 0.00931 -0.00500
F5 -0.00662 0.00393 -0.00074
F6 0.00014 0.00307 -0.00185
F7 0.00001 -0.00013 0.00183
F8 -0.02589 -0.01647 -0.01518
F9 0.00536 -0.00237 0.00386
F10 -0.02422 -0.01209 0.01514
F11 -0.00734 -0.00913 0.00141
F12 -0.00451 0.00067 -0.00166
F13 -0.00389 -0.00124 -0.00182
F14 0.00187 -0.00358 0.00078
F15 -0.00169 0.00206 0.00071
F16 -0.00456 -0.00059 -0.00259
F17 0.00149 -0.00208 -0.00103
F18 -0.00356 0.01920 0.02168
F19 0.00182 -0.00014 -0.00006
F20 0.00050 -0.00058 0.00334
F21 0.00179 0.00131 0.00002
F22 0.00447 0.00076 -0.00095
F23 0.00604 -0.00106 0.00739
F24 -0.00595 -0.00281 0.00010
F25 -0.00111 0.00001 0.00094
F26 -0.01333 0.00582 -0.00247
F27 0.00108 -0.00361 0.00210
F28 -0.00006 0.00189 0.00028
F29 -0.00158 0.00343 -0.00174
F30 -0.00275 -0.00186 -0.00006
F31 -0.00110 0.00051 0.00172
F32 -0.00035 -0.00011 0.00186
F33 0.00496 -0.00584 -0.00119
Mg1 0.00166 -0.00190 0.00042
Mg2 0.00144 -0.00049 0.00038
Mg3 0.00063 0.00078 -0.00077
In1 -0.00608 -0.00308 0.00326
In2 0.00095 -0.00107 0.00564
In3 -0.00415 0.00242 0.01867

F3 moved by 0.00020 0.01500 -0.00001
Sm1 0.01205 -0.01334 0.01280
Sm2 0.01010 0.03442 0.01466
Sm3 -0.01653 0.02935 0.02021
Sc1 0.00234 0.00741 -0.00766
Sc2 0.00330 0.00036 -0.02504
Sc3 0.00148 0.00037 -0.01053
F1 -0.01156 0.01188 -0.00947
F2 -0.00176 0.00335 -0.00037
F3 -0.00582 -0.15707 -0.02035
F4 -0.01336 0.05722 -0.01001
F5 -0.00606 0.00140 -0.00167
F6 0.00050 0.00195 -0.00257
F7 0.00027 -0.00013 0.00155
F8 0.01535 0.00474 -0.00628
F9 0.00611 -0.00077 0.01337
F10 0.02045 0.00134 -0.00813
F11 -0.00596 -0.00382 0.00022
F12 -0.00483 0.00056 -0.00199
F13 0.00316 -0.00009 0.00572
F14 0.00193 -0.00397 0.00018
F15 -0.00162 0.00244 0.00009
F16 -0.00236 -0.00092 -0.00550
F17 -0.00140 0.00456 0.00149
F18 -0.00932 0.00211 0.01876
F19 0.00163 -0.00014 -0.00079
F20 -0.00172 -0.00035 -0.00060
F21 0.00186 0.00034 0.00039
F22 0.00448 0.00187 -0.00068
F23 0.00582 -0.00107 0.00676
F24 -0.00626 -0.00280 -0.00053
F25 -0.00099 -0.00013 0.00040
F26 -0.01148 0.00718 -0.00340
F27 0.00123 -0.00365 0.00161
F28 0.00009 0.00192 -0.00021
F29 -0.00124 0.00342 -0.00240
F30 -0.00279 -0.00186 -0.00038
F31 -0.00140 0.00051 0.00113
F32 -0.00022 0.00002 0.00132
F33 0.00559 -0.00464 -0.00206
Mg1 -0.00155 -0.00160 -0.00138
Mg2 0.00166 -0.00045 0.00193
Mg3 0.00062 0.00080 0.00053
In1 0.01081 0.01568 -0.01021
In2 0.00161 -0.00083 0.00876
In3 -0.00420 0.00241 0.02037

F3 moved by -0.00020 -0.01500 0.00001
Sm1 0.00700 -0.00811 -0.00424
Sm2 -0.00491 -0.03984 -0.00634
Sm3 0.01948 -0.01481 0.00812
Sc1 0.00331 0.00542 0.00009
Sc2 0.00377 0.00080 -0.02171
Sc3 0.00162 0.00033 -0.00835
F1 0.00146 -0.00423 0.00700
F2 -0.00023 0.00284 0.00168
F3 0.00577 0.15512 0.01344
F4 0.01325 -0.05515 0.01191
F5 -0.00482 0.00752 -0.00314
F6 0.00052 0.00427 -0.00188
F7 0.00107 -0.00011 -0.00005
F8 -0.01641 -0.01011 -0.00846
F9 0.00001 -0.00152 -0.00160
F10 -0.01300 0.00525 0.01097
F11 -0.01033 -0.01768 0.00582
F12 -0.00585 -0.00016 -0.00407
F13 -0.00712 -0.00075 -0.00503
F14 0.00208 -0.00328 0.00002
F15 -0.00152 0.00181 0.00001
F16 -0.00324 0.00051 -0.00241
F17 0.00144 -0.00793 -0.00112
F18 0.00647 0.01130 -0.01537
F19 0.00151 -0.00008 -0.00086
F20 0.00009 0.00034 0.00446
F21 0.00251 0.00173 -0.00130
F22 0.00481 0.00017 -0.00175
F23 0.00570 -0.00109 0.00651
F24 -0.00669 -0.00285 -0.00140
F25 -0.00092 0.00020 0.00021
F26 -0.00619 -0.00268 -0.01397
F27 0.00136 -0.00341 0.00120
F28 0.00021 0.00168 -0.00061
F29 -0.00086 0.00341 -0.00323
F30 -0.00383 -0.00178 -0.00216
F31 -0.00173 0.00053 0.00055
F32 -0.00014 -0.00032 0.00112
F33 0.00597 -0.00732 -0.00198
Mg1 -0.00044 0.00191 0.00458
Mg2 0.00126 -0.00026 0.00170
Mg3 0.00060 0.00075 0.00120
In1 0.00079 -0.02323 0.00214
In2 0.00044 -0.00163 0.00671
In3 -0.00425 0.00244 0.02160

F3 moved by 0.00139 0.00008 0.01493
Sm1 0.00860 -0.00833 0.00349
Sm2 0.00544 0.01714 0.03735
Sm3 -0.00856 0.00858 0.04152
Sc1 0.00069 0.00609 -0.01417
Sc2 0.00289 0.00030 -0.03056
Sc3 0.00129 0.00032 -0.01719
F1 -0.00667 -0.00110 -0.00667
F2 -0.00065 0.00302 0.00216
F3 0.03976 -0.02180 -0.10109
F4 0.00845 -0.01352 -0.00770
F5 -0.00592 0.00370 -0.00116
F6 0.00043 0.00225 -0.00043
F7 -0.00134 -0.00008 0.00448
F8 -0.00823 -0.00214 -0.02358
F9 0.00607 0.00522 0.01883
F10 -0.00744 -0.00393 -0.00347
F11 -0.00574 -0.00819 -0.00290
F12 -0.00364 0.00091 -0.00007
F13 -0.00333 0.00134 -0.00217
F14 0.00157 -0.00345 0.00211
F15 -0.00197 0.00193 0.00203
F16 -0.00386 -0.00116 -0.00305
F17 0.00037 -0.00102 -0.00189
F18 -0.01928 0.02932 0.03200
F19 0.00227 -0.00016 0.00127
F20 0.00158 -0.00134 0.00651
F21 0.00140 0.00147 0.00128
F22 0.00425 0.00068 0.00010
F23 0.00661 -0.00110 0.00882
F24 -0.00498 -0.00280 0.00209
F25 -0.00144 -0.00013 0.00210
F26 -0.01037 0.00521 -0.00432
F27 0.00068 -0.00380 0.00342
F28 -0.00046 0.00209 0.00158
F29 -0.00259 0.00344 0.00025
F30 -0.00114 -0.00176 0.00252
F31 -0.00020 0.00050 0.00344
F32 -0.00066 0.00004 0.00298
F33 0.00541 -0.00509 -0.00038
Mg1 0.00193 -0.00356 -0.00176
Mg2 0.00169 -0.00029 -0.00230
Mg3 0.00071 0.00076 -0.00384
In1 0.00060 -0.01119 0.03261
In2 -0.00019 -0.00077 0.00138
In3 -0.00401 0.00244 0.01444

F3 moved by -0.00139 -0.00008 -0.01493
Sm1 0.01047 -0.01304 0.00526
Sm2 0.00108 -0.01733 -0.02744
Sm3 0.01190 0.00580 -0.01358
Sc1 0.00487 0.00673 0.00649
Sc2 0.00419 0.00088 -0.01622
Sc3 0.00181 0.00037 -0.00172
F1 -0.00365 0.00887 0.00387
F2 -0.00137 0.00317 -0.00087
F3 -0.04303 0.01575 0.09390
F4 -0.00797 0.01479 0.01030
F5 -0.00496 0.00520 -0.00366
F6 0.00061 0.00394 -0.00402
F7 0.00267 -0.00016 -0.00296
F8 0.00672 -0.00332 0.00878
F9 0.00013 -0.00721 -0.00664
F10 0.01509 0.01032 0.00602
F11 -0.01046 -0.01319 0.00877
F12 -0.00705 -0.00052 -0.00599
F13 -0.00042 -0.00231 0.00307
F14 0.00244 -0.00381 -0.00191
F15 -0.00117 0.00233 -0.00193
F16 -0.00172 0.00078 -0.00487
F17 -0.00045 -0.00231 0.00239
F18 0.01717 -0.01709 -0.02963
F19 0.00088 -0.00006 -0.00292
F20 -0.00325 0.00137 -0.00272
F21 0.00298 0.00059 -0.00217
F22 0.00502 0.00137 -0.00251
F23 0.00491 -0.00106 0.00446
F24 -0.00797 -0.00285 -0.00402
F25 -0.00047 0.00020 -0.00149
F26 -0.00729 -0.00068 -0.01304
F27 0.00192 -0.00326 -0.00061
F28 0.00076 0.00152 -0.00239
F29 0.00049 0.00340 -0.00587
F30 -0.00546 -0.00188 -0.00504
F31 -0.00294 0.00054 -0.00176
F32 0.00030 -0.00033 -0.00054
F33 0.00616 -0.00683 -0.00367
Mg1 -0.00401 0.00397 0.00491
Mg2 0.00124 -0.00042 0.00592
Mg3 0.00050 0.00079 0.00555
In1 0.01152 0.00425 -0.04112
In2 0.00226 -0.00171 0.01409
In3 -0.00444 0.00242 0.02752

F4 moved by 0.01500 -0.00002 0.00000
Sm1 0.00676 -0.01017 0.00440
Sm2 0.01734 0.01387 -0.00111
Sm3 0.00746 0.00428 0.00836
Sc1 0.00178 0.00667 -0.00154
Sc2 0.00425 0.00054 -0.02139
Sc3 0.00168 0.00036 -0.00704
F1 -0.00360 0.00472 0.00152
F2 -0.00110 0.00307 0.00000
F3 -0.00548 -0.01566 0.00405
F4 -0.11063 0.02109 0.05923
F5 -0.00305 0.00661 -0.00538
F6 0.00095 0.00319 -0.00279
F7 0.00125 -0.00013 -0.00028
F8 0.02670 -0.00104 -0.00120
F9 0.00169 -0.00102 0.00578
F10 0.00310 0.00449 0.00311
F11 -0.00911 -0.01904 -0.00802
F12 -0.00626 0.00052 -0.00440
F13 -0.00069 -0.00337 0.00238
F14 0.00209 -0.00386 -0.00068
F15 -0.00149 0.00233 -0.00072
F16 0.00010 0.00020 -0.00234
F17 0.02059 0.01906 -0.01640
F18 -0.00128 0.00616 0.00214
F19 0.00151 -0.00013 -0.00133
F20 -0.00589 -0.00066 -0.00445
F21 0.00227 0.00089 -0.00050
F22 0.00498 0.00116 -0.00136
F23 0.00550 -0.00107 0.00595
F24 -0.00696 -0.00282 -0.00190
F25 -0.00081 0.00006 -0.00028
F26 -0.00766 0.00168 -0.00967
F27 0.00150 -0.00345 0.00078
F28 0.00035 0.00172 -0.00103
F29 -0.00057 0.00341 -0.00379
F30 -0.00386 -0.00186 -0.00237
F31 -0.00201 0.00052 0.00001
F32 -0.00004 -0.00018 0.00065
F33 0.00599 -0.00610 -0.00250
Mg1 -0.00473 -0.00182 0.00341
Mg2 0.00150 -0.00036 0.00313
Mg3 0.00050 0.00080 0.00239
In1 0.05685 -0.03571 -0.03628
In2 0.00285 -0.00137 0.00841
In3 -0.00432 0.00242 0.02307

F4 moved by -0.01500 0.00002 0.00000
Sm1 0.01231 -0.01122 0.00427
Sm2 -0.01102 -0.01393 0.01073
Sm3 -0.00354 0.00948 0.01930
Sc1 0.00384 0.00616 -0.00608
Sc2 0.00282 0.00063 -0.02537
Sc3 0.00142 0.00033 -0.01184
F1 -0.00674 0.00309 -0.00424
F2 -0.00091 0.00313 0.00129
F3 0.00322 0.01097 -0.01343
F4 0.10756 -0.01731 -0.05405
F5 -0.00784 0.00231 0.00056
F6 0.00007 0.00301 -0.00167
F7 0.00008 -0.00010 0.00179
F8 -0.02821 -0.00451 -0.01326
F9 0.00447 -0.00119 0.00603
F10 0.00453 0.00186 -0.00029
F11 -0.00692 -0.00241 0.01391
F12 -0.00443 -0.00012 -0.00167
F13 -0.00304 0.00246 -0.00152
F14 0.00193 -0.00340 0.00087
F15 -0.00165 0.00192 0.00081
F16 -0.00572 -0.00063 -0.00565
F17 -0.02016 -0.02173 0.01629
F18 -0.00157 0.00688 0.00127
F19 0.00163 -0.00009 -0.00032
F20 0.00419 0.00069 0.00829
F21 0.00211 0.00116 -0.00040
F22 0.00430 0.00089 -0.00106
F23 0.00601 -0.00109 0.00732
F24 -0.00599 -0.00283 -0.00003
F25 -0.00110 0.00001 0.00089
F26 -0.01002 0.00284 -0.00768
F27 0.00110 -0.00361 0.00203
F28 -0.00005 0.00189 0.00021
F29 -0.00153 0.00342 -0.00184
F30 -0.00276 -0.00179 -0.00016
F31 -0.00113 0.00052 0.00166
F32 -0.00032 -0.00012 0.00179
F33 0.00556 -0.00584 -0.00154
Mg1 0.00267 0.00216 -0.00022
Mg2 0.00143 -0.00035 0.00050
Mg3 0.00072 0.00076 -0.00067
In1 -0.04239 0.02434 0.02723
In2 -0.00083 -0.00111 0.00709
In3 -0.00414 0.00244 0.01891

F4 moved by 0.00020 0.01500 -0.00001
Sm1 0.01003 -0.01377 -0.00109
Sm2 0.00556 0.02352 0.00348
Sm3 0.00481 0.02431 0.00675
Sc1 0.00268 0.00704 -0.00202
Sc2 0.00367 0.00034 -0.02182
Sc3 0.00158 0.00038 -0.00927
F1 -0.00089 0.00525 0.00417
F2 -0.00052 0.00326 0.00163
F3 -0.00944 0.05340 -0.01793
F4 0.01635 -0.13897 0.00122
F5 -0.00334 0.00778 -0.00545
F6 0.00050 0.00409 -0.00198
F7 0.00078 -0.00014 0.00051
F8 -0.00063 -0.00554 -0.01042
F9 0.00119 -0.00173 0.00387
F10 0.00315 0.00891 0.00306
F11 -0.01632 -0.00609 0.02379
F12 -0.00580 0.00053 -0.00414
F13 -0.00689 0.00514 -0.00501
F14 0.00205 -0.00302 0.00044
F15 -0.00150 0.00150 0.00032
F16 -0.00198 -0.00068 -0.00256
F17 0.01558 -0.00267 -0.01103
F18 -0.00096 0.01340 0.00117
F19 0.00151 -0.00016 -0.00063
F20 0.00143 -0.00021 0.01040
F21 0.00239 0.00216 -0.00116
F22 0.00506 -0.00011 -0.00231
F23 0.00577 -0.00106 0.00669
F24 -0.00658 -0.00282 -0.00118
F25 -0.00096 0.00016 0.00035
F26 -0.00820 -0.00069 -0.00956
F27 0.00129 -0.00344 0.00142
F28 0.00014 0.00171 -0.00039
F29 -0.00099 0.00343 -0.00299
F30 -0.00348 -0.00189 -0.00159
F31 -0.00156 0.00052 0.00086
F32 -0.00019 -0.00026 0.00129
F33 0.00585 -0.00668 -0.00179
Mg1 0.00049 -0.00205 0.00561
Mg2 0.00129 -0.00047 0.00146
Mg3 0.00065 0.00080 0.00057
In1 -0.01844 0.02315 0.00872
In2 -0.00093 -0.00074 0.00554
In3 -0.00421 0.00241 0.02102

F4 moved by -0.00020 -0.01500 0.00001
Sm1 0.00902 -0.00761 0.00964
Sm2 0.00166 -0.01896 0.00671
Sm3 -0.00106 -0.01089 0.02165
Sc1 0.00295 0.00579 -0.00560
Sc2 0.00340 0.00084 -0.02495
Sc3 0.00152 0.00031 -0.00964
F1 -0.00931 0.00248 -0.00674
F2 -0.00148 0.00293 -0.00031
F3 0.00800 -0.05885 0.00923
F4 -0.01864 0.13747 0.00004
F5 -0.00752 0.00118 0.00061
F6 0.00053 0.00212 -0.00247
F7 0.00055 -0.00010 0.00101
F8 -0.00072 0.00031 -0.00440
F9 0.00492 -0.00048 0.00790
F10 0.00440 -0.00247 -0.00016
F11 0.00001 -0.01542 -0.01754
F12 -0.00488 -0.00015 -0.00193
F13 0.00290 -0.00600 0.00565
F14 0.00196 -0.00423 -0.00023
F15 -0.00164 0.00274 -0.00021
F16 -0.00362 0.00032 -0.00535
F17 -0.01547 -0.00093 0.01138
F18 -0.00179 -0.00031 0.00211
F19 0.00164 -0.00006 -0.00101
F20 -0.00307 0.00029 -0.00650
F21 0.00198 -0.00009 0.00025
F22 0.00422 0.00213 -0.00011
F23 0.00575 -0.00110 0.00659
F24 -0.00637 -0.00284 -0.00074
F25 -0.00095 -0.00009 0.00027
F26 -0.00950 0.00520 -0.00779
F27 0.00130 -0.00362 0.00139
F28 0.00016 0.00190 -0.00042
F29 -0.00111 0.00341 -0.00263
F30 -0.00313 -0.00176 -0.00093
F31 -0.00157 0.00052 0.00082
F32 -0.00017 -0.00004 0.00115
F33 0.00570 -0.00527 -0.00224
Mg1 -0.00249 0.00249 -0.00238
Mg2 0.00163 -0.00024 0.00215
Mg3 0.00057 0.00075 0.00113
In1 0.03098 -0.03241 -0.01621
In2 0.00295 -0.00175 0.00988
In3 -0.00424 0.00245 0.02093

F4 moved by 0.00139 0.00008 0.01493
Sm1 0.01247 -0.01175 0.00162
Sm2 0.00266 0.00822 0.03345
Sm3 -0.00399 -0.00086 0.05052
Sc1 0.00393 0.00589 -0.01206
Sc2 0.00336 0.00102 -0.03003
Sc3 0.00119 0.00031 -0.01738
F1 -0.00610 0.00579 -0.00478
F2 -0.00024 0.00308 0.00294
F3 0.00468 -0.01425 -0.01360
F4 0.04693 0.00211 -0.09878
F5 -0.00915 0.00049 0.00395
F6 -0.00045 0.00295 -0.00027
F7 -0.00129 -0.00007 0.00426
F8 -0.00712 -0.00375 -0.01924
F9 0.00576 -0.00179 0.00884
F10 0.00423 0.00051 -0.00276
F11 -0.01805 0.00831 0.02253
F12 -0.00445 -0.00029 -0.00138
F13 -0.00424 -0.00398 -0.00402
F14 0.00161 -0.00291 0.00242
F15 -0.00204 0.00155 0.00240
F16 -0.00056 0.00129 -0.00381
F17 -0.01556 -0.01585 0.00263
F18 -0.00019 0.00798 -0.00222
F19 0.00222 -0.00004 0.00140
F20 0.00096 0.00433 0.01556
F21 0.00203 0.00184 0.00050
F22 0.00442 -0.00004 0.00038
F23 0.00663 -0.00110 0.00893
F24 -0.00499 -0.00285 0.00209
F25 -0.00145 -0.00005 0.00223
F26 -0.01048 0.00323 -0.00639
F27 0.00065 -0.00374 0.00350
F28 -0.00050 0.00204 0.00168
F29 -0.00263 0.00343 0.00025
F30 -0.00137 -0.00174 0.00239
F31 -0.00014 0.00052 0.00356
F32 -0.00067 -0.00005 0.00311
F33 0.00529 -0.00571 -0.00025
Mg1 -0.00038 0.00276 0.00067
Mg2 0.00146 -0.00036 -0.00264
Mg3 0.00079 0.00068 -0.00423
In1 -0.00873 0.00266 0.02841
In2 -0.00252 -0.00229 -0.00050
In3 -0.00400 0.00246 0.01416

F4 moved by -0.00139 -0.00008 -0.01493
Sm1 0.00666 -0.00962 0.00710
Sm2 0.00374 -0.00829 -0.02375
Sm3 0.00687 0.01339 -0.02061
Sc1 0.00171 0.00691 0.00439
Sc2 0.00371 0.00015 -0.01679
Sc3 0.00191 0.00038 -0.00155
F1 -0.00426 0.00202 0.00198
F2 -0.00176 0.00311 -0.00163
F3 -0.00676 0.00961 0.00397
F4 -0.04572 0.00047 0.09874
F5 -0.00181 0.00833 -0.00862
F6 0.00147 0.00324 -0.00418
F7 0.00261 -0.00016 -0.00274
F8 0.00573 -0.00157 0.00431
F9 0.00041 -0.00043 0.00298
F10 0.00341 0.00579 0.00549
F11 0.00149 -0.02913 -0.01600
F12 -0.00622 0.00068 -0.00465
F13 0.00046 0.00305 0.00492
F14 0.00240 -0.00435 -0.00222
F15 -0.00111 0.00271 -0.00230
F16 -0.00509 -0.00171 -0.00411
F17 0.01567 0.01263 -0.00203
F18 -0.00264 0.00503 0.00563
F19 0.00092 -0.00018 -0.00304
F20 -0.00255 -0.00445 -0.01200
F21 0.00233 0.00021 -0.00138
F22 0.00484 0.00209 -0.00278
F23 0.00490 -0.00106 0.00435
F24 -0.00795 -0.00280 -0.00400
F25 -0.00047 0.00011 -0.00161
F26 -0.00722 0.00133 -0.01096
F27 0.00194 -0.00332 -0.00068
F28 0.00080 0.00157 -0.00248
F29 0.00052 0.00341 -0.00586
F30 -0.00524 -0.00191 -0.00490
F31 -0.00299 0.00052 -0.00187
F32 0.00031 -0.00025 -0.00066
F33 0.00626 -0.00622 -0.00379
Mg1 -0.00165 -0.00237 0.00242
Mg2 0.00147 -0.00035 0.00625
Mg3 0.00043 0.00087 0.00593
In1 0.02029 -0.01169 -0.03502
In2 0.00461 -0.00018 0.01597
In3 -0.00445 0.00240 0.02778

F5 moved by 0.01500 -0.00002 0.00000
Sm1 0.02747 0.01044 0.00082
Sm2 0.00124 0.00050 0.00530
Sm3 0.00898 0.00457 0.00662
Sc1 0.01918 0.00087 -0.01257
Sc2 0.00357 0.00058 -0.02075
Sc3 0.00140 0.00032 -0.00675
F1 -0.00375 0.00414 0.00092
F2 0.00002 -0.00308 0.00430
F3 0.00014 -0.00294 -0.00529
F4 0.00266 0.00265 -0.00271
F5 -0.07713 -0.01377 0.03278
F6 0.02823 0.02007 -0.02017
F7 0.00706 0.00085 -0.00356
F8 -0.00262 -0.00255 -0.00792
F9 0.02205 -0.00145 0.01269
F10 -0.00125 -0.00089 -0.00579
F11 -0.00921 -0.00886 0.00526
F12 -0.00582 0.00021 -0.00393
F13 -0.00201 -0.00051 -0.00034
F14 0.00218 -0.00367 -0.00060
F15 -0.00139 0.00215 -0.00066
F16 -0.00246 -0.00021 -0.00493
F17 0.00039 -0.00140 -0.00043
F18 -0.00128 0.00639 0.00108
F19 0.00127 -0.00011 -0.00163
F20 -0.00125 -0.00004 0.00082
F21 0.00239 0.00093 -0.00114
F22 0.00484 0.00111 -0.00191
F23 0.00496 -0.00078 0.00546
F24 -0.00699 -0.00282 -0.00201
F25 -0.00044 0.00043 0.00000
F26 -0.01948 0.00040 -0.00591
F27 0.00149 -0.00335 0.00066
F28 0.00035 0.00160 -0.00114
F29 -0.00048 0.00342 -0.00394
F30 -0.00686 -0.00195 -0.00380
F31 -0.00210 0.00051 -0.00018
F32 0.00006 -0.00055 0.00110
F33 0.00569 -0.00934 -0.00068
Mg1 -0.00102 0.00019 0.00314
Mg2 -0.00252 -0.00214 0.00304
Mg3 0.00060 0.00080 0.00258
In1 0.00459 -0.00388 -0.00093
In2 0.00111 -0.00121 0.01018
In3 -0.00390 0.00238 0.02290

F5 moved by -0.01500 0.00002 0.00000
Sm1 -0.00808 -0.03203 0.00789
Sm2 0.00524 -0.00052 0.00437
Sm3 -0.00476 0.00949 0.02058
Sc1 -0.01528 0.01335 0.00621
Sc2 0.00350 0.00059 -0.02605
Sc3 0.00174 0.00037 -0.01218
F1 -0.00651 0.00364 -0.00358
F2 -0.00215 0.00924 -0.00302
F3 -0.00221 -0.00168 -0.00411
F4 -0.00213 -0.00146 0.00513
F5 0.06836 0.02197 -0.03938
F6 -0.02801 -0.01448 0.01642
F7 -0.00580 -0.00109 0.00515
F8 0.00126 -0.00280 -0.00685
F9 -0.01592 -0.00057 -0.00100
F10 0.00868 0.00733 0.00879
F11 -0.00703 -0.01253 0.00067
F12 -0.00486 0.00018 -0.00212
F13 -0.00178 -0.00042 0.00120
F14 0.00183 -0.00359 0.00081
F15 -0.00175 0.00210 0.00076
F16 -0.00312 -0.00019 -0.00301
F17 -0.00045 -0.00190 0.00089
F18 -0.00154 0.00664 0.00231
F19 0.00187 -0.00011 -0.00002
F20 -0.00039 0.00005 0.00303
F21 0.00197 0.00113 0.00024
F22 0.00443 0.00093 -0.00050
F23 0.00657 -0.00139 0.00782
F24 -0.00596 -0.00283 0.00009
F25 -0.00148 -0.00037 0.00062
F26 0.00188 0.00373 -0.01143
F27 0.00110 -0.00371 0.00215
F28 -0.00005 0.00201 0.00033
F29 -0.00162 0.00342 -0.00168
F30 0.00030 -0.00174 0.00124
F31 -0.00103 0.00053 0.00186
F32 -0.00042 0.00026 0.00134
F33 0.00590 -0.00250 -0.00341
Mg1 -0.00103 0.00019 0.00001
Mg2 0.00548 0.00146 0.00057
Mg3 0.00061 0.00075 -0.00088
In1 0.00625 -0.00469 -0.00558
In2 0.00094 -0.00126 0.00528
In3 -0.00455 0.00248 0.01905

F5 moved by 0.00020 0.01500 -0.00001
Sm1 0.02779 0.03639 0.01412
Sm2 0.00329 -0.00187 -0.00041
Sm3 0.00749 0.02415 0.00800
Sc1 0.00101 0.02608 -0.00581
Sc2 0.00353 0.00056 -0.02358
Sc3 0.00061 0.00058 -0.01348
F1 0.00010 0.00470 0.00576
F2 -0.00817 0.01288 -0.00783
F3 -0.00049 -0.00537 -0.00548
F4 0.00244 0.00387 -0.00299
F5 -0.02316 -0.18884 -0.00197
F6 0.01634 0.00024 -0.01285
F7 -0.00429 -0.00132 0.00642
F8 -0.00278 -0.00251 -0.00968
F9 0.00154 -0.00113 0.00385
F10 -0.00046 0.00237 0.01884
F11 -0.00959 -0.00484 0.00511
F12 -0.00529 0.00021 -0.00291
F13 -0.00134 -0.00024 0.00162
F14 0.00198 -0.00373 0.00020
F15 -0.00160 0.00223 0.00015
F16 -0.00274 -0.00028 -0.00416
F17 0.00001 -0.00063 0.00049
F18 -0.00143 0.00591 0.00188
F19 0.00161 -0.00011 -0.00072
F20 -0.00083 -0.00007 0.00178
F21 0.00215 0.00091 -0.00030
F22 0.00461 0.00116 -0.00109
F23 0.00541 -0.00083 0.00541
F24 -0.00646 -0.00282 -0.00100
F25 -0.00074 -0.00141 -0.00073
F26 -0.01916 0.09290 -0.01707
F27 0.00124 -0.00421 0.00165
F28 0.00009 0.00249 -0.00008
F29 -0.00104 0.00343 -0.00293
F30 -0.00155 -0.00114 0.00588
F31 -0.00110 0.00048 0.00152
F32 -0.00008 0.00128 0.00037
F33 0.00637 0.00213 -0.00430
Mg1 -0.00124 0.00006 0.00104
Mg2 0.00338 -0.00212 0.00662
Mg3 0.00053 0.00079 0.00041
In1 0.00503 -0.00339 -0.00186
In2 0.00106 -0.00119 0.00764
In3 -0.00408 0.00224 0.02246

F5 moved by -0.00020 -0.01500 0.00001
Sm1 -0.01058 -0.06411 -0.00658
Sm2 0.00324 0.00180 0.01021
Sm3 -0.00296 -0.00962 0.01830
Sc1 0.00344 -0.01210 -0.00100
Sc2 0.00354 0.00061 -0.02318
Sc3 0.00253 0.00014 -0.00535
F1 -0.01059 0.00314 -0.00870
F2 0.00645 -0.00685 0.00944
F3 -0.00157 0.00079 -0.00388
F4 -0.00194 -0.00272 0.00544
F5 0.01514 0.19961 -0.00126
F6 -0.01537 0.00627 0.00843
F7 0.00557 0.00106 -0.00488
F8 0.00147 -0.00286 -0.00505
F9 0.00461 -0.00120 0.00796
F10 0.00806 0.00422 -0.01612
F11 -0.00656 -0.01668 0.00069
F12 -0.00540 0.00018 -0.00316
F13 -0.00247 -0.00069 -0.00080
F14 0.00203 -0.00352 -0.00001
F15 -0.00154 0.00202 -0.00006
F16 -0.00284 -0.00011 -0.00378
F17 -0.00007 -0.00268 -0.00004
F18 -0.00139 0.00714 0.00149
F19 0.00153 -0.00011 -0.00094
F20 -0.00082 0.00009 0.00205
F21 0.00222 0.00115 -0.00060
F22 0.00467 0.00089 -0.00133
F23 0.00612 -0.00132 0.00787
F24 -0.00649 -0.00283 -0.00093
F25 -0.00117 0.00150 0.00134
F26 0.00111 -0.08557 -0.00052
F27 0.00135 -0.00284 0.00116
F28 0.00021 0.00111 -0.00074
F29 -0.00106 0.00341 -0.00270
F30 -0.00508 -0.00258 -0.00845
F31 -0.00204 0.00056 0.00015
F32 -0.00028 -0.00159 0.00208
F33 0.00511 -0.01421 0.00037
Mg1 -0.00080 0.00031 0.00214
Mg2 -0.00050 0.00133 -0.00305
Mg3 0.00069 0.00076 0.00132
In1 0.00581 -0.00518 -0.00465
In2 0.00099 -0.00128 0.00785
In3 -0.00438 0.00261 0.01950

F5 moved by 0.00139 0.00008 0.01493
Sm1 0.01331 0.00434 0.03411
Sm2 0.00706 -0.00231 0.00193
Sm3 -0.00394 0.00106 0.04794
Sc1 0.00573 0.00155 0.02197
Sc2 0.00335 0.00059 -0.03086
Sc3 -0.00133 -0.00073 -0.01895
F1 -0.00700 0.00468 -0.00579
F2 -0.00189 -0.00418 -0.00310
F3 -0.00256 -0.00163 -0.00335
F4 -0.00246 -0.00215 0.00736
F5 0.02311 0.00043 -0.08951
F6 -0.01627 -0.00713 -0.00192
F7 -0.00135 0.00000 0.00391
F8 0.00142 -0.00372 -0.00513
F9 -0.00237 -0.00217 -0.00701
F10 -0.00323 0.01913 0.02696
F11 -0.00700 -0.01290 -0.00106
F12 -0.00398 0.00017 -0.00046
F13 -0.00130 -0.00029 0.00291
F14 0.00150 -0.00353 0.00206
F15 -0.00207 0.00207 0.00202
F16 -0.00381 -0.00019 -0.00120
F17 -0.00093 -0.00183 0.00224
F18 -0.00175 0.00666 0.00353
F19 0.00243 -0.00010 0.00145
F20 0.00036 0.00006 0.00483
F21 0.00158 0.00129 0.00153
F22 0.00406 0.00081 0.00080
F23 0.00612 -0.00157 0.00796
F24 -0.00497 -0.00285 0.00210
F25 -0.00119 -0.00087 0.00198
F26 -0.00681 0.00087 -0.02371
F27 0.00069 -0.00403 0.00361
F28 -0.00038 0.00249 0.00179
F29 -0.00260 0.00342 0.00019
F30 -0.00312 0.00395 0.00924
F31 0.00000 0.00057 0.00363
F32 -0.00029 0.00048 0.00218
F33 0.00768 -0.00246 -0.00598
Mg1 -0.00106 0.00012 -0.00299
Mg2 0.00138 0.00222 0.00101
Mg3 0.00069 0.00069 -0.00402
In1 0.00627 -0.00464 -0.01004
In2 0.00086 -0.00126 0.00092
In3 -0.00395 0.00290 0.01494

F5 moved by -0.00139 -0.00008 -0.01493
Sm1 0.00589 -0.02569 -0.02528
Sm2 -0.00067 0.00232 0.00771
Sm3 0.00913 0.01415 -0.02245
Sc1 -0.00057 0.01159 -0.02922
Sc2 0.00372 0.00058 -0.01589
Sc3 0.00436 0.00142 0.00005
F1 -0.00324 0.00310 0.00321
F2 -0.00013 0.01033 0.00431
F3 0.00051 -0.00299 -0.00603
F4 0.00300 0.00338 -0.00503
F5 -0.03499 0.00756 0.08695
F6 0.01717 0.01328 -0.00275
F7 0.00272 -0.00023 -0.00243
F8 -0.00278 -0.00161 -0.00964
F9 0.00856 -0.00009 0.01889
F10 0.01110 -0.01338 -0.02510
F11 -0.00926 -0.00847 0.00707
F12 -0.00670 0.00022 -0.00561
F13 -0.00249 -0.00066 -0.00207
F14 0.00251 -0.00372 -0.00187
F15 -0.00107 0.00218 -0.00193
F16 -0.00177 -0.00020 -0.00675
F17 0.00088 -0.00148 -0.00179
F18 -0.00107 0.00637 -0.00015
F19 0.00071 -0.00012 -0.00310
F20 -0.00201 -0.00005 -0.00100
F21 0.00279 0.00076 -0.00243
F22 0.00522 0.00124 -0.00322
F23 0.00538 -0.00059 0.00528
F24 -0.00798 -0.00280 -0.00404
F25 -0.00071 0.00093 -0.00138
F26 -0.01085 0.00327 0.00643
F27 0.00191 -0.00303 -0.00081
F28 0.00069 0.00112 -0.00261
F29 0.00050 0.00342 -0.00582
F30 -0.00353 -0.00740 -0.01147
F31 -0.00313 0.00047 -0.00196
F32 -0.00006 -0.00076 0.00024
F33 0.00390 -0.00943 0.00190
Mg1 -0.00099 0.00025 0.00617
Mg2 0.00154 -0.00294 0.00270
Mg3 0.00053 0.00087 0.00575
In1 0.00456 -0.00392 0.00356
In2 0.00119 -0.00121 0.01458
In3 -0.00450 0.00196 0.02706

F6 moved by 0.01500 -0.00002 0.00000
Sm1 0.02362 -0.01704 -0.01193
Sm2 0.00256 -0.00052 0.00664
Sm3 -0.00170 0.00622 0.01525
Sc1 0.02442 0.01757 -0.01139
Sc2 0.00372 0.00057 -0.02140
Sc3 -0.00261 0.00170 -0.00796
F1 -0.00700 0.00433 -0.00190
F2 0.01769 0.01010 0.00534
F3 -0.00066 -0.00231 -0.00481
F4 0.00070 0.00056 0.00020
F5 0.02309 0.02025 -0.02226
F6 -0.08787 -0.01698 0.03933
F7 0.00117 -0.00962 -0.00361
F8 -0.00106 -0.00268 -0.00785
F9 0.00272 -0.00585 0.01006
F10 0.00461 0.00336 0.00005
F11 -0.00436 -0.01269 0.00012
F12 -0.00571 0.00020 -0.00371
F13 -0.00221 -0.00045 -0.00032
F14 0.00212 -0.00366 -0.00041
F15 -0.00146 0.00215 -0.00044
F16 -0.00253 -0.00020 -0.00466
F17 0.00016 -0.00169 -0.00031
F18 -0.00127 0.00661 0.00119
F19 0.00137 -0.00012 -0.00138
F20 -0.00113 0.00000 0.00120
F21 0.00234 0.00096 -0.00097
F22 0.00479 0.00108 -0.00173
F23 0.00441 -0.00261 0.00999
F24 -0.00693 -0.00276 -0.00201
F25 0.00209 -0.00033 -0.00344
F26 -0.00931 0.00143 -0.00709
F27 0.00194 -0.00379 0.00081
F28 0.00053 0.00180 -0.00070
F29 -0.00071 0.00345 -0.00342
F30 -0.00042 0.00048 0.00237
F31 -0.00181 0.00040 0.00020
F32 0.00055 0.00037 0.00035
F33 0.00083 -0.00103 0.00006
Mg1 -0.00101 0.00020 0.00280
Mg2 0.01351 0.00327 -0.00442
Mg3 0.00066 0.00087 0.00193
In1 0.00530 -0.00413 -0.00171
In2 0.00106 -0.00122 0.00946
In3 -0.00620 0.00176 0.02248

F6 moved by -0.01500 0.00002 0.00000
Sm1 -0.00376 -0.00514 0.01964
Sm2 0.00390 0.00049 0.00309
Sm3 0.00569 0.00760 0.01226
Sc1 -0.01889 -0.00452 0.00367
Sc2 0.00335 0.00061 -0.02535
Sc3 0.00571 -0.00102 -0.01092
F1 -0.00335 0.00347 -0.00083
F2 -0.01998 -0.00419 -0.00403
F3 -0.00140 -0.00228 -0.00457
F4 -0.00018 0.00061 0.00221
F5 -0.03315 -0.01073 0.01673
F6 0.08793 0.02394 -0.04276
F7 0.00025 0.00945 0.00514
F8 -0.00027 -0.00267 -0.00691
F9 0.00353 0.00358 0.00183
F10 0.00300 0.00301 0.00275
F11 -0.01182 -0.00876 0.00576
F12 -0.00498 0.00019 -0.00236
F13 -0.00159 -0.00049 0.00115
F14 0.00189 -0.00359 0.00059
F15 -0.00168 0.00210 0.00054
F16 -0.00305 -0.00020 -0.00329
F17 -0.00022 -0.00162 0.00076
F18 -0.00155 0.00642 0.00219
F19 0.00177 -0.00009 -0.00028
F20 -0.00052 0.00002 0.00264
F21 0.00203 0.00109 0.00007
F22 0.00449 0.00097 -0.00069
F23 0.00704 0.00048 0.00321
F24 -0.00602 -0.00289 0.00007
F25 -0.00403 0.00040 0.00412
F26 -0.00844 0.00305 -0.01019
F27 0.00065 -0.00326 0.00199
F28 -0.00022 0.00181 -0.00012
F29 -0.00139 0.00339 -0.00222
F30 -0.00623 -0.00409 -0.00490
F31 -0.00132 0.00064 0.00147
F32 -0.00091 -0.00068 0.00209
F33 0.01073 -0.01079 -0.00408
Mg1 -0.00104 0.00018 0.00038
Mg2 -0.01087 -0.00459 0.00861
Mg3 0.00056 0.00068 -0.00020
In1 0.00555 -0.00443 -0.00478
In2 0.00100 -0.00125 0.00604
In3 -0.00221 0.00311 0.01949

F6 moved by 0.00020 0.01500 -0.00001
Sm1 0.00769 0.00072 0.00182
Sm2 0.00261 0.00101 0.00158
Sm3 0.00467 0.00453 0.02170
Sc1 0.01120 0.03277 -0.00325
Sc2 0.00338 0.00060 -0.02343
Sc3 0.00265 0.00015 -0.01956
F1 -0.00283 0.00481 0.00326
F2 0.00588 0.00642 -0.00050
F3 -0.00100 -0.00347 -0.00554
F4 0.00035 0.00157 0.00104
F5 0.01226 0.00127 -0.01451
F6 -0.02180 -0.13939 0.01856
F7 -0.01171 0.01370 0.01580
F8 -0.00143 -0.00229 -0.00861
F9 -0.00549 0.00872 -0.00845
F10 0.00304 0.00018 0.00214
F11 -0.01170 -0.00540 0.00729
F12 -0.00529 0.00019 -0.00292
F13 -0.00148 -0.00052 0.00100
F14 0.00197 -0.00383 0.00035
F15 -0.00160 0.00234 0.00029
F16 -0.00280 -0.00021 -0.00394
F17 -0.00010 -0.00128 0.00047
F18 -0.00148 0.00614 0.00182
F19 0.00165 -0.00010 -0.00057
F20 -0.00076 0.00001 0.00206
F21 0.00215 0.00092 -0.00031
F22 0.00461 0.00113 -0.00108
F23 0.00102 0.00073 -0.00361
F24 -0.00643 -0.00284 -0.00096
F25 -0.00043 -0.00358 -0.00072
F26 -0.00440 0.01072 -0.01369
F27 0.00090 -0.00519 0.00203
F28 -0.00021 0.00355 0.00013
F29 -0.00082 0.00340 -0.00358
F30 0.00328 0.00081 0.00645
F31 -0.00049 0.00053 0.00256
F32 0.00026 0.00342 0.00032
F33 0.00110 0.04197 -0.00185
Mg1 -0.00108 0.00019 0.00117
Mg2 0.00760 0.01790 -0.00319
Mg3 0.00031 0.00070 -0.00016
In1 0.00559 -0.00437 -0.00272
In2 0.00100 -0.00124 0.00721
In3 -0.00187 0.00261 0.02411

F6 moved by -0.00020 -0.01500 0.00001
Sm1 0.01215 -0.02296 0.00597
Sm2 0.00384 -0.00104 0.00811
Sm3 -0.00062 0.00941 0.00585
Sc1 -0.00412 -0.01420 -0.00451
Sc2 0.00369 0.00057 -0.02332
Sc3 0.00044 0.00063 0.00049
F1 -0.00748 0.00302 -0.00594
F2 -0.00789 -0.00011 0.00185
F3 -0.00107 -0.00115 -0.00385
F4 0.00016 -0.00039 0.00138
F5 -0.02304 0.00735 0.00969
F6 0.02194 0.14249 -0.02377
F7 0.01262 -0.01366 -0.01381
F8 0.00009 -0.00306 -0.00617
F9 0.01137 -0.01083 0.01984
F10 0.00456 0.00618 0.00069
F11 -0.00451 -0.01601 -0.00139
F12 -0.00540 0.00020 -0.00314
F13 -0.00231 -0.00041 -0.00016
F14 0.00204 -0.00343 -0.00016
F15 -0.00154 0.00191 -0.00019
F16 -0.00278 -0.00019 -0.00401
F17 0.00005 -0.00202 -0.00002
F18 -0.00134 0.00689 0.00156
F19 0.00149 -0.00012 -0.00108
F20 -0.00089 0.00000 0.00177
F21 0.00222 0.00113 -0.00059
F22 0.00467 0.00092 -0.00135
F23 0.01045 -0.00278 0.01683
F24 -0.00652 -0.00281 -0.00098
F25 -0.00142 0.00361 0.00125
F26 -0.01311 -0.00606 -0.00386
F27 0.00169 -0.00191 0.00078
F28 0.00051 0.00009 -0.00094
F29 -0.00127 0.00344 -0.00206
F30 -0.00971 -0.00448 -0.00873
F31 -0.00262 0.00050 -0.00086
F32 -0.00063 -0.00366 0.00213
F33 0.01043 -0.05472 -0.00212
Mg1 -0.00096 0.00018 0.00200
Mg2 -0.00586 -0.02019 0.00849
Mg3 0.00090 0.00086 0.00187
In1 0.00526 -0.00419 -0.00377
In2 0.00105 -0.00123 0.00828
In3 -0.00655 0.00220 0.01793

F6 moved by 0.00139 0.00008 0.01493
Sm1 0.00443 -0.00905 0.02871
Sm2 0.00254 0.00006 -0.00295
Sm3 0.00063 0.00868 0.01087
Sc1 -0.00047 0.00417 0.02918
Sc2 0.00355 0.00062 -0.03054
Sc3 0.00278 -0.00209 -0.01068
F1 -0.00430 0.00520 0.00213
F2 -0.00484 0.00292 -0.01006
F3 -0.00138 -0.00264 -0.00287
F4 -0.00026 0.00084 0.00313
F5 -0.02090 -0.00444 -0.00200
F6 0.03313 0.02183 -0.07722
F7 -0.00206 0.01008 -0.00071
F8 0.00012 -0.00271 -0.00552
F9 0.00415 -0.01133 0.00657
F10 0.00316 0.00280 0.00296
F11 -0.01068 -0.00837 0.00660
F12 -0.00406 0.00018 -0.00060
F13 -0.00070 -0.00055 0.00298
F14 0.00155 -0.00340 0.00179
F15 -0.00201 0.00194 0.00173
F16 -0.00376 -0.00020 -0.00153
F17 -0.00058 -0.00148 0.00214
F18 -0.00192 0.00637 0.00358
F19 0.00231 -0.00008 0.00111
F20 0.00026 0.00001 0.00444
F21 0.00162 0.00130 0.00137
F22 0.00409 0.00080 0.00062
F23 0.01323 -0.00994 0.02084
F24 -0.00512 -0.00292 0.00185
F25 -0.00424 0.00050 0.00314
F26 -0.00651 0.00483 -0.01296
F27 0.00096 -0.00256 0.00311
F28 0.00006 0.00107 0.00087
F29 -0.00274 0.00339 0.00080
F30 -0.00361 0.00148 -0.00511
F31 -0.00117 0.00085 0.00224
F32 -0.00048 -0.00105 0.00089
F33 0.00725 -0.00770 -0.01001
Mg1 -0.00102 0.00011 -0.00271
Mg2 -0.00356 -0.00842 0.02834
Mg3 0.00081 0.00053 -0.00299
In1 0.00585 -0.00430 -0.00926
In2 0.00092 -0.00126 0.00181
In3 -0.00704 0.00396 0.01394

F6 moved by -0.00139 -0.00008 -0.01493
Sm1 0.01531 -0.01288 -0.02060
Sm2 0.00395 -0.00007 0.01267
Sm3 0.00341 0.00517 0.01655
Sc1 0.00601 0.00841 -0.03679
Sc2 0.00353 0.00055 -0.01624
Sc3 0.00032 0.00276 -0.00813
F1 -0.00601 0.00256 -0.00488
F2 0.00294 0.00334 0.01141
F3 -0.00070 -0.00195 -0.00651
F4 0.00076 0.00033 -0.00070
F5 0.01013 0.01342 -0.00259
F6 -0.03207 -0.01382 0.07187
F7 0.00338 -0.01021 0.00210
F8 -0.00144 -0.00265 -0.00923
F9 0.00196 0.00932 0.00524
F10 0.00445 0.00358 -0.00013
F11 -0.00554 -0.01308 -0.00071
F12 -0.00662 0.00021 -0.00546
F13 -0.00310 -0.00039 -0.00214
F14 0.00246 -0.00385 -0.00160
F15 -0.00113 0.00231 -0.00163
F16 -0.00182 -0.00019 -0.00641
F17 0.00053 -0.00182 -0.00169
F18 -0.00091 0.00667 -0.00020
F19 0.00083 -0.00014 -0.00276
F20 -0.00190 0.00000 -0.00060
F21 0.00275 0.00076 -0.00227
F22 0.00519 0.00125 -0.00304
F23 -0.00153 0.00750 -0.00718
F24 -0.00783 -0.00273 -0.00377
F25 0.00227 -0.00042 -0.00249
F26 -0.01124 -0.00036 -0.00432
F27 0.00163 -0.00447 -0.00030
F28 0.00025 0.00252 -0.00169
F29 0.00064 0.00345 -0.00641
F30 -0.00302 -0.00509 0.00253
F31 -0.00198 0.00019 -0.00058
F32 0.00013 0.00073 0.00153
F33 0.00430 -0.00416 0.00596
Mg1 -0.00102 0.00026 0.00588
Mg2 0.00562 0.00654 -0.02383
Mg3 0.00042 0.00102 0.00471
In1 0.00500 -0.00427 0.00276
In2 0.00113 -0.00121 0.01367
In3 -0.00145 0.00091 0.02801

F7 moved by 0.01500 -0.00002 0.00000
Sm1 0.00546 -0.01115 0.00449
Sm2 0.00331 -0.00006 0.01120
Sm3 0.00218 0.00721 0.02067
Sc1 0.05494 0.00291 -0.06179
Sc2 0.00393 0.00058 -0.01723
Sc3 0.02503 -0.00023 -0.05110
F1 -0.00600 0.00414 -0.00327
F2 0.00043 0.00284 0.00566
F3 -0.00038 -0.00272 -0.00677
F4 0.00084 0.00069 -0.00081
F5 0.00104 -0.00062 -0.00505
F6 0.00089 -0.00914 -0.00493
F7 -0.13948 -0.00033 0.11634
F8 -0.00195 -0.00261 -0.01002
F9 -0.00312 -0.00112 -0.00012
F10 0.00424 0.00271 -0.00040
F11 -0.00711 -0.00999 0.00096
F12 -0.00653 0.00021 -0.00527
F13 -0.00294 -0.00040 -0.00194
F14 0.00248 -0.00353 -0.00173
F15 -0.00111 0.00199 -0.00177
F16 -0.00179 -0.00020 -0.00650
F17 0.00050 -0.00167 -0.00161
F18 -0.00093 0.00656 -0.00016
F19 0.00074 -0.00013 -0.00304
F20 -0.00190 0.00000 -0.00062
F21 0.00271 0.00088 -0.00221
F22 0.00515 0.00113 -0.00298
F23 0.00827 -0.00113 0.01131
F24 -0.00789 -0.00282 -0.00368
F25 -0.00038 0.01179 -0.00223
F26 -0.00180 0.00910 -0.01391
F27 0.00606 0.00176 -0.00150
F28 0.00484 -0.00346 -0.00297
F29 0.00018 0.00341 -0.00452
F30 0.04727 -0.00147 0.01750
F31 -0.00892 0.00061 -0.00165
F32 -0.00069 -0.01093 -0.00099
F33 0.00751 0.00767 -0.00455
Mg1 -0.00108 0.00025 0.00572
Mg2 0.00820 -0.00068 -0.01107
Mg3 0.00019 0.00090 0.00516
In1 0.00515 -0.00419 0.00308
In2 0.00124 -0.00122 0.01397
In3 -0.00880 0.00243 0.02036

F7 moved by -0.01500 0.00002 0.00000
Sm1 0.01361 -0.01024 0.00409
Sm2 0.00316 0.00004 -0.00147
Sm3 0.00180 0.00665 0.00687
Sc1 -0.04504 0.00978 0.04970
Sc2 0.00314 0.00059 -0.02950
Sc3 -0.02365 0.00096 0.03515
F1 -0.00431 0.00366 0.00056
F2 -0.00240 0.00334 -0.00431
F3 -0.00168 -0.00189 -0.00262
F4 -0.00033 0.00049 0.00322
F5 -0.01181 0.00942 0.00019
F6 -0.00002 0.01525 0.00052
F7 0.13820 0.00014 -0.11325
F8 0.00061 -0.00274 -0.00476
F9 0.00909 -0.00110 0.01191
F10 0.00337 0.00364 0.00321
F11 -0.00910 -0.01142 0.00494
F12 -0.00416 0.00018 -0.00080
F13 -0.00086 -0.00054 0.00277
F14 0.00153 -0.00372 0.00191
F15 -0.00203 0.00226 0.00186
F16 -0.00378 -0.00020 -0.00145
F17 -0.00055 -0.00164 0.00205
F18 -0.00189 0.00648 0.00353
F19 0.00240 -0.00009 0.00139
F20 0.00024 0.00002 0.00445
F21 0.00166 0.00117 0.00130
F22 0.00413 0.00092 0.00055
F23 0.00324 -0.00103 0.00197
F24 -0.00507 -0.00283 0.00173
F25 -0.00137 -0.01173 0.00279
F26 -0.01575 -0.00442 -0.00354
F27 -0.00351 -0.00888 0.00432
F28 -0.00458 0.00713 0.00217
F29 -0.00227 0.00342 -0.00112
F30 -0.05400 -0.00217 -0.01980
F31 0.00591 0.00043 0.00324
F32 0.00050 0.01061 0.00336
F33 0.00390 -0.01947 0.00054
Mg1 -0.00097 0.00012 -0.00253
Mg2 -0.00525 -0.00004 0.01463
Mg3 0.00106 0.00065 -0.00342
In1 0.00569 -0.00438 -0.00955
In2 0.00081 -0.00125 0.00155
In3 0.00030 0.00243 0.02167

F7 moved by 0.00020 0.01500 -0.00001
Sm1 0.00988 -0.01494 0.00477
Sm2 0.00325 -0.00007 0.00489
Sm3 0.00202 0.00745 0.01368
Sc1 0.00215 0.02161 -0.00369
Sc2 0.00351 0.00048 -0.02338
Sc3 0.00196 0.01509 -0.01025
F1 -0.00519 0.00408 -0.00148
F2 -0.00121 0.00542 0.00036
F3 -0.00102 -0.00231 -0.00468
F4 0.00025 0.00057 0.00123
F5 -0.00440 0.00321 -0.00240
F6 -0.00883 0.01657 0.00856
F7 -0.00149 -0.05768 0.00051
F8 -0.00066 -0.00269 -0.00738
F9 0.00310 -0.00282 0.00592
F10 0.00386 0.00334 0.00128
F11 -0.00838 -0.01063 0.00308
F12 -0.00534 0.00020 -0.00303
F13 -0.00190 -0.00047 0.00041
F14 0.00202 -0.00364 0.00007
F15 -0.00158 0.00210 0.00006
F16 -0.00279 -0.00020 -0.00397
F17 -0.00003 -0.00166 0.00022
F18 -0.00141 0.00652 0.00169
F19 0.00157 -0.00015 -0.00083
F20 -0.00082 0.00000 0.00192
F21 0.00219 0.00104 -0.00045
F22 0.00464 0.00103 -0.00121
F23 0.00571 0.00091 0.00659
F24 -0.00646 -0.00237 -0.00091
F25 0.00880 0.01619 -0.01213
F26 -0.00986 0.00053 -0.00813
F27 0.00067 -0.00552 0.00155
F28 0.00074 -0.00020 -0.00050
F29 -0.00104 0.00348 -0.00285
F30 -0.00307 -0.00675 -0.00116
F31 -0.00159 -0.00149 0.00069
F32 -0.00920 0.01610 0.01394
F33 0.01660 0.00835 -0.01281
Mg1 -0.00102 0.00018 0.00159
Mg2 0.00138 -0.01385 0.00168
Mg3 0.00063 0.00107 0.00087
In1 0.00543 -0.00427 -0.00325
In2 0.00102 -0.00120 0.00776
In3 -0.00408 -0.00261 0.02121

F7 moved by -0.00020 -0.01500 0.00001
Sm1 0.00916 -0.00644 0.00396
Sm2 0.00323 0.00004 0.00483
Sm3 0.00200 0.00640 0.01378
Sc1 0.00269 -0.00875 -0.00333
Sc2 0.00355 0.00069 -0.02341
Sc3 0.00170 -0.01440 -0.00940
F1 -0.00513 0.00371 -0.00124
F2 -0.00081 0.00078 0.00091
F3 -0.00105 -0.00228 -0.00470
F4 0.00026 0.00061 0.00120
F5 -0.00651 0.00576 -0.00239
F6 0.01017 -0.01071 -0.01338
F7 0.00298 0.05743 0.00103
F8 -0.00067 -0.00266 -0.00737
F9 0.00306 0.00060 0.00595
F10 0.00375 0.00304 0.00153
F11 -0.00784 -0.01082 0.00283
F12 -0.00534 0.00019 -0.00303
F13 -0.00189 -0.00047 0.00043
F14 0.00199 -0.00360 0.00012
F15 -0.00157 0.00215 0.00004
F16 -0.00279 -0.00020 -0.00396
F17 -0.00003 -0.00165 0.00024
F18 -0.00141 0.00651 0.00169
F19 0.00157 -0.00007 -0.00082
F20 -0.00082 0.00001 0.00192
F21 0.00218 0.00103 -0.00045
F22 0.00464 0.00102 -0.00121
F23 0.00581 -0.00307 0.00669
F24 -0.00648 -0.00328 -0.00098
F25 -0.01103 -0.01655 0.01317
F26 -0.00786 0.00393 -0.00919
F27 0.00194 -0.00146 0.00125
F28 -0.00043 0.00374 -0.00032
F29 -0.00107 0.00336 -0.00277
F30 -0.00353 0.00311 -0.00138
F31 -0.00158 0.00253 0.00091
F32 0.00856 -0.01599 -0.01107
F33 -0.00469 -0.01993 0.00842
Mg1 -0.00102 0.00019 0.00157
Mg2 0.00154 0.01315 0.00194
Mg3 0.00060 0.00048 0.00087
In1 0.00541 -0.00430 -0.00325
In2 0.00103 -0.00127 0.00773
In3 -0.00431 0.00747 0.02067

F7 moved by 0.00139 0.00008 0.01493
Sm1 0.01230 -0.01082 0.00398
Sm2 0.00312 0.00002 -0.00569
Sm3 -0.00062 0.00687 0.00000
Sc1 -0.02163 0.00869 0.04992
Sc2 0.00317 0.00061 -0.03326
Sc3 -0.02842 0.00097 0.07083
F1 -0.00383 0.00354 0.00167
F2 -0.00230 0.00290 -0.00584
F3 -0.00204 -0.00152 -0.00107
F4 -0.00073 0.00037 0.00463
F5 -0.00916 0.00964 0.00089
F6 -0.00383 0.01680 -0.00343
F7 0.10258 -0.00233 -0.14824
F8 0.00148 -0.00283 -0.00289
F9 0.00479 -0.00084 0.01943
F10 0.00318 0.00413 0.00422
F11 -0.00922 -0.01188 0.00592
F12 -0.00340 0.00018 0.00066
F13 -0.00017 -0.00058 0.00435
F14 0.00130 -0.00414 0.00353
F15 -0.00227 0.00273 0.00346
F16 -0.00447 -0.00020 0.00029
F17 -0.00091 -0.00164 0.00330
F18 -0.00222 0.00647 0.00479
F19 0.00281 -0.00007 0.00278
F20 0.00100 0.00002 0.00624
F21 0.00127 0.00119 0.00247
F22 0.00375 0.00091 0.00174
F23 0.00284 -0.00119 -0.00012
F24 -0.00462 -0.00283 0.00255
F25 -0.00488 -0.01394 -0.00147
F26 -0.01319 -0.00367 -0.00377
F27 -0.00331 -0.01076 0.00507
F28 -0.00440 0.00899 0.00290
F29 -0.00273 0.00342 -0.00019
F30 -0.01798 -0.00199 -0.02785
F31 0.00348 0.00043 0.01637
F32 -0.00361 0.01440 0.00034
F33 0.00111 -0.01909 -0.00467
Mg1 -0.00092 0.00008 -0.00531
Mg2 -0.00272 -0.00017 0.02282
Mg3 -0.00109 0.00056 -0.00740
In1 0.00589 -0.00443 -0.01400
In2 0.00089 -0.00127 -0.00308
In3 -0.00029 0.00229 0.02312

F7 moved by -0.00139 -0.00008 -0.01493
Sm1 0.00679 -0.01056 0.00453
Sm2 0.00334 -0.00003 0.01534
Sm3 0.00469 0.00698 0.02746
Sc1 0.03012 0.00411 -0.05927
Sc2 0.00391 0.00057 -0.01352
Sc3 0.02760 -0.00023 -0.08524
F1 -0.00647 0.00426 -0.00434
F2 0.00032 0.00329 0.00717
F3 -0.00003 -0.00308 -0.00831
F4 0.00123 0.00081 -0.00219
F5 -0.00170 -0.00079 -0.00571
F6 0.00486 -0.01067 -0.00089
F7 -0.10015 0.00212 0.14688
F8 -0.00281 -0.00252 -0.01186
F9 0.00139 -0.00138 -0.00796
F10 0.00442 0.00223 -0.00138
F11 -0.00701 -0.00954 0.00001
F12 -0.00728 0.00021 -0.00671
F13 -0.00362 -0.00036 -0.00349
F14 0.00271 -0.00313 -0.00332
F15 -0.00088 0.00154 -0.00334
F16 -0.00111 -0.00020 -0.00822
F17 0.00085 -0.00167 -0.00283
F18 -0.00060 0.00657 -0.00140
F19 0.00033 -0.00014 -0.00442
F20 -0.00264 -0.00001 -0.00239
F21 0.00310 0.00086 -0.00336
F22 0.00552 0.00114 -0.00415
F23 0.00865 -0.00096 0.01332
F24 -0.00833 -0.00282 -0.00450
F25 0.00297 0.01390 0.00192
F26 -0.00448 0.00826 -0.01360
F27 0.00583 0.00355 -0.00221
F28 0.00462 -0.00524 -0.00367
F29 0.00063 0.00342 -0.00545
F30 0.01129 -0.00166 0.02519
F31 -0.00649 0.00061 -0.01423
F32 0.00325 -0.01455 0.00196
F33 0.01042 0.00717 0.00079
Mg1 -0.00113 0.00030 0.00845
Mg2 0.00564 -0.00054 -0.01914
Mg3 0.00229 0.00099 0.00908
In1 0.00496 -0.00414 0.00747
In2 0.00116 -0.00120 0.01851
In3 -0.00817 0.00257 0.01900

F8 moved by 0.01500 -0.00002 0.00000
Sm1 0.01280 -0.01075 0.00590
Sm2 -0.00510 -0.00118 0.01586
Sm3 0.04558 -0.00556 0.06258
Sc1 0.00302 0.00647 -0.01006
Sc2 0.00318 0.00061 -0.02771
Sc3 0.00130 0.00033 -0.01435
F1 -0.00713 0.00224 -0.00627
F2 -0.00096 0.00315 0.00136
F3 0.02424 0.01295 -0.01466
F4 0.02778 0.00038 -0.00791
F5 -0.00742 0.00234 -0.00008
F6 0.00012 0.00234 -0.00140
F7 -0.00062 -0.00010 0.00305
F8 -0.14289 -0.00946 -0.10936
F9 0.01882 -0.00017 0.01301
F10 0.00600 -0.00421 -0.00066
F11 -0.00438 -0.00469 0.00136
F12 -0.00430 0.00010 -0.00122
F13 -0.00282 -0.00061 -0.00122
F14 0.00173 -0.00349 0.00131
F15 -0.00185 0.00201 0.00126
F16 -0.00908 0.00007 -0.00024
F17 0.00172 -0.01109 0.00445
F18 -0.00052 0.01078 0.00239
F19 0.00209 -0.00010 0.00060
F20 0.00016 0.00000 0.00322
F21 0.00182 0.00153 0.00042
F22 0.00423 0.00054 -0.00030
F23 0.00626 -0.00109 0.00794
F24 -0.00556 -0.00282 0.00092
F25 -0.00124 -0.00010 0.00140
F26 -0.01073 0.00444 -0.00588
F27 0.00091 -0.00370 0.00267
F28 -0.00023 0.00199 0.00084
F29 -0.00200 0.00343 -0.00093
F30 -0.00185 -0.00179 0.00129
F31 -0.00070 0.00051 0.00246
F32 -0.00047 0.00000 0.00229
F33 0.00538 -0.00521 -0.00111
Mg1 0.00130 0.00072 -0.00048
Mg2 0.00156 -0.00038 -0.00054
Mg3 0.00063 0.00074 -0.00207
In1 0.04224 0.00761 0.04965
In2 0.00104 -0.00123 0.00328
In3 -0.00408 0.00244 0.01696

F8 moved by -0.01500 0.00002 0.00000
Sm1 0.00633 -0.01061 0.00282
Sm2 0.01153 0.00113 -0.00601
Sm3 -0.03776 0.01841 -0.03164
Sc1 0.00257 0.00634 0.00235
Sc2 0.00389 0.00056 -0.01912
Sc3 0.00180 0.00036 -0.00462
F1 -0.00316 0.00553 0.00351
F2 -0.00104 0.00304 -0.00005
F3 -0.02669 -0.01812 0.00526
F4 -0.02712 0.00102 0.01010
F5 -0.00353 0.00653 -0.00468
F6 0.00090 0.00385 -0.00304
F7 0.00194 -0.00014 -0.00150
F8 0.13969 0.00615 0.09478
F9 -0.01232 -0.00202 -0.00101
F10 0.00151 0.01049 0.00342
F11 -0.01183 -0.01660 0.00455
F12 -0.00638 0.00030 -0.00483
F13 -0.00101 -0.00033 0.00203
F14 0.00228 -0.00376 -0.00109
F15 -0.00130 0.00224 -0.00115
F16 0.00346 -0.00045 -0.00754
F17 -0.00166 0.00781 -0.00402
F18 -0.00226 0.00225 0.00096
F19 0.00106 -0.00012 -0.00222
F20 -0.00179 0.00000 0.00064
F21 0.00254 0.00054 -0.00130
F22 0.00504 0.00150 -0.00210
F23 0.00527 -0.00107 0.00535
F24 -0.00738 -0.00283 -0.00282
F25 -0.00068 0.00016 -0.00077
F26 -0.00702 0.00013 -0.01146
F27 0.00167 -0.00336 0.00016
F28 0.00053 0.00162 -0.00164
F29 -0.00012 0.00341 -0.00466
F30 -0.00474 -0.00185 -0.00377
F31 -0.00242 0.00053 -0.00076
F32 0.00010 -0.00029 0.00016
F33 0.00617 -0.00672 -0.00292
Mg1 -0.00334 -0.00034 0.00363
Mg2 0.00137 -0.00033 0.00413
Mg3 0.00059 0.00081 0.00374
In1 -0.03337 -0.01695 -0.05989
In2 0.00105 -0.00124 0.01211
In3 -0.00437 0.00242 0.02494

F8 moved by 0.00020 0.01500 -0.00001
Sm1 0.00791 -0.01583 0.00244
Sm2 0.00604 -0.01323 0.00494
Sm3 -0.01179 0.01972 0.00577
Sc1 0.00340 0.00754 -0.00302
Sc2 0.00373 0.00035 -0.02309
Sc3 0.00156 0.00038 -0.00933
F1 -0.00649 0.01006 0.00123
F2 -0.00078 0.00326 0.00102
F3 0.01320 0.00513 -0.00556
F4 0.00234 -0.00241 -0.00014
F5 -0.00534 0.00462 -0.00345
F6 0.00050 0.00348 -0.00225
F7 0.00072 -0.00014 0.00062
F8 -0.01008 -0.04066 -0.01228
F9 0.00042 -0.00130 0.00363
F10 -0.00035 0.01141 -0.00278
F11 -0.00549 -0.00849 0.00533
F12 -0.00555 0.00066 -0.00345
F13 -0.00187 0.00143 0.00019
F14 0.00198 -0.00357 0.00011
F15 -0.00157 0.00204 0.00002
F16 -0.00410 -0.00209 -0.00073
F17 -0.00449 0.00454 -0.00796
F18 -0.00052 0.01065 0.00354
F19 0.00166 -0.00015 -0.00069
F20 -0.00113 -0.00058 0.00166
F21 0.00211 0.00133 -0.00036
F22 0.00479 0.00076 -0.00149
F23 0.00576 -0.00106 0.00664
F24 -0.00651 -0.00281 -0.00102
F25 -0.00095 0.00008 0.00031
F26 -0.00819 0.00121 -0.00746
F27 0.00130 -0.00350 0.00140
F28 0.00016 0.00177 -0.00041
F29 -0.00103 0.00342 -0.00287
F30 -0.00343 -0.00190 -0.00142
F31 -0.00158 0.00051 0.00082
F32 -0.00018 -0.00019 0.00124
F33 0.00580 -0.00610 -0.00186
Mg1 -0.00139 -0.00274 0.00266
Mg2 0.00140 -0.00049 0.00170
Mg3 0.00057 0.00080 0.00085
In1 0.02014 0.01048 0.01748
In2 0.00153 -0.00081 0.00703
In3 -0.00423 0.00241 0.02101

F8 moved by -0.00020 -0.01500 0.00001
Sm1 0.01115 -0.00556 0.00611
Sm2 0.00044 0.01321 0.00482
Sm3 0.01544 -0.00553 0.02146
Sc1 0.00225 0.00529 -0.00457
Sc2 0.00335 0.00083 -0.02367
Sc3 0.00154 0.00031 -0.00956
F1 -0.00387 -0.00215 -0.00386
F2 -0.00122 0.00293 0.00029
F3 -0.01560 -0.00976 -0.00381
F4 -0.00182 0.00349 0.00255
F5 -0.00554 0.00433 -0.00136
F6 0.00052 0.00273 -0.00220
F7 0.00062 -0.00010 0.00089
F8 0.00916 0.03459 -0.00263
F9 0.00563 -0.00093 0.00808
F10 0.00810 -0.00520 0.00572
F11 -0.01067 -0.01295 0.00063
F12 -0.00513 -0.00027 -0.00262
F13 -0.00193 -0.00236 0.00062
F14 0.00203 -0.00368 0.00008
F15 -0.00157 0.00221 0.00008
F16 -0.00152 0.00171 -0.00713
F17 0.00433 -0.00781 0.00822
F18 -0.00232 0.00240 -0.00018
F19 0.00149 -0.00006 -0.00096
F20 -0.00051 0.00059 0.00219
F21 0.00226 0.00074 -0.00054
F22 0.00448 0.00128 -0.00093
F23 0.00576 -0.00110 0.00663
F24 -0.00644 -0.00284 -0.00091
F25 -0.00096 -0.00001 0.00031
F26 -0.00950 0.00328 -0.00990
F27 0.00129 -0.00355 0.00141
F28 0.00015 0.00184 -0.00040
F29 -0.00107 0.00342 -0.00276
F30 -0.00319 -0.00174 -0.00110
F31 -0.00155 0.00053 0.00086
F32 -0.00018 -0.00011 0.00119
F33 0.00575 -0.00585 -0.00217
Mg1 -0.00066 0.00311 0.00053
Mg2 0.00152 -0.00022 0.00192
Mg3 0.00064 0.00075 0.00086
In1 -0.00898 -0.01853 -0.02358
In2 0.00053 -0.00166 0.00842
In3 -0.00422 0.00245 0.02095

F8 moved by 0.00139 0.00008 0.01493
Sm1 0.01051 -0.01263 0.00454
Sm2 -0.00117 0.00146 0.03078
Sm3 0.03631 -0.00138 0.06148
Sc1 0.00246 0.00727 -0.01856
Sc2 0.00361 0.00063 -0.03214
Sc3 0.00111 0.00034 -0.01990
F1 -0.00923 0.00659 -0.00794
F2 -0.00048 0.00326 0.00255
F3 0.00929 0.00020 -0.02253
F4 0.00871 -0.00253 -0.01190
F5 -0.00616 0.00195 0.00013
F6 0.00000 0.00182 -0.00024
F7 -0.00207 -0.00008 0.00570
F8 -0.11406 -0.00618 -0.15320
F9 0.01278 -0.00112 0.01866
F10 0.00728 -0.00429 -0.00463
F11 -0.00362 -0.00436 -0.00176
F12 -0.00368 -0.00002 -0.00024
F13 -0.00508 -0.00050 -0.00391
F14 0.00133 -0.00324 0.00261
F15 -0.00224 0.00179 0.00257
F16 -0.01284 0.00169 0.01670
F17 0.00596 -0.01746 0.00445
F18 0.00171 0.01285 0.00024
F19 0.00308 -0.00011 0.00278
F20 -0.00039 0.00006 0.00347
F21 0.00136 0.00292 0.00153
F22 0.00373 -0.00072 0.00081
F23 0.00686 -0.00108 0.00948
F24 -0.00458 -0.00282 0.00299
F25 -0.00158 -0.00020 0.00266
F26 -0.00881 0.00516 -0.00264
F27 0.00048 -0.00385 0.00413
F28 -0.00066 0.00214 0.00230
F29 -0.00306 0.00344 0.00112
F30 -0.00036 -0.00183 0.00398
F31 0.00026 0.00050 0.00431
F32 -0.00081 0.00012 0.00356
F33 0.00513 -0.00463 0.00015
Mg1 0.00141 0.00129 -0.00083
Mg2 0.00172 -0.00047 -0.00343
Mg3 0.00051 0.00070 -0.00547
In1 0.05570 0.01203 0.08748
In2 0.00352 -0.00113 -0.00421
In3 -0.00395 0.00244 0.01238

F8 moved by -0.00139 -0.00008 -0.01493
Sm1 0.00859 -0.00878 0.00425
Sm2 0.00763 -0.00145 -0.02111
Sm3 -0.02950 0.01463 -0.03250
Sc1 0.00317 0.00557 0.01088
Sc2 0.00346 0.00055 -0.01465
Sc3 0.00199 0.00035 0.00098
F1 -0.00109 0.00118 0.00515
F2 -0.00153 0.00294 -0.00126
F3 -0.01113 -0.00470 0.01316
F4 -0.00840 0.00374 0.01443
F5 -0.00472 0.00693 -0.00492
F6 0.00102 0.00437 -0.00422
F7 0.00340 -0.00015 -0.00418
F8 0.11566 0.00290 0.14383
F9 -0.00656 -0.00108 -0.00668
F10 0.00030 0.01064 0.00733
F11 -0.01257 -0.01699 0.00761
F12 -0.00700 0.00041 -0.00581
F13 0.00129 -0.00044 0.00478
F14 0.00268 -0.00402 -0.00241
F15 -0.00090 0.00246 -0.00246
F16 0.00750 -0.00215 -0.02509
F17 -0.00611 0.01444 -0.00405
F18 -0.00456 0.00008 0.00314
F19 0.00006 -0.00010 -0.00444
F20 -0.00120 -0.00005 0.00046
F21 0.00300 -0.00088 -0.00243
F22 0.00555 0.00278 -0.00322
F23 0.00466 -0.00108 0.00380
F24 -0.00836 -0.00283 -0.00491
F25 -0.00033 0.00027 -0.00205
F26 -0.00886 -0.00057 -0.01458
F27 0.00211 -0.00321 -0.00132
F28 0.00096 0.00146 -0.00311
F29 0.00095 0.00340 -0.00674
F30 -0.00625 -0.00182 -0.00649
F31 -0.00339 0.00053 -0.00263
F32 0.00045 -0.00041 -0.00112
F33 0.00642 -0.00729 -0.00420
Mg1 -0.00347 -0.00090 0.00395
Mg2 0.00121 -0.00024 0.00706
Mg3 0.00071 0.00085 0.00718
In1 -0.05087 -0.02241 -0.10067
In2 -0.00150 -0.00134 0.01970
In3 -0.00450 0.00242 0.02957

F9 moved by 0.01500 -0.00002 0.00000
Sm1 0.00351 -0.01101 0.01881
Sm2 0.00514 -0.00018 0.00407
Sm3 0.03705 0.01010 0.05505
Sc1 0.03406 0.00591 0.04172
Sc2 0.00341 0.00059 -0.02919
Sc3 -0.00138 0.00035 -0.01675
F1 -0.00733 0.00400 -0.00562
F2 -0.00216 0.00319 -0.00181
F3 -0.00328 0.00077 -0.00148
F4 -0.00111 -0.00123 0.00402
F5 0.01354 0.00257 -0.00958
F6 0.00004 -0.00530 -0.00107
F7 -0.00545 -0.00001 0.00297
F8 0.01472 -0.00544 0.00079
F9 -0.12206 -0.00456 -0.09527
F10 0.00626 0.00866 -0.00079
F11 -0.00535 -0.01674 0.00064
F12 -0.00427 0.00018 -0.00102
F13 -0.00158 -0.00052 0.00167
F14 0.00161 -0.00355 0.00167
F15 -0.00197 0.00208 0.00163
F16 -0.00380 -0.00015 -0.00144
F17 -0.00046 -0.00258 0.00172
F18 -0.00178 0.00712 0.00322
F19 0.00226 -0.00010 0.00101
F20 0.00015 0.00005 0.00430
F21 0.00171 0.00130 0.00106
F22 0.00418 0.00078 0.00033
F23 0.00636 -0.00112 0.00789
F24 -0.00531 -0.00282 0.00138
F25 -0.00113 -0.00083 0.00099
F26 0.01532 0.00926 -0.01560
F27 0.00085 -0.00412 0.00317
F28 -0.00028 0.00242 0.00136
F29 -0.00227 0.00343 -0.00047
F30 0.00985 -0.00168 0.01202
F31 -0.00002 0.00050 0.00327
F32 -0.00036 0.00069 0.00189
F33 0.00566 0.00112 -0.00183
Mg1 -0.00084 0.00018 -0.00179
Mg2 0.00369 -0.00030 0.00136
Mg3 0.00063 0.00073 -0.00309
In1 0.00553 -0.00492 -0.01012
In2 0.00092 -0.00126 0.00218
In3 -0.00425 0.00244 0.01672

F9 moved by -0.01500 0.00002 0.00000
Sm1 0.01571 -0.01038 -0.01025
Sm2 0.00126 0.00014 0.00557
Sm3 -0.03694 0.00370 -0.03090
Sc1 -0.02667 0.00693 -0.04598
Sc2 0.00366 0.00058 -0.01755
Sc3 0.00443 0.00034 -0.00210
F1 -0.00299 0.00377 0.00296
F2 0.00019 0.00300 0.00313
F3 0.00130 -0.00539 -0.00781
F4 0.00167 0.00245 -0.00163
F5 -0.02441 0.00615 0.00491
F6 0.00086 0.01156 -0.00346
F7 0.00675 -0.00022 -0.00157
F8 -0.01641 0.00016 -0.01576
F9 0.13031 0.00213 0.10707
F10 0.00134 -0.00241 0.00362
F11 -0.01083 -0.00459 0.00530
F12 -0.00642 0.00022 -0.00505
F13 -0.00221 -0.00042 -0.00084
F14 0.00241 -0.00370 -0.00149
F15 -0.00117 0.00217 -0.00154
F16 -0.00177 -0.00025 -0.00653
F17 0.00041 -0.00071 -0.00127
F18 -0.00105 0.00591 0.00016
F19 0.00088 -0.00011 -0.00267
F20 -0.00180 -0.00004 -0.00047
F21 0.00266 0.00075 -0.00197
F22 0.00510 0.00127 -0.00276
F23 0.00515 -0.00104 0.00536
F24 -0.00764 -0.00283 -0.00332
F25 -0.00077 0.00090 -0.00039
F26 -0.03272 -0.00441 -0.00159
F27 0.00175 -0.00293 -0.00037
F28 0.00059 0.00118 -0.00218
F29 0.00017 0.00341 -0.00518
F30 -0.01634 -0.00196 -0.01448
F31 -0.00312 0.00054 -0.00161
F32 0.00001 -0.00099 0.00053
F33 0.00579 -0.01308 -0.00227
Mg1 -0.00121 0.00019 0.00497
Mg2 -0.00078 -0.00042 0.00231
Mg3 0.00059 0.00082 0.00483
In1 0.00535 -0.00361 0.00365
In2 0.00114 -0.00121 0.01334
In3 -0.00421 0.00242 0.02528

F9 moved by 0.00020 0.01500 -0.00001
Sm1 0.01057 -0.02480 0.00311
Sm2 0.00292 -0.00427 0.00621
Sm3 0.00185 0.01674 0.01471
Sc1 0.00279 0.01951 -0.00399
Sc2 0.00352 0.00056 -0.02344
Sc3 0.00155 0.00101 -0.00967
F1 -0.00497 0.00737 -0.00198
F2 -0.00094 0.00513 0.00080
F3 0.00017 -0.00188 0.00142
F4 0.00032 -0.00007 0.00056
F5 -0.00565 0.00451 -0.00347
F6 -0.00414 0.01275 -0.01204
F7 0.00059 -0.00182 0.00102
F8 0.00051 -0.00292 -0.00734
F9 -0.00197 -0.02892 0.00478
F10 0.00427 0.00343 0.00221
F11 -0.01100 -0.00764 0.00030
F12 -0.00532 0.00023 -0.00300
F13 -0.00202 -0.00029 0.00029
F14 0.00200 -0.00363 0.00012
F15 -0.00158 0.00212 0.00008
F16 -0.00283 -0.00026 -0.00396
F17 -0.00002 -0.00163 0.00008
F18 -0.00157 0.00698 0.00203
F19 0.00158 -0.00012 -0.00080
F20 -0.00078 -0.00006 0.00198
F21 0.00217 0.00104 -0.00043
F22 0.00464 0.00102 -0.00121
F23 0.00567 -0.00035 0.00648
F24 -0.00646 -0.00280 -0.00094
F25 -0.00079 0.00007 0.00002
F26 -0.00342 0.00283 -0.00738
F27 0.00131 -0.00359 0.00138
F28 0.00012 0.00181 -0.00032
F29 -0.00106 0.00343 -0.00280
F30 -0.00316 -0.00115 -0.00108
F31 -0.00154 0.00047 0.00089
F32 -0.00032 -0.00004 0.00150
F33 0.00943 0.00067 0.00456
Mg1 -0.00096 0.00003 0.00158
Mg2 0.00117 -0.00447 0.00208
Mg3 0.00061 0.00082 0.00079
In1 0.00589 -0.00271 -0.00371
In2 0.00100 -0.00120 0.00767
In3 -0.00418 0.00208 0.02096

F9 moved by -0.00020 -0.01500 0.00001
Sm1 0.00844 0.00344 0.00549
Sm2 0.00357 0.00425 0.00358
Sm3 0.00282 -0.00284 0.01318
Sc1 0.00226 -0.00670 -0.00447
Sc2 0.00355 0.00061 -0.02331
Sc3 0.00157 -0.00032 -0.00917
F1 -0.00533 0.00045 -0.00076
F2 -0.00106 0.00106 0.00053
F3 -0.00225 -0.00267 -0.01088
F4 0.00018 0.00123 0.00187
F5 -0.00525 0.00447 -0.00129
F6 0.00529 -0.00672 0.00789
F7 0.00077 0.00159 0.00042
F8 -0.00174 -0.00245 -0.00733
F9 0.00792 0.02669 0.00718
F10 0.00333 0.00297 0.00060
F11 -0.00529 -0.01376 0.00556
F12 -0.00536 0.00017 -0.00307
F13 -0.00178 -0.00065 0.00053
F14 0.00201 -0.00362 0.00007
F15 -0.00157 0.00213 0.00002
F16 -0.00275 -0.00014 -0.00398
F17 -0.00003 -0.00169 0.00037
F18 -0.00124 0.00606 0.00134
F19 0.00156 -0.00010 -0.00085
F20 -0.00087 0.00008 0.00185
F21 0.00220 0.00102 -0.00047
F22 0.00464 0.00103 -0.00121
F23 0.00586 -0.00181 0.00681
F24 -0.00649 -0.00285 -0.00100
F25 -0.00112 0.00001 0.00060
F26 -0.01423 0.00162 -0.00994
F27 0.00129 -0.00345 0.00142
F28 0.00019 0.00179 -0.00050
F29 -0.00104 0.00341 -0.00283
F30 -0.00360 -0.00250 -0.00160
F31 -0.00161 0.00057 0.00077
F32 -0.00004 -0.00027 0.00094
F33 0.00222 -0.01253 -0.00841
Mg1 -0.00108 0.00035 0.00160
Mg2 0.00177 0.00376 0.00149
Mg3 0.00061 0.00073 0.00094
In1 0.00493 -0.00587 -0.00280
In2 0.00105 -0.00127 0.00783
In3 -0.00428 0.00278 0.02100

F9 moved by 0.00139 0.00008 0.01493
Sm1 0.00615 -0.01023 0.03339
Sm2 0.00314 -0.00207 0.00284
Sm3 0.02728 0.01035 0.05483
Sc1 0.04779 0.00554 0.08611
Sc2 0.00325 0.00058 -0.03456
Sc3 0.00037 0.00031 -0.02487
F1 -0.00890 0.00278 -0.00819
F2 -0.00450 0.00333 -0.00466
F3 0.00076 0.00531 0.00799
F4 0.00000 -0.00158 0.00443
F5 0.00317 0.00214 -0.01671
F6 0.00453 -0.01189 -0.00186
F7 -0.00596 -0.00004 0.01538
F8 0.00774 -0.00522 0.00536
F9 -0.11091 -0.00145 -0.14902
F10 0.00616 0.00910 -0.00290
F11 -0.00410 -0.01703 -0.00236
F12 -0.00327 0.00018 0.00085
F13 -0.00107 -0.00051 0.00293
F14 0.00125 -0.00350 0.00314
F15 -0.00232 0.00206 0.00310
F16 -0.00476 -0.00015 0.00089
F17 -0.00065 -0.00299 0.00299
F18 -0.00230 0.00784 0.00495
F19 0.00289 -0.00010 0.00269
F20 0.00108 0.00000 0.00645
F21 0.00126 0.00155 0.00247
F22 0.00375 0.00057 0.00174
F23 0.00672 -0.00115 0.00868
F24 -0.00424 -0.00282 0.00359
F25 -0.00155 -0.00184 0.00184
F26 0.00277 0.00514 -0.02529
F27 0.00030 -0.00469 0.00473
F28 -0.00082 0.00301 0.00290
F29 -0.00336 0.00344 0.00165
F30 0.01192 -0.00160 0.01734
F31 0.00119 0.00048 0.00571
F32 -0.00075 0.00169 0.00273
F33 0.00921 0.00589 -0.00273
Mg1 -0.00061 0.00004 -0.00497
Mg2 0.00424 -0.00027 0.00120
Mg3 0.00056 0.00069 -0.00670
In1 0.00560 -0.00413 -0.01800
In2 0.00083 -0.00125 -0.00292
In3 -0.00385 0.00245 0.01285

F9 moved by -0.00139 -0.00008 -0.01493
Sm1 0.01296 -0.01117 -0.02464
Sm2 0.00331 0.00207 0.00672
Sm3 -0.02605 0.00349 -0.02873
Sc1 -0.03663 0.00733 -0.08745
Sc2 0.00382 0.00059 -0.01226
Sc3 0.00269 0.00038 0.00586
F1 -0.00140 0.00500 0.00554
F2 0.00248 0.00286 0.00589
F3 -0.00288 -0.01014 -0.01768
F4 0.00050 0.00278 -0.00200
F5 -0.01396 0.00677 0.01179
F6 -0.00349 0.01785 -0.00269
F7 0.00714 -0.00020 -0.01355
F8 -0.00912 -0.00010 -0.02024
F9 0.11414 -0.00054 0.15598
F10 0.00144 -0.00277 0.00575
F11 -0.01210 -0.00438 0.00834
F12 -0.00741 0.00021 -0.00690
F13 -0.00271 -0.00043 -0.00207
F14 0.00276 -0.00375 -0.00293
F15 -0.00082 0.00220 -0.00299
F16 -0.00083 -0.00025 -0.00882
F17 0.00059 -0.00031 -0.00251
F18 -0.00052 0.00518 -0.00156
F19 0.00026 -0.00012 -0.00432
F20 -0.00272 0.00001 -0.00259
F21 0.00310 0.00051 -0.00335
F22 0.00552 0.00148 -0.00414
F23 0.00479 -0.00101 0.00457
F24 -0.00870 -0.00283 -0.00550
F25 -0.00036 0.00187 -0.00125
F26 -0.02047 -0.00062 0.00779
F27 0.00229 -0.00238 -0.00190
F28 0.00112 0.00061 -0.00369
F29 0.00125 0.00340 -0.00726
F30 -0.01823 -0.00204 -0.01946
F31 -0.00430 0.00055 -0.00400
F32 0.00039 -0.00196 -0.00030
F33 0.00235 -0.01763 -0.00137
Mg1 -0.00144 0.00033 0.00810
Mg2 -0.00129 -0.00045 0.00253
Mg3 0.00066 0.00087 0.00837
In1 0.00524 -0.00445 0.01146
In2 0.00122 -0.00122 0.01835
In3 -0.00460 0.00241 0.02911

F10 moved by 0.01500 -0.00002 0.00000
Sm1 0.01797 -0.01655 0.00535
Sm2 0.01081 -0.00060 -0.00190
Sm3 0.01905 0.02605 0.01131
Sc1 0.00092 0.00738 -0.00353
Sc2 0.00369 0.00055 -0.02110
Sc3 0.00168 0.00036 -0.00739
F1 0.01092 0.01147 0.00233
F2 -0.00335 0.00298 -0.00050
F3 0.02699 0.01438 -0.01893
F4 -0.00049 -0.00004 0.00173
F5 -0.01033 0.00021 -0.00923
F6 0.00132 0.00234 -0.00294
F7 0.00110 -0.00007 0.00008
F8 0.00164 -0.00692 -0.00403
F9 0.00550 -0.00066 0.00803
F10 -0.06338 -0.01634 0.02050
F11 -0.01127 -0.01929 0.00721
F12 -0.00581 0.00026 -0.00390
F13 -0.00462 0.00003 0.00000
F14 0.00214 -0.00366 -0.00048
F15 -0.00143 0.00215 -0.00054
F16 -0.00249 -0.00035 -0.00423
F17 0.00362 -0.00461 -0.00257
F18 0.00021 0.00637 0.00072
F19 0.00135 -0.00012 -0.00144
F20 -0.00133 -0.00002 0.00086
F21 0.00235 0.00099 -0.00097
F22 0.00485 0.00107 -0.00181
F23 0.00548 -0.00109 0.00588
F24 -0.00693 -0.00283 -0.00191
F25 -0.00081 -0.00001 -0.00028
F26 -0.01060 0.00405 -0.00630
F27 0.00147 -0.00349 0.00081
F28 0.00033 0.00176 -0.00099
F29 -0.00058 0.00342 -0.00376
F30 -0.00361 -0.00193 -0.00206
F31 -0.00195 0.00052 0.00011
F32 -0.00002 -0.00011 0.00064
F33 0.00732 -0.00418 -0.00322
Mg1 -0.00147 -0.00031 0.00267
Mg2 0.00135 -0.00024 0.00323
Mg3 0.00057 0.00079 0.00223
In1 0.00082 -0.00498 -0.00230
In2 0.00127 -0.00116 0.00955
In3 -0.00425 0.00242 0.02308

F10 moved by -0.01500 0.00002 0.00000
Sm1 0.00088 -0.00497 0.00346
Sm2 -0.00327 -0.00015 0.01077
Sm3 -0.01528 -0.01190 0.01611
Sc1 0.00466 0.00546 -0.00407
Sc2 0.00339 0.00062 -0.02564
Sc3 0.00142 0.00033 -0.01148
F1 -0.02149 -0.00399 -0.00495
F2 0.00137 0.00322 0.00180
F3 -0.02824 -0.01835 0.00902
F4 0.00095 0.00120 0.00075
F5 -0.00040 0.00862 0.00424
F6 -0.00028 0.00387 -0.00151
F7 0.00024 -0.00016 0.00141
F8 -0.00287 0.00161 -0.01069
F9 0.00060 -0.00154 0.00377
F10 0.06982 0.02304 -0.01640
F11 -0.00511 -0.00211 -0.00130
F12 -0.00488 0.00013 -0.00217
F13 0.00079 -0.00093 0.00087
F14 0.00187 -0.00359 0.00066
F15 -0.00171 0.00211 0.00063
F16 -0.00308 -0.00005 -0.00372
F17 -0.00362 0.00125 0.00298
F18 -0.00303 0.00666 0.00264
F19 0.00179 -0.00010 -0.00021
F20 -0.00032 0.00003 0.00296
F21 0.00202 0.00106 0.00007
F22 0.00443 0.00098 -0.00062
F23 0.00604 -0.00107 0.00738
F24 -0.00602 -0.00282 -0.00003
F25 -0.00110 0.00008 0.00089
F26 -0.00707 0.00044 -0.01107
F27 0.00112 -0.00357 0.00199
F28 -0.00002 0.00185 0.00017
F29 -0.00152 0.00342 -0.00187
F30 -0.00301 -0.00172 -0.00048
F31 -0.00119 0.00052 0.00156
F32 -0.00034 -0.00019 0.00179
F33 0.00424 -0.00776 -0.00084
Mg1 -0.00059 0.00068 0.00051
Mg2 0.00157 -0.00047 0.00041
Mg3 0.00065 0.00076 -0.00050
In1 0.01000 -0.00363 -0.00417
In2 0.00079 -0.00131 0.00596
In3 -0.00420 0.00243 0.01891

F10 moved by 0.00020 0.01500 -0.00001
Sm1 0.00974 -0.00233 0.01003
Sm2 0.00437 0.00832 -0.00015
Sm3 0.01915 0.05338 0.02530
Sc1 0.00399 0.00404 -0.01018
Sc2 0.00349 0.00060 -0.02418
Sc3 0.00130 0.00021 -0.01062
F1 0.00210 0.00787 -0.00307
F2 -0.00322 0.00283 -0.00175
F3 0.01435 -0.00438 -0.01342
F4 0.00160 0.00627 -0.00164
F5 -0.00960 0.00341 0.01422
F6 0.00069 0.00008 -0.00263
F7 0.00020 0.00004 0.00175
F8 -0.00810 0.00574 -0.01429
F9 0.00872 -0.00098 0.01144
F10 -0.01832 -0.14331 -0.01053
F11 -0.02069 0.05304 -0.00746
F12 -0.00520 0.00013 -0.00266
F13 -0.00060 -0.00083 0.00578
F14 0.00197 -0.00377 0.00016
F15 -0.00161 0.00227 0.00012
F16 -0.00250 -0.00009 -0.00533
F17 -0.00232 0.00324 0.00269
F18 -0.00173 0.00317 0.00146
F19 0.00158 -0.00010 -0.00082
F20 -0.00091 0.00008 0.00138
F21 0.00215 0.00058 -0.00007
F22 0.00455 0.00149 -0.00081
F23 0.00571 -0.00117 0.00648
F24 -0.00638 -0.00283 -0.00078
F25 -0.00095 -0.00031 0.00026
F26 -0.01115 0.00804 -0.00550
F27 0.00125 -0.00368 0.00154
F28 0.00012 0.00198 -0.00028
F29 -0.00113 0.00342 -0.00265
F30 -0.00268 -0.00154 0.00014
F31 -0.00141 0.00053 0.00108
F32 -0.00014 0.00015 0.00105
F33 0.00752 -0.00192 -0.00379
Mg1 -0.00193 0.00062 -0.00016
Mg2 0.00173 0.00019 0.00277
Mg3 0.00061 0.00076 0.00063
In1 0.00682 -0.00647 0.00519
In2 0.00101 -0.00128 0.00835
In3 -0.00417 0.00250 0.02095

F10 moved by -0.00020 -0.01500 0.00001
Sm1 0.00904 -0.01970 -0.00056
Sm2 0.00273 -0.00900 0.00937
Sm3 -0.01325 -0.03364 0.00358
Sc1 0.00159 0.00885 0.00246
Sc2 0.00358 0.00057 -0.02262
Sc3 0.00179 0.00048 -0.00830
F1 -0.01253 0.00000 0.00036
F2 0.00120 0.00338 0.00303
F3 -0.01632 -0.00051 0.00403
F4 -0.00103 -0.00505 0.00395
F5 -0.00127 0.00527 -0.01897
F6 0.00033 0.00610 -0.00183
F7 0.00112 -0.00028 -0.00022
F8 0.00652 -0.01095 -0.00068
F9 -0.00242 -0.00131 0.00050
F10 0.02329 0.14633 0.01126
F11 0.00507 -0.07572 0.01378
F12 -0.00548 0.00027 -0.00339
F13 -0.00320 -0.00004 -0.00490
F14 0.00204 -0.00349 0.00004
F15 -0.00154 0.00199 -0.00001
F16 -0.00308 -0.00032 -0.00262
F17 0.00226 -0.00651 -0.00224
F18 -0.00109 0.00986 0.00193
F19 0.00156 -0.00012 -0.00082
F20 -0.00073 -0.00007 0.00246
F21 0.00222 0.00147 -0.00082
F22 0.00473 0.00056 -0.00160
F23 0.00581 -0.00099 0.00680
F24 -0.00657 -0.00282 -0.00114
F25 -0.00096 0.00037 0.00035
F26 -0.00664 -0.00345 -0.01173
F27 0.00134 -0.00338 0.00127
F28 0.00018 0.00163 -0.00053
F29 -0.00097 0.00342 -0.00296
F30 -0.00392 -0.00211 -0.00264
F31 -0.00172 0.00051 0.00060
F32 -0.00022 -0.00045 0.00139
F33 0.00404 -0.00999 -0.00026
Mg1 -0.00014 -0.00026 0.00330
Mg2 0.00121 -0.00091 0.00085
Mg3 0.00060 0.00079 0.00107
In1 0.00404 -0.00199 -0.01163
In2 0.00105 -0.00119 0.00712
In3 -0.00428 0.00236 0.02100

F10 moved by 0.00139 0.00008 0.01493
Sm1 0.01179 -0.00721 0.02827
Sm2 0.00832 -0.00844 0.02447
Sm3 0.00597 0.02302 0.04611
Sc1 0.00772 0.00335 -0.00662
Sc2 0.00346 0.00051 -0.03136
Sc3 0.00115 0.00026 -0.01688
F1 -0.01093 0.00403 -0.01555
F2 0.00067 0.00242 0.00318
F3 -0.01184 -0.01015 -0.00935
F4 0.00188 0.00212 -0.00303
F5 -0.01329 0.02191 0.02415
F6 -0.00076 0.00376 -0.00063
F7 -0.00109 -0.00022 0.00366
F8 -0.00252 -0.00725 -0.01282
F9 0.00109 -0.00024 0.00195
F10 0.01616 -0.01028 -0.06964
F11 -0.00393 -0.01710 -0.00768
F12 -0.00400 0.00024 -0.00036
F13 -0.00294 0.00393 0.00906
F14 0.00148 -0.00363 0.00200
F15 -0.00208 0.00214 0.00195
F16 -0.00328 -0.00060 -0.00214
F17 -0.00163 0.00165 0.00289
F18 -0.00088 0.00542 0.00291
F19 0.00243 -0.00011 0.00135
F20 -0.00001 -0.00020 0.00378
F21 0.00156 0.00095 0.00190
F22 0.00404 0.00125 0.00111
F23 0.00663 -0.00109 0.00898
F24 -0.00493 -0.00281 0.00225
F25 -0.00143 0.00003 0.00226
F26 -0.00725 0.00073 -0.01205
F27 0.00068 -0.00374 0.00343
F28 -0.00046 0.00204 0.00160
F29 -0.00266 0.00343 0.00037
F30 -0.00190 -0.00146 0.00193
F31 -0.00024 0.00051 0.00338
F32 -0.00068 -0.00014 0.00312
F33 0.00292 -0.00909 0.00102
Mg1 -0.00267 -0.00044 -0.00421
Mg2 0.00143 -0.00041 -0.00278
Mg3 0.00069 0.00073 -0.00378
In1 0.00421 -0.00120 -0.00379
In2 0.00114 -0.00108 0.00157
In3 -0.00406 0.00246 0.01405

F10 moved by -0.00139 -0.00008 -0.01493
Sm1 0.00660 -0.01505 -0.01801
Sm2 -0.00149 0.00813 -0.01523
Sm3 -0.00200 -0.00898 -0.01879
Sc1 -0.00203 0.00945 -0.00091
Sc2 0.00360 0.00067 -0.01542
Sc3 0.00195 0.00044 -0.00202
F1 0.00068 0.00384 0.01281
F2 -0.00266 0.00377 -0.00188
F3 0.00971 0.00550 0.00023
F4 -0.00138 -0.00098 0.00550
F5 0.00214 -0.01236 -0.02800
F6 0.00178 0.00245 -0.00383
F7 0.00242 -0.00002 -0.00216
F8 0.00121 0.00188 -0.00184
F9 0.00496 -0.00197 0.00975
F10 -0.00794 0.01718 0.07067
F11 -0.01234 -0.00424 0.01347
F12 -0.00668 0.00015 -0.00570
F13 -0.00083 -0.00501 -0.00846
F14 0.00253 -0.00363 -0.00180
F15 -0.00106 0.00211 -0.00185
F16 -0.00231 0.00021 -0.00578
F17 0.00156 -0.00498 -0.00243
F18 -0.00196 0.00764 0.00050
F19 0.00072 -0.00011 -0.00300
F20 -0.00162 0.00022 0.00008
F21 0.00281 0.00112 -0.00280
F22 0.00524 0.00078 -0.00353
F23 0.00490 -0.00106 0.00430
F24 -0.00801 -0.00284 -0.00417
F25 -0.00048 0.00004 -0.00165
F26 -0.01039 0.00376 -0.00540
F27 0.00191 -0.00332 -0.00062
F28 0.00076 0.00157 -0.00241
F29 0.00055 0.00341 -0.00599
F30 -0.00472 -0.00218 -0.00445
F31 -0.00289 0.00053 -0.00169
F32 0.00032 -0.00016 -0.00068
F33 0.00857 -0.00293 -0.00501
Mg1 0.00067 0.00082 0.00738
Mg2 0.00150 -0.00031 0.00640
Mg3 0.00053 0.00082 0.00549
In1 0.00665 -0.00737 -0.00285
In2 0.00091 -0.00139 0.01389
In3 -0.00440 0.00240 0.02790

F11 moved by 0.01500 -0.00002 0.00000
Sm1 0.02213 -0.01533 -0.01151
Sm2 0.01568 0.00403 -0.01014
Sm3 0.01208 0.01359 0.00496
Sc1 -0.00202 0.00599 -0.00358
Sc2 0.00369 0.00061 -0.02034
Sc3 0.00174 0.00038 -0.00657
F1 0.02915 0.00999 0.00439
F2 -0.00327 0.00337 0.00023
F3 -0.00179 -0.00010 -0.00226
F4 -0.00094 -0.00757 -0.00846
F5 -0.00651 0.00297 -0.00118
F6 0.00421 -0.00052 -0.00512
F7 0.00166 -0.00040 -0.00044
F8 0.00306 -0.00017 -0.00326
F9 0.00579 -0.00402 0.00968
F10 0.00082 -0.00971 0.00602
F11 -0.08484 -0.01703 0.05945
F12 -0.00591 0.00017 -0.00415
F13 -0.00479 -0.00050 -0.00102
F14 0.00219 -0.00365 -0.00066
F15 -0.00139 0.00214 -0.00070
F16 -0.00262 -0.00010 -0.00426
F17 0.00133 -0.00283 -0.00055
F18 0.00135 0.00941 -0.00035
F19 0.00128 -0.00011 -0.00164
F20 -0.00131 -0.00001 0.00067
F21 0.00244 0.00102 -0.00125
F22 0.00485 0.00100 -0.00199
F23 0.00538 -0.00101 0.00568
F24 -0.00707 -0.00283 -0.00220
F25 -0.00073 0.00007 -0.00043
F26 0.00219 0.01851 -0.02859
F27 0.00153 -0.00344 0.00061
F28 0.00038 0.00171 -0.00118
F29 -0.00043 0.00342 -0.00405
F30 -0.00385 -0.00177 -0.00249
F31 -0.00208 0.00052 -0.00014
F32 0.00000 -0.00019 0.00054
F33 0.00727 -0.00528 -0.00256
Mg1 -0.00122 0.00050 0.00347
Mg2 0.00097 -0.00084 0.00332
Mg3 0.00057 0.00079 0.00267
In1 0.00199 -0.00394 -0.00434
In2 0.00127 -0.00124 0.01008
In3 -0.00424 0.00240 0.02364

F11 moved by -0.01500 0.00002 0.00000
Sm1 -0.00406 -0.00528 0.02129
Sm2 -0.00898 -0.00367 0.01920
Sm3 -0.00801 0.00050 0.02259
Sc1 0.00765 0.00683 -0.00402
Sc2 0.00338 0.00057 -0.02646
Sc3 0.00136 0.00031 -0.01235
F1 -0.03881 -0.00180 -0.00720
F2 0.00131 0.00280 0.00107
F3 -0.00030 -0.00448 -0.00712
F4 0.00126 0.00878 0.01093
F5 -0.00433 0.00599 -0.00368
F6 -0.00325 0.00679 0.00071
F7 -0.00033 0.00017 0.00196
F8 -0.00439 -0.00525 -0.01152
F9 0.00030 0.00176 0.00210
F10 0.00700 0.01612 -0.00316
F11 0.06869 -0.00591 -0.05449
F12 -0.00477 0.00023 -0.00191
F13 0.00096 -0.00044 0.00185
F14 0.00182 -0.00360 0.00086
F15 -0.00176 0.00211 0.00081
F16 -0.00296 -0.00030 -0.00367
F17 -0.00140 -0.00049 0.00101
F18 -0.00417 0.00363 0.00375
F19 0.00187 -0.00011 0.00000
F20 -0.00033 0.00003 0.00319
F21 0.00193 0.00103 0.00035
F22 0.00443 0.00104 -0.00043
F23 0.00615 -0.00115 0.00760
F24 -0.00587 -0.00282 0.00028
F25 -0.00119 0.00000 0.00104
F26 -0.01989 -0.01431 0.01165
F27 0.00106 -0.00361 0.00220
F28 -0.00008 0.00190 0.00037
F29 -0.00168 0.00342 -0.00156
F30 -0.00276 -0.00187 -0.00003
F31 -0.00105 0.00052 0.00183
F32 -0.00036 -0.00011 0.00190
F33 0.00427 -0.00668 -0.00148
Mg1 -0.00082 -0.00013 -0.00031
Mg2 0.00197 0.00014 0.00029
Mg3 0.00065 0.00076 -0.00097
In1 0.00889 -0.00464 -0.00218
In2 0.00078 -0.00123 0.00538
In3 -0.00421 0.00246 0.01830

F11 moved by 0.00020 0.01500 -0.00001
Sm1 0.00237 0.00215 0.00631
Sm2 0.01121 0.01647 -0.00646
Sm3 0.00005 0.04373 0.00950
Sc1 0.00166 0.00308 0.00390
Sc2 0.00362 0.00067 -0.02287
Sc3 0.00176 0.00027 -0.00828
F1 0.00176 0.00134 -0.00214
F2 0.00049 0.00256 0.00465
F3 -0.00255 0.00464 -0.00210
F4 -0.00802 0.00531 0.02046
F5 -0.00365 0.01029 -0.00475
F6 -0.00138 0.00835 0.00024
F7 0.00139 -0.00004 -0.00050
F8 0.00526 -0.00045 -0.00162
F9 -0.00287 0.00198 0.00023
F10 -0.00513 0.06810 -0.00481
F11 -0.01423 -0.16461 0.02230
F12 -0.00548 0.00010 -0.00337
F13 -0.00446 -0.00063 -0.00229
F14 0.00203 -0.00347 0.00009
F15 -0.00156 0.00199 0.00005
F16 -0.00284 0.00013 -0.00311
F17 0.00063 -0.00567 -0.00020
F18 0.00086 0.01097 -0.00034
F19 0.00157 -0.00010 -0.00080
F20 -0.00067 0.00036 0.00297
F21 0.00228 0.00135 -0.00077
F22 0.00470 0.00064 -0.00140
F23 0.00582 -0.00114 0.00690
F24 -0.00652 -0.00283 -0.00105
F25 -0.00100 0.00045 0.00056
F26 0.00813 0.00863 -0.03007
F27 0.00132 -0.00334 0.00132
F28 0.00017 0.00162 -0.00050
F29 -0.00102 0.00342 -0.00287
F30 -0.00410 -0.00166 -0.00276
F31 -0.00170 0.00053 0.00063
F32 -0.00018 -0.00057 0.00142
F33 0.00575 -0.00972 -0.00166
Mg1 -0.00072 0.00081 0.00292
Mg2 0.00087 0.00010 0.00040
Mg3 0.00062 0.00076 0.00098
In1 0.00720 -0.00763 -0.00899
In2 0.00082 -0.00140 0.00713
In3 -0.00426 0.00247 0.02072

F11 moved by -0.00020 -0.01500 0.00001
Sm1 0.01602 -0.02295 0.00312
Sm2 -0.00417 -0.01594 0.01501
Sm3 0.00360 -0.03606 0.01791
Sc1 0.00395 0.00969 -0.01163
Sc2 0.00345 0.00050 -0.02391
Sc3 0.00133 0.00042 -0.01063
F1 -0.01212 0.00626 -0.00056
F2 -0.00250 0.00360 -0.00341
F3 0.00057 -0.00933 -0.00741
F4 0.00860 -0.00402 -0.01834
F5 -0.00732 -0.00145 0.00007
F6 0.00243 -0.00221 -0.00472
F7 -0.00007 -0.00020 0.00202
F8 -0.00675 -0.00482 -0.01328
F9 0.00920 -0.00421 0.01174
F10 0.01197 -0.06056 0.00706
F11 -0.00057 0.14732 -0.01541
F12 -0.00520 0.00030 -0.00269
F13 0.00069 -0.00034 0.00316
F14 0.00198 -0.00379 0.00011
F15 -0.00158 0.00227 0.00005
F16 -0.00273 -0.00053 -0.00485
F17 -0.00067 0.00238 0.00067
F18 -0.00372 0.00202 0.00374
F19 0.00158 -0.00012 -0.00085
F20 -0.00098 -0.00034 0.00086
F21 0.00209 0.00070 -0.00013
F22 0.00458 0.00141 -0.00102
F23 0.00570 -0.00102 0.00636
F24 -0.00642 -0.00282 -0.00088
F25 -0.00091 -0.00039 0.00004
F26 -0.02607 -0.00397 0.01303
F27 0.00128 -0.00372 0.00149
F28 0.00013 0.00199 -0.00031
F29 -0.00108 0.00342 -0.00275
F30 -0.00250 -0.00198 0.00026
F31 -0.00143 0.00051 0.00105
F32 -0.00018 0.00028 0.00101
F33 0.00579 -0.00219 -0.00239
Mg1 -0.00134 -0.00044 0.00023
Mg2 0.00208 -0.00080 0.00325
Mg3 0.00059 0.00079 0.00074
In1 0.00367 -0.00097 0.00258
In2 0.00123 -0.00107 0.00836
In3 -0.00420 0.00239 0.02125

F11 moved by 0.00139 0.00008 0.01493
Sm1 0.00565 -0.01102 0.03005
Sm2 -0.00652 -0.00893 0.04718
Sm3 0.00029 0.01380 0.04366
Sc1 0.00544 0.00901 -0.00631
Sc2 0.00324 0.00056 -0.03183
Sc3 0.00137 0.00044 -0.01720
F1 -0.01083 0.00351 -0.01853
F2 -0.00107 0.00542 0.00712
F3 0.00036 -0.00485 -0.01036
F4 -0.01060 0.02028 0.02029
F5 -0.00323 0.00653 -0.00662
F6 -0.00196 0.00718 0.00142
F7 -0.00122 0.00001 0.00377
F8 -0.00184 -0.00008 -0.01146
F9 0.00093 -0.00396 0.00106
F10 0.00773 -0.00832 -0.00902
F11 0.04126 0.00532 -0.10089
F12 -0.00380 0.00022 -0.00008
F13 0.00017 -0.00149 0.00354
F14 0.00147 -0.00352 0.00222
F15 -0.00210 0.00205 0.00218
F16 -0.00363 -0.00026 -0.00202
F17 -0.00152 -0.00060 0.00190
F18 -0.00535 0.00167 0.00599
F19 0.00245 -0.00011 0.00155
F20 0.00058 0.00011 0.00538
F21 0.00150 0.00119 0.00178
F22 0.00402 0.00091 0.00100
F23 0.00669 -0.00106 0.00924
F24 -0.00479 -0.00281 0.00253
F25 -0.00149 0.00028 0.00257
F26 -0.02973 -0.01922 0.00742
F27 0.00062 -0.00370 0.00359
F28 -0.00053 0.00198 0.00176
F29 -0.00280 0.00343 0.00065
F30 -0.00183 -0.00203 0.00153
F31 -0.00014 0.00050 0.00357
F32 -0.00071 -0.00030 0.00350
F33 0.00554 -0.00708 -0.00038
Mg1 -0.00097 -0.00015 -0.00372
Mg2 0.00052 -0.00063 -0.00395
Mg3 0.00071 0.00073 -0.00423
In1 0.00944 -0.00616 -0.00385
In2 0.00062 -0.00126 0.00075
In3 -0.00396 0.00239 0.01324

F11 moved by -0.00139 -0.00008 -0.01493
Sm1 0.01256 -0.00975 -0.02063
Sm2 0.01449 0.01036 -0.03973
Sm3 0.00376 0.00013 -0.01620
Sc1 0.00019 0.00381 -0.00121
Sc2 0.00383 0.00061 -0.01492
Sc3 0.00173 0.00026 -0.00167
F1 0.00044 0.00417 0.01587
F2 -0.00095 0.00083 -0.00569
F3 -0.00248 0.00031 0.00109
F4 0.01147 -0.01974 -0.01847
F5 -0.00762 0.00242 0.00175
F6 0.00297 -0.00093 -0.00585
F7 0.00256 -0.00024 -0.00228
F8 0.00058 -0.00528 -0.00319
F9 0.00514 0.00174 0.01066
F10 -0.00004 0.01466 0.01203
F11 -0.05790 -0.02789 0.10834
F12 -0.00688 0.00017 -0.00599
F13 -0.00400 0.00056 -0.00273
F14 0.00254 -0.00374 -0.00203
F15 -0.00104 0.00220 -0.00209
F16 -0.00195 -0.00013 -0.00591
F17 0.00149 -0.00274 -0.00145
F18 0.00260 0.01146 -0.00268
F19 0.00069 -0.00011 -0.00320
F20 -0.00223 -0.00010 -0.00155
F21 0.00287 0.00087 -0.00268
F22 0.00526 0.00113 -0.00343
F23 0.00483 -0.00110 0.00403
F24 -0.00816 -0.00284 -0.00446
F25 -0.00042 -0.00021 -0.00196
F26 0.01148 0.02327 -0.02452
F27 0.00198 -0.00335 -0.00079
F28 0.00084 0.00162 -0.00258
F29 0.00070 0.00340 -0.00629
F30 -0.00479 -0.00161 -0.00408
F31 -0.00300 0.00054 -0.00190
F32 0.00036 0.00000 -0.00107
F33 0.00603 -0.00488 -0.00368
Mg1 -0.00108 0.00054 0.00691
Mg2 0.00239 -0.00008 0.00757
Mg3 0.00051 0.00082 0.00595
In1 0.00135 -0.00243 -0.00278
In2 0.00144 -0.00121 0.01474
In3 -0.00449 0.00246 0.02874

F12 moved by 0.01500 -0.00002 0.00000
Sm1 0.00929 -0.01085 -0.00071
Sm2 0.00588 0.00007 0.00016
Sm3 0.00195 0.00682 0.00922
Sc1 0.00305 0.00644 -0.00878
Sc2 0.08272 -0.00305 0.04565
Sc3 0.00130 0.00033 -0.01309
F1 -0.00414 0.00393 0.00087
F2 -0.00021 0.00308 0.00245
F3 -0.00186 -0.00178 -0.00292
F4 -0.00066 0.00014 0.00218
F5 -0.00591 0.00452 -0.00100
F6 0.00015 0.00316 -0.00092
F7 -0.00051 -0.00010 0.00280
F8 0.00037 -0.00290 -0.00582
F9 0.00413 -0.00110 0.00787
F10 0.00334 0.00333 0.00279
F11 -0.00868 -0.01084 0.00455
F12 -0.17589 -0.00057 -0.12711
F13 0.00151 -0.00034 0.00066
F14 0.00219 -0.01127 -0.00003
F15 -0.00078 0.01023 0.00036
F16 -0.00109 -0.00022 -0.00609
F17 -0.00179 -0.00618 0.00810
F18 -0.00353 0.01190 0.00887
F19 0.00145 -0.00029 -0.00310
F20 -0.00322 0.00005 -0.00141
F21 0.02239 0.00100 -0.00739
F22 0.02722 0.00122 -0.00798
F23 0.00636 -0.00109 0.00827
F24 0.01006 -0.00242 0.01469
F25 -0.00133 -0.00053 0.00180
F26 -0.00946 0.00219 -0.00718
F27 0.00119 -0.00492 0.00172
F28 0.00005 0.00315 -0.00007
F29 -0.00832 0.00347 0.00140
F30 -0.00218 -0.00181 0.00077
F31 -0.00092 0.00052 0.00186
F32 -0.00055 0.00047 0.00273
F33 0.00543 -0.00599 -0.00070
Mg1 0.03979 0.00282 0.03515
Mg2 0.00149 -0.00041 -0.00135
Mg3 0.00314 0.00070 0.00187
In1 0.00631 -0.00420 -0.00396
In2 -0.00392 -0.00113 0.01770
In3 -0.00583 0.00245 0.01515

F12 moved by -0.01500 0.00002 0.00000
Sm1 0.00979 -0.01053 0.00942
Sm2 0.00055 -0.00009 0.00966
Sm3 0.00207 0.00703 0.01833
Sc1 0.00257 0.00638 0.00122
Sc2 -0.08124 0.00451 -0.09843
Sc3 0.00180 0.00037 -0.00576
F1 -0.00618 0.00386 -0.00360
F2 -0.00181 0.00312 -0.00117
F3 -0.00020 -0.00282 -0.00649
F4 0.00118 0.00104 0.00023
F5 -0.00496 0.00440 -0.00382
F6 0.00088 0.00304 -0.00356
F7 0.00186 -0.00013 -0.00132
F8 -0.00171 -0.00245 -0.00896
F9 0.00199 -0.00112 0.00391
F10 0.00427 0.00304 0.00001
F11 -0.00753 -0.01058 0.00134
F12 0.16638 0.00043 0.12350
F13 -0.00525 -0.00060 0.00024
F14 0.00193 0.00407 0.00027
F15 -0.00226 -0.00604 -0.00023
F16 -0.00453 -0.00018 -0.00180
F17 0.00166 0.00293 -0.00772
F18 0.00063 0.00104 -0.00561
F19 0.00167 0.00007 0.00146
F20 0.00163 -0.00003 0.00529
F21 -0.01793 0.00131 0.00654
F22 -0.01786 0.00056 0.00562
F23 0.00515 -0.00107 0.00498
F24 -0.02336 -0.00324 -0.01694
F25 -0.00058 0.00060 -0.00121
F26 -0.00823 0.00233 -0.01019
F27 0.00139 -0.00212 0.00108
F28 0.00024 0.00044 -0.00075
F29 0.00635 0.00336 -0.00694
F30 -0.00445 -0.00183 -0.00333
F31 -0.00222 0.00052 -0.00018
F32 0.00020 -0.00078 -0.00032
F33 0.00613 -0.00595 -0.00335
Mg1 -0.03746 -0.00213 -0.02832
Mg2 0.00143 -0.00030 0.00502
Mg3 -0.00192 0.00085 -0.00019
In1 0.00457 -0.00436 -0.00252
In2 0.00589 -0.00133 -0.00232
In3 -0.00255 0.00241 0.02691

F12 moved by 0.00020 0.01500 -0.00001
Sm1 0.00956 -0.01063 0.00431
Sm2 0.00307 0.00312 0.00472
Sm3 0.00215 0.00651 0.01385
Sc1 0.00280 0.00639 -0.00383
Sc2 0.00124 0.01321 -0.02521
Sc3 0.00156 -0.00007 -0.00949
F1 -0.00512 0.00374 -0.00142
F2 -0.00100 0.00309 0.00065
F3 -0.00152 -0.00193 -0.00391
F4 0.00056 0.00092 0.00071
F5 -0.00544 0.00448 -0.00241
F6 0.00052 0.00310 -0.00223
F7 0.00066 -0.00011 0.00076
F8 -0.00075 -0.00221 -0.00756
F9 0.00306 -0.00108 0.00592
F10 0.00386 0.00311 0.00146
F11 -0.00815 -0.01081 0.00301
F12 -0.00823 -0.02996 -0.00544
F13 -0.00181 -0.00184 0.00074
F14 -0.00265 0.00404 -0.00576
F15 0.00316 0.00879 0.00565
F16 -0.00267 0.00144 -0.00413
F17 -0.00112 -0.00030 -0.00805
F18 -0.00009 0.01030 0.01206
F19 0.00145 0.00223 -0.00070
F20 -0.00061 0.00385 0.00156
F21 0.00469 0.00164 -0.00158
F22 0.00326 0.00129 -0.00029
F23 0.00576 -0.00113 0.00663
F24 -0.00673 -0.00238 -0.00130
F25 -0.00093 0.00002 0.00024
F26 -0.00886 0.00227 -0.00866
F27 0.00144 -0.00337 0.00110
F28 0.00001 0.00189 -0.00005
F29 -0.00108 0.00106 -0.00296
F30 -0.00330 -0.00179 -0.00125
F31 -0.00158 0.00115 0.00081
F32 -0.00020 -0.00018 0.00128
F33 0.00577 -0.00597 -0.00201
Mg1 0.00298 0.01086 0.00442
Mg2 0.00146 -0.00030 0.00181
Mg3 0.00048 -0.00332 0.00076
In1 0.00544 -0.01093 -0.00274
In2 0.00111 -0.01346 0.00754
In3 -0.00420 0.00327 0.02103

F12 moved by -0.00020 -0.01500 0.00001
Sm1 0.00951 -0.01076 0.00431
Sm2 0.00341 -0.00314 0.00499
Sm3 0.00188 0.00734 0.01361
Sc1 0.00282 0.00643 -0.00381
Sc2 0.00682 -0.01214 -0.02072
Sc3 0.00155 0.00077 -0.00941
F1 -0.00519 0.00405 -0.00128
F2 -0.00100 0.00311 0.00066
F3 -0.00055 -0.00267 -0.00547
F4 -0.00005 0.00026 0.00172
F5 -0.00545 0.00444 -0.00239
F6 0.00051 0.00310 -0.00222
F7 0.00067 -0.00012 0.00075
F8 -0.00058 -0.00314 -0.00719
F9 0.00308 -0.00114 0.00590
F10 0.00375 0.00325 0.00136
F11 -0.00807 -0.01061 0.00291
F12 -0.00288 0.03053 -0.00115
F13 -0.00199 0.00090 0.00008
F14 0.00654 -0.01119 0.00579
F15 -0.00643 -0.00462 -0.00570
F16 -0.00291 -0.00184 -0.00380
F17 0.00108 -0.00296 0.00858
F18 -0.00270 0.00273 -0.00851
F19 0.00170 -0.00245 -0.00097
F20 -0.00106 -0.00386 0.00230
F21 -0.00027 0.00035 0.00065
F22 0.00604 0.00083 -0.00216
F23 0.00576 -0.00103 0.00665
F24 -0.00608 -0.00327 -0.00046
F25 -0.00099 0.00004 0.00038
F26 -0.00884 0.00226 -0.00868
F27 0.00116 -0.00371 0.00170
F28 0.00030 0.00174 -0.00076
F29 -0.00104 0.00578 -0.00257
F30 -0.00331 -0.00186 -0.00126
F31 -0.00156 -0.00011 0.00085
F32 -0.00016 -0.00011 0.00117
F33 0.00578 -0.00597 -0.00202
Mg1 -0.00557 -0.01060 -0.00163
Mg2 0.00146 -0.00041 0.00180
Mg3 0.00073 0.00488 0.00101
In1 0.00540 0.00235 -0.00382
In2 0.00098 0.01099 0.00797
In3 -0.00427 0.00158 0.02088

F12 moved by 0.00139 0.00008 0.01493
Sm1 0.00908 -0.01100 -0.00573
Sm2 0.00651 0.00023 -0.00883
Sm3 0.00198 0.00669 0.00489
Sc1 0.00325 0.00647 -0.01371
Sc2 0.07468 -0.00269 0.05781
Sc3 0.00161 0.00032 -0.01725
F1 -0.00302 0.00391 0.00315
F2 0.00056 0.00305 0.00418
F3 -0.00248 -0.00119 -0.00144
F4 -0.00119 -0.00054 0.00306
F5 -0.00639 0.00461 0.00039
F6 -0.00019 0.00323 0.00039
F7 -0.00167 -0.00009 0.00484
F8 0.00123 -0.00313 -0.00462
F9 0.00517 -0.00110 0.00977
F10 0.00290 0.00358 0.00428
F11 -0.00928 -0.01105 0.00616
F12 -0.14466 -0.00090 -0.15777
F13 -0.00124 -0.00007 0.00187
F14 0.00499 -0.01327 -0.00151
F15 0.00208 0.01193 -0.00115
F16 0.00048 -0.00016 -0.00945
F17 0.00256 -0.01238 0.01592
F18 0.00104 0.02041 0.01741
F19 0.00031 -0.00008 -0.00454
F20 -0.00499 -0.00024 -0.00498
F21 0.00984 -0.00124 -0.01155
F22 0.01237 0.00248 -0.01261
F23 0.00699 -0.00111 0.01027
F24 0.00516 -0.00252 0.01324
F25 -0.00163 -0.00067 0.00293
F26 -0.01006 0.00210 -0.00572
F27 0.00060 -0.00569 0.00279
F28 -0.00052 0.00395 0.00100
F29 -0.00387 0.00316 0.01463
F30 -0.00106 -0.00180 0.00288
F31 -0.00038 0.00049 0.00267
F32 -0.00085 0.00064 0.00385
F33 0.00510 -0.00601 0.00061
Mg1 0.02987 0.00217 0.04106
Mg2 0.00132 -0.00046 -0.00438
Mg3 0.00245 0.00066 0.00134
In1 0.00550 -0.00428 -0.00263
In2 -0.00123 -0.00084 0.02753
In3 -0.00294 0.00244 0.00893

F12 moved by -0.00139 -0.00008 -0.01493
Sm1 0.01000 -0.01039 0.01439
Sm2 0.00000 -0.00026 0.01854
Sm3 0.00204 0.00716 0.02261
Sc1 0.00237 0.00635 0.00610
Sc2 -0.07355 0.00410 -0.10801
Sc3 0.00148 0.00038 -0.00166
F1 -0.00729 0.00388 -0.00586
F2 -0.00257 0.00314 -0.00289
F3 0.00040 -0.00341 -0.00794
F4 0.00169 0.00171 -0.00065
F5 -0.00450 0.00431 -0.00520
F6 0.00122 0.00298 -0.00485
F7 0.00300 -0.00015 -0.00333
F8 -0.00255 -0.00223 -0.01014
F9 0.00096 -0.00112 0.00203
F10 0.00471 0.00279 -0.00147
F11 -0.00694 -0.01038 -0.00026
F12 0.13668 0.00077 0.15319
F13 -0.00257 -0.00086 -0.00106
F14 -0.00099 0.00612 0.00176
F15 -0.00525 -0.00780 0.00129
F16 -0.00604 -0.00023 0.00145
F17 -0.00248 0.00879 -0.01507
F18 -0.00375 -0.00701 -0.01366
F19 0.00283 -0.00013 0.00293
F20 0.00333 0.00026 0.00877
F21 -0.00556 0.00326 0.01072
F22 -0.00315 -0.00039 0.01025
F23 0.00452 -0.00105 0.00299
F24 -0.01826 -0.00314 -0.01538
F25 -0.00028 0.00075 -0.00232
F26 -0.00763 0.00243 -0.01164
F27 0.00199 -0.00134 0.00003
F28 0.00082 -0.00037 -0.00180
F29 0.00180 0.00369 -0.02078
F30 -0.00555 -0.00185 -0.00540
F31 -0.00275 0.00055 -0.00098
F32 0.00050 -0.00094 -0.00143
F33 0.00645 -0.00593 -0.00465
Mg1 -0.02865 -0.00159 -0.03612
Mg2 0.00161 -0.00025 0.00802
Mg3 -0.00125 0.00089 0.00029
In1 0.00536 -0.00428 -0.00376
In2 0.00329 -0.00164 -0.01209
In3 -0.00553 0.00242 0.03307

F13 moved by 0.01500 -0.00002 0.00000
Sm1 0.00727 -0.01178 -0.00124
Sm2 0.06808 -0.00820 0.07732
Sm3 0.00430 0.00770 0.01498
Sc1 0.00306 0.00657 -0.00759
Sc2 0.00616 0.00033 -0.02716
Sc3 0.00142 0.00036 -0.01377
F1 0.01047 0.00129 0.01360
F2 0.00017 0.00300 0.00269
F3 0.00097 0.00285 -0.00637
F4 0.00139 -0.00435 -0.00125
F5 -0.00555 0.00503 -0.00180
F6 0.00020 0.00352 -0.00099
F7 -0.00038 -0.00011 0.00260
F8 -0.00157 -0.00264 -0.01050
F9 0.00338 -0.00123 0.00671
F10 0.00108 0.00452 0.00054
F11 -0.01102 -0.01327 0.00535
F12 -0.00199 0.00024 -0.00271
F13 -0.16424 0.00479 -0.12531
F14 0.00127 -0.00397 0.00110
F15 -0.00221 0.00247 0.00107
F16 -0.00210 -0.00096 -0.00519
F17 0.01917 0.00501 -0.00599
F18 0.02287 0.00132 -0.00356
F19 0.00228 -0.00016 0.00034
F20 -0.00118 -0.00007 0.00061
F21 -0.00098 -0.00160 0.00544
F22 0.00200 0.00394 0.00330
F23 0.00628 -0.00108 0.00801
F24 -0.00558 -0.00278 0.00109
F25 -0.00125 0.00003 0.00145
F26 -0.00925 0.00142 -0.00769
F27 0.00095 -0.00368 0.00258
F28 -0.00019 0.00196 0.00075
F29 -0.00204 0.00343 -0.00099
F30 -0.00229 -0.00182 0.00060
F31 -0.00081 0.00051 0.00229
F32 -0.00048 -0.00012 0.00236
F33 0.00553 -0.00630 -0.00077
Mg1 0.04473 0.00585 0.04057
Mg2 0.00140 -0.00043 -0.00100
Mg3 0.00060 0.00077 -0.00163
In1 -0.00065 -0.00378 0.00639
In2 0.00295 -0.00095 0.00688
In3 -0.00420 0.00242 0.01687

F13 moved by -0.01500 0.00002 0.00000
Sm1 0.01176 -0.00963 0.00980
Sm2 -0.05803 0.00753 -0.06297
Sm3 -0.00024 0.00619 0.01255
Sc1 0.00256 0.00626 -0.00009
Sc2 0.00099 0.00084 -0.01972
Sc3 0.00168 0.00034 -0.00519
F1 -0.02047 0.00646 -0.01606
F2 -0.00215 0.00319 -0.00136
F3 -0.00305 -0.00737 -0.00301
F4 -0.00095 0.00549 0.00363
F5 -0.00533 0.00389 -0.00301
F6 0.00082 0.00268 -0.00345
F7 0.00170 -0.00013 -0.00106
F8 0.00025 -0.00271 -0.00428
F9 0.00276 -0.00099 0.00511
F10 0.00649 0.00185 0.00218
F11 -0.00526 -0.00821 0.00060
F12 -0.00874 0.00015 -0.00340
F13 0.16112 -0.00444 0.12542
F14 0.00273 -0.00329 -0.00089
F15 -0.00094 0.00179 -0.00096
F16 -0.00342 0.00055 -0.00280
F17 -0.01945 -0.00862 0.00640
F18 -0.02600 0.01205 0.00688
F19 0.00088 -0.00006 -0.00198
F20 -0.00051 0.00009 0.00318
F21 0.00539 0.00359 -0.00621
F22 0.00731 -0.00181 -0.00560
F23 0.00525 -0.00108 0.00529
F24 -0.00736 -0.00287 -0.00299
F25 -0.00067 0.00004 -0.00082
F26 -0.00845 0.00309 -0.00965
F27 0.00164 -0.00337 0.00025
F28 0.00049 0.00165 -0.00154
F29 -0.00007 0.00341 -0.00461
F30 -0.00431 -0.00182 -0.00310
F31 -0.00231 0.00053 -0.00059
F32 0.00011 -0.00017 0.00009
F33 0.00602 -0.00564 -0.00326
Mg1 -0.05072 -0.00607 -0.04150
Mg2 0.00153 -0.00028 0.00458
Mg3 0.00062 0.00078 0.00331
In1 0.01147 -0.00482 -0.01280
In2 -0.00087 -0.00151 0.00858
In3 -0.00425 0.00244 0.02503

F13 moved by 0.00020 0.01500 -0.00001
Sm1 0.01009 -0.00946 0.00467
Sm2 -0.00751 0.00862 -0.00501
Sm3 0.00148 0.00245 0.01387
Sc1 0.00283 0.00626 -0.00360
Sc2 0.00338 0.00449 -0.02375
Sc3 0.00156 0.00029 -0.00920
F1 -0.00628 0.00524 -0.00295
F2 -0.00105 0.00307 0.00051
F3 -0.00024 -0.00193 -0.00293
F4 -0.00260 0.00610 -0.00205
F5 -0.00549 0.00469 -0.00221
F6 0.00053 0.00305 -0.00230
F7 0.00072 -0.00012 0.00066
F8 -0.00081 -0.00077 -0.00743
F9 0.00303 -0.00093 0.00587
F10 0.00425 0.00277 0.00585
F11 -0.00817 -0.01088 0.00196
F12 -0.00516 -0.00118 -0.00263
F13 0.00085 -0.02426 0.00402
F14 0.00245 -0.00347 -0.00041
F15 -0.00203 0.00249 0.00046
F16 -0.00376 0.00430 -0.00488
F17 0.00717 0.00149 -0.00047
F18 -0.00664 0.00726 0.00277
F19 0.00154 0.00055 -0.00098
F20 -0.00056 0.00225 0.00198
F21 0.00196 0.00132 -0.00949
F22 0.00477 0.00387 0.00753
F23 0.00573 -0.00109 0.00657
F24 -0.00648 -0.00314 -0.00102
F25 -0.00094 0.00002 0.00024
F26 -0.00881 0.00241 -0.00882
F27 0.00133 -0.00352 0.00129
F28 0.00015 0.00183 -0.00044
F29 -0.00103 0.00336 -0.00284
F30 -0.00336 -0.00181 -0.00136
F31 -0.00161 0.00058 0.00075
F32 -0.00017 -0.00015 0.00116
F33 0.00574 -0.00598 -0.00209
Mg1 0.00747 0.01187 0.00851
Mg2 0.00147 -0.00033 0.00197
Mg3 0.00064 0.00039 0.00107
In1 0.00705 -0.01658 -0.00538
In2 0.00072 -0.00797 0.00939
In3 -0.00422 0.00253 0.02117

F13 moved by -0.00020 -0.01500 0.00001
Sm1 0.00901 -0.01191 0.00402
Sm2 0.01329 -0.00836 0.01409
Sm3 0.00254 0.01140 0.01353
Sc1 0.00279 0.00656 -0.00401
Sc2 0.00368 -0.00333 -0.02304
Sc3 0.00154 0.00040 -0.00968
F1 -0.00416 0.00258 0.00008
F2 -0.00096 0.00313 0.00078
F3 -0.00182 -0.00270 -0.00642
F4 0.00319 -0.00500 0.00457
F5 -0.00540 0.00422 -0.00259
F6 0.00050 0.00315 -0.00216
F7 0.00061 -0.00012 0.00085
F8 -0.00052 -0.00457 -0.00730
F9 0.00312 -0.00129 0.00594
F10 0.00335 0.00354 -0.00301
F11 -0.00804 -0.01052 0.00395
F12 -0.00551 0.00157 -0.00341
F13 -0.00426 0.02293 -0.00278
F14 0.00156 -0.00379 0.00060
F15 -0.00111 0.00176 -0.00037
F16 -0.00186 -0.00464 -0.00310
F17 -0.00735 -0.00475 0.00095
F18 0.00378 0.00568 0.00062
F19 0.00160 -0.00077 -0.00068
F20 -0.00108 -0.00223 0.00185
F21 0.00240 0.00066 0.00853
F22 0.00449 -0.00180 -0.01007
F23 0.00579 -0.00107 0.00670
F24 -0.00647 -0.00250 -0.00091
F25 -0.00097 0.00005 0.00037
F26 -0.00889 0.00212 -0.00853
F27 0.00126 -0.00353 0.00151
F28 0.00015 0.00178 -0.00037
F29 -0.00107 0.00347 -0.00279
F30 -0.00325 -0.00184 -0.00117
F31 -0.00153 0.00046 0.00093
F32 -0.00019 -0.00015 0.00127
F33 0.00581 -0.00595 -0.00196
Mg1 -0.00901 -0.01126 -0.00493
Mg2 0.00146 -0.00038 0.00167
Mg3 0.00058 0.00116 0.00066
In1 0.00381 0.00800 -0.00116
In2 0.00133 0.00551 0.00618
In3 -0.00423 0.00233 0.02081

F13 moved by 0.00139 0.00008 0.01493
Sm1 0.00783 -0.01086 -0.00867
Sm2 0.07519 -0.00863 0.08494
Sm3 0.00267 0.00512 0.01302
Sc1 0.00356 0.00646 -0.01309
Sc2 0.00818 -0.00051 -0.03768
Sc3 0.00124 0.00036 -0.01937
F1 0.00717 0.00143 0.01591
F2 0.00111 0.00295 0.00480
F3 0.00141 0.00354 -0.00772
F4 0.00227 -0.00519 -0.00370
F5 -0.00621 0.00574 0.00021
F6 -0.00025 0.00373 0.00052
F7 -0.00178 -0.00009 0.00507
F8 -0.00238 -0.00286 -0.01189
F9 0.00434 -0.00125 0.00836
F10 0.00312 0.00870 0.01022
F11 -0.00982 -0.01366 0.00646
F12 -0.00481 0.00052 -0.00153
F13 -0.14239 0.00529 -0.15568
F14 0.00048 -0.00487 0.00223
F15 -0.00285 0.00328 0.00213
F16 0.00056 -0.00115 -0.01015
F17 0.00740 -0.00182 -0.01163
F18 0.00614 0.00604 -0.00969
F19 0.00310 -0.00027 0.00134
F20 -0.00381 -0.00023 -0.00334
F21 0.00254 -0.00907 0.01786
F22 0.00475 0.01147 0.01119
F23 0.00694 -0.00108 0.00976
F24 -0.00433 -0.00269 0.00389
F25 -0.00162 -0.00003 0.00290
F26 -0.00985 0.00110 -0.00631
F27 0.00050 -0.00397 0.00405
F28 -0.00064 0.00225 0.00218
F29 -0.00340 0.00345 0.00162
F30 -0.00093 -0.00179 0.00313
F31 0.00017 0.00049 0.00413
F32 -0.00085 -0.00003 0.00381
F33 0.00507 -0.00653 0.00077
Mg1 0.03728 0.00515 0.05161
Mg2 0.00137 -0.00048 -0.00448
Mg3 0.00073 0.00081 -0.00459
In1 0.00152 -0.00327 0.01687
In2 0.00337 0.00011 0.00908
In3 -0.00413 0.00240 0.01149

F13 moved by -0.00139 -0.00008 -0.01493
Sm1 0.01122 -0.01052 0.01726
Sm2 -0.06359 0.00787 -0.07182
Sm3 0.00136 0.00872 0.01458
Sc1 0.00207 0.00637 0.00546
Sc2 -0.00117 0.00170 -0.00911
Sc3 0.00186 0.00033 0.00045
F1 -0.01733 0.00633 -0.01835
F2 -0.00311 0.00324 -0.00348
F3 -0.00346 -0.00806 -0.00172
F4 -0.00178 0.00633 0.00603
F5 -0.00467 0.00320 -0.00501
F6 0.00127 0.00247 -0.00496
F7 0.00310 -0.00014 -0.00355
F8 0.00103 -0.00249 -0.00293
F9 0.00179 -0.00097 0.00344
F10 0.00447 -0.00221 -0.00722
F11 -0.00642 -0.00780 -0.00053
F12 -0.00586 -0.00013 -0.00449
F13 0.13748 -0.00512 0.15622
F14 0.00355 -0.00237 -0.00203
F15 -0.00029 0.00097 -0.00202
F16 -0.00614 0.00074 0.00227
F17 -0.00730 -0.00141 0.01202
F18 -0.00887 0.00692 0.01304
F19 0.00003 0.00006 -0.00298
F20 0.00218 0.00023 0.00723
F21 0.00174 0.01143 -0.01929
F22 0.00449 -0.00968 -0.01387
F23 0.00458 -0.00108 0.00352
F24 -0.00862 -0.00296 -0.00581
F25 -0.00029 0.00010 -0.00229
F26 -0.00784 0.00341 -0.01104
F27 0.00209 -0.00309 -0.00123
F28 0.00094 0.00136 -0.00299
F29 0.00130 0.00339 -0.00724
F30 -0.00568 -0.00185 -0.00565
F31 -0.00330 0.00055 -0.00245
F32 0.00049 -0.00026 -0.00137
F33 0.00648 -0.00541 -0.00481
Mg1 -0.04349 -0.00530 -0.05111
Mg2 0.00156 -0.00023 0.00809
Mg3 0.00049 0.00073 0.00629
In1 0.00930 -0.00526 -0.02328
In2 -0.00134 -0.00259 0.00627
In3 -0.00432 0.00246 0.03045

F14 moved by 0.01500 -0.00002 0.00000
Sm1 0.00958 -0.01064 0.00609
Sm2 0.00369 -0.00016 0.00656
Sm3 0.00209 0.00695 0.01549
Sc1 0.00281 0.00638 -0.00192
Sc2 0.02459 0.00849 -0.03254
Sc3 -0.00006 -0.00047 -0.00804
F1 -0.00554 0.00391 -0.00212
F2 -0.00126 0.00309 0.00007
F3 -0.00090 -0.00237 -0.00514
F4 0.00033 0.00063 0.00081
F5 -0.00526 0.00443 -0.00292
F6 0.00063 0.00306 -0.00270
F7 0.00114 -0.00011 0.00000
F8 -0.00094 -0.00270 -0.00804
F9 0.00267 -0.00111 0.00518
F10 0.00394 0.00315 0.00087
F11 -0.00792 -0.01069 0.00240
F12 -0.00525 -0.00442 -0.00001
F13 -0.00262 -0.00002 -0.00105
F14 -0.08742 -0.01647 0.05313
F15 -0.00808 0.00380 0.00336
F16 -0.00184 -0.00078 -0.00509
F17 0.00026 -0.00183 0.00015
F18 -0.00094 0.00668 0.00147
F19 0.02239 0.00292 0.00516
F20 -0.00472 0.00074 0.00170
F21 0.02537 0.02005 -0.02405
F22 0.00437 0.00220 -0.00038
F23 0.00545 -0.00120 0.00593
F24 -0.00324 0.00028 0.00286
F25 -0.00054 -0.00032 -0.00011
F26 -0.00862 0.00230 -0.00922
F27 0.00498 -0.00381 -0.00231
F28 0.00110 0.00249 -0.00091
F29 -0.00150 -0.00689 -0.00636
F30 -0.00376 -0.00174 -0.00219
F31 -0.00374 -0.00037 0.00317
F32 -0.00001 0.00006 0.00110
F33 0.00588 -0.00595 -0.00248
Mg1 -0.00483 -0.00194 0.00295
Mg2 0.00160 -0.00025 0.00276
Mg3 0.01409 0.00797 -0.01004
In1 0.00469 -0.00421 -0.00214
In2 0.02510 -0.01506 -0.01277
In3 -0.00775 0.00400 0.02136

F14 moved by -0.01500 0.00002 0.00000
Sm1 0.00950 -0.01075 0.00256
Sm2 0.00278 0.00014 0.00314
Sm3 0.00194 0.00690 0.01200
Sc1 0.00281 0.00645 -0.00570
Sc2 -0.01745 -0.00735 -0.01418
Sc3 0.00311 0.00115 -0.01085
F1 -0.00477 0.00389 -0.00059
F2 -0.00074 0.00310 0.00123
F3 -0.00117 -0.00222 -0.00424
F4 0.00018 0.00055 0.00162
F5 -0.00562 0.00449 -0.00188
F6 0.00040 0.00314 -0.00175
F7 0.00019 -0.00012 0.00151
F8 -0.00039 -0.00265 -0.00672
F9 0.00347 -0.00111 0.00663
F10 0.00367 0.00322 0.00195
F11 -0.00830 -0.01073 0.00351
F12 -0.00552 0.00479 -0.00606
F13 -0.00116 -0.00092 0.00190
F14 0.09227 0.00769 -0.05420
F15 0.00495 0.00030 -0.00327
F16 -0.00374 0.00040 -0.00284
F17 -0.00032 -0.00147 0.00030
F18 -0.00189 0.00636 0.00191
F19 -0.01911 -0.00291 -0.00680
F20 0.00305 -0.00075 0.00209
F21 -0.02154 -0.01858 0.02396
F22 0.00496 -0.00014 -0.00206
F23 0.00607 -0.00096 0.00735
F24 -0.00969 -0.00598 -0.00478
F25 -0.00136 0.00038 0.00071
F26 -0.00907 0.00223 -0.00813
F27 -0.00234 -0.00325 0.00503
F28 -0.00079 0.00113 0.00008
F29 -0.00072 0.01368 0.00074
F30 -0.00286 -0.00190 -0.00033
F31 0.00067 0.00137 -0.00142
F32 -0.00035 -0.00035 0.00134
F33 0.00567 -0.00599 -0.00156
Mg1 0.00281 0.00235 0.00021
Mg2 0.00133 -0.00046 0.00087
Mg3 -0.01241 -0.00557 0.01096
In1 0.00618 -0.00436 -0.00435
In2 -0.02400 0.01394 0.02955
In3 -0.00070 0.00089 0.02060

F14 moved by 0.00020 0.01500 -0.00001
Sm1 0.00953 -0.01072 0.00385
Sm2 0.00353 -0.00034 0.00588
Sm3 0.00203 0.00704 0.01308
Sc1 0.00276 0.00644 -0.00370
Sc2 0.00727 0.00801 -0.02650
Sc3 0.00490 0.00080 -0.00613
F1 -0.00518 0.00394 -0.00137
F2 -0.00093 0.00312 0.00092
F3 -0.00108 -0.00265 -0.00451
F4 0.00003 0.00119 0.00195
F5 -0.00548 0.00436 -0.00231
F6 0.00048 0.00290 -0.00201
F7 0.00077 -0.00014 0.00023
F8 -0.00053 -0.00262 -0.00701
F9 0.00314 -0.00111 0.00601
F10 0.00377 0.00304 0.00141
F11 -0.00813 -0.01056 0.00306
F12 -0.01285 0.00780 -0.01190
F13 -0.00225 -0.00029 -0.00082
F14 -0.01109 -0.15029 0.01403
F15 -0.00359 0.05691 0.00051
F16 -0.00332 -0.00075 -0.00273
F17 0.00021 -0.00002 -0.00056
F18 -0.00111 0.00466 0.00072
F19 0.00220 0.00140 -0.00164
F20 0.00424 0.00165 0.01293
F21 0.01734 -0.00429 -0.01412
F22 0.00673 0.00843 -0.00351
F23 0.00616 -0.00106 0.00804
F24 -0.00036 0.00123 0.00532
F25 -0.00112 -0.00118 0.00081
F26 -0.00888 0.00235 -0.00858
F27 0.00148 -0.00708 0.00090
F28 0.00066 0.00540 -0.00141
F29 -0.01188 0.02025 0.01185
F30 -0.00371 -0.00186 -0.00176
F31 -0.00614 0.00219 -0.01004
F32 -0.00039 0.00124 0.00163
F33 0.00575 -0.00574 -0.00182
Mg1 0.00065 -0.00107 0.00618
Mg2 0.00118 -0.00047 0.00091
Mg3 0.01207 0.02605 -0.00895
In1 0.00386 -0.00388 -0.00698
In2 -0.01041 0.02397 0.01530
In3 -0.00231 0.00175 0.01286

F14 moved by -0.00020 -0.01500 0.00001
Sm1 0.00954 -0.01066 0.00479
Sm2 0.00294 0.00032 0.00380
Sm3 0.00199 0.00681 0.01440
Sc1 0.00286 0.00639 -0.00394
Sc2 -0.00116 -0.01154 -0.01961
Sc3 -0.00185 -0.00005 -0.01284
F1 -0.00513 0.00385 -0.00134
F2 -0.00108 0.00308 0.00038
F3 -0.00099 -0.00195 -0.00487
F4 0.00048 -0.00003 0.00048
F5 -0.00541 0.00456 -0.00249
F6 0.00054 0.00330 -0.00245
F7 0.00056 -0.00010 0.00129
F8 -0.00080 -0.00273 -0.00775
F9 0.00300 -0.00111 0.00580
F10 0.00384 0.00332 0.00141
F11 -0.00809 -0.01087 0.00285
F12 0.00247 -0.00749 0.00614
F13 -0.00154 -0.00063 0.00167
F14 0.01595 0.14427 -0.01413
F15 0.00047 -0.05152 -0.00050
F16 -0.00224 0.00034 -0.00525
F17 -0.00027 -0.00330 0.00104
F18 -0.00172 0.00840 0.00267
F19 0.00090 -0.00174 -0.00005
F20 -0.00588 -0.00171 -0.00910
F21 -0.01300 0.00678 0.01324
F22 0.00240 -0.00649 0.00124
F23 0.00535 -0.00109 0.00521
F24 -0.01280 -0.00689 -0.00746
F25 -0.00079 0.00128 -0.00020
F26 -0.00881 0.00217 -0.00877
F27 0.00106 0.00007 0.00198
F28 -0.00035 -0.00187 0.00058
F29 0.01020 -0.01383 -0.01804
F30 -0.00290 -0.00178 -0.00075
F31 0.00306 -0.00126 0.01176
F32 0.00004 -0.00156 0.00079
F33 0.00580 -0.00620 -0.00222
Mg1 -0.00275 0.00136 -0.00307
Mg2 0.00175 -0.00025 0.00273
Mg3 -0.00945 -0.02296 0.00902
In1 0.00700 -0.00468 0.00052
In2 0.01094 -0.02504 0.00177
In3 -0.00617 0.00303 0.02926

F14 moved by 0.00139 0.00008 0.01493
Sm1 0.00935 -0.01090 -0.00223
Sm2 0.00321 0.00024 -0.00143
Sm3 0.00193 0.00693 0.00691
Sc1 0.00320 0.00650 -0.01120
Sc2 0.00014 -0.00393 0.00795
Sc3 -0.00309 0.00206 -0.01776
F1 -0.00382 0.00390 0.00139
F2 0.00002 0.00309 0.00289
F3 -0.00170 -0.00222 -0.00266
F4 -0.00051 0.00094 0.00357
F5 -0.00613 0.00457 -0.00042
F6 0.00003 0.00336 -0.00053
F7 -0.00110 -0.00011 0.00427
F8 0.00050 -0.00268 -0.00505
F9 0.00461 -0.00110 0.00872
F10 0.00325 0.00324 0.00330
F11 -0.00885 -0.01071 0.00510
F12 -0.00552 -0.00599 -0.00440
F13 -0.00098 -0.00094 0.00231
F14 0.04730 0.00672 -0.09483
F15 0.00103 0.00034 -0.00950
F16 -0.00349 0.00043 -0.00299
F17 -0.00017 -0.00091 0.00150
F18 -0.00171 0.00569 0.00333
F19 -0.00237 0.00008 -0.00893
F20 0.00435 0.00607 0.01428
F21 -0.02007 -0.01479 0.00906
F22 0.00573 0.00085 -0.00379
F23 0.00613 -0.00081 0.00794
F24 -0.00718 0.00042 -0.00560
F25 -0.00108 0.00103 0.00179
F26 -0.00971 0.00213 -0.00659
F27 -0.00180 -0.00298 0.00376
F28 -0.00035 0.00082 -0.00078
F29 -0.00340 0.01550 -0.00416
F30 -0.00125 -0.00194 0.00221
F31 0.00587 -0.00860 0.01655
F32 -0.00013 -0.00104 0.00224
F33 0.00532 -0.00618 -0.00035
Mg1 -0.00063 0.00271 -0.00009
Mg2 0.00155 -0.00061 -0.00181
Mg3 -0.00599 -0.00746 0.02548
In1 0.00373 -0.00466 -0.01095
In2 -0.01311 0.01076 0.04091
In3 -0.00313 0.00016 0.02062

F14 moved by -0.00139 -0.00008 -0.01493
Sm1 0.00972 -0.01048 0.01089
Sm2 0.00327 -0.00026 0.01116
Sm3 0.00210 0.00692 0.02058
Sc1 0.00242 0.00633 0.00359
Sc2 0.00694 0.00528 -0.05482
Sc3 0.00625 -0.00138 -0.00110
F1 -0.00650 0.00389 -0.00410
F2 -0.00202 0.00310 -0.00159
F3 -0.00037 -0.00238 -0.00673
F4 0.00102 0.00024 -0.00114
F5 -0.00476 0.00435 -0.00439
F6 0.00100 0.00284 -0.00393
F7 0.00244 -0.00012 -0.00277
F8 -0.00184 -0.00267 -0.00972
F9 0.00153 -0.00112 0.00308
F10 0.00436 0.00312 -0.00049
F11 -0.00737 -0.01072 0.00081
F12 -0.00516 0.00628 -0.00169
F13 -0.00282 0.00000 -0.00148
F14 -0.04272 -0.01593 0.09524
F15 -0.00416 0.00374 0.00961
F16 -0.00209 -0.00082 -0.00497
F17 0.00012 -0.00238 -0.00105
F18 -0.00111 0.00734 0.00004
F19 0.00548 -0.00033 0.00729
F20 -0.00589 -0.00586 -0.01013
F21 0.02397 0.01658 -0.00994
F22 0.00358 0.00121 0.00133
F23 0.00539 -0.00136 0.00534
F24 -0.00575 -0.00610 0.00373
F25 -0.00083 -0.00098 -0.00118
F26 -0.00798 0.00239 -0.01077
F27 0.00444 -0.00409 -0.00098
F28 0.00065 0.00280 -0.00001
F29 0.00134 -0.00882 -0.00137
F30 -0.00538 -0.00170 -0.00474
F31 -0.00917 0.00996 -0.01533
F32 -0.00023 0.00076 0.00020
F33 0.00623 -0.00575 -0.00370
Mg1 -0.00142 -0.00233 0.00330
Mg2 0.00137 -0.00010 0.00543
Mg3 0.00805 0.00999 -0.02440
In1 0.00708 -0.00391 0.00444
In2 0.01414 -0.01225 -0.02478
In3 -0.00532 0.00472 0.02127

F15 moved by 0.01500 -0.00002 0.00000
Sm1 0.00958 -0.01065 0.00607
Sm2 0.00364 0.00006 0.00653
Sm3 0.00209 0.00692 0.01549
Sc1 0.00281 0.00643 -0.00194
Sc2 0.02368 -0.00681 -0.03252
Sc3 0.00001 0.00115 -0.00817
F1 -0.00553 0.00389 -0.00211
F2 -0.00126 0.00312 0.00007
F3 -0.00092 -0.00235 -0.00510
F4 0.00034 0.00066 0.00074
F5 -0.00526 0.00443 -0.00292
F6 0.00062 0.00307 -0.00268
F7 0.00112 -0.00013 0.00001
F8 -0.00094 -0.00267 -0.00803
F9 0.00267 -0.00111 0.00519
F10 0.00394 0.00315 0.00088
F11 -0.00793 -0.01070 0.00241
F12 -0.00464 0.00499 0.00054
F13 -0.00253 -0.00092 -0.00080
F14 -0.00451 -0.00558 0.00332
F15 -0.08840 0.01653 0.05253
F16 -0.00198 0.00033 -0.00493
F17 0.00048 -0.00182 -0.00010
F18 -0.00113 0.00678 0.00171
F19 0.02465 -0.00268 0.00555
F20 -0.00460 -0.00076 0.00172
F21 0.00173 0.00016 0.00061
F22 0.02200 -0.01635 -0.02390
F23 0.00546 -0.00094 0.00590
F24 -0.00282 -0.00728 0.00334
F25 -0.00081 -0.00017 0.00018
F26 -0.00862 0.00229 -0.00922
F27 0.00234 -0.00425 0.00095
F28 0.00386 0.00198 -0.00391
F29 -0.00034 0.01421 -0.00663
F30 -0.00375 -0.00192 -0.00218
F31 -0.00378 0.00144 0.00297
F32 0.00024 0.00020 0.00088
F33 0.00588 -0.00594 -0.00249
Mg1 -0.00476 0.00241 0.00249
Mg2 0.00162 -0.00042 0.00275
Mg3 0.01551 -0.00893 -0.01168
In1 0.00477 -0.00440 -0.00210
In2 0.02363 0.01161 -0.01264
In3 -0.00815 0.00100 0.02124

F15 moved by -0.01500 0.00002 0.00000
Sm1 0.00950 -0.01073 0.00257
Sm2 0.00282 -0.00008 0.00317
Sm3 0.00194 0.00693 0.01200
Sc1 0.00281 0.00640 -0.00568
Sc2 -0.01652 0.00788 -0.01423
Sc3 0.00304 -0.00045 -0.01071
F1 -0.00478 0.00390 -0.00060
F2 -0.00075 0.00308 0.00123
F3 -0.00115 -0.00225 -0.00428
F4 0.00017 0.00052 0.00168
F5 -0.00562 0.00449 -0.00189
F6 0.00041 0.00313 -0.00177
F7 0.00021 -0.00010 0.00150
F8 -0.00039 -0.00268 -0.00673
F9 0.00347 -0.00111 0.00662
F10 0.00367 0.00322 0.00194
F11 -0.00829 -0.01072 0.00350
F12 -0.00611 -0.00457 -0.00661
F13 -0.00126 -0.00001 0.00165
F14 0.00852 -0.00154 -0.00314
F15 0.08564 -0.01052 -0.05338
F16 -0.00361 -0.00073 -0.00300
F17 -0.00055 -0.00149 0.00055
F18 -0.00170 0.00626 0.00167
F19 -0.02139 0.00222 -0.00718
F20 0.00293 0.00080 0.00207
F21 0.00269 0.00187 -0.00153
F22 -0.01300 0.01886 0.02216
F23 0.00606 -0.00122 0.00737
F24 -0.01011 0.00171 -0.00528
F25 -0.00110 0.00024 0.00043
F26 -0.00907 0.00223 -0.00813
F27 0.00026 -0.00283 0.00184
F28 -0.00351 0.00163 0.00301
F29 -0.00186 -0.00728 0.00099
F30 -0.00287 -0.00172 -0.00035
F31 0.00071 -0.00037 -0.00122
F32 -0.00059 -0.00050 0.00155
F33 0.00567 -0.00600 -0.00155
Mg1 0.00275 -0.00206 0.00068
Mg2 0.00131 -0.00029 0.00087
Mg3 -0.01375 0.00948 0.01253
In1 0.00610 -0.00416 -0.00439
In2 -0.02241 -0.01529 0.02936
In3 -0.00030 0.00384 0.02072

F15 moved by 0.00020 0.01500 -0.00001
Sm1 0.00955 -0.01068 0.00475
Sm2 0.00297 0.00000 0.00382
Sm3 0.00199 0.00686 0.01431
Sc1 0.00287 0.00642 -0.00404
Sc2 -0.00101 0.01782 -0.01936
Sc3 -0.00220 0.00085 -0.01318
F1 -0.00513 0.00387 -0.00132
F2 -0.00107 0.00310 0.00039
F3 -0.00097 -0.00199 -0.00490
F4 0.00046 -0.00004 0.00061
F5 -0.00541 0.00456 -0.00247
F6 0.00054 0.00332 -0.00243
F7 0.00054 -0.00014 0.00136
F8 -0.00079 -0.00276 -0.00772
F9 0.00302 -0.00111 0.00583
F10 0.00383 0.00332 0.00142
F11 -0.00810 -0.01086 0.00287
F12 0.00297 0.00688 0.00628
F13 -0.00156 -0.00012 0.00153
F14 0.00378 0.04996 -0.00202
F15 0.01080 -0.15174 -0.01466
F16 -0.00228 -0.00048 -0.00528
F17 -0.00039 -0.00313 0.00125
F18 -0.00163 0.00849 0.00246
F19 0.00210 0.00094 0.00000
F20 -0.00578 0.00091 -0.00854
F21 -0.00041 0.00907 0.00230
F22 -0.00860 -0.00461 0.01266
F23 0.00534 -0.00099 0.00520
F24 -0.01423 0.00248 -0.00856
F25 -0.00069 0.00147 -0.00013
F26 -0.00882 0.00217 -0.00875
F27 0.00081 0.00036 0.00238
F28 -0.00016 -0.00185 0.00021
F29 0.01089 0.02004 -0.01722
F30 -0.00286 -0.00182 -0.00069
F31 0.00330 0.00338 0.01257
F32 -0.00003 -0.00158 0.00064
F33 0.00580 -0.00621 -0.00223
Mg1 -0.00263 -0.00146 -0.00279
Mg2 0.00174 -0.00040 0.00275
Mg3 -0.01058 0.02539 0.00924
In1 0.00691 -0.00393 0.00035
In2 0.01086 0.02226 0.00144
In3 -0.00576 0.00199 0.02968

F15 moved by -0.00020 -0.01500 0.00001
Sm1 0.00953 -0.01070 0.00389
Sm2 0.00350 -0.00002 0.00585
Sm3 0.00204 0.00699 0.01317
Sc1 0.00275 0.00640 -0.00360
Sc2 0.00735 -0.01159 -0.02655
Sc3 0.00525 -0.00021 -0.00579
F1 -0.00518 0.00393 -0.00138
F2 -0.00093 0.00310 0.00092
F3 -0.00110 -0.00261 -0.00448
F4 0.00005 0.00121 0.00181
F5 -0.00547 0.00436 -0.00233
F6 0.00049 0.00289 -0.00203
F7 0.00079 -0.00009 0.00016
F8 -0.00055 -0.00259 -0.00705
F9 0.00312 -0.00111 0.00598
F10 0.00378 0.00304 0.00140
F11 -0.00813 -0.01057 0.00305
F12 -0.01335 -0.00644 -0.01205
F13 -0.00223 -0.00083 -0.00068
F14 0.00031 -0.05836 0.00220
F15 -0.01347 0.15444 0.01415
F16 -0.00328 0.00010 -0.00269
F17 0.00033 -0.00020 -0.00078
F18 -0.00119 0.00458 0.00094
F19 0.00097 -0.00103 -0.00171
F20 0.00414 -0.00082 0.01235
F21 0.00461 -0.00687 -0.00305
F22 0.01786 0.00625 -0.01507
F23 0.00617 -0.00118 0.00804
F24 0.00104 -0.00810 0.00638
F25 -0.00122 -0.00138 0.00073
F26 -0.00887 0.00236 -0.00860
F27 0.00180 -0.00734 0.00041
F28 0.00039 0.00541 -0.00094
F29 -0.01254 -0.01280 0.01104
F30 -0.00375 -0.00182 -0.00182
F31 -0.00639 -0.00225 -0.01089
F32 -0.00033 0.00125 0.00180
F33 0.00575 -0.00573 -0.00181
Mg1 0.00053 0.00190 0.00589
Mg2 0.00119 -0.00030 0.00088
Mg3 0.01331 -0.02543 -0.00912
In1 0.00395 -0.00465 -0.00682
In2 -0.01029 -0.02611 0.01573
In3 -0.00272 0.00295 0.01245

F15 moved by 0.00139 0.00008 0.01493
Sm1 0.00934 -0.01087 -0.00228
Sm2 0.00320 -0.00018 -0.00149
Sm3 0.00193 0.00697 0.00687
Sc1 0.00320 0.00640 -0.01122
Sc2 0.00012 0.00791 0.00844
Sc3 -0.00306 -0.00131 -0.01769
F1 -0.00381 0.00392 0.00142
F2 0.00003 0.00303 0.00292
F3 -0.00168 -0.00226 -0.00269
F4 -0.00050 0.00087 0.00358
F5 -0.00613 0.00457 -0.00041
F6 0.00004 0.00335 -0.00055
F7 -0.00110 -0.00008 0.00425
F8 0.00051 -0.00272 -0.00504
F9 0.00461 -0.00110 0.00873
F10 0.00324 0.00326 0.00331
F11 -0.00885 -0.01070 0.00511
F12 -0.00492 0.00637 -0.00394
F13 -0.00095 -0.00011 0.00228
F14 0.00472 -0.00299 -0.00948
F15 0.04350 -0.01161 -0.09909
F16 -0.00336 -0.00085 -0.00312
F17 -0.00047 -0.00102 0.00190
F18 -0.00151 0.00557 0.00301
F19 -0.00254 -0.00024 -0.00940
F20 0.00441 -0.00526 0.01442
F21 0.00320 0.00140 -0.00295
F22 -0.01707 0.01791 0.01240
F23 0.00611 -0.00131 0.00789
F24 -0.00660 -0.00720 -0.00550
F25 -0.00088 0.00084 0.00138
F26 -0.00971 0.00214 -0.00657
F27 0.00088 -0.00252 0.00093
F28 -0.00307 0.00130 0.00191
F29 -0.00322 -0.00774 -0.00523
F30 -0.00127 -0.00163 0.00218
F31 0.00548 0.01013 0.01556
F32 -0.00029 -0.00117 0.00272
F33 0.00530 -0.00619 -0.00030
Mg1 -0.00027 -0.00249 -0.00001
Mg2 0.00157 -0.00017 -0.00188
Mg3 -0.00640 0.00939 0.02500
In1 0.00376 -0.00404 -0.01080
In2 -0.01398 -0.01433 0.04270
In3 -0.00349 0.00478 0.02073

F15 moved by -0.00139 -0.00008 -0.01493
Sm1 0.00973 -0.01051 0.01094
Sm2 0.00327 0.00015 0.01122
Sm3 0.00210 0.00688 0.02063
Sc1 0.00242 0.00643 0.00362
Sc2 0.00693 -0.00687 -0.05535
Sc3 0.00623 0.00202 -0.00117
F1 -0.00651 0.00387 -0.00413
F2 -0.00204 0.00317 -0.00163
F3 -0.00039 -0.00234 -0.00669
F4 0.00101 0.00031 -0.00116
F5 -0.00475 0.00435 -0.00440
F6 0.00099 0.00285 -0.00390
F7 0.00244 -0.00015 -0.00276
F8 -0.00184 -0.00263 -0.00972
F9 0.00152 -0.00112 0.00307
F10 0.00437 0.00311 -0.00050
F11 -0.00737 -0.01073 0.00080
F12 -0.00575 -0.00587 -0.00215
F13 -0.00285 -0.00083 -0.00146
F14 -0.00069 -0.00409 0.00967
F15 -0.04583 0.01772 0.09894
F16 -0.00221 0.00044 -0.00485
F17 0.00042 -0.00227 -0.00146
F18 -0.00130 0.00745 0.00037
F19 0.00565 0.00006 0.00775
F20 -0.00595 0.00510 -0.01025
F21 0.00121 0.00066 0.00201
F22 0.02577 -0.01550 -0.01462
F23 0.00542 -0.00084 0.00539
F24 -0.00634 0.00158 0.00365
F25 -0.00104 -0.00078 -0.00076
F26 -0.00798 0.00239 -0.01079
F27 0.00171 -0.00456 0.00190
F28 0.00344 0.00232 -0.00275
F29 0.00115 0.01470 -0.00029
F30 -0.00535 -0.00201 -0.00472
F31 -0.00877 -0.00942 -0.01430
F32 -0.00007 0.00088 -0.00028
F33 0.00625 -0.00575 -0.00375
Mg1 -0.00178 0.00286 0.00321
Mg2 0.00135 -0.00054 0.00550
Mg3 0.00842 -0.00875 -0.02382
In1 0.00706 -0.00453 0.00428
In2 0.01491 0.01077 -0.02643
In3 -0.00496 0.00005 0.02115

F16 moved by 0.01500 -0.00002 0.00000
Sm1 0.00976 -0.01047 0.00783
Sm2 -0.00251 -0.00070 0.00541
Sm3 0.00393 0.00686 0.01648
Sc1 0.00270 0.00635 0.00047
Sc2 -0.00081 0.00084 -0.02195
Sc3 0.00173 0.00035 -0.00537
F1 -0.00545 0.00370 -0.00243
F2 -0.00157 0.00311 -0.00065
F3 0.00073 -0.00188 -0.00592
F4 0.00318 0.00138 0.00323
F5 -0.00511 0.00450 -0.00346
F6 0.00077 0.00308 -0.00322
F7 0.00166 -0.00013 -0.00102
F8 -0.00688 -0.00388 -0.01698
F9 0.00206 -0.00114 0.00403
F10 0.00410 0.00347 0.00090
F11 -0.00794 -0.01077 0.00210
F12 -0.00363 0.00029 0.00007
F13 -0.00125 -0.00143 0.00371
F14 0.00295 -0.00419 -0.00070
F15 -0.00076 0.00262 -0.00062
F16 -0.15430 0.00075 0.11339
F17 0.00315 -0.01328 -0.00098
F18 0.00534 0.02093 0.00029
F19 -0.00285 0.00000 -0.00368
F20 0.04608 0.00096 0.01668
F21 0.00002 -0.00737 -0.00300
F22 0.00334 0.00913 -0.00312
F23 0.00532 -0.00108 0.00550
F24 -0.00697 -0.00284 -0.00235
F25 -0.00070 0.00004 -0.00066
F26 -0.00842 0.00221 -0.00999
F27 0.00161 -0.00353 0.00029
F28 0.00047 0.00179 -0.00152
F29 -0.00027 0.00340 -0.00401
F30 -0.00431 -0.00183 -0.00309
F31 -0.00229 0.00053 -0.00057
F32 0.00008 -0.00016 0.00026
F33 0.00604 -0.00598 -0.00303
Mg1 0.00560 -0.00039 -0.00772
Mg2 0.00144 -0.00032 0.00411
Mg3 0.00069 0.00080 0.00328
In1 0.08662 -0.00750 -0.06970
In2 0.02087 -0.00062 -0.03652
In3 -0.00422 0.00243 0.02424

F16 moved by -0.01500 0.00002 0.00000
Sm1 0.00932 -0.01092 0.00079
Sm2 0.00902 0.00069 0.00427
Sm3 0.00012 0.00699 0.01098
Sc1 0.00292 0.00648 -0.00813
Sc2 0.00794 0.00034 -0.02484
Sc3 0.00137 0.00034 -0.01355
F1 -0.00485 0.00409 -0.00027
F2 -0.00043 0.00309 0.00196
F3 -0.00281 -0.00272 -0.00344
F4 -0.00265 -0.00019 -0.00076
F5 -0.00577 0.00442 -0.00134
F6 0.00025 0.00312 -0.00122
F7 -0.00033 -0.00010 0.00254
F8 0.00567 -0.00146 0.00227
F9 0.00409 -0.00108 0.00779
F10 0.00351 0.00290 0.00192
F11 -0.00829 -0.01065 0.00382
F12 -0.00706 0.00010 -0.00616
F13 -0.00257 0.00049 -0.00291
F14 0.00105 -0.00308 0.00087
F15 -0.00239 0.00164 0.00069
F16 0.15468 -0.00158 -0.12491
F17 -0.00316 0.01020 0.00144
F18 -0.00819 -0.00825 0.00312
F19 0.00606 -0.00022 0.00211
F20 -0.04736 -0.00089 -0.01323
F21 0.00423 0.00949 0.00217
F22 0.00583 -0.00711 0.00075
F23 0.00621 -0.00108 0.00778
F24 -0.00598 -0.00281 0.00043
F25 -0.00121 0.00003 0.00128
F26 -0.00927 0.00232 -0.00735
F27 0.00098 -0.00353 0.00253
F28 -0.00017 0.00181 0.00072
F29 -0.00184 0.00344 -0.00160
F30 -0.00230 -0.00181 0.00058
F31 -0.00085 0.00051 0.00226
F32 -0.00044 -0.00013 0.00219
F33 0.00551 -0.00596 -0.00101
Mg1 -0.00772 0.00076 0.01096
Mg2 0.00148 -0.00039 -0.00050
Mg3 0.00049 0.00075 -0.00158
In1 -0.08261 -0.00067 0.06887
In2 -0.01830 -0.00179 0.05003
In3 -0.00423 0.00243 0.01770

F16 moved by 0.00020 0.01500 -0.00001
Sm1 0.00950 -0.01088 0.00450
Sm2 0.00422 -0.00562 0.00589
Sm3 0.00172 0.00826 0.01352
Sc1 0.00281 0.00644 -0.00378
Sc2 0.00368 -0.00468 -0.02340
Sc3 0.00155 0.00042 -0.00936
F1 -0.00529 0.00420 -0.00140
F2 -0.00102 0.00310 0.00062
F3 -0.00061 -0.00300 -0.00572
F4 0.00071 0.00008 0.00271
F5 -0.00545 0.00437 -0.00241
F6 0.00051 0.00309 -0.00225
F7 0.00068 -0.00012 0.00073
F8 -0.00051 -0.00460 -0.00564
F9 0.00310 -0.00117 0.00592
F10 0.00366 0.00331 0.00101
F11 -0.00801 -0.01039 0.00287
F12 -0.00534 0.00184 -0.00296
F13 -0.00262 0.00398 -0.00042
F14 0.00143 -0.00416 0.00078
F15 -0.00103 0.00182 -0.00065
F16 -0.00395 -0.03732 -0.00475
F17 -0.00797 0.00919 0.00576
F18 0.00864 0.01684 -0.00376
F19 0.00129 -0.00163 -0.00133
F20 -0.00039 -0.00463 0.00201
F21 -0.00272 0.01391 0.01093
F22 0.00961 0.01385 -0.01101
F23 0.00575 -0.00107 0.00662
F24 -0.00646 -0.00238 -0.00088
F25 -0.00095 0.00003 0.00030
F26 -0.00882 0.00228 -0.00868
F27 0.00127 -0.00359 0.00141
F28 0.00019 0.00181 -0.00049
F29 -0.00105 0.00347 -0.00280
F30 -0.00332 -0.00183 -0.00129
F31 -0.00158 0.00042 0.00081
F32 -0.00017 -0.00013 0.00120
F33 0.00579 -0.00595 -0.00204
Mg1 -0.00138 -0.01359 0.00113
Mg2 0.00146 -0.00037 0.00185
Mg3 0.00070 0.00141 0.00097
In1 0.00203 0.00415 -0.00161
In2 0.00256 0.00656 0.00414
In3 -0.00425 0.00229 0.02098

F16 moved by -0.00020 -0.01500 0.00001
Sm1 0.00958 -0.01050 0.00413
Sm2 0.00224 0.00560 0.00374
Sm3 0.00232 0.00559 0.01398
Sc1 0.00282 0.00639 -0.00384
Sc2 0.00335 0.00585 -0.02331
Sc3 0.00155 0.00027 -0.00955
F1 -0.00501 0.00359 -0.00129
F2 -0.00098 0.00309 0.00068
F3 -0.00145 -0.00158 -0.00366
F4 -0.00019 0.00107 -0.00028
F5 -0.00544 0.00455 -0.00239
F6 0.00051 0.00311 -0.00220
F7 0.00065 -0.00012 0.00078
F8 -0.00085 -0.00076 -0.00918
F9 0.00304 -0.00105 0.00588
F10 0.00395 0.00307 0.00181
F11 -0.00822 -0.01105 0.00305
F12 -0.00535 -0.00145 -0.00311
F13 -0.00114 -0.00496 0.00129
F14 0.00259 -0.00306 -0.00058
F15 -0.00211 0.00240 0.00075
F16 -0.00190 0.03719 -0.00324
F17 0.00768 -0.01232 -0.00515
F18 -0.01176 -0.00397 0.00729
F19 0.00189 0.00141 -0.00026
F20 -0.00127 0.00463 0.00186
F21 0.00721 -0.01210 -0.01217
F22 -0.00020 -0.01155 0.00830
F23 0.00577 -0.00109 0.00665
F24 -0.00650 -0.00327 -0.00106
F25 -0.00096 0.00004 0.00031
F26 -0.00887 0.00224 -0.00867
F27 0.00132 -0.00346 0.00141
F28 0.00011 0.00179 -0.00032
F29 -0.00104 0.00337 -0.00284
F30 -0.00329 -0.00181 -0.00123
F31 -0.00155 0.00062 0.00087
F32 -0.00019 -0.00017 0.00124
F33 0.00576 -0.00599 -0.00200
Mg1 -0.00062 0.01398 0.00206
Mg2 0.00146 -0.00035 0.00177
Mg3 0.00050 0.00014 0.00073
In1 0.00975 -0.01282 -0.00543
In2 -0.00094 -0.00912 0.01220
In3 -0.00420 0.00257 0.02099

F16 moved by 0.00139 0.00008 0.01493
Sm1 0.00940 -0.01104 -0.00409
Sm2 0.00508 -0.00009 0.00675
Sm3 -0.00276 0.00738 0.00198
Sc1 0.00314 0.00653 -0.01422
Sc2 0.00967 0.00010 -0.02548
Sc3 0.00136 0.00032 -0.01958
F1 -0.00452 0.00441 0.00068
F2 0.00035 0.00307 0.00379
F3 -0.00226 -0.00379 -0.00377
F4 0.00221 0.00203 0.00139
F5 -0.00637 0.00429 0.00036
F6 -0.00014 0.00314 0.00018
F7 -0.00175 -0.00009 0.00508
F8 0.00237 0.00041 0.01251
F9 0.00551 -0.00113 0.01035
F10 0.00358 0.00186 0.00321
F11 -0.00838 -0.00984 0.00483
F12 -0.00731 0.00007 -0.00797
F13 -0.00304 -0.00141 -0.00539
F14 0.00097 -0.00241 0.00112
F15 -0.00246 0.00089 0.00096
F16 0.10031 -0.00294 -0.16306
F17 -0.00262 0.00746 -0.00455
F18 -0.00569 -0.00278 -0.00398
F19 0.00938 -0.00042 0.01162
F20 -0.01665 -0.00020 -0.01842
F21 -0.00023 0.01709 0.00268
F22 0.00237 -0.01268 -0.00064
F23 0.00685 -0.00109 0.00937
F24 -0.00548 -0.00280 0.00176
F25 -0.00160 0.00007 0.00264
F26 -0.00994 0.00247 -0.00550
F27 0.00058 -0.00321 0.00443
F28 -0.00057 0.00152 0.00265
F29 -0.00253 0.00343 -0.00022
F30 -0.00088 -0.00179 0.00320
F31 0.00004 0.00051 0.00413
F32 -0.00083 -0.00016 0.00353
F33 0.00512 -0.00595 0.00041
Mg1 -0.00568 0.00046 0.01985
Mg2 0.00151 -0.00044 -0.00373
Mg3 -0.00182 0.00063 -0.00584
In1 -0.03601 -0.00274 0.04779
In2 -0.03621 -0.00362 0.10582
In3 -0.00410 0.00246 0.01337

F16 moved by -0.00139 -0.00008 -0.01493
Sm1 0.00968 -0.01034 0.01277
Sm2 0.00136 0.00007 0.00308
Sm3 0.00672 0.00647 0.02551
Sc1 0.00248 0.00629 0.00661
Sc2 -0.00263 0.00108 -0.02135
Sc3 0.00174 0.00037 0.00071
F1 -0.00581 0.00339 -0.00342
F2 -0.00236 0.00312 -0.00250
F3 0.00018 -0.00083 -0.00564
F4 -0.00164 -0.00084 0.00102
F5 -0.00452 0.00463 -0.00517
F6 0.00117 0.00306 -0.00464
F7 0.00309 -0.00015 -0.00357
F8 -0.00375 -0.00566 -0.02680
F9 0.00063 -0.00109 0.00146
F10 0.00404 0.00449 -0.00040
F11 -0.00783 -0.01157 0.00106
F12 -0.00335 0.00032 0.00195
F13 -0.00077 0.00048 0.00621
F14 0.00304 -0.00484 -0.00091
F15 -0.00069 0.00336 -0.00084
F16 -0.10818 0.00214 0.16128
F17 0.00261 -0.01079 0.00490
F18 0.00293 0.01586 0.00724
F19 -0.00643 0.00021 -0.01356
F20 0.01513 0.00021 0.02254
F21 0.00461 -0.01534 -0.00357
F22 0.00691 0.01493 -0.00171
F23 0.00467 -0.00107 0.00389
F24 -0.00747 -0.00285 -0.00368
F25 -0.00031 -0.00001 -0.00203
F26 -0.00775 0.00206 -0.01186
F27 0.00202 -0.00386 -0.00164
F28 0.00087 0.00210 -0.00348
F29 0.00043 0.00341 -0.00540
F30 -0.00574 -0.00185 -0.00573
F31 -0.00318 0.00053 -0.00246
F32 0.00047 -0.00013 -0.00110
F33 0.00644 -0.00599 -0.00446
Mg1 0.00366 -0.00010 -0.01678
Mg2 0.00142 -0.00027 0.00737
Mg3 0.00308 0.00092 0.00758
In1 0.04447 -0.00572 -0.05341
In2 0.04294 0.00141 -0.09764
In3 -0.00436 0.00240 0.02860

F17 moved by 0.01500 -0.00002 0.00000
Sm1 0.00906 -0.01092 0.00638
Sm2 0.01492 -0.00396 -0.01041
Sm3 -0.00145 0.00632 0.01586
Sc1 0.00262 0.00649 -0.00179
Sc2 0.00146 -0.00015 -0.02154
Sc3 0.00161 0.00036 -0.00731
F1 -0.00705 0.00441 -0.00181
F2 -0.00133 0.00311 -0.00013
F3 -0.00254 -0.00368 -0.00414
F4 0.02038 0.01557 -0.01615
F5 -0.00503 0.00449 -0.00335
F6 0.00070 0.00302 -0.00280
F7 0.00119 -0.00013 -0.00017
F8 0.00097 -0.00711 -0.00147
F9 0.00264 -0.00110 0.00532
F10 0.00740 0.00085 -0.00051
F11 -0.00675 -0.01009 0.00132
F12 -0.00703 -0.00090 -0.00029
F13 0.01755 0.00669 0.00596
F14 0.00230 -0.00340 -0.00007
F15 -0.00105 0.00176 -0.00044
F16 0.00034 -0.00813 -0.00687
F17 -0.07835 -0.02426 0.03830
F18 -0.00623 0.00622 0.00375
F19 0.00104 -0.00028 -0.00169
F20 0.00216 0.00353 0.00657
F21 0.00303 0.00149 -0.00144
F22 0.00844 0.00084 -0.00527
F23 0.00551 -0.00108 0.00599
F24 -0.00688 -0.00276 -0.00196
F25 -0.00082 0.00005 -0.00024
F26 -0.00841 0.00236 -0.00925
F27 0.00145 -0.00347 0.00083
F28 0.00032 0.00173 -0.00099
F29 -0.00056 0.00343 -0.00364
F30 -0.00382 -0.00184 -0.00222
F31 -0.00192 0.00051 0.00015
F32 -0.00004 -0.00017 0.00068
F33 0.00593 -0.00591 -0.00257
Mg1 0.01296 0.00682 -0.00863
Mg2 0.00148 -0.00034 0.00311
Mg3 0.00076 0.00089 0.00202
In1 0.02022 0.00620 -0.01146
In2 -0.00296 0.00010 0.00945
In3 -0.00421 0.00240 0.02294

F17 moved by -0.01500 0.00002 0.00000
Sm1 0.01003 -0.01046 0.00224
Sm2 -0.00930 0.00470 0.02107
Sm3 0.00552 0.00753 0.01162
Sc1 0.00301 0.00634 -0.00585
Sc2 0.00556 0.00132 -0.02525
Sc3 0.00149 0.00033 -0.01161
F1 -0.00322 0.00336 -0.00089
F2 -0.00067 0.00308 0.00144
F3 0.00052 -0.00087 -0.00527
F4 -0.02036 -0.01493 0.01914
F5 -0.00586 0.00443 -0.00145
F6 0.00032 0.00318 -0.00165
F7 0.00014 -0.00011 0.00169
F8 -0.00242 0.00177 -0.01337
F9 0.00350 -0.00112 0.00649
F10 0.00016 0.00555 0.00335
F11 -0.00949 -0.01136 0.00461
F12 -0.00359 0.00125 -0.00570
F13 -0.02108 -0.00733 -0.00513
F14 0.00171 -0.00386 0.00028
F15 -0.00208 0.00249 0.00055
F16 -0.00598 0.00763 -0.00107
F17 0.07892 0.01976 -0.03862
F18 0.00344 0.00666 -0.00039
F19 0.00210 0.00006 0.00005
F20 -0.00374 -0.00355 -0.00271
F21 0.00134 0.00058 0.00053
F22 0.00087 0.00120 0.00278
F23 0.00601 -0.00108 0.00729
F24 -0.00606 -0.00289 0.00004
F25 -0.00110 0.00001 0.00086
F26 -0.00929 0.00216 -0.00810
F27 0.00114 -0.00359 0.00198
F28 -0.00001 0.00188 0.00019
F29 -0.00154 0.00341 -0.00198
F30 -0.00279 -0.00181 -0.00030
F31 -0.00121 0.00053 0.00154
F32 -0.00032 -0.00012 0.00177
F33 0.00562 -0.00603 -0.00146
Mg1 -0.01471 -0.00573 0.01113
Mg2 0.00145 -0.00037 0.00050
Mg3 0.00046 0.00066 -0.00032
In1 -0.00924 -0.01454 0.00499
In2 0.00499 -0.00256 0.00602
In3 -0.00424 0.00246 0.01900

F17 moved by 0.00020 0.01500 -0.00001
Sm1 0.00879 -0.01031 0.00134
Sm2 0.00103 0.01715 0.00170
Sm3 0.00458 0.00279 0.02115
Sc1 0.00304 0.00635 -0.00309
Sc2 0.00675 0.00086 -0.01955
Sc3 0.00150 0.00034 -0.00980
F1 -0.00288 0.00290 0.00347
F2 -0.00066 0.00305 0.00113
F3 -0.00063 0.00390 -0.00408
F4 0.02077 -0.00022 -0.01514
F5 -0.00518 0.00548 -0.00262
F6 0.00048 0.00347 -0.00206
F7 0.00066 -0.00012 0.00076
F8 -0.00997 0.00356 -0.02230
F9 0.00214 -0.00106 0.00465
F10 0.00094 0.00805 0.00495
F11 -0.00927 -0.01471 0.00414
F12 -0.00990 0.00153 -0.01320
F13 0.00519 0.00261 -0.00037
F14 0.00183 -0.00199 0.00083
F15 -0.00173 0.00067 0.00069
F16 -0.01427 0.01052 0.00605
F17 -0.02312 -0.16068 0.03306
F18 -0.00415 0.05148 0.00185
F19 0.00191 -0.00005 0.00031
F20 0.00744 0.00651 0.01177
F21 0.00316 0.00457 -0.00135
F22 0.00511 -0.00266 -0.00178
F23 0.00578 -0.00108 0.00668
F24 -0.00688 -0.00286 -0.00155
F25 -0.00097 0.00014 0.00037
F26 -0.00882 0.00143 -0.00910
F27 0.00127 -0.00331 0.00158
F28 0.00011 0.00160 -0.00022
F29 -0.00094 0.00342 -0.00341
F30 -0.00333 -0.00182 -0.00128
F31 -0.00147 0.00053 0.00107
F32 -0.00020 -0.00026 0.00129
F33 0.00575 -0.00634 -0.00185
Mg1 0.00815 0.02363 -0.00829
Mg2 0.00141 -0.00037 0.00154
Mg3 0.00047 0.00071 -0.00009
In1 0.01020 0.03964 -0.00943
In2 0.00019 -0.00147 -0.00095
In3 -0.00426 0.00244 0.02115

F17 moved by -0.00020 -0.01500 0.00001
Sm1 0.01031 -0.01107 0.00732
Sm2 0.00479 -0.01663 0.00870
Sm3 -0.00058 0.01105 0.00629
Sc1 0.00258 0.00648 -0.00455
Sc2 0.00029 0.00036 -0.02729
Sc3 0.00160 0.00035 -0.00911
F1 -0.00744 0.00487 -0.00622
F2 -0.00134 0.00315 0.00017
F3 -0.00148 -0.00854 -0.00524
F4 -0.02056 0.00166 0.01773
F5 -0.00570 0.00343 -0.00218
F6 0.00054 0.00273 -0.00239
F7 0.00067 -0.00011 0.00076
F8 0.00887 -0.00891 0.00789
F9 0.00401 -0.00115 0.00718
F10 0.00668 -0.00171 -0.00215
F11 -0.00695 -0.00671 0.00178
F12 -0.00073 -0.00122 0.00718
F13 -0.00895 -0.00363 0.00117
F14 0.00218 -0.00529 -0.00065
F15 -0.00141 0.00361 -0.00059
F16 0.00909 -0.01109 -0.01429
F17 0.02349 0.16187 -0.03261
F18 0.00121 -0.03705 0.00148
F19 0.00123 -0.00016 -0.00197
F20 -0.00933 -0.00654 -0.00825
F21 0.00121 -0.00257 0.00044
F22 0.00411 0.00475 -0.00058
F23 0.00574 -0.00108 0.00660
F24 -0.00606 -0.00279 -0.00036
F25 -0.00094 -0.00007 0.00024
F26 -0.00887 0.00310 -0.00824
F27 0.00133 -0.00375 0.00123
F28 0.00019 0.00201 -0.00059
F29 -0.00116 0.00342 -0.00220
F30 -0.00328 -0.00182 -0.00124
F31 -0.00166 0.00051 0.00061
F32 -0.00016 -0.00004 0.00115
F33 0.00580 -0.00560 -0.00219
Mg1 -0.00896 -0.02187 0.00976
Mg2 0.00152 -0.00034 0.00208
Mg3 0.00074 0.00083 0.00181
In1 -0.00032 -0.05577 0.00398
In2 0.00190 -0.00106 0.01655
In3 -0.00419 0.00242 0.02080

F17 moved by 0.00139 0.00008 0.01493
Sm1 0.00839 -0.01117 -0.00375
Sm2 -0.00291 0.00292 0.03181
Sm3 0.00059 0.00806 0.00942
Sc1 0.00319 0.00649 -0.01103
Sc2 -0.00073 0.00236 -0.03229
Sc3 0.00133 0.00032 -0.01653
F1 -0.00432 0.00574 0.00443
F2 0.00025 0.00305 0.00333
F3 0.00009 -0.00110 -0.00692
F4 -0.01410 -0.00900 0.00331
F5 -0.00606 0.00475 -0.00042
F6 0.00000 0.00335 -0.00032
F7 -0.00111 -0.00010 0.00390
F8 0.00368 -0.01127 -0.00298
F9 0.00451 -0.00127 0.00845
F10 0.00136 0.00550 0.00416
F11 -0.00877 -0.01110 0.00455
F12 0.00226 -0.00813 0.01176
F13 -0.00629 -0.00047 -0.01034
F14 0.00195 -0.00439 0.00137
F15 -0.00185 0.00309 0.00171
F16 -0.00379 0.00458 -0.00876
F17 0.03089 0.02661 -0.07813
F18 0.00013 0.00358 -0.00702
F19 0.00184 0.00029 0.00047
F20 0.00146 0.00511 0.00029
F21 0.00182 -0.00020 -0.00090
F22 0.00092 0.00150 0.00164
F23 0.00660 -0.00109 0.00887
F24 -0.00465 -0.00294 0.00247
F25 -0.00143 -0.00005 0.00213
F26 -0.00958 0.00191 -0.00670
F27 0.00072 -0.00388 0.00324
F28 -0.00044 0.00218 0.00145
F29 -0.00264 0.00341 0.00070
F30 -0.00156 -0.00180 0.00196
F31 -0.00032 0.00054 0.00319
F32 -0.00066 -0.00004 0.00304
F33 0.00530 -0.00615 -0.00009
Mg1 -0.00744 -0.00804 0.02857
Mg2 0.00143 -0.00043 -0.00258
Mg3 0.00078 0.00051 -0.00316
In1 0.00215 -0.01179 0.02394
In2 0.00097 -0.00389 0.00757
In3 -0.00396 0.00247 0.01421

F17 moved by -0.00139 -0.00008 -0.01493
Sm1 0.01067 -0.01022 0.01238
Sm2 0.00868 -0.00237 -0.02153
Sm3 0.00342 0.00577 0.01813
Sc1 0.00244 0.00634 0.00342
Sc2 0.00786 -0.00120 -0.01445
Sc3 0.00177 0.00038 -0.00236
F1 -0.00600 0.00210 -0.00702
F2 -0.00225 0.00314 -0.00202
F3 -0.00214 -0.00347 -0.00250
F4 0.01447 0.01006 -0.00106
F5 -0.00482 0.00418 -0.00439
F6 0.00103 0.00286 -0.00414
F7 0.00244 -0.00014 -0.00239
F8 -0.00495 0.00571 -0.01173
F9 0.00162 -0.00095 0.00335
F10 0.00624 0.00090 -0.00132
F11 -0.00745 -0.01033 0.00134
F12 -0.01311 0.00880 -0.01824
F13 0.00239 -0.00053 0.01113
F14 0.00206 -0.00285 -0.00117
F15 -0.00130 0.00114 -0.00161
F16 -0.00186 -0.00496 0.00095
F17 -0.03090 -0.03180 0.07938
F18 -0.00293 0.00930 0.01041
F19 0.00131 -0.00051 -0.00211
F20 -0.00310 -0.00516 0.00363
F21 0.00255 0.00228 0.00002
F22 0.00842 0.00053 -0.00409
F23 0.00492 -0.00107 0.00440
F24 -0.00830 -0.00271 -0.00441
F25 -0.00049 0.00012 -0.00152
F26 -0.00811 0.00261 -0.01066
F27 0.00188 -0.00318 -0.00043
F28 0.00075 0.00143 -0.00226
F29 0.00054 0.00343 -0.00633
F30 -0.00506 -0.00184 -0.00448
F31 -0.00282 0.00050 -0.00151
F32 0.00030 -0.00026 -0.00060
F33 0.00626 -0.00579 -0.00395
Mg1 0.00635 0.00966 -0.02632
Mg2 0.00149 -0.00028 0.00621
Mg3 0.00044 0.00104 0.00487
In1 0.00872 0.00351 -0.03056
In2 0.00107 0.00145 0.00781
In3 -0.00449 0.00238 0.02776

F18 moved by 0.01500 -0.00002 0.00000
Sm1 0.00914 -0.01009 0.00590
Sm2 0.01040 0.00096 -0.00372
Sm3 -0.00154 0.00720 0.01395
Sc1 0.00281 0.00635 -0.00187
Sc2 0.00161 0.00120 -0.02200
Sc3 0.00159 0.00034 -0.00751
F1 -0.00655 0.00394 -0.00176
F2 -0.00126 0.00307 -0.00005
F3 0.00113 -0.01019 -0.02313
F4 0.00041 0.00097 0.00241
F5 -0.00531 0.00444 -0.00276
F6 0.00065 0.00303 -0.00274
F7 0.00115 -0.00013 -0.00010
F8 0.00017 -0.00180 -0.00435
F9 0.00270 -0.00127 0.00504
F10 0.00543 0.00286 0.00181
F11 -0.00537 -0.00849 -0.00127
F12 -0.00739 0.00154 -0.00042
F13 0.02269 -0.00617 0.00573
F14 0.00249 -0.00332 -0.00024
F15 -0.00129 0.00190 -0.00008
F16 0.00397 0.01000 -0.00899
F17 -0.00487 -0.00426 0.00222
F18 -0.06628 0.02548 0.03941
F19 0.00101 0.00006 -0.00175
F20 0.00195 -0.00594 0.00762
F21 0.00559 0.00089 -0.00353
F22 0.00563 0.00070 -0.00215
F23 0.00554 -0.00108 0.00606
F24 -0.00682 -0.00290 -0.00185
F25 -0.00083 0.00005 -0.00019
F26 -0.00832 0.00247 -0.00946
F27 0.00144 -0.00347 0.00086
F28 0.00029 0.00175 -0.00093
F29 -0.00063 0.00340 -0.00354
F30 -0.00378 -0.00182 -0.00213
F31 -0.00188 0.00053 0.00022
F32 -0.00005 -0.00017 0.00073
F33 0.00589 -0.00596 -0.00251
Mg1 0.01618 -0.01026 -0.01058
Mg2 0.00147 -0.00033 0.00298
Mg3 0.00081 0.00071 0.00191
In1 0.01810 -0.00650 -0.00974
In2 -0.00383 -0.00214 0.00974
In3 -0.00421 0.00245 0.02274

F18 moved by -0.01500 0.00002 0.00000
Sm1 0.00995 -0.01130 0.00272
Sm2 -0.00441 -0.00145 0.01394
Sm3 0.00557 0.00666 0.01356
Sc1 0.00282 0.00647 -0.00576
Sc2 0.00542 -0.00002 -0.02478
Sc3 0.00151 0.00036 -0.01140
F1 -0.00372 0.00386 -0.00091
F2 -0.00074 0.00312 0.00135
F3 -0.00296 0.00568 0.01385
F4 0.00012 0.00016 -0.00001
F5 -0.00557 0.00448 -0.00205
F6 0.00037 0.00317 -0.00170
F7 0.00018 -0.00011 0.00162
F8 -0.00155 -0.00356 -0.01046
F9 0.00343 -0.00095 0.00677
F10 0.00218 0.00353 0.00102
F11 -0.01090 -0.01298 0.00724
F12 -0.00322 -0.00111 -0.00556
F13 -0.02619 0.00489 -0.00485
F14 0.00153 -0.00393 0.00044
F15 -0.00185 0.00235 0.00018
F16 -0.00955 -0.01019 0.00100
F17 0.00481 0.00110 -0.00180
F18 0.06271 -0.01049 -0.03570
F19 0.00213 -0.00028 0.00010
F20 -0.00349 0.00600 -0.00377
F21 -0.00120 0.00117 0.00257
F22 0.00365 0.00133 -0.00028
F23 0.00599 -0.00108 0.00722
F24 -0.00612 -0.00276 -0.00007
F25 -0.00109 0.00002 0.00080
F26 -0.00937 0.00205 -0.00790
F27 0.00115 -0.00358 0.00195
F28 0.00001 0.00185 0.00012
F29 -0.00148 0.00344 -0.00208
F30 -0.00283 -0.00182 -0.00039
F31 -0.00125 0.00051 0.00146
F32 -0.00031 -0.00012 0.00171
F33 0.00566 -0.00598 -0.00153
Mg1 -0.01765 0.00957 0.01286
Mg2 0.00145 -0.00038 0.00064
Mg3 0.00041 0.00084 -0.00021
In1 -0.00725 -0.00259 0.00315
In2 0.00586 -0.00035 0.00573
In3 -0.00424 0.00241 0.01921

F18 moved by 0.00020 0.01500 -0.00001
Sm1 0.00972 -0.00978 0.00693
Sm2 0.00378 0.01057 0.01402
Sm3 0.00255 0.00392 0.00846
Sc1 0.00244 0.00629 -0.00435
Sc2 -0.00057 0.00073 -0.02802
Sc3 0.00163 0.00034 -0.00893
F1 -0.00746 0.00409 -0.00533
F2 -0.00132 0.00308 0.00014
F3 -0.01372 -0.00699 0.01960
F4 -0.00013 0.00749 0.00275
F5 -0.00557 0.00385 -0.00224
F6 0.00061 0.00272 -0.00239
F7 0.00072 -0.00011 0.00069
F8 0.00368 0.00142 -0.00125
F9 0.00367 -0.00066 0.00717
F10 0.00367 -0.00017 0.00032
F11 -0.00518 -0.00625 -0.00230
F12 0.00007 0.00397 0.01020
F13 -0.00697 0.00039 0.00052
F14 0.00217 -0.00551 -0.00074
F15 -0.00130 0.00409 -0.00094
F16 0.01212 0.01020 -0.01495
F17 -0.00022 0.04186 -0.00277
F18 0.01503 -0.16988 -0.03695
F19 0.00120 -0.00004 -0.00213
F20 -0.01224 0.01031 -0.01272
F21 0.00146 -0.00277 0.00032
F22 0.00354 0.00530 -0.00033
F23 0.00573 -0.00109 0.00657
F24 -0.00600 -0.00279 -0.00028
F25 -0.00094 -0.00008 0.00022
F26 -0.00871 0.00330 -0.00845
F27 0.00134 -0.00378 0.00117
F28 0.00020 0.00205 -0.00064
F29 -0.00117 0.00340 -0.00209
F30 -0.00332 -0.00181 -0.00132
F31 -0.00170 0.00051 0.00052
F32 -0.00016 -0.00003 0.00112
F33 0.00579 -0.00565 -0.00220
Mg1 -0.00955 0.02098 0.00758
Mg2 0.00153 -0.00032 0.00213
Mg3 0.00073 0.00079 0.00208
In1 0.00395 0.06470 0.01019
In2 0.00308 -0.00106 0.01780
In3 -0.00418 0.00243 0.02083

F18 moved by -0.00020 -0.01500 0.00001
Sm1 0.00936 -0.01162 0.00172
Sm2 0.00217 -0.01122 -0.00360
Sm3 0.00143 0.00999 0.01898
Sc1 0.00318 0.00654 -0.00329
Sc2 0.00762 0.00040 -0.01881
Sc3 0.00147 0.00035 -0.00998
F1 -0.00285 0.00372 0.00261
F2 -0.00069 0.00311 0.00117
F3 0.01163 0.00206 -0.02887
F4 0.00057 -0.00624 -0.00025
F5 -0.00532 0.00507 -0.00256
F6 0.00042 0.00348 -0.00206
F7 0.00062 -0.00012 0.00083
F8 -0.00489 -0.00674 -0.01332
F9 0.00248 -0.00156 0.00465
F10 0.00392 0.00653 0.00248
F11 -0.01104 -0.01518 0.00824
F12 -0.01073 -0.00350 -0.01632
F13 0.00311 -0.00119 0.00026
F14 0.00184 -0.00177 0.00093
F15 -0.00183 0.00019 0.00102
F16 -0.01726 -0.01048 0.00672
F17 0.00024 -0.04659 0.00334
F18 -0.01868 0.17715 0.03942
F19 0.00194 -0.00019 0.00047
F20 0.01027 -0.01015 0.01613
F21 0.00285 0.00479 -0.00116
F22 0.00574 -0.00320 -0.00210
F23 0.00579 -0.00107 0.00670
F24 -0.00694 -0.00286 -0.00163
F25 -0.00098 0.00015 0.00040
F26 -0.00898 0.00122 -0.00890
F27 0.00125 -0.00328 0.00164
F28 0.00010 0.00156 -0.00017
F29 -0.00094 0.00344 -0.00352
F30 -0.00329 -0.00183 -0.00120
F31 -0.00143 0.00052 0.00115
F32 -0.00020 -0.00027 0.00131
F33 0.00576 -0.00629 -0.00183
Mg1 0.00889 -0.02198 -0.00587
Mg2 0.00140 -0.00040 0.00149
Mg3 0.00049 0.00077 -0.00036
In1 0.00677 -0.06442 -0.01474
In2 -0.00098 -0.00133 -0.00221
In3 -0.00427 0.00243 0.02112

F18 moved by 0.00139 0.00008 0.01493
Sm1 0.00934 -0.01077 -0.00279
Sm2 -0.00099 -0.00034 0.02908
Sm3 0.00482 0.00349 0.00979
Sc1 0.00301 0.00644 -0.01127
Sc2 -0.00104 -0.00101 -0.03216
Sc3 0.00132 0.00037 -0.01655
F1 -0.00412 0.00292 0.00093
F2 0.00008 0.00307 0.00316
F3 -0.02123 0.01455 0.02681
F4 0.00071 0.00017 -0.00266
F5 -0.00604 0.00466 -0.00054
F6 0.00003 0.00323 -0.00034
F7 -0.00112 -0.00009 0.00394
F8 0.00014 -0.00073 -0.00862
F9 0.00456 -0.00079 0.00894
F10 0.00300 0.00292 0.00274
F11 -0.00988 -0.01249 0.00708
F12 0.00165 0.01033 0.01188
F13 -0.00490 0.00018 -0.01000
F14 0.00183 -0.00457 0.00174
F15 -0.00153 0.00286 0.00135
F16 -0.00355 -0.00471 -0.00987
F17 0.00159 -0.00143 -0.00852
F18 0.03043 -0.03078 -0.09170
F19 0.00174 -0.00045 0.00039
F20 0.00189 -0.00776 0.00054
F21 -0.00101 0.00066 0.00154
F22 0.00449 0.00217 -0.00182
F23 0.00660 -0.00108 0.00885
F24 -0.00470 -0.00267 0.00239
F25 -0.00143 -0.00005 0.00212
F26 -0.00996 0.00220 -0.00625
F27 0.00070 -0.00389 0.00328
F28 -0.00043 0.00216 0.00141
F29 -0.00260 0.00344 0.00064
F30 -0.00153 -0.00180 0.00199
F31 -0.00031 0.00047 0.00321
F32 -0.00065 -0.00003 0.00301
F33 0.00528 -0.00603 -0.00014
Mg1 -0.00746 0.00732 0.02492
Mg2 0.00145 -0.00042 -0.00252
Mg3 0.00080 0.00099 -0.00322
In1 0.00261 0.01364 0.02517
In2 0.00038 0.00129 0.00783
In3 -0.00395 0.00238 0.01426

F18 moved by -0.00139 -0.00008 -0.01493
Sm1 0.00974 -0.01061 0.01144
Sm2 0.00679 -0.00026 -0.01869
Sm3 -0.00076 0.01032 0.01773
Sc1 0.00261 0.00638 0.00365
Sc2 0.00817 0.00219 -0.01458
Sc3 0.00178 0.00033 -0.00235
F1 -0.00620 0.00486 -0.00363
F2 -0.00208 0.00312 -0.00186
F3 0.01843 -0.01850 -0.03518
F4 -0.00018 0.00098 0.00503
F5 -0.00484 0.00426 -0.00427
F6 0.00100 0.00297 -0.00412
F7 0.00245 -0.00014 -0.00243
F8 -0.00150 -0.00462 -0.00620
F9 0.00158 -0.00142 0.00286
F10 0.00461 0.00345 0.00008
F11 -0.00634 -0.00895 -0.00115
F12 -0.01248 -0.01029 -0.01836
F13 0.00101 -0.00105 0.01079
F14 0.00218 -0.00266 -0.00153
F15 -0.00162 0.00137 -0.00124
F16 -0.00212 0.00428 0.00207
F17 -0.00163 -0.00171 0.00895
F18 -0.03242 0.04486 0.09452
F19 0.00141 0.00024 -0.00202
F20 -0.00353 0.00787 0.00341
F21 0.00544 0.00141 -0.00246
F22 0.00479 -0.00015 -0.00057
F23 0.00492 -0.00108 0.00442
F24 -0.00825 -0.00298 -0.00432
F25 -0.00049 0.00012 -0.00151
F26 -0.00773 0.00233 -0.01109
F27 0.00190 -0.00316 -0.00047
F28 0.00073 0.00145 -0.00222
F29 0.00050 0.00340 -0.00628
F30 -0.00508 -0.00184 -0.00452
F31 -0.00283 0.00057 -0.00153
F32 0.00029 -0.00027 -0.00058
F33 0.00627 -0.00591 -0.00390
Mg1 0.00621 -0.00785 -0.02229
Mg2 0.00148 -0.00029 0.00614
Mg3 0.00042 0.00056 0.00493
In1 0.00821 -0.02226 -0.03192
In2 0.00166 -0.00379 0.00753
In3 -0.00450 0.00248 0.02770

F19 moved by 0.01500 -0.00002 0.00000
Sm1 0.00945 -0.01077 0.00137
Sm2 0.00279 0.00007 0.00218
Sm3 0.00176 0.00691 0.01067
Sc1 0.00279 0.00643 -0.00708
Sc2 -0.00284 0.00057 -0.01481
Sc3 0.00495 0.00026 -0.01206
F1 -0.00456 0.00391 -0.00013
F2 -0.00055 0.00308 0.00166
F3 -0.00128 -0.00224 -0.00397
F4 0.00020 0.00053 0.00187
F5 -0.00574 0.00451 -0.00151
F6 0.00031 0.00319 -0.00147
F7 -0.00017 -0.00011 0.00208
F8 -0.00015 -0.00259 -0.00591
F9 0.00376 -0.00111 0.00716
F10 0.00359 0.00320 0.00229
F11 -0.00841 -0.01072 0.00387
F12 -0.00544 0.00007 -0.00428
F13 -0.00120 -0.00051 0.00190
F14 0.02269 -0.00343 -0.00581
F15 0.02139 0.00256 -0.00625
F16 -0.00728 -0.00043 0.00440
F17 -0.00056 -0.00131 0.00055
F18 -0.00197 0.00615 0.00191
F19 -0.17541 0.00184 -0.12198
F20 0.00136 0.00002 -0.00059
F21 0.00319 -0.00913 0.00113
F22 0.00624 0.01092 0.00085
F23 0.00629 -0.00110 0.00735
F24 -0.00808 -0.00280 -0.00371
F25 -0.00160 0.00042 0.00100
F26 -0.00922 0.00221 -0.00773
F27 -0.00090 0.00024 0.00723
F28 -0.00211 -0.00183 0.00600
F29 0.00129 0.00335 -0.00554
F30 -0.00253 -0.00179 0.00040
F31 0.00099 0.00050 0.00000
F32 -0.00088 -0.00052 0.00185
F33 0.00558 -0.00604 -0.00125
Mg1 0.00240 0.00008 0.00053
Mg2 0.00145 -0.00038 0.00025
Mg3 0.02965 0.00218 0.02639
In1 0.00826 -0.00441 -0.00440
In2 0.10346 -0.00456 0.09211
In3 -0.00298 0.00255 0.02149

F19 moved by -0.01500 0.00002 0.00000
Sm1 0.00962 -0.01061 0.00727
Sm2 0.00368 -0.00009 0.00752
Sm3 0.00227 0.00694 0.01681
Sc1 0.00283 0.00640 -0.00054
Sc2 0.00997 0.00059 -0.03198
Sc3 -0.00179 0.00044 -0.00687
F1 -0.00575 0.00388 -0.00258
F2 -0.00145 0.00311 -0.00035
F3 -0.00079 -0.00236 -0.00541
F4 0.00031 0.00065 0.00056
F5 -0.00514 0.00441 -0.00329
F6 0.00071 0.00301 -0.00299
F7 0.00150 -0.00013 -0.00057
F8 -0.00118 -0.00276 -0.00885
F9 0.00238 -0.00111 0.00465
F10 0.00402 0.00317 0.00053
F11 -0.00781 -0.01071 0.00205
F12 -0.00522 0.00032 -0.00177
F13 -0.00260 -0.00043 -0.00106
F14 -0.01879 -0.00416 0.00594
F15 -0.02464 0.00205 0.00627
F16 0.00163 0.00003 -0.01230
F17 0.00050 -0.00200 -0.00009
F18 -0.00085 0.00688 0.00147
F19 0.17487 -0.00165 0.11669
F20 -0.00305 -0.00001 0.00445
F21 0.00106 0.01110 -0.00200
F22 0.00294 -0.00876 -0.00322
F23 0.00523 -0.00106 0.00592
F24 -0.00491 -0.00285 0.00176
F25 -0.00032 -0.00035 -0.00039
F26 -0.00847 0.00231 -0.00962
F27 0.00356 -0.00724 -0.00434
F28 0.00248 0.00539 -0.00673
F29 -0.00335 0.00348 -0.00013
F30 -0.00409 -0.00186 -0.00292
F31 -0.00418 0.00053 0.00161
F32 0.00051 0.00023 0.00058
F33 0.00597 -0.00590 -0.00279
Mg1 -0.00444 0.00029 0.00264
Mg2 0.00148 -0.00033 0.00337
Mg3 -0.03183 -0.00080 -0.02779
In1 0.00257 -0.00416 -0.00209
In2 -0.09396 0.00181 -0.06986
In3 -0.00548 0.00230 0.02048

F19 moved by 0.00020 0.01500 -0.00001
Sm1 0.00954 -0.01073 0.00429
Sm2 0.00327 -0.00037 0.00479
Sm3 0.00201 0.00698 0.01368
Sc1 0.00282 0.00651 -0.00388
Sc2 0.00387 -0.01215 -0.02351
Sc3 0.00159 0.00405 -0.00976
F1 -0.00515 0.00391 -0.00133
F2 -0.00100 0.00315 0.00065
F3 -0.00101 -0.00233 -0.00474
F4 0.00023 0.00054 0.00129
F5 -0.00545 0.00446 -0.00238
F6 0.00050 0.00311 -0.00219
F7 0.00064 -0.00016 0.00081
F8 -0.00065 -0.00272 -0.00737
F9 0.00308 -0.00112 0.00592
F10 0.00379 0.00319 0.00142
F11 -0.00811 -0.01070 0.00297
F12 -0.00552 0.00254 -0.00301
F13 -0.00194 0.00019 0.00028
F14 0.00516 -0.00206 -0.00004
F15 -0.00374 0.00311 0.00006
F16 -0.00273 -0.00172 -0.00422
F17 -0.00021 -0.00160 0.00065
F18 -0.00124 0.00659 0.00133
F19 0.00133 -0.03028 -0.00052
F20 -0.00078 -0.00122 0.00196
F21 -0.00296 0.01107 -0.00600
F22 0.00957 0.00971 0.00408
F23 0.00578 -0.00059 0.00664
F24 -0.00637 0.00005 -0.00113
F25 -0.00137 0.00034 0.00076
F26 -0.00885 0.00225 -0.00867
F27 0.00192 -0.00162 0.00989
F28 -0.00054 0.00269 -0.00845
F29 -0.00110 0.00540 -0.00291
F30 -0.00328 -0.00217 -0.00122
F31 -0.00152 -0.00079 0.00100
F32 0.00019 0.00002 0.00079
F33 0.00579 -0.00597 -0.00204
Mg1 -0.00114 -0.00439 0.00166
Mg2 0.00147 -0.00070 0.00182
Mg3 0.00294 0.01122 0.00278
In1 0.00534 -0.00336 -0.00328
In2 -0.00195 0.00910 0.00571
In3 -0.00423 -0.00344 0.02145

F19 moved by -0.00020 -0.01500 0.00001
Sm1 0.00954 -0.01065 0.00436
Sm2 0.00319 0.00035 0.00490
Sm3 0.00202 0.00687 0.01381
Sc1 0.00281 0.00631 -0.00374
Sc2 0.00317 0.01333 -0.02325
Sc3 0.00150 -0.00335 -0.00916
F1 -0.00516 0.00388 -0.00137
F2 -0.00101 0.00304 0.00065
F3 -0.00106 -0.00227 -0.00465
F4 0.00028 0.00064 0.00113
F5 -0.00544 0.00446 -0.00242
F6 0.00053 0.00309 -0.00226
F7 0.00070 -0.00008 0.00070
F8 -0.00068 -0.00263 -0.00739
F9 0.00306 -0.00110 0.00588
F10 0.00382 0.00317 0.00140
F11 -0.00811 -0.01073 0.00295
F12 -0.00517 -0.00214 -0.00304
F13 -0.00185 -0.00113 0.00057
F14 -0.00120 -0.00514 0.00025
F15 0.00057 0.00108 0.00006
F16 -0.00283 0.00133 -0.00378
F17 0.00015 -0.00172 -0.00019
F18 -0.00158 0.00645 0.00205
F19 0.00231 0.02996 -0.00079
F20 -0.00085 0.00124 0.00187
F21 0.00748 -0.00915 0.00525
F22 -0.00017 -0.00758 -0.00636
F23 0.00574 -0.00157 0.00663
F24 -0.00657 -0.00570 -0.00081
F25 -0.00055 -0.00027 -0.00015
F26 -0.00884 0.00227 -0.00869
F27 0.00066 -0.00541 -0.00717
F28 0.00083 0.00087 0.00757
F29 -0.00101 0.00144 -0.00272
F30 -0.00334 -0.00147 -0.00131
F31 -0.00161 0.00183 0.00070
F32 -0.00055 -0.00033 0.00165
F33 0.00577 -0.00597 -0.00200
Mg1 -0.00090 0.00476 0.00147
Mg2 0.00146 -0.00001 0.00181
Mg3 -0.00133 -0.00959 -0.00076
In1 0.00549 -0.00520 -0.00321
In2 0.00296 -0.01149 0.00902
In3 -0.00421 0.00831 0.02057

F19 moved by 0.00139 0.00008 0.01493
Sm1 0.00931 -0.01092 -0.00368
Sm2 0.00306 0.00009 -0.00220
Sm3 0.00155 0.00694 0.00527
Sc1 0.00295 0.00645 -0.01282
Sc2 -0.00038 0.00074 -0.00301
Sc3 0.00552 0.00006 -0.02214
F1 -0.00358 0.00394 0.00192
F2 0.00023 0.00305 0.00340
F3 -0.00181 -0.00225 -0.00246
F4 -0.00025 0.00078 0.00354
F5 -0.00627 0.00458 0.00003
F6 -0.00005 0.00337 -0.00017
F7 -0.00161 -0.00009 0.00468
F8 0.00079 -0.00255 -0.00376
F9 0.00496 -0.00110 0.00935
F10 0.00317 0.00319 0.00372
F11 -0.00895 -0.01068 0.00549
F12 -0.00762 0.00036 -0.00668
F13 -0.00068 -0.00064 0.00260
F14 0.00993 -0.00444 -0.00911
F15 0.00692 0.00289 -0.00971
F16 -0.00610 -0.00072 0.00981
F17 -0.00094 -0.00047 0.00162
F18 -0.00239 0.00520 0.00300
F19 -0.13485 0.00164 -0.13527
F20 -0.00253 -0.00003 0.00186
F21 0.00655 -0.01075 -0.00163
F22 0.00942 0.01245 -0.00170
F23 0.00692 -0.00110 0.00829
F24 -0.01039 -0.00295 -0.00739
F25 -0.00207 0.00110 0.00207
F26 -0.00989 0.00213 -0.00610
F27 0.00266 0.00651 0.01480
F28 0.00165 -0.00779 0.01430
F29 0.00339 0.00330 -0.00940
F30 -0.00107 -0.00175 0.00317
F31 -0.00179 0.00065 0.00204
F32 -0.00139 -0.00125 0.00290
F33 0.00523 -0.00620 0.00006
Mg1 0.00149 0.00012 0.00057
Mg2 0.00157 -0.00040 -0.00245
Mg3 0.02501 0.00208 0.03706
In1 0.00957 -0.00451 -0.01201
In2 0.08622 -0.00384 0.08745
In3 -0.00349 0.00279 0.02273

F19 moved by -0.00139 -0.00008 -0.01493
Sm1 0.00977 -0.01046 0.01234
Sm2 0.00341 -0.00011 0.01193
Sm3 0.00247 0.00691 0.02222
Sc1 0.00267 0.00638 0.00521
Sc2 0.00743 0.00044 -0.04376
Sc3 -0.00249 0.00064 0.00328
F1 -0.00674 0.00385 -0.00464
F2 -0.00224 0.00314 -0.00210
F3 -0.00026 -0.00235 -0.00693
F4 0.00076 0.00040 -0.00112
F5 -0.00461 0.00433 -0.00484
F6 0.00108 0.00283 -0.00428
F7 0.00295 -0.00015 -0.00318
F8 -0.00212 -0.00280 -0.01099
F9 0.00117 -0.00112 0.00245
F10 0.00444 0.00317 -0.00091
F11 -0.00727 -0.01075 0.00042
F12 -0.00306 0.00004 0.00059
F13 -0.00312 -0.00030 -0.00178
F14 -0.00586 -0.00277 0.00930
F15 -0.01001 0.00131 0.00980
F16 0.00049 0.00031 -0.01747
F17 0.00089 -0.00283 -0.00118
F18 -0.00044 0.00783 0.00037
F19 0.13527 -0.00154 0.13322
F20 0.00081 0.00004 0.00190
F21 -0.00216 0.01267 0.00069
F22 -0.00010 -0.01025 -0.00074
F23 0.00459 -0.00106 0.00498
F24 -0.00253 -0.00271 0.00552
F25 0.00017 -0.00104 -0.00146
F26 -0.00780 0.00240 -0.01126
F27 -0.00014 -0.01385 -0.01235
F28 -0.00144 0.01169 -0.01553
F29 -0.00552 0.00354 0.00384
F30 -0.00555 -0.00190 -0.00570
F31 -0.00133 0.00039 -0.00034
F32 0.00104 0.00096 -0.00046
F33 0.00632 -0.00574 -0.00410
Mg1 -0.00353 0.00025 0.00265
Mg2 0.00136 -0.00031 0.00608
Mg3 -0.02677 -0.00066 -0.03721
In1 0.00133 -0.00406 0.00551
In2 -0.07835 0.00118 -0.06913
In3 -0.00498 0.00206 0.01914

F20 moved by 0.01500 -0.00002 0.00000
Sm1 0.00938 -0.01084 0.00022
Sm2 0.00732 -0.00032 0.00334
Sm3 0.00256 0.00701 0.00953
Sc1 0.00296 0.00643 -0.00831
Sc2 0.00723 0.00067 -0.02218
Sc3 0.00109 0.00035 -0.01378
F1 -0.00452 0.00394 0.00015
F2 -0.00036 0.00308 0.00212
F3 -0.00235 -0.00318 -0.00214
F4 -0.00477 0.00288 0.00338
F5 -0.00587 0.00446 -0.00117
F6 0.00021 0.00317 -0.00112
F7 -0.00040 -0.00010 0.00268
F8 0.00031 -0.00300 -0.00705
F9 0.00404 -0.00107 0.00772
F10 0.00330 0.00310 0.00227
F11 -0.00859 -0.01056 0.00441
F12 -0.00777 0.00044 -0.00697
F13 -0.00222 -0.00021 -0.00255
F14 -0.00183 0.00147 0.00557
F15 -0.00529 -0.00277 0.00564
F16 0.04376 -0.00041 -0.02408
F17 0.00291 0.00675 0.00221
F18 0.00125 -0.00484 0.00424
F19 0.00380 -0.00010 -0.00271
F20 -0.14079 0.00188 -0.10500
F21 0.00584 0.00628 -0.00149
F22 0.00913 -0.00646 -0.00202
F23 0.00622 -0.00108 0.00789
F24 -0.00584 -0.00286 0.00025
F25 -0.00120 0.00005 0.00135
F26 -0.00940 0.00224 -0.00735
F27 0.00085 -0.00368 0.00242
F28 -0.00031 0.00197 0.00059
F29 -0.00217 0.00346 -0.00144
F30 -0.00223 -0.00181 0.00070
F31 -0.00054 0.00052 0.00266
F32 -0.00042 -0.00015 0.00226
F33 0.00549 -0.00601 -0.00091
Mg1 -0.00699 0.00061 0.01123
Mg2 0.00147 -0.00039 -0.00072
Mg3 0.00280 0.00078 -0.00118
In1 0.02958 -0.00518 0.04565
In2 0.06642 0.00106 0.06625
In3 -0.00406 0.00243 0.01748

F20 moved by -0.01500 0.00002 0.00000
Sm1 0.00969 -0.01054 0.00844
Sm2 -0.00084 0.00032 0.00637
Sm3 0.00144 0.00683 0.01799
Sc1 0.00266 0.00639 0.00070
Sc2 -0.00023 0.00050 -0.02458
Sc3 0.00201 0.00035 -0.00509
F1 -0.00579 0.00386 -0.00286
F2 -0.00165 0.00311 -0.00083
F3 0.00028 -0.00141 -0.00726
F4 0.00529 -0.00175 -0.00105
F5 -0.00501 0.00446 -0.00364
F6 0.00081 0.00303 -0.00334
F7 0.00174 -0.00013 -0.00118
F8 -0.00165 -0.00236 -0.00769
F9 0.00209 -0.00115 0.00408
F10 0.00431 0.00327 0.00055
F11 -0.00762 -0.01088 0.00149
F12 -0.00292 -0.00005 0.00093
F13 -0.00155 -0.00073 0.00341
F14 0.00594 -0.00875 -0.00537
F15 0.00224 0.00704 -0.00554
F16 -0.04966 -0.00004 0.01655
F17 -0.00301 -0.00993 -0.00171
F18 -0.00417 0.01776 -0.00083
F19 -0.00061 -0.00012 0.00105
F20 0.14386 -0.00158 0.11084
F21 -0.00149 -0.00437 0.00058
F22 0.00012 0.00869 -0.00041
F23 0.00530 -0.00108 0.00538
F24 -0.00710 -0.00279 -0.00219
F25 -0.00071 0.00002 -0.00074
F26 -0.00829 0.00229 -0.01001
F27 0.00175 -0.00337 0.00038
F28 0.00061 0.00164 -0.00141
F29 0.00008 0.00338 -0.00419
F30 -0.00439 -0.00184 -0.00323
F31 -0.00259 0.00052 -0.00098
F32 0.00006 -0.00014 0.00017
F33 0.00607 -0.00593 -0.00313
Mg1 0.00498 -0.00024 -0.00811
Mg2 0.00146 -0.00032 0.00436
Mg3 -0.00156 0.00077 0.00288
In1 -0.01751 -0.00343 -0.04936
In2 -0.07003 -0.00374 -0.05589
In3 -0.00439 0.00243 0.02450

F20 moved by 0.00020 0.01500 -0.00001
Sm1 0.00956 -0.01084 0.00432
Sm2 0.00306 -0.00588 0.00537
Sm3 0.00198 0.00816 0.01323
Sc1 0.00283 0.00643 -0.00389
Sc2 0.00369 -0.00772 -0.02265
Sc3 0.00152 0.00054 -0.00955
F1 -0.00520 0.00415 -0.00132
F2 -0.00099 0.00310 0.00068
F3 -0.00046 -0.00265 -0.00608
F4 -0.00047 0.00035 0.00569
F5 -0.00549 0.00438 -0.00233
F6 0.00050 0.00310 -0.00221
F7 0.00065 -0.00012 0.00079
F8 -0.00066 -0.00327 -0.00733
F9 0.00312 -0.00118 0.00592
F10 0.00378 0.00326 0.00121
F11 -0.00814 -0.01037 0.00308
F12 -0.00532 0.00406 -0.00337
F13 -0.00198 0.00177 0.00016
F14 0.00269 -0.00188 0.00604
F15 -0.00241 0.00292 -0.00504
F16 -0.00124 -0.00484 -0.00450
F17 0.00361 0.00496 0.00511
F18 -0.00725 0.01661 -0.00551
F19 0.00161 -0.00134 -0.00087
F20 -0.00115 -0.02572 0.00107
F21 0.00389 0.00459 0.00098
F22 0.00174 0.00501 -0.00332
F23 0.00577 -0.00105 0.00665
F24 -0.00652 -0.00230 -0.00103
F25 -0.00097 0.00006 0.00034
F26 -0.00886 0.00226 -0.00866
F27 0.00118 -0.00355 0.00156
F28 0.00023 0.00175 -0.00051
F29 -0.00105 0.00402 -0.00285
F30 -0.00329 -0.00184 -0.00122
F31 -0.00152 0.00014 0.00093
F32 -0.00018 -0.00015 0.00121
F33 0.00577 -0.00597 -0.00201
Mg1 -0.00075 -0.00696 0.00104
Mg2 0.00146 -0.00038 0.00178
Mg3 0.00072 0.00299 0.00072
In1 0.00389 0.00410 -0.00479
In2 0.00482 0.00715 0.01022
In3 -0.00421 0.00212 0.02097

F20 moved by -0.00020 -0.01500 0.00001
Sm1 0.00952 -0.01055 0.00433
Sm2 0.00341 0.00587 0.00427
Sm3 0.00204 0.00568 0.01428
Sc1 0.00279 0.00639 -0.00372
Sc2 0.00340 0.00889 -0.02404
Sc3 0.00158 0.00015 -0.00934
F1 -0.00511 0.00364 -0.00138
F2 -0.00101 0.00309 0.00062
F3 -0.00161 -0.00193 -0.00331
F4 0.00100 0.00078 -0.00328
F5 -0.00539 0.00454 -0.00248
F6 0.00053 0.00310 -0.00225
F7 0.00069 -0.00011 0.00071
F8 -0.00068 -0.00209 -0.00745
F9 0.00302 -0.00104 0.00589
F10 0.00383 0.00311 0.00161
F11 -0.00808 -0.01107 0.00283
F12 -0.00536 -0.00365 -0.00272
F13 -0.00181 -0.00272 0.00070
F14 0.00130 -0.00534 -0.00590
F15 -0.00075 0.00129 0.00510
F16 -0.00429 0.00446 -0.00347
F17 -0.00357 -0.00821 -0.00453
F18 0.00460 -0.00373 0.00910
F19 0.00152 0.00112 -0.00077
F20 -0.00099 0.02567 0.00292
F21 0.00044 -0.00252 -0.00191
F22 0.00747 -0.00296 0.00086
F23 0.00575 -0.00111 0.00662
F24 -0.00644 -0.00335 -0.00091
F25 -0.00095 0.00001 0.00027
F26 -0.00883 0.00227 -0.00870
F27 0.00141 -0.00350 0.00124
F28 0.00007 0.00185 -0.00030
F29 -0.00105 0.00282 -0.00279
F30 -0.00333 -0.00181 -0.00131
F31 -0.00162 0.00089 0.00075
F32 -0.00018 -0.00015 0.00123
F33 0.00578 -0.00597 -0.00204
Mg1 -0.00131 0.00733 0.00212
Mg2 0.00146 -0.00033 0.00185
Mg3 0.00050 -0.00144 0.00099
In1 0.00645 -0.01261 -0.00249
In2 -0.00196 -0.00952 0.00578
In3 -0.00424 0.00274 0.02101

F20 moved by 0.00139 0.00008 0.01493
Sm1 0.00943 -0.01108 -0.00544
Sm2 0.00655 -0.00230 0.00320
Sm3 0.00396 0.00812 0.00136
Sc1 0.00320 0.00646 -0.01486
Sc2 0.00395 0.00091 -0.01859
Sc3 0.00062 0.00033 -0.02034
F1 -0.00362 0.00404 0.00182
F2 0.00054 0.00306 0.00422
F3 -0.00257 -0.00491 0.00033
F4 -0.00664 0.00943 0.01593
F5 -0.00659 0.00434 0.00073
F6 -0.00023 0.00326 0.00047
F7 -0.00196 -0.00008 0.00549
F8 0.00069 -0.00300 -0.00600
F9 0.00554 -0.00107 0.01037
F10 0.00271 0.00265 0.00344
F11 -0.00941 -0.00962 0.00668
F12 -0.00889 -0.00010 -0.00994
F13 -0.00321 -0.00035 -0.00505
F14 0.00147 0.00770 0.01265
F15 -0.00211 -0.00858 0.01279
F16 0.01660 -0.00038 -0.02784
F17 0.00493 0.00915 -0.00176
F18 0.00449 -0.00903 -0.00006
F19 -0.00070 -0.00004 -0.00075
F20 -0.12213 0.00049 -0.16839
F21 0.00644 0.00608 -0.00524
F22 0.00943 -0.00576 -0.00639
F23 0.00689 -0.00108 0.00965
F24 -0.00509 -0.00293 0.00123
F25 -0.00157 0.00014 0.00283
F26 -0.01025 0.00227 -0.00540
F27 0.00024 -0.00357 0.00417
F28 -0.00092 0.00188 0.00234
F29 -0.00305 0.00348 -0.00002
F30 -0.00065 -0.00178 0.00358
F31 0.00084 0.00053 0.00526
F32 -0.00080 -0.00023 0.00373
F33 0.00507 -0.00605 0.00067
Mg1 -0.00566 0.00092 0.02051
Mg2 0.00148 -0.00044 -0.00434
Mg3 0.00363 0.00064 -0.00810
In1 0.05220 -0.00623 0.09361
In2 0.04885 0.00030 0.06867
In3 -0.00369 0.00245 0.01281

F20 moved by -0.00139 -0.00008 -0.01493
Sm1 0.00965 -0.01031 0.01408
Sm2 -0.00007 0.00225 0.00660
Sm3 0.00011 0.00574 0.02609
Sc1 0.00243 0.00637 0.00722
Sc2 0.00313 0.00027 -0.02834
Sc3 0.00249 0.00036 0.00144
F1 -0.00670 0.00375 -0.00453
F2 -0.00254 0.00313 -0.00291
F3 0.00048 0.00025 -0.00964
F4 0.00696 -0.00802 -0.01318
F5 -0.00430 0.00457 -0.00553
F6 0.00126 0.00294 -0.00492
F7 0.00329 -0.00015 -0.00397
F8 -0.00207 -0.00237 -0.00884
F9 0.00060 -0.00115 0.00144
F10 0.00489 0.00371 -0.00062
F11 -0.00681 -0.01179 -0.00075
F12 -0.00177 0.00048 0.00392
F13 -0.00059 -0.00058 0.00584
F14 0.00254 -0.01523 -0.01276
F15 -0.00104 0.01310 -0.01301
F16 -0.02186 -0.00001 0.01967
F17 -0.00492 -0.01227 0.00214
F18 -0.00725 0.02183 0.00333
F19 0.00390 -0.00018 -0.00083
F20 0.11933 -0.00026 0.16778
F21 -0.00210 -0.00407 0.00439
F22 -0.00017 0.00784 0.00404
F23 0.00463 -0.00108 0.00363
F24 -0.00786 -0.00272 -0.00314
F25 -0.00034 -0.00007 -0.00222
F26 -0.00745 0.00226 -0.01195
F27 0.00236 -0.00349 -0.00136
F28 0.00123 0.00173 -0.00314
F29 0.00095 0.00336 -0.00559
F30 -0.00596 -0.00186 -0.00610
F31 -0.00398 0.00051 -0.00358
F32 0.00044 -0.00007 -0.00129
F33 0.00648 -0.00589 -0.00471
Mg1 0.00361 -0.00055 -0.01729
Mg2 0.00145 -0.00027 0.00795
Mg3 -0.00246 0.00092 0.00982
In1 -0.03585 -0.00250 -0.09256
In2 -0.05135 -0.00290 -0.05574
In3 -0.00477 0.00241 0.02914

F21 moved by 0.01500 -0.00002 0.00000
Sm1 0.00963 -0.01064 0.00656
Sm2 0.00267 -0.00075 0.00675
Sm3 0.00211 0.00707 0.01577
Sc1 0.00270 0.00640 -0.00154
Sc2 0.02435 -0.00774 -0.03939
Sc3 0.00212 0.00023 -0.00757
F1 -0.00565 0.00393 -0.00234
F2 -0.00135 0.00310 -0.00012
F3 -0.00064 -0.00263 -0.00552
F4 0.00033 0.00079 0.00105
F5 -0.00523 0.00442 -0.00303
F6 0.00067 0.00307 -0.00281
F7 0.00119 -0.00012 -0.00022
F8 -0.00103 -0.00275 -0.00818
F9 0.00259 -0.00112 0.00502
F10 0.00397 0.00315 0.00076
F11 -0.00785 -0.01062 0.00224
F12 0.01477 0.00230 0.00281
F13 -0.00510 -0.00062 0.00107
F14 0.02570 0.01148 -0.02466
F15 -0.00206 -0.00043 0.00111
F16 -0.00483 -0.00519 -0.00626
F17 0.00082 -0.00071 -0.00021
F18 0.00196 0.00579 -0.00182
F19 0.00271 -0.00535 0.00352
F20 0.00282 0.00169 0.00585
F21 -0.08080 -0.01535 0.04756
F22 -0.00244 0.00354 0.00139
F23 0.00548 -0.00110 0.00579
F24 -0.00958 -0.00225 -0.00107
F25 -0.00087 0.00004 -0.00021
F26 -0.00857 0.00230 -0.00935
F27 0.00195 -0.00304 0.00115
F28 0.00049 0.00135 -0.00041
F29 0.00385 0.00390 -0.00740
F30 -0.00385 -0.00182 -0.00223
F31 -0.00254 0.00092 -0.00050
F32 -0.00010 -0.00017 0.00075
F33 0.00593 -0.00595 -0.00261
Mg1 0.00983 0.00255 -0.00539
Mg2 0.00153 -0.00031 0.00316
Mg3 -0.00355 -0.00134 0.00160
In1 0.00254 -0.00220 -0.00278
In2 0.01876 0.01162 -0.00098
In3 -0.00546 0.00255 0.02270

F21 moved by -0.01500 0.00002 0.00000
Sm1 0.00945 -0.01075 0.00211
Sm2 0.00384 0.00073 0.00297
Sm3 0.00192 0.00678 0.01173
Sc1 0.00292 0.00643 -0.00606
Sc2 -0.01611 0.00771 -0.00852
Sc3 0.00098 0.00046 -0.01131
F1 -0.00467 0.00386 -0.00038
F2 -0.00066 0.00309 0.00142
F3 -0.00143 -0.00197 -0.00386
F4 0.00017 0.00038 0.00138
F5 -0.00565 0.00450 -0.00178
F6 0.00036 0.00314 -0.00164
F7 0.00014 -0.00011 0.00172
F8 -0.00031 -0.00261 -0.00659
F9 0.00354 -0.00110 0.00678
F10 0.00364 0.00322 0.00205
F11 -0.00837 -0.01080 0.00367
F12 -0.02557 -0.00213 -0.00888
F13 0.00126 -0.00027 -0.00035
F14 -0.02119 -0.01824 0.02407
F15 -0.00110 0.00459 -0.00100
F16 -0.00063 0.00473 -0.00179
F17 -0.00088 -0.00262 0.00069
F18 -0.00482 0.00727 0.00529
F19 0.00056 0.00514 -0.00512
F20 -0.00450 -0.00166 -0.00201
F21 0.08423 0.01877 -0.04719
F22 0.01169 -0.00127 -0.00377
F23 0.00604 -0.00106 0.00747
F24 -0.00340 -0.00336 -0.00083
F25 -0.00104 0.00003 0.00081
F26 -0.00912 0.00223 -0.00801
F27 0.00065 -0.00400 0.00166
F28 -0.00018 0.00225 -0.00040
F29 -0.00590 0.00294 0.00172
F30 -0.00277 -0.00183 -0.00030
F31 -0.00060 0.00012 0.00217
F32 -0.00026 -0.00013 0.00168
F33 0.00563 -0.00599 -0.00144
Mg1 -0.01244 -0.00298 0.00934
Mg2 0.00140 -0.00040 0.00048
Mg3 0.00473 0.00287 0.00011
In1 0.00826 -0.00640 -0.00372
In2 -0.01682 -0.01389 0.01639
In3 -0.00302 0.00231 0.01930

F21 moved by 0.00020 0.01500 -0.00001
Sm1 0.00957 -0.01073 0.00366
Sm2 0.00543 -0.00014 0.00745
Sm3 0.00163 0.00709 0.01196
Sc1 0.00284 0.00642 -0.00462
Sc2 0.00360 0.02614 -0.02732
Sc3 0.00188 0.00010 -0.00839
F1 -0.00540 0.00403 -0.00164
F2 -0.00089 0.00310 0.00098
F3 -0.00132 -0.00300 -0.00423
F4 0.00012 0.00173 0.00204
F5 -0.00554 0.00434 -0.00214
F6 0.00045 0.00300 -0.00196
F7 0.00053 -0.00011 0.00092
F8 -0.00017 -0.00239 -0.00551
F9 0.00334 -0.00110 0.00639
F10 0.00377 0.00273 0.00131
F11 -0.00811 -0.01038 0.00310
F12 -0.00520 0.00092 -0.00516
F13 -0.00457 -0.00005 -0.00969
F14 0.02169 -0.00940 -0.01780
F15 -0.00240 0.01011 0.00046
F16 -0.01135 0.01297 0.01329
F17 0.00045 0.00195 -0.00108
F18 -0.00149 0.00270 0.00126
F19 -0.00870 0.01013 -0.01181
F20 0.00465 0.00352 0.00664
F21 -0.01694 -0.15237 0.01901
F22 0.00169 0.05308 -0.00196
F23 0.00600 -0.00112 0.00742
F24 -0.00376 -0.00206 0.00749
F25 -0.00102 -0.00063 0.00070
F26 -0.00896 0.00238 -0.00835
F27 0.00159 -0.00540 0.00029
F28 0.00021 0.00370 -0.00133
F29 -0.00652 0.00142 0.00453
F30 -0.00325 -0.00181 -0.00114
F31 -0.00205 0.00095 -0.00036
F32 -0.00024 0.00054 0.00172
F33 0.00571 -0.00585 -0.00175
Mg1 0.00592 0.02005 -0.00285
Mg2 0.00139 -0.00034 0.00100
Mg3 0.00269 -0.00194 0.00619
In1 0.00910 -0.00500 -0.01042
In2 0.00823 0.02801 0.00532
In3 -0.00463 0.00273 0.01644

F21 moved by -0.00020 -0.01500 0.00001
Sm1 0.00951 -0.01065 0.00500
Sm2 0.00108 0.00008 0.00233
Sm3 0.00239 0.00677 0.01552
Sc1 0.00278 0.00641 -0.00299
Sc2 0.00461 -0.02615 -0.02052
Sc3 0.00121 0.00060 -0.01048
F1 -0.00492 0.00377 -0.00109
F2 -0.00112 0.00310 0.00031
F3 -0.00075 -0.00162 -0.00516
F4 0.00039 -0.00054 0.00040
F5 -0.00534 0.00457 -0.00267
F6 0.00058 0.00320 -0.00250
F7 0.00080 -0.00013 0.00058
F8 -0.00115 -0.00296 -0.00922
F9 0.00280 -0.00112 0.00542
F10 0.00384 0.00363 0.00149
F11 -0.00811 -0.01104 0.00281
F12 -0.00543 -0.00043 -0.00084
F13 0.00072 -0.00078 0.01042
F14 -0.01756 0.00179 0.01790
F15 -0.00071 -0.00579 -0.00039
F16 0.00552 -0.01314 -0.02066
F17 -0.00051 -0.00520 0.00154
F18 -0.00130 0.01028 0.00206
F19 0.01148 -0.01021 0.00982
F20 -0.00611 -0.00350 -0.00264
F21 0.01988 0.15215 -0.01974
F22 0.00769 -0.05281 -0.00040
F23 0.00551 -0.00104 0.00585
F24 -0.00919 -0.00353 -0.00940
F25 -0.00089 0.00069 -0.00009
F26 -0.00873 0.00215 -0.00900
F27 0.00101 -0.00167 0.00251
F28 0.00009 -0.00009 0.00049
F29 0.00448 0.00543 -0.01022
F30 -0.00337 -0.00183 -0.00139
F31 -0.00109 0.00008 0.00203
F32 -0.00011 -0.00083 0.00072
F33 0.00584 -0.00609 -0.00229
Mg1 -0.00912 -0.02072 0.00737
Mg2 0.00153 -0.00037 0.00264
Mg3 -0.00143 0.00354 -0.00444
In1 0.00180 -0.00351 0.00382
In2 -0.00478 -0.02461 0.00957
In3 -0.00385 0.00211 0.02551

F21 moved by 0.00139 0.00008 0.01493
Sm1 0.00927 -0.01085 -0.00280
Sm2 -0.00040 0.00191 -0.00343
Sm3 0.00184 0.00656 0.00751
Sc1 0.00314 0.00646 -0.01085
Sc2 -0.00117 0.00449 0.00659
Sc3 0.00140 0.00066 -0.01581
F1 -0.00337 0.00372 0.00204
F2 0.00011 0.00306 0.00313
F3 -0.00146 -0.00148 -0.00300
F4 0.00022 -0.00009 0.00214
F5 -0.00611 0.00462 -0.00042
F6 0.00001 0.00324 -0.00041
F7 -0.00103 -0.00010 0.00374
F8 0.00016 -0.00260 -0.00555
F9 0.00453 -0.00111 0.00859
F10 0.00330 0.00356 0.00375
F11 -0.00889 -0.01102 0.00520
F12 -0.01039 -0.00060 -0.01297
F13 0.00365 -0.00968 0.01880
F14 -0.01940 -0.01546 0.00954
F15 -0.00056 0.00456 -0.00243
F16 -0.00560 0.01105 -0.00079
F17 -0.00093 -0.00243 -0.00019
F18 -0.00415 0.00721 0.00365
F19 0.00318 -0.00613 -0.00172
F20 -0.00151 0.00163 -0.00245
F21 0.04148 0.01799 -0.09018
F22 0.00658 -0.00142 -0.01094
F23 0.00655 -0.00105 0.00874
F24 -0.00531 0.00202 0.00802
F25 -0.00143 -0.00022 0.00219
F26 -0.00970 0.00211 -0.00661
F27 0.00080 -0.00435 0.00310
F28 -0.00012 0.00244 0.00081
F29 -0.00324 0.00339 0.00019
F30 -0.00165 -0.00183 0.00178
F31 -0.00057 0.00015 0.00264
F32 -0.00062 0.00022 0.00308
F33 0.00529 -0.00606 -0.00020
Mg1 -0.00669 -0.00632 0.02613
Mg2 0.00149 -0.00045 -0.00244
Mg3 0.00100 0.00302 -0.00075
In1 0.00790 -0.00660 -0.00421
In2 -0.00212 -0.00605 0.03322
In3 -0.00550 0.00183 0.01360

F21 moved by -0.00139 -0.00008 -0.01493
Sm1 0.00980 -0.01053 0.01144
Sm2 0.00681 -0.00192 0.01310
Sm3 0.00219 0.00729 0.01997
Sc1 0.00249 0.00637 0.00322
Sc2 0.00892 -0.00391 -0.05380
Sc3 0.00170 0.00004 -0.00310
F1 -0.00693 0.00407 -0.00473
F2 -0.00211 0.00313 -0.00183
F3 -0.00061 -0.00311 -0.00638
F4 0.00030 0.00126 0.00027
F5 -0.00478 0.00430 -0.00439
F6 0.00101 0.00296 -0.00404
F7 0.00236 -0.00014 -0.00223
F8 -0.00149 -0.00275 -0.00922
F9 0.00161 -0.00111 0.00321
F10 0.00430 0.00281 -0.00092
F11 -0.00734 -0.01042 0.00072
F12 -0.00025 0.00104 0.00693
F13 -0.00732 0.00842 -0.01739
F14 0.02386 0.00844 -0.00935
F15 -0.00260 -0.00035 0.00255
F16 0.00000 -0.01123 -0.00716
F17 0.00087 -0.00090 0.00063
F18 0.00129 0.00584 -0.00025
F19 -0.00002 0.00598 0.00014
F20 -0.00019 -0.00162 0.00622
F21 -0.03734 -0.01441 0.08856
F22 0.00266 0.00368 0.00852
F23 0.00497 -0.00112 0.00454
F24 -0.00764 -0.00783 -0.01021
F25 -0.00048 0.00029 -0.00158
F26 -0.00799 0.00241 -0.01074
F27 0.00179 -0.00269 -0.00028
F28 0.00042 0.00116 -0.00161
F29 0.00112 0.00345 -0.00579
F30 -0.00497 -0.00182 -0.00430
F31 -0.00256 0.00089 -0.00095
F32 0.00026 -0.00052 -0.00065
F33 0.00626 -0.00588 -0.00384
Mg1 0.00378 0.00576 -0.02226
Mg2 0.00143 -0.00026 0.00606
Mg3 0.00022 -0.00147 0.00242
In1 0.00295 -0.00198 -0.00222
In2 0.00413 0.00333 -0.01765
In3 -0.00291 0.00303 0.02838

F22 moved by 0.01500 -0.00002 0.00000
Sm1 0.00964 -0.01061 0.00651
Sm2 0.00245 0.00050 0.00650
Sm3 0.00223 0.00691 0.01571
Sc1 0.00270 0.00640 -0.00162
Sc2 0.01963 0.00518 -0.03605
Sc3 0.00207 0.00048 -0.00766
F1 -0.00560 0.00384 -0.00236
F2 -0.00134 0.00311 -0.00011
F3 -0.00087 -0.00247 -0.00509
F4 0.00059 0.00100 0.00097
F5 -0.00524 0.00442 -0.00301
F6 0.00066 0.00307 -0.00279
F7 0.00118 -0.00013 -0.00018
F8 -0.00107 -0.00252 -0.00826
F9 0.00261 -0.00110 0.00505
F10 0.00401 0.00309 0.00078
F11 -0.00790 -0.01066 0.00231
F12 0.01716 -0.00136 0.00266
F13 -0.00457 -0.00032 0.00074
F14 0.00171 -0.00143 0.00120
F15 0.01606 -0.01155 -0.02338
F16 -0.00398 0.00473 -0.00618
F17 0.00374 -0.00121 -0.00385
F18 -0.00042 0.00542 0.00146
F19 0.00328 0.00472 0.00378
F20 0.00368 -0.00294 0.00635
F21 -0.00489 -0.00205 0.00222
F22 -0.07337 0.02195 0.04369
F23 0.00549 -0.00105 0.00582
F24 -0.00918 -0.00327 -0.00114
F25 -0.00088 0.00006 -0.00015
F26 -0.00859 0.00230 -0.00932
F27 0.00161 -0.00306 0.00144
F28 0.00076 0.00129 -0.00067
F29 0.00357 0.00287 -0.00711
F30 -0.00383 -0.00184 -0.00219
F31 -0.00246 0.00012 -0.00038
F32 -0.00009 -0.00017 0.00071
F33 0.00592 -0.00595 -0.00259
Mg1 0.01151 -0.00456 -0.00698
Mg2 0.00153 -0.00035 0.00312
Mg3 -0.00332 0.00281 0.00136
In1 0.00192 -0.00632 -0.00317
In2 0.01724 -0.01160 -0.00087
In3 -0.00535 0.00229 0.02273

F22 moved by -0.01500 0.00002 0.00000
Sm1 0.00943 -0.01077 0.00215
Sm2 0.00406 -0.00053 0.00321
Sm3 0.00180 0.00694 0.01179
Sc1 0.00292 0.00643 -0.00599
Sc2 -0.01163 -0.00309 -0.01169
Sc3 0.00104 0.00022 -0.01123
F1 -0.00471 0.00395 -0.00035
F2 -0.00067 0.00308 0.00140
F3 -0.00120 -0.00213 -0.00429
F4 -0.00009 0.00017 0.00146
F5 -0.00564 0.00449 -0.00180
F6 0.00036 0.00314 -0.00166
F7 0.00016 -0.00011 0.00169
F8 -0.00026 -0.00284 -0.00651
F9 0.00353 -0.00112 0.00675
F10 0.00360 0.00328 0.00203
F11 -0.00832 -0.01077 0.00360
F12 -0.02793 0.00201 -0.00874
F13 0.00074 -0.00066 0.00002
F14 0.00229 -0.00574 -0.00099
F15 -0.01895 0.01540 0.02283
F16 -0.00148 -0.00508 -0.00185
F17 -0.00383 -0.00211 0.00440
F18 -0.00240 0.00765 0.00194
F19 -0.00002 -0.00496 -0.00540
F20 -0.00534 0.00290 -0.00251
F21 0.00925 0.00390 -0.00307
F22 0.08223 -0.02142 -0.04525
F23 0.00603 -0.00111 0.00744
F24 -0.00380 -0.00241 -0.00077
F25 -0.00103 0.00001 0.00076
F26 -0.00910 0.00222 -0.00803
F27 0.00099 -0.00398 0.00137
F28 -0.00045 0.00231 -0.00014
F29 -0.00563 0.00397 0.00144
F30 -0.00279 -0.00180 -0.00033
F31 -0.00068 0.00092 0.00205
F32 -0.00027 -0.00013 0.00172
F33 0.00563 -0.00599 -0.00145
Mg1 -0.01420 0.00590 0.01096
Mg2 0.00140 -0.00036 0.00051
Mg3 0.00450 -0.00125 0.00034
In1 0.00889 -0.00222 -0.00333
In2 -0.01531 0.00913 0.01631
In3 -0.00312 0.00257 0.01926

F22 moved by 0.00020 0.01500 -0.00001
Sm1 0.00951 -0.01063 0.00485
Sm2 0.00064 0.00102 0.00188
Sm3 0.00234 0.00660 0.01552
Sc1 0.00279 0.00639 -0.00308
Sc2 0.00202 0.02477 -0.01802
Sc3 0.00122 0.00007 -0.01043
F1 -0.00486 0.00374 -0.00101
F2 -0.00110 0.00308 0.00037
F3 -0.00076 -0.00146 -0.00508
F4 0.00039 -0.00051 0.00013
F5 -0.00535 0.00459 -0.00264
F6 0.00057 0.00320 -0.00247
F7 0.00078 -0.00011 0.00061
F8 -0.00115 -0.00292 -0.00909
F9 0.00281 -0.00111 0.00545
F10 0.00385 0.00364 0.00162
F11 -0.00812 -0.01110 0.00284
F12 -0.00467 0.00035 -0.00150
F13 0.00093 0.00229 0.01075
F14 0.00319 0.00381 -0.00023
F15 -0.01888 -0.00307 0.01814
F16 0.00520 0.01233 -0.01843
F17 -0.00014 -0.00533 0.00066
F18 -0.00171 0.01073 0.00286
F19 0.01128 0.00843 0.00951
F20 -0.00822 0.00404 -0.00407
F21 0.00458 0.05479 -0.00354
F22 0.02468 -0.15227 -0.02284
F23 0.00553 -0.00110 0.00590
F24 -0.00907 -0.00281 -0.00799
F25 -0.00088 0.00061 -0.00011
F26 -0.00875 0.00215 -0.00897
F27 0.00128 -0.00168 0.00218
F28 -0.00015 0.00012 0.00066
F29 0.00435 0.00144 -0.00997
F30 -0.00336 -0.00179 -0.00136
F31 -0.00111 0.00103 0.00194
F32 -0.00013 -0.00079 0.00086
F33 0.00583 -0.00609 -0.00225
Mg1 -0.01022 0.02210 0.00739
Mg2 0.00154 -0.00030 0.00254
Mg3 -0.00114 -0.00223 -0.00396
In1 0.00241 -0.00481 0.00439
In2 -0.00392 0.02594 0.01086
In3 -0.00405 0.00285 0.02515

F22 moved by -0.00020 -0.01500 0.00001
Sm1 0.00957 -0.01076 0.00381
Sm2 0.00586 -0.00101 0.00789
Sm3 0.00168 0.00724 0.01197
Sc1 0.00283 0.00644 -0.00453
Sc2 0.00600 -0.02253 -0.02981
Sc3 0.00188 0.00062 -0.00845
F1 -0.00546 0.00405 -0.00171
F2 -0.00091 0.00311 0.00093
F3 -0.00131 -0.00315 -0.00430
F4 0.00012 0.00172 0.00230
F5 -0.00553 0.00432 -0.00217
F6 0.00046 0.00300 -0.00199
F7 0.00055 -0.00012 0.00089
F8 -0.00018 -0.00242 -0.00564
F9 0.00332 -0.00111 0.00635
F10 0.00376 0.00272 0.00119
F11 -0.00809 -0.01033 0.00307
F12 -0.00594 -0.00006 -0.00450
F13 -0.00475 -0.00330 -0.00991
F14 0.00085 -0.01114 0.00039
F15 0.01583 0.00767 -0.01813
F16 -0.01104 -0.01297 0.01101
F17 0.00013 0.00207 -0.00028
F18 -0.00112 0.00224 0.00052
F19 -0.00847 -0.00873 -0.01148
F20 0.00681 -0.00404 0.00810
F21 -0.00018 -0.05095 0.00251
F22 -0.01616 0.15672 0.02104
F23 0.00599 -0.00107 0.00736
F24 -0.00388 -0.00289 0.00610
F25 -0.00103 -0.00054 0.00072
F26 -0.00894 0.00238 -0.00839
F27 0.00132 -0.00538 0.00061
F28 0.00046 0.00350 -0.00148
F29 -0.00640 0.00538 0.00429
F30 -0.00326 -0.00185 -0.00117
F31 -0.00203 0.00001 -0.00027
F32 -0.00023 0.00050 0.00157
F33 0.00572 -0.00585 -0.00179
Mg1 0.00685 -0.02047 -0.00287
Mg2 0.00139 -0.00041 0.00110
Mg3 0.00241 0.00374 0.00572
In1 0.00848 -0.00384 -0.01100
In2 0.00706 -0.03455 0.00365
In3 -0.00442 0.00202 0.01679

F22 moved by 0.00139 0.00008 0.01493
Sm1 0.00927 -0.01089 -0.00282
Sm2 0.00007 -0.00103 -0.00345
Sm3 0.00183 0.00696 0.00725
Sc1 0.00314 0.00644 -0.01092
Sc2 0.00070 -0.00181 0.00582
Sc3 0.00135 0.00004 -0.01592
F1 -0.00346 0.00390 0.00197
F2 0.00011 0.00306 0.00315
F3 -0.00126 -0.00177 -0.00341
F4 0.00014 -0.00048 0.00278
F5 -0.00613 0.00459 -0.00039
F6 0.00001 0.00324 -0.00040
F7 -0.00104 -0.00009 0.00378
F8 0.00019 -0.00295 -0.00554
F9 0.00456 -0.00113 0.00862
F10 0.00323 0.00358 0.00373
F11 -0.00887 -0.01089 0.00519
F12 -0.01000 0.00102 -0.01328
F13 0.00235 0.00841 0.01273
F14 0.00281 -0.00574 -0.00242
F15 -0.02266 0.01481 0.01348
F16 -0.00481 -0.00933 -0.00351
F17 -0.00371 -0.00218 0.00310
F18 -0.00225 0.00734 0.00112
F19 0.00381 0.00551 -0.00102
F20 -0.00128 -0.00232 -0.00287
F21 0.00410 0.00010 -0.01017
F22 0.04147 -0.02091 -0.08514
F23 0.00656 -0.00113 0.00876
F24 -0.00528 -0.00650 0.00652
F25 -0.00139 -0.00024 0.00215
F26 -0.00971 0.00212 -0.00659
F27 0.00097 -0.00410 0.00270
F28 -0.00044 0.00254 0.00132
F29 -0.00361 0.00351 0.00053
F30 -0.00163 -0.00178 0.00182
F31 -0.00046 0.00090 0.00277
F32 -0.00065 0.00011 0.00309
F33 0.00529 -0.00606 -0.00018
Mg1 -0.00605 0.00622 0.02463
Mg2 0.00148 -0.00040 -0.00246
Mg3 0.00124 -0.00173 -0.00103
In1 0.00741 -0.00166 -0.00379
In2 -0.00225 0.00766 0.03451
In3 -0.00516 0.00302 0.01378

F22 moved by -0.00139 -0.00008 -0.01493
Sm1 0.00980 -0.01050 0.01146
Sm2 0.00636 0.00100 0.01313
Sm3 0.00220 0.00689 0.02023
Sc1 0.00248 0.00638 0.00329
Sc2 0.00714 0.00365 -0.05322
Sc3 0.00175 0.00066 -0.00299
F1 -0.00684 0.00389 -0.00467
F2 -0.00212 0.00313 -0.00184
F3 -0.00080 -0.00282 -0.00598
F4 0.00038 0.00164 -0.00036
F5 -0.00476 0.00433 -0.00442
F6 0.00102 0.00296 -0.00405
F7 0.00238 -0.00014 -0.00226
F8 -0.00152 -0.00241 -0.00923
F9 0.00158 -0.00109 0.00319
F10 0.00438 0.00279 -0.00090
F11 -0.00735 -0.01054 0.00073
F12 -0.00064 -0.00068 0.00726
F13 -0.00608 -0.00908 -0.01158
F14 0.00119 -0.00147 0.00263
F15 0.02008 -0.01087 -0.01357
F16 -0.00078 0.00880 -0.00450
F17 0.00360 -0.00114 -0.00262
F18 -0.00057 0.00572 0.00224
F19 -0.00066 -0.00581 -0.00058
F20 -0.00042 0.00233 0.00663
F21 0.00025 0.00173 0.00930
F22 -0.03274 0.02168 0.08274
F23 0.00496 -0.00103 0.00451
F24 -0.00768 0.00096 -0.00866
F25 -0.00052 0.00032 -0.00154
F26 -0.00798 0.00241 -0.01076
F27 0.00162 -0.00294 0.00012
F28 0.00074 0.00105 -0.00212
F29 0.00150 0.00332 -0.00615
F30 -0.00499 -0.00187 -0.00434
F31 -0.00267 0.00014 -0.00108
F32 0.00029 -0.00041 -0.00066
F33 0.00626 -0.00588 -0.00386
Mg1 0.00329 -0.00505 -0.02098
Mg2 0.00145 -0.00031 0.00608
Mg3 -0.00003 0.00328 0.00270
In1 0.00343 -0.00688 -0.00263
In2 0.00431 -0.00997 -0.01888
In3 -0.00326 0.00184 0.02820

F23 moved by 0.01500 -0.00002 0.00000
Sm1 0.01267 -0.01086 0.00170
Sm2 0.00308 0.00005 0.00164
Sm3 0.00184 0.00691 0.01102
Sc1 0.00489 0.00650 -0.00215
Sc2 0.00460 0.00058 -0.02637
Sc3 -0.00377 0.00038 -0.00133
F1 -0.00456 0.00390 0.00006
F2 0.00281 0.00312 -0.00076
F3 -0.00131 -0.00224 -0.00381
F4 0.00000 0.00060 0.00211
F5 -0.00625 0.00411 -0.00195
F6 -0.00076 -0.00161 0.00536
F7 0.00320 -0.00021 -0.00241
F8 -0.00017 -0.00268 -0.00632
F9 0.00368 -0.00121 0.00682
F10 0.00353 0.00314 0.00230
F11 -0.00849 -0.01065 0.00392
F12 -0.00474 0.00019 -0.00185
F13 -0.00138 -0.00050 0.00156
F14 0.00170 -0.00322 0.00050
F15 -0.00187 0.00172 0.00043
F16 -0.00323 -0.00020 -0.00284
F17 -0.00028 -0.00163 0.00110
F18 -0.00164 0.00649 0.00255
F19 0.00210 -0.00009 0.00030
F20 -0.00036 0.00001 0.00301
F21 0.00191 0.00127 0.00037
F22 0.00437 0.00080 -0.00038
F23 -0.17035 -0.00006 -0.12772
F24 -0.00566 -0.00285 -0.00131
F25 0.02262 0.00147 -0.00610
F26 -0.00972 0.00270 -0.00793
F27 0.00281 0.00441 0.00301
F28 0.00104 -0.00589 0.00089
F29 -0.00888 0.00346 0.00382
F30 -0.00543 -0.00174 -0.00443
F31 -0.00174 0.00041 -0.00037
F32 0.01981 -0.00135 -0.00471
F33 0.00456 -0.00049 0.00511
Mg1 -0.00104 0.00015 -0.00040
Mg2 0.04090 0.00215 0.03157
Mg3 0.00327 0.00071 -0.00019
In1 0.00558 -0.00433 -0.00604
In2 0.00072 -0.00124 0.00539
In3 0.08996 -0.00219 0.11486

F23 moved by -0.01500 0.00002 0.00000
Sm1 0.00645 -0.01052 0.00692
Sm2 0.00339 -0.00007 0.00807
Sm3 0.00219 0.00694 0.01647
Sc1 0.00071 0.00632 -0.00547
Sc2 0.00243 0.00059 -0.02039
Sc3 0.00694 0.00030 -0.01759
F1 -0.00576 0.00389 -0.00277
F2 -0.00486 0.00307 0.00195
F3 -0.00076 -0.00236 -0.00557
F4 0.00051 0.00057 0.00032
F5 -0.00464 0.00480 -0.00285
F6 0.00187 0.00778 -0.00978
F7 -0.00183 -0.00003 0.00388
F8 -0.00116 -0.00267 -0.00844
F9 0.00246 -0.00101 0.00499
F10 0.00408 0.00322 0.00051
F11 -0.00773 -0.01078 0.00199
F12 -0.00595 0.00020 -0.00422
F13 -0.00241 -0.00044 -0.00072
F14 0.00232 -0.00404 -0.00030
F15 -0.00127 0.00254 -0.00033
F16 -0.00235 -0.00020 -0.00510
F17 0.00022 -0.00168 -0.00064
F18 -0.00119 0.00654 0.00083
F19 0.00104 -0.00013 -0.00194
F20 -0.00128 0.00001 0.00083
F21 0.00246 0.00078 -0.00127
F22 0.00491 0.00125 -0.00204
F23 0.18100 -0.00154 0.13790
F24 -0.00734 -0.00280 -0.00064
F25 -0.02461 -0.00106 0.00670
F26 -0.00797 0.00182 -0.00942
F27 -0.00029 -0.01138 -0.00015
F28 -0.00082 0.00944 -0.00168
F29 0.00675 0.00338 -0.00954
F30 -0.00122 -0.00191 0.00189
F31 -0.00137 0.00063 0.00207
F32 -0.02023 0.00075 0.00713
F33 0.00707 -0.01141 -0.00910
Mg1 -0.00100 0.00022 0.00357
Mg2 -0.04251 -0.00315 -0.03144
Mg3 -0.00205 0.00084 0.00190
In1 0.00526 -0.00424 -0.00046
In2 0.00133 -0.00123 0.01009
In3 -0.09281 0.00672 -0.06614

F23 moved by 0.00020 0.01500 -0.00001
Sm1 0.00950 -0.00736 0.00408
Sm2 0.00322 0.00006 0.00481
Sm3 0.00207 0.00645 0.01382
Sc1 0.00287 -0.00183 -0.00293
Sc2 0.00345 0.00117 -0.02330
Sc3 0.00159 -0.01193 -0.00967
F1 -0.00513 0.00375 -0.00125
F2 -0.00095 0.00153 0.00100
F3 -0.00105 -0.00229 -0.00471
F4 0.00026 0.00061 0.00120
F5 -0.00514 0.00469 -0.00293
F6 -0.00106 0.00479 -0.01080
F7 0.00064 0.00188 0.00059
F8 -0.00067 -0.00265 -0.00737
F9 0.00304 -0.00038 0.00584
F10 0.00379 0.00309 0.00140
F11 -0.00805 -0.01078 0.00298
F12 -0.00535 0.00015 -0.00305
F13 -0.00189 -0.00048 0.00043
F14 0.00188 -0.00361 0.00039
F15 -0.00144 0.00222 -0.00019
F16 -0.00279 -0.00019 -0.00396
F17 -0.00003 -0.00165 0.00023
F18 -0.00141 0.00651 0.00170
F19 0.00156 0.00038 -0.00083
F20 -0.00082 0.00003 0.00193
F21 0.00216 0.00099 -0.00040
F22 0.00467 0.00101 -0.00125
F23 0.00454 -0.02547 0.00647
F24 -0.00645 -0.00366 -0.00096
F25 -0.00276 0.00084 0.00103
F26 -0.00925 0.00274 -0.00822
F27 0.00454 0.00273 0.00569
F28 -0.00276 0.00858 -0.00457
F29 -0.00094 0.00113 -0.00318
F30 -0.00310 0.00204 -0.00146
F31 -0.00167 0.00268 0.00095
F32 0.00222 0.00148 0.00052
F33 0.00765 -0.00232 0.00776
Mg1 -0.00102 0.00023 0.00158
Mg2 0.00535 0.00988 0.00433
Mg3 0.00051 -0.00285 0.00074
In1 0.00542 -0.00430 -0.00326
In2 0.00103 -0.00156 0.00769
In3 -0.00822 0.01165 0.01714

F23 moved by -0.00020 -0.01500 0.00001
Sm1 0.00957 -0.01403 0.00454
Sm2 0.00325 -0.00008 0.00490
Sm3 0.00196 0.00739 0.01367
Sc1 0.00277 0.01466 -0.00461
Sc2 0.00360 0.00001 -0.02344
Sc3 0.00147 0.01263 -0.00923
F1 -0.00518 0.00404 -0.00145
F2 -0.00105 0.00467 0.00032
F3 -0.00101 -0.00231 -0.00468
F4 0.00025 0.00057 0.00122
F5 -0.00574 0.00422 -0.00189
F6 0.00206 0.00136 0.00627
F7 0.00069 -0.00211 0.00091
F8 -0.00066 -0.00270 -0.00739
F9 0.00310 -0.00184 0.00596
F10 0.00381 0.00328 0.00141
F11 -0.00817 -0.01065 0.00293
F12 -0.00534 0.00024 -0.00302
F13 -0.00191 -0.00046 0.00041
F14 0.00213 -0.00365 -0.00019
F15 -0.00170 0.00204 0.00030
F16 -0.00279 -0.00021 -0.00398
F17 -0.00003 -0.00166 0.00022
F18 -0.00141 0.00653 0.00168
F19 0.00158 -0.00060 -0.00081
F20 -0.00083 -0.00002 0.00191
F21 0.00221 0.00107 -0.00050
F22 0.00461 0.00104 -0.00117
F23 0.00750 0.02309 0.00752
F24 -0.00649 -0.00199 -0.00097
F25 0.00083 -0.00085 -0.00041
F26 -0.00844 0.00179 -0.00914
F27 -0.00187 -0.00976 -0.00279
F28 0.00314 -0.00501 0.00385
F29 -0.00112 0.00571 -0.00255
F30 -0.00350 -0.00567 -0.00108
F31 -0.00147 -0.00164 0.00074
F32 -0.00262 -0.00172 0.00193
F33 0.00387 -0.00960 -0.01193
Mg1 -0.00103 0.00014 0.00160
Mg2 -0.00196 -0.01048 -0.00042
Mg3 0.00071 0.00440 0.00094
In1 0.00543 -0.00426 -0.00324
In2 0.00102 -0.00091 0.00778
In3 -0.00126 -0.00666 0.02388

F23 moved by 0.00139 0.00008 0.01493
Sm1 0.01252 -0.01128 -0.00882
Sm2 0.00289 0.00019 -0.00393
Sm3 0.00188 0.00689 0.00640
Sc1 0.00399 0.00680 0.00050
Sc2 0.00800 0.00057 -0.03457
Sc3 -0.00140 0.00048 0.01022
F1 -0.00327 0.00398 0.00262
F2 -0.00130 0.00341 0.00214
F3 -0.00181 -0.00216 -0.00236
F4 -0.00045 0.00065 0.00364
F5 -0.00669 0.00322 -0.00091
F6 0.00367 -0.00739 0.01198
F7 0.00553 -0.00023 -0.00666
F8 0.00067 -0.00268 -0.00456
F9 0.00438 -0.00129 0.00793
F10 0.00303 0.00303 0.00390
F11 -0.00910 -0.01043 0.00574
F12 -0.00365 0.00017 0.00057
F13 -0.00049 -0.00055 0.00352
F14 0.00127 -0.00216 0.00149
F15 -0.00233 0.00068 0.00141
F16 -0.00397 -0.00020 -0.00102
F17 -0.00070 -0.00160 0.00260
F18 -0.00201 0.00646 0.00404
F19 0.00233 -0.00011 0.00086
F20 0.00047 0.00001 0.00491
F21 0.00132 0.00185 0.00180
F22 0.00381 0.00028 0.00107
F23 -0.14491 0.00021 -0.15704
F24 -0.00638 -0.00287 -0.00108
F25 0.00733 0.00209 -0.00963
F26 -0.01017 0.00348 -0.00689
F27 0.00527 0.00618 0.00120
F28 0.00344 -0.00781 -0.00092
F29 -0.00900 0.00322 0.01893
F30 -0.00787 -0.00198 -0.00842
F31 -0.00375 0.00063 -0.00251
F32 0.00725 -0.00236 -0.00779
F33 0.00913 0.00644 0.01130
Mg1 -0.00118 0.00008 -0.00383
Mg2 0.02961 0.00149 0.03706
Mg3 0.00271 0.00066 -0.00024
In1 0.00581 -0.00440 -0.01074
In2 0.00107 -0.00126 0.00156
In3 0.09303 -0.00238 0.12453

F23 moved by -0.00139 -0.00008 -0.01493
Sm1 0.00651 -0.01010 0.01750
Sm2 0.00358 -0.00021 0.01364
Sm3 0.00215 0.00696 0.02108
Sc1 0.00160 0.00602 -0.00826
Sc2 -0.00086 0.00061 -0.01221
Sc3 0.00447 0.00022 -0.02908
F1 -0.00705 0.00382 -0.00534
F2 -0.00067 0.00278 -0.00082
F3 -0.00026 -0.00244 -0.00702
F4 0.00096 0.00053 -0.00122
F5 -0.00419 0.00570 -0.00389
F6 -0.00280 0.01390 -0.01684
F7 -0.00423 0.00000 0.00823
F8 -0.00200 -0.00267 -0.01020
F9 0.00175 -0.00092 0.00388
F10 0.00458 0.00334 -0.00108
F11 -0.00712 -0.01100 0.00017
F12 -0.00704 0.00022 -0.00663
F13 -0.00330 -0.00039 -0.00268
F14 0.00274 -0.00508 -0.00131
F15 -0.00081 0.00356 -0.00132
F16 -0.00161 -0.00020 -0.00692
F17 0.00064 -0.00171 -0.00215
F18 -0.00081 0.00657 -0.00066
F19 0.00081 -0.00011 -0.00252
F20 -0.00211 0.00000 -0.00108
F21 0.00304 0.00022 -0.00270
F22 0.00547 0.00176 -0.00349
F23 0.15221 -0.00184 0.16709
F24 -0.00662 -0.00278 -0.00095
F25 -0.00915 -0.00206 0.01019
F26 -0.00751 0.00103 -0.01046
F27 -0.00264 -0.01308 0.00160
F28 -0.00312 0.01129 0.00009
F29 0.00676 0.00361 -0.02402
F30 0.00128 -0.00166 0.00595
F31 0.00061 0.00041 0.00416
F32 -0.00751 0.00210 0.01019
F33 0.00228 -0.01873 -0.01568
Mg1 -0.00086 0.00029 0.00700
Mg2 -0.02946 -0.00236 -0.03475
Mg3 -0.00148 0.00089 0.00201
In1 0.00503 -0.00416 0.00424
In2 0.00099 -0.00121 0.01394
In3 -0.09424 0.00689 -0.07769

F24 moved by 0.01500 -0.00002 0.00000
Sm1 0.00924 -0.01085 -0.00123
Sm2 0.00314 0.00011 -0.00102
Sm3 0.00193 0.00689 0.00843
Sc1 0.00303 0.00644 -0.00909
Sc2 0.03794 0.00201 0.03414
Sc3 0.00632 0.00020 -0.01031
F1 -0.00400 0.00390 0.00101
F2 -0.00006 0.00307 0.00279
F3 -0.00156 -0.00207 -0.00313
F4 -0.00023 0.00049 0.00275
F5 -0.00596 0.00448 -0.00084
F6 0.00006 0.00316 -0.00082
F7 -0.00075 -0.00009 0.00276
F8 0.00025 -0.00272 -0.00556
F9 0.00424 -0.00111 0.00805
F10 0.00335 0.00329 0.00301
F11 -0.00871 -0.01076 0.00471
F12 0.01153 -0.00035 0.00725
F13 -0.00101 -0.00049 0.00250
F14 0.00524 0.00260 -0.00096
F15 0.00206 -0.00563 -0.00037
F16 -0.00329 -0.00017 -0.00292
F17 -0.00044 -0.00206 0.00211
F18 -0.00176 0.00700 0.00351
F19 -0.00001 0.00000 -0.00463
F20 -0.00019 -0.00004 0.00326
F21 -0.00094 0.00379 0.00095
F22 0.00191 -0.00155 0.00024
F23 0.00661 -0.00107 0.00668
F24 -0.15683 -0.00149 -0.12834
F25 -0.00448 -0.00324 0.00379
F26 -0.00951 0.00222 -0.00703
F27 0.00497 -0.01280 0.00187
F28 0.00393 0.00991 -0.00019
F29 0.05255 0.00312 -0.02281
F30 -0.00229 -0.00181 0.00079
F31 -0.00338 0.00060 -0.00280
F32 -0.00398 0.00341 0.00470
F33 0.00534 -0.00598 -0.00060
Mg1 -0.00258 -0.00006 -0.00188
Mg2 0.00243 -0.00039 -0.00125
Mg3 -0.00532 0.00108 0.01161
In1 0.00552 -0.00433 -0.00747
In2 0.00456 -0.00121 0.00852
In3 0.04115 0.00249 0.08786

F24 moved by -0.01500 0.00002 0.00000
Sm1 0.00984 -0.01053 0.00983
Sm2 0.00333 -0.00013 0.01066
Sm3 0.00210 0.00696 0.01901
Sc1 0.00260 0.00639 0.00142
Sc2 -0.02833 -0.00078 -0.07698
Sc3 -0.00328 0.00049 -0.00859
F1 -0.00631 0.00389 -0.00369
F2 -0.00193 0.00312 -0.00147
F3 -0.00052 -0.00253 -0.00623
F4 0.00074 0.00069 -0.00031
F5 -0.00492 0.00443 -0.00396
F6 0.00096 0.00305 -0.00362
F7 0.00207 -0.00015 -0.00123
F8 -0.00158 -0.00263 -0.00919
F9 0.00191 -0.00111 0.00378
F10 0.00426 0.00308 -0.00017
F11 -0.00751 -0.01067 0.00122
F12 -0.02188 0.00073 -0.01315
F13 -0.00278 -0.00045 -0.00164
F14 -0.00123 -0.00973 0.00115
F15 -0.00521 0.00974 0.00047
F16 -0.00229 -0.00022 -0.00501
F17 0.00038 -0.00126 -0.00163
F18 -0.00106 0.00605 -0.00011
F19 0.00316 -0.00022 0.00296
F20 -0.00145 0.00006 0.00059
F21 0.00523 -0.00172 -0.00192
F22 0.00730 0.00357 -0.00271
F23 0.00494 -0.00109 0.00659
F24 0.14367 -0.00420 0.12710
F25 0.00260 0.00329 -0.00314
F26 -0.00819 0.00230 -0.01031
F27 -0.00234 0.00588 0.00089
F28 -0.00360 -0.00644 -0.00066
F29 -0.05446 0.00373 0.01709
F30 -0.00432 -0.00183 -0.00331
F31 0.00022 0.00044 0.00446
F32 0.00366 -0.00369 -0.00221
F33 0.00621 -0.00596 -0.00343
Mg1 0.00049 0.00043 0.00502
Mg2 0.00052 -0.00032 0.00483
Mg3 0.00652 0.00047 -0.00982
In1 0.00533 -0.00423 0.00093
In2 -0.00245 -0.00126 0.00700
In3 -0.05241 0.00238 -0.05048

F24 moved by 0.00020 0.01500 -0.00001
Sm1 0.00952 -0.01057 0.00421
Sm2 0.00320 0.00014 0.00473
Sm3 0.00201 0.00688 0.01367
Sc1 0.00283 0.00611 -0.00387
Sc2 0.00397 0.00913 -0.02241
Sc3 0.00140 -0.00775 -0.00912
F1 -0.00513 0.00389 -0.00130
F2 -0.00096 0.00281 0.00076
F3 -0.00105 -0.00228 -0.00465
F4 0.00025 0.00060 0.00120
F5 -0.00545 0.00447 -0.00241
F6 0.00057 0.00308 -0.00231
F7 0.00066 0.00033 0.00076
F8 -0.00065 -0.00266 -0.00736
F9 0.00308 -0.00108 0.00593
F10 0.00380 0.00318 0.00144
F11 -0.00812 -0.01072 0.00299
F12 -0.00479 0.00064 -0.00269
F13 -0.00184 -0.00079 0.00057
F14 0.00522 0.00048 0.00309
F15 -0.00596 0.00735 -0.00392
F16 -0.00282 0.00025 -0.00394
F17 0.00003 -0.00169 0.00012
F18 -0.00149 0.00655 0.00187
F19 0.00159 0.00277 -0.00099
F20 -0.00085 0.00053 0.00184
F21 0.00271 0.00177 0.00447
F22 0.00418 0.00106 -0.00489
F23 0.00574 -0.00191 0.00660
F24 -0.00703 -0.02545 -0.00318
F25 -0.00079 0.00043 -0.00306
F26 -0.00886 0.00228 -0.00863
F27 -0.00286 0.00360 -0.00268
F28 0.00359 0.00797 0.00285
F29 -0.00013 -0.00183 -0.00316
F30 -0.00331 -0.00125 -0.00128
F31 -0.00156 0.00322 0.00074
F32 -0.00043 0.00076 0.00528
F33 0.00569 -0.00598 -0.00188
Mg1 -0.00101 0.00199 0.00140
Mg2 0.00153 0.00135 0.00169
Mg3 0.00075 -0.00588 0.00070
In1 0.00546 -0.00456 -0.00328
In2 0.00089 -0.00875 0.00820
In3 -0.00359 0.00956 0.02191

F24 moved by -0.00020 -0.01500 0.00001
Sm1 0.00956 -0.01082 0.00444
Sm2 0.00326 -0.00016 0.00499
Sm3 0.00201 0.00697 0.01382
Sc1 0.00279 0.00672 -0.00373
Sc2 0.00247 -0.00800 -0.02502
Sc3 0.00171 0.00844 -0.00969
F1 -0.00519 0.00391 -0.00141
F2 -0.00104 0.00338 0.00054
F3 -0.00101 -0.00232 -0.00474
F4 0.00026 0.00058 0.00122
F5 -0.00544 0.00445 -0.00240
F6 0.00045 0.00312 -0.00214
F7 0.00068 -0.00057 0.00074
F8 -0.00068 -0.00269 -0.00741
F9 0.00305 -0.00113 0.00587
F10 0.00381 0.00319 0.00137
F11 -0.00810 -0.01070 0.00292
F12 -0.00603 -0.00024 -0.00347
F13 -0.00195 -0.00015 0.00026
F14 -0.00113 -0.00771 -0.00281
F15 0.00293 -0.00315 0.00412
F16 -0.00277 -0.00064 -0.00400
F17 -0.00008 -0.00161 0.00033
F18 -0.00134 0.00647 0.00150
F19 0.00156 -0.00299 -0.00063
F20 -0.00080 -0.00052 0.00202
F21 0.00167 0.00024 -0.00533
F22 0.00511 0.00103 0.00249
F23 0.00578 -0.00025 0.00668
F24 -0.00595 0.01984 0.00109
F25 -0.00114 -0.00040 0.00366
F26 -0.00883 0.00224 -0.00873
F27 0.00533 -0.01058 0.00538
F28 -0.00338 -0.00440 -0.00375
F29 -0.00198 0.00867 -0.00247
F30 -0.00331 -0.00240 -0.00126
F31 -0.00157 -0.00218 0.00092
F32 0.00006 -0.00102 -0.00287
F33 0.00586 -0.00596 -0.00217
Mg1 -0.00102 -0.00161 0.00179
Mg2 0.00140 -0.00206 0.00193
Mg3 0.00047 0.00743 0.00101
In1 0.00539 -0.00400 -0.00322
In2 0.00115 0.00628 0.00720
In3 -0.00404 -0.00470 0.02097

F24 moved by 0.00139 0.00008 0.01493
Sm1 0.00880 -0.01103 -0.00773
Sm2 0.00277 0.00028 -0.00764
Sm3 0.00180 0.00684 0.00232
Sc1 0.00366 0.00647 -0.01468
Sc2 0.03895 0.00239 0.05169
Sc3 0.00386 0.00008 -0.00766
F1 -0.00265 0.00392 0.00375
F2 0.00119 0.00304 0.00555
F3 -0.00213 -0.00182 -0.00139
F4 -0.00073 0.00037 0.00449
F5 -0.00653 0.00445 0.00092
F6 -0.00056 0.00313 0.00081
F7 -0.00216 -0.00004 0.00473
F8 0.00128 -0.00276 -0.00343
F9 0.00553 -0.00111 0.01044
F10 0.00283 0.00339 0.00486
F11 -0.00940 -0.01078 0.00673
F12 0.01217 -0.00047 0.01093
F13 0.00022 -0.00055 0.00529
F14 0.00614 0.00331 -0.00510
F15 0.00303 -0.00609 -0.00501
F16 -0.00422 -0.00008 -0.00103
F17 -0.00106 -0.00227 0.00395
F18 -0.00233 0.00726 0.00530
F19 -0.00131 -0.00021 -0.00742
F20 0.00045 -0.00007 0.00410
F21 0.00178 0.00982 0.00891
F22 0.00418 -0.00631 0.00664
F23 0.00555 -0.00108 0.00666
F24 -0.14687 -0.00348 -0.18062
F25 -0.00407 -0.00854 0.01012
F26 -0.01025 0.00224 -0.00518
F27 0.00671 -0.01399 -0.00261
F28 0.00549 0.01103 -0.00432
F29 0.02337 0.00322 -0.03278
F30 -0.00120 -0.00183 0.00213
F31 -0.00478 0.00050 -0.00566
F32 -0.00336 0.00945 0.01177
F33 0.00472 -0.00590 0.00105
Mg1 -0.00153 -0.00016 -0.00799
Mg2 0.00412 -0.00041 -0.00696
Mg3 -0.00385 0.00109 0.02057
In1 0.00610 -0.00442 -0.01236
In2 0.00187 -0.00131 0.01086
In3 0.05241 0.00245 0.11500

F24 moved by -0.00139 -0.00008 -0.01493
Sm1 0.01027 -0.01035 0.01632
Sm2 0.00369 -0.00030 0.01728
Sm3 0.00222 0.00701 0.02512
Sc1 0.00195 0.00636 0.00700
Sc2 -0.02717 -0.00114 -0.09418
Sc3 -0.00075 0.00062 -0.01140
F1 -0.00766 0.00387 -0.00643
F2 -0.00319 0.00315 -0.00424
F3 0.00006 -0.00277 -0.00798
F4 0.00123 0.00080 -0.00205
F5 -0.00435 0.00447 -0.00571
F6 0.00159 0.00307 -0.00525
F7 0.00348 -0.00020 -0.00320
F8 -0.00260 -0.00259 -0.01132
F9 0.00062 -0.00111 0.00139
F10 0.00477 0.00298 -0.00202
F11 -0.00683 -0.01064 -0.00081
F12 -0.02244 0.00085 -0.01665
F13 -0.00401 -0.00039 -0.00442
F14 -0.00211 -0.01050 0.00517
F15 -0.00616 0.01028 0.00498
F16 -0.00137 -0.00031 -0.00691
F17 0.00100 -0.00105 -0.00347
F18 -0.00049 0.00579 -0.00190
F19 0.00443 0.00000 0.00569
F20 -0.00210 0.00009 -0.00028
F21 0.00256 -0.00754 -0.00958
F22 0.00507 0.00818 -0.00888
F23 0.00606 -0.00109 0.00672
F24 0.13556 -0.00228 0.18079
F25 0.00224 0.00878 -0.00968
F26 -0.00745 0.00229 -0.01216
F27 -0.00413 0.00703 0.00552
F28 -0.00522 -0.00752 0.00359
F29 -0.02553 0.00362 0.02708
F30 -0.00540 -0.00181 -0.00462
F31 0.00166 0.00054 0.00738
F32 0.00308 -0.00995 -0.00953
F33 0.00683 -0.00604 -0.00508
Mg1 -0.00054 0.00053 0.01112
Mg2 -0.00123 -0.00030 0.01056
Mg3 0.00505 0.00046 -0.01880
In1 0.00475 -0.00415 0.00584
In2 0.00021 -0.00117 0.00481
In3 -0.06768 0.00243 -0.07977

F25 moved by 0.01500 -0.00002 0.00000
Sm1 0.00846 -0.01002 0.00565
Sm2 0.00331 -0.00004 0.00665
Sm3 0.00219 0.00686 0.01536
Sc1 -0.00225 0.00458 -0.00385
Sc2 0.00394 0.00058 -0.02210
Sc3 0.02201 -0.00683 -0.01853
F1 -0.00550 0.00385 -0.00212
F2 -0.00304 0.00361 0.00202
F3 -0.00088 -0.00234 -0.00520
F4 0.00040 0.00058 0.00071
F5 -0.00492 0.00467 -0.00269
F6 0.00358 0.00357 -0.00582
F7 0.00110 0.00979 -0.00326
F8 -0.00095 -0.00267 -0.00798
F9 0.00289 -0.00094 0.00532
F10 0.00395 0.00318 0.00092
F11 -0.00788 -0.01076 0.00240
F12 -0.00571 0.00023 -0.00367
F13 -0.00219 -0.00045 -0.00022
F14 0.00241 -0.00380 -0.00007
F15 -0.00143 0.00239 0.00012
F16 -0.00254 -0.00020 -0.00464
F17 0.00011 -0.00167 -0.00026
F18 -0.00128 0.00653 0.00121
F19 0.00094 -0.00051 -0.00189
F20 -0.00107 0.00000 0.00133
F21 0.00227 0.00096 -0.00093
F22 0.00471 0.00109 -0.00166
F23 0.02942 -0.00331 0.01270
F24 -0.01001 -0.00260 -0.00380
F25 -0.08593 0.01000 0.05186
F26 -0.00855 0.00221 -0.00895
F27 0.01863 -0.02216 -0.02209
F28 -0.00035 0.00117 0.00068
F29 0.00041 0.00375 -0.00338
F30 0.00062 -0.00588 0.00278
F31 -0.00067 0.00547 0.00444
F32 -0.00716 -0.00161 0.00431
F33 0.00666 -0.00646 -0.00236
Mg1 -0.00103 0.00019 0.00270
Mg2 0.01304 -0.00539 -0.00708
Mg3 -0.00312 0.00292 0.00182
In1 0.00532 -0.00426 -0.00167
In2 0.00148 -0.00115 0.00899
In3 0.01860 0.01486 0.00226

F25 moved by -0.01500 0.00002 0.00000
Sm1 0.01058 -0.01136 0.00300
Sm2 0.00316 0.00002 0.00305
Sm3 0.00183 0.00699 0.01212
Sc1 0.00788 0.00822 -0.00378
Sc2 0.00316 0.00060 -0.02468
Sc3 -0.01883 0.00747 -0.00033
F1 -0.00481 0.00394 -0.00059
F2 0.00107 0.00261 -0.00066
F3 -0.00119 -0.00226 -0.00419
F4 0.00011 0.00059 0.00172
F5 -0.00596 0.00425 -0.00211
F6 -0.00253 0.00265 0.00129
F7 0.00011 -0.00997 0.00477
F8 -0.00038 -0.00268 -0.00678
F9 0.00325 -0.00128 0.00648
F10 0.00366 0.00318 0.00190
F11 -0.00834 -0.01067 0.00351
F12 -0.00497 0.00016 -0.00239
F13 -0.00161 -0.00049 0.00106
F14 0.00159 -0.00345 0.00026
F15 -0.00172 0.00187 -0.00002
F16 -0.00304 -0.00020 -0.00330
F17 -0.00017 -0.00164 0.00071
F18 -0.00154 0.00650 0.00218
F19 0.00221 0.00030 0.00025
F20 -0.00058 0.00001 0.00251
F21 0.00210 0.00109 0.00003
F22 0.00457 0.00095 -0.00076
F23 -0.01781 0.00090 0.00053
F24 -0.00293 -0.00304 0.00186
F25 0.08493 -0.00832 -0.05251
F26 -0.00914 0.00232 -0.00840
F27 -0.01631 0.01560 0.02559
F28 0.00070 0.00241 -0.00152
F29 -0.00251 0.00308 -0.00221
F30 -0.00723 0.00232 -0.00531
F31 -0.00254 -0.00439 -0.00277
F32 0.00680 0.00146 -0.00189
F33 0.00489 -0.00550 -0.00169
Mg1 -0.00102 0.00019 0.00047
Mg2 -0.00970 0.00395 0.01002
Mg3 0.00436 -0.00139 -0.00010
In1 0.00553 -0.00431 -0.00484
In2 0.00057 -0.00132 0.00649
In3 -0.02821 -0.01138 0.04103

F25 moved by 0.00020 0.01500 -0.00001
Sm1 0.00719 -0.01028 0.00086
Sm2 0.00317 0.00008 0.00480
Sm3 0.00232 0.00674 0.01502
Sc1 0.00027 0.00564 0.00649
Sc2 0.00568 0.00092 -0.01969
Sc3 -0.00173 0.01097 -0.00574
F1 -0.00480 0.00407 -0.00076
F2 0.00221 0.00545 0.01070
F3 -0.00101 -0.00246 -0.00487
F4 0.00028 0.00071 0.00112
F5 -0.00503 0.00298 -0.00334
F6 0.00016 -0.00051 -0.00172
F7 0.01267 0.01643 -0.01476
F8 -0.00080 -0.00263 -0.00761
F9 0.00219 -0.00107 0.00410
F10 0.00376 0.00284 0.00140
F11 -0.00808 -0.01029 0.00319
F12 -0.00591 0.00020 -0.00371
F13 -0.00190 -0.00048 0.00034
F14 0.00166 -0.00486 0.00115
F15 -0.00177 0.00357 0.00089
F16 -0.00279 -0.00020 -0.00394
F17 -0.00001 -0.00155 0.00014
F18 -0.00139 0.00640 0.00160
F19 0.00195 0.00018 0.00020
F20 -0.00081 0.00003 0.00202
F21 0.00219 0.00036 -0.00071
F22 0.00467 0.00160 -0.00150
F23 0.00731 -0.00021 0.00866
F24 -0.00979 -0.00234 -0.00942
F25 0.00721 -0.14180 -0.01536
F26 -0.00830 0.00373 -0.00942
F27 -0.01297 -0.00858 0.01569
F28 -0.00220 0.00961 0.00185
F29 -0.00038 0.00293 -0.00457
F30 -0.01114 0.00295 -0.00806
F31 0.00641 0.00716 0.00939
F32 0.00152 0.05540 -0.00144
F33 0.00521 -0.00192 -0.00101
Mg1 -0.00096 0.00024 0.00197
Mg2 -0.00586 0.02016 0.00764
Mg3 -0.00098 -0.00077 -0.00325
In1 0.00542 -0.00430 -0.00308
In2 0.00096 -0.00142 0.00650
In3 0.00420 0.02434 0.01827

F25 moved by -0.00020 -0.01500 0.00001
Sm1 0.01186 -0.01115 0.00771
Sm2 0.00330 -0.00010 0.00489
Sm3 0.00171 0.00712 0.01248
Sc1 0.00530 0.00728 -0.01391
Sc2 0.00141 0.00024 -0.02703
Sc3 0.00422 -0.00564 -0.01234
F1 -0.00551 0.00373 -0.00194
F2 -0.00418 0.00083 -0.00938
F3 -0.00106 -0.00214 -0.00452
F4 0.00022 0.00047 0.00130
F5 -0.00585 0.00590 -0.00146
F6 0.00081 0.00665 -0.00265
F7 -0.01091 -0.01625 0.01568
F8 -0.00053 -0.00272 -0.00715
F9 0.00393 -0.00115 0.00768
F10 0.00385 0.00352 0.00142
F11 -0.00815 -0.01113 0.00273
F12 -0.00477 0.00020 -0.00236
F13 -0.00189 -0.00046 0.00050
F14 0.00235 -0.00241 -0.00094
F15 -0.00138 0.00070 -0.00076
F16 -0.00280 -0.00019 -0.00400
F17 -0.00005 -0.00176 0.00032
F18 -0.00143 0.00663 0.00179
F19 0.00120 -0.00041 -0.00184
F20 -0.00083 -0.00002 0.00183
F21 0.00218 0.00169 -0.00019
F22 0.00461 0.00045 -0.00091
F23 0.00415 -0.00181 0.00456
F24 -0.00316 -0.00325 0.00746
F25 -0.00839 0.14058 0.01546
F26 -0.00938 0.00082 -0.00795
F27 0.01552 0.00110 -0.01286
F28 0.00234 -0.00587 -0.00252
F29 -0.00170 0.00393 -0.00109
F30 0.00428 -0.00658 0.00532
F31 -0.00925 -0.00608 -0.00743
F32 -0.00181 -0.05694 0.00386
F33 0.00635 -0.00995 -0.00304
Mg1 -0.00108 0.00014 0.00120
Mg2 0.01000 -0.02228 -0.00551
Mg3 0.00214 0.00239 0.00490
In1 0.00543 -0.00427 -0.00343
In2 0.00110 -0.00104 0.00895
In3 -0.01416 -0.02077 0.02518

F25 moved by 0.00139 0.00008 0.01493
Sm1 0.00665 -0.01234 -0.00359
Sm2 0.00303 0.00015 -0.00199
Sm3 0.00203 0.00714 0.00772
Sc1 0.00441 0.00928 -0.00329
Sc2 0.00073 0.00117 -0.03096
Sc3 -0.00134 0.00578 0.02237
F1 -0.00355 0.00410 0.00180
F2 0.00373 0.01099 0.01245
F3 -0.00164 -0.00220 -0.00289
F4 -0.00031 0.00064 0.00314
F5 -0.00570 0.00346 -0.00072
F6 -0.00294 0.00221 0.00059
F7 -0.00173 -0.01160 -0.00105
F8 0.00039 -0.00269 -0.00518
F9 0.00374 -0.00139 0.00733
F10 0.00323 0.00315 0.00337
F11 -0.00882 -0.01045 0.00524
F12 -0.00388 0.00011 -0.00061
F13 -0.00080 -0.00054 0.00285
F14 0.00164 -0.00313 0.00160
F15 -0.00169 0.00173 0.00114
F16 -0.00374 -0.00019 -0.00161
F17 -0.00056 -0.00158 0.00205
F18 -0.00189 0.00644 0.00350
F19 0.00221 0.00030 0.00077
F20 0.00020 0.00003 0.00429
F21 0.00169 0.00142 0.00144
F22 0.00419 0.00062 0.00063
F23 0.00158 -0.00046 -0.00210
F24 -0.00336 -0.00623 0.00842
F25 0.04340 -0.01528 -0.08937
F26 -0.00902 0.00288 -0.00755
F27 -0.02120 0.01424 0.01578
F28 0.00106 0.00234 -0.00283
F29 -0.00149 0.00270 -0.00238
F30 -0.00414 -0.00542 -0.00638
F31 -0.00107 0.00646 -0.00007
F32 0.00240 0.00068 -0.00851
F33 0.00494 -0.00511 -0.00237
Mg1 -0.00099 0.00015 -0.00261
Mg2 -0.00262 0.00579 0.02471
Mg3 0.00149 -0.00197 -0.00114
In1 0.00575 -0.00439 -0.00913
In2 0.00085 -0.00153 0.00236
In3 -0.01686 -0.00741 0.05277

F25 moved by -0.00139 -0.00008 -0.01493
Sm1 0.01247 -0.00902 0.01227
Sm2 0.00343 -0.00017 0.01171
Sm3 0.00200 0.00671 0.01977
Sc1 0.00122 0.00352 -0.00443
Sc2 0.00630 0.00001 -0.01582
Sc3 0.00441 -0.00516 -0.04137
F1 -0.00677 0.00369 -0.00452
F2 -0.00583 -0.00504 -0.01145
F3 -0.00042 -0.00240 -0.00650
F4 0.00082 0.00054 -0.00072
F5 -0.00518 0.00548 -0.00409
F6 0.00403 0.00401 -0.00509
F7 0.00309 0.01151 0.00265
F8 -0.00172 -0.00266 -0.00958
F9 0.00241 -0.00083 0.00449
F10 0.00437 0.00322 -0.00056
F11 -0.00740 -0.01098 0.00067
F12 -0.00680 0.00028 -0.00546
F13 -0.00300 -0.00040 -0.00201
F14 0.00238 -0.00411 -0.00142
F15 -0.00145 0.00252 -0.00105
F16 -0.00185 -0.00021 -0.00634
F17 0.00050 -0.00173 -0.00160
F18 -0.00093 0.00660 -0.00012
F19 0.00093 -0.00051 -0.00243
F20 -0.00185 -0.00002 -0.00046
F21 0.00268 0.00064 -0.00234
F22 0.00509 0.00142 -0.00305
F23 0.00992 -0.00166 0.01539
F24 -0.00957 0.00049 -0.01016
F25 -0.04465 0.01672 0.09017
F26 -0.00868 0.00164 -0.00979
F27 0.02320 -0.02091 -0.01277
F28 -0.00073 0.00126 0.00197
F29 -0.00059 0.00414 -0.00327
F30 -0.00245 0.00179 0.00393
F31 -0.00206 -0.00532 0.00172
F32 -0.00275 -0.00079 0.01094
F33 0.00662 -0.00685 -0.00165
Mg1 -0.00105 0.00023 0.00578
Mg2 0.00632 -0.00745 -0.02178
Mg3 -0.00027 0.00351 0.00289
In1 0.00510 -0.00418 0.00263
In2 0.00121 -0.00095 0.01314
In3 0.00748 0.01145 -0.01030

F26 moved by 0.01500 -0.00002 0.00000
Sm1 0.02180 -0.02179 -0.00460
Sm2 0.00006 -0.00086 0.00716
Sm3 0.01174 0.00056 -0.00993
Sc1 0.03100 0.02344 -0.02744
Sc2 0.00361 0.00059 -0.02003
Sc3 0.00103 0.00024 -0.00566
F1 -0.00274 0.00189 0.00251
F2 0.00213 0.00806 0.00506
F3 0.00341 -0.00502 -0.00664
F4 0.00144 0.00123 -0.00054
F5 -0.01621 -0.00550 0.00065
F6 0.00010 0.00740 0.00014
F7 0.00760 -0.00120 -0.00424
F8 -0.00254 -0.00198 -0.00719
F9 0.02693 0.00385 0.01524
F10 0.00201 0.00091 0.00319
F11 0.00294 0.00639 -0.01905
F12 -0.00596 0.00019 -0.00420
F13 -0.00229 -0.00043 -0.00055
F14 0.00223 -0.00367 -0.00079
F15 -0.00135 0.00215 -0.00084
F16 -0.00237 -0.00018 -0.00511
F17 0.00041 -0.00163 -0.00055
F18 -0.00089 0.00665 0.00052
F19 0.00119 -0.00011 -0.00183
F20 -0.00137 0.00000 0.00057
F21 0.00246 0.00091 -0.00133
F22 0.00490 0.00112 -0.00210
F23 0.00489 -0.00147 0.00539
F24 -0.00713 -0.00284 -0.00231
F25 -0.00066 0.00056 0.00010
F26 -0.10970 0.00881 0.07753
F27 0.00157 -0.00327 0.00049
F28 0.00043 0.00157 -0.00134
F29 -0.00035 0.00341 -0.00421
F30 -0.00716 -0.00212 -0.00371
F31 -0.00225 0.00055 -0.00047
F32 0.00044 -0.00069 0.00069
F33 0.03006 -0.02742 -0.02776
Mg1 -0.00106 0.00027 0.00361
Mg2 -0.00242 0.00183 0.00280
Mg3 0.00061 0.00078 0.00303
In1 0.00433 -0.00450 -0.00044
In2 0.00113 -0.00123 0.01079
In3 -0.00400 0.00252 0.02342

F26 moved by -0.01500 0.00002 0.00000
Sm1 -0.00245 0.00023 0.01333
Sm2 0.00639 0.00085 0.00251
Sm3 -0.00737 0.01273 0.03651
Sc1 -0.02673 -0.01221 0.02162
Sc2 0.00346 0.00058 -0.02675
Sc3 0.00209 0.00046 -0.01326
F1 -0.00752 0.00591 -0.00517
F2 -0.00421 -0.00181 -0.00377
F3 -0.00546 0.00041 -0.00273
F4 -0.00092 -0.00004 0.00296
F5 0.00518 0.01472 -0.00552
F6 0.00095 -0.00130 -0.00464
F7 -0.00632 0.00098 0.00578
F8 0.00118 -0.00335 -0.00756
F9 -0.02112 -0.00635 -0.00356
F10 0.00556 0.00539 -0.00032
F11 -0.01914 -0.02748 0.02451
F12 -0.00473 0.00020 -0.00186
F13 -0.00150 -0.00051 0.00140
F14 0.00178 -0.00359 0.00099
F15 -0.00179 0.00210 0.00095
F16 -0.00322 -0.00022 -0.00283
F17 -0.00046 -0.00167 0.00100
F18 -0.00194 0.00639 0.00286
F19 0.00195 -0.00011 0.00019
F20 -0.00027 0.00001 0.00328
F21 0.00191 0.00114 0.00044
F22 0.00438 0.00093 -0.00032
F23 0.00664 -0.00069 0.00789
F24 -0.00581 -0.00281 0.00038
F25 -0.00126 -0.00050 0.00051
F26 0.09375 -0.00292 -0.09612
F27 0.00102 -0.00379 0.00232
F28 -0.00013 0.00204 0.00053
F29 -0.00176 0.00343 -0.00142
F30 0.00059 -0.00150 0.00119
F31 -0.00088 0.00049 0.00215
F32 -0.00081 0.00040 0.00174
F33 -0.01903 0.01612 0.02457
Mg1 -0.00099 0.00010 -0.00045
Mg2 0.00537 -0.00255 0.00085
Mg3 0.00060 0.00077 -0.00132
In1 0.00651 -0.00407 -0.00607
In2 0.00093 -0.00124 0.00469
In3 -0.00445 0.00234 0.01855

F26 moved by 0.00020 0.01500 -0.00001
Sm1 -0.00491 0.04140 -0.00556
Sm2 0.00348 -0.00337 0.01172
Sm3 -0.00963 0.02878 0.02907
Sc1 0.01733 0.03831 -0.01535
Sc2 0.00356 0.00058 -0.02303
Sc3 0.00196 0.00078 -0.00540
F1 -0.01003 0.00523 -0.00831
F2 0.00608 0.01026 0.00827
F3 -0.00451 0.00267 -0.00144
F4 -0.00031 -0.00234 0.00221
F5 -0.00688 0.09220 -0.00369
F6 -0.00033 0.01164 0.00051
F7 0.00748 -0.00192 -0.00591
F8 0.00148 -0.00372 -0.00466
F9 0.01022 -0.00046 0.00829
F10 0.00564 0.00892 -0.00035
F11 0.00862 -0.00446 -0.02044
F12 -0.00542 0.00020 -0.00321
F13 -0.00275 -0.00032 -0.00069
F14 0.00204 -0.00354 -0.00005
F15 -0.00154 0.00203 -0.00009
F16 -0.00284 -0.00018 -0.00378
F17 0.00008 -0.00250 -0.00015
F18 -0.00120 0.00756 0.00159
F19 0.00152 -0.00012 -0.00097
F20 -0.00086 0.00000 0.00191
F21 0.00222 0.00114 -0.00062
F22 0.00468 0.00091 -0.00137
F23 0.00619 -0.00062 0.00781
F24 -0.00652 -0.00280 -0.00101
F25 -0.00101 0.00150 0.00093
F26 -0.00410 -0.21589 0.00101
F27 0.00142 -0.00290 0.00107
F28 0.00022 0.00112 -0.00066
F29 -0.00103 0.00343 -0.00277
F30 -0.00585 -0.00206 -0.00690
F31 -0.00207 0.00049 0.00011
F32 -0.00047 -0.00146 0.00222
F33 -0.01408 -0.00565 0.01598
Mg1 -0.00085 0.00016 0.00219
Mg2 0.00026 -0.00290 -0.00254
Mg3 0.00069 0.00083 0.00138
In1 0.00540 -0.00384 -0.00505
In2 0.00104 -0.00123 0.00798
In3 -0.00444 0.00215 0.01978

F26 moved by -0.00020 -0.01500 0.00001
Sm1 0.02304 -0.05622 0.01361
Sm2 0.00301 0.00335 -0.00192
Sm3 0.01447 -0.01555 -0.00288
Sc1 -0.01331 -0.02674 0.00930
Sc2 0.00352 0.00059 -0.02374
Sc3 0.00118 -0.00010 -0.01344
F1 -0.00045 0.00252 0.00539
F2 -0.00782 -0.00402 -0.00671
F3 0.00240 -0.00721 -0.00790
F4 0.00082 0.00351 0.00021
F5 -0.00351 -0.08607 -0.00075
F6 0.00128 -0.00528 -0.00483
F7 -0.00622 0.00171 0.00746
F8 -0.00278 -0.00161 -0.01001
F9 -0.00410 -0.00163 0.00350
F10 0.00206 -0.00245 0.00304
F11 -0.02453 -0.01707 0.02596
F12 -0.00526 0.00019 -0.00285
F13 -0.00106 -0.00062 0.00151
F14 0.00197 -0.00372 0.00025
F15 -0.00160 0.00222 0.00019
F16 -0.00275 -0.00022 -0.00416
F17 -0.00013 -0.00083 0.00060
F18 -0.00163 0.00549 0.00179
F19 0.00163 -0.00010 -0.00068
F20 -0.00079 0.00001 0.00193
F21 0.00214 0.00092 -0.00028
F22 0.00460 0.00114 -0.00105
F23 0.00533 -0.00155 0.00547
F24 -0.00642 -0.00285 -0.00092
F25 -0.00091 -0.00142 -0.00030
F26 -0.01244 0.21834 -0.01835
F27 0.00117 -0.00415 0.00174
F28 0.00008 0.00249 -0.00016
F29 -0.00107 0.00341 -0.00285
F30 -0.00078 -0.00153 0.00431
F31 -0.00107 0.00055 0.00156
F32 0.00011 0.00115 0.00022
F33 0.02545 -0.00657 -0.01986
Mg1 -0.00119 0.00022 0.00098
Mg2 0.00262 0.00225 0.00611
Mg3 0.00053 0.00072 0.00034
In1 0.00543 -0.00473 -0.00150
In2 0.00102 -0.00124 0.00750
In3 -0.00401 0.00271 0.02217

F26 moved by 0.00139 0.00008 0.01493
Sm1 0.00888 -0.01478 0.03285
Sm2 0.00431 0.00090 0.00039
Sm3 -0.01059 0.01861 0.05694
Sc1 -0.00910 -0.00362 0.03457
Sc2 0.00333 0.00057 -0.03119
Sc3 -0.00052 0.00116 -0.01919
F1 -0.00633 0.00059 -0.00492
F2 -0.00175 0.00920 -0.00265
F3 -0.00670 0.00277 0.00000
F4 -0.00063 -0.00023 0.00344
F5 -0.00375 -0.00413 -0.01745
F6 0.00202 -0.00141 -0.00645
F7 -0.00381 0.00038 0.00565
F8 0.00193 -0.00145 -0.00171
F9 -0.00160 0.00074 -0.00908
F10 0.00600 0.00605 -0.00197
F11 -0.02678 -0.03004 0.01864
F12 -0.00390 0.00019 -0.00032
F13 -0.00096 -0.00062 0.00260
F14 0.00148 -0.00353 0.00215
F15 -0.00209 0.00206 0.00212
F16 -0.00406 -0.00018 -0.00078
F17 -0.00056 -0.00207 0.00219
F18 -0.00214 0.00677 0.00407
F19 0.00247 -0.00011 0.00157
F20 0.00045 0.00001 0.00494
F21 0.00154 0.00135 0.00160
F22 0.00402 0.00075 0.00085
F23 0.00642 -0.00067 0.00823
F24 -0.00491 -0.00280 0.00224
F25 -0.00120 -0.00064 0.00143
F26 0.06791 0.01090 -0.11621
F27 0.00069 -0.00418 0.00368
F28 -0.00049 0.00236 0.00186
F29 -0.00267 0.00344 0.00034
F30 -0.00161 -0.00558 0.00751
F31 0.00006 0.00045 0.00378
F32 -0.00066 0.00075 0.00288
F33 -0.01919 0.01173 0.00856
Mg1 -0.00085 0.00009 -0.00310
Mg2 0.00235 -0.00308 0.00036
Mg3 0.00067 0.00075 -0.00425
In1 0.00537 -0.00429 -0.01143
In2 0.00090 -0.00124 0.00054
In3 -0.00400 0.00209 0.01473

F26 moved by -0.00139 -0.00008 -0.01493
Sm1 0.01029 -0.00684 -0.02412
Sm2 0.00215 -0.00089 0.00926
Sm3 0.01616 -0.00620 -0.03131
Sc1 0.01349 0.01549 -0.04148
Sc2 0.00374 0.00060 -0.01557
Sc3 0.00357 -0.00046 0.00028
F1 -0.00394 0.00724 0.00230
F2 -0.00027 -0.00295 0.00387
F3 0.00474 -0.00747 -0.00948
F4 0.00114 0.00142 -0.00101
F5 -0.00721 0.01338 0.01256
F6 -0.00097 0.00752 0.00195
F7 0.00515 -0.00061 -0.00414
F8 -0.00331 -0.00393 -0.01318
F9 0.00782 -0.00290 0.02095
F10 0.00156 0.00027 0.00485
F11 0.01111 0.00911 -0.01298
F12 -0.00679 0.00020 -0.00575
F13 -0.00283 -0.00032 -0.00176
F14 0.00253 -0.00373 -0.00196
F15 -0.00105 0.00219 -0.00203
F16 -0.00151 -0.00021 -0.00718
F17 0.00051 -0.00123 -0.00173
F18 -0.00068 0.00625 -0.00070
F19 0.00067 -0.00011 -0.00322
F20 -0.00210 0.00000 -0.00111
F21 0.00283 0.00070 -0.00250
F22 0.00526 0.00130 -0.00328
F23 0.00509 -0.00150 0.00502
F24 -0.00805 -0.00285 -0.00418
F25 -0.00070 0.00069 -0.00084
F26 -0.08613 -0.00466 0.10020
F27 0.00191 -0.00289 -0.00087
F28 0.00079 0.00125 -0.00268
F29 0.00058 0.00340 -0.00597
F30 -0.00501 0.00182 -0.00980
F31 -0.00319 0.00059 -0.00210
F32 0.00030 -0.00103 -0.00046
F33 0.03024 -0.02338 -0.01263
Mg1 -0.00120 0.00029 0.00628
Mg2 0.00059 0.00238 0.00332
Mg3 0.00055 0.00080 0.00597
In1 0.00548 -0.00428 0.00497
In2 0.00115 -0.00123 0.01496
In3 -0.00445 0.00277 0.02727

F27 moved by 0.01500 -0.00002 0.00000
Sm1 0.00988 -0.01052 0.00621
Sm2 0.00327 -0.00006 0.00708
Sm3 0.00210 0.00691 0.01600
Sc1 0.00098 0.00620 -0.00187
Sc2 -0.00185 -0.00074 -0.02238
Sc3 0.02064 0.00836 -0.02523
F1 -0.00561 0.00389 -0.00227
F2 -0.00174 0.00274 -0.00054
F3 -0.00082 -0.00237 -0.00534
F4 0.00045 0.00058 0.00054
F5 -0.00524 0.00440 -0.00303
F6 0.00116 0.00269 -0.00262
F7 0.00547 -0.00082 -0.00430
F8 -0.00105 -0.00267 -0.00817
F9 0.00262 -0.00109 0.00494
F10 0.00398 0.00314 0.00078
F11 -0.00787 -0.01070 0.00225
F12 -0.00544 0.00034 -0.00372
F13 -0.00224 -0.00043 -0.00035
F14 0.00565 -0.00347 -0.00334
F15 -0.00053 0.00163 -0.00046
F16 -0.00247 -0.00022 -0.00473
F17 0.00013 -0.00169 -0.00037
F18 -0.00127 0.00656 0.00107
F19 -0.00069 0.00053 0.00073
F20 -0.00127 -0.00010 0.00090
F21 0.00283 0.00131 -0.00101
F22 0.00495 0.00099 -0.00156
F23 0.00735 0.00209 0.01046
F24 -0.00284 -0.00699 0.00417
F25 0.01665 -0.01468 -0.02391
F26 -0.00857 0.00238 -0.00931
F27 -0.08314 0.01469 0.05405
F28 -0.00699 -0.00048 0.00241
F29 0.00230 0.01234 -0.00769
F30 -0.00644 -0.00267 -0.00062
F31 0.02115 -0.00165 0.00680
F32 -0.00056 0.00242 0.00234
F33 0.00617 -0.00551 -0.00208
Mg1 -0.00093 0.00010 0.00284
Mg2 -0.00218 0.00163 0.00277
Mg3 0.01588 -0.00797 -0.01167
In1 0.00540 -0.00423 -0.00117
In2 -0.00034 -0.00047 0.00922
In3 0.01106 -0.00639 0.01219

F27 moved by -0.01500 0.00002 0.00000
Sm1 0.00920 -0.01086 0.00245
Sm2 0.00320 0.00004 0.00264
Sm3 0.00192 0.00694 0.01150
Sc1 0.00461 0.00662 -0.00572
Sc2 0.00893 0.00193 -0.02436
Sc3 -0.01655 -0.00660 0.00525
F1 -0.00471 0.00391 -0.00044
F2 -0.00027 0.00345 0.00183
F3 -0.00124 -0.00223 -0.00405
F4 0.00006 0.00060 0.00188
F5 -0.00564 0.00451 -0.00178
F6 -0.00013 0.00350 -0.00183
F7 -0.00408 0.00057 0.00574
F8 -0.00029 -0.00268 -0.00660
F9 0.00352 -0.00112 0.00685
F10 0.00363 0.00323 0.00204
F11 -0.00834 -0.01073 0.00366
F12 -0.00524 0.00006 -0.00235
F13 -0.00156 -0.00051 0.00118
F14 -0.00168 -0.00380 0.00361
F15 -0.00262 0.00265 0.00057
F16 -0.00311 -0.00017 -0.00322
F17 -0.00018 -0.00162 0.00082
F18 -0.00156 0.00647 0.00231
F19 0.00378 -0.00079 -0.00246
F20 -0.00037 0.00012 0.00294
F21 0.00153 0.00074 0.00011
F22 0.00432 0.00105 -0.00086
F23 0.00426 -0.00427 0.00286
F24 -0.01016 0.00130 -0.00611
F25 -0.01831 0.01432 0.02385
F26 -0.00912 0.00214 -0.00804
F27 0.08530 -0.02347 -0.05047
F28 0.00727 0.00388 -0.00318
F29 -0.00431 -0.00559 0.00206
F30 -0.00021 -0.00101 -0.00187
F31 -0.02440 0.00294 -0.00515
F32 0.00019 -0.00262 0.00011
F33 0.00539 -0.00642 -0.00196
Mg1 -0.00112 0.00027 0.00034
Mg2 0.00508 -0.00233 0.00085
Mg3 -0.01524 0.01057 0.01432
In1 0.00545 -0.00434 -0.00532
In2 0.00244 -0.00201 0.00626
In3 -0.01963 0.01137 0.02975

F27 moved by 0.00020 0.01500 -0.00001
Sm1 0.00935 -0.01094 0.00355
Sm2 0.00324 -0.00003 0.00580
Sm3 0.00211 0.00697 0.01496
Sc1 0.00316 0.00692 0.00159
Sc2 0.00285 0.00017 -0.01278
Sc3 0.00397 0.02807 -0.00699
F1 -0.00522 0.00396 -0.00151
F2 -0.00072 0.00365 0.00176
F3 -0.00095 -0.00242 -0.00498
F4 0.00034 0.00068 0.00098
F5 -0.00526 0.00377 -0.00293
F6 0.00026 0.00147 -0.00124
F7 0.00608 -0.00224 -0.00702
F8 -0.00085 -0.00265 -0.00770
F9 0.00247 -0.00117 0.00479
F10 0.00385 0.00303 0.00118
F11 -0.00802 -0.01053 0.00276
F12 -0.00673 0.00039 -0.00508
F13 -0.00206 -0.00046 -0.00002
F14 0.00180 -0.00717 0.00062
F15 -0.00226 0.00595 0.00111
F16 -0.00279 -0.00026 -0.00366
F17 0.00004 -0.00144 -0.00014
F18 -0.00135 0.00627 0.00131
F19 0.00526 0.00171 0.00903
F20 -0.00099 -0.00002 0.00188
F21 0.00267 -0.00082 -0.00133
F22 0.00510 0.00285 -0.00184
F23 0.01355 0.00509 0.01546
F24 -0.01561 0.00429 -0.01046
F25 -0.01952 -0.00457 0.01935
F26 -0.00858 0.00288 -0.00936
F27 0.01881 -0.16779 -0.02196
F28 0.00192 0.05673 -0.00344
F29 0.01197 0.01648 -0.01642
F30 -0.00682 -0.00148 -0.00998
F31 -0.00122 0.00059 0.00245
F32 0.00071 0.00761 0.00080
F33 0.00580 -0.00408 -0.00137
Mg1 -0.00069 0.00013 0.00289
Mg2 -0.00014 -0.00356 -0.00249
Mg3 -0.01201 0.02716 0.01156
In1 0.00550 -0.00426 -0.00282
In2 -0.00150 -0.00060 0.00520
In3 -0.00755 0.02965 0.02649

F27 moved by -0.00020 -0.01500 0.00001
Sm1 0.00972 -0.01044 0.00512
Sm2 0.00322 0.00001 0.00391
Sm3 0.00191 0.00688 0.01253
Sc1 0.00243 0.00591 -0.00924
Sc2 0.00422 0.00093 -0.03415
Sc3 0.00024 -0.02623 -0.01309
F1 -0.00509 0.00383 -0.00120
F2 -0.00129 0.00254 -0.00047
F3 -0.00112 -0.00218 -0.00441
F4 0.00017 0.00050 0.00144
F5 -0.00563 0.00515 -0.00187
F6 0.00077 0.00475 -0.00322
F7 -0.00469 0.00199 0.00846
F8 -0.00049 -0.00270 -0.00707
F9 0.00367 -0.00105 0.00702
F10 0.00376 0.00334 0.00163
F11 -0.00820 -0.01090 0.00315
F12 -0.00393 0.00001 -0.00095
F13 -0.00174 -0.00048 0.00086
F14 0.00227 -0.00004 -0.00049
F15 -0.00088 -0.00176 -0.00101
F16 -0.00279 -0.00013 -0.00429
F17 -0.00009 -0.00187 0.00059
F18 -0.00147 0.00677 0.00207
F19 -0.00216 -0.00201 -0.01071
F20 -0.00066 0.00003 0.00195
F21 0.00170 0.00291 0.00043
F22 0.00417 -0.00083 -0.00056
F23 -0.00229 -0.00729 -0.00245
F24 0.00296 -0.01002 0.00885
F25 0.01773 0.00498 -0.01885
F26 -0.00911 0.00164 -0.00799
F27 -0.01661 0.16305 0.02547
F28 -0.00159 -0.05128 0.00253
F29 -0.01451 -0.00991 0.01125
F30 0.00021 -0.00222 0.00749
F31 -0.00183 0.00034 -0.00071
F32 -0.00103 -0.00798 0.00160
F33 0.00575 -0.00788 -0.00269
Mg1 -0.00136 0.00023 0.00027
Mg2 0.00311 0.00282 0.00614
Mg3 0.01179 -0.02430 -0.00826
In1 0.00535 -0.00430 -0.00367
In2 0.00358 -0.00183 0.01035
In3 -0.00019 -0.03100 0.01425

F27 moved by 0.00139 0.00008 0.01493
Sm1 0.00936 -0.01109 -0.00220
Sm2 0.00308 0.00013 -0.00209
Sm3 0.00185 0.00694 0.00662
Sc1 0.00146 0.00706 -0.01246
Sc2 0.00411 0.00308 -0.02370
Sc3 -0.00495 -0.00463 0.02340
F1 -0.00375 0.00390 0.00152
F2 -0.00001 0.00343 0.00261
F3 -0.00171 -0.00209 -0.00268
F4 -0.00035 0.00061 0.00330
F5 -0.00616 0.00470 -0.00018
F6 -0.00002 0.00368 -0.00050
F7 -0.00177 0.00000 0.00417
F8 0.00054 -0.00269 -0.00484
F9 0.00479 -0.00115 0.00896
F10 0.00324 0.00332 0.00343
F11 -0.00888 -0.01079 0.00516
F12 -0.00505 -0.00009 -0.00177
F13 -0.00077 -0.00059 0.00288
F14 -0.00134 -0.00413 0.00250
F15 -0.00192 0.00310 -0.00045
F16 -0.00388 -0.00018 -0.00089
F17 -0.00059 -0.00147 0.00206
F18 -0.00194 0.00630 0.00356
F19 0.00722 0.00853 0.01255
F20 0.00015 0.00015 0.00450
F21 0.00200 -0.00006 0.00121
F22 0.00471 0.00182 0.00004
F23 0.00753 0.00342 0.00668
F24 -0.00572 -0.00721 -0.00467
F25 -0.02285 0.01304 0.01451
F26 -0.00973 0.00196 -0.00638
F27 0.04526 -0.02781 -0.09151
F28 0.00224 0.00283 -0.01053
F29 -0.00336 -0.00389 -0.00557
F30 -0.00108 -0.00695 0.00883
F31 -0.00659 0.00124 -0.00955
F32 0.00072 -0.00225 -0.00133
F33 0.00552 -0.00645 -0.00069
Mg1 -0.00080 0.00040 -0.00242
Mg2 0.00197 -0.00283 -0.00024
Mg3 -0.00792 0.01109 0.02715
In1 0.00589 -0.00444 -0.00990
In2 -0.00246 -0.00276 0.00087
In3 -0.00804 0.01285 0.04807

F27 moved by -0.00139 -0.00008 -0.01493
Sm1 0.00972 -0.01029 0.01083
Sm2 0.00339 -0.00015 0.01179
Sm3 0.00217 0.00691 0.02086
Sc1 0.00420 0.00577 0.00486
Sc2 0.00296 -0.00189 -0.02296
Sc3 0.00892 0.00606 -0.04293
F1 -0.00655 0.00389 -0.00422
F2 -0.00199 0.00277 -0.00130
F3 -0.00036 -0.00251 -0.00671
F4 0.00086 0.00057 -0.00087
F5 -0.00472 0.00421 -0.00462
F6 0.00104 0.00251 -0.00395
F7 0.00308 -0.00023 -0.00263
F8 -0.00188 -0.00266 -0.00991
F9 0.00135 -0.00107 0.00284
F10 0.00437 0.00304 -0.00061
F11 -0.00734 -0.01064 0.00076
F12 -0.00565 0.00048 -0.00431
F13 -0.00302 -0.00035 -0.00204
F14 0.00529 -0.00314 -0.00228
F15 -0.00122 0.00118 0.00053
F16 -0.00170 -0.00021 -0.00704
F17 0.00053 -0.00183 -0.00161
F18 -0.00088 0.00674 -0.00018
F19 -0.00396 -0.00847 -0.01383
F20 -0.00179 -0.00013 -0.00065
F21 0.00238 0.00210 -0.00211
F22 0.00458 0.00025 -0.00246
F23 0.00400 -0.00564 0.00662
F24 -0.00727 0.00153 0.00265
F25 0.02152 -0.01330 -0.01408
F26 -0.00796 0.00257 -0.01098
F27 -0.04323 0.01912 0.09427
F28 -0.00196 0.00054 0.00973
F29 0.00129 0.01070 -0.00019
F30 -0.00557 0.00349 -0.01166
F31 0.00352 -0.00026 0.01126
F32 -0.00110 0.00200 0.00378
F33 0.00603 -0.00548 -0.00334
Mg1 -0.00124 -0.00003 0.00559
Mg2 0.00095 0.00212 0.00384
Mg3 0.00822 -0.00850 -0.02479
In1 0.00496 -0.00413 0.00339
In2 0.00446 0.00028 0.01459
In3 -0.00039 -0.00791 -0.00594

F28 moved by 0.01500 -0.00002 0.00000
Sm1 0.00991 -0.01073 0.00626
Sm2 0.00327 -0.00004 0.00708
Sm3 0.00210 0.00696 0.01598
Sc1 0.00094 0.00653 -0.00198
Sc2 -0.00156 0.00212 -0.02235
Sc3 0.02136 -0.00770 -0.02492
F1 -0.00561 0.00389 -0.00229
F2 -0.00179 0.00348 -0.00070
F3 -0.00082 -0.00236 -0.00533
F4 0.00045 0.00058 0.00054
F5 -0.00524 0.00440 -0.00296
F6 0.00089 0.00273 -0.00235
F7 0.00541 0.00041 -0.00426
F8 -0.00105 -0.00267 -0.00816
F9 0.00263 -0.00114 0.00496
F10 0.00398 0.00315 0.00078
F11 -0.00788 -0.01070 0.00224
F12 -0.00544 0.00005 -0.00370
F13 -0.00224 -0.00046 -0.00034
F14 0.00295 -0.00315 -0.00049
F15 0.00209 0.00181 -0.00352
F16 -0.00247 -0.00017 -0.00473
F17 0.00014 -0.00169 -0.00039
F18 -0.00127 0.00657 0.00109
F19 -0.00075 -0.00074 0.00091
F20 -0.00128 0.00009 0.00088
F21 0.00252 0.00108 -0.00075
F22 0.00524 0.00071 -0.00186
F23 0.00675 -0.00405 0.00990
F24 -0.00274 0.00062 0.00403
F25 -0.00149 -0.00228 0.00127
F26 -0.00857 0.00233 -0.00935
F27 -0.00584 -0.00165 0.00419
F28 -0.08512 -0.01661 0.05153
F29 0.00130 -0.00533 -0.00743
F30 -0.00654 -0.00091 -0.00051
F31 0.01908 0.00305 0.00677
F32 0.02201 0.01489 -0.02360
F33 0.00646 -0.00559 -0.00241
Mg1 -0.00095 0.00031 0.00282
Mg2 -0.00220 -0.00241 0.00305
Mg3 0.01427 0.00721 -0.00992
In1 0.00540 -0.00427 -0.00118
In2 -0.00034 -0.00200 0.00937
In3 0.01203 0.01369 0.01185

F28 moved by -0.01500 0.00002 0.00000
Sm1 0.00917 -0.01065 0.00240
Sm2 0.00319 0.00002 0.00265
Sm3 0.00193 0.00689 0.01152
Sc1 0.00464 0.00630 -0.00561
Sc2 0.00863 -0.00097 -0.02440
Sc3 -0.01719 0.00726 0.00493
F1 -0.00470 0.00390 -0.00043
F2 -0.00022 0.00272 0.00199
F3 -0.00124 -0.00224 -0.00406
F4 0.00006 0.00060 0.00188
F5 -0.00564 0.00452 -0.00185
F6 0.00014 0.00347 -0.00210
F7 -0.00402 -0.00063 0.00571
F8 -0.00029 -0.00268 -0.00660
F9 0.00351 -0.00108 0.00683
F10 0.00363 0.00322 0.00203
F11 -0.00834 -0.01073 0.00366
F12 -0.00524 0.00034 -0.00237
F13 -0.00156 -0.00048 0.00118
F14 0.00106 -0.00412 0.00070
F15 -0.00527 0.00246 0.00370
F16 -0.00311 -0.00023 -0.00322
F17 -0.00019 -0.00161 0.00084
F18 -0.00155 0.00647 0.00228
F19 0.00383 0.00056 -0.00264
F20 -0.00036 -0.00008 0.00296
F21 0.00184 0.00097 -0.00015
F22 0.00403 0.00134 -0.00056
F23 0.00488 0.00188 0.00343
F24 -0.01026 -0.00623 -0.00597
F25 -0.00044 0.00226 -0.00065
F26 -0.00912 0.00220 -0.00801
F27 0.00840 -0.00519 -0.00134
F28 0.08466 0.02171 -0.05136
F29 -0.00329 0.01224 0.00178
F30 -0.00010 -0.00269 -0.00198
F31 -0.02235 -0.00225 -0.00510
F32 -0.02193 -0.01470 0.02527
F33 0.00510 -0.00634 -0.00164
Mg1 -0.00110 0.00006 0.00036
Mg2 0.00509 0.00168 0.00058
Mg3 -0.01355 -0.00656 0.01248
In1 0.00545 -0.00430 -0.00531
In2 0.00244 -0.00046 0.00611
In3 -0.02062 -0.00885 0.03007

F28 moved by 0.00020 0.01500 -0.00001
Sm1 0.00973 -0.01089 0.00520
Sm2 0.00323 -0.00002 0.00395
Sm3 0.00191 0.00698 0.01252
Sc1 0.00224 0.00683 -0.00937
Sc2 0.00476 0.00027 -0.03393
Sc3 0.00117 0.02630 -0.01401
F1 -0.00511 0.00384 -0.00123
F2 -0.00133 0.00346 -0.00063
F3 -0.00112 -0.00218 -0.00441
F4 0.00017 0.00049 0.00145
F5 -0.00564 0.00515 -0.00171
F6 0.00051 0.00483 -0.00298
F7 -0.00454 -0.00200 0.00830
F8 -0.00049 -0.00271 -0.00707
F9 0.00368 -0.00111 0.00703
F10 0.00376 0.00336 0.00163
F11 -0.00820 -0.01090 0.00313
F12 -0.00398 0.00025 -0.00099
F13 -0.00175 -0.00045 0.00084
F14 0.00270 0.00004 -0.00098
F15 -0.00132 -0.00153 -0.00055
F16 -0.00279 -0.00019 -0.00428
F17 -0.00010 -0.00186 0.00060
F18 -0.00146 0.00676 0.00204
F19 -0.00210 0.00088 -0.01029
F20 -0.00067 -0.00004 0.00196
F21 0.00174 0.00295 0.00023
F22 0.00413 -0.00069 -0.00041
F23 -0.00202 0.00581 -0.00237
F24 0.00189 0.00333 0.00777
F25 -0.00156 0.00778 0.00086
F26 -0.00907 0.00158 -0.00811
F27 -0.00086 0.04961 0.00252
F28 -0.02083 -0.16279 0.02330
F29 -0.01435 0.01742 0.01219
F30 0.00023 -0.00083 0.00830
F31 -0.00092 0.00121 -0.00079
F32 0.01976 -0.00601 -0.01699
F33 0.00602 -0.00783 -0.00304
Mg1 -0.00136 0.00003 0.00033
Mg2 0.00328 -0.00302 0.00647
Mg3 0.01034 0.02441 -0.00748
In1 0.00535 -0.00427 -0.00367
In2 0.00341 -0.00080 0.01021
In3 0.00153 0.03654 0.01449

F28 moved by -0.00020 -0.01500 0.00001
Sm1 0.00934 -0.01049 0.00346
Sm2 0.00324 0.00000 0.00577
Sm3 0.00212 0.00687 0.01498
Sc1 0.00334 0.00598 0.00172
Sc2 0.00232 0.00098 -0.01300
Sc3 0.00304 -0.02677 -0.00597
F1 -0.00521 0.00395 -0.00148
F2 -0.00068 0.00273 0.00193
F3 -0.00095 -0.00242 -0.00498
F4 0.00034 0.00068 0.00098
F5 -0.00524 0.00377 -0.00310
F6 0.00052 0.00138 -0.00149
F7 0.00592 0.00178 -0.00686
F8 -0.00085 -0.00264 -0.00769
F9 0.00246 -0.00111 0.00477
F10 0.00385 0.00301 0.00118
F11 -0.00802 -0.01053 0.00278
F12 -0.00668 0.00014 -0.00505
F13 -0.00205 -0.00049 0.00000
F14 0.00131 -0.00723 0.00118
F15 -0.00177 0.00574 0.00058
F16 -0.00279 -0.00021 -0.00367
F17 0.00004 -0.00145 -0.00015
F18 -0.00136 0.00628 0.00134
F19 0.00520 -0.00101 0.00858
F20 -0.00098 0.00006 0.00187
F21 0.00262 -0.00086 -0.00111
F22 0.00514 0.00270 -0.00200
F23 0.01328 -0.00790 0.01537
F24 -0.01458 -0.00892 -0.00941
F25 -0.00032 -0.00765 -0.00028
F26 -0.00862 0.00294 -0.00925
F27 0.00354 -0.05852 0.00029
F28 0.02029 0.16399 -0.02370
F29 0.01181 -0.01030 -0.01734
F30 -0.00684 -0.00275 -0.01080
F31 -0.00215 -0.00008 0.00253
F32 -0.01998 0.00535 0.01933
F33 0.00553 -0.00413 -0.00101
Mg1 -0.00069 0.00035 0.00283
Mg2 -0.00031 0.00236 -0.00282
Mg3 -0.01046 -0.02413 0.01080
In1 0.00550 -0.00430 -0.00281
In2 -0.00132 -0.00171 0.00534
In3 -0.00890 -0.02542 0.02639

F28 moved by 0.00139 0.00008 0.01493
Sm1 0.00936 -0.01068 -0.00214
Sm2 0.00308 0.00010 -0.00202
Sm3 0.00186 0.00689 0.00668
Sc1 0.00120 0.00579 -0.01255
Sc2 0.00441 -0.00181 -0.02396
Sc3 -0.00416 0.00452 0.02195
F1 -0.00377 0.00389 0.00150
F2 -0.00006 0.00270 0.00261
F3 -0.00170 -0.00210 -0.00270
F4 -0.00034 0.00061 0.00329
F5 -0.00615 0.00479 -0.00019
F6 0.00026 0.00361 -0.00093
F7 -0.00150 -0.00013 0.00387
F8 0.00054 -0.00269 -0.00486
F9 0.00480 -0.00105 0.00895
F10 0.00324 0.00332 0.00341
F11 -0.00886 -0.01079 0.00514
F12 -0.00501 0.00053 -0.00172
F13 -0.00079 -0.00052 0.00283
F14 0.00160 -0.00456 -0.00031
F15 -0.00470 0.00270 0.00238
F16 -0.00388 -0.00027 -0.00087
F17 -0.00060 -0.00147 0.00208
F18 -0.00192 0.00630 0.00350
F19 0.00775 -0.00835 0.01387
F20 0.00013 -0.00010 0.00448
F21 0.00221 0.00012 0.00074
F22 0.00444 0.00206 0.00047
F23 0.00709 -0.00550 0.00631
F24 -0.00586 0.00082 -0.00450
F25 0.00008 0.00200 -0.00210
F26 -0.00975 0.00203 -0.00638
F27 0.00338 -0.00597 -0.00871
F28 0.04322 0.02268 -0.09061
F29 -0.00371 0.01146 -0.00478
F30 -0.00105 0.00418 0.00963
F31 -0.00675 -0.00010 -0.00925
F32 -0.02218 -0.01185 0.01208
F33 0.00534 -0.00659 -0.00031
Mg1 -0.00081 -0.00009 -0.00233
Mg2 0.00174 0.00191 -0.00018
Mg3 -0.00729 -0.00882 0.02731
In1 0.00590 -0.00436 -0.00985
In2 -0.00255 0.00033 0.00093
In3 -0.00824 -0.00554 0.04725

F28 moved by -0.00139 -0.00008 -0.01493
Sm1 0.00972 -0.01071 0.01077
Sm2 0.00339 -0.00012 0.01172
Sm3 0.00217 0.00696 0.02080
Sc1 0.00447 0.00703 0.00495
Sc2 0.00266 0.00296 -0.02271
Sc3 0.00803 -0.00448 -0.04136
F1 -0.00654 0.00391 -0.00420
F2 -0.00194 0.00349 -0.00129
F3 -0.00037 -0.00250 -0.00668
F4 0.00085 0.00057 -0.00086
F5 -0.00473 0.00412 -0.00462
F6 0.00076 0.00258 -0.00351
F7 0.00280 -0.00011 -0.00233
F8 -0.00187 -0.00266 -0.00990
F9 0.00134 -0.00117 0.00285
F10 0.00437 0.00305 -0.00059
F11 -0.00736 -0.01063 0.00078
F12 -0.00569 -0.00014 -0.00435
F13 -0.00301 -0.00042 -0.00199
F14 0.00241 -0.00272 0.00048
F15 0.00151 0.00157 -0.00225
F16 -0.00171 -0.00013 -0.00706
F17 0.00054 -0.00184 -0.00163
F18 -0.00090 0.00674 -0.00012
F19 -0.00446 0.00786 -0.01509
F20 -0.00178 0.00012 -0.00063
F21 0.00216 0.00191 -0.00164
F22 0.00485 0.00001 -0.00289
F23 0.00445 0.00340 0.00700
F24 -0.00712 -0.00644 0.00248
F25 -0.00201 -0.00197 0.00273
F26 -0.00794 0.00250 -0.01097
F27 -0.00082 -0.00084 0.01152
F28 -0.04325 -0.01729 0.08939
F29 0.00163 -0.00456 -0.00098
F30 -0.00560 -0.00803 -0.01248
F31 0.00368 0.00119 0.01096
F32 0.02231 0.01180 -0.00969
F33 0.00621 -0.00534 -0.00372
Mg1 -0.00123 0.00046 0.00549
Mg2 0.00118 -0.00262 0.00377
Mg3 0.00757 0.00930 -0.02485
In1 0.00495 -0.00421 0.00334
In2 0.00455 -0.00279 0.01454
In3 -0.00023 0.01021 -0.00513

F29 moved by 0.01500 -0.00002 0.00000
Sm1 0.00967 -0.01051 0.01022
Sm2 0.00348 -0.00013 0.01073
Sm3 0.00211 0.00695 0.01925
Sc1 0.00277 0.00635 0.00142
Sc2 0.03776 0.00032 -0.07285
Sc3 -0.00513 0.00040 -0.00755
F1 -0.00635 0.00389 -0.00378
F2 -0.00183 0.00310 -0.00135
F3 -0.00051 -0.00250 -0.00628
F4 0.00073 0.00064 -0.00041
F5 -0.00488 0.00446 -0.00401
F6 0.00085 0.00332 -0.00395
F7 0.00189 -0.00012 -0.00105
F8 -0.00160 -0.00264 -0.00930
F9 0.00185 -0.00110 0.00371
F10 0.00427 0.00309 -0.00024
F11 -0.00749 -0.01069 0.00115
F12 -0.01260 0.00028 -0.00523
F13 -0.00288 -0.00044 -0.00184
F14 0.00169 -0.01467 -0.00224
F15 -0.00074 0.01376 -0.00228
F16 -0.00201 -0.00021 -0.00552
F17 0.00046 -0.00155 -0.00141
F18 -0.00099 0.00640 0.00009
F19 0.00388 -0.00018 0.00343
F20 -0.00195 0.00002 0.00001
F21 0.00702 -0.00449 -0.00305
F22 0.00921 0.00629 -0.00422
F23 -0.00209 -0.00089 -0.00052
F24 0.04697 -0.00258 0.01864
F25 0.00051 0.00068 -0.00029
F26 -0.00814 0.00228 -0.01037
F27 0.00456 0.00973 -0.00131
F28 0.00239 -0.01139 -0.00325
F29 -0.13958 0.00368 0.11495
F30 -0.00419 -0.00183 -0.00335
F31 0.00040 0.00047 0.00467
F32 0.00138 -0.00081 0.00071
F33 0.00609 -0.00627 -0.00371
Mg1 -0.00148 0.00036 0.00491
Mg2 0.00265 -0.00018 0.00480
Mg3 0.00761 0.00050 -0.01055
In1 0.00522 -0.00422 0.00141
In2 -0.00263 -0.00125 0.00746
In3 0.04160 0.00172 -0.03760

F29 moved by -0.01500 0.00002 0.00000
Sm1 0.00941 -0.01087 -0.00161
Sm2 0.00298 0.00011 -0.00106
Sm3 0.00191 0.00690 0.00820
Sc1 0.00286 0.00647 -0.00907
Sc2 -0.03298 0.00087 0.02957
Sc3 0.00823 0.00029 -0.01135
F1 -0.00396 0.00391 0.00109
F2 -0.00017 0.00309 0.00266
F3 -0.00156 -0.00210 -0.00309
F4 -0.00023 0.00053 0.00285
F5 -0.00601 0.00446 -0.00079
F6 0.00017 0.00288 -0.00049
F7 -0.00056 -0.00011 0.00256
F8 0.00028 -0.00271 -0.00545
F9 0.00429 -0.00111 0.00811
F10 0.00333 0.00327 0.00307
F11 -0.00874 -0.01074 0.00478
F12 0.00207 0.00011 -0.00090
F13 -0.00091 -0.00050 0.00270
F14 0.00247 0.00746 0.00238
F15 -0.00226 -0.00959 0.00234
F16 -0.00358 -0.00018 -0.00241
F17 -0.00052 -0.00176 0.00187
F18 -0.00184 0.00664 0.00330
F19 -0.00075 -0.00003 -0.00510
F20 0.00030 0.00000 0.00383
F21 -0.00272 0.00664 0.00219
F22 0.00000 -0.00434 0.00184
F23 0.01355 -0.00127 0.01386
F24 -0.06005 -0.00308 -0.02050
F25 -0.00241 -0.00061 0.00089
F26 -0.00955 0.00225 -0.00697
F27 -0.00206 -0.01663 0.00409
F28 -0.00220 0.01487 0.00242
F29 0.13653 0.00321 -0.11978
F30 -0.00242 -0.00181 0.00083
F31 -0.00352 0.00057 -0.00299
F32 -0.00173 0.00051 0.00171
F33 0.00546 -0.00567 -0.00032
Mg1 -0.00053 0.00002 -0.00177
Mg2 0.00024 -0.00053 -0.00120
Mg3 -0.00638 0.00105 0.01231
In1 0.00563 -0.00434 -0.00794
In2 0.00465 -0.00122 0.00808
In3 -0.04669 0.00309 0.07525

F29 moved by 0.00020 0.01500 -0.00001
Sm1 0.00954 -0.01063 0.00437
Sm2 0.00323 0.00003 0.00491
Sm3 0.00202 0.00691 0.01379
Sc1 0.00279 0.00622 -0.00377
Sc2 0.00411 0.01590 -0.02444
Sc3 0.00175 -0.00547 -0.00920
F1 -0.00516 0.00389 -0.00137
F2 -0.00100 0.00299 0.00065
F3 -0.00103 -0.00230 -0.00470
F4 0.00026 0.00060 0.00120
F5 -0.00544 0.00447 -0.00243
F6 0.00055 0.00308 -0.00229
F7 0.00069 -0.00005 0.00072
F8 -0.00067 -0.00267 -0.00740
F9 0.00306 -0.00110 0.00588
F10 0.00381 0.00318 0.00140
F11 -0.00810 -0.01072 0.00294
F12 -0.00541 -0.00216 -0.00338
F13 -0.00190 -0.00052 0.00041
F14 -0.00842 0.01360 0.01337
F15 0.00904 0.01836 -0.01214
F16 -0.00280 -0.00015 -0.00398
F17 -0.00001 -0.00165 0.00019
F18 -0.00142 0.00649 0.00169
F19 0.00154 0.00187 -0.00088
F20 -0.00079 0.00060 0.00196
F21 0.00274 -0.00110 -0.00056
F22 0.00416 -0.00082 -0.00110
F23 0.00570 -0.00337 0.00637
F24 -0.00605 -0.00807 -0.00082
F25 -0.00060 -0.00048 -0.00046
F26 -0.00884 0.00227 -0.00868
F27 0.01047 0.00987 -0.00699
F28 -0.00844 0.01545 0.00821
F29 -0.00269 -0.04708 -0.00286
F30 -0.00332 -0.00129 -0.00126
F31 -0.00169 0.00280 0.00072
F32 -0.00055 -0.00058 0.00200
F33 0.00574 -0.00601 -0.00199
Mg1 -0.00099 0.00061 0.00161
Mg2 0.00150 0.00045 0.00180
Mg3 0.00046 -0.01360 0.00082
In1 0.00541 -0.00437 -0.00324
In2 0.00129 -0.00661 0.00789
In3 -0.00452 0.01114 0.02105

F29 moved by -0.00020 -0.01500 0.00001
Sm1 0.00954 -0.01076 0.00429
Sm2 0.00324 -0.00005 0.00482
Sm3 0.00201 0.00694 0.01371
Sc1 0.00283 0.00661 -0.00382
Sc2 0.00346 -0.01472 -0.02292
Sc3 0.00131 0.00616 -0.00961
F1 -0.00515 0.00390 -0.00134
F2 -0.00100 0.00321 0.00064
F3 -0.00104 -0.00230 -0.00469
F4 0.00025 0.00058 0.00122
F5 -0.00545 0.00445 -0.00239
F6 0.00048 0.00311 -0.00217
F7 0.00066 -0.00018 0.00077
F8 -0.00066 -0.00268 -0.00737
F9 0.00307 -0.00112 0.00591
F10 0.00380 0.00319 0.00142
F11 -0.00811 -0.01071 0.00296
F12 -0.00531 0.00256 -0.00278
F13 -0.00190 -0.00042 0.00042
F14 0.01211 -0.02045 -0.01275
F15 -0.01252 -0.01450 0.01264
F16 -0.00278 -0.00025 -0.00395
F17 -0.00005 -0.00165 0.00026
F18 -0.00140 0.00654 0.00169
F19 0.00160 -0.00209 -0.00075
F20 -0.00084 -0.00059 0.00191
F21 0.00165 0.00308 -0.00036
F22 0.00514 0.00295 -0.00133
F23 0.00584 0.00120 0.00697
F24 -0.00686 0.00242 -0.00109
F25 -0.00131 0.00051 0.00106
F26 -0.00885 0.00225 -0.00868
F27 -0.00759 -0.01664 0.00954
F28 0.00902 -0.01215 -0.00930
F29 0.00080 0.05390 -0.00303
F30 -0.00330 -0.00236 -0.00129
F31 -0.00145 -0.00176 0.00096
F32 0.00020 0.00031 0.00043
F33 0.00581 -0.00592 -0.00205
Mg1 -0.00104 -0.00023 0.00159
Mg2 0.00141 -0.00116 0.00182
Mg3 0.00077 0.01515 0.00086
In1 0.00543 -0.00420 -0.00327
In2 0.00080 0.00414 0.00751
In3 -0.00463 -0.00628 0.02155

F29 moved by 0.00139 0.00008 0.01493
Sm1 0.00939 -0.01104 -0.00712
Sm2 0.00298 0.00024 -0.00651
Sm3 0.00184 0.00686 0.00346
Sc1 0.00315 0.00654 -0.01302
Sc2 -0.02823 0.00064 0.05076
Sc3 0.00643 0.00025 -0.00972
F1 -0.00289 0.00392 0.00327
F2 0.00049 0.00310 0.00444
F3 -0.00205 -0.00189 -0.00168
F4 -0.00067 0.00043 0.00421
F5 -0.00651 0.00437 0.00056
F6 -0.00006 0.00238 0.00128
F7 -0.00093 -0.00013 0.00339
F8 0.00111 -0.00275 -0.00380
F9 0.00531 -0.00112 0.00994
F10 0.00291 0.00334 0.00453
F11 -0.00929 -0.01075 0.00638
F12 -0.00182 -0.00005 0.01438
F13 -0.00019 -0.00051 0.00448
F14 -0.00160 0.01042 -0.00126
F15 -0.00525 -0.01076 -0.00235
F16 -0.00392 -0.00016 -0.00142
F17 -0.00081 -0.00224 0.00368
F18 -0.00210 0.00724 0.00508
F19 -0.00092 -0.00017 -0.00683
F20 0.00043 -0.00004 0.00439
F21 -0.00193 0.00798 0.00270
F22 0.00077 -0.00559 0.00231
F23 0.01165 -0.00145 0.02656
F24 -0.02136 -0.00293 -0.02727
F25 -0.00141 -0.00163 0.00077
F26 -0.01017 0.00232 -0.00554
F27 -0.00323 -0.01593 -0.00099
F28 -0.00425 0.01538 -0.00211
F29 0.10298 0.00159 -0.15457
F30 -0.00215 -0.00184 0.00145
F31 -0.00357 0.00037 -0.00476
F32 -0.00063 0.00151 0.00162
F33 0.00524 -0.00505 0.00141
Mg1 -0.00310 -0.00016 -0.00631
Mg2 -0.00255 -0.00071 -0.00573
Mg3 -0.00392 0.00089 0.02063
In1 0.00584 -0.00440 -0.01170
In2 0.00382 -0.00140 0.00906
In3 -0.03880 0.00297 0.08192

F29 moved by -0.00139 -0.00008 -0.01493
Sm1 0.00969 -0.01034 0.01574
Sm2 0.00349 -0.00026 0.01617
Sm3 0.00219 0.00699 0.02399
Sc1 0.00247 0.00628 0.00534
Sc2 0.03164 0.00054 -0.09399
Sc3 -0.00331 0.00045 -0.00929
F1 -0.00742 0.00387 -0.00596
F2 -0.00248 0.00309 -0.00313
F3 -0.00003 -0.00271 -0.00769
F4 0.00117 0.00074 -0.00178
F5 -0.00437 0.00455 -0.00536
F6 0.00108 0.00383 -0.00573
F7 0.00223 -0.00010 -0.00185
F8 -0.00243 -0.00260 -0.01095
F9 0.00084 -0.00109 0.00188
F10 0.00470 0.00302 -0.00170
F11 -0.00693 -0.01068 -0.00046
F12 -0.00877 0.00043 -0.01986
F13 -0.00360 -0.00042 -0.00362
F14 0.00561 -0.01755 0.00132
F15 0.00212 0.01493 0.00229
F16 -0.00166 -0.00024 -0.00653
F17 0.00075 -0.00108 -0.00320
F18 -0.00073 0.00582 -0.00168
F19 0.00404 -0.00005 0.00512
F20 -0.00209 0.00005 -0.00058
F21 0.00623 -0.00578 -0.00356
F22 0.00845 0.00751 -0.00468
F23 -0.00021 -0.00070 -0.01381
F24 0.00843 -0.00272 0.02525
F25 -0.00051 0.00170 -0.00013
F26 -0.00752 0.00220 -0.01180
F27 0.00580 0.00892 0.00393
F28 0.00454 -0.01184 0.00142
F29 -0.10502 0.00525 0.14827
F30 -0.00444 -0.00180 -0.00394
F31 0.00045 0.00067 0.00646
F32 0.00026 -0.00181 0.00085
F33 0.00630 -0.00691 -0.00545
Mg1 0.00102 0.00053 0.00945
Mg2 0.00553 0.00000 0.00934
Mg3 0.00513 0.00067 -0.01887
In1 0.00501 -0.00416 0.00519
In2 -0.00179 -0.00107 0.00656
In3 0.03412 0.00185 -0.04292

F30 moved by 0.01500 -0.00002 0.00000
Sm1 0.01293 -0.01048 0.00419
Sm2 0.00310 -0.00002 -0.00124
Sm3 -0.00024 0.00690 0.00680
Sc1 0.02853 0.00750 0.04144
Sc2 0.00322 0.00061 -0.02903
Sc3 0.03581 0.00122 0.04051
F1 -0.00450 0.00364 0.00032
F2 -0.00196 0.00322 -0.00360
F3 -0.00159 -0.00177 -0.00247
F4 -0.00030 0.00043 0.00321
F5 -0.00900 0.00628 -0.00182
F6 0.00344 0.00951 -0.00283
F7 0.05139 -0.00057 -0.01877
F8 0.00078 -0.00281 -0.00456
F9 0.01607 -0.00105 0.01975
F10 0.00350 0.00381 0.00286
F11 -0.00866 -0.01151 0.00450
F12 -0.00421 0.00019 -0.00088
F13 -0.00089 -0.00054 0.00272
F14 0.00155 -0.00403 0.00222
F15 -0.00201 0.00259 0.00214
F16 -0.00380 -0.00020 -0.00143
F17 -0.00054 -0.00167 0.00204
F18 -0.00189 0.00651 0.00352
F19 0.00235 -0.00009 0.00135
F20 0.00026 0.00002 0.00449
F21 0.00164 0.00110 0.00127
F22 0.00412 0.00098 0.00053
F23 0.00366 -0.00086 0.00222
F24 -0.00546 -0.00284 0.00105
F25 0.00296 -0.00781 -0.00086
F26 -0.01269 -0.00021 -0.00655
F27 -0.00187 -0.00701 0.00393
F28 -0.00311 0.00539 0.00211
F29 -0.00193 0.00342 -0.00159
F30 -0.14120 -0.00037 -0.10860
F31 0.01732 0.00009 0.01184
F32 0.00351 0.00672 -0.00023
F33 0.00910 -0.01378 -0.00200
Mg1 -0.00095 0.00012 -0.00247
Mg2 -0.00434 0.00006 0.01344
Mg3 -0.00068 0.00061 -0.00359
In1 0.00568 -0.00437 -0.00969
In2 0.00096 -0.00126 0.00128
In3 -0.00007 0.00234 0.02246

F30 moved by -0.01500 0.00002 0.00000
Sm1 0.00611 -0.01091 0.00440
Sm2 0.00337 0.00000 0.01092
Sm3 0.00431 0.00696 0.02065
Sc1 -0.02487 0.00526 -0.05250
Sc2 0.00385 0.00057 -0.01775
Sc3 -0.02936 -0.00050 -0.05545
F1 -0.00580 0.00415 -0.00301
F2 -0.00006 0.00297 0.00491
F3 -0.00048 -0.00283 -0.00691
F4 0.00081 0.00075 -0.00078
F5 -0.00185 0.00266 -0.00286
F6 -0.00239 -0.00339 -0.00163
F7 -0.04986 0.00033 0.02006
F8 -0.00211 -0.00254 -0.01020
F9 -0.01012 -0.00117 -0.00808
F10 0.00410 0.00256 -0.00002
F11 -0.00757 -0.00992 0.00142
F12 -0.00647 0.00021 -0.00518
F13 -0.00290 -0.00040 -0.00187
F14 0.00246 -0.00323 -0.00201
F15 -0.00113 0.00168 -0.00203
F16 -0.00179 -0.00020 -0.00650
F17 0.00048 -0.00164 -0.00158
F18 -0.00093 0.00653 -0.00013
F19 0.00079 -0.00013 -0.00300
F20 -0.00190 0.00000 -0.00064
F21 0.00272 0.00096 -0.00216
F22 0.00516 0.00107 -0.00294
F23 0.00787 -0.00130 0.01102
F24 -0.00749 -0.00281 -0.00298
F25 -0.00488 0.00773 0.00147
F26 -0.00493 0.00475 -0.01073
F27 0.00437 -0.00007 -0.00120
F28 0.00332 -0.00177 -0.00301
F29 -0.00016 0.00342 -0.00405
F30 0.13283 -0.00324 0.10569
F31 -0.02006 0.00094 -0.00998
F32 -0.00386 -0.00688 0.00266
F33 0.00249 0.00193 -0.00206
Mg1 -0.00110 0.00025 0.00562
Mg2 0.00725 -0.00077 -0.00978
Mg3 0.00184 0.00094 0.00530
In1 0.00517 -0.00419 0.00317
In2 0.00110 -0.00121 0.01417
In3 -0.00831 0.00252 0.01958

F30 moved by 0.00020 0.01500 -0.00001
Sm1 0.00939 -0.01672 0.00479
Sm2 0.00331 -0.00020 0.00479
Sm3 0.00188 0.00871 0.01336
Sc1 0.00427 0.01674 -0.00198
Sc2 0.00354 0.00025 -0.02350
Sc3 0.00128 0.01046 -0.00932
F1 -0.00517 0.00411 -0.00147
F2 -0.00107 0.00551 0.00029
F3 -0.00100 -0.00233 -0.00461
F4 0.00021 0.00052 0.00133
F5 -0.00559 0.00522 0.00327
F6 0.00281 0.00580 0.00080
F7 0.00165 -0.00506 0.00036
F8 -0.00061 -0.00276 -0.00735
F9 0.00343 -0.00044 0.00635
F10 0.00370 0.00348 0.00179
F11 -0.00806 -0.01057 0.00275
F12 -0.00532 0.00023 -0.00298
F13 -0.00189 -0.00045 0.00047
F14 0.00208 -0.00367 -0.00001
F15 -0.00168 0.00213 0.00027
F16 -0.00281 -0.00020 -0.00391
F17 -0.00005 -0.00165 0.00027
F18 -0.00142 0.00653 0.00173
F19 0.00162 -0.00046 -0.00072
F20 -0.00079 -0.00001 0.00199
F21 0.00218 0.00104 -0.00043
F22 0.00462 0.00105 -0.00114
F23 0.00582 0.00277 0.00641
F24 -0.00645 -0.00225 -0.00094
F25 -0.00495 0.00473 -0.00293
F26 -0.00921 0.00195 -0.01235
F27 0.00043 -0.00317 -0.00371
F28 0.00101 0.00278 0.00570
F29 -0.00107 0.00396 -0.00281
F30 -0.00360 -0.02522 -0.00434
F31 -0.00109 0.00089 0.00112
F32 0.00305 0.00382 0.00389
F33 0.00222 -0.00218 -0.00646
Mg1 -0.00102 0.00016 0.00149
Mg2 0.00154 -0.00676 0.00160
Mg3 0.00062 0.00294 0.00067
In1 0.00545 -0.00425 -0.00342
In2 0.00101 -0.00105 0.00757
In3 -0.00427 -0.00639 0.02134

F30 moved by -0.00020 -0.01500 0.00001
Sm1 0.00969 -0.00466 0.00395
Sm2 0.00316 0.00018 0.00492
Sm3 0.00211 0.00514 0.01410
Sc1 0.00204 -0.00387 -0.00480
Sc2 0.00353 0.00092 -0.02329
Sc3 0.00110 -0.00979 -0.01019
F1 -0.00515 0.00368 -0.00125
F2 -0.00094 0.00068 0.00098
F3 -0.00106 -0.00226 -0.00477
F4 0.00030 0.00065 0.00110
F5 -0.00530 0.00374 -0.00813
F6 -0.00184 0.00040 -0.00533
F7 -0.00033 0.00482 0.00116
F8 -0.00071 -0.00260 -0.00740
F9 0.00282 -0.00178 0.00560
F10 0.00391 0.00289 0.00102
F11 -0.00816 -0.01087 0.00315
F12 -0.00536 0.00016 -0.00308
F13 -0.00191 -0.00048 0.00037
F14 0.00193 -0.00358 0.00020
F15 -0.00147 0.00212 -0.00017
F16 -0.00277 -0.00019 -0.00403
F17 -0.00001 -0.00166 0.00018
F18 -0.00141 0.00651 0.00165
F19 0.00153 0.00024 -0.00092
F20 -0.00085 0.00002 0.00185
F21 0.00219 0.00102 -0.00046
F22 0.00466 0.00100 -0.00127
F23 0.00569 -0.00494 0.00689
F24 -0.00649 -0.00340 -0.00097
F25 0.00315 -0.00471 0.00362
F26 -0.00849 0.00254 -0.00502
F27 0.00218 -0.00384 0.00657
F28 -0.00069 0.00079 -0.00643
F29 -0.00103 0.00288 -0.00280
F30 -0.00300 0.02155 0.00153
F31 -0.00220 0.00015 0.00045
F32 -0.00332 -0.00409 -0.00138
F33 0.00924 -0.00973 0.00231
Mg1 -0.00102 0.00022 0.00168
Mg2 0.00140 0.00605 0.00205
Mg3 0.00063 -0.00139 0.00106
In1 0.00539 -0.00432 -0.00309
In2 0.00104 -0.00142 0.00792
In3 -0.00419 0.01124 0.02052

F30 moved by 0.00139 0.00008 0.01493
Sm1 0.01143 -0.01097 0.00467
Sm2 0.00321 -0.00004 -0.00688
Sm3 0.00083 0.00719 -0.00154
Sc1 0.03800 0.00774 0.07394
Sc2 0.00333 0.00060 -0.03430
Sc3 0.02743 0.00121 0.05007
F1 -0.00363 0.00343 0.00186
F2 -0.00304 0.00302 -0.00626
F3 -0.00227 -0.00135 -0.00061
F4 -0.00090 0.00026 0.00514
F5 -0.00823 0.01171 0.00812
F6 0.00441 0.01117 -0.00640
F7 0.02384 -0.00034 -0.02922
F8 0.00198 -0.00287 -0.00213
F9 0.01735 -0.00100 0.02417
F10 0.00299 0.00463 0.00480
F11 -0.00939 -0.01226 0.00603
F12 -0.00320 0.00018 0.00111
F13 0.00004 -0.00059 0.00485
F14 0.00104 -0.00415 0.00386
F15 -0.00252 0.00275 0.00378
F16 -0.00471 -0.00020 0.00090
F17 -0.00103 -0.00166 0.00370
F18 -0.00232 0.00647 0.00519
F19 0.00330 -0.00008 0.00366
F20 0.00123 0.00003 0.00681
F21 0.00118 0.00117 0.00284
F22 0.00367 0.00094 0.00211
F23 0.00242 -0.00119 -0.00069
F24 -0.00434 -0.00286 0.00239
F25 0.00339 -0.00739 -0.00537
F26 -0.01162 -0.00344 0.00033
F27 0.00161 -0.01266 0.01197
F28 0.00060 0.01178 0.01094
F29 -0.00321 0.00347 0.00017
F30 -0.12216 -0.00343 -0.16468
F31 0.01421 0.00008 0.01388
F32 0.00399 0.00669 -0.00426
F33 0.01017 -0.01530 -0.00611
Mg1 -0.00090 0.00007 -0.00621
Mg2 -0.00246 0.00006 0.02183
Mg3 0.00068 0.00057 -0.00994
In1 0.00593 -0.00447 -0.01547
In2 0.00065 -0.00127 -0.00441
In3 -0.00299 0.00232 0.02538

F30 moved by -0.00139 -0.00008 -0.01493
Sm1 0.00761 -0.01041 0.00378
Sm2 0.00326 0.00003 0.01659
Sm3 0.00324 0.00665 0.02907
Sc1 -0.03778 0.00498 -0.08743
Sc2 0.00375 0.00057 -0.01242
Sc3 -0.02012 -0.00049 -0.06593
F1 -0.00666 0.00437 -0.00455
F2 0.00106 0.00316 0.00765
F3 0.00020 -0.00326 -0.00879
F4 0.00141 0.00092 -0.00273
F5 -0.00257 -0.00299 -0.01313
F6 -0.00341 -0.00507 0.00207
F7 -0.02269 0.00011 0.03089
F8 -0.00333 -0.00247 -0.01265
F9 -0.01148 -0.00122 -0.01275
F10 0.00462 0.00172 -0.00198
F11 -0.00683 -0.00915 -0.00011
F12 -0.00749 0.00021 -0.00719
F13 -0.00384 -0.00035 -0.00402
F14 0.00297 -0.00311 -0.00366
F15 -0.00062 0.00151 -0.00368
F16 -0.00087 -0.00020 -0.00885
F17 0.00097 -0.00165 -0.00325
F18 -0.00050 0.00656 -0.00182
F19 -0.00016 -0.00014 -0.00531
F20 -0.00288 -0.00001 -0.00298
F21 0.00319 0.00088 -0.00374
F22 0.00561 0.00111 -0.00454
F23 0.00910 -0.00096 0.01391
F24 -0.00862 -0.00279 -0.00435
F25 -0.00532 0.00744 0.00587
F26 -0.00601 0.00811 -0.01784
F27 0.00098 0.00538 -0.00892
F28 -0.00030 -0.00792 -0.01148
F29 0.00112 0.00337 -0.00583
F30 0.11680 -0.00012 0.16475
F31 -0.01705 0.00095 -0.01197
F32 -0.00436 -0.00695 0.00660
F33 0.00137 0.00346 0.00221
Mg1 -0.00115 0.00031 0.00940
Mg2 0.00539 -0.00076 -0.01827
Mg3 0.00053 0.00097 0.01168
In1 0.00492 -0.00410 0.00900
In2 0.00140 -0.00120 0.01991
In3 -0.00544 0.00254 0.01682

F31 moved by 0.01500 -0.00002 0.00000
Sm1 0.00931 -0.01082 0.00064
Sm2 0.00315 0.00006 0.00014
Sm3 0.00183 0.00692 0.00870
Sc1 0.00177 0.00645 -0.01046
Sc2 0.00569 0.00065 -0.02351
Sc3 0.07967 -0.00224 0.05658
F1 -0.00425 0.00387 0.00051
F2 -0.00038 0.00305 0.00173
F3 -0.00149 -0.00213 -0.00328
F4 -0.00018 0.00060 0.00268
F5 -0.00598 0.00493 -0.00079
F6 0.00027 0.00416 -0.00180
F7 -0.00667 -0.00002 0.00647
F8 0.00018 -0.00270 -0.00564
F9 0.00461 -0.00109 0.00850
F10 0.00343 0.00334 0.00277
F11 -0.00862 -0.01084 0.00443
F12 -0.00470 0.00017 -0.00191
F13 -0.00115 -0.00052 0.00208
F14 -0.00024 -0.00816 0.00784
F15 -0.00384 0.00696 0.00731
F16 -0.00351 -0.00020 -0.00230
F17 -0.00038 -0.00155 0.00151
F18 -0.00173 0.00639 0.00298
F19 0.00419 -0.00010 -0.00127
F20 0.00020 0.00004 0.00423
F21 0.00122 0.00056 0.00063
F22 0.00376 0.00149 -0.00003
F23 0.00557 -0.00119 0.00447
F24 -0.00825 -0.00280 -0.00401
F25 0.00003 0.00780 0.00067
F26 -0.00953 0.00178 -0.00699
F27 0.02414 -0.00367 -0.00577
F28 0.02092 0.00227 -0.00755
F29 0.00088 0.00327 -0.00498
F30 0.01519 -0.00150 0.01254
F31 -0.16030 0.00157 -0.10823
F32 0.00032 -0.00813 0.00142
F33 0.00555 -0.00712 -0.00165
Mg1 -0.00099 0.00016 -0.00104
Mg2 0.00396 -0.00040 0.00226
Mg3 0.02697 0.00182 0.02392
In1 0.00547 -0.00436 -0.00781
In2 0.00452 -0.00134 0.00310
In3 -0.01060 0.00254 0.03096

F31 moved by -0.01500 0.00002 0.00000
Sm1 0.00977 -0.01057 0.00806
Sm2 0.00332 -0.00008 0.00963
Sm3 0.00219 0.00693 0.01886
Sc1 0.00394 0.00637 0.00295
Sc2 0.00140 0.00052 -0.02325
Sc3 -0.08265 0.00315 -0.08144
F1 -0.00607 0.00392 -0.00324
F2 -0.00163 0.00315 -0.00043
F3 -0.00057 -0.00247 -0.00612
F4 0.00069 0.00058 -0.00027
F5 -0.00490 0.00397 -0.00404
F6 0.00075 0.00203 -0.00265
F7 0.00816 -0.00022 -0.00492
F8 -0.00153 -0.00265 -0.00915
F9 0.00151 -0.00113 0.00327
F10 0.00418 0.00302 0.00003
F11 -0.00759 -0.01058 0.00147
F12 -0.00600 0.00022 -0.00417
F13 -0.00265 -0.00042 -0.00126
F14 0.00418 0.00097 -0.00774
F15 0.00063 -0.00279 -0.00732
F16 -0.00207 -0.00020 -0.00567
F17 0.00033 -0.00175 -0.00107
F18 -0.00109 0.00665 0.00039
F19 -0.00099 -0.00012 -0.00033
F20 -0.00186 -0.00003 -0.00042
F21 0.00316 0.00150 -0.00155
F22 0.00553 0.00055 -0.00241
F23 0.00593 -0.00097 0.00882
F24 -0.00464 -0.00285 0.00213
F25 -0.00184 -0.00781 -0.00004
F26 -0.00815 0.00275 -0.01039
F27 -0.02142 -0.00367 0.00864
F28 -0.02049 0.00160 0.00679
F29 -0.00304 0.00357 -0.00059
F30 -0.02219 -0.00215 -0.01538
F31 0.15958 -0.00084 0.11303
F32 -0.00057 0.00789 0.00105
F33 0.00600 -0.00480 -0.00240
Mg1 -0.00105 0.00022 0.00424
Mg2 -0.00103 -0.00031 0.00133
Mg3 -0.02219 -0.00012 -0.01925
In1 0.00538 -0.00421 0.00137
In2 -0.00251 -0.00113 0.01253
In3 0.00210 0.00232 0.01091

F31 moved by 0.00020 0.01500 -0.00001
Sm1 0.00956 -0.01102 0.00430
Sm2 0.00324 -0.00005 0.00484
Sm3 0.00201 0.00699 0.01371
Sc1 0.00286 0.00743 -0.00383
Sc2 0.00346 -0.00620 -0.02300
Sc3 0.00048 0.01402 -0.01028
F1 -0.00516 0.00391 -0.00136
F2 -0.00103 0.00369 0.00054
F3 -0.00103 -0.00231 -0.00469
F4 0.00025 0.00058 0.00123
F5 -0.00546 0.00443 -0.00232
F6 0.00039 0.00314 -0.00188
F7 0.00064 -0.00213 0.00077
F8 -0.00066 -0.00268 -0.00737
F9 0.00307 -0.00116 0.00591
F10 0.00380 0.00319 0.00142
F11 -0.00812 -0.01071 0.00296
F12 -0.00533 0.00083 -0.00304
F13 -0.00190 -0.00041 0.00041
F14 0.00112 -0.00193 -0.00901
F15 -0.00068 0.00498 0.00992
F16 -0.00279 -0.00029 -0.00396
F17 -0.00004 -0.00164 0.00026
F18 -0.00140 0.00651 0.00166
F19 0.00159 -0.00142 -0.00071
F20 -0.00081 -0.00037 0.00196
F21 0.00257 0.00145 -0.00085
F22 0.00422 0.00154 -0.00077
F23 0.00565 0.00108 0.00671
F24 -0.00641 -0.00013 -0.00103
F25 0.00394 0.00665 0.00566
F26 -0.00883 0.00222 -0.00873
F27 -0.00069 -0.00334 0.00227
F28 0.00310 0.00239 -0.00140
F29 -0.00107 0.00569 -0.00299
F30 -0.00342 -0.00144 -0.00142
F31 -0.00268 -0.03184 0.00052
F32 -0.00545 0.00765 -0.00476
F33 0.00590 -0.00590 -0.00236
Mg1 -0.00101 -0.00020 0.00161
Mg2 0.00134 -0.00432 0.00183
Mg3 0.00226 0.01225 0.00215
In1 0.00542 -0.00421 -0.00328
In2 0.00105 0.00258 0.00752
In3 -0.00396 -0.00955 0.02088

F31 moved by -0.00020 -0.01500 0.00001
Sm1 0.00952 -0.01036 0.00434
Sm2 0.00323 0.00003 0.00484
Sm3 0.00202 0.00686 0.01375
Sc1 0.00275 0.00540 -0.00387
Sc2 0.00360 0.00737 -0.02384
Sc3 0.00357 -0.01340 -0.00785
F1 -0.00515 0.00388 -0.00135
F2 -0.00097 0.00250 0.00074
F3 -0.00104 -0.00229 -0.00469
F4 0.00026 0.00059 0.00120
F5 -0.00543 0.00450 -0.00247
F6 0.00064 0.00308 -0.00258
F7 0.00066 0.00189 0.00082
F8 -0.00067 -0.00267 -0.00738
F9 0.00308 -0.00106 0.00592
F10 0.00381 0.00317 0.00141
F11 -0.00810 -0.01073 0.00296
F12 -0.00535 -0.00043 -0.00301
F13 -0.00189 -0.00053 0.00044
F14 0.00291 -0.00529 0.00931
F15 -0.00244 -0.00075 -0.00968
F16 -0.00279 -0.00010 -0.00398
F17 -0.00001 -0.00166 0.00020
F18 -0.00142 0.00653 0.00173
F19 0.00155 0.00120 -0.00096
F20 -0.00083 0.00038 0.00189
F21 0.00179 0.00061 -0.00005
F22 0.00505 0.00050 -0.00164
F23 0.00587 -0.00325 0.00655
F24 -0.00654 -0.00552 -0.00088
F25 -0.00597 -0.00666 -0.00519
F26 -0.00887 0.00230 -0.00861
F27 0.00332 -0.00364 0.00051
F28 -0.00274 0.00116 0.00056
F29 -0.00102 0.00114 -0.00262
F30 -0.00305 -0.00220 -0.00096
F31 -0.00100 0.03294 0.00062
F32 0.00496 -0.00785 0.00703
F33 0.00565 -0.00606 -0.00169
Mg1 -0.00104 0.00057 0.00154
Mg2 0.00158 0.00361 0.00184
Mg3 -0.00146 -0.01075 -0.00073
In1 0.00543 -0.00436 -0.00324
In2 0.00101 -0.00505 0.00797
In3 -0.00447 0.01441 0.02110

F31 moved by 0.00139 0.00008 0.01493
Sm1 0.00948 -0.01094 -0.00354
Sm2 0.00305 0.00014 -0.00460
Sm3 0.00161 0.00691 0.00372
Sc1 0.00489 0.00649 -0.01792
Sc2 0.00520 0.00081 -0.02128
Sc3 0.06652 -0.00180 0.06559
F1 -0.00332 0.00386 0.00243
F2 0.00015 0.00299 0.00254
F3 -0.00195 -0.00198 -0.00188
F4 -0.00060 0.00062 0.00414
F5 -0.00651 0.00520 0.00063
F6 -0.00014 0.00490 -0.00072
F7 -0.00245 -0.00018 0.01660
F8 0.00102 -0.00272 -0.00390
F9 0.00564 -0.00108 0.01076
F10 0.00305 0.00345 0.00414
F11 -0.00914 -0.01091 0.00592
F12 -0.00427 0.00017 -0.00120
F13 -0.00039 -0.00058 0.00373
F14 0.00413 -0.01508 0.01678
F15 0.00038 0.01443 0.01564
F16 -0.00427 -0.00021 -0.00039
F17 -0.00075 -0.00140 0.00276
F18 -0.00206 0.00620 0.00424
F19 0.00101 0.00005 0.00039
F20 0.00109 0.00008 0.00639
F21 0.00076 -0.00019 0.00157
F22 0.00335 0.00219 0.00094
F23 0.00452 -0.00096 0.00323
F24 -0.01027 -0.00286 -0.00746
F25 0.00275 0.00906 -0.00089
F26 -0.01021 0.00152 -0.00546
F27 0.00932 -0.00202 -0.01020
F28 0.00795 0.00008 -0.01170
F29 0.00296 0.00324 -0.00901
F30 0.00922 -0.00159 0.01185
F31 -0.12519 0.00161 -0.13731
F32 0.00324 -0.00969 -0.00021
F33 0.00512 -0.00787 -0.00056
Mg1 -0.00082 0.00015 -0.00356
Mg2 0.00313 -0.00040 0.00169
Mg3 0.02038 0.00168 0.03451
In1 0.00563 -0.00444 -0.01246
In2 0.00514 -0.00155 -0.00639
In3 -0.00836 0.00262 0.04046

F31 moved by -0.00139 -0.00008 -0.01493
Sm1 0.00959 -0.01044 0.01217
Sm2 0.00342 -0.00016 0.01431
Sm3 0.00241 0.00693 0.02377
Sc1 0.00070 0.00634 0.01034
Sc2 0.00190 0.00036 -0.02536
Sc3 -0.06884 0.00265 -0.08733
F1 -0.00699 0.00394 -0.00514
F2 -0.00214 0.00320 -0.00122
F3 -0.00012 -0.00262 -0.00750
F4 0.00111 0.00055 -0.00171
F5 -0.00438 0.00371 -0.00544
F6 0.00116 0.00128 -0.00372
F7 0.00378 -0.00005 -0.01552
F8 -0.00235 -0.00263 -0.01087
F9 0.00049 -0.00114 0.00103
F10 0.00456 0.00292 -0.00132
F11 -0.00708 -0.01051 -0.00001
F12 -0.00642 0.00022 -0.00487
F13 -0.00340 -0.00036 -0.00290
F14 0.00000 0.00749 -0.01614
F15 -0.00342 -0.00984 -0.01516
F16 -0.00131 -0.00019 -0.00755
F17 0.00069 -0.00190 -0.00231
F18 -0.00076 0.00683 -0.00086
F19 0.00212 -0.00026 -0.00206
F20 -0.00273 -0.00006 -0.00255
F21 0.00360 0.00224 -0.00247
F22 0.00592 -0.00013 -0.00336
F23 0.00699 -0.00120 0.01007
F24 -0.00271 -0.00279 0.00548
F25 -0.00468 -0.00910 0.00154
F26 -0.00747 0.00301 -0.01190
F27 -0.00678 -0.00500 0.01307
F28 -0.00772 0.00350 0.01094
F29 -0.00503 0.00360 0.00332
F30 -0.01598 -0.00206 -0.01456
F31 0.12481 -0.00084 0.13982
F32 -0.00361 0.00949 0.00270
F33 0.00643 -0.00405 -0.00347
Mg1 -0.00123 0.00022 0.00673
Mg2 -0.00021 -0.00031 0.00186
Mg3 -0.01643 -0.00003 -0.03113
In1 0.00522 -0.00413 0.00596
In2 -0.00303 -0.00093 0.02185
In3 -0.00007 0.00224 0.00147

F32 moved by 0.01500 -0.00002 0.00000
Sm1 0.00847 -0.01132 0.00579
Sm2 0.00331 -0.00006 0.00667
Sm3 0.00214 0.00704 0.01535
Sc1 -0.00164 0.00847 -0.00378
Sc2 0.00393 0.00054 -0.02216
Sc3 0.02301 0.00887 -0.01864
F1 -0.00552 0.00393 -0.00217
F2 -0.00330 0.00248 0.00247
F3 -0.00087 -0.00234 -0.00519
F4 0.00040 0.00058 0.00071
F5 -0.00520 0.00455 -0.00254
F6 0.00124 0.00354 -0.00261
F7 0.00001 -0.00903 -0.00260
F8 -0.00095 -0.00268 -0.00799
F9 0.00288 -0.00125 0.00534
F10 0.00396 0.00322 0.00089
F11 -0.00793 -0.01072 0.00240
F12 -0.00572 0.00018 -0.00367
F13 -0.00219 -0.00045 -0.00023
F14 0.00217 -0.00384 0.00013
F15 -0.00116 0.00227 -0.00010
F16 -0.00254 -0.00019 -0.00465
F17 0.00012 -0.00167 -0.00027
F18 -0.00128 0.00654 0.00121
F19 0.00088 0.00027 -0.00198
F20 -0.00106 0.00001 0.00132
F21 0.00226 0.00096 -0.00090
F22 0.00472 0.00108 -0.00169
F23 0.02583 0.00119 0.01215
F24 -0.01030 -0.00303 -0.00387
F25 -0.00793 0.00164 0.00353
F26 -0.00822 0.00197 -0.00922
F27 0.00095 -0.00266 0.00233
F28 0.02190 0.02110 -0.02449
F29 0.00050 0.00303 -0.00339
F30 0.00038 0.00128 0.00256
F31 -0.00116 -0.00471 0.00428
F32 -0.08553 -0.00759 0.05132
F33 0.00900 -0.00654 -0.00602
Mg1 -0.00102 0.00022 0.00270
Mg2 0.01147 0.00150 -0.00458
Mg3 -0.00325 -0.00139 0.00210
In1 0.00532 -0.00426 -0.00166
In2 0.00151 -0.00132 0.00902
In3 0.02041 -0.01138 0.00211

F32 moved by -0.01500 0.00002 0.00000
Sm1 0.01057 -0.01007 0.00286
Sm2 0.00316 0.00004 0.00303
Sm3 0.00189 0.00681 0.01213
Sc1 0.00728 0.00438 -0.00386
Sc2 0.00317 0.00063 -0.02462
Sc3 -0.01984 -0.00822 -0.00019
F1 -0.00479 0.00387 -0.00054
F2 0.00134 0.00368 -0.00108
F3 -0.00120 -0.00226 -0.00420
F4 0.00011 0.00060 0.00172
F5 -0.00568 0.00437 -0.00226
F6 -0.00022 0.00268 -0.00186
F7 0.00120 0.00877 0.00413
F8 -0.00038 -0.00267 -0.00677
F9 0.00326 -0.00097 0.00646
F10 0.00365 0.00314 0.00192
F11 -0.00829 -0.01071 0.00351
F12 -0.00496 0.00021 -0.00239
F13 -0.00160 -0.00049 0.00107
F14 0.00184 -0.00341 0.00006
F15 -0.00199 0.00198 0.00020
F16 -0.00305 -0.00020 -0.00329
F17 -0.00017 -0.00164 0.00072
F18 -0.00154 0.00650 0.00218
F19 0.00227 -0.00049 0.00033
F20 -0.00058 0.00000 0.00252
F21 0.00211 0.00110 0.00000
F22 0.00455 0.00097 -0.00073
F23 -0.01423 -0.00313 0.00107
F24 -0.00265 -0.00264 0.00191
F25 0.00603 -0.00173 -0.00293
F26 -0.00947 0.00255 -0.00814
F27 0.00170 -0.00439 0.00044
F28 -0.02206 -0.01806 0.02447
F29 -0.00261 0.00382 -0.00221
F30 -0.00698 -0.00498 -0.00509
F31 -0.00206 0.00572 -0.00261
F32 0.08642 0.00583 -0.05040
F33 0.00259 -0.00542 0.00189
Mg1 -0.00102 0.00015 0.00046
Mg2 -0.00817 -0.00162 0.00760
Mg3 0.00449 0.00297 -0.00039
In1 0.00553 -0.00431 -0.00485
In2 0.00054 -0.00115 0.00646
In3 -0.03014 0.01776 0.04121

F32 moved by 0.00020 0.01500 -0.00001
Sm1 0.01163 -0.01025 0.00743
Sm2 0.00329 -0.00006 0.00482
Sm3 0.00172 0.00688 0.01251
Sc1 0.00550 0.00561 -0.01355
Sc2 0.00118 0.00087 -0.02730
Sc3 0.00423 0.00734 -0.01283
F1 -0.00548 0.00371 -0.00189
F2 -0.00413 0.00396 -0.00944
F3 -0.00107 -0.00213 -0.00451
F4 0.00022 0.00048 0.00131
F5 -0.00584 0.00589 -0.00176
F6 0.00106 0.00660 -0.00320
F7 -0.00989 0.01575 0.01588
F8 -0.00053 -0.00271 -0.00714
F9 0.00389 -0.00100 0.00763
F10 0.00385 0.00348 0.00140
F11 -0.00815 -0.01113 0.00280
F12 -0.00473 0.00015 -0.00231
F13 -0.00188 -0.00047 0.00052
F14 0.00221 -0.00224 -0.00082
F15 -0.00122 0.00072 -0.00100
F16 -0.00280 -0.00018 -0.00399
F17 -0.00005 -0.00176 0.00033
F18 -0.00144 0.00664 0.00181
F19 0.00119 0.00008 -0.00191
F20 -0.00083 0.00001 0.00183
F21 0.00217 0.00171 -0.00009
F22 0.00462 0.00038 -0.00095
F23 0.00496 0.00050 0.00454
F24 -0.00297 -0.00201 0.00838
F25 -0.00250 0.05687 0.00089
F26 -0.00938 0.00098 -0.00774
F27 0.00374 0.00419 -0.00091
F28 0.01522 -0.00359 -0.01396
F29 -0.00168 0.00297 -0.00111
F30 0.00344 0.00209 0.00489
F31 -0.00941 0.00827 -0.00789
F32 -0.00766 -0.13839 0.01664
F33 0.00602 -0.00972 -0.00244
Mg1 -0.00108 0.00019 0.00114
Mg2 0.00808 0.01950 -0.00370
Mg3 0.00235 -0.00053 0.00520
In1 0.00543 -0.00429 -0.00346
In2 0.00110 -0.00138 0.00903
In3 -0.01439 0.02606 0.02491

F32 moved by -0.00020 -0.01500 0.00001
Sm1 0.00741 -0.01109 0.00114
Sm2 0.00318 0.00004 0.00487
Sm3 0.00231 0.00697 0.01499
Sc1 0.00007 0.00712 0.00612
Sc2 0.00591 0.00032 -0.01943
Sc3 -0.00201 -0.01137 -0.00539
F1 -0.00482 0.00408 -0.00080
F2 0.00217 0.00212 0.01083
F3 -0.00100 -0.00247 -0.00487
F4 0.00029 0.00070 0.00112
F5 -0.00503 0.00300 -0.00306
F6 -0.00003 -0.00047 -0.00127
F7 0.01162 -0.01638 -0.01496
F8 -0.00080 -0.00264 -0.00762
F9 0.00223 -0.00121 0.00414
F10 0.00376 0.00288 0.00142
F11 -0.00807 -0.01029 0.00312
F12 -0.00596 0.00024 -0.00376
F13 -0.00192 -0.00047 0.00032
F14 0.00179 -0.00503 0.00104
F15 -0.00192 0.00356 0.00111
F16 -0.00278 -0.00021 -0.00394
F17 -0.00001 -0.00154 0.00012
F18 -0.00139 0.00640 0.00158
F19 0.00196 -0.00029 0.00027
F20 -0.00081 0.00000 0.00202
F21 0.00220 0.00034 -0.00081
F22 0.00465 0.00167 -0.00147
F23 0.00652 -0.00278 0.00869
F24 -0.00997 -0.00370 -0.01033
F25 0.00061 -0.05556 -0.00038
F26 -0.00830 0.00358 -0.00962
F27 -0.00131 -0.01137 0.00388
F28 -0.01495 0.00763 0.01315
F29 -0.00041 0.00385 -0.00455
F30 -0.01027 -0.00573 -0.00762
F31 0.00658 -0.00730 0.00987
F32 0.00852 0.13949 -0.01458
F33 0.00548 -0.00215 -0.00152
Mg1 -0.00096 0.00019 0.00202
Mg2 -0.00409 -0.01892 0.00588
Mg3 -0.00118 0.00200 -0.00355
In1 0.00542 -0.00428 -0.00305
In2 0.00096 -0.00110 0.00643
In3 0.00436 -0.01984 0.01847

F32 moved by 0.00139 0.00008 0.01493
Sm1 0.00646 -0.00950 -0.00369
Sm2 0.00301 0.00021 -0.00199
Sm3 0.00205 0.00657 0.00791
Sc1 0.00462 0.00372 -0.00355
Sc2 0.00052 -0.00004 -0.03110
Sc3 -0.00136 -0.00359 0.02164
F1 -0.00348 0.00399 0.00196
F2 0.00448 -0.00498 0.01593
F3 -0.00165 -0.00219 -0.00292
F4 -0.00030 0.00066 0.00311
F5 -0.00554 0.00363 -0.00143
F6 -0.00028 0.00227 -0.00249
F7 -0.00158 0.01153 -0.00012
F8 0.00037 -0.00266 -0.00520
F9 0.00374 -0.00085 0.00732
F10 0.00324 0.00303 0.00332
F11 -0.00876 -0.01050 0.00525
F12 -0.00385 0.00023 -0.00059
F13 -0.00079 -0.00054 0.00284
F14 0.00190 -0.00321 0.00112
F15 -0.00187 0.00155 0.00156
F16 -0.00372 -0.00020 -0.00163
F17 -0.00056 -0.00158 0.00205
F18 -0.00189 0.00643 0.00349
F19 0.00214 -0.00051 0.00068
F20 0.00019 -0.00001 0.00427
F21 0.00173 0.00154 0.00142
F22 0.00415 0.00068 0.00067
F23 0.00172 -0.00151 -0.00128
F24 -0.00335 0.00124 0.00923
F25 0.00147 -0.00228 -0.00938
F26 -0.00931 0.00322 -0.00700
F27 0.00240 -0.00382 -0.00120
F28 -0.02233 -0.01431 0.01053
F29 -0.00140 0.00417 -0.00244
F30 -0.00435 0.00112 -0.00615
F31 -0.00139 -0.00585 -0.00035
F32 0.04266 0.01253 -0.08760
F33 0.00247 -0.00507 0.00074
Mg1 -0.00099 0.00008 -0.00259
Mg2 -0.00182 -0.00513 0.02408
Mg3 0.00118 0.00342 -0.00099
In1 0.00574 -0.00438 -0.00907
In2 0.00088 -0.00092 0.00242
In3 -0.01653 0.01181 0.05123

F32 moved by -0.00139 -0.00008 -0.01493
Sm1 0.01266 -0.01189 0.01237
Sm2 0.00346 -0.00023 0.01171
Sm3 0.00198 0.00728 0.01958
Sc1 0.00101 0.00913 -0.00417
Sc2 0.00651 0.00121 -0.01569
Sc3 0.00447 0.00446 -0.04063
F1 -0.00684 0.00380 -0.00468
F2 -0.00661 0.01145 -0.01508
F3 -0.00041 -0.00241 -0.00647
F4 0.00081 0.00051 -0.00068
F5 -0.00535 0.00530 -0.00337
F6 0.00131 0.00394 -0.00194
F7 0.00295 -0.01194 0.00169
F8 -0.00171 -0.00269 -0.00956
F9 0.00241 -0.00137 0.00450
F10 0.00437 0.00334 -0.00050
F11 -0.00745 -0.01093 0.00066
F12 -0.00683 0.00016 -0.00547
F13 -0.00300 -0.00040 -0.00200
F14 0.00211 -0.00403 -0.00093
F15 -0.00128 0.00269 -0.00147
F16 -0.00185 -0.00019 -0.00632
F17 0.00050 -0.00173 -0.00160
F18 -0.00094 0.00660 -0.00011
F19 0.00100 0.00029 -0.00234
F20 -0.00184 0.00003 -0.00044
F21 0.00264 0.00053 -0.00232
F22 0.00513 0.00137 -0.00309
F23 0.00979 -0.00067 0.01458
F24 -0.00957 -0.00677 -0.01094
F25 -0.00338 0.00218 0.01001
F26 -0.00838 0.00129 -0.01035
F27 0.00023 -0.00323 0.00396
F28 0.02213 0.01763 -0.01129
F29 -0.00069 0.00267 -0.00321
F30 -0.00224 -0.00478 0.00370
F31 -0.00174 0.00679 0.00199
F32 -0.04256 -0.01434 0.09070
F33 0.00915 -0.00688 -0.00482
Mg1 -0.00105 0.00029 0.00577
Mg2 0.00553 0.00538 -0.02124
Mg3 0.00003 -0.00186 0.00275
In1 0.00511 -0.00418 0.00258
In2 0.00117 -0.00155 0.01308
In3 0.00726 -0.00623 -0.00889

F33 moved by 0.01500 -0.00002 0.00000
Sm1 0.01930 -0.00888 -0.00661
Sm2 0.00260 0.00041 0.00623
Sm3 -0.00237 0.00772 0.01478
Sc1 0.02397 -0.00152 -0.01156
Sc2 0.00372 0.00061 -0.02147
Sc3 -0.00326 -0.00088 -0.00796
F1 -0.00656 0.00366 -0.00136
F2 0.02304 -0.00447 0.00566
F3 -0.00022 -0.00250 -0.00515
F4 0.00047 0.00066 0.00070
F5 -0.00556 0.00510 -0.00048
F6 -0.00445 -0.00161 -0.00024
F7 0.00250 0.01042 -0.00411
F8 -0.00106 -0.00264 -0.00800
F9 0.00304 0.00250 0.00935
F10 0.00536 0.00491 -0.00160
F11 -0.00661 -0.01075 0.00257
F12 -0.00570 0.00020 -0.00368
F13 -0.00215 -0.00050 -0.00027
F14 0.00211 -0.00365 -0.00037
F15 -0.00146 0.00215 -0.00044
F16 -0.00253 -0.00019 -0.00466
F17 0.00013 -0.00168 -0.00027
F18 -0.00130 0.00653 0.00118
F19 0.00138 -0.00010 -0.00135
F20 -0.00111 0.00001 0.00123
F21 0.00233 0.00096 -0.00095
F22 0.00479 0.00108 -0.00171
F23 0.00447 0.00081 0.01013
F24 -0.00691 -0.00291 -0.00199
F25 -0.00007 -0.00055 -0.00061
F26 0.01597 -0.01818 -0.03615
F27 0.00169 -0.00351 0.00111
F28 0.00083 0.00204 -0.00091
F29 -0.00073 0.00338 -0.00338
F30 -0.00001 -0.00540 0.00288
F31 -0.00179 0.00065 0.00020
F32 0.00301 0.00008 -0.00241
F33 -0.08529 0.02976 0.04810
Mg1 -0.00101 0.00022 0.00275
Mg2 0.01861 -0.01217 -0.01109
Mg3 0.00069 0.00070 0.00189
In1 0.00539 -0.00432 -0.00163
In2 0.00105 -0.00125 0.00941
In3 -0.00630 0.00312 0.02226

F33 moved by -0.01500 0.00002 0.00000
Sm1 0.00038 -0.01196 0.01459
Sm2 0.00386 -0.00043 0.00349
Sm3 0.00635 0.00615 0.01270
Sc1 -0.01845 0.01433 0.00387
Sc2 0.00335 0.00056 -0.02528
Sc3 0.00636 0.00158 -0.01092
F1 -0.00378 0.00412 -0.00135
F2 -0.02546 0.01103 -0.00439
F3 -0.00183 -0.00210 -0.00424
F4 0.00004 0.00051 0.00172
F5 -0.00537 0.00386 -0.00428
F6 0.00548 0.00772 -0.00418
F7 -0.00109 -0.01077 0.00566
F8 -0.00027 -0.00271 -0.00677
F9 0.00318 -0.00470 0.00252
F10 0.00227 0.00149 0.00437
F11 -0.00961 -0.01068 0.00333
F12 -0.00499 0.00020 -0.00239
F13 -0.00165 -0.00044 0.00110
F14 0.00190 -0.00360 0.00056
F15 -0.00168 0.00210 0.00054
F16 -0.00305 -0.00021 -0.00329
F17 -0.00018 -0.00163 0.00072
F18 -0.00153 0.00650 0.00219
F19 0.00176 -0.00012 -0.00030
F20 -0.00054 0.00000 0.00260
F21 0.00204 0.00110 0.00005
F22 0.00449 0.00097 -0.00071
F23 0.00698 -0.00300 0.00309
F24 -0.00604 -0.00274 0.00005
F25 -0.00185 0.00063 0.00123
F26 -0.03312 0.02206 0.01793
F27 0.00090 -0.00355 0.00169
F28 -0.00053 0.00157 0.00009
F29 -0.00136 0.00346 -0.00226
F30 -0.00664 0.00170 -0.00540
F31 -0.00134 0.00039 0.00147
F32 -0.00340 -0.00038 0.00491
F33 0.09659 -0.04269 -0.05146
Mg1 -0.00103 0.00015 0.00043
Mg2 -0.01603 0.01240 0.01552
Mg3 0.00053 0.00085 -0.00016
In1 0.00545 -0.00425 -0.00486
In2 0.00101 -0.00122 0.00609
In3 -0.00212 0.00173 0.01971

F33 moved by 0.00020 0.01500 -0.00001
Sm1 0.00959 -0.00051 0.01112
Sm2 0.00371 -0.00011 0.00746
Sm3 0.00029 0.00481 0.00626
Sc1 -0.00385 0.02630 -0.00380
Sc2 0.00372 0.00059 -0.02352
Sc3 0.00078 0.00015 0.00132
F1 -0.00745 0.00305 -0.00591
F2 -0.00831 0.00484 0.00098
F3 -0.00115 -0.00097 -0.00383
F4 0.00013 -0.00011 0.00147
F5 -0.00877 0.01263 0.00132
F6 0.00536 0.05172 -0.00470
F7 0.01404 0.01382 -0.01359
F8 0.00008 -0.00281 -0.00613
F9 0.01007 0.00544 0.01691
F10 0.00562 0.00720 -0.00192
F11 -0.00739 -0.01449 0.00180
F12 -0.00537 0.00019 -0.00308
F13 -0.00223 -0.00048 -0.00012
F14 0.00203 -0.00340 -0.00013
F15 -0.00154 0.00189 -0.00018
F16 -0.00280 -0.00018 -0.00396
F17 0.00004 -0.00202 0.00003
F18 -0.00140 0.00683 0.00161
F19 0.00150 -0.00011 -0.00106
F20 -0.00087 0.00001 0.00183
F21 0.00220 0.00114 -0.00055
F22 0.00466 0.00091 -0.00131
F23 0.01119 0.00246 0.01879
F24 -0.00650 -0.00284 -0.00092
F25 -0.00143 0.00401 0.00120
F26 -0.03017 0.00291 0.01055
F27 0.00176 -0.00165 0.00086
F28 0.00053 -0.00003 -0.00107
F29 -0.00134 0.00338 -0.00187
F30 -0.01101 0.00201 -0.00978
F31 -0.00272 0.00062 -0.00097
F32 -0.00066 -0.00390 0.00210
F33 0.04056 -0.14917 -0.03829
Mg1 -0.00095 0.00019 0.00192
Mg2 -0.01215 0.02760 0.01557
Mg3 0.00093 0.00073 0.00189
In1 0.00530 -0.00431 -0.00381
In2 0.00105 -0.00124 0.00819
In3 -0.00709 0.00286 0.01737

F33 moved by -0.00020 -0.01500 0.00001
Sm1 0.01010 -0.02001 -0.00326
Sm2 0.00274 0.00010 0.00223
Sm3 0.00378 0.00896 0.02131
Sc1 0.01056 -0.01929 -0.00434
Sc2 0.00335 0.00058 -0.02323
Sc3 0.00231 0.00044 -0.02040
F1 -0.00285 0.00472 0.00326
F2 0.00637 0.00118 0.00040
F3 -0.00092 -0.00365 -0.00557
F4 0.00038 0.00130 0.00095
F5 -0.00195 -0.00384 -0.00628
F6 -0.00440 -0.04472 0.00021
F7 -0.01318 -0.01436 0.01559
F8 -0.00142 -0.00253 -0.00865
F9 -0.00415 -0.00769 -0.00542
F10 0.00199 -0.00086 0.00473
F11 -0.00881 -0.00693 0.00412
F12 -0.00532 0.00020 -0.00299
F13 -0.00157 -0.00046 0.00096
F14 0.00198 -0.00386 0.00032
F15 -0.00160 0.00237 0.00028
F16 -0.00278 -0.00022 -0.00398
F17 -0.00009 -0.00128 0.00042
F18 -0.00142 0.00620 0.00176
F19 0.00164 -0.00011 -0.00059
F20 -0.00078 0.00000 0.00201
F21 0.00217 0.00091 -0.00035
F22 0.00462 0.00114 -0.00111
F23 0.00030 -0.00472 -0.00550
F24 -0.00646 -0.00281 -0.00102
F25 -0.00050 -0.00401 -0.00057
F26 0.01265 0.00195 -0.02802
F27 0.00083 -0.00543 0.00196
F28 -0.00023 0.00368 0.00026
F29 -0.00075 0.00346 -0.00377
F30 0.00462 -0.00564 0.00752
F31 -0.00039 0.00043 0.00267
F32 0.00038 0.00365 0.00024
F33 -0.02903 0.14000 0.03343
Mg1 -0.00109 0.00018 0.00126
Mg2 0.01344 -0.02638 -0.00996
Mg3 0.00028 0.00081 -0.00017
In1 0.00554 -0.00426 -0.00267
In2 0.00100 -0.00123 0.00730
In3 -0.00134 0.00205 0.02468

F33 moved by 0.00139 0.00008 0.01493
Sm1 0.00699 -0.00942 0.02616
Sm2 0.00241 0.00040 -0.00277
Sm3 0.00232 0.00468 0.01045
Sc1 -0.00082 0.01151 0.02911
Sc2 0.00353 0.00052 -0.03057
Sc3 0.00231 0.00287 -0.01018
F1 -0.00412 0.00246 0.00330
F2 -0.00349 0.00317 -0.01012
F3 -0.00178 -0.00233 -0.00300
F4 -0.00021 0.00082 0.00298
F5 -0.00414 0.00225 -0.00623
F6 0.00213 0.00298 -0.01022
F7 -0.00164 -0.00962 -0.00228
F8 0.00021 -0.00253 -0.00534
F9 0.00333 0.00564 0.00555
F10 0.00277 0.00163 0.00425
F11 -0.00851 -0.01037 0.00462
F12 -0.00405 0.00018 -0.00059
F13 -0.00068 -0.00055 0.00303
F14 0.00156 -0.00342 0.00177
F15 -0.00203 0.00193 0.00177
F16 -0.00377 -0.00020 -0.00150
F17 -0.00056 -0.00148 0.00216
F18 -0.00189 0.00635 0.00357
F19 0.00232 -0.00014 0.00113
F20 0.00026 0.00001 0.00444
F21 0.00162 0.00130 0.00138
F22 0.00408 0.00081 0.00064
F23 0.01284 0.00900 0.01998
F24 -0.00511 -0.00270 0.00188
F25 -0.00120 0.00103 -0.00012
F26 -0.03245 0.01846 0.00185
F27 0.00128 -0.00285 0.00270
F28 -0.00017 0.00080 0.00129
F29 -0.00271 0.00347 0.00074
F30 -0.00302 -0.00653 -0.00509
F31 -0.00123 0.00019 0.00218
F32 -0.00385 -0.00055 0.00405
F33 0.04689 -0.04065 -0.08607
Mg1 -0.00103 0.00012 -0.00274
Mg2 -0.00881 0.01447 0.03248
Mg3 0.00081 0.00098 -0.00306
In1 0.00572 -0.00442 -0.00925
In2 0.00093 -0.00122 0.00177
In3 -0.00704 0.00097 0.01391

F33 moved by -0.00139 -0.00008 -0.01493
Sm1 0.01270 -0.01148 -0.01816
Sm2 0.00407 -0.00043 0.01249
Sm3 0.00171 0.00918 0.01698
Sc1 0.00640 0.00151 -0.03665
Sc2 0.00354 0.00065 -0.01621
Sc3 0.00078 -0.00216 -0.00862
F1 -0.00619 0.00537 -0.00608
F2 0.00160 0.00296 0.01148
F3 -0.00029 -0.00226 -0.00637
F4 0.00071 0.00035 -0.00055
F5 -0.00680 0.00673 0.00149
F6 -0.00111 0.00314 0.00580
F7 0.00298 0.00933 0.00365
F8 -0.00154 -0.00282 -0.00941
F9 0.00281 -0.00800 0.00627
F10 0.00484 0.00475 -0.00143
F11 -0.00772 -0.01107 0.00130
F12 -0.00663 0.00021 -0.00547
F13 -0.00311 -0.00039 -0.00219
F14 0.00245 -0.00383 -0.00158
F15 -0.00111 0.00232 -0.00167
F16 -0.00181 -0.00019 -0.00644
F17 0.00051 -0.00182 -0.00171
F18 -0.00093 0.00669 -0.00019
F19 0.00082 -0.00008 -0.00278
F20 -0.00190 0.00000 -0.00060
F21 0.00275 0.00076 -0.00228
F22 0.00519 0.00124 -0.00305
F23 -0.00116 -0.01084 -0.00636
F24 -0.00784 -0.00295 -0.00380
F25 -0.00070 -0.00094 0.00071
F26 0.01526 -0.01421 -0.01918
F27 0.00132 -0.00419 0.00010
F28 0.00047 0.00279 -0.00211
F29 0.00060 0.00337 -0.00635
F30 -0.00360 0.00283 0.00251
F31 -0.00192 0.00084 -0.00052
F32 0.00343 0.00025 -0.00157
F33 -0.03557 0.02700 0.08154
Mg1 -0.00101 0.00026 0.00591
Mg2 0.01075 -0.01391 -0.02813
Mg3 0.00041 0.00057 0.00478
In1 0.00513 -0.00415 0.00274
In2 0.00112 -0.00125 0.01371
In3 -0.00145 0.00387 0.02804

Mg1 moved by 0.01500 -0.00002 0.00000
Sm1 0.00935 -0.01089 0.00487
Sm2 0.03316 -0.00154 0.00578
Sm3 0.00222 0.00727 0.01288
Sc1 0.00270 0.00644 -0.00418
Sc2 0.04507 -0.00018 -0.02336
Sc3 0.00146 0.00035 -0.00992
F1 -0.00647 0.00439 -0.00261
F2 -0.00106 0.00311 0.00059
F3 -0.00373 -0.00281 -0.00144
F4 -0.00345 0.00213 0.00218
F5 -0.00544 0.00424 -0.00244
F6 0.00053 0.00304 -0.00223
F7 0.00061 -0.00012 0.00087
F8 0.00165 -0.00307 -0.00514
F9 0.00326 -0.00105 0.00630
F10 0.00336 0.00229 -0.00022
F11 -0.00831 -0.01040 0.00303
F12 0.03116 0.00382 0.02095
F13 0.04776 0.00746 0.03848
F14 -0.00180 -0.00188 0.00084
F15 -0.00532 0.00060 0.00117
F16 0.00388 -0.00065 -0.00929
F17 0.01366 0.00638 -0.00771
F18 0.01521 -0.00250 -0.00631
F19 0.00499 -0.00026 0.00138
F20 -0.00682 0.00037 -0.00219
F21 0.01360 0.00871 -0.00715
F22 0.01782 -0.00814 -0.00746
F23 0.00574 -0.00108 0.00648
F24 -0.00801 -0.00280 -0.00132
F25 -0.00096 0.00009 0.00034
F26 -0.00888 0.00244 -0.00849
F27 0.00139 -0.00319 0.00162
F28 0.00022 0.00146 -0.00020
F29 -0.00153 0.00345 -0.00483
F30 -0.00323 -0.00182 -0.00114
F31 -0.00154 0.00053 0.00104
F32 -0.00018 -0.00021 0.00125
F33 0.00579 -0.00590 -0.00203
Mg1 -0.20644 -0.00579 -0.02321
Mg2 0.00154 -0.00035 0.00183
Mg3 0.00008 0.00072 0.00047
In1 0.00412 -0.00555 -0.00632
In2 0.00798 -0.00156 0.00533
In3 -0.00516 0.00243 0.02153

Mg1 moved by -0.01500 0.00002 0.00000
Sm1 0.00973 -0.01050 0.00377
Sm2 -0.02661 0.00151 0.00422
Sm3 0.00180 0.00657 0.01461
Sc1 0.00292 0.00639 -0.00345
Sc2 -0.03811 0.00135 -0.02379
Sc3 0.00164 0.00034 -0.00898
F1 -0.00383 0.00341 -0.00008
F2 -0.00094 0.00308 0.00071
F3 0.00165 -0.00179 -0.00793
F4 0.00393 -0.00095 0.00024
F5 -0.00545 0.00468 -0.00237
F6 0.00050 0.00316 -0.00222
F7 0.00072 -0.00012 0.00064
F8 -0.00298 -0.00229 -0.00961
F9 0.00288 -0.00117 0.00551
F10 0.00425 0.00407 0.00303
F11 -0.00791 -0.01103 0.00288
F12 -0.04609 -0.00374 -0.03059
F13 -0.04769 -0.00781 -0.03364
F14 0.00584 -0.00538 -0.00064
F15 0.00220 0.00365 -0.00107
F16 -0.00944 0.00025 0.00135
F17 -0.01402 -0.01028 0.00879
F18 -0.01863 0.01645 0.01052
F19 -0.00185 0.00005 -0.00303
F20 0.00516 -0.00035 0.00602
F21 -0.00868 -0.00597 0.00551
F22 -0.00788 0.00933 0.00425
F23 0.00578 -0.00108 0.00679
F24 -0.00494 -0.00285 -0.00062
F25 -0.00095 -0.00003 0.00027
F26 -0.00881 0.00209 -0.00886
F27 0.00120 -0.00386 0.00119
F28 0.00008 0.00214 -0.00061
F29 -0.00057 0.00339 -0.00078
F30 -0.00339 -0.00182 -0.00138
F31 -0.00160 0.00051 0.00064
F32 -0.00018 -0.00009 0.00119
F33 0.00577 -0.00604 -0.00201
Mg1 0.20447 0.00575 0.02612
Mg2 0.00139 -0.00036 0.00179
Mg3 0.00114 0.00083 0.00124
In1 0.00679 -0.00301 -0.00016
In2 -0.00600 -0.00091 0.01013
In3 -0.00329 0.00243 0.02043

Mg1 moved by 0.00020 0.01500 -0.00001
Sm1 0.00937 -0.01110 0.00461
Sm2 0.00615 -0.01807 0.00605
Sm3 0.00128 0.00945 0.01337
Sc1 0.00282 0.00647 -0.00355
Sc2 0.00509 -0.02120 -0.02135
Sc3 0.00154 0.00068 -0.00927
F1 -0.00555 0.00493 -0.00116
F2 -0.00103 0.00311 0.00057
F3 0.00101 -0.00407 -0.00860
F4 -0.00180 -0.00165 0.00399
F5 -0.00544 0.00434 -0.00246
F6 0.00052 0.00311 -0.00230
F7 0.00073 -0.00012 0.00065
F8 -0.00011 -0.00561 -0.00631
F9 0.00307 -0.00127 0.00577
F10 0.00330 0.00363 0.00081
F11 -0.00780 -0.01010 0.00259
F12 -0.00214 0.01100 -0.00095
F13 0.00440 0.01101 0.00526
F14 -0.00018 -0.00477 0.00285
F15 0.00062 0.00037 -0.00282
F16 -0.00331 -0.01400 -0.00366
F17 0.00591 0.02047 -0.00874
F18 -0.01170 0.02865 0.01066
F19 0.00150 -0.00468 -0.00080
F20 -0.00047 -0.00714 0.00259
F21 0.00563 0.02196 -0.00756
F22 0.00019 0.02167 0.00415
F23 0.00573 -0.00104 0.00654
F24 -0.00675 -0.00102 -0.00131
F25 -0.00096 0.00009 0.00027
F26 -0.00876 0.00223 -0.00878
F27 0.00121 -0.00357 0.00164
F28 0.00028 0.00163 -0.00069
F29 -0.00088 0.00384 -0.00321
F30 -0.00337 -0.00185 -0.00137
F31 -0.00159 0.00014 0.00082
F32 -0.00015 -0.00015 0.00111
F33 0.00581 -0.00596 -0.00209
Mg1 -0.00946 -0.11248 -0.00642
Mg2 0.00147 -0.00040 0.00198
Mg3 0.00053 0.00336 0.00075
In1 0.00570 0.03405 -0.00173
In2 0.00184 0.03229 0.00679
In3 -0.00427 0.00177 0.02134

Mg1 moved by -0.00020 -0.01500 0.00001
Sm1 0.00970 -0.01028 0.00402
Sm2 0.00026 0.01808 0.00350
Sm3 0.00277 0.00439 0.01415
Sc1 0.00280 0.00635 -0.00407
Sc2 0.00205 0.02238 -0.02523
Sc3 0.00156 0.00001 -0.00964
F1 -0.00474 0.00286 -0.00152
F2 -0.00097 0.00308 0.00073
F3 -0.00308 -0.00050 -0.00076
F4 0.00228 0.00279 -0.00158
F5 -0.00544 0.00459 -0.00234
F6 0.00050 0.00309 -0.00215
F7 0.00061 -0.00011 0.00086
F8 -0.00123 0.00025 -0.00850
F9 0.00307 -0.00095 0.00603
F10 0.00431 0.00276 0.00202
F11 -0.00843 -0.01135 0.00333
F12 -0.00807 -0.01050 -0.00475
F13 -0.00871 -0.01217 -0.00485
F14 0.00422 -0.00243 -0.00265
F15 -0.00375 0.00383 0.00292
F16 -0.00231 0.01357 -0.00431
F17 -0.00709 -0.02509 0.01073
F18 0.00761 -0.01432 -0.00595
F19 0.00163 0.00447 -0.00080
F20 -0.00113 0.00716 0.00126
F21 -0.00026 -0.01893 0.00552
F22 0.01024 -0.02081 -0.00773
F23 0.00579 -0.00112 0.00673
F24 -0.00623 -0.00463 -0.00065
F25 -0.00096 -0.00002 0.00034
F26 -0.00893 0.00229 -0.00858
F27 0.00138 -0.00348 0.00118
F28 0.00003 0.00196 -0.00012
F29 -0.00121 0.00300 -0.00244
F30 -0.00325 -0.00179 -0.00115
F31 -0.00154 0.00090 0.00087
F32 -0.00021 -0.00015 0.00132
F33 0.00574 -0.00598 -0.00195
Mg1 0.00773 0.11322 0.00907
Mg2 0.00146 -0.00032 0.00165
Mg3 0.00066 -0.00181 0.00093
In1 0.00489 -0.04262 -0.00440
In2 0.00043 -0.03477 0.00835
In3 -0.00418 0.00309 0.02064

Mg1 moved by 0.00139 0.00008 0.01493
Sm1 0.01051 -0.01028 0.02232
Sm2 0.00425 -0.00194 0.02780
Sm3 0.00229 0.00791 0.02648
Sc1 0.00199 0.00633 0.01302
Sc2 0.00386 0.00142 -0.00153
Sc3 0.00183 0.00033 0.00647
F1 -0.00925 0.00423 -0.01049
F2 -0.00375 0.00319 -0.00541
F3 -0.00014 -0.00535 -0.00781
F4 0.00170 0.00468 0.00027
F5 -0.00388 0.00386 -0.00712
F6 0.00172 0.00266 -0.00663
F7 0.00476 -0.00017 -0.00650
F8 -0.00248 -0.00164 -0.00935
F9 -0.00028 -0.00108 -0.00028
F10 0.00482 0.00135 -0.00464
F11 -0.00625 -0.00937 -0.00254
F12 0.02827 0.00313 0.03419
F13 0.04544 0.00676 0.05257
F14 0.00303 0.00111 -0.00169
F15 -0.00100 -0.00235 -0.00156
F16 -0.01147 -0.00063 0.01474
F17 -0.00901 -0.01016 0.02829
F18 -0.01191 0.01303 0.02588
F19 0.00082 -0.00004 -0.00158
F20 0.00826 -0.00065 0.01955
F21 -0.00369 -0.00272 0.02347
F22 -0.00277 0.00519 0.02164
F23 0.00378 -0.00107 0.00139
F24 -0.01008 -0.00297 -0.01023
F25 0.00016 0.00041 -0.00399
F26 -0.00683 0.00285 -0.01354
F27 0.00255 -0.00222 -0.00270
F28 0.00138 0.00051 -0.00441
F29 0.00224 0.00339 -0.01119
F30 -0.00733 -0.00187 -0.00868
F31 -0.00419 0.00058 -0.00405
F32 0.00094 -0.00061 -0.00306
F33 0.00693 -0.00565 -0.00646
Mg1 -0.04510 -0.00857 -0.20336
Mg2 0.00153 -0.00018 0.01200
Mg3 0.00052 0.00067 0.00780
In1 0.00415 -0.00463 -0.02166
In2 -0.00396 -0.00192 -0.01543
In3 -0.00438 0.00249 0.03804

Mg1 moved by -0.00139 -0.00008 -0.01493
Sm1 0.00857 -0.01111 -0.01366
Sm2 0.00216 0.00192 -0.01811
Sm3 0.00174 0.00595 0.00098
Sc1 0.00363 0.00650 -0.02065
Sc2 0.00329 -0.00025 -0.04513
Sc3 0.00128 0.00036 -0.02536
F1 -0.00104 0.00357 0.00778
F2 0.00174 0.00300 0.00671
F3 -0.00194 0.00074 -0.00152
F4 -0.00122 -0.00349 0.00219
F5 -0.00700 0.00505 0.00232
F6 -0.00069 0.00354 0.00218
F7 -0.00343 -0.00007 0.00801
F8 0.00117 -0.00371 -0.00537
F9 0.00642 -0.00114 0.01209
F10 0.00277 0.00500 0.00744
F11 -0.00998 -0.01205 0.00845
F12 -0.04211 -0.00294 -0.04187
F13 -0.04523 -0.00719 -0.04920
F14 0.00102 -0.00838 0.00184
F15 -0.00211 0.00661 0.00161
F16 0.00590 0.00024 -0.02266
F17 0.00805 0.00571 -0.02689
F18 0.00836 0.00083 -0.02196
F19 0.00229 -0.00018 -0.00011
F20 -0.00990 0.00066 -0.01572
F21 0.00889 0.00564 -0.02509
F22 0.01274 -0.00388 -0.02455
F23 0.00774 -0.00109 0.01188
F24 -0.00292 -0.00268 0.00830
F25 -0.00207 -0.00034 0.00461
F26 -0.01086 0.00168 -0.00381
F27 0.00004 -0.00484 0.00551
F28 -0.00108 0.00310 0.00359
F29 -0.00431 0.00345 0.00556
F30 0.00072 -0.00177 0.00616
F31 0.00105 0.00046 0.00572
F32 -0.00129 0.00031 0.00550
F33 0.00462 -0.00628 0.00242
Mg1 0.04230 0.00883 0.20529
Mg2 0.00140 -0.00053 -0.00838
Mg3 0.00068 0.00088 -0.00606
In1 0.00669 -0.00395 0.01503
In2 0.00601 -0.00054 0.03104
In3 -0.00407 0.00237 0.00389

Mg2 moved by 0.01500 -0.00002 0.00000
Sm1 0.03969 -0.01096 0.00333
Sm2 0.00304 -0.00023 0.00542
Sm3 0.00126 0.00714 0.01312
Sc1 0.00654 0.00574 -0.00603
Sc2 0.00153 0.00059 -0.02277
Sc3 0.00565 0.00018 -0.01159
F1 -0.00635 0.00329 -0.00266
F2 0.04962 0.00829 0.03492
F3 -0.00101 -0.00210 -0.00447
F4 0.00029 0.00042 0.00121
F5 -0.00942 0.00645 -0.00212
F6 0.01284 0.00989 -0.00826
F7 0.00739 -0.00027 -0.00407
F8 -0.00057 -0.00273 -0.00713
F9 0.00530 -0.00143 0.00847
F10 0.00369 0.00344 0.00139
F11 -0.00861 -0.01131 0.00207
F12 -0.00531 0.00020 -0.00318
F13 -0.00196 -0.00046 0.00033
F14 0.00214 -0.00391 0.00018
F15 -0.00141 0.00240 0.00014
F16 -0.00281 -0.00020 -0.00392
F17 -0.00001 -0.00171 0.00020
F18 -0.00140 0.00658 0.00168
F19 0.00156 -0.00010 -0.00072
F20 -0.00082 0.00001 0.00194
F21 0.00225 0.00096 -0.00043
F22 0.00470 0.00110 -0.00120
F23 0.04975 0.00218 0.03412
F24 -0.00552 -0.00277 0.00164
F25 0.01021 -0.00772 -0.00490
F26 -0.01273 0.00114 -0.00742
F27 -0.00235 -0.00509 0.00227
F28 -0.00350 0.00364 0.00021
F29 0.00015 0.00344 -0.00699
F30 -0.00911 -0.00167 -0.00467
F31 0.00093 0.00037 0.00229
F32 0.00948 0.00549 -0.00314
F33 0.02327 -0.01945 -0.01379
Mg1 -0.00095 0.00019 0.00164
Mg2 -0.20380 0.00183 -0.01779
Mg3 0.00025 0.00075 0.00075
In1 0.00539 -0.00425 -0.00346
In2 0.00094 -0.00123 0.00750
In3 0.02978 0.00189 0.01589

Mg2 moved by -0.01500 0.00002 0.00000
Sm1 -0.02070 -0.01042 0.00500
Sm2 0.00343 0.00021 0.00429
Sm3 0.00278 0.00671 0.01436
Sc1 -0.00102 0.00709 -0.00163
Sc2 0.00553 0.00059 -0.02399
Sc3 -0.00247 0.00051 -0.00729
F1 -0.00397 0.00449 -0.00007
F2 -0.05607 -0.00257 -0.03785
F3 -0.00106 -0.00250 -0.00492
F4 0.00022 0.00076 0.00122
F5 -0.00143 0.00246 -0.00267
F6 -0.01155 -0.00318 0.00329
F7 -0.00607 0.00004 0.00559
F8 -0.00076 -0.00262 -0.00763
F9 0.00083 -0.00079 0.00333
F10 0.00391 0.00292 0.00143
F11 -0.00761 -0.01012 0.00384
F12 -0.00537 0.00020 -0.00288
F13 -0.00183 -0.00048 0.00051
F14 0.00187 -0.00334 0.00002
F15 -0.00173 0.00185 -0.00004
F16 -0.00277 -0.00020 -0.00402
F17 -0.00004 -0.00160 0.00026
F18 -0.00142 0.00646 0.00170
F19 0.00158 -0.00012 -0.00094
F20 -0.00083 0.00001 0.00190
F21 0.00212 0.00110 -0.00047
F22 0.00458 0.00095 -0.00122
F23 -0.03366 -0.00406 -0.01742
F24 -0.00743 -0.00288 -0.00356
F25 -0.01252 0.00849 0.00615
F26 -0.00493 0.00339 -0.00994
F27 0.00492 -0.00195 0.00055
F28 0.00378 -0.00004 -0.00101
F29 -0.00225 0.00340 0.00135
F30 0.00249 -0.00197 0.00215
F31 -0.00406 0.00066 -0.00060
F32 -0.01018 -0.00635 0.00613
F33 -0.01137 0.00668 0.00900
Mg1 -0.00110 0.00019 0.00153
Mg2 0.20674 -0.00217 0.02222
Mg3 0.00096 0.00080 0.00097
In1 0.00545 -0.00431 -0.00304
In2 0.00111 -0.00124 0.00799
In3 -0.03813 0.00298 0.02645

Mg2 moved by 0.00020 0.01500 -0.00001
Sm1 0.01115 -0.02904 0.00552
Sm2 0.00331 -0.00043 0.00526
Sm3 0.00166 0.00988 0.01349
Sc1 0.00380 0.04843 -0.00369
Sc2 0.00345 -0.00004 -0.02306
Sc3 0.00191 0.03517 -0.00946
F1 -0.00543 0.00473 -0.00208
F2 0.00442 0.01378 0.00452
F3 -0.00091 -0.00239 -0.00463
F4 0.00024 0.00047 0.00122
F5 -0.00729 0.00281 0.00038
F6 0.00516 0.02286 -0.01103
F7 0.00043 -0.01362 0.00095
F8 -0.00068 -0.00281 -0.00748
F9 0.00316 -0.00523 0.00607
F10 0.00392 0.00374 0.00135
F11 -0.00861 -0.01028 0.00271
F12 -0.00539 0.00025 -0.00313
F13 -0.00197 -0.00044 0.00030
F14 0.00211 -0.00374 -0.00017
F15 -0.00163 0.00208 0.00024
F16 -0.00276 -0.00021 -0.00405
F17 -0.00002 -0.00167 0.00015
F18 -0.00139 0.00656 0.00163
F19 0.00155 -0.00045 -0.00086
F20 -0.00086 -0.00002 0.00184
F21 0.00223 0.00104 -0.00055
F22 0.00464 0.00108 -0.00125
F23 0.00869 0.00906 0.00841
F24 -0.00649 -0.00112 -0.00098
F25 -0.00597 0.02183 0.00783
F26 -0.00671 -0.00038 -0.01158
F27 0.00322 -0.00673 -0.00124
F28 -0.00195 -0.00087 0.00208
F29 -0.00087 0.00423 -0.00322
F30 -0.00299 -0.00823 -0.00092
F31 -0.00158 -0.00344 0.00080
F32 0.00108 0.01857 -0.00379
F33 -0.00550 0.02016 0.01217
Mg1 -0.00102 0.00015 0.00175
Mg2 0.00029 -0.11565 -0.01321
Mg3 0.00055 0.00314 0.00086
In1 0.00545 -0.00419 -0.00310
In2 0.00102 -0.00094 0.00791
In3 -0.00345 -0.01807 0.02202

Mg2 moved by -0.00020 -0.01500 0.00001
Sm1 0.00797 0.00766 0.00329
Sm2 0.00316 0.00041 0.00446
Sm3 0.00235 0.00398 0.01394
Sc1 0.00210 -0.03559 -0.00432
Sc2 0.00362 0.00121 -0.02373
Sc3 0.00095 -0.03448 -0.00906
F1 -0.00490 0.00306 -0.00065
F2 -0.00582 -0.00743 -0.00277
F3 -0.00116 -0.00221 -0.00475
F4 0.00026 0.00070 0.00121
F5 -0.00358 0.00616 -0.00517
F6 -0.00309 -0.01530 0.00513
F7 0.00091 0.01338 0.00054
F8 -0.00065 -0.00254 -0.00727
F9 0.00299 0.00301 0.00579
F10 0.00369 0.00264 0.00147
F11 -0.00761 -0.01117 0.00319
F12 -0.00529 0.00014 -0.00293
F13 -0.00182 -0.00050 0.00054
F14 0.00190 -0.00351 0.00036
F15 -0.00151 0.00217 -0.00015
F16 -0.00283 -0.00019 -0.00389
F17 -0.00004 -0.00164 0.00030
F18 -0.00143 0.00648 0.00175
F19 0.00159 0.00023 -0.00079
F20 -0.00079 0.00003 0.00200
F21 0.00214 0.00102 -0.00035
F22 0.00464 0.00097 -0.00117
F23 0.00233 -0.01132 0.00453
F24 -0.00646 -0.00453 -0.00094
F25 0.00300 -0.02053 -0.00593
F26 -0.01098 0.00485 -0.00576
F27 -0.00063 -0.00027 0.00405
F28 0.00224 0.00442 -0.00290
F29 -0.00125 0.00261 -0.00237
F30 -0.00364 0.00459 -0.00161
F31 -0.00156 0.00448 0.00082
F32 -0.00236 -0.01998 0.00743
F33 0.01853 -0.03380 -0.01800
Mg1 -0.00103 0.00023 0.00141
Mg2 0.00194 0.11512 0.01746
Mg3 0.00069 -0.00159 0.00089
In1 0.00540 -0.00437 -0.00341
In2 0.00103 -0.00153 0.00758
In3 -0.00503 0.02293 0.01979

Mg2 moved by 0.00139 0.00008 0.01493
Sm1 0.00794 -0.01002 0.02752
Sm2 0.00413 -0.00062 0.02252
Sm3 0.00220 0.00724 0.02549
Sc1 0.00010 0.00611 -0.03219
Sc2 0.00424 0.00065 -0.00495
Sc3 -0.00241 0.00006 -0.03253
F1 -0.00903 0.00337 -0.01032
F2 0.04353 0.00770 0.04959
F3 0.00039 -0.00219 -0.00892
F4 0.00157 0.00021 -0.00336
F5 -0.00457 0.00942 -0.00336
F6 -0.00444 -0.00137 0.02347
F7 -0.01151 -0.00015 0.02249
F8 -0.00298 -0.00276 -0.01239
F9 0.00279 -0.00086 0.00550
F10 0.00520 0.00414 -0.00332
F11 -0.00664 -0.01221 -0.00302
F12 -0.00852 0.00024 -0.00895
F13 -0.00468 -0.00028 -0.00561
F14 0.00296 -0.00458 -0.00360
F15 -0.00062 0.00307 -0.00372
F16 -0.00050 -0.00019 -0.00973
F17 0.00127 -0.00194 -0.00429
F18 -0.00024 0.00682 -0.00275
F19 0.00002 -0.00009 -0.00493
F20 -0.00335 0.00000 -0.00399
F21 0.00352 0.00018 -0.00482
F22 0.00595 0.00173 -0.00561
F23 0.04236 0.00132 0.04261
F24 -0.00940 -0.00290 -0.00921
F25 -0.00880 0.00655 0.02417
F26 -0.00821 -0.00217 -0.01014
F27 0.00190 -0.00800 -0.00061
F28 0.00102 0.00657 -0.00243
F29 0.00203 0.00337 -0.01101
F30 0.00772 -0.00220 0.01740
F31 -0.00086 0.00047 0.00086
F32 -0.00571 -0.00464 0.02441
F33 -0.00546 0.00527 0.02811
Mg1 -0.00099 0.00036 0.01178
Mg2 -0.03699 -0.01581 -0.20039
Mg3 0.00016 0.00073 0.00777
In1 0.00462 -0.00404 0.01096
In2 0.00114 -0.00124 0.02133
In3 -0.01085 0.00272 0.04020

Mg2 moved by -0.00139 -0.00008 -0.01493
Sm1 0.01124 -0.01136 -0.01885
Sm2 0.00234 0.00060 -0.01283
Sm3 0.00181 0.00661 0.00203
Sc1 0.00551 0.00673 0.02471
Sc2 0.00284 0.00052 -0.04178
Sc3 0.00550 0.00063 0.01350
F1 -0.00131 0.00442 0.00761
F2 -0.04942 -0.00185 -0.05050
F3 -0.00245 -0.00241 -0.00047
F4 -0.00106 0.00098 0.00578
F5 -0.00628 -0.00052 -0.00148
F6 0.00623 0.00862 -0.02881
F7 0.01283 -0.00009 -0.02098
F8 0.00165 -0.00259 -0.00238
F9 0.00331 -0.00136 0.00626
F10 0.00241 0.00222 0.00613
F11 -0.00956 -0.00921 0.00894
F12 -0.00217 0.00016 0.00289
F13 0.00089 -0.00065 0.00645
F14 0.00105 -0.00268 0.00379
F15 -0.00252 0.00119 0.00382
F16 -0.00509 -0.00020 0.00179
F17 -0.00132 -0.00136 0.00474
F18 -0.00258 0.00621 0.00613
F19 0.00313 -0.00013 0.00329
F20 0.00171 0.00002 0.00783
F21 0.00085 0.00187 0.00392
F22 0.00333 0.00032 0.00319
F23 -0.02812 -0.00333 -0.02813
F24 -0.00352 -0.00275 0.00727
F25 0.00613 -0.00552 -0.02287
F26 -0.00944 0.00670 -0.00725
F27 0.00066 0.00095 0.00347
F28 -0.00075 -0.00296 0.00166
F29 -0.00416 0.00347 0.00539
F30 -0.01434 -0.00144 -0.01992
F31 -0.00224 0.00056 0.00086
F32 0.00459 0.00339 -0.02118
F33 0.01790 -0.01839 -0.03288
Mg1 -0.00105 0.00001 -0.00861
Mg2 0.04098 0.01540 0.20519
Mg3 0.00107 0.00082 -0.00608
In1 0.00623 -0.00453 -0.01746
In2 0.00090 -0.00123 -0.00585
In3 0.00228 0.00215 0.00168

Mg3 moved by 0.01500 -0.00002 0.00000
Sm1 0.00946 -0.01071 0.00378
Sm2 0.00323 -0.00001 0.00439
Sm3 0.00214 0.00693 0.01359
Sc1 0.00166 0.00641 -0.00330
Sc2 0.00797 0.00012 -0.02554
Sc3 0.04273 -0.00003 -0.01235
F1 -0.00507 0.00390 -0.00119
F2 -0.00096 0.00311 0.00092
F3 -0.00106 -0.00229 -0.00458
F4 0.00014 0.00063 0.00140
F5 -0.00545 0.00438 -0.00232
F6 0.00056 0.00281 -0.00203
F7 0.00023 -0.00010 -0.00089
F8 -0.00064 -0.00271 -0.00748
F9 0.00309 -0.00111 0.00585
F10 0.00377 0.00319 0.00149
F11 -0.00815 -0.01070 0.00307
F12 -0.00281 0.00004 -0.00141
F13 -0.00190 -0.00044 0.00055
F14 0.01503 0.00650 -0.00786
F15 0.01277 -0.00957 -0.00830
F16 -0.00269 -0.00010 -0.00644
F17 0.00012 -0.00179 0.00039
F18 -0.00121 0.00664 0.00187
F19 0.03400 0.00171 0.02382
F20 0.00136 0.00008 0.00478
F21 -0.00196 0.00314 0.00031
F22 0.00071 -0.00069 -0.00019
F23 0.00842 -0.00120 0.00849
F24 -0.01240 -0.00260 -0.00489
F25 -0.00469 -0.00147 0.00155
F26 -0.00884 0.00234 -0.00862
F27 0.01716 -0.01613 -0.00856
F28 0.01432 0.01236 -0.00961
F29 0.00595 0.00319 -0.00801
F30 -0.00457 -0.00181 -0.00107
F31 0.02130 0.00199 0.01560
F32 -0.00403 0.00166 0.00215
F33 0.00585 -0.00565 -0.00183
Mg1 -0.00155 0.00012 0.00155
Mg2 0.00111 -0.00043 0.00139
Mg3 -0.18268 0.00198 0.01622
In1 0.00402 -0.00426 -0.00321
In2 0.03508 -0.00168 -0.00157
In3 -0.00152 0.00225 0.01811

Mg3 moved by -0.01500 0.00002 0.00000
Sm1 0.00961 -0.01068 0.00487
Sm2 0.00324 -0.00001 0.00531
Sm3 0.00189 0.00692 0.01389
Sc1 0.00398 0.00642 -0.00432
Sc2 -0.00082 0.00105 -0.02120
Sc3 -0.03977 0.00072 -0.00694
F1 -0.00524 0.00389 -0.00151
F2 -0.00104 0.00308 0.00038
F3 -0.00101 -0.00231 -0.00480
F4 0.00037 0.00055 0.00102
F5 -0.00544 0.00454 -0.00248
F6 0.00046 0.00339 -0.00242
F7 0.00110 -0.00013 0.00242
F8 -0.00069 -0.00264 -0.00728
F9 0.00305 -0.00111 0.00596
F10 0.00384 0.00318 0.00133
F11 -0.00807 -0.01073 0.00285
F12 -0.00787 0.00035 -0.00465
F13 -0.00189 -0.00050 0.00029
F14 -0.01148 -0.01458 0.00881
F15 -0.01648 0.01479 0.00923
F16 -0.00289 -0.00029 -0.00150
F17 -0.00017 -0.00152 0.00007
F18 -0.00161 0.00640 0.00152
F19 -0.02747 -0.00177 -0.02242
F20 -0.00301 -0.00007 -0.00093
F21 0.00630 -0.00110 -0.00121
F22 0.00854 0.00275 -0.00222
F23 0.00309 -0.00095 0.00477
F24 -0.00055 -0.00305 0.00296
F25 0.00280 0.00154 -0.00094
F26 -0.00885 0.00218 -0.00873
F27 -0.01396 0.00816 0.01047
F28 -0.01351 -0.00798 0.00799
F29 -0.00805 0.00365 0.00239
F30 -0.00205 -0.00183 -0.00147
F31 -0.02786 -0.00109 -0.01679
F32 0.00370 -0.00197 0.00029
F33 0.00570 -0.00629 -0.00221
Mg1 -0.00050 0.00025 0.00162
Mg2 0.00182 -0.00028 0.00223
Mg3 0.18389 -0.00046 -0.01457
In1 0.00683 -0.00431 -0.00330
In2 -0.03294 -0.00079 0.01743
In3 -0.00701 0.00262 0.02383

Mg3 moved by 0.00020 0.01500 -0.00001
Sm1 0.00953 -0.01045 0.00443
Sm2 0.00321 0.00025 0.00497
Sm3 0.00203 0.00685 0.01393
Sc1 0.00276 0.00568 -0.00354
Sc2 0.00375 0.03672 -0.02304
Sc3 0.00252 -0.02204 -0.00831
F1 -0.00518 0.00388 -0.00140
F2 -0.00101 0.00274 0.00068
F3 -0.00104 -0.00227 -0.00470
F4 0.00027 0.00062 0.00112
F5 -0.00542 0.00447 -0.00249
F6 0.00061 0.00301 -0.00247
F7 0.00079 0.00018 0.00049
F8 -0.00070 -0.00265 -0.00745
F9 0.00302 -0.00106 0.00582
F10 0.00382 0.00317 0.00137
F11 -0.00809 -0.01073 0.00292
F12 -0.00539 -0.00390 -0.00313
F13 -0.00190 -0.00086 0.00047
F14 0.00836 0.02025 -0.00883
F15 -0.01122 0.02821 0.01046
F16 -0.00277 0.00043 -0.00414
F17 0.00008 -0.00171 -0.00004
F18 -0.00148 0.00652 0.00191
F19 0.00325 0.01027 0.00047
F20 -0.00079 0.00223 0.00182
F21 0.00002 -0.00169 0.00202
F22 0.00661 -0.00198 -0.00389
F23 0.00572 -0.00471 0.00660
F24 -0.00627 -0.00948 -0.00071
F25 0.00115 -0.00162 -0.00263
F26 -0.00884 0.00232 -0.00870
F27 -0.00708 0.02155 0.01112
F28 0.00786 0.02671 -0.01112
F29 -0.00123 -0.01095 -0.00270
F30 -0.00349 0.00034 -0.00146
F31 -0.00010 0.01205 0.00187
F32 -0.00240 -0.00134 0.00409
F33 0.00570 -0.00600 -0.00180
Mg1 -0.00107 0.00277 0.00148
Mg2 0.00143 0.00201 0.00173
Mg3 -0.00068 -0.11888 -0.00327
In1 0.00539 -0.00485 -0.00308
In2 0.00193 -0.02252 0.00838
In3 -0.00369 0.03646 0.02078

Mg3 moved by -0.00020 -0.01500 0.00001
Sm1 0.00955 -0.01093 0.00421
Sm2 0.00325 -0.00027 0.00475
Sm3 0.00200 0.00700 0.01356
Sc1 0.00286 0.00715 -0.00405
Sc2 0.00305 -0.03555 -0.02335
Sc3 0.00064 0.02273 -0.01040
F1 -0.00514 0.00392 -0.00131
F2 -0.00100 0.00345 0.00063
F3 -0.00103 -0.00233 -0.00469
F4 0.00024 0.00056 0.00130
F5 -0.00547 0.00444 -0.00232
F6 0.00042 0.00318 -0.00198
F7 0.00056 -0.00041 0.00098
F8 -0.00064 -0.00270 -0.00731
F9 0.00311 -0.00116 0.00598
F10 0.00379 0.00320 0.00145
F11 -0.00813 -0.01070 0.00299
F12 -0.00530 0.00430 -0.00299
F13 -0.00190 -0.00008 0.00037
F14 -0.00562 -0.02886 0.01049
F15 0.00673 -0.02255 -0.00894
F16 -0.00282 -0.00083 -0.00378
F17 -0.00014 -0.00159 0.00049
F18 -0.00134 0.00650 0.00146
F19 -0.00051 -0.01055 -0.00244
F20 -0.00086 -0.00221 0.00203
F21 0.00434 0.00368 -0.00293
F22 0.00266 0.00409 0.00147
F23 0.00580 0.00255 0.00672
F24 -0.00668 0.00383 -0.00121
F25 -0.00305 0.00164 0.00323
F26 -0.00885 0.00221 -0.00866
F27 0.01095 -0.02984 -0.00972
F28 -0.00636 -0.02191 0.00890
F29 -0.00083 0.01779 -0.00295
F30 -0.00315 -0.00399 -0.00109
F31 -0.00268 -0.01096 0.00009
F32 0.00207 0.00109 -0.00166
F33 0.00585 -0.00593 -0.00223
Mg1 -0.00095 -0.00240 0.00172
Mg2 0.00148 -0.00272 0.00187
Mg3 0.00205 0.12045 0.00497
In1 0.00546 -0.00372 -0.00343
In2 0.00010 0.02005 0.00696
In3 -0.00452 -0.03161 0.02083

Mg3 moved by 0.00139 0.00008 0.01493
Sm1 0.00989 -0.01024 0.02015
Sm2 0.00342 -0.00025 0.02087
Sm3 0.00243 0.00693 0.03067
Sc1 0.00275 0.00637 0.01623
Sc2 -0.00006 0.00048 -0.04826
Sc3 0.00041 0.00049 0.01223
F1 -0.00846 0.00388 -0.00817
F2 -0.00336 0.00321 -0.00439
F3 0.00057 -0.00266 -0.00953
F4 0.00177 0.00029 -0.00400
F5 -0.00372 0.00398 -0.00744
F6 0.00158 0.00204 -0.00616
F7 0.00491 -0.00018 -0.00804
F8 -0.00356 -0.00265 -0.01344
F9 -0.00087 -0.00113 -0.00127
F10 0.00516 0.00294 -0.00334
F11 -0.00630 -0.01062 -0.00229
F12 -0.00406 0.00002 -0.00243
F13 -0.00436 -0.00024 -0.00478
F14 -0.00759 -0.01178 0.02555
F15 -0.01268 0.01090 0.02502
F16 -0.00037 -0.00010 -0.01113
F17 0.00115 -0.00264 -0.00387
F18 -0.00034 0.00773 -0.00247
F19 0.03288 0.00161 0.03684
F20 -0.00262 -0.00009 -0.00661
F21 0.00252 0.00650 -0.00203
F22 0.00477 -0.00398 -0.00299
F23 0.00495 -0.00119 0.00576
F24 0.00365 -0.00312 0.01737
F25 -0.00032 -0.00419 -0.00170
F26 -0.00668 0.00275 -0.01398
F27 -0.00978 0.00506 0.02738
F28 -0.00923 -0.00555 0.02552
F29 -0.01179 0.00347 0.01752
F30 -0.00788 -0.00196 -0.01163
F31 0.02088 0.00185 0.03239
F32 0.00071 0.00434 -0.00071
F33 0.00681 -0.00494 -0.00602
Mg1 -0.00145 0.00011 0.00853
Mg2 0.00131 -0.00035 0.00873
Mg3 -0.00135 -0.00421 -0.18610
In1 0.00527 -0.00399 0.01417
In2 -0.00456 -0.00107 0.02742
In3 -0.00640 0.00220 0.00046

Mg3 moved by -0.00139 -0.00008 -0.01493
Sm1 0.00919 -0.01114 -0.01150
Sm2 0.00304 0.00023 -0.01117
Sm3 0.00160 0.00692 -0.00318
Sc1 0.00286 0.00646 -0.02389
Sc2 0.00712 0.00069 0.00134
Sc3 0.00280 0.00020 -0.03103
F1 -0.00185 0.00391 0.00546
F2 0.00135 0.00298 0.00568
F3 -0.00264 -0.00194 0.00014
F4 -0.00126 0.00088 0.00642
F5 -0.00716 0.00494 0.00264
F6 -0.00055 0.00416 0.00170
F7 -0.00355 -0.00005 0.00955
F8 0.00223 -0.00270 -0.00132
F9 0.00701 -0.00108 0.01308
F10 0.00245 0.00342 0.00616
F11 -0.00992 -0.01080 0.00821
F12 -0.00658 0.00037 -0.00358
F13 0.00057 -0.00070 0.00563
F14 0.01079 0.00356 -0.02472
F15 0.00876 -0.00574 -0.02442
F16 -0.00523 -0.00029 0.00321
F17 -0.00121 -0.00068 0.00433
F18 -0.00249 0.00532 0.00585
F19 -0.02678 -0.00170 -0.03668
F20 0.00102 0.00011 0.01041
F21 0.00181 -0.00443 0.00117
F22 0.00448 0.00603 0.00062
F23 0.00654 -0.00096 0.00747
F24 -0.01659 -0.00253 -0.01929
F25 -0.00156 0.00426 0.00226
F26 -0.01102 0.00177 -0.00337
F27 0.01326 -0.01308 -0.02521
F28 0.01044 0.01016 -0.02708
F29 0.00967 0.00337 -0.02314
F30 0.00121 -0.00169 0.00913
F31 -0.02666 -0.00091 -0.03224
F32 -0.00103 -0.00465 0.00310
F33 0.00475 -0.00701 0.00198
Mg1 -0.00058 0.00026 -0.00539
Mg2 0.00160 -0.00035 -0.00507
Mg3 0.00208 0.00577 0.18779
In1 0.00560 -0.00457 -0.02064
In2 0.00645 -0.00139 -0.01201
In3 -0.00205 0.00266 0.04164

In1 moved by 0.01500 -0.00002 0.00000
Sm1 0.01004 -0.01047 0.00336
Sm2 0.00046 -0.00577 0.00505
Sm3 0.03815 0.00744 0.00395
Sc1 0.00257 0.00609 -0.00435
Sc2 0.00696 0.00027 -0.02471
Sc3 0.00170 0.00034 -0.01070
F1 -0.00238 0.00208 -0.00037
F2 -0.00083 0.00306 0.00122
F3 0.01048 0.00237 -0.01099
F4 0.04799 -0.02347 -0.01662
F5 -0.00627 0.00408 -0.00147
F6 0.00039 0.00327 -0.00178
F7 0.00039 -0.00011 0.00125
F8 0.03802 0.01180 0.04430
F9 0.00316 -0.00063 0.00609
F10 -0.00080 0.00464 0.00058
F11 -0.01156 -0.00890 0.00734
F12 -0.00448 0.00021 -0.00306
F13 -0.00796 0.00126 -0.00294
F14 0.00125 -0.00519 -0.00151
F15 -0.00224 0.00362 -0.00156
F16 0.08535 -0.00543 -0.05519
F17 0.01461 0.00314 -0.00443
F18 0.01125 0.00516 -0.00227
F19 0.00442 -0.00022 0.00306
F20 0.02222 -0.00153 0.04245
F21 -0.00068 0.00472 0.00230
F22 0.00114 -0.00197 0.00115
F23 0.00592 -0.00109 0.00702
F24 -0.00638 -0.00279 -0.00029
F25 -0.00106 0.00003 0.00064
F26 -0.00993 0.00226 -0.00863
F27 0.00127 -0.00345 0.00188
F28 0.00013 0.00173 0.00007
F29 -0.00126 0.00341 -0.00237
F30 -0.00305 -0.00179 -0.00078
F31 -0.00152 0.00052 0.00104
F32 -0.00028 -0.00014 0.00154
F33 0.00575 -0.00609 -0.00172
Mg1 -0.00246 0.00057 0.00047
Mg2 0.00143 -0.00033 0.00100
Mg3 -0.00080 0.00076 0.00082
In1 -0.28110 0.00433 0.00315
In2 0.03429 -0.00022 -0.00379
In3 -0.00432 0.00244 0.01984

In1 moved by -0.01500 0.00002 0.00000
Sm1 0.00902 -0.01092 0.00529
Sm2 0.00635 0.00587 0.00463
Sm3 -0.03414 0.00639 0.02389
Sc1 0.00304 0.00674 -0.00328
Sc2 0.00016 0.00091 -0.02207
Sc3 0.00140 0.00036 -0.00820
F1 -0.00793 0.00571 -0.00233
F2 -0.00118 0.00313 0.00008
F3 -0.01274 -0.00728 0.00217
F4 -0.05127 0.02742 0.02161
F5 -0.00461 0.00484 -0.00335
F6 0.00064 0.00293 -0.00267
F7 0.00094 -0.00013 0.00026
F8 -0.03760 -0.01638 -0.05535
F9 0.00298 -0.00158 0.00573
F10 0.00838 0.00175 0.00220
F11 -0.00466 -0.01254 -0.00143
F12 -0.00623 0.00018 -0.00305
F13 0.00417 -0.00216 0.00377
F14 0.00276 -0.00208 0.00169
F15 -0.00091 0.00065 0.00165
F16 -0.08387 0.00463 0.04150
F17 -0.01484 -0.00682 0.00496
F18 -0.01411 0.00850 0.00578
F19 -0.00127 0.00000 -0.00469
F20 -0.02486 0.00160 -0.04146
F21 0.00503 -0.00266 -0.00317
F22 0.00812 0.00401 -0.00352
F23 0.00560 -0.00107 0.00626
F24 -0.00657 -0.00286 -0.00163
F25 -0.00085 0.00003 -0.00003
F26 -0.00775 0.00227 -0.00872
F27 0.00132 -0.00360 0.00093
F28 0.00018 0.00188 -0.00088
F29 -0.00084 0.00343 -0.00325
F30 -0.00357 -0.00185 -0.00174
F31 -0.00161 0.00052 0.00064
F32 -0.00008 -0.00015 0.00089
F33 0.00581 -0.00585 -0.00232
Mg1 0.00021 -0.00018 0.00276
Mg2 0.00149 -0.00038 0.00263
Mg3 0.00201 0.00079 0.00090
In1 0.28807 -0.01617 -0.00814
In2 -0.03207 -0.00226 0.01896
In3 -0.00413 0.00242 0.02213

In1 moved by 0.00020 0.01500 -0.00001
Sm1 0.00977 -0.00759 0.00444
Sm2 0.00211 0.07665 0.00606
Sm3 0.00992 -0.01497 0.01896
Sc1 0.00245 0.00595 -0.00349
Sc2 0.00353 0.00465 -0.02326
Sc3 0.00158 0.00027 -0.00907
F1 -0.00491 -0.00162 -0.00322
F2 -0.00114 0.00300 0.00040
F3 -0.00219 0.01680 -0.01197
F4 -0.02973 0.02871 0.01121
F5 -0.00505 0.00533 -0.00279
F6 0.00066 0.00301 -0.00225
F7 0.00075 -0.00011 0.00061
F8 0.01198 0.01163 0.00911
F9 0.00244 0.00049 0.00615
F10 0.00306 0.00093 0.00454
F11 -0.00779 -0.01398 0.00111
F12 -0.00522 -0.00645 -0.00293
F13 -0.00151 -0.01274 0.00137
F14 0.00207 -0.00327 -0.00032
F15 -0.00170 0.00253 0.00028
F16 -0.00543 0.00830 -0.00264
F17 0.01110 0.04988 -0.00931
F18 -0.00307 0.06655 0.01856
F19 0.00148 0.00081 -0.00101
F20 -0.00121 0.00831 0.00088
F21 0.00422 0.00026 -0.00291
F22 0.00252 0.00057 0.00166
F23 0.00572 -0.00110 0.00653
F24 -0.00651 -0.00310 -0.00106
F25 -0.00093 0.00002 0.00021
F26 -0.00908 0.00273 -0.00865
F27 0.00135 -0.00351 0.00125
F28 0.00016 0.00182 -0.00047
F29 -0.00100 0.00334 -0.00292
F30 -0.00339 -0.00179 -0.00142
F31 -0.00164 0.00060 0.00070
F32 -0.00016 -0.00015 0.00112
F33 0.00574 -0.00599 -0.00215
Mg1 -0.00216 0.03854 0.00097
Mg2 0.00149 -0.00027 0.00204
Mg3 0.00062 0.00021 0.00115
In1 0.01253 -0.25946 -0.03703
In2 0.00080 -0.00831 0.00825
In3 -0.00424 0.00255 0.02130

In1 moved by -0.00020 -0.01500 0.00001
Sm1 0.00934 -0.01379 0.00430
Sm2 0.00395 -0.07667 0.00423
Sm3 -0.00598 0.02887 0.00831
Sc1 0.00316 0.00688 -0.00415
Sc2 0.00347 -0.00348 -0.02364
Sc3 0.00152 0.00042 -0.00982
F1 -0.00545 0.00941 0.00037
F2 -0.00088 0.00320 0.00089
F3 -0.00051 -0.02227 0.00378
F4 0.02882 -0.02697 -0.00795
F5 -0.00584 0.00356 -0.00201
F6 0.00037 0.00318 -0.00221
F7 0.00058 -0.00013 0.00090
F8 -0.01350 -0.01742 -0.02414
F9 0.00373 -0.00271 0.00570
F10 0.00454 0.00536 -0.00179
F11 -0.00839 -0.00737 0.00477
F12 -0.00538 0.00684 -0.00299
F13 -0.00234 0.01181 -0.00053
F14 0.00194 -0.00404 0.00049
F15 -0.00144 0.00178 -0.00021
F16 -0.00098 -0.00863 -0.00481
F17 -0.01020 -0.04539 0.00870
F18 0.00031 -0.06259 -0.01709
F19 0.00165 -0.00103 -0.00068
F20 -0.00003 -0.00837 0.00360
F21 0.00011 0.00170 0.00205
F22 0.00672 0.00158 -0.00403
F23 0.00580 -0.00106 0.00674
F24 -0.00642 -0.00255 -0.00084
F25 -0.00098 0.00004 0.00040
F26 -0.00861 0.00183 -0.00869
F27 0.00124 -0.00355 0.00155
F28 0.00014 0.00179 -0.00035
F29 -0.00111 0.00350 -0.00269
F30 -0.00323 -0.00186 -0.00110
F31 -0.00150 0.00044 0.00097
F32 -0.00020 -0.00015 0.00131
F33 0.00581 -0.00594 -0.00190
Mg1 0.00030 -0.03817 0.00183
Mg2 0.00143 -0.00044 0.00160
Mg3 0.00061 0.00134 0.00060
In1 0.00033 0.25288 0.03040
In2 0.00132 0.00584 0.00749
In3 -0.00421 0.00231 0.02066

In1 moved by 0.00139 0.00008 0.01493
Sm1 0.01018 -0.01054 0.02219
Sm2 0.00121 -0.00295 -0.04659
Sm3 0.00578 0.00960 0.04731
Sc1 0.00306 0.00627 0.02456
Sc2 0.00354 0.00059 -0.00839
Sc3 0.00259 0.00039 0.01577
F1 -0.00382 0.00201 -0.00061
F2 -0.00405 0.00315 -0.00681
F3 -0.00732 -0.00861 0.03325
F4 -0.02728 0.01144 0.03410
F5 -0.00320 0.00578 -0.00933
F6 0.00203 0.00362 -0.00834
F7 0.00693 -0.00021 -0.01052
F8 0.06055 0.01940 0.08953
F9 -0.00377 -0.00143 -0.00819
F10 0.00428 0.01170 0.00077
F11 -0.00952 -0.01632 0.00300
F12 -0.00599 0.00071 -0.00244
F13 0.00712 -0.00258 0.01930
F14 0.00305 -0.00752 -0.00784
F15 -0.00048 0.00581 -0.00777
F16 -0.06259 0.00219 0.04824
F17 -0.00682 -0.00763 0.02788
F18 -0.00665 0.01926 0.03064
F19 0.00066 -0.00014 -0.00911
F20 0.04588 -0.00170 0.09070
F21 0.00239 -0.00573 -0.00124
F22 0.00440 0.00840 -0.00163
F23 0.00299 -0.00106 -0.00056
F24 -0.01065 -0.00281 -0.00962
F25 0.00061 0.00019 -0.00569
F26 -0.00616 0.00045 -0.01713
F27 0.00336 -0.00313 -0.00539
F28 0.00221 0.00133 -0.00714
F29 0.00359 0.00337 -0.01166
F30 -0.00969 -0.00191 -0.01285
F31 -0.00613 0.00055 -0.00792
F32 0.00140 -0.00038 -0.00472
F33 0.00738 -0.00658 -0.00813
Mg1 -0.00424 0.00178 -0.01646
Mg2 0.00126 -0.00019 0.01596
Mg3 0.00052 0.00096 0.01824
In1 -0.01593 -0.03880 -0.36568
In2 0.01229 -0.00112 0.03843
In3 -0.00496 0.00240 0.04191

In1 moved by -0.00139 -0.00008 -0.01493
Sm1 0.00891 -0.01085 -0.01360
Sm2 0.00532 0.00286 0.05584
Sm3 -0.00183 0.00429 -0.01980
Sc1 0.00258 0.00656 -0.03216
Sc2 0.00351 0.00059 -0.03833
Sc3 0.00051 0.00031 -0.03468
F1 -0.00645 0.00575 -0.00202
F2 0.00205 0.00304 0.00813
F3 0.00399 0.00237 -0.04049
F4 0.02695 -0.00985 -0.03165
F5 -0.00769 0.00314 0.00454
F6 -0.00101 0.00259 0.00389
F7 -0.00560 -0.00003 0.01203
F8 -0.05586 -0.02303 -0.09766
F9 0.00994 -0.00078 0.01995
F10 0.00326 -0.00527 0.00209
F11 -0.00672 -0.00513 0.00301
F12 -0.00472 -0.00032 -0.00369
F13 -0.01087 0.00165 -0.01848
F14 0.00100 0.00027 0.00802
F15 -0.00264 -0.00156 0.00786
F16 0.05956 -0.00268 -0.05684
F17 0.00672 0.00400 -0.02725
F18 0.00380 -0.00609 -0.02696
F19 0.00243 -0.00008 0.00748
F20 -0.05323 0.00189 -0.09443
F21 0.00198 0.00779 0.00029
F22 0.00489 -0.00636 -0.00083
F23 0.00853 -0.00110 0.01383
F24 -0.00230 -0.00285 0.00768
F25 -0.00252 -0.00012 0.00630
F26 -0.01155 0.00406 -0.00022
F27 -0.00076 -0.00392 0.00820
F28 -0.00190 0.00227 0.00633
F29 -0.00568 0.00347 0.00603
F30 0.00307 -0.00173 0.01033
F31 0.00300 0.00049 0.00961
F32 -0.00176 0.00008 0.00716
F33 0.00417 -0.00537 0.00410
Mg1 0.00215 -0.00140 0.01990
Mg2 0.00167 -0.00053 -0.01234
Mg3 0.00069 0.00059 -0.01655
In1 0.02620 0.02992 0.35827
In2 -0.01030 -0.00136 -0.02291
In3 -0.00349 0.00246 0.00006

In2 moved by 0.01500 -0.00002 0.00000
Sm1 0.00953 -0.01066 0.00469
Sm2 0.00234 0.00063 0.00558
Sm3 0.00044 0.00662 0.01440
Sc1 0.00293 0.00643 -0.00333
Sc2 -0.01635 0.00158 -0.01541
Sc3 -0.00206 0.00045 -0.00683
F1 -0.00529 0.00394 -0.00146
F2 -0.00106 0.00310 0.00050
F3 -0.00097 -0.00172 -0.00593
F4 0.00209 -0.00138 -0.00253
F5 -0.00536 0.00449 -0.00257
F6 0.00054 0.00307 -0.00233
F7 0.00088 -0.00012 0.00061
F8 -0.00066 -0.00217 -0.00485
F9 0.00296 -0.00113 0.00572
F10 0.00404 0.00316 0.00150
F11 -0.00787 -0.01092 0.00252
F12 -0.01022 0.00034 -0.00483
F13 0.00002 -0.00079 0.00263
F14 0.02709 -0.01535 -0.01654
F15 0.02191 0.01297 -0.01733
F16 0.01666 0.00122 -0.04446
F17 -0.00402 -0.00244 0.00054
F18 -0.00627 0.00860 0.00146
F19 0.09655 -0.00367 0.06923
F20 0.07029 0.00264 0.04846
F21 0.02004 0.00721 -0.00530
F22 0.02100 -0.00476 -0.00604
F23 0.00546 -0.00107 0.00670
F24 -0.00298 -0.00299 -0.00047
F25 -0.00050 -0.00004 0.00008
F26 -0.00875 0.00227 -0.00881
F27 -0.00010 -0.00605 -0.00191
F28 -0.00123 0.00417 -0.00384
F29 -0.00467 0.00372 0.00033
F30 -0.00338 -0.00183 -0.00162
F31 0.00196 0.00049 0.00462
F32 0.00030 -0.00009 0.00103
F33 0.00579 -0.00595 -0.00212
Mg1 0.00606 0.00074 -0.00409
Mg2 0.00138 -0.00036 0.00194
Mg3 0.03460 0.00127 -0.00806
In1 0.03870 -0.00496 0.00515
In2 -0.30915 -0.00292 -0.02780
In3 -0.00268 0.00227 0.02079

In2 moved by -0.01500 0.00002 0.00000
Sm1 0.00955 -0.01073 0.00395
Sm2 0.00410 -0.00064 0.00413
Sm3 0.00358 0.00723 0.01308
Sc1 0.00269 0.00640 -0.00430
Sc2 0.02308 -0.00041 -0.03128
Sc3 0.00517 0.00024 -0.01208
F1 -0.00502 0.00385 -0.00124
F2 -0.00094 0.00309 0.00080
F3 -0.00110 -0.00288 -0.00345
F4 -0.00158 0.00255 0.00494
F5 -0.00553 0.00443 -0.00223
F6 0.00048 0.00313 -0.00212
F7 0.00046 -0.00011 0.00091
F8 -0.00067 -0.00317 -0.00989
F9 0.00318 -0.00109 0.00609
F10 0.00357 0.00321 0.00132
F11 -0.00835 -0.01051 0.00339
F12 -0.00041 0.00004 -0.00120
F13 -0.00380 -0.00015 -0.00174
F14 -0.02202 0.00675 0.01534
F15 -0.02412 -0.00749 0.01607
F16 -0.02251 -0.00168 0.03863
F17 0.00394 -0.00084 -0.00012
F18 0.00342 0.00442 0.00188
F19 -0.10086 0.00373 -0.07771
F20 -0.06614 -0.00242 -0.03943
F21 -0.01553 -0.00521 0.00437
F22 -0.01156 0.00670 0.00357
F23 0.00606 -0.00109 0.00657
F24 -0.00999 -0.00266 -0.00149
F25 -0.00141 0.00011 0.00053
F26 -0.00895 0.00226 -0.00854
F27 0.00269 -0.00100 0.00474
F28 0.00154 -0.00058 0.00304
F29 0.00261 0.00312 -0.00598
F30 -0.00324 -0.00181 -0.00090
F31 -0.00508 0.00055 -0.00294
F32 -0.00067 -0.00021 0.00141
F33 0.00576 -0.00599 -0.00192
Mg1 -0.00792 -0.00038 0.00722
Mg2 0.00155 -0.00035 0.00169
Mg3 -0.03342 0.00029 0.00936
In1 -0.02766 -0.00360 -0.01134
In2 0.31078 0.00033 0.04572
In3 -0.00577 0.00259 0.02118

In2 moved by 0.00020 0.01500 -0.00001
Sm1 0.00954 -0.01059 0.00429
Sm2 0.00282 0.00389 0.00466
Sm3 0.00193 0.00629 0.01398
Sc1 0.00280 0.00634 -0.00378
Sc2 0.00379 0.09257 -0.02443
Sc3 0.00162 -0.00218 -0.00931
F1 -0.00510 0.00373 -0.00134
F2 -0.00100 0.00305 0.00066
F3 -0.00120 -0.00190 -0.00421
F4 0.00014 0.00110 0.00014
F5 -0.00542 0.00450 -0.00243
F6 0.00053 0.00309 -0.00225
F7 0.00068 -0.00008 0.00072
F8 -0.00065 -0.00224 -0.00721
F9 0.00305 -0.00107 0.00590
F10 0.00388 0.00313 0.00156
F11 -0.00812 -0.01088 0.00294
F12 -0.00534 -0.01203 -0.00261
F13 -0.00162 -0.00722 0.00173
F14 -0.01147 0.02028 0.01199
F15 0.01286 0.02690 -0.01488
F16 -0.00172 0.00769 -0.00761
F17 0.00126 -0.00182 -0.00260
F18 -0.00237 0.00662 0.00430
F19 0.00006 0.01014 -0.00188
F20 0.00212 0.00831 0.00359
F21 0.01452 0.02421 -0.00631
F22 -0.00604 0.03451 0.00885
F23 0.00575 -0.00140 0.00663
F24 -0.00639 -0.01034 -0.00092
F25 -0.00087 -0.00017 0.00001
F26 -0.00884 0.00227 -0.00868
F27 0.00205 -0.00298 -0.00025
F28 -0.00063 0.00232 0.00117
F29 -0.00114 -0.00195 -0.00287
F30 -0.00333 -0.00163 -0.00129
F31 -0.00162 0.00433 0.00057
F32 -0.00026 -0.00028 0.00155
F33 0.00576 -0.00597 -0.00199
Mg1 -0.00133 0.03374 0.00086
Mg2 0.00147 -0.00006 0.00179
Mg3 0.00063 -0.02049 0.00112
In1 0.00689 -0.01139 -0.00326
In2 -0.00540 -0.20874 0.01018
In3 -0.00432 0.00643 0.02093

In2 moved by -0.00020 -0.01500 0.00001
Sm1 0.00954 -0.01080 0.00435
Sm2 0.00371 -0.00393 0.00516
Sm3 0.00208 0.00756 0.01345
Sc1 0.00282 0.00649 -0.00386
Sc2 0.00374 -0.09140 -0.02296
Sc3 0.00148 0.00288 -0.00955
F1 -0.00523 0.00406 -0.00138
F2 -0.00100 0.00314 0.00065
F3 -0.00087 -0.00273 -0.00516
F4 0.00035 0.00013 0.00233
F5 -0.00546 0.00441 -0.00237
F6 0.00050 0.00311 -0.00220
F7 0.00065 -0.00016 0.00079
F8 -0.00067 -0.00310 -0.00750
F9 0.00310 -0.00114 0.00592
F10 0.00373 0.00323 0.00125
F11 -0.00810 -0.01054 0.00298
F12 -0.00536 0.01242 -0.00344
F13 -0.00222 0.00628 -0.00105
F14 0.01677 -0.02883 -0.01309
F15 -0.01474 -0.02138 0.01360
F16 -0.00351 -0.00801 -0.00110
F17 -0.00129 -0.00137 0.00300
F18 -0.00044 0.00628 -0.00096
F19 0.00394 -0.01044 0.00088
F20 -0.00438 -0.00837 -0.00014
F21 -0.01158 -0.02824 0.00596
F22 0.01420 -0.02611 -0.01033
F23 0.00577 -0.00076 0.00666
F24 -0.00651 0.00469 -0.00085
F25 -0.00105 0.00022 0.00061
F26 -0.00885 0.00226 -0.00867
F27 0.00055 -0.00412 0.00303
F28 0.00094 0.00133 -0.00201
F29 -0.00099 0.00879 -0.00269
F30 -0.00329 -0.00201 -0.00123
F31 -0.00152 -0.00330 0.00109
F32 -0.00010 0.00000 0.00090
F33 0.00579 -0.00596 -0.00204
Mg1 -0.00095 -0.03335 0.00265
Mg2 0.00146 -0.00065 0.00182
Mg3 0.00067 0.02205 0.00076
In1 0.00398 0.00281 -0.00354
In2 0.00652 0.20610 0.00741
In3 -0.00418 -0.00158 0.02092

In2 moved by 0.00139 0.00008 0.01493
Sm1 0.01010 -0.01001 0.02737
Sm2 0.00286 0.00057 0.02027
Sm3 0.00326 0.00651 0.03999
Sc1 0.00179 0.00628 0.02187
Sc2 0.00775 0.00038 -0.07142
Sc3 0.00577 0.00039 0.02027
F1 -0.00927 0.00362 -0.01007
F2 -0.00462 0.00321 -0.00750
F3 0.00104 -0.00125 -0.01136
F4 0.00105 -0.00177 -0.00744
F5 -0.00299 0.00432 -0.00947
F6 0.00221 0.00253 -0.00832
F7 0.00686 -0.00020 -0.01062
F8 -0.00505 -0.00327 -0.01867
F9 -0.00250 -0.00113 -0.00423
F10 0.00561 0.00377 -0.00491
F11 -0.00575 -0.01139 -0.00430
F12 0.00418 -0.00019 0.01571
F13 -0.00255 0.00108 0.00214
F14 -0.01626 0.00198 0.03312
F15 -0.01964 -0.00302 0.03455
F16 -0.04651 -0.00353 0.10168
F17 0.00130 -0.01047 0.00003
F18 0.00014 0.01666 0.00162
F19 0.08840 -0.00295 0.07542
F20 0.06864 0.00181 0.06372
F21 -0.00470 -0.00008 0.02529
F22 -0.00243 0.00425 0.02582
F23 0.00338 -0.00110 0.00066
F24 -0.00542 -0.00240 0.00197
F25 0.00033 -0.00121 -0.00522
F26 -0.00580 0.00245 -0.01618
F27 0.00266 -0.00633 -0.00591
F28 0.00166 0.00441 -0.00769
F29 -0.00166 0.00361 -0.00132
F30 -0.00973 -0.00192 -0.01285
F31 -0.00595 0.00037 -0.01243
F32 0.00114 0.00112 -0.00426
F33 0.00743 -0.00555 -0.00816
Mg1 -0.00274 -0.00035 -0.02210
Mg2 0.00122 -0.00017 0.01544
Mg3 -0.00560 0.00156 0.02071
In1 -0.00280 -0.00384 0.02925
In2 -0.06261 -0.00102 -0.34608
In3 -0.00420 0.00225 0.03364

In2 moved by -0.00139 -0.00008 -0.01493
Sm1 0.00897 -0.01138 -0.01872
Sm2 0.00363 -0.00057 -0.01061
Sm3 0.00076 0.00733 -0.01247
Sc1 0.00384 0.00655 -0.02950
Sc2 -0.00079 0.00080 0.02505
Sc3 -0.00276 0.00030 -0.03926
F1 -0.00104 0.00417 0.00737
F2 0.00262 0.00299 0.00880
F3 -0.00312 -0.00334 0.00198
F4 -0.00059 0.00293 0.00984
F5 -0.00789 0.00460 0.00467
F6 -0.00119 0.00367 0.00387
F7 -0.00553 -0.00004 0.01215
F8 0.00374 -0.00208 0.00394
F9 0.00864 -0.00109 0.01604
F10 0.00200 0.00260 0.00773
F11 -0.01047 -0.01005 0.01021
F12 -0.01485 0.00058 -0.02172
F13 -0.00122 -0.00200 -0.00122
F14 0.02143 -0.01030 -0.03360
F15 0.01775 0.00844 -0.03530
F16 0.03610 0.00284 -0.10211
F17 -0.00136 0.00715 0.00047
F18 -0.00298 -0.00361 0.00180
F19 -0.09113 0.00293 -0.07976
F20 -0.06565 -0.00167 -0.05751
F21 0.00914 0.00243 -0.02625
F22 0.01174 -0.00242 -0.02834
F23 0.00813 -0.00106 0.01259
F24 -0.00759 -0.00326 -0.00402
F25 -0.00224 0.00130 0.00583
F26 -0.01189 0.00207 -0.00117
F27 -0.00003 -0.00069 0.00870
F28 -0.00133 -0.00084 0.00687
F29 -0.00036 0.00323 -0.00445
F30 0.00312 -0.00172 0.01033
F31 0.00279 0.00068 0.01423
F32 -0.00149 -0.00144 0.00668
F33 0.00412 -0.00639 0.00411
Mg1 0.00075 0.00072 0.02498
Mg2 0.00172 -0.00054 -0.01180
Mg3 0.00699 -0.00001 -0.01887
In1 0.01367 -0.00474 -0.03574
In2 0.06813 -0.00168 0.35577
In3 -0.00428 0.00261 0.00845

In3 moved by 0.01500 -0.00002 0.00000
Sm1 0.00692 -0.01062 0.00562
Sm2 0.00334 0.00001 0.00411
Sm3 0.00197 0.00690 0.01283
Sc1 0.00532 0.00625 -0.00537
Sc2 0.04872 0.00050 -0.02442
Sc3 -0.01455 0.00083 -0.00110
F1 -0.00497 0.00393 -0.00104
F2 0.00204 0.00305 0.00513
F3 -0.00111 -0.00227 -0.00447
F4 0.00016 0.00060 0.00145
F5 -0.00511 0.00460 -0.00216
F6 -0.00148 0.00546 -0.00486
F7 -0.00387 0.00007 0.00512
F8 -0.00052 -0.00268 -0.00712
F9 0.00305 -0.00106 0.00628
F10 0.00378 0.00323 0.00159
F11 -0.00813 -0.01074 0.00323
F12 -0.00696 0.00025 -0.00157
F13 -0.00187 -0.00047 0.00051
F14 -0.00151 -0.00165 0.00150
F15 -0.00550 0.00066 0.00114
F16 -0.00279 -0.00022 -0.00384
F17 -0.00002 -0.00169 0.00050
F18 -0.00140 0.00656 0.00197
F19 0.00283 -0.00013 -0.00018
F20 -0.00066 0.00002 0.00245
F21 0.00096 0.00066 -0.00163
F22 0.00352 0.00122 -0.00205
F23 0.09434 -0.00554 0.08876
F24 0.04160 -0.00318 0.05726
F25 0.02308 0.00954 -0.01487
F26 -0.00863 0.00205 -0.00846
F27 0.01672 -0.00758 -0.00391
F28 0.01655 0.00683 -0.00600
F29 0.04145 0.00287 -0.04133
F30 0.00080 -0.00190 -0.00043
F31 -0.00790 0.00087 -0.00273
F32 0.02580 -0.01065 -0.01379
F33 0.00368 -0.00882 -0.00461
Mg1 -0.00196 0.00015 0.00151
Mg2 0.03543 0.00001 -0.00816
Mg3 0.00344 0.00110 -0.00160
In1 0.00533 -0.00430 -0.00398
In2 0.00255 -0.00133 0.00765
In3 -0.31448 0.00656 -0.03887

In3 moved by -0.01500 0.00002 0.00000
Sm1 0.01217 -0.01076 0.00302
Sm2 0.00312 -0.00003 0.00558
Sm3 0.00206 0.00694 0.01465
Sc1 0.00032 0.00657 -0.00225
Sc2 -0.04173 0.00067 -0.02213
Sc3 0.01728 -0.00013 -0.01770
F1 -0.00534 0.00386 -0.00166
F2 -0.00403 0.00314 -0.00382
F3 -0.00095 -0.00233 -0.00491
F4 0.00034 0.00057 0.00098
F5 -0.00577 0.00431 -0.00265
F6 0.00250 0.00074 0.00041
F7 0.00523 -0.00031 -0.00364
F8 -0.00081 -0.00267 -0.00764
F9 0.00309 -0.00116 0.00552
F10 0.00383 0.00313 0.00123
F11 -0.00810 -0.01068 0.00269
F12 -0.00369 0.00014 -0.00448
F13 -0.00192 -0.00047 0.00033
F14 0.00553 -0.00562 -0.00134
F15 0.00236 0.00360 -0.00108
F16 -0.00279 -0.00018 -0.00410
F17 -0.00004 -0.00162 -0.00004
F18 -0.00143 0.00648 0.00142
F19 0.00033 -0.00009 -0.00144
F20 -0.00099 -0.00001 0.00139
F21 0.00341 0.00141 0.00073
F22 0.00576 0.00082 -0.00036
F23 -0.08842 0.00371 -0.08229
F24 -0.05195 -0.00248 -0.05450
F25 -0.02372 -0.00812 0.01403
F26 -0.00907 0.00248 -0.00889
F27 -0.01399 0.00026 0.00665
F28 -0.01608 -0.00305 0.00514
F29 -0.04685 0.00401 0.04020
F30 -0.00743 -0.00174 -0.00212
F31 0.00481 0.00016 0.00443
F32 -0.02476 0.00885 0.01477
F33 0.00787 -0.00312 0.00058
Mg1 -0.00009 0.00022 0.00165
Mg2 -0.03248 -0.00072 0.01138
Mg3 -0.00204 0.00044 0.00328
In1 0.00552 -0.00427 -0.00252
In2 -0.00054 -0.00114 0.00786
In3 0.30947 -0.00184 0.08165

In3 moved by 0.00020 0.01500 -0.00001
Sm1 0.00967 -0.01268 0.00439
Sm2 0.00325 -0.00010 0.00483
Sm3 0.00199 0.00730 0.01360
Sc1 0.00275 0.01121 -0.00399
Sc2 0.00386 -0.00596 -0.02348
Sc3 0.00249 0.09233 -0.01013
F1 -0.00517 0.00396 -0.00141
F2 -0.00106 0.00676 0.00002
F3 -0.00103 -0.00231 -0.00467
F4 0.00024 0.00057 0.00125
F5 -0.00549 0.00429 -0.00190
F6 -0.00019 0.00337 -0.00068
F7 0.00059 -0.00515 0.00073
F8 -0.00065 -0.00270 -0.00736
F9 0.00309 -0.00146 0.00595
F10 0.00380 0.00325 0.00145
F11 -0.00814 -0.01068 0.00294
F12 -0.00531 0.00104 -0.00296
F13 -0.00190 -0.00037 0.00040
F14 0.00353 -0.00420 -0.00234
F15 -0.00303 0.00159 0.00255
F16 -0.00280 -0.00034 -0.00393
F17 -0.00006 -0.00164 0.00029
F18 -0.00139 0.00652 0.00165
F19 0.00167 -0.00599 -0.00051
F20 -0.00082 -0.00030 0.00195
F21 0.00228 0.00137 -0.00106
F22 0.00447 0.00141 -0.00060
F23 0.00287 0.00801 0.00380
F24 -0.00613 0.00429 -0.00066
F25 0.01315 0.02312 -0.01131
F26 -0.00876 0.00197 -0.00901
F27 -0.00769 0.03008 0.01303
F28 0.01117 0.02947 -0.00912
F29 -0.00081 0.01213 -0.00309
F30 -0.00332 -0.01064 -0.00121
F31 -0.00156 -0.01145 0.00102
F32 -0.01371 0.02225 0.01075
F33 0.00644 -0.00564 -0.00358
Mg1 -0.00104 -0.00048 0.00161
Mg2 0.00138 -0.02084 0.00218
Mg3 0.00040 0.03482 0.00064
In1 0.00543 -0.00417 -0.00332
In2 0.00092 0.00277 0.00760
In3 -0.00540 -0.20679 0.02369

In3 moved by -0.00020 -0.01500 0.00001
Sm1 0.00941 -0.00870 0.00429
Sm2 0.00321 0.00008 0.00485
Sm3 0.00203 0.00655 0.01385
Sc1 0.00281 0.00161 -0.00380
Sc2 0.00313 0.00714 -0.02365
Sc3 0.00112 -0.09165 -0.00934
F1 -0.00514 0.00383 -0.00130
F2 -0.00094 -0.00058 0.00125
F3 -0.00104 -0.00229 -0.00470
F4 0.00026 0.00061 0.00118
F5 -0.00540 0.00465 -0.00288
F6 0.00122 0.00289 -0.00380
F7 0.00071 0.00492 0.00084
F8 -0.00068 -0.00265 -0.00739
F9 0.00306 -0.00076 0.00589
F10 0.00381 0.00312 0.00137
F11 -0.00808 -0.01075 0.00298
F12 -0.00532 -0.00065 -0.00302
F13 -0.00189 -0.00057 0.00045
F14 0.00052 -0.00295 0.00248
F15 -0.00008 0.00256 -0.00250
F16 -0.00279 -0.00005 -0.00402
F17 0.00000 -0.00167 0.00017
F18 -0.00143 0.00652 0.00174
F19 0.00141 0.00577 -0.00129
F20 -0.00082 0.00032 0.00188
F21 0.00208 0.00076 0.00019
F22 0.00479 0.00058 -0.00179
F23 0.00950 -0.01029 0.01029
F24 -0.00738 -0.00995 -0.00191
F25 -0.01379 -0.02187 0.01076
F26 -0.00893 0.00254 -0.00833
F27 0.00959 -0.03072 -0.00902
F28 -0.01193 -0.03233 0.00936
F29 -0.00073 -0.00530 -0.00307
F30 -0.00323 0.00700 -0.00112
F31 -0.00156 0.01249 0.00066
F32 0.01467 -0.02379 -0.00942
F33 0.00511 -0.00636 -0.00048
Mg1 -0.00101 0.00085 0.00152
Mg2 0.00163 0.02014 0.00158
Mg3 0.00059 -0.03326 0.00145
In1 0.00542 -0.00440 -0.00320
In2 0.00119 -0.00524 0.00799
In3 -0.00510 0.21190 0.01902

In3 moved by 0.00139 0.00008 0.01493
Sm1 0.01249 -0.00991 0.03382
Sm2 0.00401 -0.00060 0.02986
Sm3 0.00217 0.00708 0.03649
Sc1 0.00273 0.00610 0.00904
Sc2 0.01210 0.00062 0.01814
Sc3 0.00626 0.00016 -0.06080
F1 -0.01056 0.00370 -0.01224
F2 -0.00388 0.00284 -0.01300
F3 0.00124 -0.00294 -0.01142
F4 0.00231 0.00060 -0.00577
F5 -0.00349 0.00590 -0.00863
F6 0.00183 0.00635 -0.00966
F7 -0.00036 0.00016 0.00320
F8 -0.00463 -0.00260 -0.01558
F9 -0.00120 -0.00107 -0.00181
F10 0.00587 0.00313 -0.00569
F11 -0.00546 -0.01102 -0.00501
F12 -0.01132 0.00035 -0.01441
F13 -0.00596 -0.00025 -0.00867
F14 0.00205 -0.01163 -0.00008
F15 -0.00168 0.01058 -0.00009
F16 0.00047 -0.00026 -0.01188
F17 0.00193 -0.00151 -0.00671
F18 0.00035 0.00634 -0.00517
F19 0.00220 0.00029 0.00102
F20 -0.00430 0.00003 -0.00587
F21 0.00374 -0.00356 -0.00809
F22 0.00625 0.00518 -0.00867
F23 0.10070 -0.00574 0.10491
F24 0.07020 -0.00319 0.09843
F25 -0.01748 -0.00174 0.03197
F26 -0.00640 0.00102 -0.01516
F27 -0.00604 0.00242 0.02869
F28 -0.00733 -0.00324 0.02603
F29 -0.05509 0.00398 0.06248
F30 -0.00153 -0.00149 0.00289
F31 0.00783 0.00026 0.01910
F32 -0.01687 0.00215 0.03159
F33 0.00686 -0.00988 -0.00944
Mg1 -0.00055 0.00054 0.01861
Mg2 -0.00058 0.00077 0.02072
Mg3 -0.00197 0.00098 -0.01984
In1 0.00428 -0.00394 0.01771
In2 0.00098 -0.00121 0.02032
In3 -0.09216 0.00423 -0.35132

In3 moved by -0.00139 -0.00008 -0.01493
Sm1 0.00653 -0.01147 -0.02526
Sm2 0.00246 0.00058 -0.02016
Sm3 0.00186 0.00677 -0.00899
Sc1 0.00284 0.00673 -0.01652
Sc2 -0.00496 0.00056 -0.06491
Sc3 -0.00327 0.00054 0.04228
F1 0.00026 0.00409 0.00955
F2 0.00182 0.00336 0.01442
F3 -0.00331 -0.00166 0.00204
F4 -0.00181 0.00057 0.00820
F5 -0.00738 0.00299 0.00381
F6 -0.00078 -0.00019 0.00519
F7 0.00179 -0.00039 -0.00185
F8 0.00329 -0.00275 0.00082
F9 0.00733 -0.00115 0.01359
F10 0.00173 0.00323 0.00851
F11 -0.01076 -0.01040 0.01093
F12 0.00070 0.00004 0.00836
F13 0.00216 -0.00069 0.00951
F14 0.00195 0.00435 0.00032
F15 -0.00148 -0.00630 0.00023
F16 -0.00605 -0.00014 0.00394
F17 -0.00199 -0.00179 0.00716
F18 -0.00317 0.00668 0.00855
F19 0.00096 -0.00051 -0.00260
F20 0.00266 -0.00001 0.00972
F21 0.00060 0.00560 0.00718
F22 0.00300 -0.00312 0.00625
F23 -0.09649 0.00394 -0.09638
F24 -0.07636 -0.00248 -0.09387
F25 0.01662 0.00269 -0.03193
F26 -0.01128 0.00352 -0.00221
F27 0.00865 -0.00959 -0.02602
F28 0.00766 0.00705 -0.02697
F29 0.04903 0.00290 -0.06528
F30 -0.00517 -0.00216 -0.00555
F31 -0.01095 0.00077 -0.01736
F32 0.01747 -0.00325 -0.02958
F33 0.00472 -0.00202 0.00538
Mg1 -0.00149 -0.00016 -0.01542
Mg2 0.00363 -0.00148 -0.01697
Mg3 0.00323 0.00057 0.02128
In1 0.00657 -0.00463 -0.02421
In2 0.00109 -0.00126 -0.00489
In3 0.08604 0.00005 0.38974
```

### The modes' shifts

Each relaxed mode's eigenvector was applied to the two cells' dynamical matrices, which gives its frequency in each to first order and keeps the modes paired. The bulk modulus from the two cells is 1.4425/0.02400 = 60.1 GPa. For the highest mode the slope is (657.50 − 646.04)/1.4425 = 7.95 cm⁻¹ per GPa, and its Grüneisen parameter, the modulus times the slope over the frequency, is 60.1 × 7.95/653.3 = 0.73. An error bar is half the difference between the slopes from squeezing and from stretching, so it holds both the noise and the curvature.

| cm⁻¹ | Symmetry | Squeezed | Stretched | Slope (cm⁻¹ per GPa) | Grüneisen parameter | Kinetic energy and motion |
| --- | --- | --- | --- | --- | --- | --- |
| 37.36 | A | 41.18 | 45.40 | -2.93 ± 8.04 | -4.71 | F 90% |
| 49.39 | A | 58.39 | 52.68 | 3.96 ± 8.88 | 4.82 | F 87% |
| 50.89 | A | 54.80 | 50.33 | 3.10 ± 2.59 | 3.66 | F 55%, Sm 24% |
| 54.02 | A | 55.91 | 54.75 | 0.80 ± 1.89 | 0.89 | F 61%, In 16% |
| 57.42 | A | 58.81 | 58.30 | 0.35 ± 1.62 | 0.37 | F 49%, Sm 27% |
| 62.87 | A | 65.78 | 63.19 | 1.79 ± 2.40 | 1.71 | F 61%, Sm 17%, In 15% |
| 72.40 | A | 73.13 | 73.89 | -0.53 ± 1.52 | -0.44 | F 74%, Sm 23% |
| 77.35 | A | 76.41 | 80.14 | -2.59 ± 1.10 | -2.01 | F 81% |
| 80.99 | A | 83.38 | 80.69 | 1.87 ± 1.60 | 1.39 | F 80% |
| 82.47 | A | 83.29 | 83.19 | 0.07 ± 1.08 | 0.05 | F 67%, Sm 17% |
| 85.74 | A | 85.90 | 86.71 | -0.56 ± 0.74 | -0.39 | F 68%, Sm 16% |
| 87.82 | A | 87.62 | 88.85 | -0.85 ± 0.52 | -0.58 | F 63%, Sm 19% |
| 89.07 | A | 90.16 | 89.18 | 0.68 ± 0.90 | 0.46 | F 51%, In 24%, Sm 17% |
| 92.44 | A | 93.61 | 92.90 | 0.49 ± 1.17 | 0.32 | F 63%, In 19% |
| 98.24 | A | 98.32 | 99.84 | -1.06 ± 1.09 | -0.65 | F 69%, Sm 17% |
| 103.42 | A | 104.95 | 103.24 | 1.19 ± 1.03 | 0.69 | F 80% |
| 104.44 | A | 103.95 | 106.02 | -1.43 ± 0.65 | -0.82 | F 82% |
| 108.17 | A | 111.48 | 106.07 | 3.75 ± 1.14 | 2.09 | F 64%, Sm 19% |
| 112.53 | A | 112.48 | 113.54 | -0.74 ± 0.61 | -0.39 | F 77% |
| 114.94 | A | 116.31 | 114.41 | 1.31 ± 0.69 | 0.69 | F 62%, Sm 20% |
| 116.25 | A | 116.58 | 116.94 | -0.25 ± 0.70 | -0.13 | F 70% |
| 119.76 | A | 120.13 | 120.51 | -0.26 ± 0.76 | -0.13 | F 71% |
| 120.56 | A | 124.64 | 118.51 | 4.25 ± 1.75 | 2.12 | F 79% |
| 123.14 | A | 125.68 | 121.84 | 2.66 ± 1.08 | 1.30 | F 71% |
| 128.23 | A | 129.53 | 128.04 | 1.04 ± 0.85 | 0.49 | F 67%, Sm 22% |
| 129.17 | A | 131.01 | 127.89 | 2.16 ± 0.56 | 1.01 | F 62%, Sm 20% |
| 132.36 | A | 134.00 | 131.54 | 1.71 ± 0.71 | 0.77 | F 70% |
| 133.25 | A | 133.68 | 133.78 | -0.07 ± 0.67 | -0.03 | F 91% |
| 136.57 | A | 139.27 | 134.73 | 3.14 ± 0.84 | 1.38 | F 69%, Sm 21% |
| 139.53 | A | 142.00 | 138.00 | 2.78 ± 0.88 | 1.20 | F 80% |
| 144.74 | A | 146.09 | 143.98 | 1.46 ± 0.53 | 0.61 | F 66%, Sm 18% |
| 145.56 | A | 147.09 | 144.77 | 1.61 ± 0.64 | 0.66 | F 82% |
| 146.69 | A | 148.76 | 145.38 | 2.35 ± 0.72 | 0.96 | F 68%, In 19% |
| 152.41 | A | 154.93 | 150.62 | 2.99 ± 0.75 | 1.18 | F 68%, Sm 17% |
| 153.55 | A | 155.60 | 152.05 | 2.46 ± 0.58 | 0.96 | F 80% |
| 155.91 | A | 158.64 | 153.85 | 3.32 ± 0.73 | 1.28 | F 74% |
| 157.30 | A | 159.31 | 155.98 | 2.31 ± 0.66 | 0.88 | F 72%, In 17% |
| 161.47 | A | 163.81 | 161.03 | 1.92 ± 1.48 | 0.72 | F 68%, In 25% |
| 170.14 | A | 172.36 | 168.52 | 2.66 ± 0.63 | 0.94 | F 68% |
| 171.45 | A | 174.27 | 169.33 | 3.42 ± 0.76 | 1.20 | F 70%, In 17% |
| 174.76 | A | 177.96 | 172.12 | 4.05 ± 0.71 | 1.39 | F 76%, In 15% |
| 176.61 | A | 179.10 | 174.66 | 3.08 ± 0.63 | 1.05 | F 60%, Sm 32% |
| 178.76 | A | 181.40 | 176.68 | 3.27 ± 0.65 | 1.10 | F 67% |
| 185.62 | A | 187.48 | 184.33 | 2.18 ± 0.57 | 0.71 | F 74% |
| 190.35 | A | 194.16 | 187.22 | 4.81 ± 0.85 | 1.52 | F 73% |
| 190.67 | A | 192.91 | 189.52 | 2.35 ± 0.94 | 0.74 | F 79% |
| 193.41 | A | 197.30 | 190.21 | 4.91 ± 0.86 | 1.53 | F 73% |
| 199.51 | A | 202.42 | 197.08 | 3.70 ± 0.63 | 1.11 | F 82% |
| 202.93 | A | 205.92 | 200.27 | 3.92 ± 0.53 | 1.16 | F 82% |
| 204.98 | A | 206.12 | 204.05 | 1.44 ± 0.26 | 0.42 | F 50%, Mg 26% |
| 207.36 | A | 209.71 | 205.64 | 2.82 ± 0.67 | 0.82 | F 84% |
| 211.32 | A | 212.94 | 210.12 | 1.95 ± 0.45 | 0.55 | F 74% |
| 213.08 | A | 216.39 | 210.24 | 4.26 ± 0.66 | 1.20 | F 81% |
| 215.43 | A | 217.65 | 213.56 | 2.84 ± 0.47 | 0.79 | F 55%, Mg 23% |
| 218.25 | A | 219.13 | 217.78 | 0.93 ± 0.37 | 0.26 | F 86% |
| 222.55 | A | 225.50 | 219.95 | 3.85 ± 0.55 | 1.04 | F 67% |
| 223.96 | A | 226.57 | 221.82 | 3.30 ± 0.59 | 0.89 | F 86% |
| 223.99 | A | 225.78 | 222.48 | 2.29 ± 0.37 | 0.61 | F 78% |
| 226.69 | A | 229.14 | 225.00 | 2.88 ± 0.75 | 0.76 | F 81% |
| 229.84 | A | 232.39 | 227.79 | 3.19 ± 0.59 | 0.83 | F 87% |
| 234.51 | A | 238.60 | 230.50 | 5.61 ± 0.49 | 1.44 | F 68% |
| 239.78 | A | 242.45 | 237.25 | 3.61 ± 0.39 | 0.90 | F 79% |
| 247.29 | A | 250.25 | 244.56 | 3.95 ± 0.47 | 0.96 | F 70%, In 19% |
| 248.48 | A | 251.96 | 245.36 | 4.57 ± 0.61 | 1.11 | F 72% |
| 251.08 | A | 255.97 | 246.74 | 6.40 ± 0.88 | 1.53 | F 75% |
| 255.60 | A | 259.91 | 251.85 | 5.59 ± 0.82 | 1.31 | F 78% |
| 261.50 | A | 266.49 | 256.65 | 6.82 ± 0.64 | 1.57 | F 85% |
| 263.07 | A | 267.31 | 258.86 | 5.86 ± 0.49 | 1.34 | F 71% |
| 265.96 | A | 272.08 | 259.53 | 8.70 ± 0.45 | 1.97 | F 81% |
| 268.13 | A | 274.54 | 261.83 | 8.82 ± 0.75 | 1.98 | F 84% |
| 270.72 | A | 275.04 | 266.42 | 5.98 ± 0.48 | 1.33 | F 64%, Sc 21% |
| 273.93 | A | 278.17 | 269.77 | 5.82 ± 0.52 | 1.28 | F 70%, Sc 16% |
| 279.10 | A | 283.66 | 274.22 | 6.55 ± 0.28 | 1.41 | F 61% |
| 282.20 | A | 287.27 | 276.89 | 7.20 ± 0.39 | 1.53 | F 54%, Sc 17%, Mg 16% |
| 285.26 | A | 290.79 | 279.29 | 7.97 ± 0.32 | 1.68 | F 76% |
| 293.52 | A | 298.23 | 288.45 | 6.78 ± 0.27 | 1.39 | F 67% |
| 297.54 | A | 302.55 | 292.20 | 7.17 ± 0.32 | 1.45 | F 68% |
| 302.21 | A | 305.60 | 298.38 | 5.00 ± 0.08 | 1.00 | F 59%, Sc 23% |
| 304.07 | A | 308.45 | 299.37 | 6.30 ± 0.27 | 1.24 | F 63%, Sc 16% |
| 309.44 | A | 313.78 | 304.61 | 6.36 ± 0.15 | 1.24 | F 72% |
| 320.85 | A | 325.95 | 315.12 | 7.51 ± 0.15 | 1.41 | F 88% |
| 323.85 | A | 327.31 | 320.03 | 5.04 ± 0.15 | 0.94 | F 51%, Mg 21%, Sc 19% |
| 326.30 | A | 328.89 | 323.26 | 3.90 ± 0.02 | 0.72 | F 42%, Mg 31%, Sc 22% |
| 329.38 | A | 334.22 | 324.11 | 7.01 ± 0.25 | 1.28 | F 76% |
| 331.98 | A | 336.22 | 327.08 | 6.34 ± 0.04 | 1.15 | F 81% |
| 332.84 | A | 338.21 | 327.12 | 7.69 ± 0.34 | 1.39 | F 85% |
| 344.17 | A | 349.00 | 338.76 | 7.10 ± 0.14 | 1.24 | F 72% |
| 354.23 | A | 357.54 | 349.94 | 5.27 ± 0.29 | 0.89 | F 82% |
| 356.63 | A | 359.57 | 352.86 | 4.66 ± 0.22 | 0.78 | F 73%, Sc 15%; stretches Sc–F |
| 357.50 | A | 361.05 | 353.19 | 5.45 ± 0.11 | 0.92 | F 84% |
| 362.04 | A | 365.71 | 357.94 | 5.38 ± 0.11 | 0.89 | F 65%, Mg 22% |
| 365.77 | A | 369.02 | 361.86 | 4.97 ± 0.08 | 0.82 | F 45%, Mg 42% |
| 371.27 | A | 375.08 | 366.88 | 5.68 ± 0.04 | 0.92 | F 63%, Mg 24% |
| 373.97 | A | 377.24 | 370.18 | 4.90 ± 0.01 | 0.79 | F 64%, Mg 19% |
| 375.53 | A | 378.77 | 371.76 | 4.86 ± 0.01 | 0.78 | F 64%, Mg 22% |
| 376.89 | A | 380.49 | 372.75 | 5.37 ± 0.05 | 0.86 | F 65%, Mg 23% |
| 378.99 | A | 382.99 | 374.47 | 5.90 ± 0.09 | 0.94 | Mg 43%, F 35%, Sc 17% |
| 384.28 | A | 387.47 | 380.40 | 4.91 ± 0.11 | 0.77 | F 72%, Mg 20% |
| 392.28 | A | 396.85 | 386.99 | 6.83 ± 0.03 | 1.05 | F 58%, Mg 34% |
| 397.44 | A | 401.16 | 392.79 | 5.80 ± 0.21 | 0.88 | F 74% |
| 398.11 | A | 401.47 | 394.37 | 4.92 ± 0.11 | 0.74 | F 49%, Mg 25%, Sc 21% |
| 402.37 | A | 405.96 | 398.07 | 5.46 ± 0.07 | 0.82 | F 48%, Mg 31%, Sc 17% |
| 410.92 | A | 414.28 | 406.81 | 5.18 ± 0.13 | 0.76 | F 50%, Sc 32% |
| 417.91 | A | 420.88 | 413.68 | 5.00 ± 0.49 | 0.72 | F 86% |
| 428.31 | A | 429.72 | 425.62 | 2.84 ± 0.68 | 0.40 | F 84% |
| 433.64 | A | 437.28 | 428.84 | 5.85 ± 0.37 | 0.81 | F 88% |
| 436.45 | A | 441.96 | 429.97 | 8.31 ± 0.04 | 1.14 | F 89% |
| 438.17 | A | 442.59 | 433.29 | 6.45 ± 0.18 | 0.88 | F 97% |
| 446.11 | A | 451.49 | 440.26 | 7.78 ± 0.28 | 1.05 | F 91%; stretches Mg–F |
| 451.96 | A | 457.33 | 445.82 | 7.98 ± 0.08 | 1.06 | F 93% |
| 458.68 | A | 466.23 | 450.86 | 10.65 ± 0.64 | 1.40 | F 88%; stretches Mg–F |
| 467.34 | A | 470.49 | 462.99 | 5.19 ± 0.45 | 0.67 | F 93% |
| 470.15 | A | 474.50 | 464.48 | 6.95 ± 0.40 | 0.89 | F 94% |
| 472.65 | A | 475.27 | 467.38 | 5.47 ± 1.43 | 0.70 | F 91%; stretches Sc–F |
| 478.88 | A | 481.79 | 473.14 | 5.99 ± 1.52 | 0.75 | F 83%; stretches Sc–F |
| 480.38 | A | 484.75 | 474.55 | 7.07 ± 0.47 | 0.88 | F 93% |
| 490.03 | A | 493.80 | 481.11 | 8.80 ± 2.92 | 1.08 | F 88%; stretches Sc–F |
| 494.92 | A | 498.07 | 490.22 | 5.44 ± 0.66 | 0.66 | F 89% |
| 500.36 | A | 505.37 | 493.58 | 8.17 ± 0.61 | 0.98 | F 85%; stretches Mg–F |
| 507.54 | A | 512.37 | 500.50 | 8.23 ± 0.91 | 0.97 | F 89% |
| 512.95 | A | 515.06 | 508.92 | 4.26 ± 1.01 | 0.50 | F 91% |
| 534.55 | A | 537.75 | 528.49 | 6.42 ± 1.50 | 0.72 | F 91% |
| 557.98 | A | 560.76 | 553.54 | 5.01 ± 0.78 | 0.54 | F 90% |
| 561.78 | A | 566.64 | 555.61 | 7.64 ± 0.34 | 0.82 | F 89%; stretches Mg–F |
| 571.31 | A | 576.67 | 564.34 | 8.55 ± 0.47 | 0.90 | F 90% |
| 577.37 | A | 583.26 | 570.19 | 9.06 ± 0.20 | 0.94 | F 90%; stretches Mg–F |
| 582.74 | A | 587.32 | 575.89 | 7.93 ± 0.97 | 0.82 | F 82%; stretches Sc–F |
| 591.40 | A | 594.03 | 586.79 | 5.02 ± 1.00 | 0.51 | F 91% |
| 596.51 | A | 603.55 | 587.40 | 11.20 ± 0.59 | 1.13 | F 83%; stretches Mg–F |
| 604.00 | A | 607.91 | 598.01 | 6.86 ± 0.93 | 0.68 | F 84%; stretches Sc–F |
| 639.11 | A | 642.54 | 631.46 | 7.68 ± 2.35 | 0.72 | F 81%; stretches Sc–F and Mg–F |
| 653.34 | A | 657.50 | 646.04 | 7.95 ± 1.58 | 0.73 | F 73%, Sc 16%; stretches Sc–F |

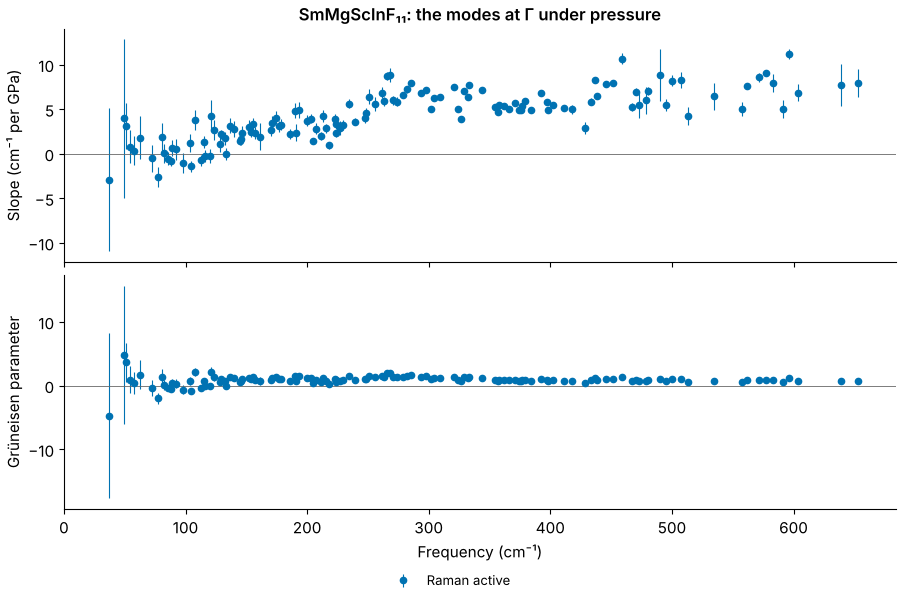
The slope with pressure (top) and the Grüneisen parameter (bottom) of each mode at Γ of ordering F2-67 (P1). An error bar is half the difference between the slopes from squeezing and from stretching.

The error bars are numerical, and rounded up. They leave out the functional's own error, which is usually the larger, and all effects of temperature.

```
Our DFT code, r²SCAN+rVV10, the forces in the squeezed cell: 45 atoms (P1 at rest), 4×4×2 k-points, 500 eV, 5 s (median of 271 runs) on one NVIDIA H100 GPU
Our DFT code, r²SCAN+rVV10, the forces in the stretched cell: 45 atoms (P1 at rest), 4×4×2 k-points, 500 eV, 4 s (median of 271 runs) on one NVIDIA H100 GPU
```

## The linear electro-optic effect: polymorph F2 of SmMgScInF11

### Ordering F2-67 (P1)

It stands for 94% of the polymorph at 300 K. Its modes are its own, so what follows isn't averaged with other orderings.

The modes are from r²SCAN+rVV10, and the response to a field from r²SCAN, in our DFT code. The log of the vibrations tells of the 4f electrons.

A field changes the inverse of ε∞ by r times the field, which is the linear electro-optic effect. In a field too fast for the crystal to change its shape, r has two parts. The electrons' is −4d/n⁴ along a principal axis, from the second-harmonic tensor d that was calculated with the piezoelectricity. In pm/V, with the light's pairs xx, yy, zz, yz, xz and xy as rows and the field along x, y and z as columns, it is:

```
-0.007   0.013  -0.030
 0.042  -0.018  -0.011
-0.042   0.001   0.122
-0.010  -0.011   0.001
-0.030  -0.010  -0.043
 0.013   0.042  -0.010
```

The ions' part comes from modes that both carry a dipole p and have a Raman tensor R. A field E moves the mode by p·E/ω², which changes ε∞ by 4πR/V times that. The dipoles and tensors are those calculated for the infrared and Raman spectra. Each mode gives the following to r₂₁, the largest entry of the whole, and to its own largest entry, in pm/V:

| cm⁻¹ | Symmetry | Size of p (e/√amu) | Size of R (Å²/√amu) | To r₂₁ | Its largest |
| --- | --- | --- | --- | --- | --- |
| 37.4 | A | 0.1642 | 0.076 | -0.5443 | 0.5443 |
| 49.4 | A | 0.0666 | 0.090 | -0.1013 | 0.1247 |
| 50.9 | A | 0.0821 | 0.080 | 0.0468 | 0.0949 |
| 54.0 | A | 0.0811 | 0.073 | -0.0149 | 0.0967 |
| 57.4 | A | 0.1484 | 0.058 | 0.0011 | 0.1437 |
| 62.9 | A | 0.0495 | 0.068 | -0.0115 | 0.0395 |
| 72.4 | A | 0.0321 | 0.141 | -0.0116 | 0.0381 |
| 77.3 | A | 0.0655 | 0.071 | 0.0011 | 0.0557 |
| 81.0 | A | 0.0579 | 0.119 | -0.0116 | 0.0677 |
| 82.5 | A | 0.0402 | 0.074 | 0.0051 | 0.0223 |
| 85.7 | A | 0.1607 | 0.083 | -0.0109 | 0.0902 |
| 87.8 | A | 0.0538 | 0.129 | -0.0274 | 0.0427 |
| 89.1 | A | 0.1786 | 0.115 | 0.0589 | 0.1240 |
| 92.4 | A | 0.0641 | 0.082 | -0.0027 | 0.0598 |
| 98.2 | A | 0.2522 | 0.117 | -0.0769 | 0.1494 |
| 103.4 | A | 0.0379 | 0.175 | 0.0002 | 0.0351 |
| 104.4 | A | 0.1378 | 0.076 | 0.0043 | 0.0586 |
| 108.2 | A | 0.1241 | 0.144 | 0.0630 | 0.1015 |
| 112.5 | A | 0.0969 | 0.075 | 0.0078 | 0.0428 |
| 114.9 | A | 0.3025 | 0.084 | -0.0004 | 0.1476 |
| 116.2 | A | 0.3311 | 0.146 | 0.0052 | 0.2572 |
| 119.8 | A | 0.1630 | 0.055 | 0.0152 | 0.0289 |
| 120.6 | A | 0.1665 | 0.098 | -0.0120 | 0.0609 |
| 123.1 | A | 0.0860 | 0.085 | 0.0251 | 0.0251 |
| 128.2 | A | 0.0964 | 0.080 | 0.0281 | 0.0281 |
| 129.2 | A | 0.0560 | 0.096 | 0.0064 | 0.0169 |
| 132.4 | A | 0.1528 | 0.069 | -0.0076 | 0.0287 |
| 133.3 | A | 0.0541 | 0.036 | 0.0018 | 0.0041 |
| 136.6 | A | 0.2554 | 0.057 | -0.0140 | 0.0544 |
| 139.5 | A | 0.3463 | 0.080 | 0.0400 | 0.0563 |
| 144.7 | A | 0.0829 | 0.054 | -0.0003 | 0.0132 |
| 145.6 | A | 0.1890 | 0.041 | -0.0162 | 0.0162 |
| 146.7 | A | 0.3184 | 0.124 | -0.0799 | 0.1042 |
| 152.4 | A | 0.0653 | 0.112 | -0.0064 | 0.0193 |
| 153.5 | A | 0.3065 | 0.124 | 0.0771 | 0.0993 |
| 155.9 | A | 0.1185 | 0.126 | -0.0219 | 0.0482 |
| 157.3 | A | 0.4718 | 0.111 | -0.0467 | 0.1086 |
| 161.5 | A | 0.3726 | 0.078 | 0.0047 | 0.0790 |
| 170.1 | A | 0.4737 | 0.080 | 0.0041 | 0.0913 |
| 171.5 | A | 0.4316 | 0.163 | 0.0293 | 0.1695 |
| 174.8 | A | 0.0864 | 0.254 | 0.0101 | 0.0433 |
| 176.6 | A | 0.3732 | 0.070 | 0.0013 | 0.0522 |
| 178.8 | A | 0.2262 | 0.111 | -0.0035 | 0.0504 |
| 185.6 | A | 0.1623 | 0.100 | 0.0091 | 0.0296 |
| 190.4 | A | 0.2153 | 0.223 | -0.0313 | 0.0926 |
| 190.7 | A | 0.1183 | 0.074 | 0.0037 | 0.0100 |
| 193.4 | A | 0.3447 | 0.052 | -0.0157 | 0.0224 |
| 199.5 | A | 0.1729 | 0.118 | 0.0210 | 0.0213 |
| 202.9 | A | 0.3333 | 0.087 | 0.0049 | 0.0384 |
| 205.0 | A | 0.3991 | 0.130 | 0.0323 | 0.0676 |
| 207.4 | A | 0.0628 | 0.173 | 0.0003 | 0.0168 |
| 211.3 | A | 0.1404 | 0.216 | 0.0219 | 0.0270 |
| 213.1 | A | 0.2599 | 0.143 | 0.0111 | 0.0480 |
| 215.4 | A | 0.1884 | 0.124 | 0.0069 | 0.0221 |
| 218.2 | A | 0.1706 | 0.180 | 0.0010 | 0.0386 |
| 222.5 | A | 0.0965 | 0.159 | -0.0061 | 0.0158 |
| 224.0 | A | 0.3549 | 0.113 | 0.0104 | 0.0523 |
| 224.0 | A | 0.1452 | 0.219 | -0.0063 | 0.0303 |
| 226.7 | A | 0.2039 | 0.082 | -0.0112 | 0.0173 |
| 229.8 | A | 0.2407 | 0.379 | 0.0324 | 0.1337 |
| 234.5 | A | 0.4139 | 0.109 | -0.0006 | 0.0582 |
| 239.8 | A | 0.3676 | 0.225 | 0.0103 | 0.1064 |
| 247.3 | A | 0.3493 | 0.383 | 0.0284 | 0.1710 |
| 248.5 | A | 0.1895 | 0.156 | -0.0047 | 0.0338 |
| 251.1 | A | 0.4332 | 0.137 | -0.0096 | 0.0480 |
| 255.6 | A | 0.3222 | 0.148 | -0.0243 | 0.0343 |
| 261.5 | A | 0.1830 | 0.219 | -0.0230 | 0.0276 |
| 263.1 | A | 0.2945 | 0.157 | 0.0019 | 0.0326 |
| 266.0 | A | 0.1392 | 0.569 | -0.0002 | 0.0614 |
| 268.1 | A | 0.1514 | 0.204 | -0.0012 | 0.0296 |
| 270.7 | A | 0.3131 | 0.165 | -0.0143 | 0.0324 |
| 273.9 | A | 0.1413 | 0.140 | -0.0057 | 0.0094 |
| 279.1 | A | 0.3104 | 0.146 | -0.0126 | 0.0220 |
| 282.2 | A | 0.1742 | 0.202 | 0.0017 | 0.0223 |
| 285.3 | A | 0.0713 | 0.079 | 0.0001 | 0.0031 |
| 293.5 | A | 0.2744 | 0.096 | -0.0006 | 0.0148 |
| 297.5 | A | 0.4966 | 0.179 | -0.0246 | 0.0469 |
| 302.2 | A | 0.1453 | 0.079 | -0.0062 | 0.0078 |
| 304.1 | A | 0.7168 | 0.140 | -0.0058 | 0.0507 |
| 309.4 | A | 0.1261 | 0.158 | 0.0006 | 0.0104 |
| 320.8 | A | 0.2321 | 0.271 | 0.0019 | 0.0326 |
| 323.8 | A | 0.5832 | 0.193 | 0.0437 | 0.0469 |
| 326.3 | A | 0.2267 | 0.095 | -0.0037 | 0.0067 |
| 329.4 | A | 0.2895 | 0.262 | -0.0040 | 0.0319 |
| 332.0 | A | 0.5579 | 0.185 | -0.0166 | 0.0366 |
| 332.8 | A | 0.3990 | 0.177 | -0.0002 | 0.0319 |
| 344.2 | A | 0.6105 | 0.338 | -0.0038 | 0.0903 |
| 354.2 | A | 0.9043 | 0.162 | -0.0009 | 0.0703 |
| 356.6 | A | 0.3879 | 0.260 | -0.0042 | 0.0386 |
| 357.5 | A | 0.1826 | 0.147 | -0.0025 | 0.0110 |
| 362.0 | A | 0.5683 | 0.305 | 0.0057 | 0.0640 |
| 365.8 | A | 0.2525 | 0.216 | -0.0042 | 0.0313 |
| 371.3 | A | 0.5331 | 0.155 | 0.0063 | 0.0326 |
| 374.0 | A | 0.4162 | 0.259 | -0.0089 | 0.0302 |
| 375.5 | A | 0.5351 | 0.321 | -0.0470 | 0.0630 |
| 376.9 | A | 0.6447 | 0.208 | 0.0248 | 0.0414 |
| 379.0 | A | 0.3562 | 0.212 | 0.0465 | 0.0465 |
| 384.3 | A | 0.2270 | 0.303 | -0.0098 | 0.0195 |
| 392.3 | A | 0.4901 | 0.353 | 0.0283 | 0.0940 |
| 397.4 | A | 0.2902 | 0.237 | 0.0035 | 0.0254 |
| 398.1 | A | 0.3932 | 0.118 | 0.0003 | 0.0163 |
| 402.4 | A | 0.2181 | 0.296 | 0.0022 | 0.0221 |
| 410.9 | A | 0.1889 | 0.129 | -0.0022 | 0.0106 |
| 417.9 | A | 0.1893 | 0.188 | 0.0029 | 0.0103 |
| 428.3 | A | 0.3463 | 0.470 | 0.0477 | 0.0652 |
| 433.6 | A | 0.1039 | 0.475 | -0.0047 | 0.0226 |
| 436.5 | A | 0.2255 | 0.381 | 0.0221 | 0.0322 |
| 438.2 | A | 0.1395 | 0.501 | -0.0007 | 0.0150 |
| 446.1 | A | 0.4022 | 0.268 | -0.0005 | 0.0410 |
| 452.0 | A | 0.1215 | 0.136 | 0.0018 | 0.0035 |
| 458.7 | A | 0.1973 | 0.167 | 0.0008 | 0.0109 |
| 467.3 | A | 0.3323 | 0.525 | -0.0118 | 0.0445 |
| 470.2 | A | 0.1814 | 0.557 | -0.0006 | 0.0284 |
| 472.6 | A | 0.6068 | 0.351 | 0.0256 | 0.0602 |
| 478.9 | A | 0.4391 | 0.299 | 0.0340 | 0.0340 |
| 480.4 | A | 0.0385 | 0.330 | -0.0001 | 0.0041 |
| 490.0 | A | 0.3137 | 0.404 | 0.0051 | 0.0302 |
| 494.9 | A | 0.3600 | 0.159 | 0.0018 | 0.0226 |
| 500.4 | A | 0.5005 | 0.207 | -0.0108 | 0.0197 |
| 507.5 | A | 1.3372 | 0.300 | -0.0775 | 0.0775 |
| 513.0 | A | 0.6163 | 0.482 | 0.0507 | 0.0698 |
| 534.6 | A | 0.4053 | 0.455 | 0.0562 | 0.0562 |
| 558.0 | A | 0.1801 | 0.530 | -0.0048 | 0.0212 |
| 561.8 | A | 0.0815 | 0.491 | 0.0020 | 0.0076 |
| 571.3 | A | 0.1902 | 0.928 | -0.0239 | 0.0296 |
| 577.4 | A | 0.0472 | 0.234 | -0.0024 | 0.0024 |
| 582.7 | A | 0.1241 | 0.264 | 0.0004 | 0.0057 |
| 591.4 | A | 0.2560 | 0.445 | 0.0219 | 0.0219 |
| 596.5 | A | 0.7554 | 0.185 | -0.0147 | 0.0233 |
| 604.0 | A | 0.7236 | 0.299 | 0.0053 | 0.0386 |
| 639.1 | A | 0.3683 | 0.120 | -0.0003 | 0.0065 |
| 653.3 | A | 0.0702 | 0.271 | 0.0007 | 0.0031 |

Together with the electrons' part, the tensor at zero strain is:

```
 0.028   0.276  -0.203
-0.368   0.301   0.122
 0.033  -0.042   0.172
 0.071  -0.146  -0.059
 0.126  -0.150  -0.202
-0.099   0.198  -0.022
```

So r₂₁ is 0.042 from the electrons plus -0.410 from the ions, or -0.368 pm/V. The bound on d gives an error of 0.016, an error of 0.204 Å² in each atom's Raman slopes 0.500, the tests of the frequencies 0.014 and the error of ε∞ 0.002, which is 0.501 in quadrature. A slow field also strains the crystal, which adds a part that isn't included. The light's frequency is taken as zero.

The error bars are numerical, and rounded up. They leave out the functional's own error, which is usually the larger, and all effects of temperature.

## Photoelasticity: polymorph F2 of SmMgScInF11

### Ordering F2-67 (P1)

It stands for 94% of the polymorph at 300 K. Its modes are its own, so what follows isn't averaged with other orderings.

The modes are from r²SCAN+rVV10, and the response to a field from r²SCAN, in our DFT code. The log of the vibrations tells of the 4f electrons.

A strain changes the refractive indices. The photoelastic tensor p is the slope of the inverse of ε∞ against the strain.

The relaxed cell was strained in each of the six ways, in both senses, with the atoms held at their fractional places. The stress in GPa, positive in tension, and the forces in eV/Å are from r²SCAN+rVV10 on a mesh of 5×4×2 k-points. ε∞ is from r²SCAN on a mesh of 4×3×1. Shears are engineering strains, and tensors are listed as xx, yy, zz, yz, xz and xy. Our DFT code returned:

```
strain xx +1%
stress 1.8072 0.5017 1.2107 -0.0055 0.2483 0.0279
ε∞ 2.251554 2.272791 2.274690 0.004278 -0.001124 0.003184
Sm1 0.02911 -0.02016 0.01460
Sm2 -0.04099 -0.00933 -0.02576
Sm3 0.02277 0.00506 -0.00634
Sc1 -0.05275 0.01529 0.02910
Sc2 0.07793 -0.00393 -0.01626
Sc3 0.07131 -0.00603 -0.01298
F1 -0.01196 0.03395 0.00094
F2 0.00579 0.01197 -0.03085
F3 -0.05834 0.01373 0.01506
F4 0.07672 -0.01784 -0.01644
F5 -0.06924 -0.00978 0.01293
F6 0.05337 0.00842 -0.02442
F7 0.04091 -0.00187 -0.00003
F8 0.04065 -0.04872 -0.00266
F9 -0.03939 0.00048 0.01597
F10 0.05368 0.01318 -0.00702
F11 0.00374 0.01880 0.00353
F12 -0.06293 0.01051 -0.04743
F13 0.02652 -0.02515 0.03973
F14 -0.04559 0.00415 0.03781
F15 -0.02778 -0.00594 0.03260
F16 -0.08797 0.00937 0.01010
F17 -0.03110 -0.01300 0.02671
F18 0.02062 -0.00506 0.00949
F19 0.07066 -0.00655 0.04934
F20 -0.07695 -0.00797 0.00583
F21 0.05005 0.00468 -0.03518
F22 0.02998 -0.00458 -0.02914
F23 0.03539 -0.00750 0.05145
F24 0.03327 0.00305 -0.00387
F25 -0.03936 -0.00133 0.03166
F26 -0.06352 -0.00305 0.00506
F27 0.02342 -0.00637 -0.02663
F28 0.03785 0.01068 -0.02884
F29 0.01290 -0.00241 0.00487
F30 0.03709 0.00127 -0.00806
F31 -0.07649 0.00670 -0.05656
F32 -0.05298 -0.00211 0.03525
F33 0.02609 -0.01148 -0.02059
Mg1 0.00412 0.00488 0.00092
Mg2 -0.01144 -0.00476 -0.01206
Mg3 -0.00223 0.00080 0.00294
In1 0.07433 0.04221 -0.02249
In2 -0.02806 0.00303 -0.00766
In3 -0.07921 0.00274 0.00539

strain xx -1%
stress -1.9128 -0.5436 -1.3209 0.0048 -0.2744 -0.0260
ε∞ 2.246636 2.277917 2.286949 0.004776 -0.001965 0.001699
Sm1 -0.03108 0.02368 -0.01243
Sm2 0.04519 0.00924 0.03191
Sm3 -0.02422 -0.00586 0.01345
Sc1 0.05594 -0.01461 -0.02921
Sc2 -0.08028 0.00261 0.01217
Sc3 -0.07324 0.00515 0.00837
F1 0.01099 -0.03686 -0.00387
F2 -0.00214 -0.01278 0.03625
F3 0.06248 -0.01513 -0.01924
F4 -0.08240 0.02053 0.01841
F5 0.07322 0.01080 -0.01525
F6 -0.05664 -0.00732 0.02915
F7 -0.04630 0.00163 0.00445
F8 -0.04976 0.05217 -0.00312
F9 0.04706 -0.00055 -0.01399
F10 -0.05586 -0.01410 0.00621
F11 -0.00393 -0.02136 -0.00636
F12 0.06643 -0.00959 0.05225
F13 -0.03388 0.02658 -0.04951
F14 0.04734 -0.00537 -0.04099
F15 0.02941 0.00694 -0.03509
F16 0.09809 -0.00932 -0.01608
F17 0.03351 0.01122 -0.03125
F18 -0.01936 0.00656 -0.01073
F19 -0.07734 0.00727 -0.05616
F20 0.08528 0.00888 -0.00349
F21 -0.05089 -0.00528 0.03813
F22 -0.03099 0.00363 0.03020
F23 -0.03611 0.00829 -0.05568
F24 -0.03611 -0.00284 0.00356
F25 0.04130 0.00256 -0.03399
F26 0.06655 0.00364 -0.00654
F27 -0.02517 0.00645 0.02870
F28 -0.03967 -0.01135 0.03235
F29 -0.01615 0.00243 -0.00146
F30 -0.04127 -0.00168 0.00753
F31 0.08209 -0.00559 0.06283
F32 0.05552 -0.00008 -0.03805
F33 -0.02839 0.01109 0.02445
Mg1 -0.00170 -0.00543 0.00207
Mg2 0.01008 0.00461 0.01058
Mg3 0.00292 0.00041 -0.00241
In1 -0.08136 -0.04495 0.02702
In2 0.02694 -0.00397 0.00999
In3 0.08391 -0.00231 -0.00512

strain yy +1%
stress 0.5005 2.1011 0.5915 0.0097 -0.2563 0.0027
ε∞ 2.245716 2.272269 2.277887 0.004063 -0.002567 0.001905
Sm1 0.05380 -0.00035 0.03437
Sm2 0.01698 0.01699 0.01655
Sm3 -0.02992 -0.00210 -0.01154
Sc1 0.03433 0.00700 -0.05356
Sc2 -0.02711 -0.00524 0.05214
Sc3 -0.04133 0.00224 0.05282
F1 0.00745 0.01114 -0.00108
F2 -0.01314 0.00833 -0.01735
F3 -0.03973 -0.00892 -0.04373
F4 0.06053 0.00287 0.02532
F5 -0.05104 0.01086 -0.03167
F6 0.01660 0.02021 0.00321
F7 0.00553 -0.00018 0.00499
F8 -0.01192 -0.01837 -0.01349
F9 0.00021 0.00343 0.01522
F10 0.05203 0.03959 0.04427
F11 -0.02681 -0.04281 -0.02207
F12 -0.02109 0.00446 -0.01993
F13 0.00647 -0.01400 0.00690
F14 -0.01580 0.02500 0.00765
F15 -0.00914 -0.01778 0.01241
F16 -0.01206 0.00090 -0.01231
F17 -0.01468 -0.02348 0.00753
F18 0.01099 0.05102 0.01296
F19 0.02836 -0.00497 0.02624
F20 0.00567 -0.00645 0.01497
F21 0.02337 -0.01829 -0.00487
F22 0.01255 0.01168 -0.01322
F23 0.01961 -0.00295 0.01805
F24 -0.01002 0.00047 -0.01361
F25 -0.01655 -0.02338 0.00819
F26 -0.02734 -0.02119 -0.01318
F27 0.00751 0.01989 -0.01169
F28 0.01539 -0.01820 -0.00573
F29 0.00344 -0.00030 0.00820
F30 0.00017 -0.00077 -0.00402
F31 -0.01905 0.00475 -0.01751
F32 -0.02333 0.02050 0.00663
F33 0.00578 -0.01271 0.00690
Mg1 0.00162 -0.00352 0.01136
Mg2 0.00476 -0.00647 -0.00793
Mg3 -0.00016 0.00094 -0.00447
In1 -0.05777 -0.01385 0.02736
In2 0.02773 0.00720 -0.06494
In3 0.04709 -0.00320 -0.03633

strain yy -1%
stress -0.5450 -2.3156 -0.6461 -0.0149 0.2719 -0.0101
ε∞ 2.252305 2.278450 2.283528 0.004995 -0.000579 0.002987
Sm1 -0.06343 0.00365 -0.03615
Sm2 -0.01799 -0.01655 -0.01628
Sm3 0.03682 -0.00202 0.02137
Sc1 -0.02819 -0.00704 0.05733
Sc2 0.02496 0.00460 -0.05247
Sc3 0.03907 -0.00351 -0.05345
F1 -0.01007 -0.01240 -0.00153
F2 0.02004 -0.00857 0.02262
F3 0.04562 0.02130 0.04759
F4 -0.06582 -0.01541 -0.02871
F5 0.05749 0.00001 0.03484
F6 -0.02074 -0.03000 -0.00153
F7 -0.00643 -0.00024 -0.00398
F8 0.00944 0.01876 0.01084
F9 0.00041 -0.00369 -0.01709
F10 -0.05772 -0.05245 -0.05197
F11 0.02961 0.05765 0.02141
F12 0.02303 -0.00273 0.02174
F13 -0.01399 0.01368 -0.01444
F14 0.01872 -0.01695 -0.00979
F15 0.01168 0.00823 -0.01518
F16 0.01311 0.00001 0.01282
F17 0.01709 0.03437 -0.01102
F18 -0.01026 -0.06508 -0.01676
F19 -0.03176 0.00528 -0.02936
F20 -0.00615 0.00681 -0.01722
F21 -0.02608 0.00860 0.00650
F22 -0.01487 -0.00238 0.01479
F23 -0.02307 0.00308 -0.02069
F24 0.01098 0.00002 0.01547
F25 0.01874 0.01490 -0.01015
F26 0.03019 0.00983 0.01484
F27 -0.00930 -0.00949 0.01442
F28 -0.01796 0.00748 0.00888
F29 -0.00456 0.00017 -0.00710
F30 0.00024 0.00064 0.00579
F31 0.02182 -0.00319 0.01984
F32 0.02663 -0.01336 -0.00832
F33 -0.00896 0.02373 -0.00513
Mg1 0.00027 0.00384 -0.00956
Mg2 -0.00578 0.00636 0.00726
Mg3 0.00077 0.00024 0.00467
In1 0.05762 0.01653 -0.02174
In2 -0.02462 -0.00861 0.06421
In3 -0.04661 0.00392 0.03242

strain zz +1%
stress 1.2129 0.5949 1.7988 0.0500 0.1587 -0.0174
ε∞ 2.242950 2.273819 2.283212 0.005383 -0.000738 0.002348
Sm1 0.00323 -0.04215 -0.01599
Sm2 -0.02106 -0.01555 0.04617
Sm3 -0.00373 0.02012 0.01095
Sc1 -0.02521 0.01655 0.03322
Sc2 0.04585 -0.00796 -0.09284
Sc3 0.04101 -0.00943 -0.08473
F1 0.00512 0.04297 0.00739
F2 -0.04094 0.01135 -0.03374
F3 -0.00284 0.00524 -0.05510
F4 0.02094 -0.01121 0.04470
F5 -0.00009 -0.00963 -0.06979
F6 0.02563 -0.00584 0.00809
F7 0.01239 -0.00206 0.04988
F8 -0.01413 -0.02963 -0.07722
F9 0.01945 -0.01540 0.07803
F10 0.01153 0.01675 0.04664
F11 -0.00847 -0.01163 -0.02736
F12 -0.04434 0.01278 -0.03654
F13 0.04172 -0.01648 0.02750
F14 -0.02718 0.01044 0.01292
F15 -0.02646 -0.00871 0.03217
F16 -0.01447 0.01035 -0.08475
F17 -0.01978 0.00346 0.00278
F18 -0.03201 0.01673 0.05093
F19 0.04330 -0.00630 0.01547
F20 -0.01111 -0.00558 0.04262
F21 0.02777 -0.00170 0.00059
F22 0.02337 -0.00546 -0.02673
F23 0.05267 -0.00893 0.07014
F24 -0.00523 0.00550 -0.02495
F25 -0.03258 -0.00271 0.02336
F26 -0.00138 -0.00245 -0.03791
F27 0.02799 0.00536 -0.03014
F28 0.02844 -0.00877 -0.01490
F29 0.00493 -0.00047 0.03026
F30 -0.00617 0.00097 -0.04204
F31 -0.04796 0.00700 -0.03079
F32 -0.03298 0.00373 0.00794
F33 0.02489 0.00537 -0.00408
Mg1 0.00883 -0.00034 0.02202
Mg2 -0.01349 -0.00388 -0.02440
Mg3 -0.00091 0.00013 0.00084
In1 0.03206 0.02363 -0.01538
In2 -0.02830 0.00540 0.09063
In3 -0.04030 0.00847 0.07418

strain zz -1%
stress -1.3186 -0.6426 -1.9093 -0.0463 -0.1692 0.0162
ε∞ 2.255272 2.276878 2.278376 0.003662 -0.002374 0.002542
Sm1 -0.00409 0.04541 0.02546
Sm2 0.02283 0.01889 -0.04766
Sm3 0.00720 -0.02285 -0.00637
Sc1 0.02832 -0.01660 -0.03031
Sc2 -0.04912 0.00715 0.09685
Sc3 -0.04601 0.00879 0.08928
F1 -0.00769 -0.04770 -0.01035
F2 0.05050 -0.01181 0.03971
F3 0.00212 -0.00754 0.05775
F4 -0.01982 0.01361 -0.05206
F5 -0.00189 0.00949 0.07559
F6 -0.02791 0.00880 -0.00701
F7 -0.01063 0.00169 -0.05501
F8 0.01542 0.03248 0.08166
F9 -0.02413 0.01620 -0.08764
F10 -0.00980 -0.01674 -0.05388
F11 0.00795 0.00906 0.02880
F12 0.04783 -0.01168 0.03880
F13 -0.05162 0.01689 -0.03524
F14 0.02895 -0.01284 -0.01378
F15 0.02931 0.01036 -0.03418
F16 0.00996 -0.01047 0.09753
F17 0.02163 -0.00659 -0.00441
F18 0.03655 -0.01600 -0.05405
F19 -0.04703 0.00676 -0.01667
F20 0.00673 0.00594 -0.05267
F21 -0.02835 0.00224 -0.00050
F22 -0.02545 0.00418 0.02756
F23 -0.05939 0.00951 -0.07581
F24 0.00849 -0.00537 0.03033
F25 0.03472 0.00390 -0.02388
F26 -0.00063 0.00408 0.04137
F27 -0.03056 -0.00606 0.03141
F28 -0.03012 0.00949 0.01619
F29 -0.00456 0.00038 -0.03224
F30 0.00990 -0.00117 0.04930
F31 0.05209 -0.00563 0.03278
F32 0.03480 -0.00650 -0.00753
F33 -0.02798 -0.00739 0.00600
Mg1 -0.00786 0.00022 -0.02058
Mg2 0.01406 0.00360 0.02366
Mg3 0.00091 0.00111 -0.00042
In1 -0.03126 -0.02315 0.01623
In2 0.03488 -0.00571 -0.10310
In3 0.04072 -0.00842 -0.08089

strain yz +2%
stress -0.0354 -0.0137 0.0615 0.8464 -0.0164 -0.2786
ε∞ 2.249235 2.274283 2.282563 0.008784 -0.001713 0.007143
Sm1 -0.01935 0.04876 -0.04214
Sm2 0.04293 0.03027 -0.03106
Sm3 0.01357 -0.02498 0.01749
Sc1 -0.02317 -0.05797 0.01707
Sc2 -0.00949 0.03758 -0.00239
Sc3 -0.00269 0.03489 -0.01465
F1 0.05258 -0.01227 0.05414
F2 0.01365 -0.01150 0.00310
F3 -0.00710 -0.05772 -0.00003
F4 -0.00278 0.07911 -0.01620
F5 -0.01564 -0.05222 -0.00525
F6 0.00473 0.01265 -0.01383
F7 -0.00162 0.00598 0.00071
F8 -0.03579 -0.00556 -0.03440
F9 0.00150 0.03374 -0.01793
F10 0.00261 0.07351 0.02852
F11 -0.00392 -0.05535 -0.01002
F12 0.01112 -0.00657 0.01358
F13 -0.04975 -0.01067 -0.03357
F14 0.00322 -0.01789 0.02497
F15 0.00265 -0.00804 -0.01966
F16 -0.01173 -0.02140 0.02251
F17 -0.01217 -0.01806 0.01510
F18 0.01651 0.01377 0.00490
F19 -0.01273 0.00725 -0.00993
F20 -0.00914 0.01205 0.00098
F21 0.00206 0.01985 -0.01751
F22 0.00220 -0.00094 0.00214
F23 -0.01462 -0.00445 -0.01552
F24 0.00168 -0.00103 0.00499
F25 -0.00430 -0.01467 0.00218
F26 -0.00027 -0.00733 -0.00045
F27 0.00087 0.00452 0.02234
F28 -0.00531 0.01534 -0.02746
F29 0.00233 0.01906 -0.00109
F30 0.00379 -0.00065 0.00263
F31 0.00799 -0.00391 0.00786
F32 0.00874 -0.01831 0.00264
F33 0.00433 0.02479 0.00963
Mg1 0.00630 0.02341 0.00693
Mg2 0.00535 -0.01848 -0.00740
Mg3 0.00164 -0.00699 0.00016
In1 0.01596 0.00494 0.03820
In2 0.00949 -0.05352 0.00241
In3 0.00378 -0.01100 0.01531

strain yz -2%
stress -0.0149 -0.0624 -0.1310 -0.8424 0.0484 0.2783
ε∞ 2.249015 2.276225 2.278910 0.000262 -0.001421 -0.002279
Sm1 0.01998 -0.05002 0.05074
Sm2 -0.04150 -0.03126 0.03054
Sm3 -0.00971 0.02818 -0.01533
Sc1 0.01819 0.05772 -0.01057
Sc2 0.01485 -0.03858 -0.00415
Sc3 0.00738 -0.03581 0.00760
F1 -0.05488 0.01150 -0.05740
F2 -0.00722 0.01094 -0.00093
F3 0.01015 0.05224 0.00199
F4 0.00177 -0.07637 0.00925
F5 0.01378 0.05099 0.01078
F6 -0.00581 -0.00796 0.01396
F7 0.00117 -0.00619 -0.00003
F8 0.03401 0.00415 0.03456
F9 -0.00137 -0.03341 0.01691
F10 -0.00282 -0.07204 -0.03480
F11 0.00477 0.05177 0.01089
F12 -0.00959 0.00777 -0.01477
F13 0.04234 0.01114 0.02794
F14 -0.00248 0.01420 -0.02647
F15 -0.00092 0.01105 0.01748
F16 0.01155 0.02337 -0.02114
F17 0.01346 0.01331 -0.01627
F18 -0.01275 -0.01102 -0.00603
F19 0.01009 -0.00679 0.01021
F20 0.00879 -0.01104 -0.00051
F21 -0.00093 -0.01911 0.01726
F22 -0.00240 -0.00161 -0.00295
F23 0.01291 0.00491 0.01688
F24 -0.00093 0.00135 -0.00408
F25 0.00517 0.01669 -0.00160
F26 -0.00182 0.00869 0.00572
F27 -0.00180 -0.00605 -0.02146
F28 0.00523 -0.01392 0.02877
F29 -0.00189 -0.01949 0.00079
F30 -0.00383 0.00036 -0.00238
F31 -0.00582 0.00517 -0.00873
F32 -0.00799 0.01569 -0.00171
F33 -0.00585 -0.02957 -0.01022
Mg1 -0.00408 -0.02266 -0.00610
Mg2 -0.00676 0.01865 0.00691
Mg3 -0.00190 0.00829 0.00084
In1 -0.01198 0.00162 -0.04587
In2 -0.01808 0.05205 0.00475
In3 -0.01050 0.01113 -0.01127

strain xz +2%
stress 0.4223 -0.5624 0.2231 -0.0328 2.3982 -0.0163
ε∞ 2.250754 2.272806 2.283381 0.004325 0.002316 0.001912
Sm1 0.01119 -0.03488 -0.00196
Sm2 -0.05487 0.03272 -0.04213
Sm3 -0.01823 0.02351 -0.03201
Sc1 0.08783 -0.03116 -0.04090
Sc2 -0.03084 -0.01953 0.12609
Sc3 -0.01739 -0.00784 0.13220
F1 0.00680 0.07796 0.01514
F2 -0.04938 0.02277 -0.07205
F3 0.04182 -0.01133 0.00430
F4 -0.05319 0.00457 0.00843
F5 0.04353 -0.02155 -0.00052
F6 -0.04662 0.00529 0.04003
F7 -0.04018 0.00311 -0.01299
F8 0.02696 -0.05602 -0.03844
F9 0.00182 -0.00921 0.08384
F10 -0.02118 0.00164 0.01559
F11 0.01549 -0.01184 -0.00818
F12 -0.09908 0.01743 -0.08839
F13 0.07337 -0.03986 0.06958
F14 0.06151 -0.00378 -0.04847
F15 0.05088 0.00649 -0.05022
F16 0.07199 -0.00915 0.01948
F17 0.03970 -0.01572 -0.03059
F18 0.00813 0.00759 -0.04403
F19 0.10285 -0.01201 0.06668
F20 -0.02125 -0.01475 0.04087
F21 -0.06248 0.00427 0.04560
F22 -0.04855 -0.00535 0.04276
F23 0.07309 -0.01359 0.10140
F24 0.01586 0.00634 -0.01334
F25 0.05296 0.00199 -0.05377
F26 0.03958 0.01733 0.01197
F27 -0.04795 -0.00603 0.04743
F28 -0.05363 0.00129 0.04545
F29 0.00056 0.00256 -0.03035
F30 0.00174 0.00445 -0.03506
F31 -0.11198 0.01021 -0.09184
F32 0.06147 0.00117 -0.05365
F33 -0.04131 0.00925 0.03807
Mg1 -0.00003 0.00838 0.00989
Mg2 -0.01994 0.00259 -0.02850
Mg3 0.00366 0.00221 0.00795
In1 -0.04375 0.02269 0.02747
In2 -0.03504 0.02011 -0.10577
In3 0.02409 0.00568 -0.07705

strain xz -2%
stress -0.6245 0.4945 -0.4336 0.0321 -2.4417 0.0208
ε∞ 2.247562 2.277754 2.278287 0.004703 -0.005240 0.002942
Sm1 -0.01491 0.04773 0.00861
Sm2 0.06142 -0.02966 0.04245
Sm3 0.01709 -0.02795 0.03772
Sc1 -0.07793 0.02854 0.03556
Sc2 0.02060 0.02003 -0.11335
Sc3 0.01054 0.00858 -0.12176
F1 -0.00996 -0.09013 -0.01892
F2 0.06473 -0.02657 0.08628
F3 -0.03422 0.00648 -0.00435
F4 0.04707 -0.00054 -0.00958
F5 -0.03953 0.01983 0.00083
F6 0.04020 -0.00089 -0.03551
F7 0.03211 -0.00306 0.01108
F8 -0.03629 0.06410 0.04010
F9 0.00484 0.00970 -0.09323
F10 0.01799 0.00024 -0.01795
F11 -0.01096 0.00578 0.00564
F12 0.11188 -0.01806 0.09820
F13 -0.09257 0.04606 -0.08664
F14 -0.05620 0.00047 0.04389
F15 -0.04593 -0.00388 0.04456
F16 -0.05928 0.00778 -0.01717
F17 -0.03380 0.01200 0.02502
F18 -0.00560 -0.00398 0.03971
F19 -0.11575 0.01366 -0.07521
F20 0.02967 0.01626 -0.04634
F21 0.05866 -0.00335 -0.04183
F22 0.04444 0.00373 -0.03860
F23 -0.08757 0.01570 -0.11648
F24 -0.01985 -0.00670 0.01557
F25 -0.04809 0.00030 0.04889
F26 -0.03560 -0.01377 -0.00996
F27 0.04302 0.00538 -0.04274
F28 0.04853 -0.00108 -0.04089
F29 -0.00535 -0.00234 0.02928
F30 -0.00560 -0.00501 0.04130
F31 0.12699 -0.01011 0.10209
F32 -0.05627 -0.00456 0.04982
F33 0.03482 -0.01129 -0.03312
Mg1 -0.00018 -0.00982 -0.01047
Mg2 0.02312 -0.00192 0.03147
Mg3 -0.00333 -0.00107 -0.00805
In1 0.02912 -0.02793 -0.02359
In2 0.03564 -0.02199 0.10188
In3 -0.00773 -0.00667 0.06574

strain xy +2%
stress 0.0299 -0.0211 -0.0619 -0.2797 -0.0035 0.7079
ε∞ 2.250636 2.273849 2.281037 0.009296 -0.001874 0.006834
Sm1 -0.01804 0.07584 -0.01545
Sm2 0.00690 0.04172 0.05647
Sm3 -0.02536 -0.04109 0.02081
Sc1 0.02229 0.01641 -0.02358
Sc2 -0.00020 -0.03274 -0.01781
Sc3 -0.00886 -0.05522 -0.00985
F1 0.03296 0.00643 0.04832
F2 0.00892 0.00055 0.01493
F3 0.03839 -0.08420 -0.00682
F4 -0.04462 0.10463 -0.00273
F5 -0.01873 -0.06599 -0.01109
F6 0.00213 0.01132 0.00418
F7 -0.00119 0.01266 0.00234
F8 -0.07048 -0.01682 -0.04809
F9 0.01742 0.01329 0.00420
F10 0.02229 0.08356 -0.00078
F11 0.04385 -0.07893 -0.01383
F12 0.01275 -0.00927 0.01250
F13 -0.05069 -0.01362 -0.04792
F14 0.00143 0.00377 0.00452
F15 -0.00582 0.01482 0.00068
F16 0.01466 -0.01998 -0.00598
F17 0.00177 -0.01604 -0.01890
F18 -0.02447 0.03601 0.01240
F19 -0.00850 0.01023 -0.00797
F20 -0.01772 0.01180 -0.02187
F21 -0.00254 0.01355 0.00202
F22 0.00441 -0.00637 0.00303
F23 -0.01219 -0.00335 -0.01170
F24 0.00194 -0.00012 0.00361
F25 0.00135 0.00301 -0.00362
F26 0.00370 -0.00847 0.00654
F27 0.00461 -0.01258 0.00123
F28 0.00091 0.00055 -0.00253
F29 -0.00492 0.00343 0.00298
F30 -0.00011 0.00736 0.00293
F31 0.00764 -0.00844 0.00853
F32 -0.00204 -0.01084 0.00385
F33 -0.00887 -0.01301 0.01633
Mg1 0.00448 -0.00694 0.01017
Mg2 -0.00729 0.02939 0.00019
Mg3 0.00101 0.00130 -0.00126
In1 0.06076 -0.07391 0.00605
In2 0.01225 0.02471 0.01523
In3 0.00383 0.05163 0.00770

strain xy -2%
stress -0.0778 -0.0459 0.0056 0.2770 0.0335 -0.7051
ε∞ 2.247465 2.276752 2.280604 -0.000241 -0.001239 -0.001926
Sm1 0.02060 -0.07747 0.02046
Sm2 -0.00714 -0.04373 -0.05352
Sm3 0.02706 0.04866 -0.01297
Sc1 -0.02806 -0.01387 0.03397
Sc2 0.00524 0.02913 0.01060
Sc3 0.01375 0.05263 0.00133
F1 -0.03602 -0.00890 -0.05032
F2 -0.00526 -0.00055 -0.00975
F3 -0.03472 0.07937 0.00403
F4 0.03558 -0.10183 0.00580
F5 0.02378 0.06813 0.00942
F6 -0.00600 -0.01008 -0.00116
F7 -0.00052 -0.01320 0.00008
F8 0.06929 0.01893 0.04454
F9 -0.01849 -0.01394 -0.00680
F10 -0.02465 -0.08302 -0.00151
F11 -0.04252 0.07593 0.01078
F12 -0.01199 0.01114 -0.01080
F13 0.04534 0.01389 0.04023
F14 0.00178 -0.00689 -0.00730
F15 0.00804 -0.01275 -0.00217
F16 -0.01227 0.02158 0.00454
F17 0.00035 0.01197 0.01489
F18 0.02413 -0.03268 -0.01122
F19 0.00733 -0.00999 0.00563
F20 0.01851 -0.01226 0.02053
F21 0.00034 -0.01296 0.00083
F22 -0.00581 0.00390 -0.00267
F23 0.01021 0.00344 0.00980
F24 -0.00155 0.00094 -0.00172
F25 0.00277 -0.00124 0.00139
F26 0.00153 0.00916 -0.00767
F27 -0.00633 0.01092 -0.00079
F28 -0.00326 0.00064 0.00457
F29 0.00394 -0.00356 -0.00191
F30 -0.00004 -0.00746 -0.00140
F31 -0.00636 0.01002 -0.00635
F32 0.00744 0.00729 -0.00713
F33 0.00641 0.01267 -0.01501
Mg1 -0.00440 0.00659 -0.00773
Mg2 0.00688 -0.02921 -0.00064
Mg3 -0.00048 -0.00012 0.00148
In1 -0.05343 0.07058 -0.01489
In2 -0.01802 -0.02248 -0.00896
In3 -0.01295 -0.04930 -0.00047
```

For the strain xx, ε∞ xx has the slope (2.251554 − 2.246636)/0.02 = 0.2459. The slope of the inverse is −ε∞⁻¹ (slope) ε∞⁻¹. Here and for the indices, ε∞ is the unstrained one of the permittivity's run, from a mesh of 4×3×1, whose xx, yy, zz, yz, xz and xy are 2.2506, 2.2766, 2.2829, 0.0046, -0.0012, 0.0025. With the light's pairs xx, yy, zz, yz, xz and xy as rows and the strains as columns, and averaged over the symmetry, p with the atoms held is:

```
-0.049   0.065   0.122  -0.001  -0.016  -0.016
 0.049   0.060   0.030   0.010   0.024   0.014
 0.118   0.054  -0.046  -0.017  -0.024  -0.002
 0.004   0.009  -0.017  -0.041   0.002  -0.046
-0.008   0.019  -0.016   0.002  -0.037   0.003
-0.014   0.010   0.002  -0.046   0.005  -0.043
```

The strain's forces shift the atoms by the inverse of the force constants times those forces, and the Raman tensors turn the shifts into a further change of ε∞, 4π/V times their product. That adds:

```
 0.111   0.071   0.110  -0.003   0.002  -0.002
 0.129   0.056   0.101  -0.011   0.022  -0.010
 0.115   0.065   0.102  -0.002   0.006  -0.001
-0.012  -0.006  -0.006   0.007  -0.007   0.003
 0.005   0.017   0.015  -0.003  -0.004  -0.004
 0.008  -0.003  -0.009   0.002  -0.006   0.001
```

So the whole tensor is:

```
 0.062   0.136   0.231  -0.004  -0.014  -0.017
 0.179   0.115   0.131  -0.002   0.045   0.004
 0.233   0.119   0.055  -0.019  -0.018  -0.003
-0.007   0.003  -0.023  -0.034  -0.005  -0.043
-0.003   0.036  -0.001  -0.001  -0.041   0.000
-0.007   0.007  -0.008  -0.044  -0.001  -0.042
```

The strain zz was repeated from a mesh of 5×4×2, which returned these values of ε∞ for its two senses:

```
2.243393 2.274009 2.283993 0.005420 -0.000273 0.002385
2.255731 2.277059 2.279206 0.003700 -0.001887 0.002579
```

Its largest entry is p₃₁ = 0.233. The tests of the frequencies move the ions' part by up to 0.0044, and the Raman tensors' error by up to 0.0245. That repeat moves its column by up to 0.0005. In quadrature, and rounded up, that is ±0.025. The cutoff and the size of the strains weren't tested.

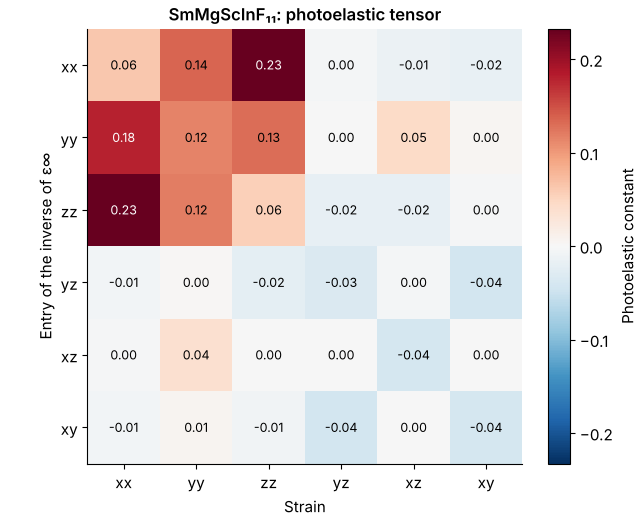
The photoelastic constants of ordering F2-67 (P1), with the atoms free: the change of each entry of the inverse of ε∞ for each strain.

The same stresses and forces give the elastic constants in GPa, with the atoms free:

```
 87.4   17.5   60.4    2.5   21.6    6.9
 17.5  175.8   29.9    1.9  -30.7    1.5
 60.4   29.9  107.4    9.3    8.4    1.3
  2.5    1.9    9.3   35.2    0.1  -16.1
 21.6  -30.7    8.4    0.1   99.9   -0.8
  6.9    1.5    1.3  -16.1   -0.8   28.9
```

Their inverse gives the strains for a pressure of 1 GPa as -0.8798, -0.4098, -0.3701, 0.3986, 0.0980, 0.4728%. Through p, ε∞ then changes by 0.01050, 0.01282 and 0.01485 along x, y and z, and over 2n that is 0.00350, 0.00425 and 0.00491 in the index for each GPa.

Sound bends light in proportion to n⁶p²/ρv³. The density ρ is 4467 kg/m³, and the speed v of a compression along each axis, taken as √(C/ρ) with that axis's own constant, is 4423, 6273 and 4904 m/s. With the light's polarisation as rows and the sound's direction as columns, the figures in 10⁻¹⁵ s³/kg are:

```
0.11  0.19  1.16
0.97  0.14  0.38
1.67  0.15  0.07
```

That leaves out the coupling to shear waves along an axis of low symmetry.

The error bars are numerical, and rounded up. They leave out the functional's own error, which is usually the larger, and all effects of temperature.

These are this log's own runs. The modes and the unstrained crystal's tensors are from those of the earlier logs, whose wall times name their builds.

```
Our DFT code, r²SCAN+rVV10, the stress and forces of a strained cell: 45 atoms (P1 at rest), 5×4×2 k-points, 500 eV, 19 s (median of 12 runs) on one NVIDIA H100 GPU
Our DFT code, r²SCAN, ε∞ of a strained cell: 45 atoms (P1 at rest), 4×3×1 k-points, 500 eV, 59 s (median of 12 runs) on one NVIDIA H100 GPU
Our DFT code, r²SCAN, ε∞ of a strained cell, from a finer mesh: 45 atoms (P1 at rest), 5×4×2 k-points, 500 eV, 159 s (median of 2 runs) on one NVIDIA H100 GPU
```

## Powder patterns and thermal motion of polymorph F2

DFT here is VASP in r²SCAN+rVV10.

The phonons here are calculated in the learned interatomic potential that was used for the structure search.

A powder pattern is how a laboratory would recognise the phase. The lines' places follow from the cell by Bragg's law, λ = 2d sin θ, and their strengths from the structure factor F = Σ f·exp(−2π² g·U·g)·exp(2πi g·r), summed over the atoms. Here g is the reciprocal vector of length 1/d, r an atom's place, U its tensor of mean square displacements, and f its scattering strength. For X-rays f starts at the atomic number and falls with sin θ/λ, and for neutrons it's a fixed length, which doesn't grow with the atomic number. Both come from standard tables for neutral, natural atoms. The wavelength is set to λ = 1.5406 Å (copper Kα₁) throughout.

Polymorph F2 is an ensemble of orderings. Patterns were simulated for ordering F2-67 (P1, 45 atoms) and ordering F2-1 (P1, 45 atoms), which stand for 94% and 6% of its weight at 300 K, each for itself and for any uncalculated orderings that are assigned to it. The drawn pattern is their sum with those weights. Each is a periodic ordering, so disorder within a crystal isn't included.

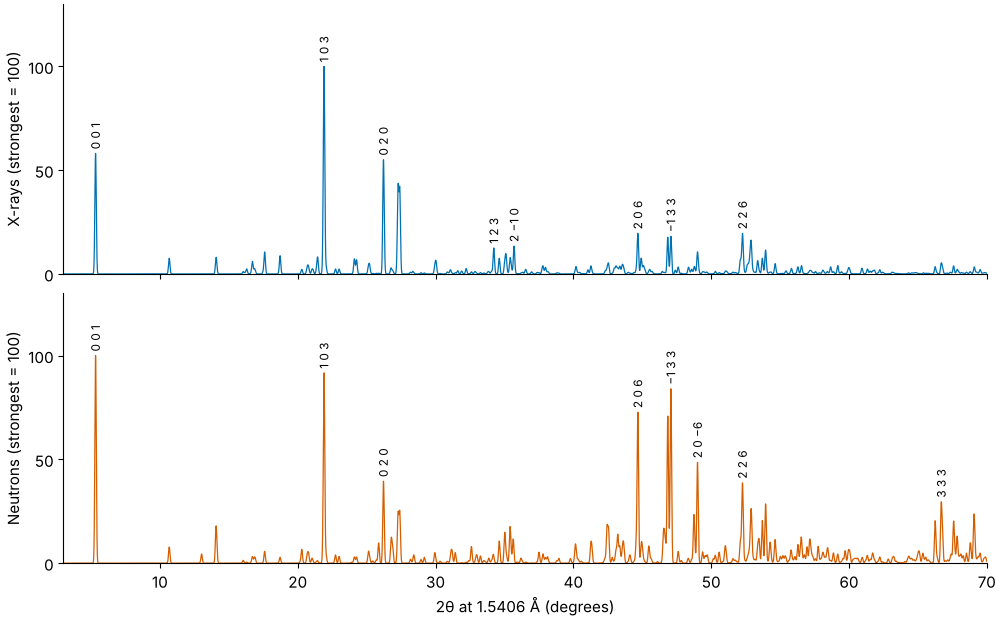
The calculated powder pattern of ordering F2-67 and ordering F2-1, added by their weights as separate crystallites, for X-rays (top) and neutrons (bottom). Lines are given a full width of 0.12°, and some strong peaks are labelled, in the conventional cell of ordering F2-67, by the reflection that adds the most at their top.

### Ordering F2-67

DFT's static cell, in P1, has a = 5.445, b = 6.757 and c = 16.585 Å, with α = 89.6°, β = 84.7° and γ = 89.2°. The thermal strain comes from the learned potential's phonons in twelve strained cells. To first order it is the elastic compliance times Σ E·γ/V, where E is a mode's energy with its zero-point part, γ its Grüneisen tensor and V the volume. At 300 K that gives 0.19%, 0.52% and 0.24% along a, b and c. The cell then has a = 5.455, b = 6.793 and c = 16.625 Å, with α = 89.7°, β = 85.0° and γ = 89.3°, which is 1.0% larger in volume. The fractional coordinates are left as DFT's.

#### Thermal motion

An atom of mass m has U = Σ E·e·e*/(m·ω²), averaged over the mesh's wave vectors and summed over the branches, where E is a mode's energy with its zero-point part and e the atom's part of its eigenvector. These come from the learned potential's harmonic phonons, on a mesh of 12×10×4. A finite mesh misses a little of the longest waves' motion. At 300 K the distinct sites have the following, in Å², with B = 8π²U for the mean.

| Element and Wyckoff letter | x | y | z | Least U | Middle | Greatest | Mean U | B |
| --- | --- | --- | --- | --- | --- | --- | --- | --- |
| Sm a | 0.3118 | 0.0070 | 0.9045 | 0.0053 | 0.0060 | 0.0071 | 0.0061 | 0.48 |
| Sm a | 0.8337 | 0.0037 | 0.7037 | 0.0053 | 0.0058 | 0.0069 | 0.0060 | 0.47 |
| Sc a | 0.0995 | 0.5028 | 0.9851 | 0.0048 | 0.0054 | 0.0060 | 0.0054 | 0.43 |
| Sm a | 0.5921 | 0.5057 | 0.8091 | 0.0050 | 0.0052 | 0.0068 | 0.0057 | 0.45 |
| F a | 0.0874 | 0.9597 | 0.8012 | 0.0068 | 0.0271 | 0.0862 | 0.0400 | 3.16 |
| F a | 0.5764 | 0.9749 | 0.9956 | 0.0067 | 0.0276 | 0.0295 | 0.0213 | 1.68 |
| F a | 0.9045 | 0.3310 | 0.7329 | 0.0067 | 0.0073 | 0.0381 | 0.0174 | 1.37 |
| F a | 0.7684 | 0.6608 | 0.6880 | 0.0073 | 0.0089 | 0.0173 | 0.0111 | 0.88 |
| F a | 0.4049 | 0.3313 | 0.9258 | 0.0076 | 0.0084 | 0.0201 | 0.0120 | 0.95 |
| F a | 0.0128 | 0.1963 | 0.9889 | 0.0062 | 0.0089 | 0.0212 | 0.0121 | 0.96 |
| F a | 0.7942 | 0.5058 | 0.0622 | 0.0053 | 0.0141 | 0.0279 | 0.0158 | 1.25 |
| F a | 0.2793 | 0.5625 | 0.7323 | 0.0066 | 0.0216 | 0.0321 | 0.0201 | 1.59 |
| F a | 0.9076 | 0.4966 | 0.8881 | 0.0065 | 0.0280 | 0.0338 | 0.0228 | 1.80 |
| F a | 0.4989 | 0.1841 | 0.7845 | 0.0075 | 0.0110 | 0.0241 | 0.0142 | 1.12 |
| F a | 0.6280 | 0.8470 | 0.8161 | 0.0073 | 0.0098 | 0.0261 | 0.0144 | 1.14 |
| Mg a | 0.3233 | 0.0129 | 0.5399 | 0.0058 | 0.0064 | 0.0078 | 0.0067 | 0.53 |
| Sc a | 0.8036 | 0.0068 | 0.3953 | 0.0051 | 0.0053 | 0.0055 | 0.0053 | 0.42 |
| In a | 0.0883 | 0.5089 | 0.6326 | 0.0048 | 0.0052 | 0.0063 | 0.0054 | 0.43 |
| In a | 0.6266 | 0.5084 | 0.4528 | 0.0052 | 0.0053 | 0.0056 | 0.0054 | 0.43 |
| F a | 0.0581 | 0.9948 | 0.4705 | 0.0058 | 0.0216 | 0.0226 | 0.0167 | 1.32 |
| F a | 0.5657 | 0.0427 | 0.6150 | 0.0065 | 0.0254 | 0.0315 | 0.0212 | 1.67 |
| F a | 0.8829 | 0.3181 | 0.3778 | 0.0060 | 0.0075 | 0.0174 | 0.0103 | 0.81 |
| F a | 0.8679 | 0.6966 | 0.3723 | 0.0058 | 0.0075 | 0.0170 | 0.0101 | 0.80 |
| F a | 0.4281 | 0.4959 | 0.5658 | 0.0055 | 0.0179 | 0.0257 | 0.0164 | 1.29 |
| F a | 0.1361 | 0.8253 | 0.6160 | 0.0060 | 0.0092 | 0.0203 | 0.0118 | 0.93 |
| F a | 0.1006 | 0.1994 | 0.6064 | 0.0060 | 0.0094 | 0.0234 | 0.0129 | 1.02 |
| F a | 0.3459 | 0.5180 | 0.3802 | 0.0062 | 0.0222 | 0.0225 | 0.0170 | 1.34 |
| F a | 0.9189 | 0.5187 | 0.5251 | 0.0061 | 0.0184 | 0.0270 | 0.0172 | 1.36 |
| F a | 0.5372 | 0.1910 | 0.4649 | 0.0062 | 0.0077 | 0.0192 | 0.0110 | 0.87 |
| F a | 0.5504 | 0.8258 | 0.4730 | 0.0061 | 0.0081 | 0.0192 | 0.0111 | 0.88 |
| In a | 0.3586 | 0.0070 | 0.2126 | 0.0049 | 0.0050 | 0.0052 | 0.0050 | 0.40 |
| Mg a | 0.8309 | 0.0031 | 0.0661 | 0.0057 | 0.0066 | 0.0076 | 0.0066 | 0.52 |
| Mg a | 0.0863 | 0.5070 | 0.3063 | 0.0052 | 0.0069 | 0.0073 | 0.0065 | 0.51 |
| Sc a | 0.5556 | 0.5057 | 0.1617 | 0.0051 | 0.0054 | 0.0055 | 0.0054 | 0.42 |
| F a | 0.1116 | 0.0217 | 0.1293 | 0.0058 | 0.0256 | 0.0272 | 0.0195 | 1.54 |
| F a | 0.5672 | 0.0059 | 0.3093 | 0.0056 | 0.0229 | 0.0255 | 0.0180 | 1.42 |
| F a | 0.6217 | 0.1927 | 0.1380 | 0.0060 | 0.0077 | 0.0192 | 0.0110 | 0.86 |
| F a | 0.3386 | 0.6674 | 0.9069 | 0.0061 | 0.0066 | 0.0614 | 0.0247 | 1.95 |
| F a | 0.3053 | 0.3254 | 0.2369 | 0.0058 | 0.0073 | 0.0186 | 0.0106 | 0.83 |
| F a | 0.2921 | 0.6893 | 0.2328 | 0.0060 | 0.0073 | 0.0188 | 0.0107 | 0.84 |
| F a | 0.0612 | 0.0088 | 0.3013 | 0.0055 | 0.0145 | 0.0307 | 0.0169 | 1.33 |
| F a | 0.2972 | 0.5074 | 0.0810 | 0.0060 | 0.0186 | 0.0244 | 0.0163 | 1.29 |
| F a | 0.8188 | 0.4948 | 0.2345 | 0.0061 | 0.0201 | 0.0204 | 0.0155 | 1.22 |
| F a | 0.6359 | 0.8171 | 0.1449 | 0.0062 | 0.0075 | 0.0189 | 0.0109 | 0.86 |
| F a | 0.0302 | 0.8120 | 0.9977 | 0.0058 | 0.0095 | 0.0249 | 0.0134 | 1.06 |

| T (K) | Mean U of Sm | Mean U of Sc | Mean U of F | Mean U of Mg | Mean U of In |
| --- | --- | --- | --- | --- | --- |
| 0 | 0.0010 | 0.0016 | 0.0045 | 0.0025 | 0.0011 |
| 100 | 0.0022 | 0.0024 | 0.0068 | 0.0033 | 0.0020 |
| 200 | 0.0040 | 0.0038 | 0.0111 | 0.0048 | 0.0036 |
| 300 | 0.0059 | 0.0054 | 0.0159 | 0.0066 | 0.0053 |
| 400 | 0.0078 | 0.0070 | 0.0208 | 0.0085 | 0.0070 |
| 600 | 0.0117 | 0.0103 | 0.0308 | 0.0124 | 0.0104 |
| 900 | 0.0175 | 0.0153 | 0.0459 | 0.0183 | 0.0155 |

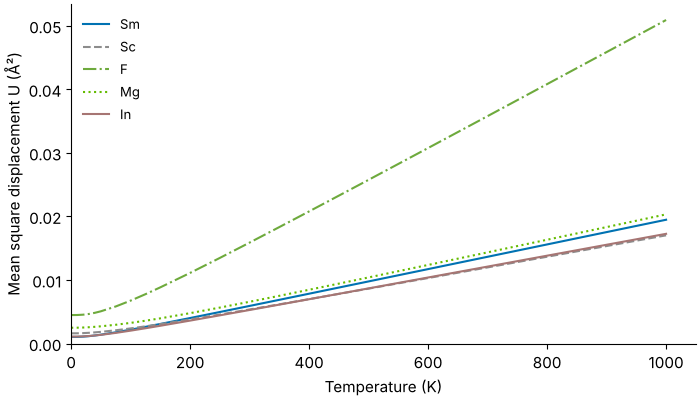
The harmonic mean square displacement along one direction in ordering F2-67, averaged over directions and over each element's atoms. What remains at 0 K is zero-point motion.

#### The strongest X-ray line, worked through

For 1 0 3, d = 4.0529 Å, so 2θ = 21.91° and sin θ/λ = 0.1234 per Å. Each element's sum is over its atoms in the calculated cell of 45, and holds their phases and thermal factors.

| Element | f (electrons) | Sum, real part | Imaginary part |
| --- | --- | --- | --- |
| Sm | 55.90 | 2.898 | −0.061 |
| Sc | 17.53 | 2.888 | 0.521 |
| F | 7.98 | 6.372 | 0.397 |
| Mg | 9.99 | 2.896 | −0.134 |
| In | 44.18 | 2.971 | −0.204 |

Adding f times each sum gives |F| = 423.7 electrons. The line's strength is |F|² times the number of equivalent reflections, 2, times the Lorentz and polarisation factor (1 + cos²2θ)/(sin²θ·cos θ) = 52.5. Neutrons have the same form without the factor 1 + cos²2θ.

#### Lines

From 2θ = 3.1° to 70°, 283 distinct reflections reach 1% of the strongest for X-rays or for neutrons. These are the 150 strongest. Reflections that overlap are listed apart.

| h k l | d (Å) | 2θ (°) | Equivalents | X-ray F (electrons) | X-ray strength (strongest = 100) | Neutron F (fm) | Neutron strength (strongest = 100) |
| --- | --- | --- | --- | --- | --- | --- | --- |
| 0 0 1 | 16.5622 | 5.33 | 2 | 78.2 | 59.8 | 26.6 | 100.0 |
| 0 0 2 | 8.2811 | 10.67 | 2 | 55.7 | 7.5 | 14.6 | 7.5 |
| 0 1 0 | 6.7921 | 13.02 | 2 | 3.9 | 0.0 | 13.5 | 4.3 |
| 0 1 1 | 6.2923 | 14.06 | 2 | 54.3 | 4.1 | 22.9 | 10.7 |
| 0 1 −1 | 6.2761 | 14.10 | 2 | 60.1 | 5.0 | 19.6 | 7.8 |
| 1 0 0 | 5.4338 | 16.30 | 2 | 50.0 | 2.6 | 5.8 | 0.5 |
| 1 0 1 | 5.3014 | 16.71 | 2 | 80.9 | 6.4 | 14.9 | 3.2 |
| 1 0 −1 | 5.0349 | 17.60 | 2 | 113.6 | 11.3 | 21.3 | 5.9 |
| 1 0 2 | 4.7360 | 18.72 | 2 | 109.6 | 9.3 | 15.5 | 2.8 |
| 1 0 −2 | 4.3720 | 20.30 | 2 | 59.7 | 2.3 | 26.2 | 6.8 |
| 0 1 3 | 4.2918 | 20.68 | 2 | 64.9 | 2.6 | 17.8 | 3.1 |
| 0 1 −3 | 4.2764 | 20.75 | 2 | 62.2 | 2.4 | 17.4 | 2.9 |
| 0 0 4 | 4.1406 | 21.44 | 2 | 115.4 | 7.8 | 10.3 | 1.0 |
| 1 1 −1 | 4.0630 | 21.86 | 2 | 79.9 | 3.6 | 20.4 | 3.6 |
| 1 0 3 | 4.0529 | 21.91 | 2 | 423.7 | 100.0 | 101.7 | 88.9 |
| −1 1 1 | 4.0268 | 22.06 | 2 | 78.7 | 3.4 | 21.2 | 3.8 |
| 1 1 2 | 3.9068 | 22.74 | 2 | 70.4 | 2.6 | 22.4 | 4.0 |
| 1 −1 2 | 3.8632 | 23.00 | 2 | 70.5 | 2.5 | 20.2 | 3.2 |
| 1 1 −2 | 3.6883 | 24.11 | 2 | 129.5 | 7.7 | 20.7 | 3.0 |
| −1 1 2 | 3.6643 | 24.27 | 2 | 126.8 | 7.2 | 20.8 | 3.0 |
| 0 1 4 | 3.5412 | 25.13 | 2 | 88.4 | 3.3 | 27.6 | 5.0 |
| 0 1 −4 | 3.5297 | 25.21 | 2 | 100.0 | 4.2 | 19.6 | 2.5 |
| 1 0 4 | 3.4408 | 25.87 | 2 | 31.1 | 0.4 | 39.9 | 9.9 |
| 0 2 0 | 3.3961 | 26.22 | 2 | 385.0 | 56.7 | 80.6 | 39.6 |
| 0 2 1 | 3.3292 | 26.76 | 2 | 75.7 | 2.1 | 24.4 | 3.5 |
| 0 2 −1 | 3.3244 | 26.80 | 2 | 53.4 | 1.0 | 39.6 | 9.1 |
| 0 0 5 | 3.3124 | 26.89 | 2 | 66.4 | 1.6 | 34.5 | 6.9 |
| 1 1 −3 | 3.2662 | 27.28 | 2 | 341.4 | 41.0 | 63.6 | 22.8 |
| −1 1 3 | 3.2518 | 27.41 | 2 | 344.2 | 41.3 | 66.0 | 24.4 |
| 0 2 −2 | 3.1381 | 28.42 | 2 | 35.5 | 0.4 | 27.1 | 3.8 |
| 1 −1 4 | 3.0569 | 29.19 | 2 | 39.8 | 0.5 | 23.8 | 2.8 |
| 0 1 5 | 2.9816 | 29.94 | 2 | 111.9 | 3.6 | 32.6 | 5.0 |
| 0 1 −5 | 2.9730 | 30.03 | 2 | 144.5 | 6.0 | 11.3 | 0.6 |
| 1 1 −4 | 2.8718 | 31.12 | 2 | 18.3 | 0.1 | 30.7 | 4.1 |
| −1 1 4 | 2.8635 | 31.21 | 2 | 22.3 | 0.1 | 27.5 | 3.3 |
| 1 −2 1 | 2.8439 | 31.43 | 2 | 48.4 | 0.6 | 33.9 | 5.0 |
| 1 2 2 | 2.7756 | 32.23 | 2 | 104.6 | 2.7 | 10.6 | 0.5 |
| 1 −2 2 | 2.7444 | 32.60 | 2 | 65.5 | 1.0 | 44.2 | 7.9 |
| 2 0 0 | 2.7169 | 32.94 | 2 | 14.0 | 0.0 | 26.2 | 2.7 |
| 1 1 5 | 2.7108 | 33.02 | 2 | 28.4 | 0.2 | 26.6 | 2.8 |
| 0 2 −4 | 2.6211 | 34.18 | 2 | 57.3 | 0.7 | 31.3 | 3.6 |
| 1 2 3 | 2.6174 | 34.23 | 2 | 236.6 | 12.1 | 16.5 | 1.0 |
| 1 −2 3 | 2.5889 | 34.62 | 2 | 191.9 | 7.8 | 53.9 | 10.5 |
| 0 1 6 | 2.5605 | 35.02 | 2 | 153.8 | 4.9 | 63.5 | 14.2 |
| 0 1 −6 | 2.5540 | 35.11 | 2 | 205.0 | 8.6 | 21.3 | 1.6 |
| 2 1 1 | 2.5348 | 35.38 | 2 | 82.8 | 1.4 | 38.3 | 5.1 |
| 2 1 0 | 2.5325 | 35.42 | 2 | 177.1 | 6.3 | 61.5 | 13.1 |
| 2 0 −2 | 2.5175 | 35.63 | 2 | 51.6 | 0.5 | 58.6 | 11.8 |
| 2 −1 1 | 2.5140 | 35.68 | 2 | 126.7 | 3.2 | 2.6 | 0.0 |
| 2 −1 0 | 2.5128 | 35.70 | 2 | 235.5 | 10.9 | 13.2 | 0.6 |
| 1 1 6 | 2.3961 | 37.51 | 2 | 59.6 | 0.6 | 39.9 | 5.0 |
| 1 0 −6 | 2.3789 | 37.79 | 2 | 112.1 | 2.2 | 31.8 | 3.1 |
| 0 3 1 | 2.2443 | 40.15 | 2 | 43.9 | 0.3 | 36.3 | 3.6 |
| 1 0 7 | 2.2419 | 40.19 | 2 | 131.1 | 2.6 | 29.2 | 2.3 |
| 2 0 −4 | 2.1860 | 41.27 | 2 | 146.0 | 3.0 | 23.4 | 1.4 |
| 0 3 2 | 2.1859 | 41.27 | 2 | 78.2 | 0.9 | 51.8 | 7.0 |
| 0 3 −2 | 2.1819 | 41.35 | 2 | 71.6 | 0.7 | 49.2 | 6.3 |
| 1 2 −5 | 2.1281 | 42.44 | 2 | 135.1 | 2.5 | 82.0 | 16.8 |
| 1 −1 7 | 2.1238 | 42.53 | 2 | 149.6 | 3.0 | 28.1 | 2.0 |
| −1 2 5 | 2.1226 | 42.56 | 2 | 135.5 | 2.5 | 74.8 | 13.9 |
| 1 0 −7 | 2.1034 | 42.97 | 2 | 138.7 | 2.5 | 17.1 | 0.7 |
| 0 3 3 | 2.0974 | 43.09 | 2 | 107.0 | 1.5 | 39.5 | 3.8 |
| 1 3 1 | 2.0914 | 43.22 | 2 | 120.3 | 1.9 | 73.9 | 13.2 |
| 2 1 −4 | 2.0852 | 43.36 | 2 | 156.9 | 3.2 | 54.3 | 7.1 |
| −2 1 4 | 2.0765 | 43.55 | 2 | 150.8 | 2.9 | 47.0 | 5.3 |
| 1 −3 1 | 2.0730 | 43.63 | 2 | 94.9 | 1.1 | 54.2 | 7.0 |
| 0 0 8 | 2.0703 | 43.69 | 2 | 48.9 | 0.3 | 34.2 | 2.8 |
| 1 3 2 | 2.0522 | 44.09 | 2 | 56.5 | 0.4 | 38.1 | 3.4 |
| 1 −3 2 | 2.0332 | 44.53 | 2 | 55.1 | 0.4 | 34.4 | 2.7 |
| 2 2 −2 | 2.0315 | 44.57 | 2 | 71.1 | 0.6 | 40.7 | 3.8 |
| 2 0 6 | 2.0265 | 44.68 | 2 | 413.1 | 20.4 | 180.1 | 74.0 |
| 2 0 −5 | 2.0164 | 44.92 | 2 | 192.8 | 4.4 | 45.5 | 4.7 |
| 1 3 −2 | 2.0164 | 44.92 | 2 | 155.8 | 2.9 | 30.3 | 2.1 |
| −2 2 2 | 2.0134 | 44.99 | 2 | 79.1 | 0.7 | 54.4 | 6.7 |
| 1 0 8 | 1.9932 | 45.47 | 2 | 99.3 | 1.1 | 60.8 | 8.2 |
| 1 2 −6 | 1.9501 | 46.53 | 2 | 31.1 | 0.1 | 68.0 | 9.8 |
| 2 1 6 | 1.9478 | 46.59 | 2 | 67.3 | 0.5 | 47.7 | 4.8 |
| −1 2 6 | 1.9468 | 46.62 | 2 | 36.3 | 0.1 | 45.2 | 4.3 |
| 2 2 −3 | 1.9443 | 46.68 | 2 | 19.8 | 0.0 | 60.4 | 7.7 |
| 1 3 −3 | 1.9378 | 46.85 | 2 | 398.2 | 17.0 | 172.6 | 62.6 |
| 2 1 −5 | 1.9363 | 46.88 | 2 | 76.3 | 0.6 | 50.9 | 5.4 |
| −2 1 5 | 1.9298 | 47.05 | 2 | 76.2 | 0.6 | 50.9 | 5.4 |
| −2 2 3 | 1.9293 | 47.06 | 2 | 42.6 | 0.2 | 75.8 | 12.0 |
| −1 3 3 | 1.9287 | 47.08 | 2 | 403.5 | 17.3 | 178.7 | 66.5 |
| 1 −1 8 | 1.9086 | 47.61 | 2 | 185.7 | 3.6 | 53.5 | 5.9 |
| 1 0 −8 | 1.8809 | 48.35 | 2 | 173.9 | 3.0 | 28.2 | 1.6 |
| 2 0 7 | 1.8665 | 48.75 | 2 | 68.1 | 0.5 | 104.4 | 21.4 |
| 2 0 −6 | 1.8572 | 49.01 | 2 | 336.5 | 11.0 | 161.1 | 50.5 |
| 1 3 −4 | 1.8444 | 49.37 | 2 | 3.5 | 0.0 | 51.9 | 5.2 |
| −1 3 4 | 1.8378 | 49.56 | 2 | 11.3 | 0.0 | 38.3 | 2.8 |
| −2 2 4 | 1.8322 | 49.72 | 2 | 72.8 | 0.5 | 43.4 | 3.6 |
| −1 1 8 | 1.8124 | 50.30 | 2 | 81.0 | 0.6 | 36.5 | 2.5 |
| 1 3 5 | 1.8030 | 50.58 | 2 | 36.8 | 0.1 | 49.1 | 4.5 |
| 1 2 −7 | 1.7891 | 51.01 | 2 | 73.6 | 0.5 | 56.2 | 5.8 |
| 1 −3 5 | 1.7867 | 51.08 | 2 | 46.1 | 0.2 | 43.0 | 3.4 |
| 0 3 6 | 1.7537 | 52.11 | 2 | 265.2 | 5.9 | 69.2 | 8.4 |
| 2 3 0 | 1.7490 | 52.26 | 2 | 293.7 | 7.2 | 77.9 | 10.6 |
| 2 2 6 | 1.7488 | 52.27 | 2 | 319.2 | 8.5 | 114.2 | 22.8 |
| 0 3 −6 | 1.7474 | 52.31 | 2 | 263.1 | 5.8 | 67.2 | 7.9 |
| 1 1 9 | 1.7349 | 52.72 | 2 | 220.3 | 4.0 | 46.3 | 3.7 |
| 2 −2 6 | 1.7317 | 52.82 | 2 | 260.8 | 5.6 | 53.8 | 5.0 |
| 2 −3 0 | 1.7297 | 52.89 | 2 | 293.2 | 7.0 | 78.0 | 10.4 |
| 1 −1 9 | 1.7287 | 52.92 | 2 | 260.4 | 5.5 | 86.9 | 12.9 |
| 3 1 3 | 1.7153 | 53.37 | 2 | 272.2 | 5.9 | 59.0 | 5.9 |
| 2 0 −7 | 1.7120 | 53.48 | 2 | 53.6 | 0.2 | 76.4 | 9.8 |
| 3 −1 3 | 1.7051 | 53.71 | 2 | 321.2 | 8.1 | 113.1 | 21.4 |
| 1 0 −9 | 1.6987 | 53.93 | 2 | 218.7 | 3.7 | 76.2 | 9.7 |
| 0 4 0 | 1.6980 | 53.96 | 2 | 325.4 | 8.3 | 108.5 | 19.6 |
| 0 4 1 | 1.6898 | 54.24 | 2 | 48.6 | 0.2 | 41.1 | 2.8 |
| 0 4 −1 | 1.6885 | 54.28 | 2 | 30.1 | 0.1 | 57.2 | 5.4 |
| 3 0 −3 | 1.6783 | 54.64 | 2 | 259.9 | 5.1 | 79.0 | 10.2 |
| 3 1 4 | 1.6678 | 55.02 | 2 | 49.1 | 0.2 | 45.0 | 3.3 |
| 2 3 4 | 1.6463 | 55.80 | 2 | 99.8 | 0.7 | 54.0 | 4.6 |
| 0 3 7 | 1.6388 | 56.07 | 2 | 18.2 | 0.0 | 41.6 | 2.7 |
| 2 2 −6 | 1.6331 | 56.29 | 2 | 222.4 | 3.5 | 61.3 | 5.8 |
| 0 3 −7 | 1.6328 | 56.30 | 2 | 16.7 | 0.0 | 41.4 | 2.7 |
| 2 −2 7 | 1.6284 | 56.46 | 2 | 8.5 | 0.0 | 49.1 | 3.7 |
| 2 −3 4 | 1.6268 | 56.53 | 2 | 101.6 | 0.7 | 59.3 | 5.4 |
| −2 2 6 | 1.6259 | 56.56 | 2 | 219.6 | 3.4 | 57.9 | 5.2 |
| 0 2 9 | 1.6205 | 56.77 | 2 | 46.0 | 0.1 | 46.8 | 3.4 |
| 0 2 −9 | 1.6155 | 56.96 | 2 | 29.3 | 0.1 | 67.7 | 7.0 |
| 3 2 1 | 1.6105 | 57.15 | 2 | 60.3 | 0.2 | 68.4 | 7.1 |
| 0 1 −10 | 1.6077 | 57.26 | 2 | 135.6 | 1.3 | 46.9 | 3.3 |
| 3 −2 1 | 1.5948 | 57.76 | 2 | 65.8 | 0.3 | 74.8 | 8.3 |
| 1 −1 10 | 1.5771 | 58.47 | 2 | 52.4 | 0.2 | 54.7 | 4.4 |
| 1 4 3 | 1.5724 | 58.67 | 2 | 211.3 | 2.9 | 4.9 | 0.0 |
| 2 −3 5 | 1.5674 | 58.87 | 2 | 56.1 | 0.2 | 50.1 | 3.6 |
| 1 −4 3 | 1.5600 | 59.18 | 2 | 253.2 | 4.1 | 46.0 | 3.0 |
| 1 0 −10 | 1.5472 | 59.72 | 2 | 63.2 | 0.2 | 64.2 | 5.8 |
| 2 1 −8 | 1.5418 | 59.95 | 2 | 130.9 | 1.1 | 48.3 | 3.3 |
| −2 1 8 | 1.5392 | 60.06 | 2 | 137.7 | 1.2 | 53.3 | 4.0 |
| 2 3 −5 | 1.5104 | 61.33 | 2 | 61.1 | 0.2 | 49.5 | 3.3 |
| 2 1 −9 | 1.4336 | 65.00 | 2 | 19.2 | 0.0 | 48.5 | 2.9 |
| −2 1 9 | 1.4317 | 65.10 | 2 | 16.5 | 0.0 | 56.5 | 4.0 |
| 3 1 −6 | 1.4270 | 65.34 | 2 | 16.9 | 0.0 | 56.8 | 4.0 |
| 1 3 9 | 1.4096 | 66.25 | 2 | 258.4 | 3.3 | 127.7 | 19.9 |
| 3 3 3 | 1.4014 | 66.69 | 2 | 309.2 | 4.7 | 148.1 | 26.5 |
| 1 −3 9 | 1.3997 | 66.78 | 2 | 237.7 | 2.7 | 101.0 | 12.3 |
| 2 4 4 | 1.3878 | 67.43 | 2 | 46.8 | 0.1 | 47.5 | 2.7 |
| 3 −3 3 | 1.3849 | 67.59 | 2 | 292.9 | 4.1 | 127.8 | 19.4 |
| 2 4 −3 | 1.3833 | 67.68 | 2 | 22.4 | 0.0 | 45.8 | 2.5 |
| 0 0 12 | 1.3802 | 67.85 | 2 | 181.9 | 1.6 | 97.9 | 11.3 |
| 3 3 4 | 1.3752 | 68.13 | 2 | 41.8 | 0.1 | 57.6 | 3.9 |
| −2 4 3 | 1.3725 | 68.28 | 2 | 33.8 | 0.1 | 47.8 | 2.7 |
| 2 0 11 | 1.3684 | 68.52 | 2 | 87.6 | 0.4 | 50.8 | 3.0 |
| 1 2 11 | 1.3637 | 68.79 | 2 | 127.2 | 0.7 | 66.3 | 5.1 |
| 4 0 1 | 1.3636 | 68.79 | 2 | 78.3 | 0.3 | 46.4 | 2.5 |
| 3 −3 4 | 1.3592 | 69.05 | 2 | 29.3 | 0.0 | 85.0 | 8.3 |
| 4 0 0 | 1.3584 | 69.09 | 2 | 262.7 | 3.1 | 118.6 | 16.2 |
| 1 −2 11 | 1.3570 | 69.17 | 2 | 103.4 | 0.5 | 46.9 | 2.5 |

### Ordering F2-1

DFT's static cell, in P1, has a = 5.472, b = 6.737 and c = 16.528 Å, with α = 89.4°, β = 84.8° and γ = 89.1°. The thermal strain comes from the learned potential's phonons in twelve strained cells. To first order it is the elastic compliance times Σ E·γ/V, where E is a mode's energy with its zero-point part, γ its Grüneisen tensor and V the volume. At 300 K that gives 0.41%, 0.64% and 0.40% along a, b and c. The cell then has a = 5.494, b = 6.780 and c = 16.593 Å, with α = 89.6°, β = 85.1° and γ = 89.3°, which is 1.5% larger in volume. The fractional coordinates are left as DFT's.

#### Thermal motion

An atom of mass m has U = Σ E·e·e*/(m·ω²), averaged over the mesh's wave vectors and summed over the branches, where E is a mode's energy with its zero-point part and e the atom's part of its eigenvector. These come from the learned potential's harmonic phonons, on a mesh of 12×10×4. A finite mesh misses a little of the longest waves' motion. At 300 K the distinct sites have the following, in Å², with B = 8π²U for the mean.

| Element and Wyckoff letter | x | y | z | Least U | Middle | Greatest | Mean U | B |
| --- | --- | --- | --- | --- | --- | --- | --- | --- |
| F a | 0.0803 | 0.9833 | 0.8018 | 0.0061 | 0.0235 | 0.0253 | 0.0183 | 1.45 |
| F a | 0.5796 | 0.0302 | 0.9510 | 0.0068 | 0.0253 | 0.0293 | 0.0205 | 1.62 |
| F a | 0.8909 | 0.3132 | 0.7174 | 0.0063 | 0.0075 | 0.0188 | 0.0109 | 0.86 |
| F a | 0.8727 | 0.6788 | 0.7081 | 0.0062 | 0.0078 | 0.0188 | 0.0109 | 0.86 |
| F a | 0.4071 | 0.4894 | 0.8906 | 0.0055 | 0.0144 | 0.0302 | 0.0167 | 1.32 |
| F a | 0.1117 | 0.1861 | 0.9434 | 0.0060 | 0.0083 | 0.0234 | 0.0126 | 0.99 |
| F a | 0.9043 | 0.3272 | 0.0687 | 0.0070 | 0.0074 | 0.0292 | 0.0146 | 1.15 |
| F a | 0.3664 | 0.5139 | 0.7155 | 0.0061 | 0.0205 | 0.0222 | 0.0163 | 1.28 |
| F a | 0.8941 | 0.5027 | 0.8659 | 0.0059 | 0.0200 | 0.0272 | 0.0177 | 1.40 |
| F a | 0.5390 | 0.1877 | 0.8022 | 0.0063 | 0.0074 | 0.0187 | 0.0108 | 0.85 |
| F a | 0.5595 | 0.8088 | 0.8116 | 0.0062 | 0.0076 | 0.0183 | 0.0107 | 0.84 |
| F a | 0.1178 | 0.9778 | 0.4597 | 0.0061 | 0.0167 | 0.0239 | 0.0156 | 1.23 |
| F a | 0.5226 | 0.9868 | 0.6521 | 0.0059 | 0.0188 | 0.0249 | 0.0165 | 1.30 |
| F a | 0.9015 | 0.3022 | 0.3902 | 0.0063 | 0.0103 | 0.0209 | 0.0125 | 0.99 |
| F a | 0.8590 | 0.6839 | 0.3763 | 0.0063 | 0.0103 | 0.0185 | 0.0117 | 0.92 |
| F a | 0.2891 | 0.6863 | 0.5664 | 0.0061 | 0.0103 | 0.0181 | 0.0115 | 0.91 |
| F a | 0.0228 | 0.0061 | 0.6219 | 0.0054 | 0.0167 | 0.0278 | 0.0166 | 1.31 |
| F a | 0.3250 | 0.3041 | 0.5767 | 0.0059 | 0.0104 | 0.0212 | 0.0125 | 0.99 |
| F a | 0.3235 | 0.5315 | 0.3908 | 0.0064 | 0.0270 | 0.0310 | 0.0215 | 1.69 |
| F a | 0.8662 | 0.4587 | 0.5672 | 0.0063 | 0.0257 | 0.0320 | 0.0213 | 1.68 |
| F a | 0.5434 | 0.1605 | 0.4605 | 0.0064 | 0.0067 | 0.0292 | 0.0141 | 1.11 |
| F a | 0.6509 | 0.8387 | 0.4974 | 0.0068 | 0.0073 | 0.0216 | 0.0119 | 0.94 |
| F a | 0.1526 | 0.9453 | 0.1218 | 0.0065 | 0.0200 | 0.0332 | 0.0199 | 1.57 |
| F a | 0.5424 | 0.9743 | 0.3229 | 0.0062 | 0.0178 | 0.0261 | 0.0167 | 1.32 |
| F a | 0.5334 | 0.1637 | 0.1202 | 0.0069 | 0.0077 | 0.0286 | 0.0144 | 1.14 |
| F a | 0.1405 | 0.8130 | 0.9495 | 0.0060 | 0.0082 | 0.0207 | 0.0116 | 0.92 |
| F a | 0.3319 | 0.3034 | 0.2485 | 0.0065 | 0.0088 | 0.0224 | 0.0126 | 0.99 |
| F a | 0.2909 | 0.6766 | 0.2373 | 0.0063 | 0.0086 | 0.0203 | 0.0117 | 0.93 |
| F a | 0.0223 | 0.0057 | 0.2889 | 0.0053 | 0.0171 | 0.0274 | 0.0166 | 1.31 |
| F a | 0.2968 | 0.5382 | 0.0629 | 0.0063 | 0.0218 | 0.0363 | 0.0215 | 1.70 |
| F a | 0.8586 | 0.4498 | 0.2367 | 0.0066 | 0.0265 | 0.0302 | 0.0211 | 1.66 |
| F a | 0.6698 | 0.8325 | 0.1614 | 0.0077 | 0.0083 | 0.0174 | 0.0111 | 0.88 |
| F a | 0.7732 | 0.6577 | 0.0283 | 0.0078 | 0.0082 | 0.0184 | 0.0115 | 0.90 |
| Mg a | 0.3335 | 0.0013 | 0.8759 | 0.0057 | 0.0068 | 0.0077 | 0.0067 | 0.53 |
| Mg a | 0.1080 | 0.4934 | 0.6426 | 0.0060 | 0.0065 | 0.0076 | 0.0067 | 0.53 |
| Mg a | 0.0916 | 0.4906 | 0.3138 | 0.0065 | 0.0066 | 0.0080 | 0.0070 | 0.55 |
| Sc a | 0.6314 | 0.4980 | 0.7877 | 0.0054 | 0.0055 | 0.0056 | 0.0055 | 0.43 |
| Sc a | 0.3373 | 0.9964 | 0.5523 | 0.0050 | 0.0054 | 0.0057 | 0.0054 | 0.42 |
| Sc a | 0.8226 | 0.9943 | 0.3949 | 0.0050 | 0.0055 | 0.0060 | 0.0055 | 0.44 |
| In a | 0.7984 | 0.9961 | 0.7304 | 0.0051 | 0.0053 | 0.0054 | 0.0052 | 0.41 |
| In a | 0.0860 | 0.4989 | 0.9679 | 0.0048 | 0.0051 | 0.0058 | 0.0052 | 0.41 |
| In a | 0.3552 | 0.9911 | 0.2195 | 0.0049 | 0.0053 | 0.0062 | 0.0054 | 0.43 |
| Sm a | 0.5986 | 0.4991 | 0.4781 | 0.0053 | 0.0057 | 0.0088 | 0.0066 | 0.52 |
| Sm a | 0.8536 | 0.9947 | 0.0389 | 0.0051 | 0.0059 | 0.0063 | 0.0058 | 0.46 |
| Sm a | 0.5833 | 0.4960 | 0.1504 | 0.0053 | 0.0059 | 0.0063 | 0.0058 | 0.46 |

| T (K) | Mean U of F | Mean U of Mg | Mean U of Sc | Mean U of In | Mean U of Sm |
| --- | --- | --- | --- | --- | --- |
| 0 | 0.0044 | 0.0025 | 0.0016 | 0.0011 | 0.0011 |
| 100 | 0.0065 | 0.0033 | 0.0024 | 0.0020 | 0.0022 |
| 200 | 0.0105 | 0.0049 | 0.0039 | 0.0036 | 0.0041 |
| 300 | 0.0150 | 0.0068 | 0.0055 | 0.0053 | 0.0061 |
| 400 | 0.0196 | 0.0088 | 0.0071 | 0.0070 | 0.0080 |
| 600 | 0.0289 | 0.0128 | 0.0105 | 0.0104 | 0.0120 |
| 900 | 0.0431 | 0.0190 | 0.0156 | 0.0156 | 0.0180 |

#### The strongest X-ray line, worked through

For 1 0 3, d = 4.0604 Å, so 2θ = 21.87° and sin θ/λ = 0.1231 per Å. Each element's sum is over its atoms in the calculated cell of 45, and holds their phases and thermal factors.

| Element | f (electrons) | Sum, real part | Imaginary part |
| --- | --- | --- | --- |
| F | 7.98 | 6.144 | −0.123 |
| Mg | 9.99 | 2.901 | 0.186 |
| Sc | 17.53 | 2.977 | −0.024 |
| In | 44.19 | 2.972 | −0.044 |
| Sm | 55.92 | 2.917 | 0.234 |

Adding f times each sum gives |F| = 424.8 electrons. The line's strength is |F|² times the number of equivalent reflections, 2, times the Lorentz and polarisation factor (1 + cos²2θ)/(sin²θ·cos θ) = 52.7. Neutrons have the same form without the factor 1 + cos²2θ.

#### Lines

From 2θ = 3.1° to 70°, 301 distinct reflections reach 1% of the strongest for X-rays or for neutrons. These are the 150 strongest. Reflections that overlap are listed apart.

| h k l | d (Å) | 2θ (°) | Equivalents | X-ray F (electrons) | X-ray strength (strongest = 100) | Neutron F (fm) | Neutron strength (strongest = 100) |
| --- | --- | --- | --- | --- | --- | --- | --- |
| 0 0 1 | 16.5327 | 5.34 | 2 | 62.2 | 37.4 | 21.5 | 73.7 |
| 0 0 2 | 8.2664 | 10.69 | 2 | 63.3 | 9.6 | 15.7 | 9.8 |
| 0 1 0 | 6.7793 | 13.05 | 2 | 6.0 | 0.1 | 13.5 | 4.9 |
| 0 1 1 | 6.2844 | 14.08 | 2 | 23.1 | 0.7 | 23.8 | 13.1 |
| 0 1 −1 | 6.2606 | 14.14 | 2 | 18.2 | 0.4 | 25.5 | 14.9 |
| 0 0 3 | 5.5109 | 16.07 | 2 | 68.5 | 4.9 | 2.0 | 0.1 |
| 1 0 0 | 5.4738 | 16.18 | 2 | 90.0 | 8.4 | 4.1 | 0.3 |
| 1 0 1 | 5.3337 | 16.61 | 2 | 69.1 | 4.7 | 14.6 | 3.5 |
| 0 1 2 | 5.2559 | 16.86 | 2 | 68.3 | 4.4 | 20.3 | 6.7 |
| 0 1 −2 | 5.2281 | 16.95 | 2 | 71.0 | 4.7 | 19.2 | 5.9 |
| 1 0 −1 | 5.0691 | 17.48 | 2 | 117.0 | 12.1 | 12.3 | 2.3 |
| 1 0 2 | 4.7542 | 18.65 | 2 | 87.2 | 5.9 | 17.1 | 3.9 |
| 1 0 −2 | 4.3948 | 20.19 | 2 | 42.5 | 1.2 | 31.9 | 11.6 |
| 0 1 3 | 4.2876 | 20.70 | 2 | 76.4 | 3.6 | 17.2 | 3.2 |
| 1 1 0 | 4.2847 | 20.71 | 2 | 53.4 | 1.8 | 16.2 | 2.8 |
| 0 1 −3 | 4.2650 | 20.81 | 2 | 78.3 | 3.8 | 16.5 | 2.9 |
| 1 1 1 | 4.2202 | 21.03 | 2 | 83.7 | 4.2 | 20.9 | 4.6 |
| 1 −1 1 | 4.1641 | 21.32 | 2 | 85.3 | 4.2 | 19.1 | 3.7 |
| 0 0 4 | 4.1332 | 21.48 | 2 | 128.3 | 9.5 | 14.6 | 2.2 |
| 1 1 −1 | 4.0788 | 21.77 | 2 | 84.5 | 4.0 | 19.3 | 3.6 |
| 1 0 3 | 4.0604 | 21.87 | 2 | 424.8 | 100.0 | 101.3 | 100.0 |
| −1 1 1 | 4.0409 | 21.98 | 2 | 76.2 | 3.2 | 21.1 | 4.3 |
| 1 1 2 | 3.9180 | 22.68 | 2 | 14.8 | 0.1 | 21.7 | 4.3 |
| 1 −1 2 | 3.8674 | 22.98 | 2 | 18.7 | 0.2 | 20.4 | 3.7 |
| 1 1 −2 | 3.6996 | 24.04 | 2 | 80.4 | 2.9 | 8.5 | 0.6 |
| 0 1 4 | 3.5375 | 25.15 | 2 | 71.2 | 2.1 | 22.6 | 3.8 |
| 0 1 −4 | 3.5206 | 25.28 | 2 | 86.9 | 3.1 | 15.8 | 1.8 |
| 1 0 4 | 3.4425 | 25.86 | 2 | 31.2 | 0.4 | 24.2 | 4.1 |
| 0 2 0 | 3.3897 | 26.27 | 2 | 383.8 | 55.6 | 79.9 | 43.7 |
| 0 2 −1 | 3.3171 | 26.86 | 2 | 44.6 | 0.7 | 30.3 | 6.0 |
| 0 0 5 | 3.3065 | 26.94 | 2 | 38.5 | 0.5 | 23.0 | 3.4 |
| 1 1 −3 | 3.2732 | 27.22 | 2 | 351.1 | 43.1 | 64.8 | 26.9 |
| −1 1 3 | 3.2602 | 27.33 | 2 | 351.2 | 42.8 | 66.0 | 27.6 |
| 0 2 −2 | 3.1303 | 28.49 | 2 | 33.5 | 0.4 | 30.5 | 5.4 |
| 1 1 4 | 3.0848 | 28.92 | 2 | 21.7 | 0.1 | 28.4 | 4.6 |
| 0 1 5 | 2.9783 | 29.98 | 2 | 70.4 | 1.4 | 22.7 | 2.7 |
| 0 2 −3 | 2.8803 | 31.02 | 2 | 24.7 | 0.2 | 27.1 | 3.7 |
| 1 1 −4 | 2.8757 | 31.07 | 2 | 37.7 | 0.4 | 33.2 | 5.5 |
| −1 1 4 | 2.8691 | 31.15 | 2 | 44.1 | 0.5 | 29.1 | 4.2 |
| 1 −2 0 | 2.8661 | 31.18 | 2 | 45.0 | 0.5 | 32.4 | 5.2 |
| 1 −2 1 | 2.8432 | 31.44 | 2 | 43.8 | 0.5 | 34.8 | 5.9 |
| 0 0 6 | 2.7555 | 32.47 | 2 | 16.3 | 0.1 | 35.5 | 5.8 |
| 1 −2 2 | 2.7421 | 32.63 | 2 | 54.8 | 0.7 | 38.8 | 6.8 |
| 2 0 1 | 2.7380 | 32.68 | 2 | 19.1 | 0.1 | 24.7 | 2.8 |
| 2 0 −1 | 2.6638 | 33.62 | 2 | 22.4 | 0.1 | 49.8 | 10.7 |
| 1 2 3 | 2.6191 | 34.21 | 2 | 246.1 | 13.0 | 9.6 | 0.4 |
| 0 2 −4 | 2.6140 | 34.28 | 2 | 96.2 | 2.0 | 28.2 | 3.3 |
| 1 −2 3 | 2.5855 | 34.67 | 2 | 183.9 | 7.0 | 62.2 | 15.7 |
| 0 1 6 | 2.5575 | 35.06 | 2 | 158.7 | 5.1 | 68.9 | 18.9 |
| 2 1 1 | 2.5505 | 35.16 | 2 | 32.4 | 0.2 | 30.0 | 3.6 |
| 2 1 0 | 2.5488 | 35.18 | 2 | 169.6 | 5.8 | 69.4 | 19.0 |
| 0 1 −6 | 2.5478 | 35.20 | 2 | 230.4 | 10.7 | 9.8 | 0.4 |
| 2 0 3 | 2.5389 | 35.32 | 2 | 123.7 | 3.1 | 16.2 | 1.0 |
| 2 0 −2 | 2.5345 | 35.39 | 2 | 88.3 | 1.6 | 31.1 | 3.8 |
| 2 −1 0 | 2.5271 | 35.49 | 2 | 248.0 | 12.2 | 5.1 | 0.1 |
| 2 1 2 | 2.4935 | 35.99 | 2 | 51.6 | 0.5 | 38.5 | 5.6 |
| 1 1 6 | 2.3953 | 37.52 | 2 | 45.8 | 0.4 | 52.3 | 9.6 |
| 1 0 −6 | 2.3811 | 37.75 | 2 | 128.1 | 2.8 | 37.4 | 4.9 |
| 2 −1 3 | 2.3669 | 37.99 | 2 | 84.1 | 1.2 | 36.7 | 4.6 |
| 0 0 7 | 2.3618 | 38.07 | 2 | 42.6 | 0.3 | 38.6 | 5.1 |
| −1 2 4 | 2.3123 | 38.92 | 2 | 122.7 | 2.4 | 31.9 | 3.3 |
| 2 1 4 | 2.2529 | 39.99 | 2 | 73.0 | 0.8 | 34.1 | 3.6 |
| 1 1 −6 | 2.2470 | 40.10 | 2 | 74.2 | 0.8 | 36.5 | 4.1 |
| 0 3 1 | 2.2406 | 40.22 | 2 | 6.0 | 0.0 | 46.9 | 6.8 |
| 1 0 7 | 2.2391 | 40.24 | 2 | 157.5 | 3.7 | 21.1 | 1.4 |
| 0 3 −1 | 2.2373 | 40.28 | 2 | 20.9 | 0.1 | 55.8 | 9.6 |
| 1 2 −5 | 2.1275 | 42.45 | 2 | 50.7 | 0.3 | 56.5 | 9.0 |
| −1 2 5 | 2.1241 | 42.53 | 2 | 56.7 | 0.4 | 59.9 | 10.1 |
| 1 3 0 | 2.0979 | 43.08 | 2 | 117.4 | 1.8 | 52.0 | 7.4 |
| 0 3 3 | 2.0948 | 43.15 | 2 | 148.9 | 2.8 | 62.9 | 10.8 |
| 2 1 −4 | 2.0946 | 43.15 | 2 | 149.9 | 2.9 | 26.6 | 1.9 |
| 1 3 2 | 2.0520 | 44.10 | 2 | 26.4 | 0.1 | 54.2 | 7.7 |
| 2 0 6 | 2.0302 | 44.60 | 2 | 419.8 | 21.0 | 181.5 | 85.1 |
| 1 −3 2 | 2.0301 | 44.60 | 2 | 9.9 | 0.0 | 41.9 | 4.5 |
| 2 0 −5 | 2.0253 | 44.71 | 2 | 118.6 | 1.7 | 34.4 | 3.0 |
| −2 2 2 | 2.0204 | 44.82 | 2 | 32.5 | 0.1 | 35.0 | 3.1 |
| 1 0 8 | 1.9902 | 45.54 | 2 | 64.3 | 0.5 | 44.3 | 4.9 |
| 2 1 6 | 1.9519 | 46.49 | 2 | 96.5 | 1.0 | 42.1 | 4.3 |
| 2 2 −3 | 1.9511 | 46.51 | 2 | 6.3 | 0.0 | 56.5 | 7.7 |
| 1 2 −6 | 1.9490 | 46.56 | 2 | 38.7 | 0.2 | 96.1 | 22.2 |
| −1 2 6 | 1.9478 | 46.59 | 2 | 45.6 | 0.2 | 38.5 | 3.5 |
| 2 1 −5 | 1.9436 | 46.70 | 2 | 91.5 | 0.9 | 51.5 | 6.3 |
| 2 −1 6 | 1.9379 | 46.84 | 2 | 81.9 | 0.7 | 34.0 | 2.7 |
| −2 1 5 | 1.9375 | 46.85 | 2 | 91.1 | 0.9 | 49.2 | 5.7 |
| 1 3 −3 | 1.9365 | 46.88 | 2 | 408.8 | 17.8 | 176.2 | 73.6 |
| −2 2 3 | 1.9359 | 46.89 | 2 | 46.4 | 0.2 | 105.0 | 26.1 |
| −1 3 3 | 1.9284 | 47.09 | 2 | 407.8 | 17.5 | 178.0 | 74.6 |
| 1 −1 8 | 1.9047 | 47.71 | 2 | 130.4 | 1.7 | 37.7 | 3.3 |
| 1 3 4 | 1.8998 | 47.84 | 2 | 6.9 | 0.0 | 57.3 | 7.5 |
| 1 −3 4 | 1.8786 | 48.41 | 2 | 8.1 | 0.0 | 38.2 | 3.3 |
| 2 0 7 | 1.8686 | 48.69 | 2 | 30.4 | 0.1 | 56.6 | 7.1 |
| 2 0 −6 | 1.8640 | 48.82 | 2 | 373.5 | 13.5 | 174.6 | 67.5 |
| 1 3 −4 | 1.8429 | 49.41 | 2 | 20.6 | 0.0 | 47.7 | 4.9 |
| −1 1 8 | 1.8130 | 50.29 | 2 | 87.1 | 0.7 | 38.0 | 3.0 |
| 1 0 9 | 1.7881 | 51.04 | 2 | 43.8 | 0.2 | 37.4 | 2.9 |
| 1 2 −7 | 1.7877 | 51.05 | 2 | 53.0 | 0.2 | 45.0 | 4.2 |
| 2 3 0 | 1.7532 | 52.13 | 2 | 296.9 | 7.4 | 78.6 | 12.3 |
| 0 3 6 | 1.7520 | 52.17 | 2 | 283.4 | 6.7 | 75.9 | 11.4 |
| 2 2 6 | 1.7519 | 52.17 | 2 | 339.1 | 9.6 | 130.6 | 33.8 |
| 0 3 −6 | 1.7427 | 52.47 | 2 | 284.0 | 6.6 | 75.4 | 11.2 |
| 1 1 9 | 1.7329 | 52.78 | 2 | 241.6 | 4.7 | 46.6 | 4.2 |
| 2 −3 0 | 1.7321 | 52.81 | 2 | 301.7 | 7.4 | 86.8 | 14.6 |
| 2 −2 6 | 1.7317 | 52.82 | 2 | 248.8 | 5.0 | 36.6 | 2.6 |
| 3 1 3 | 1.7256 | 53.03 | 2 | 266.4 | 5.7 | 52.0 | 5.2 |
| 1 −1 9 | 1.7250 | 53.05 | 2 | 312.2 | 7.8 | 122.2 | 28.8 |
| 3 0 4 | 1.7243 | 53.07 | 2 | 39.5 | 0.1 | 57.3 | 6.3 |
| 2 0 8 | 1.7213 | 53.17 | 2 | 8.4 | 0.0 | 44.5 | 3.8 |
| 2 0 −7 | 1.7172 | 53.31 | 2 | 21.3 | 0.0 | 64.0 | 7.8 |
| 3 −1 3 | 1.7140 | 53.41 | 2 | 339.1 | 9.1 | 133.0 | 33.7 |
| 3 1 −2 | 1.6994 | 53.91 | 2 | 67.4 | 0.4 | 40.8 | 3.1 |
| 1 0 −9 | 1.6984 | 53.94 | 2 | 261.0 | 5.3 | 86.3 | 14.0 |
| 0 4 0 | 1.6948 | 54.07 | 2 | 319.9 | 7.9 | 103.2 | 19.9 |
| 3 0 −3 | 1.6897 | 54.24 | 2 | 277.2 | 5.9 | 83.8 | 13.1 |
| 0 4 −1 | 1.6851 | 54.40 | 2 | 24.3 | 0.0 | 45.2 | 3.8 |
| 2 −3 3 | 1.6765 | 54.71 | 2 | 78.3 | 0.5 | 46.4 | 4.0 |
| 0 4 −2 | 1.6585 | 55.35 | 2 | 18.1 | 0.0 | 39.8 | 2.8 |
| 2 2 −6 | 1.6366 | 56.16 | 2 | 248.6 | 4.4 | 64.1 | 7.2 |
| −2 2 6 | 1.6301 | 56.40 | 2 | 241.8 | 4.1 | 59.1 | 6.1 |
| 3 2 1 | 1.6196 | 56.80 | 2 | 36.7 | 0.1 | 47.0 | 3.8 |
| 0 2 9 | 1.6187 | 56.83 | 2 | 42.6 | 0.1 | 46.9 | 3.8 |
| 0 2 −9 | 1.6114 | 57.11 | 2 | 26.3 | 0.0 | 70.4 | 8.5 |
| 3 −2 1 | 1.6021 | 57.48 | 2 | 35.0 | 0.1 | 60.4 | 6.2 |
| 3 −2 0 | 1.5984 | 57.62 | 2 | 10.0 | 0.0 | 41.7 | 2.9 |
| 2 3 5 | 1.5880 | 58.03 | 2 | 29.7 | 0.1 | 54.0 | 4.9 |
| 1 −1 10 | 1.5737 | 58.61 | 2 | 35.8 | 0.1 | 51.7 | 4.4 |
| 1 4 3 | 1.5714 | 58.71 | 2 | 208.5 | 2.8 | 8.6 | 0.1 |
| 1 −4 3 | 1.5568 | 59.31 | 2 | 261.8 | 4.3 | 56.1 | 5.1 |
| 2 1 9 | 1.5513 | 59.54 | 2 | 54.1 | 0.2 | 53.0 | 4.5 |
| 2 1 −8 | 1.5449 | 59.82 | 2 | 50.6 | 0.2 | 42.9 | 2.9 |
| −2 1 8 | 1.5429 | 59.90 | 2 | 55.7 | 0.2 | 49.0 | 3.8 |
| −2 2 7 | 1.5295 | 60.48 | 2 | 19.6 | 0.0 | 45.0 | 3.2 |
| 3 1 7 | 1.4757 | 62.93 | 2 | 66.3 | 0.2 | 42.9 | 2.7 |
| 0 1 11 | 1.4690 | 63.25 | 2 | 89.0 | 0.4 | 44.0 | 2.8 |
| 2 3 7 | 1.4491 | 64.22 | 2 | 3.4 | 0.0 | 60.5 | 5.3 |
| 2 1 −9 | 1.4359 | 64.89 | 2 | 25.0 | 0.0 | 46.1 | 3.0 |
| −2 1 9 | 1.4345 | 64.96 | 2 | 23.2 | 0.0 | 53.2 | 4.0 |
| 3 1 −6 | 1.4340 | 64.98 | 2 | 4.1 | 0.0 | 60.8 | 5.2 |
| 2 −3 7 | 1.4311 | 65.13 | 2 | 6.5 | 0.0 | 60.5 | 5.2 |
| −3 1 6 | 1.4298 | 65.20 | 2 | 7.8 | 0.0 | 49.0 | 3.4 |
| 1 3 9 | 1.4086 | 66.30 | 2 | 288.3 | 4.1 | 142.9 | 28.1 |
| 3 3 3 | 1.4067 | 66.40 | 2 | 317.8 | 4.9 | 157.5 | 34.0 |
| 1 −3 9 | 1.3959 | 66.98 | 2 | 269.3 | 3.5 | 117.7 | 18.8 |
| 3 −3 3 | 1.3880 | 67.41 | 2 | 293.3 | 4.1 | 130.3 | 22.8 |
| 1 4 −6 | 1.3812 | 67.79 | 2 | 31.3 | 0.0 | 54.6 | 4.0 |
| 0 0 12 | 1.3777 | 67.99 | 2 | 233.8 | 2.5 | 112.7 | 16.9 |
| −2 4 3 | 1.3736 | 68.22 | 2 | 8.6 | 0.0 | 63.8 | 5.4 |
| 4 0 0 | 1.3684 | 68.51 | 2 | 269.3 | 3.3 | 117.6 | 18.2 |
| 1 2 11 | 1.3622 | 68.87 | 2 | 51.7 | 0.1 | 55.1 | 4.0 |
| 3 −3 4 | 1.3617 | 68.90 | 2 | 9.9 | 0.0 | 56.7 | 4.2 |
| 4 0 −1 | 1.3543 | 69.33 | 2 | 52.5 | 0.1 | 46.4 | 2.8 |

### Limits

As a test, six supercells were drawn from the harmonic phonons' own distribution of displacements, with zero-point motion. This is the rms force that the harmonic constants miss in them, as a share of the whole, at the first of 100, 300 and 600 K where it passes 40%. The test's supercell is smaller than the phonons', and has harmonic constants of its own. A large share need not shift an element's mean frequency much.

| T (K) | All atoms of ordering F2-67 | Sm | Sc | F | Mg | In |
| --- | --- | --- | --- | --- | --- | --- |
| 600 | 39% | 42% | 35% | 38% | 42% | 39% |

| T (K) | All atoms of ordering F2-1 | F | Mg | Sc | In | Sm |
| --- | --- | --- | --- | --- | --- | --- |
| 600 | 39% | 37% | 37% | 38% | 41% | 43% |

Texture, absorption, anomalous scattering and diffuse scattering are left out. The peaks' angles have no error bar, since the learned potential's relaxed structure is too far from DFT's for their lines to be compared. Each ordering is periodic, so lines that come only from its order would be weaker, broader or absent in a disordered sample. Neutrons are strongly absorbed by natural In and Sm, and that absorption is left out. For these phonons DFT's structure of ordering F2-67 was relaxed afresh in the learned potential, which changed it by 0.5% in volume and up to 0.31 Å in an atom's place. Only the thermal motion and expansion come from the result, which can differ from the search's structure too. For Mg in ordering F2-67 42% of the rms force isn't harmonic at 600 K, so that element's motion is rough from there. For Sm in ordering F2-1 43% of the rms force isn't harmonic at 600 K, so that element's motion is rough from there. No separate long-range electric term is added to the phonons, so the splitting of longitudinal from transverse optical modes is missing at Γ and rough near it.

## Local structure and the atoms' vibrations of polymorph F2

The phonons here are calculated in the learned interatomic potential that was used for the structure search.

Total scattering and X-ray absorption fine structure see distances between atoms, blurred by vibration. Neighbours tend to move together, so the blur is less than their separate motions would give. For two atoms joined by the unit vector d, the mean square relative displacement is σ² = d·U₁·d + d·U₂·d − 2⟨(d·u₁)(d·u₂)⟩, where U is an atom's own mean square displacement and the last term is summed over all the phonons with their phases.

Polymorph F2 is an ensemble of orderings. This covers ordering F2-67 (P1, 45 atoms) and ordering F2-1 (P1, 45 atoms), which stand for 94% and 6% of its weight at 300 K, each for itself and for any uncalculated orderings that are assigned to it.

### Ordering F2-67

The phonons are the learned potential's, from a supercell of 3240 atoms and a mesh of 12×10×4 wave vectors. Distances are those of its static structure, with no thermal expansion.

#### Near contacts

Each row is a set of contacts that symmetry makes equal, in the first shell of its two elements. Two elements are listed if their shortest distance is within 1.25 times the larger of their nearest-neighbour distances. A shell ends at the widest gap in their distances that begins within 1.35 times the shortest. σ² is in Å². The last column is the share of the two atoms' separate motion at 300 K that their moving together removes.

| Pair | Length (Å) | In the primitive cell | σ² at 20 K | σ² at 100 K | σ² at 200 K | σ² at 300 K | σ² at 450 K | σ² at 600 K | Correlation |
| --- | --- | --- | --- | --- | --- | --- | --- | --- | --- |
| F–F | 2.346 | 1 | 0.0042 | 0.0046 | 0.0056 | 0.0069 | 0.0094 | 0.0120 | 66% |
| F–F | 2.361 | 1 | 0.0039 | 0.0041 | 0.0047 | 0.0057 | 0.0074 | 0.0094 | 58% |
| F–F | 2.408 | 1 | 0.0042 | 0.0045 | 0.0053 | 0.0065 | 0.0087 | 0.0111 | 59% |
| F–F | 2.411 | 1 | 0.0041 | 0.0042 | 0.0047 | 0.0056 | 0.0074 | 0.0093 | 57% |
| F–F | 2.412 | 1 | 0.0041 | 0.0042 | 0.0047 | 0.0056 | 0.0074 | 0.0093 | 58% |
| F–F | 2.416 | 1 | 0.0041 | 0.0042 | 0.0047 | 0.0056 | 0.0073 | 0.0092 | 56% |
| F–F | 2.419 | 1 | 0.0046 | 0.0050 | 0.0063 | 0.0080 | 0.0109 | 0.0140 | 65% |
| F–F | 2.424 | 1 | 0.0041 | 0.0042 | 0.0048 | 0.0057 | 0.0075 | 0.0095 | 56% |
| F–F | 2.435 | 1 | 0.0048 | 0.0052 | 0.0064 | 0.0082 | 0.0112 | 0.0144 | 64% |
| F–F | 2.449 | 1 | 0.0045 | 0.0047 | 0.0055 | 0.0068 | 0.0092 | 0.0117 | 59% |
| F–F | 2.449 | 1 | 0.0045 | 0.0050 | 0.0063 | 0.0079 | 0.0108 | 0.0139 | 54% |
| F–F | 2.460 | 1 | 0.0042 | 0.0044 | 0.0050 | 0.0061 | 0.0081 | 0.0102 | 55% |
| F–F | 2.460 | 1 | 0.0041 | 0.0043 | 0.0049 | 0.0059 | 0.0077 | 0.0098 | 54% |
| F–F | 2.477 | 1 | 0.0049 | 0.0053 | 0.0067 | 0.0086 | 0.0118 | 0.0153 | 57% |
| F–F | 2.490 | 1 | 0.0046 | 0.0048 | 0.0057 | 0.0070 | 0.0095 | 0.0121 | 56% |
| F–F | 2.524 | 1 | 0.0043 | 0.0045 | 0.0051 | 0.0063 | 0.0083 | 0.0106 | 54% |
| F–F | 2.530 | 1 | 0.0053 | 0.0057 | 0.0073 | 0.0094 | 0.0130 | 0.0168 | 59% |
| F–F | 2.535 | 1 | 0.0054 | 0.0058 | 0.0073 | 0.0095 | 0.0131 | 0.0170 | 61% |
| F–F | 2.540 | 1 | 0.0043 | 0.0044 | 0.0051 | 0.0062 | 0.0083 | 0.0105 | 52% |
| F–F | 2.541 | 1 | 0.0044 | 0.0048 | 0.0058 | 0.0072 | 0.0097 | 0.0125 | 47% |
| Mg–F | 1.918 | 1 | 0.0032 | 0.0033 | 0.0036 | 0.0042 | 0.0054 | 0.0068 | 69% |
| Mg–F | 1.919 | 1 | 0.0032 | 0.0033 | 0.0036 | 0.0042 | 0.0054 | 0.0068 | 68% |
| Mg–F | 1.934 | 1 | 0.0032 | 0.0033 | 0.0038 | 0.0045 | 0.0058 | 0.0073 | 64% |
| Mg–F | 1.939 | 1 | 0.0033 | 0.0034 | 0.0039 | 0.0046 | 0.0060 | 0.0075 | 63% |
| Mg–F | 1.961 | 1 | 0.0035 | 0.0036 | 0.0041 | 0.0050 | 0.0066 | 0.0083 | 62% |
| Mg–F | 1.967 | 1 | 0.0036 | 0.0037 | 0.0043 | 0.0052 | 0.0068 | 0.0086 | 60% |
| Mg–F | 1.981 | 1 | 0.0038 | 0.0039 | 0.0045 | 0.0055 | 0.0074 | 0.0094 | 55% |
| Mg–F | 2.000 | 1 | 0.0040 | 0.0042 | 0.0050 | 0.0062 | 0.0084 | 0.0107 | 53% |
| Mg–F | 2.001 | 1 | 0.0039 | 0.0040 | 0.0047 | 0.0058 | 0.0077 | 0.0098 | 51% |
| Mg–F | 2.006 | 1 | 0.0040 | 0.0041 | 0.0048 | 0.0059 | 0.0078 | 0.0100 | 51% |
| Mg–F | 2.009 | 1 | 0.0040 | 0.0042 | 0.0049 | 0.0060 | 0.0081 | 0.0103 | 51% |
| Mg–F | 2.012 | 1 | 0.0041 | 0.0042 | 0.0049 | 0.0061 | 0.0082 | 0.0104 | 51% |
| Mg–F | 2.015 | 1 | 0.0042 | 0.0044 | 0.0052 | 0.0065 | 0.0087 | 0.0112 | 51% |
| Mg–F | 2.020 | 1 | 0.0043 | 0.0045 | 0.0053 | 0.0067 | 0.0091 | 0.0116 | 50% |
| Mg–F | 2.033 | 1 | 0.0043 | 0.0045 | 0.0053 | 0.0067 | 0.0091 | 0.0116 | 47% |
| Mg–F | 2.033 | 1 | 0.0042 | 0.0044 | 0.0052 | 0.0065 | 0.0088 | 0.0113 | 47% |
| Mg–F | 2.042 | 1 | 0.0044 | 0.0046 | 0.0055 | 0.0070 | 0.0095 | 0.0122 | 46% |
| Mg–F | 2.046 | 1 | 0.0044 | 0.0046 | 0.0056 | 0.0071 | 0.0097 | 0.0124 | 46% |
| Sc–F | 1.951 | 1 | 0.0023 | 0.0023 | 0.0025 | 0.0028 | 0.0035 | 0.0043 | 74% |
| Sc–F | 1.962 | 1 | 0.0024 | 0.0024 | 0.0026 | 0.0030 | 0.0037 | 0.0046 | 74% |
| Sc–F | 1.997 | 1 | 0.0026 | 0.0026 | 0.0029 | 0.0034 | 0.0043 | 0.0054 | 68% |
| Sc–F | 2.000 | 1 | 0.0026 | 0.0027 | 0.0029 | 0.0034 | 0.0044 | 0.0055 | 72% |
| Sc–F | 2.000 | 1 | 0.0026 | 0.0027 | 0.0029 | 0.0035 | 0.0045 | 0.0056 | 68% |
| Sc–F | 2.002 | 1 | 0.0026 | 0.0027 | 0.0030 | 0.0035 | 0.0045 | 0.0056 | 68% |
| Sc–F | 2.013 | 1 | 0.0026 | 0.0027 | 0.0030 | 0.0036 | 0.0046 | 0.0058 | 70% |
| Sc–F | 2.013 | 1 | 0.0025 | 0.0026 | 0.0028 | 0.0033 | 0.0043 | 0.0053 | 69% |
| Sc–F | 2.025 | 1 | 0.0027 | 0.0027 | 0.0031 | 0.0036 | 0.0047 | 0.0059 | 69% |
| Sc–F | 2.104 | 1 | 0.0032 | 0.0034 | 0.0042 | 0.0052 | 0.0071 | 0.0090 | 56% |
| Sc–F | 2.108 | 1 | 0.0034 | 0.0036 | 0.0044 | 0.0056 | 0.0076 | 0.0097 | 53% |
| Sc–F | 2.129 | 1 | 0.0035 | 0.0038 | 0.0046 | 0.0059 | 0.0080 | 0.0103 | 52% |
| Sc–F | 2.138 | 1 | 0.0037 | 0.0040 | 0.0051 | 0.0065 | 0.0090 | 0.0117 | 52% |
| Sc–F | 2.145 | 1 | 0.0036 | 0.0038 | 0.0046 | 0.0059 | 0.0080 | 0.0103 | 53% |
| Sc–F | 2.152 | 1 | 0.0038 | 0.0040 | 0.0050 | 0.0063 | 0.0087 | 0.0113 | 51% |
| Sc–F | 2.153 | 1 | 0.0037 | 0.0039 | 0.0048 | 0.0061 | 0.0084 | 0.0108 | 51% |
| Sc–F | 2.155 | 1 | 0.0036 | 0.0038 | 0.0047 | 0.0060 | 0.0082 | 0.0106 | 48% |
| Sc–F | 2.163 | 1 | 0.0037 | 0.0039 | 0.0049 | 0.0063 | 0.0086 | 0.0111 | 47% |
| Sc–F | 2.167 | 1 | 0.0038 | 0.0041 | 0.0051 | 0.0066 | 0.0091 | 0.0118 | 45% |
| Sc–F | 2.170 | 1 | 0.0039 | 0.0042 | 0.0053 | 0.0068 | 0.0095 | 0.0123 | 49% |
| Sc–F | 2.171 | 1 | 0.0038 | 0.0041 | 0.0051 | 0.0066 | 0.0092 | 0.0119 | 44% |
| In–F | 2.002 | 1 | 0.0019 | 0.0020 | 0.0021 | 0.0024 | 0.0030 | 0.0038 | 78% |
| In–F | 2.014 | 1 | 0.0020 | 0.0020 | 0.0022 | 0.0025 | 0.0032 | 0.0040 | 78% |
| In–F | 2.040 | 1 | 0.0021 | 0.0021 | 0.0024 | 0.0028 | 0.0037 | 0.0046 | 73% |
| In–F | 2.049 | 1 | 0.0021 | 0.0022 | 0.0025 | 0.0030 | 0.0039 | 0.0049 | 74% |
| In–F | 2.052 | 1 | 0.0022 | 0.0023 | 0.0026 | 0.0031 | 0.0041 | 0.0051 | 76% |
| In–F | 2.054 | 1 | 0.0022 | 0.0023 | 0.0026 | 0.0031 | 0.0041 | 0.0051 | 74% |
| In–F | 2.059 | 1 | 0.0022 | 0.0023 | 0.0026 | 0.0031 | 0.0041 | 0.0052 | 75% |
| In–F | 2.061 | 1 | 0.0022 | 0.0023 | 0.0026 | 0.0031 | 0.0041 | 0.0052 | 74% |
| In–F | 2.070 | 1 | 0.0022 | 0.0023 | 0.0027 | 0.0032 | 0.0042 | 0.0054 | 69% |
| In–F | 2.128 | 1 | 0.0027 | 0.0029 | 0.0035 | 0.0044 | 0.0060 | 0.0078 | 61% |
| In–F | 2.146 | 1 | 0.0030 | 0.0033 | 0.0041 | 0.0054 | 0.0074 | 0.0095 | 60% |
| In–F | 2.156 | 1 | 0.0029 | 0.0031 | 0.0038 | 0.0048 | 0.0066 | 0.0085 | 58% |
| In–F | 2.177 | 1 | 0.0032 | 0.0034 | 0.0043 | 0.0055 | 0.0077 | 0.0099 | 57% |
| In–F | 2.180 | 1 | 0.0032 | 0.0035 | 0.0044 | 0.0057 | 0.0079 | 0.0102 | 55% |
| In–F | 2.185 | 1 | 0.0033 | 0.0035 | 0.0045 | 0.0058 | 0.0081 | 0.0105 | 53% |
| In–F | 2.186 | 1 | 0.0033 | 0.0038 | 0.0052 | 0.0070 | 0.0098 | 0.0128 | 50% |
| In–F | 2.192 | 1 | 0.0033 | 0.0036 | 0.0046 | 0.0060 | 0.0083 | 0.0108 | 53% |
| In–F | 2.193 | 1 | 0.0031 | 0.0033 | 0.0042 | 0.0055 | 0.0076 | 0.0099 | 51% |
| In–F | 2.195 | 1 | 0.0030 | 0.0033 | 0.0042 | 0.0055 | 0.0076 | 0.0098 | 51% |
| In–F | 2.201 | 1 | 0.0032 | 0.0035 | 0.0045 | 0.0059 | 0.0082 | 0.0106 | 49% |
| In–F | 2.202 | 1 | 0.0032 | 0.0035 | 0.0046 | 0.0060 | 0.0083 | 0.0108 | 49% |
| Sm–F | 2.174 | 1 | 0.0022 | 0.0023 | 0.0026 | 0.0031 | 0.0041 | 0.0051 | 76% |
| Sm–F | 2.177 | 1 | 0.0022 | 0.0023 | 0.0026 | 0.0031 | 0.0041 | 0.0052 | 76% |
| Sm–F | 2.219 | 1 | 0.0024 | 0.0026 | 0.0030 | 0.0037 | 0.0050 | 0.0064 | 72% |
| Sm–F | 2.226 | 1 | 0.0024 | 0.0026 | 0.0030 | 0.0038 | 0.0051 | 0.0064 | 71% |
| Sm–F | 2.239 | 1 | 0.0025 | 0.0026 | 0.0032 | 0.0040 | 0.0054 | 0.0069 | 73% |
| Sm–F | 2.245 | 1 | 0.0025 | 0.0026 | 0.0032 | 0.0040 | 0.0054 | 0.0069 | 71% |
| Sm–F | 2.285 | 1 | 0.0030 | 0.0032 | 0.0041 | 0.0052 | 0.0072 | 0.0094 | 60% |
| Sm–F | 2.295 | 1 | 0.0030 | 0.0033 | 0.0042 | 0.0054 | 0.0075 | 0.0097 | 59% |
| Sm–F | 2.297 | 1 | 0.0028 | 0.0030 | 0.0037 | 0.0048 | 0.0066 | 0.0084 | 62% |
| Sm–F | 2.305 | 1 | 0.0030 | 0.0034 | 0.0044 | 0.0058 | 0.0080 | 0.0104 | 61% |
| Sm–F | 2.309 | 1 | 0.0029 | 0.0032 | 0.0040 | 0.0052 | 0.0072 | 0.0093 | 61% |
| Sm–F | 2.309 | 1 | 0.0028 | 0.0030 | 0.0037 | 0.0047 | 0.0065 | 0.0084 | 59% |
| Sm–F | 2.317 | 1 | 0.0029 | 0.0032 | 0.0041 | 0.0052 | 0.0072 | 0.0094 | 58% |
| Sm–F | 2.337 | 1 | 0.0033 | 0.0037 | 0.0050 | 0.0066 | 0.0092 | 0.0120 | 56% |
| Sm–F | 2.394 | 1 | 0.0038 | 0.0047 | 0.0069 | 0.0095 | 0.0136 | 0.0178 | 39% |
| Sm–F | 2.408 | 1 | 0.0036 | 0.0041 | 0.0057 | 0.0077 | 0.0110 | 0.0143 | 42% |
| Sm–F | 2.411 | 1 | 0.0036 | 0.0042 | 0.0059 | 0.0079 | 0.0113 | 0.0147 | 41% |
| Sm–F | 2.414 | 1 | 0.0038 | 0.0044 | 0.0060 | 0.0082 | 0.0116 | 0.0152 | 47% |
| Sm–F | 2.415 | 1 | 0.0038 | 0.0044 | 0.0061 | 0.0082 | 0.0117 | 0.0153 | 48% |
| Sm–F | 2.420 | 1 | 0.0040 | 0.0049 | 0.0071 | 0.0098 | 0.0140 | 0.0184 | 41% |
| Sm–F | 2.440 | 1 | 0.0044 | 0.0059 | 0.0091 | 0.0128 | 0.0186 | 0.0245 | 27% |
| Sm–F | 2.443 | 1 | 0.0044 | 0.0057 | 0.0087 | 0.0121 | 0.0176 | 0.0231 | 32% |
| Sm–F | 2.471 | 1 | 0.0042 | 0.0050 | 0.0073 | 0.0101 | 0.0144 | 0.0190 | 35% |
| Sm–F | 2.486 | 1 | 0.0044 | 0.0054 | 0.0081 | 0.0112 | 0.0162 | 0.0212 | 30% |

Where a shell is narrow, a measurement sees its thermal σ² and the static variance of its lengths added together. By kind, and split at any gap of over 0.2 Å, these are:

| Pair | Contacts in the primitive cell | Mean length (Å) | Static variance (Å²) | Thermal σ² at 20 K (Å²) | At 300 K | Range of lengths (Å) | Range of σ² at 300 K |
| --- | --- | --- | --- | --- | --- | --- | --- |
| F–F | 20 | 2.454 | 0.0032 | 0.0044 | 0.0069 | 2.346 to 2.541 | 0.0056 to 0.0095 |
| Mg–F | 18 | 1.991 | 0.0017 | 0.0039 | 0.0058 | 1.918 to 2.046 | 0.0042 to 0.0071 |
| Sc–F | 21 | 2.082 | 0.0060 | 0.0032 | 0.0049 | 1.951 to 2.171 | 0.0028 to 0.0068 |
| In–F | 21 | 2.121 | 0.0049 | 0.0027 | 0.0045 | 2.002 to 2.202 | 0.0024 to 0.0070 |
| Sm–F | 24 | 2.335 | 0.0083 | 0.0032 | 0.0068 | 2.174 to 2.486 | 0.0031 to 0.0128 |

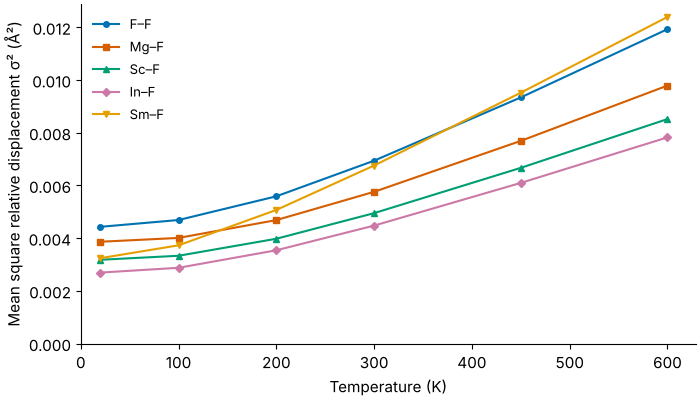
The mean σ² of each kind of near contact in ordering F2-67. A stiff bond has a small value that rises slowly.

#### Pair distribution

Every pair within 13.5 Å adds a Gaussian of variance σ² at its distance. With ρᵢⱼ(r) the pairs of two elements per Å and per atom, each counted from both of its atoms, ρ the atoms per Å³ and w an element's weight, G(r) = Σ wᵢ·wⱼ·ρᵢⱼ(r)/(⟨w⟩²·r) − 4πr·ρ. Here ρ = 1/13.563. For X-rays w is taken as the atomic number, and for neutrons it is the natural element's scattering length in pymatgen's table. At 300 K, in 1/Å²:

| r (Å) | X-rays | neutrons |
| --- | --- | --- |
| 1.20 | −1.11 | −1.11 |
| 1.30 | −1.20 | −1.20 |
| 1.40 | −1.30 | −1.30 |
| 1.50 | −1.39 | −1.39 |
| 1.60 | −1.48 | −1.48 |
| 1.70 | −1.57 | −1.57 |
| 1.80 | −1.60 | −1.50 |
| 1.90 | −0.85 | 0.36 |
| 2.00 | 1.90 | 4.01 |
| 2.10 | 2.51 | 2.98 |
| 2.20 | 3.05 | 1.22 |
| 2.30 | 1.87 | −0.75 |
| 2.40 | 0.56 | −0.57 |
| 2.50 | −0.51 | −0.23 |
| 2.60 | −1.31 | 0.06 |
| 2.70 | −1.52 | 0.51 |
| 2.80 | −1.59 | 0.67 |
| 2.90 | −1.73 | 0.43 |
| 3.00 | −1.95 | −0.09 |
| 3.10 | −2.19 | −0.69 |
| 3.20 | −2.37 | −1.24 |
| 3.30 | −2.30 | −1.48 |
| 3.40 | −2.36 | −1.64 |
| 3.50 | −2.31 | −1.87 |
| 3.60 | −1.24 | −1.64 |
| 3.70 | −0.49 | −1.67 |
| 3.80 | 1.24 | −0.95 |
| 3.90 | 3.04 | 0.89 |
| 4.00 | 5.02 | 2.53 |
| 4.10 | 3.25 | 2.47 |
| 4.20 | 2.38 | 2.09 |
| 4.30 | 1.63 | 2.03 |
| 4.40 | 1.91 | 1.86 |
| 4.50 | 1.88 | 1.36 |
| 4.60 | 1.23 | 0.92 |
| 4.70 | 0.30 | 0.19 |
| 4.80 | −1.19 | −0.90 |
| 4.90 | −2.14 | −1.56 |
| 5.00 | −2.24 | −1.65 |
| 5.10 | −2.01 | −1.54 |
| 5.20 | −2.10 | −1.28 |
| 5.30 | −1.18 | −0.27 |
| 5.40 | 1.70 | 1.20 |
| 5.50 | 3.40 | 1.27 |
| 5.60 | 2.50 | −0.01 |
| 5.70 | 1.00 | −0.54 |
| 5.80 | 0.33 | 0.00 |
| 5.90 | 0.56 | 0.47 |
| 6.00 | 0.07 | 0.41 |
| 6.10 | −1.24 | 0.16 |
| 6.20 | −1.61 | 0.30 |
| 6.30 | −1.37 | 0.54 |
| 6.40 | −2.04 | −0.03 |
| 6.50 | −2.36 | −0.84 |
| 6.60 | −0.92 | −0.82 |
| 6.70 | 1.46 | −0.05 |
| 6.80 | 1.86 | 0.48 |
| 6.90 | 0.61 | 0.79 |
| 7.00 | 0.30 | 1.12 |
| 7.10 | −0.02 | 0.70 |
| 7.20 | −0.54 | −0.29 |
| 7.30 | −0.90 | −1.00 |
| 7.40 | −1.00 | −1.29 |
| 7.50 | −0.59 | −1.49 |
| 7.60 | 0.14 | −1.50 |
| 7.70 | 0.85 | −0.98 |
| 7.80 | 1.39 | 0.03 |
| 7.90 | 1.53 | 0.96 |
| 8.00 | 0.78 | 1.33 |

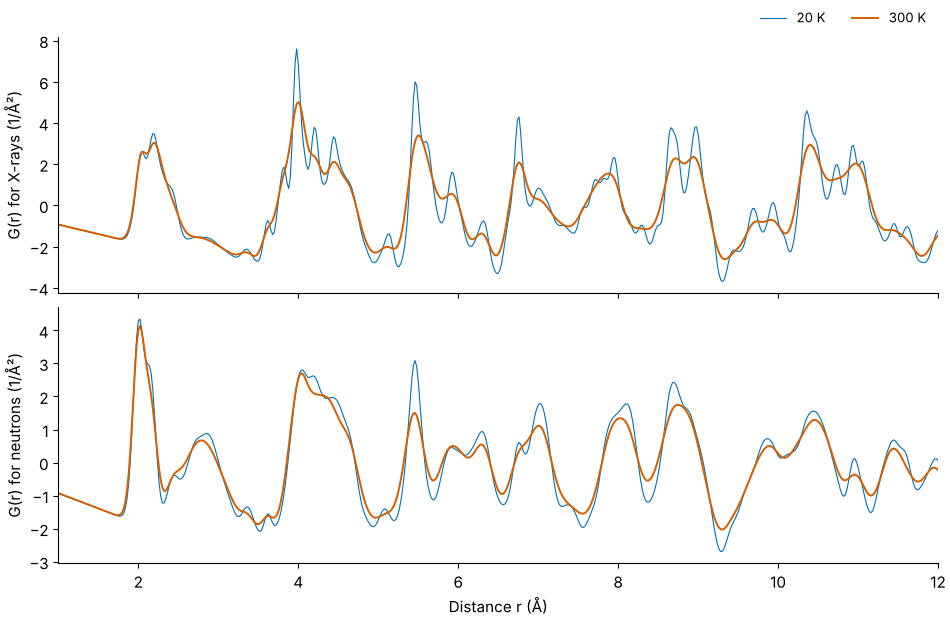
The reduced pair distribution function of ordering F2-67 at 20 and 300 K, weighted for X-rays and for neutrons. The peaks' widths come from harmonic vibration alone, with no instrument's blur.

#### Kinetic energies and isotopes

An atom's kinetic energy K is half of its share of every mode's energy, and its mean force constant is its mass times its mean square angular frequency. K exceeds the classical 3kT/2 by an amount that, when hot, goes as the force constant over the mass, so among one element's sites the stiffest draws the heavy isotopes most. Modes too soft to count elsewhere are given their classical energy here. For a nominal isotope one unit heavier than the element's mean mass m, whether or not it has one, ln β = (K/kT − 3/2)/(m + 1), to first order in the mass. For the first site below at 300 K that is (44.671/25.852 − 1.5)/(19.00 + 1) = 11.40×10⁻³. Between two phases at equilibrium the difference of their 1000 ln β is the vibrational part of the fractionation, per thousand. In the heaviest elements the nucleus's size matters more.

| Element | Atoms | Nearest neighbour (Å) | K at 20 K (meV) | K at 300 K | K at 600 K | Force constant (N/m) | 1000 ln β at 300 K | At 600 K |
| --- | --- | --- | --- | --- | --- | --- | --- | --- |
| F | 1 | 2.219 | 21.832 | 44.671 | 80.663 | 95 | 11.40 | 3.01 |
| F | 1 | 1.918 | 24.230 | 45.668 | 81.221 | 113 | 13.33 | 3.54 |
| F | 1 | 2.186 | 29.601 | 47.298 | 82.029 | 137 | 16.48 | 4.33 |
| F | 1 | 2.146 | 28.987 | 46.626 | 81.652 | 125 | 15.18 | 3.96 |
| F | 1 | 2.138 | 28.866 | 46.672 | 81.684 | 126 | 15.27 | 3.99 |
| F | 1 | 2.020 | 27.389 | 45.941 | 81.291 | 114 | 13.85 | 3.61 |
| F | 1 | 1.997 | 27.685 | 47.063 | 81.981 | 137 | 16.03 | 4.28 |
| F | 1 | 2.052 | 25.499 | 46.016 | 81.395 | 118 | 14.00 | 3.71 |
| F | 1 | 2.000 | 24.296 | 45.505 | 81.120 | 110 | 13.01 | 3.45 |
| F | 1 | 2.285 | 26.219 | 45.387 | 80.990 | 105 | 12.78 | 3.32 |
| F | 1 | 2.295 | 26.908 | 45.735 | 81.176 | 111 | 13.46 | 3.50 |
| F | 1 | 1.939 | 26.056 | 46.514 | 81.705 | 128 | 14.96 | 4.01 |
| F | 1 | 1.919 | 24.277 | 45.697 | 81.238 | 113 | 13.38 | 3.56 |
| F | 1 | 2.012 | 29.067 | 46.788 | 81.750 | 128 | 15.49 | 4.06 |
| F | 1 | 2.006 | 29.365 | 46.934 | 81.828 | 131 | 15.78 | 4.13 |
| F | 1 | 2.049 | 28.160 | 47.483 | 82.225 | 144 | 16.84 | 4.52 |
| F | 1 | 2.015 | 27.797 | 46.171 | 81.419 | 118 | 14.30 | 3.74 |
| F | 1 | 2.000 | 28.093 | 46.499 | 81.608 | 124 | 14.93 | 3.92 |
| F | 1 | 1.961 | 25.901 | 46.474 | 81.674 | 127 | 14.89 | 3.98 |
| F | 1 | 2.059 | 26.605 | 46.736 | 81.812 | 131 | 15.39 | 4.12 |
| F | 1 | 2.042 | 28.359 | 46.464 | 81.577 | 123 | 14.87 | 3.89 |
| F | 1 | 2.033 | 28.019 | 46.300 | 81.489 | 120 | 14.55 | 3.80 |
| F | 1 | 1.934 | 26.337 | 46.989 | 81.984 | 137 | 15.88 | 4.28 |
| F | 1 | 2.013 | 26.147 | 46.693 | 81.806 | 132 | 15.31 | 4.11 |
| F | 1 | 2.033 | 28.215 | 46.376 | 81.527 | 122 | 14.70 | 3.84 |
| F | 1 | 2.104 | 30.242 | 48.033 | 82.449 | 150 | 17.90 | 4.73 |
| F | 1 | 2.001 | 29.163 | 46.919 | 81.828 | 131 | 15.75 | 4.13 |
| F | 1 | 2.009 | 28.939 | 46.803 | 81.764 | 129 | 15.52 | 4.07 |
| F | 1 | 2.002 | 27.551 | 47.012 | 81.954 | 136 | 15.93 | 4.25 |
| F | 1 | 2.013 | 25.489 | 45.983 | 81.387 | 118 | 13.94 | 3.70 |
| F | 1 | 1.962 | 25.629 | 46.096 | 81.457 | 120 | 14.16 | 3.77 |
| F | 1 | 2.046 | 28.321 | 46.412 | 81.545 | 122 | 14.77 | 3.86 |
| F | 1 | 1.981 | 27.591 | 46.279 | 81.492 | 121 | 14.51 | 3.81 |
| Mg | 1 | 1.919 | 31.833 | 47.908 | 82.342 | 188 | 13.96 | 3.66 |
| Mg | 1 | 1.918 | 32.057 | 48.043 | 82.418 | 191 | 14.16 | 3.72 |
| Mg | 1 | 1.961 | 31.387 | 47.644 | 82.195 | 182 | 13.55 | 3.55 |
| Sc | 1 | 1.997 | 29.772 | 47.139 | 81.941 | 318 | 7.04 | 1.85 |
| Sc | 1 | 1.951 | 29.226 | 46.989 | 81.878 | 314 | 6.91 | 1.82 |
| Sc | 1 | 1.962 | 28.987 | 46.910 | 81.834 | 311 | 6.84 | 1.80 |
| In | 1 | 2.049 | 18.207 | 42.428 | 79.445 | 348 | 1.22 | 0.32 |
| In | 1 | 2.014 | 17.555 | 42.302 | 79.387 | 338 | 1.18 | 0.31 |
| In | 1 | 2.002 | 17.695 | 42.353 | 79.416 | 344 | 1.19 | 0.31 |
| Sm | 1 | 2.177 | 13.525 | 40.889 | 78.639 | 261 | 0.54 | 0.14 |
| Sm | 1 | 2.174 | 13.559 | 40.868 | 78.627 | 257 | 0.53 | 0.14 |
| Sm | 1 | 2.239 | 14.326 | 41.047 | 78.717 | 279 | 0.58 | 0.15 |

### Ordering F2-1

The phonons are the learned potential's, from a supercell of 3240 atoms and a mesh of 12×10×4 wave vectors. Distances are those of its static structure, with no thermal expansion.

#### Near contacts

Each row is a set of contacts that symmetry makes equal, in the first shell of its two elements. Two elements are listed if their shortest distance is within 1.25 times the larger of their nearest-neighbour distances. A shell ends at the widest gap in their distances that begins within 1.35 times the shortest. σ² is in Å². The last column is the share of the two atoms' separate motion at 300 K that their moving together removes.

| Pair | Length (Å) | In the primitive cell | σ² at 20 K | σ² at 100 K | σ² at 200 K | σ² at 300 K | σ² at 450 K | σ² at 600 K | Correlation |
| --- | --- | --- | --- | --- | --- | --- | --- | --- | --- |
| F–F | 2.296 | 1 | 0.0038 | 0.0040 | 0.0046 | 0.0056 | 0.0074 | 0.0093 | 67% |
| Mg–F | 1.911 | 1 | 0.0031 | 0.0032 | 0.0035 | 0.0041 | 0.0052 | 0.0065 | 69% |
| Mg–F | 1.911 | 1 | 0.0031 | 0.0032 | 0.0035 | 0.0041 | 0.0053 | 0.0065 | 69% |
| Mg–F | 1.922 | 1 | 0.0032 | 0.0033 | 0.0036 | 0.0043 | 0.0055 | 0.0069 | 67% |
| Mg–F | 1.927 | 1 | 0.0033 | 0.0034 | 0.0037 | 0.0044 | 0.0056 | 0.0071 | 68% |
| Mg–F | 1.940 | 1 | 0.0032 | 0.0034 | 0.0038 | 0.0046 | 0.0060 | 0.0075 | 64% |
| Mg–F | 1.946 | 1 | 0.0033 | 0.0035 | 0.0039 | 0.0047 | 0.0061 | 0.0077 | 62% |
| Mg–F | 1.996 | 1 | 0.0040 | 0.0042 | 0.0049 | 0.0060 | 0.0081 | 0.0103 | 54% |
| Mg–F | 2.001 | 1 | 0.0040 | 0.0042 | 0.0049 | 0.0060 | 0.0081 | 0.0104 | 54% |
| Mg–F | 2.001 | 1 | 0.0040 | 0.0041 | 0.0048 | 0.0060 | 0.0080 | 0.0102 | 54% |
| Mg–F | 2.013 | 1 | 0.0042 | 0.0044 | 0.0053 | 0.0066 | 0.0090 | 0.0115 | 52% |
| Mg–F | 2.022 | 1 | 0.0043 | 0.0045 | 0.0055 | 0.0069 | 0.0094 | 0.0121 | 51% |
| Mg–F | 2.032 | 1 | 0.0043 | 0.0044 | 0.0053 | 0.0066 | 0.0090 | 0.0115 | 49% |
| Mg–F | 2.033 | 1 | 0.0043 | 0.0044 | 0.0053 | 0.0067 | 0.0090 | 0.0115 | 48% |
| Mg–F | 2.034 | 1 | 0.0045 | 0.0047 | 0.0058 | 0.0073 | 0.0100 | 0.0129 | 49% |
| Mg–F | 2.043 | 1 | 0.0045 | 0.0047 | 0.0057 | 0.0073 | 0.0099 | 0.0127 | 48% |
| Mg–F | 2.046 | 1 | 0.0044 | 0.0046 | 0.0056 | 0.0070 | 0.0096 | 0.0123 | 45% |
| Mg–F | 2.052 | 1 | 0.0045 | 0.0047 | 0.0058 | 0.0073 | 0.0100 | 0.0129 | 45% |
| Mg–F | 2.052 | 1 | 0.0046 | 0.0049 | 0.0062 | 0.0079 | 0.0109 | 0.0140 | 46% |
| Sc–F | 1.962 | 1 | 0.0024 | 0.0024 | 0.0026 | 0.0029 | 0.0037 | 0.0045 | 75% |
| Sc–F | 1.972 | 1 | 0.0024 | 0.0025 | 0.0027 | 0.0032 | 0.0040 | 0.0050 | 72% |
| Sc–F | 1.976 | 1 | 0.0024 | 0.0025 | 0.0027 | 0.0031 | 0.0040 | 0.0050 | 71% |
| Sc–F | 2.002 | 1 | 0.0026 | 0.0027 | 0.0030 | 0.0035 | 0.0045 | 0.0057 | 70% |
| Sc–F | 2.010 | 1 | 0.0026 | 0.0026 | 0.0029 | 0.0035 | 0.0045 | 0.0056 | 70% |
| Sc–F | 2.017 | 1 | 0.0026 | 0.0026 | 0.0029 | 0.0035 | 0.0045 | 0.0056 | 70% |
| Sc–F | 2.017 | 1 | 0.0027 | 0.0028 | 0.0031 | 0.0037 | 0.0048 | 0.0060 | 70% |
| Sc–F | 2.024 | 1 | 0.0027 | 0.0028 | 0.0031 | 0.0037 | 0.0048 | 0.0060 | 70% |
| Sc–F | 2.028 | 1 | 0.0027 | 0.0028 | 0.0032 | 0.0038 | 0.0049 | 0.0062 | 68% |
| Sc–F | 2.107 | 1 | 0.0035 | 0.0037 | 0.0045 | 0.0057 | 0.0078 | 0.0100 | 53% |
| Sc–F | 2.109 | 1 | 0.0034 | 0.0036 | 0.0044 | 0.0056 | 0.0076 | 0.0098 | 53% |
| Sc–F | 2.110 | 1 | 0.0032 | 0.0034 | 0.0040 | 0.0050 | 0.0067 | 0.0086 | 58% |
| Sc–F | 2.113 | 1 | 0.0035 | 0.0037 | 0.0046 | 0.0058 | 0.0079 | 0.0101 | 53% |
| Sc–F | 2.121 | 1 | 0.0036 | 0.0038 | 0.0048 | 0.0061 | 0.0084 | 0.0108 | 51% |
| Sc–F | 2.124 | 1 | 0.0033 | 0.0035 | 0.0042 | 0.0053 | 0.0072 | 0.0093 | 56% |
| Sc–F | 2.135 | 1 | 0.0035 | 0.0037 | 0.0045 | 0.0057 | 0.0078 | 0.0100 | 55% |
| Sc–F | 2.140 | 1 | 0.0035 | 0.0037 | 0.0046 | 0.0058 | 0.0080 | 0.0103 | 54% |
| Sc–F | 2.142 | 1 | 0.0037 | 0.0039 | 0.0048 | 0.0061 | 0.0083 | 0.0107 | 53% |
| Sc–F | 2.149 | 1 | 0.0037 | 0.0039 | 0.0048 | 0.0062 | 0.0085 | 0.0109 | 54% |
| Sc–F | 2.166 | 1 | 0.0037 | 0.0040 | 0.0050 | 0.0064 | 0.0088 | 0.0114 | 47% |
| Sc–F | 2.167 | 1 | 0.0037 | 0.0040 | 0.0050 | 0.0064 | 0.0088 | 0.0113 | 46% |
| In–F | 2.011 | 1 | 0.0020 | 0.0020 | 0.0022 | 0.0025 | 0.0032 | 0.0039 | 78% |
| In–F | 2.043 | 1 | 0.0022 | 0.0022 | 0.0025 | 0.0029 | 0.0038 | 0.0048 | 76% |
| In–F | 2.046 | 1 | 0.0021 | 0.0022 | 0.0025 | 0.0030 | 0.0038 | 0.0048 | 73% |
| In–F | 2.053 | 1 | 0.0022 | 0.0022 | 0.0025 | 0.0030 | 0.0039 | 0.0050 | 74% |
| In–F | 2.055 | 1 | 0.0022 | 0.0023 | 0.0026 | 0.0031 | 0.0041 | 0.0051 | 76% |
| In–F | 2.059 | 1 | 0.0022 | 0.0023 | 0.0026 | 0.0031 | 0.0041 | 0.0051 | 73% |
| In–F | 2.059 | 1 | 0.0022 | 0.0023 | 0.0026 | 0.0031 | 0.0041 | 0.0051 | 72% |
| In–F | 2.060 | 1 | 0.0022 | 0.0023 | 0.0026 | 0.0031 | 0.0040 | 0.0051 | 71% |
| In–F | 2.060 | 1 | 0.0022 | 0.0023 | 0.0027 | 0.0032 | 0.0042 | 0.0053 | 75% |
| In–F | 2.139 | 1 | 0.0027 | 0.0029 | 0.0036 | 0.0045 | 0.0061 | 0.0078 | 60% |
| In–F | 2.145 | 1 | 0.0030 | 0.0032 | 0.0040 | 0.0052 | 0.0071 | 0.0092 | 61% |
| In–F | 2.147 | 1 | 0.0028 | 0.0029 | 0.0036 | 0.0045 | 0.0061 | 0.0078 | 60% |
| In–F | 2.151 | 1 | 0.0030 | 0.0033 | 0.0043 | 0.0056 | 0.0078 | 0.0100 | 58% |
| In–F | 2.152 | 1 | 0.0029 | 0.0031 | 0.0039 | 0.0049 | 0.0068 | 0.0087 | 59% |
| In–F | 2.158 | 1 | 0.0031 | 0.0034 | 0.0043 | 0.0056 | 0.0077 | 0.0100 | 58% |
| In–F | 2.159 | 1 | 0.0029 | 0.0031 | 0.0038 | 0.0049 | 0.0066 | 0.0086 | 59% |
| In–F | 2.167 | 1 | 0.0031 | 0.0033 | 0.0041 | 0.0053 | 0.0073 | 0.0095 | 58% |
| In–F | 2.171 | 1 | 0.0032 | 0.0036 | 0.0048 | 0.0063 | 0.0088 | 0.0114 | 53% |
| In–F | 2.171 | 1 | 0.0031 | 0.0033 | 0.0042 | 0.0054 | 0.0074 | 0.0096 | 58% |
| In–F | 2.200 | 1 | 0.0032 | 0.0035 | 0.0045 | 0.0059 | 0.0082 | 0.0106 | 50% |
| In–F | 2.201 | 1 | 0.0032 | 0.0034 | 0.0045 | 0.0058 | 0.0081 | 0.0105 | 50% |
| Sm–F | 2.167 | 1 | 0.0021 | 0.0022 | 0.0025 | 0.0030 | 0.0039 | 0.0049 | 75% |
| Sm–F | 2.171 | 1 | 0.0022 | 0.0022 | 0.0025 | 0.0030 | 0.0039 | 0.0049 | 75% |
| Sm–F | 2.175 | 1 | 0.0022 | 0.0023 | 0.0026 | 0.0031 | 0.0041 | 0.0052 | 76% |
| Sm–F | 2.181 | 1 | 0.0022 | 0.0023 | 0.0026 | 0.0032 | 0.0042 | 0.0053 | 76% |
| Sm–F | 2.232 | 1 | 0.0023 | 0.0025 | 0.0030 | 0.0037 | 0.0049 | 0.0063 | 72% |
| Sm–F | 2.235 | 1 | 0.0024 | 0.0025 | 0.0030 | 0.0038 | 0.0051 | 0.0065 | 72% |
| Sm–F | 2.315 | 1 | 0.0031 | 0.0034 | 0.0044 | 0.0057 | 0.0080 | 0.0103 | 58% |
| Sm–F | 2.316 | 1 | 0.0028 | 0.0031 | 0.0039 | 0.0050 | 0.0069 | 0.0089 | 61% |
| Sm–F | 2.317 | 1 | 0.0030 | 0.0032 | 0.0041 | 0.0053 | 0.0073 | 0.0094 | 59% |
| Sm–F | 2.318 | 1 | 0.0030 | 0.0033 | 0.0042 | 0.0054 | 0.0075 | 0.0096 | 58% |
| Sm–F | 2.322 | 1 | 0.0031 | 0.0034 | 0.0044 | 0.0058 | 0.0081 | 0.0105 | 59% |
| Sm–F | 2.325 | 1 | 0.0030 | 0.0033 | 0.0043 | 0.0056 | 0.0078 | 0.0101 | 60% |
| Sm–F | 2.384 | 1 | 0.0036 | 0.0039 | 0.0053 | 0.0070 | 0.0099 | 0.0129 | 52% |
| Sm–F | 2.393 | 1 | 0.0034 | 0.0039 | 0.0054 | 0.0072 | 0.0102 | 0.0133 | 49% |
| Sm–F | 2.393 | 1 | 0.0035 | 0.0039 | 0.0052 | 0.0069 | 0.0097 | 0.0126 | 51% |
| Sm–F | 2.399 | 1 | 0.0034 | 0.0040 | 0.0055 | 0.0074 | 0.0104 | 0.0136 | 48% |
| Sm–F | 2.413 | 1 | 0.0037 | 0.0041 | 0.0056 | 0.0075 | 0.0106 | 0.0138 | 46% |
| Sm–F | 2.422 | 1 | 0.0038 | 0.0044 | 0.0061 | 0.0082 | 0.0116 | 0.0152 | 44% |
| Sm–F | 2.457 | 1 | 0.0040 | 0.0048 | 0.0070 | 0.0096 | 0.0137 | 0.0180 | 36% |
| Sm–F | 2.460 | 1 | 0.0040 | 0.0049 | 0.0071 | 0.0098 | 0.0141 | 0.0185 | 34% |
| Sm–F | 2.471 | 1 | 0.0045 | 0.0056 | 0.0084 | 0.0117 | 0.0170 | 0.0223 | 35% |
| Sm–F | 2.490 | 1 | 0.0047 | 0.0059 | 0.0090 | 0.0126 | 0.0183 | 0.0241 | 30% |
| Sm–F | 2.494 | 1 | 0.0047 | 0.0059 | 0.0090 | 0.0126 | 0.0183 | 0.0241 | 31% |
| Sm–F | 2.505 | 1 | 0.0047 | 0.0061 | 0.0094 | 0.0132 | 0.0191 | 0.0252 | 28% |

Where a shell is narrow, a measurement sees its thermal σ² and the static variance of its lengths added together. By kind, and split at any gap of over 0.2 Å, these are:

| Pair | Contacts in the primitive cell | Mean length (Å) | Static variance (Å²) | Thermal σ² at 20 K (Å²) | At 300 K | Range of lengths (Å) | Range of σ² at 300 K |
| --- | --- | --- | --- | --- | --- | --- | --- |
| F–F | 1 | 2.296 | 0.0000 | 0.0038 | 0.0056 | 2.296 to 2.296 | 0.0056 to 0.0056 |
| Mg–F | 18 | 1.993 | 0.0026 | 0.0039 | 0.0060 | 1.911 to 2.052 | 0.0041 to 0.0079 |
| Sc–F | 21 | 2.076 | 0.0047 | 0.0031 | 0.0048 | 1.962 to 2.167 | 0.0029 to 0.0064 |
| In–F | 21 | 2.115 | 0.0035 | 0.0027 | 0.0043 | 2.011 to 2.201 | 0.0025 to 0.0063 |
| Sm–F | 24 | 2.348 | 0.0115 | 0.0033 | 0.0069 | 2.167 to 2.505 | 0.0030 to 0.0132 |

#### Pair distribution

Every pair within 13.5 Å adds a Gaussian of variance σ² at its distance. With ρᵢⱼ(r) the pairs of two elements per Å and per atom, each counted from both of its atoms, ρ the atoms per Å³ and w an element's weight, G(r) = Σ wᵢ·wⱼ·ρᵢⱼ(r)/(⟨w⟩²·r) − 4πr·ρ. Here ρ = 1/13.564. For X-rays w is taken as the atomic number, and for neutrons it is the natural element's scattering length in pymatgen's table. At 300 K, in 1/Å²:

| r (Å) | X-rays | neutrons |
| --- | --- | --- |
| 1.20 | −1.11 | −1.11 |
| 1.30 | −1.20 | −1.20 |
| 1.40 | −1.30 | −1.30 |
| 1.50 | −1.39 | −1.39 |
| 1.60 | −1.48 | −1.48 |
| 1.70 | −1.57 | −1.57 |
| 1.80 | −1.59 | −1.48 |
| 1.90 | −0.90 | 0.28 |
| 2.00 | 1.82 | 3.96 |
| 2.10 | 3.26 | 3.61 |
| 2.20 | 2.68 | 0.99 |
| 2.30 | 1.01 | −0.99 |
| 2.40 | 0.69 | −0.67 |
| 2.50 | −0.32 | −0.32 |
| 2.60 | −1.16 | 0.07 |
| 2.70 | −1.43 | 0.65 |
| 2.80 | −1.55 | 0.76 |
| 2.90 | −1.78 | 0.26 |
| 3.00 | −2.04 | −0.39 |
| 3.10 | −2.23 | −0.81 |
| 3.20 | −2.36 | −1.12 |
| 3.30 | −2.38 | −1.34 |
| 3.40 | −2.46 | −1.53 |
| 3.50 | −2.28 | −1.64 |
| 3.60 | −1.13 | −1.62 |
| 3.70 | 0.81 | −1.80 |
| 3.80 | 2.11 | −0.82 |
| 3.90 | 2.14 | 0.73 |
| 4.00 | 3.46 | 2.25 |
| 4.10 | 3.54 | 2.61 |
| 4.20 | 2.42 | 2.16 |
| 4.30 | 2.06 | 1.87 |
| 4.40 | 1.59 | 1.69 |
| 4.50 | 1.31 | 1.13 |
| 4.60 | 0.60 | 0.74 |
| 4.70 | −0.34 | 0.16 |
| 4.80 | −1.39 | −0.88 |
| 4.90 | −1.95 | −1.48 |
| 5.00 | −1.94 | −1.60 |
| 5.10 | −2.00 | −1.62 |
| 5.20 | −2.45 | −1.47 |
| 5.30 | −1.81 | −0.75 |
| 5.40 | 1.08 | 0.54 |
| 5.50 | 4.31 | 1.20 |
| 5.60 | 4.74 | 0.44 |
| 5.70 | 2.62 | −0.05 |
| 5.80 | 0.67 | 0.37 |
| 5.90 | −0.07 | 0.73 |
| 6.00 | −0.93 | 0.77 |
| 6.10 | −1.80 | 0.69 |
| 6.20 | −1.82 | 0.61 |
| 6.30 | −1.64 | 0.27 |
| 6.40 | −1.95 | −0.37 |
| 6.50 | −1.99 | −0.96 |
| 6.60 | −1.08 | −0.93 |
| 6.70 | 0.99 | −0.18 |
| 6.80 | 1.13 | 0.23 |
| 6.90 | 0.32 | 0.37 |
| 7.00 | 0.38 | 0.54 |
| 7.10 | 0.22 | 0.24 |
| 7.20 | −0.05 | −0.27 |
| 7.30 | −0.22 | −0.53 |
| 7.40 | −0.31 | −0.80 |
| 7.50 | −0.20 | −1.16 |
| 7.60 | −0.15 | −1.31 |
| 7.70 | 0.38 | −1.04 |
| 7.80 | 1.39 | −0.06 |
| 7.90 | 1.64 | 1.08 |
| 8.00 | 1.07 | 1.59 |

#### Kinetic energies and isotopes

An atom's kinetic energy K is half of its share of every mode's energy, and its mean force constant is its mass times its mean square angular frequency. K exceeds the classical 3kT/2 by an amount that, when hot, goes as the force constant over the mass, so among one element's sites the stiffest draws the heavy isotopes most. Modes too soft to count elsewhere are given their classical energy here. For a nominal isotope one unit heavier than the element's mean mass m, whether or not it has one, ln β = (K/kT − 3/2)/(m + 1), to first order in the mass. For the first site below at 300 K that is (46.713/25.852 − 1.5)/(19.00 + 1) = 15.35×10⁻³. Between two phases at equilibrium the difference of their 1000 ln β is the vibrational part of the fractionation, per thousand. In the heaviest elements the nucleus's size matters more.

| Element | Atoms | Nearest neighbour (Å) | K at 20 K (meV) | K at 300 K | K at 600 K | Force constant (N/m) | 1000 ln β at 300 K | At 600 K |
| --- | --- | --- | --- | --- | --- | --- | --- | --- |
| F | 1 | 1.940 | 26.075 | 46.713 | 81.819 | 132 | 15.35 | 4.12 |
| F | 1 | 1.927 | 24.118 | 45.532 | 81.141 | 110 | 13.06 | 3.47 |
| F | 1 | 2.052 | 28.538 | 46.538 | 81.615 | 124 | 15.01 | 3.93 |
| F | 1 | 2.046 | 28.309 | 46.416 | 81.550 | 122 | 14.77 | 3.86 |
| F | 1 | 2.002 | 27.718 | 47.136 | 82.024 | 138 | 16.17 | 4.32 |
| F | 1 | 2.001 | 28.354 | 46.573 | 81.642 | 125 | 15.08 | 3.95 |
| F | 1 | 2.171 | 28.917 | 46.916 | 81.824 | 131 | 15.74 | 4.13 |
| F | 1 | 1.946 | 25.665 | 46.216 | 81.530 | 123 | 14.39 | 3.84 |
| F | 1 | 2.017 | 26.173 | 46.537 | 81.705 | 128 | 15.01 | 4.01 |
| F | 1 | 2.032 | 28.972 | 46.748 | 81.727 | 128 | 15.42 | 4.03 |
| F | 1 | 2.033 | 28.738 | 46.608 | 81.649 | 125 | 15.14 | 3.96 |
| F | 1 | 2.017 | 25.812 | 45.975 | 81.371 | 117 | 13.92 | 3.69 |
| F | 1 | 2.010 | 26.241 | 46.489 | 81.675 | 127 | 14.92 | 3.98 |
| F | 1 | 2.022 | 26.644 | 45.665 | 81.149 | 110 | 13.32 | 3.48 |
| F | 1 | 2.034 | 26.724 | 45.634 | 81.129 | 109 | 13.26 | 3.46 |
| F | 1 | 2.013 | 26.914 | 45.783 | 81.214 | 112 | 13.55 | 3.54 |
| F | 1 | 1.976 | 28.082 | 47.471 | 82.225 | 144 | 16.82 | 4.52 |
| F | 1 | 1.996 | 27.230 | 46.041 | 81.359 | 116 | 14.05 | 3.68 |
| F | 1 | 1.911 | 24.172 | 45.765 | 81.283 | 115 | 13.51 | 3.60 |
| F | 1 | 1.922 | 24.237 | 45.755 | 81.274 | 115 | 13.50 | 3.60 |
| F | 1 | 2.110 | 31.140 | 48.357 | 82.629 | 156 | 18.53 | 4.91 |
| F | 1 | 2.135 | 30.384 | 47.723 | 82.271 | 145 | 17.30 | 4.56 |
| F | 1 | 2.055 | 25.234 | 45.968 | 81.374 | 118 | 13.91 | 3.69 |
| F | 1 | 2.024 | 26.467 | 46.466 | 81.649 | 126 | 14.87 | 3.96 |
| F | 1 | 2.151 | 29.298 | 47.109 | 81.928 | 134 | 16.11 | 4.23 |
| F | 1 | 2.001 | 28.456 | 46.521 | 81.608 | 124 | 14.98 | 3.92 |
| F | 1 | 2.052 | 27.271 | 45.924 | 81.284 | 114 | 13.82 | 3.61 |
| F | 1 | 2.043 | 27.747 | 46.080 | 81.363 | 116 | 14.12 | 3.68 |
| F | 1 | 1.972 | 28.428 | 47.724 | 82.371 | 149 | 17.30 | 4.66 |
| F | 1 | 2.043 | 25.146 | 46.111 | 81.464 | 121 | 14.18 | 3.78 |
| F | 1 | 1.911 | 24.304 | 45.729 | 81.257 | 114 | 13.44 | 3.58 |
| F | 1 | 2.145 | 28.651 | 46.491 | 81.581 | 123 | 14.92 | 3.89 |
| F | 1 | 2.158 | 28.474 | 46.441 | 81.556 | 122 | 14.82 | 3.87 |
| Mg | 1 | 1.927 | 31.951 | 47.936 | 82.355 | 188 | 14.00 | 3.67 |
| Mg | 1 | 1.922 | 31.545 | 47.763 | 82.264 | 185 | 13.73 | 3.60 |
| Mg | 1 | 1.911 | 31.699 | 47.909 | 82.352 | 188 | 13.96 | 3.67 |
| Sc | 1 | 1.962 | 29.187 | 46.967 | 81.863 | 313 | 6.89 | 1.81 |
| Sc | 1 | 1.976 | 29.751 | 47.147 | 81.950 | 319 | 7.04 | 1.85 |
| Sc | 1 | 1.972 | 29.733 | 47.166 | 81.961 | 320 | 7.06 | 1.85 |
| In | 1 | 2.011 | 17.693 | 42.356 | 79.415 | 343 | 1.19 | 0.31 |
| In | 1 | 2.043 | 18.297 | 42.450 | 79.457 | 350 | 1.23 | 0.32 |
| In | 1 | 2.046 | 18.241 | 42.456 | 79.460 | 351 | 1.23 | 0.32 |
| Sm | 1 | 2.167 | 12.763 | 40.813 | 78.606 | 253 | 0.52 | 0.13 |
| Sm | 1 | 2.181 | 13.812 | 40.937 | 78.663 | 266 | 0.55 | 0.14 |
| Sm | 1 | 2.175 | 13.767 | 40.933 | 78.661 | 266 | 0.55 | 0.14 |

### Limits

As a test, six supercells were drawn from the harmonic phonons' own distribution of displacements, with zero-point motion. This is the rms force that the harmonic constants miss in them, as a share of the whole, at the first of 100, 300 and 600 K where it passes 40%. The test's supercell is smaller than the phonons', and has harmonic constants of its own. A large share need not shift an element's mean frequency much.

| T (K) | All atoms of ordering F2-67 | Sm | Sc | F | Mg | In |
| --- | --- | --- | --- | --- | --- | --- |
| 600 | 39% | 42% | 35% | 38% | 42% | 39% |

| T (K) | All atoms of ordering F2-1 | F | Mg | Sc | In | Sm |
| --- | --- | --- | --- | --- | --- | --- |
| 600 | 39% | 37% | 37% | 38% | 41% | 43% |

The motion is harmonic, so the peaks are symmetric. These values have no error bar of their own. For these phonons DFT's structure of ordering F2-67 was relaxed afresh in the learned potential, which changed it by 0.5% in volume and up to 0.31 Å in an atom's place. The phonons are those of the result, which can differ from the search's structure too. For Mg in ordering F2-67 42% of the rms force isn't harmonic at 600 K, so that element's motion is rough from there. For Sm in ordering F2-1 43% of the rms force isn't harmonic at 600 K, so that element's motion is rough from there. No separate long-range electric term is added to the phonons, so the splitting of longitudinal from transverse optical modes is missing at Γ and rough near it. The F–F shell has no clear end, as the next distance after 2.541 Å is 2.594 Å. A shell ends at the widest gap in its distances that begins within 1.35 times the shortest. For loose contacts a small change of structure can move that end far, so their counts and means can't be compared between polymorphs. The F–F contacts stop at 2.541 Å, and the next is at 2.594 Å. Neutrons are strongly absorbed by natural In and Sm, and that absorption is left out.
